# Simulated properties of Sr4Cu8Si5Se3O24, polymorph S12 (part 1 of 3)

The nominal charges in Sr4Cu8Si5Se3O24 are Sr +2, Cu +1, Si +4, Se +4 and O -2. A structure search gave the polymorphs and their orderings their names. “The learned potential” is the interatomic potential of that search. PET-MAD and PET-OMat are open learned potentials, and are named wherever they're used. Our DFT code, like VASP, is a plane-wave DFT code. These logs supplement a report on the compound, whose other calculations supply the inputs that aren't derived here.

S12, an ordered state, as relaxed in r²SCAN+rVV10 with no U, in fractional coordinates:
P1; a 7.055, b 7.759, c 11.831, α 106.7, β 90.0, γ 105.3
Sr 0.432 0.732 0.217
Sr 0.106 0.249 0.597
Sr 0.050 0.693 0.512
Sr 0.993 0.847 0.985
Si 0.917 0.947 0.308
Si 0.699 0.231 0.395
Si 0.571 0.302 0.167
Si 0.951 0.569 0.176
Si 0.528 0.919 0.981
Cu 0.294 0.126 0.346
Cu 0.129 0.315 0.249
Cu 0.471 0.537 0.909
Cu 0.780 0.259 0.905
Cu 0.332 0.693 0.751
Cu 0.695 0.882 0.746
Cu 0.577 0.038 0.578
Cu 0.144 0.395 0.992
Se 0.771 0.459 0.724
Se 0.510 0.615 0.495
Se 0.306 0.119 0.806
O 0.407 0.408 0.167
O 0.497 0.079 0.100
O 0.497 0.191 0.462
O 0.895 0.349 0.476
O 0.660 0.337 0.301
O 0.720 0.022 0.315
O 0.007 0.573 0.712
O 0.774 0.224 0.688
O 0.079 0.557 0.285
O 0.102 0.628 0.081
O 0.787 0.494 0.875
O 0.772 0.385 0.106
O 0.715 0.732 0.592
O 0.333 0.562 0.590
O 0.588 0.762 0.029
O 0.715 0.004 0.911
O 0.444 0.800 0.468
O 0.318 0.841 0.903
O 0.079 0.051 0.230
O 0.830 0.729 0.224
O 0.148 0.146 0.918
O 0.342 0.336 0.781
O 0.011 0.957 0.433
O 0.148 0.989 0.686
Sr has 6 to 8 O at 2.37–2.85 Å (uncounted ones from 2.86); Si has 4 O at 1.58–1.67 Å; Cu has 2 or 3 O at 1.84–2.30 Å (uncounted ones from 2.37); Se has 3 O at 1.69–1.76 Å.
By those neighbours, the Sr polyhedra share corners, edges and faces with one another and form sheets; the Si polyhedra share corners with one another and form chains; the Cu polyhedra share corners with one another and form isolated groups; no two Se share an anion. All the bonds between cations and anions together form a three-dimensional network.

A calculation below may use another cell or other axes, or relax the structure again.

## Charges and bonding of Sr4Cu8Si5Se3O24 in polymorph S12

It is one ordered structure, in space group P1.

Bader's analysis divides space at the surfaces across which the electron density has no gradient, so that each nucleus has a basin. The basins were found in the density of all electrons, rebuilt from the projector-augmented waves, with the weights of Yu and Trinkle in critic2. The smooth valence density was then added up in them, since a grid can't resolve the cusps at the nuclei.

The cell has 44 atoms, and these vectors in Å, which fix the axes x, y and z and all fractional coordinates: a₁ = (7.0547, -0.0100, -0.0049); a₂ = (-2.0413, 7.4858, 0.0493); a₃ = (-0.0041, -3.5934, 11.2721). The density is that of r²SCAN+rVV10 in VASP at 600 eV, on a 3×3×2 mesh of k-points, and is tabulated on a grid of 108×120×180 points.

```
       N       E                     dE             d eps       ncg     rms          rms(c)
DAV:   1    -0.474806135341E+03   -0.47481E+03   -0.18373E+01  5176   0.311E+01    0.246E+01
DAV:   2    -0.473532129711E+03    0.12740E+01   -0.18061E+01  4632   0.482E+01    0.152E+01
DAV:   3    -0.473143465928E+03    0.38866E+00   -0.38383E+00  4360   0.186E+01    0.942E+00
DAV:   4    -0.473261357019E+03   -0.11789E+00   -0.20543E+00  5256   0.170E+01    0.586E+00
DAV:   5    -0.473116836742E+03    0.14452E+00   -0.55781E-01  4784   0.914E+00    0.109E+00
DAV:   6    -0.473122299812E+03   -0.54631E-02   -0.20617E-01  6296   0.281E+00    0.136E+00
DAV:   7    -0.473125825305E+03   -0.35255E-02   -0.50180E-02  5008   0.117E+00    0.110E+00
DAV:   8    -0.473126724775E+03   -0.89947E-03   -0.11007E-02  7112   0.442E-01    0.799E-01
DAV:   9    -0.473126177260E+03    0.54751E-03   -0.24253E-03  5776   0.361E-01    0.442E-01
DAV:  10    -0.473125966045E+03    0.21122E-03   -0.14885E-03  6096   0.390E-01    0.254E-01
DAV:  11    -0.473125984838E+03   -0.18793E-04   -0.72433E-04  6536   0.131E-01    0.236E-01
DAV:  12    -0.473125956265E+03    0.28573E-04   -0.11120E-04  4104   0.867E-02    0.172E-01
DAV:  13    -0.473125941004E+03    0.15262E-04   -0.80379E-05  4984   0.636E-02    0.977E-02
DAV:  14    -0.473125935907E+03    0.50966E-05   -0.38065E-05  3352   0.484E-02
   1 F= -.47312594E+03 E0= -.47312594E+03  d E =-.483975E-16
```

This is critic2's table, with the atoms in order of atomic number. Volumes are in bohr³, each of 0.14818 Å³. The last column has the valence electrons in each basin, and the columns cp, ncp and mult, which label the sites, aren't used. Nor are Pop and Lap, the sums of the whole density and its Laplacian, which the cusps spoil.

```
* Integrated atomic properties
# Integrable properties 1 to 4
# Id   cp   ncp   Name  Z   mult     Volume            Pop             Lap          electrons
  1    1    1      O    8   --   1.07995310E+02  9.67854822E+00  1.58523522E-01  7.55197245E+00
  2    2    2      O    8   --   1.11117052E+02  9.65705961E+00 -1.84913098E+00  7.65225570E+00
  3    3    3      O    8   --   9.98143611E+01  9.47691613E+00  2.05428654E+00  7.45407393E+00
  4    4    4      O    8   --   1.04346520E+02  9.59011564E+00 -1.16302786E+00  7.58497681E+00
  5    5    5      O    8   --   9.87210558E+01  9.68255138E+00 -4.63260849E-01  7.66781948E+00
  6    6    6      O    8   --   9.99239142E+01  9.67271109E+00 -3.35851677E-01  7.66210226E+00
  7    7    7      O    8   --   9.80397879E+01  9.20702490E+00  1.42766233E-02  7.16530074E+00
  8    8    8      O    8   --   8.73919825E+01  9.15046589E+00 -3.82040170E+00  7.13244910E+00
  9    9    9      O    8   --   1.00650223E+02  9.51212676E+00 -5.27448551E+00  7.52352626E+00
  10   10   10     O    8   --   9.83808179E+01  9.50339570E+00 -2.75705122E-01  7.50654369E+00
  11   11   11     O    8   --   8.80895631E+01  9.13918279E+00 -7.74358268E+00  7.13745186E+00
  12   12   12     O    8   --   9.75221621E+01  9.67815417E+00  4.07527558E-01  7.63828714E+00
  13   13   13     O    8   --   9.10269254E+01  9.11711347E+00  7.24777277E-01  7.11651219E+00
  14   14   14     O    8   --   8.89146687E+01  9.16695526E+00  5.19192026E-02  7.15262302E+00
  15   15   15     O    8   --   1.01771472E+02  9.49019195E+00 -5.69069555E-01  7.50305924E+00
  16   16   16     O    8   --   9.31567608E+01  9.45707321E+00 -4.68175552E+00  7.44837333E+00
  17   17   17     O    8   --   9.76611718E+01  9.23890999E+00 -2.27718987E+00  7.14053516E+00
  18   18   18     O    8   --   9.27388909E+01  9.46355869E+00  2.13515639E+00  7.47668456E+00
  19   19   19     O    8   --   1.00265406E+02  9.42263379E+00 -4.60402510E+00  7.43713557E+00
  20   20   20     O    8   --   1.03967412E+02  9.63477583E+00  8.37364132E-01  7.65122732E+00
  21   21   21     O    8   --   9.68421982E+01  9.12684234E+00  1.52472549E+00  7.12320624E+00
  22   22   22     O    8   --   9.06404745E+01  9.14214714E+00 -7.73880106E+00  7.14640955E+00
  23   23   23     O    8   --   1.13406196E+02  9.63010452E+00  9.30885997E-01  7.58226426E+00
  24   24   24     O    8   --   1.07007907E+02  9.17101011E+00 -4.32123976E-01  7.17656031E+00
  25   25   25     Si   14  --   2.00324676E+01  1.05766654E+01  3.92180708E-01  7.94684633E-01
  26   26   26     Si   14  --   1.95586636E+01  1.06106500E+01 -2.27562548E-01  7.86440774E-01
  27   27   27     Si   14  --   1.98124703E+01  1.06293413E+01  2.86939030E-01  7.72095445E-01
  28   28   28     Si   14  --   1.99603003E+01  1.05506813E+01  2.54842577E-02  7.97247283E-01
  29   29   29     Si   14  --   2.00001249E+01  1.06833237E+01  9.32565864E-01  7.97324402E-01
  30   30   30     Cu   29  --   1.05092139E+02  2.80063183E+01 -1.09991643E-02  1.04351924E+01
  31   31   31     Cu   29  --   1.07578134E+02  3.14082700E+01  1.12435384E+01  1.03510582E+01
  32   32   32     Cu   29  --   9.44851623E+01  2.73777393E+01 -2.64671838E-01  1.03671160E+01
  33   33   33     Cu   29  --   9.12041764E+01  3.02359387E+01  1.31903715E+01  1.02893755E+01
  34   34   34     Cu   29  --   8.93387531E+01  3.25268384E+01  6.53875739E+00  1.03224186E+01
  35   35   35     Cu   29  --   1.04461910E+02  2.92762428E+01  2.59642892E-01  1.03952658E+01
  36   36   36     Cu   29  --   9.80047014E+01  2.72991261E+01 -1.84957059E-01  1.03000758E+01
  37   37   37     Cu   29  --   9.82230451E+01  2.70162596E+01 -7.34201824E-01  1.03846626E+01
  38   38   38     Se   34  --   9.88049422E+01  3.27838334E+01  4.27795623E+00  4.10956575E+00
  39   39   39     Se   34  --   1.03264704E+02  3.34774453E+01  1.16320749E+00  4.06416188E+00
  40   40   40     Se   34  --   9.46980136E+01  3.52740113E+01 -2.44167543E+00  4.09644011E+00
  41   41   41     Sr   38  --   1.17540680E+02  3.56402204E+01 -1.68509756E+00  8.34260671E+00
  42   42   42     Sr   38  --   1.12771561E+02  3.47632667E+01  5.47226891E-01  8.34526397E+00
  43   43   43     Sr   38  --   1.13875063E+02  3.53417061E+01 -1.22512415E+00  8.31883693E+00
  44   44   44     Sr   38  --   1.25673159E+02  3.48165322E+01  3.05387641E-01  8.29881644E+00
------------------------------------------------------------------------------------------------
  Sum                            4.02377240E+03  7.54303979E+02 -1.22373778E-11  3.09999999E+02
```

critic2 took 7.0 s, reading the grids included, with 16 threads (Intel(R) Xeon(R) Processor).

The basins hold 310.000 of the cell's 310 valence electrons, and fill 596.26 of its 596.26 Å³. An atom's charge is the valence count that the calculation gives it, less the electrons N in its basin. Its radius is that of a sphere of the basin's volume.

| Site | Atoms | Fractional position | Valence | N | Charge (e) | Volume (Å³) | Radius (Å) |
| --- | --- | --- | --- | --- | --- | --- | --- |
| Sr1 | 1 | 0.432 0.732 0.217 | 10 | 8.343 | +1.657 | 17.42 | 1.61 |
| Sr2 | 1 | 0.106 0.249 0.597 | 10 | 8.345 | +1.655 | 16.71 | 1.59 |
| Sr3 | 1 | 0.050 0.693 0.512 | 10 | 8.319 | +1.681 | 16.87 | 1.59 |
| Sr4 | 1 | 0.993 0.847 0.985 | 10 | 8.299 | +1.701 | 18.62 | 1.64 |
| Si1 | 1 | 0.917 0.947 0.308 | 4 | 0.795 | +3.205 | 2.97 | 0.89 |
| Si2 | 1 | 0.699 0.231 0.395 | 4 | 0.786 | +3.214 | 2.90 | 0.88 |
| Si3 | 1 | 0.571 0.302 0.167 | 4 | 0.772 | +3.228 | 2.94 | 0.89 |
| Si4 | 1 | 0.951 0.569 0.176 | 4 | 0.797 | +3.203 | 2.96 | 0.89 |
| Si5 | 1 | 0.528 0.919 0.981 | 4 | 0.797 | +3.203 | 2.96 | 0.89 |
| Cu1 | 1 | 0.294 0.126 0.346 | 11 | 10.435 | +0.565 | 15.57 | 1.55 |
| Cu2 | 1 | 0.129 0.315 0.249 | 11 | 10.351 | +0.649 | 15.94 | 1.56 |
| Cu3 | 1 | 0.471 0.537 0.909 | 11 | 10.367 | +0.633 | 14.00 | 1.50 |
| Cu4 | 1 | 0.780 0.259 0.905 | 11 | 10.289 | +0.711 | 13.52 | 1.48 |
| Cu5 | 1 | 0.332 0.693 0.751 | 11 | 10.322 | +0.678 | 13.24 | 1.47 |
| Cu6 | 1 | 0.695 0.882 0.746 | 11 | 10.395 | +0.605 | 15.48 | 1.55 |
| Cu7 | 1 | 0.577 0.038 0.578 | 11 | 10.300 | +0.700 | 14.52 | 1.51 |
| Cu8 | 1 | 0.144 0.395 0.992 | 11 | 10.385 | +0.615 | 14.56 | 1.51 |
| Se1 | 1 | 0.771 0.459 0.724 | 6 | 4.110 | +1.890 | 14.64 | 1.52 |
| Se2 | 1 | 0.510 0.615 0.495 | 6 | 4.064 | +1.936 | 15.30 | 1.54 |
| Se3 | 1 | 0.306 0.119 0.806 | 6 | 4.096 | +1.904 | 14.03 | 1.50 |
| O1 | 1 | 0.407 0.408 0.167 | 6 | 7.552 | -1.552 | 16.00 | 1.56 |
| O2 | 1 | 0.497 0.079 0.100 | 6 | 7.652 | -1.652 | 16.47 | 1.58 |
| O3 | 1 | 0.497 0.191 0.462 | 6 | 7.454 | -1.454 | 14.79 | 1.52 |
| O4 | 1 | 0.895 0.349 0.476 | 6 | 7.585 | -1.585 | 15.46 | 1.55 |
| O5 | 1 | 0.660 0.337 0.301 | 6 | 7.668 | -1.668 | 14.63 | 1.52 |
| O6 | 1 | 0.720 0.022 0.315 | 6 | 7.662 | -1.662 | 14.81 | 1.52 |
| O7 | 1 | 0.007 0.573 0.712 | 6 | 7.165 | -1.165 | 14.53 | 1.51 |
| O8 | 1 | 0.774 0.224 0.688 | 6 | 7.132 | -1.132 | 12.95 | 1.46 |
| O9 | 1 | 0.079 0.557 0.285 | 6 | 7.524 | -1.524 | 14.91 | 1.53 |
| O10 | 1 | 0.102 0.628 0.081 | 6 | 7.506 | -1.506 | 14.58 | 1.52 |
| O11 | 1 | 0.787 0.493 0.875 | 6 | 7.138 | -1.138 | 13.05 | 1.46 |
| O12 | 1 | 0.772 0.385 0.106 | 6 | 7.638 | -1.638 | 14.45 | 1.51 |
| O13 | 1 | 0.715 0.732 0.592 | 6 | 7.117 | -1.117 | 13.49 | 1.48 |
| O14 | 1 | 0.333 0.562 0.590 | 6 | 7.153 | -1.153 | 13.18 | 1.47 |
| O15 | 1 | 0.588 0.762 0.029 | 6 | 7.503 | -1.503 | 15.08 | 1.53 |
| O16 | 1 | 0.715 0.004 0.911 | 6 | 7.448 | -1.448 | 13.80 | 1.49 |
| O17 | 1 | 0.444 0.800 0.468 | 6 | 7.141 | -1.141 | 14.47 | 1.51 |
| O18 | 1 | 0.318 0.841 0.903 | 6 | 7.477 | -1.477 | 13.74 | 1.49 |
| O19 | 1 | 0.079 0.051 0.230 | 6 | 7.437 | -1.437 | 14.86 | 1.53 |
| O20 | 1 | 0.830 0.729 0.224 | 6 | 7.651 | -1.651 | 15.41 | 1.54 |
| O21 | 1 | 0.148 0.146 0.918 | 6 | 7.123 | -1.123 | 14.35 | 1.51 |
| O22 | 1 | 0.342 0.336 0.781 | 6 | 7.146 | -1.146 | 13.43 | 1.47 |
| O23 | 1 | 0.011 0.957 0.433 | 6 | 7.582 | -1.582 | 16.81 | 1.59 |
| O24 | 1 | 0.148 0.989 0.686 | 6 | 7.177 | -1.177 | 15.86 | 1.56 |

For an error bar the charges were found again in r²SCAN with lighter settings: 500 eV, a 2×2×1 mesh, a grid of 90×96×144 points and no rVV10.

```
* Integrated atomic properties
# Integrable properties 1 to 4
# Id   cp   ncp   Name  Z   mult     Volume            Pop             Lap          electrons
  1    1    1      O    8   --   1.07984609E+02  9.56917383E+00 -1.75978934E+00  7.54978811E+00
  2    2    2      O    8   --   1.10951791E+02  9.59860172E+00 -1.91069632E+00  7.64671239E+00
  3    3    3      O    8   --   9.98582125E+01  9.39217436E+00 -1.10457849E+00  7.45166177E+00
  4    4    4      O    8   --   1.04215165E+02  9.51057106E+00 -2.30601388E-01  7.58075974E+00
  5    5    5      O    8   --   9.84569799E+01  9.63929778E+00  1.75718768E+00  7.66157482E+00
  6    6    6      O    8   --   9.99787539E+01  9.68126745E+00 -8.30482457E-01  7.65830131E+00
  7    7    7      O    8   --   9.81010242E+01  9.11666134E+00  7.12439097E-01  7.16561804E+00
  8    8    8      O    8   --   8.72862850E+01  9.09726683E+00 -1.02388631E+00  7.12971223E+00
  9    9    9      O    8   --   1.00435349E+02  9.54423707E+00  4.18635768E-01  7.51894770E+00
  10   10   10     O    8   --   9.82352405E+01  9.48355000E+00 -1.67459820E+00  7.50203765E+00
  11   11   11     O    8   --   8.79419421E+01  9.16001917E+00  2.17505646E+00  7.13486167E+00
  12   12   12     O    8   --   9.74136606E+01  9.62269132E+00 -1.28344971E-01  7.63335623E+00
  13   13   13     O    8   --   9.12140800E+01  9.14360392E+00  3.60525601E-01  7.11509657E+00
  14   14   14     O    8   --   8.88706802E+01  9.53304088E+00  4.19854542E-01  7.15071696E+00
  15   15   15     O    8   --   1.01577440E+02  9.64863453E+00 -1.43515222E+00  7.49845606E+00
  16   16   16     O    8   --   9.30853270E+01  9.42017122E+00  6.41351795E-01  7.44346610E+00
  17   17   17     O    8   --   9.75910192E+01  9.13314802E+00 -1.71852874E+00  7.13886382E+00
  18   18   18     O    8   --   9.25761361E+01  9.49096072E+00 -4.00562096E-01  7.47068033E+00
  19   19   19     O    8   --   1.00044518E+02  9.62070049E+00 -4.55896031E-01  7.43294489E+00
  20   20   20     O    8   --   1.03923414E+02  9.65522277E+00  5.40489231E-01  7.64624211E+00
  21   21   21     O    8   --   9.67295224E+01  9.16886361E+00  4.71513974E-01  7.12122160E+00
  22   22   22     O    8   --   9.04365182E+01  9.11364174E+00 -5.44754174E-01  7.14268535E+00
  23   23   23     O    8   --   1.13126859E+02  9.60194715E+00  2.32059501E-01  7.57832110E+00
  24   24   24     O    8   --   1.07081236E+02  9.19781768E+00  1.26379120E+00  7.17532349E+00
  25   25   25     Si   14  --   2.03435055E+01  1.03811566E+01  4.22115140E-01  8.06349220E-01
  26   26   26     Si   14  --   1.98944613E+01  1.13607393E+01 -3.62651318E-01  7.98959870E-01
  27   27   27     Si   14  --   2.01838921E+01  1.10600549E+01  1.39393916E+00  7.84447712E-01
  28   28   28     Si   14  --   2.02851800E+01  1.02975388E+01  3.17020892E-01  8.09399891E-01
  29   29   29     Si   14  --   2.03035794E+01  1.04508177E+01  7.00605448E-01  8.09706997E-01
  30   30   30     Cu   29  --   1.05284673E+02  2.75178985E+01 -3.08554252E-01  1.04385672E+01
  31   31   31     Cu   29  --   1.07458584E+02  2.70489049E+01  5.04983038E+00  1.03519734E+01
  32   32   32     Cu   29  --   9.45104205E+01  2.70031177E+01  1.23881884E+00  1.03699793E+01
  33   33   33     Cu   29  --   9.12195230E+01  2.72616449E+01 -1.78425447E+00  1.02908786E+01
  34   34   34     Cu   29  --   8.92992509E+01  2.72928146E+01  1.49166972E-01  1.03246102E+01
  35   35   35     Cu   29  --   1.04384930E+02  2.68253547E+01  1.68902708E+00  1.03964603E+01
  36   36   36     Cu   29  --   9.78671718E+01  2.70340525E+01  2.78821259E-01  1.03017446E+01
  37   37   37     Cu   29  --   9.84984698E+01  3.41329367E+01 -4.38199128E+00  1.03881455E+01
  38   38   38     Se   34  --   9.88683440E+01  3.13086415E+01 -2.50331356E+00  4.11250386E+00
  39   39   39     Se   34  --   1.02981960E+02  3.17543858E+01  3.21228998E+00  4.06414370E+00
  40   40   40     Se   34  --   9.48920813E+01  3.05097810E+01 -3.76078099E-02  4.10068184E+00
  41   41   41     Sr   38  --   1.17613988E+02  3.54937492E+01  1.03686823E+00  8.34194123E+00
  42   42   42     Sr   38  --   1.12957148E+02  3.51214532E+01 -1.05709416E+00  8.34527400E+00
  43   43   43     Sr   38  --   1.13979831E+02  3.46635079E+01 -1.98912702E+00  8.31882327E+00
  44   44   44     Sr   38  --   1.25829649E+02  3.48059795E+01  1.16105636E+00  8.29806160E+00
------------------------------------------------------------------------------------------------
  Sum                            4.02377240E+03  7.37467795E+02 -1.40609746E-11  3.10000002E+02
```

critic2 took 4.8 s, reading the grids included, with 16 threads (Intel(R) Xeon(R) Processor).

Then they were found with those settings in the hybrid HSE06.

```
       N       E                     dE             d eps       ncg     rms          rms(c)
DAV:   1    -0.352709565335E+03   -0.35271E+03   -0.48470E+00  2160   0.157E+01    0.792E+00
DAV:   2    -0.352714688917E+03   -0.51236E-02   -0.16268E+00  1676   0.112E+01    0.738E+00
DAV:   3    -0.352714463184E+03    0.22573E-03   -0.34778E-01  2408   0.281E+00    0.773E+00
DAV:   4    -0.352712807475E+03    0.16557E-02   -0.42384E-02  1784   0.104E+00    0.629E+00
DAV:   5    -0.352708038053E+03    0.47694E-02   -0.13007E-02  1764   0.696E-01    0.499E+00
DAV:   6    -0.352705832022E+03    0.22060E-02   -0.35774E-03  1272   0.292E-01    0.381E+00
DAV:   7    -0.352704588352E+03    0.12437E-02   -0.12344E-03   896   0.179E-01    0.291E+00
DAV:   8    -0.352703932604E+03    0.65575E-03   -0.95836E-04   840   0.161E-01    0.222E+00
DAV:   9    -0.352703609296E+03    0.32331E-03   -0.85292E-04   808   0.145E-01    0.169E+00
DAV:  10    -0.352703464385E+03    0.14491E-03   -0.71369E-04   796   0.128E-01    0.129E+00
DAV:  11    -0.352703410422E+03    0.53962E-04   -0.60518E-04   772   0.113E-01    0.992E-01
DAV:  12    -0.352703399683E+03    0.10740E-04   -0.47064E-04   760   0.101E-01    0.762E-01
DAV:  13    -0.352703407286E+03   -0.76033E-05   -0.37078E-04   744   0.862E-02    0.588E-01
DAV:  14    -0.352703421341E+03   -0.14055E-04   -0.28283E-04   736   0.762E-02
   1 F= -.35270342E+03 E0= -.35270342E+03  d E =-.727862E-20
```

```
* Integrated atomic properties
# Integrable properties 1 to 4
# Id   cp   ncp   Name  Z   mult     Volume            Pop             Lap          electrons
  1    1    1      O    8   --   1.08598717E+02  9.57219098E+00 -1.59387275E+00  7.55245986E+00
  2    2    2      O    8   --   1.11065655E+02  9.59275717E+00 -1.85704080E+00  7.64061096E+00
  3    3    3      O    8   --   1.00482946E+02  9.39844835E+00 -7.85497252E-01  7.45765165E+00
  4    4    4      O    8   --   1.04543720E+02  9.51265831E+00 -1.90941901E-01  7.58277606E+00
  5    5    5      O    8   --   9.86232880E+01  9.63417137E+00  1.68558464E+00  7.65626018E+00
  6    6    6      O    8   --   1.00024313E+02  9.67457634E+00 -7.94109233E-01  7.65135086E+00
  7    7    7      O    8   --   9.87008625E+01  9.13012480E+00  6.77474004E-01  7.17928393E+00
  8    8    8      O    8   --   8.81759799E+01  9.11214807E+00 -8.35883540E-01  7.14462229E+00
  9    9    9      O    8   --   1.00715286E+02  9.54509628E+00  3.07997998E-01  7.51928876E+00
  10   10   10     O    8   --   9.85700036E+01  9.48452351E+00 -1.57864856E+00  7.50273258E+00
  11   11   11     O    8   --   8.86701325E+01  9.17225470E+00  2.36425974E+00  7.14714555E+00
  12   12   12     O    8   --   9.78078136E+01  9.61636683E+00 -3.49517136E-01  7.62682884E+00
  13   13   13     O    8   --   9.19822602E+01  9.15893009E+00  5.03162094E-01  7.13064559E+00
  14   14   14     O    8   --   8.95012133E+01  9.54572721E+00  3.97110710E-01  7.16366582E+00
  15   15   15     O    8   --   1.01850705E+02  9.65004898E+00 -1.40746611E+00  7.49968099E+00
  16   16   16     O    8   --   9.36274434E+01  9.42107314E+00  5.87930083E-01  7.44440786E+00
  17   17   17     O    8   --   9.82661508E+01  9.14457443E+00 -1.59390230E+00  7.15038730E+00
  18   18   18     O    8   --   9.30261273E+01  9.49625722E+00 -3.97716446E-01  7.47602774E+00
  19   19   19     O    8   --   1.00668234E+02  9.62169621E+00 -4.04731640E-01  7.43355107E+00
  20   20   20     O    8   --   1.03837698E+02  9.64945966E+00  6.08092153E-01  7.63996997E+00
  21   21   21     O    8   --   9.75829186E+01  9.18195552E+00  2.11587962E-01  7.13451175E+00
  22   22   22     O    8   --   9.14033620E+01  9.12969553E+00 -6.73776296E-01  7.15892373E+00
  23   23   23     O    8   --   1.13487143E+02  9.60342514E+00  2.31277496E-01  7.57966222E+00
  24   24   24     O    8   --   1.07910037E+02  9.21333058E+00  1.27216401E+00  7.19133542E+00
  25   25   25     Si   14  --   2.05643496E+01  1.03975411E+01  4.18043837E-01  8.22130052E-01
  26   26   26     Si   14  --   2.01292615E+01  1.13776867E+01 -3.60369346E-01  8.15274918E-01
  27   27   27     Si   14  --   2.04186787E+01  1.10767379E+01  1.38320245E+00  8.00454268E-01
  28   28   28     Si   14  --   2.05120572E+01  1.03139530E+01  3.16198396E-01  8.25187952E-01
  29   29   29     Si   14  --   2.05368557E+01  1.04679536E+01  7.10899620E-01  8.26301848E-01
  30   30   30     Cu   29  --   1.03449401E+02  2.75044485E+01 -3.12842338E-01  1.04248521E+01
  31   31   31     Cu   29  --   1.05894342E+02  2.70493431E+01  6.12520898E+00  1.03523086E+01
  32   32   32     Cu   29  --   9.33900098E+01  2.70043415E+01  1.30884032E+00  1.03707892E+01
  33   33   33     Cu   29  --   9.03680171E+01  2.72760893E+01 -1.87242733E+00  1.03056547E+01
  34   34   34     Cu   29  --   8.84844365E+01  2.73016640E+01  4.29932210E-01  1.03336369E+01
  35   35   35     Cu   29  --   1.02903579E+02  2.68147316E+01  1.47749921E+00  1.03864894E+01
  36   36   36     Cu   29  --   9.66939277E+01  2.70472166E+01  2.16395726E-01  1.03146979E+01
  37   37   37     Cu   29  --   9.70929183E+01  3.41240707E+01 -5.42751656E+00  1.03798058E+01
  38   38   38     Se   34  --   9.80115882E+01  3.12534510E+01 -2.69132894E+00  4.05838315E+00
  39   39   39     Se   34  --   1.01705276E+02  3.16988791E+01  2.68835922E+00  4.00995979E+00
  40   40   40     Se   34  --   9.43024689E+01  3.04580942E+01 -7.24663753E-03  4.05019289E+00
  41   41   41     Sr   38  --   1.17633460E+02  3.54805873E+01  1.05948951E+00  8.32865402E+00
  42   42   42     Sr   38  --   1.12888415E+02  3.51101770E+01 -9.91270294E-01  8.33464809E+00
  43   43   43     Sr   38  --   1.13837105E+02  3.46538613E+01 -1.90407674E+00  8.30961638E+00
  44   44   44     Sr   38  --   1.25834247E+02  3.47948401E+01  1.04947178E+00  8.28718351E+00
------------------------------------------------------------------------------------------------
  Sum                            4.02377240E+03  7.37467158E+02 -6.38733511E-12  3.10000002E+02
```

The error bar is the root of the sum of the squares of the two changes in each element's mean. It covers the settings and the choice between these two functionals, and not the choice of how to divide space.

| Element | First run (e) | Lighter settings (e) | HSE06 (e) | ± |
| --- | --- | --- | --- | --- |
| Sr | +1.674 | +1.674 | +1.685 | 0.011 |
| Si | +3.210 | +3.198 | +3.182 | 0.020 |
| Cu | +0.644 | +0.642 | +0.641 | 0.002 |
| Se | +1.910 | +1.908 | +1.960 | 0.053 |
| O | -1.401 | -1.398 | -1.403 | 0.006 |

Hirshfeld's rule divides space otherwise. It shares the density at each point among the atoms in proportion to their free, neutral densities, and usually gives smaller charges. Here it was applied to the smooth valence density of the first run.

```
* Integrated atomic properties
# Integrable properties 1 to 4
# Id   cp   ncp   Name  Z   mult     Volume            Pop             Lap          electrons
  1    1    1      O    8   --   5.95024324E+01  8.50811281E+00 -2.57400861E+00  6.36850901E+00
  2    2    2      O    8   --   5.67488213E+01  8.25588717E+00 -3.12177147E+00  6.23286935E+00
  3    3    3      O    8   --   5.77158873E+01  8.34764643E+00 -2.36187264E+00  6.31304518E+00
  4    4    4      O    8   --   5.87574466E+01  8.39539493E+00 -2.68592628E+00  6.37852747E+00
  5    5    5      O    8   --   5.36406396E+01  8.28610933E+00 -3.08426081E+00  6.25171948E+00
  6    6    6      O    8   --   5.35934627E+01  8.26922061E+00 -3.15912411E+00  6.24217504E+00
  7    7    7      O    8   --   6.06597383E+01  8.31901939E+00 -2.25703898E+00  6.26073476E+00
  8    8    8      O    8   --   5.67078289E+01  8.29981846E+00 -2.10276570E+00  6.26598611E+00
  9    9    9      O    8   --   5.67624603E+01  8.32174464E+00 -2.58473981E+00  6.32158866E+00
  10   10   10     O    8   --   5.60984737E+01  8.32690480E+00 -2.60339198E+00  6.31926244E+00
  11   11   11     O    8   --   5.72401514E+01  8.28008322E+00 -2.09699042E+00  6.26187891E+00
  12   12   12     O    8   --   5.31424597E+01  8.29572745E+00 -3.03557912E+00  6.23827980E+00
  13   13   13     O    8   --   5.85269313E+01  8.25814649E+00 -2.08772172E+00  6.24001821E+00
  14   14   14     O    8   --   5.62273703E+01  8.27445243E+00 -2.19794812E+00  6.24356873E+00
  15   15   15     O    8   --   5.72587622E+01  8.32277083E+00 -2.54794206E+00  6.32445536E+00
  16   16   16     O    8   --   5.36622610E+01  8.31543353E+00 -2.39640660E+00  6.29450024E+00
  17   17   17     O    8   --   6.00652983E+01  8.35427068E+00 -2.19515390E+00  6.23990308E+00
  18   18   18     O    8   --   5.48307824E+01  8.32717530E+00 -2.46743430E+00  6.32803185E+00
  19   19   19     O    8   --   5.57571545E+01  8.27333604E+00 -2.40942592E+00  6.27647304E+00
  20   20   20     O    8   --   5.42004726E+01  8.22198061E+00 -3.17707919E+00  6.22192532E+00
  21   21   21     O    8   --   6.09886954E+01  8.28539477E+00 -2.05133015E+00  6.26571822E+00
  22   22   22     O    8   --   5.82331002E+01  8.28956296E+00 -2.07604159E+00  6.27783015E+00
  23   23   23     O    8   --   6.06889598E+01  8.41964780E+00 -2.70234681E+00  6.36032365E+00
  24   24   24     O    8   --   6.49458359E+01  8.29058873E+00 -2.24855134E+00  6.28046192E+00
  25   25   25     Si   14  --   1.06553230E+02  1.33521525E+01  5.56647765E+00  3.61151283E+00
  26   26   26     Si   14  --   1.04220103E+02  1.34365743E+01  5.71732497E+00  3.65184064E+00
  27   27   27     Si   14  --   1.12997476E+02  1.34174796E+01  5.75595999E+00  3.60068302E+00
  28   28   28     Si   14  --   1.02729618E+02  1.33315565E+01  5.63251413E+00  3.61851819E+00
  29   29   29     Si   14  --   1.06426097E+02  1.35030360E+01  5.74116108E+00  3.65633478E+00
  30   30   30     Cu   29  --   1.08185603E+02  2.82799182E+01  2.08393112E-01  1.07172101E+01
  31   31   31     Cu   29  --   1.15536399E+02  3.17734036E+01  5.57799561E-01  1.07242511E+01
  32   32   32     Cu   29  --   1.07584216E+02  2.77716653E+01  6.67357565E-01  1.07670790E+01
  33   33   33     Cu   29  --   1.10349012E+02  3.07028200E+01  9.88421234E-01  1.07617685E+01
  34   34   34     Cu   29  --   1.05435099E+02  3.29451164E+01  6.71716493E-01  1.07488178E+01
  35   35   35     Cu   29  --   1.15641945E+02  2.96355150E+01  6.66388515E-01  1.07599869E+01
  36   36   36     Cu   29  --   1.13418271E+02  2.77257038E+01  8.24075583E-01  1.07331321E+01
  37   37   37     Cu   29  --   1.11123511E+02  2.73743824E+01  6.41031149E-01  1.07494091E+01
  38   38   38     Se   34  --   1.32150518E+02  3.41620087E+01  2.98564601E+00  5.54197006E+00
  39   39   39     Se   34  --   1.35740544E+02  3.48408059E+01  2.83755009E+00  5.48245372E+00
  40   40   40     Se   34  --   1.30815398E+02  3.66779116E+01  2.99383843E+00  5.55378850E+00
  41   41   41     Sr   38  --   2.01827215E+02  3.69216713E+01  4.27020165E+00  9.60689912E+00
  42   42   42     Sr   38  --   2.01391199E+02  3.61264080E+01  4.60875345E+00  9.69054287E+00
  43   43   43     Sr   38  --   2.03909997E+02  3.66908844E+01  4.55042476E+00  9.65279389E+00
  44   44   44     Sr   38  --   2.21781525E+02  3.60965358E+01  4.33981625E+00  9.56322119E+00
------------------------------------------------------------------------------------------------
  Sum                            4.02377240E+03  7.54303979E+02  3.87000654E-10  3.09999999E+02
```

critic2 took 16.1 s, reading the grids included, with 16 threads (Intel(R) Xeon(R) Processor).

| Element | Valence | Mean N | Hirshfeld charge (e) | Bader charge (e) |
| --- | --- | --- | --- | --- |
| Sr | 10 | 9.628 | +0.372 | +1.674 |
| Si | 4 | 3.628 | +0.372 | +3.210 |
| Cu | 11 | 10.745 | +0.255 | +0.644 |
| Se | 6 | 5.526 | +0.474 | +1.910 |
| O | 6 | 6.284 | -0.284 | -1.401 |

The nominal charges are oxidation states that were assumed with the composition, and not calculated, so they need not be this structure's. Against them the mean Bader charges are Sr +1.67 for +2 (84%), Si +3.21 for +4 (80%), Cu +0.64 for +1 (64%), Se +1.91 for +4 (48%) and O -1.40 for -2 (70%).

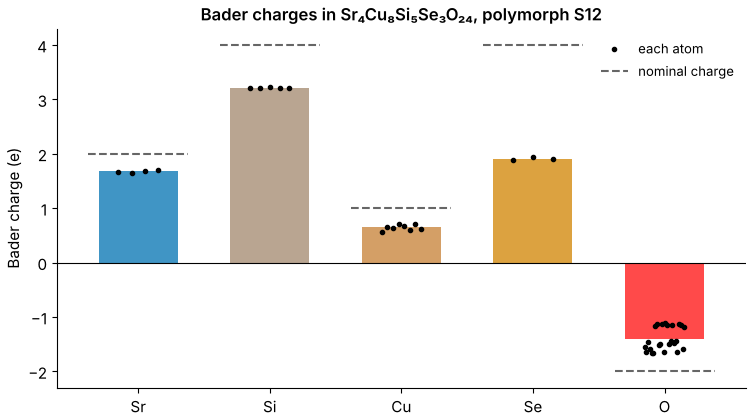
The Bader charge of each atom (dots) and each element's mean (bars), with the assumed nominal charges (dashed).

Neighbours are pairs with no third atom in the sphere that they span, and within 1.2 times either atom's nearest distance, with each distance scaled by the two covalent radii. A contact with under a fifth of the density of the densest one between the same elements is left out, as is one whose line dips twice. Along each pair's straight line the density of all electrons was interpolated, and its least value found. That lies close to the bond critical point of an unbent bond. It is low where closed shells touch, and higher where electrons are shared. Its place divides the distance into two radii.

| Pair | Distance (Å) | In the cell | Least density (e/Å³) | First radius (Å) | Second radius (Å) |
| --- | --- | --- | --- | --- | --- |
| Se3–O24 | 1.692 | 1 | 1.463 | 0.81 | 0.88 |
| Se1–O7 | 1.696 | 1 | 1.448 | 0.81 | 0.88 |
| Se2–O13 | 1.708 | 1 | 1.411 | 0.82 | 0.89 |
| Se2–O14 | 1.723 | 1 | 1.370 | 0.83 | 0.90 |
| Se2–O17 | 1.730 | 1 | 1.360 | 0.83 | 0.90 |
| Se3–O21 | 1.735 | 1 | 1.345 | 0.83 | 0.90 |
| Se1–O11 | 1.737 | 1 | 1.346 | 0.83 | 0.90 |
| Se3–O22 | 1.746 | 1 | 1.314 | 0.84 | 0.91 |
| Se1–O8 | 1.758 | 1 | 1.277 | 0.84 | 0.91 |
| Si2–O4 | 1.579 | 1 | 1.225 | 0.66 | 0.92 |
| Si3–O1 | 1.583 | 1 | 1.216 | 0.66 | 0.92 |
| Si1–O23 | 1.588 | 1 | 1.202 | 0.67 | 0.92 |
| Si4–O9 | 1.614 | 1 | 1.126 | 0.68 | 0.94 |
| Si5–O18 | 1.618 | 1 | 1.115 | 0.66 | 0.95 |
| Si3–O5 | 1.622 | 1 | 1.049 | 0.68 | 0.94 |
| Si5–O15 | 1.624 | 1 | 1.103 | 0.67 | 0.96 |
| Si3–O2 | 1.626 | 1 | 1.041 | 0.68 | 0.94 |
| Si2–O5 | 1.628 | 1 | 1.029 | 0.67 | 0.96 |
| Si4–O10 | 1.628 | 1 | 1.092 | 0.67 | 0.96 |
| Si2–O3 | 1.635 | 1 | 1.069 | 0.67 | 0.96 |
| Si1–O6 | 1.641 | 1 | 1.019 | 0.67 | 0.97 |
| Si4–O12 | 1.642 | 1 | 1.021 | 0.67 | 0.97 |
| Si5–O2 | 1.642 | 1 | 0.992 | 0.67 | 0.97 |
| Si1–O20 | 1.644 | 1 | 1.010 | 0.67 | 0.97 |
| Si5–O16 | 1.650 | 1 | 1.023 | 0.68 | 0.97 |
| Si3–O12 | 1.653 | 1 | 0.989 | 0.68 | 0.98 |
| Si4–O20 | 1.656 | 1 | 0.974 | 0.68 | 0.98 |
| Si1–O19 | 1.658 | 1 | 1.010 | 0.68 | 0.98 |
| Si2–O6 | 1.671 | 1 | 0.934 | 0.69 | 0.99 |
| Cu1–O3 | 1.845 | 1 | 0.799 | 0.90 | 0.94 |
| Cu5–O18 | 1.858 | 1 | 0.764 | 0.91 | 0.95 |
| Cu3–O22 | 1.864 | 1 | 0.750 | 0.91 | 0.95 |
| Cu8–O21 | 1.883 | 1 | 0.712 | 0.92 | 0.96 |
| Cu3–O15 | 1.884 | 1 | 0.719 | 0.92 | 0.96 |
| Cu5–O14 | 1.884 | 1 | 0.701 | 0.92 | 0.96 |
| Cu7–O8 | 1.887 | 1 | 0.705 | 0.92 | 0.96 |
| Cu6–O13 | 1.892 | 1 | 0.693 | 0.93 | 0.96 |
| Cu1–O19 | 1.898 | 1 | 0.701 | 0.91 | 0.99 |
| Cu6–O16 | 1.900 | 1 | 0.685 | 0.93 | 0.97 |
| Cu8–O10 | 1.914 | 1 | 0.664 | 0.94 | 0.98 |
| Cu7–O17 | 1.924 | 1 | 0.646 | 0.94 | 0.98 |
| Cu2–O9 | 1.926 | 1 | 0.646 | 0.94 | 0.98 |
| Cu2–O19 | 1.929 | 1 | 0.637 | 0.95 | 0.98 |
| Cu4–O16 | 1.929 | 1 | 0.633 | 0.95 | 0.98 |
| Cu4–O11 | 1.938 | 1 | 0.628 | 0.95 | 0.99 |
| Cu7–O3 | 2.220 | 1 | 0.331 | 1.09 | 1.13 |
| Cu2–O1 | 2.225 | 1 | 0.326 | 1.09 | 1.13 |
| Cu5–O7 | 2.229 | 1 | 0.301 | 1.11 | 1.11 |
| Cu4–O12 | 2.305 | 1 | 0.268 | 1.13 | 1.18 |
| Cu1–Cu2 | 2.587 | 1 | 0.234 | 1.29 | 1.29 |
| Cu4–Cu8 | 2.589 | 1 | 0.230 | 1.29 | 1.29 |
| Cu3–Cu8 | 2.595 | 1 | 0.234 | 1.30 | 1.30 |
| Cu5–Cu6 | 2.599 | 1 | 0.246 | 1.30 | 1.30 |
| Cu3–Cu5 | 2.804 | 1 | 0.154 | 1.40 | 1.40 |
| Cu6–Cu7 | 2.822 | 1 | 0.154 | 1.38 | 1.44 |
| Sr1–O1 | 2.370 | 1 | 0.324 | 1.23 | 1.14 |
| Sr2–O23 | 2.458 | 1 | 0.265 | 1.28 | 1.18 |
| Sr2–O4 | 2.479 | 1 | 0.252 | 1.29 | 1.19 |
| Sr4–O18 | 2.498 | 1 | 0.239 | 1.30 | 1.20 |
| Sr3–O4 | 2.509 | 1 | 0.235 | 1.30 | 1.20 |
| Sr1–O15 | 2.527 | 1 | 0.229 | 1.31 | 1.21 |
| Sr3–O24 | 2.538 | 1 | 0.204 | 1.32 | 1.22 |
| Sr2–O22 | 2.546 | 1 | 0.214 | 1.32 | 1.22 |
| Sr3–O23 | 2.558 | 1 | 0.207 | 1.33 | 1.23 |
| Sr2–O14 | 2.559 | 1 | 0.199 | 1.33 | 1.23 |
| Sr2–O8 | 2.562 | 1 | 0.210 | 1.33 | 1.23 |
| Sr4–O10 | 2.567 | 1 | 0.207 | 1.33 | 1.23 |
| Sr1–O6 | 2.574 | 1 | 0.199 | 1.34 | 1.24 |
| Sr2–O24 | 2.602 | 1 | 0.193 | 1.35 | 1.25 |
| Sr3–O13 | 2.611 | 1 | 0.180 | 1.36 | 1.25 |
| Sr3–O9 | 2.619 | 1 | 0.180 | 1.36 | 1.26 |
| Sr1–O10 | 2.625 | 1 | 0.189 | 1.36 | 1.26 |
| Sr4–O21 | 2.632 | 1 | 0.175 | 1.37 | 1.26 |
| Sr4–O11 | 2.677 | 1 | 0.161 | 1.39 | 1.28 |
| Sr3–O14 | 2.729 | 1 | 0.144 | 1.42 | 1.31 |
| Sr1–O9 | 2.739 | 1 | 0.147 | 1.40 | 1.34 |
| Sr2–O7 | 2.763 | 1 | 0.135 | 1.44 | 1.33 |
| Sr3–O7 | 2.766 | 1 | 0.131 | 1.44 | 1.33 |
| Sr3–O17 | 2.775 | 1 | 0.130 | 1.44 | 1.33 |
| Sr1–O20 | 2.818 | 1 | 0.110 | 1.47 | 1.35 |
| Sr4–O16 | 2.821 | 1 | 0.119 | 1.44 | 1.38 |
| Sr4–O15 | 2.842 | 1 | 0.116 | 1.45 | 1.39 |
| Sr4–O19 | 2.852 | 1 | 0.106 | 1.45 | 1.40 |
| Sr1–O17 | 2.855 | 1 | 0.108 | 1.46 | 1.40 |
| Sr2–Cu1 | 3.247 | 1 | 0.068 | 1.62 | 1.62 |
| Sr1–Cu1 | 3.395 | 1 | 0.055 | 1.66 | 1.73 |

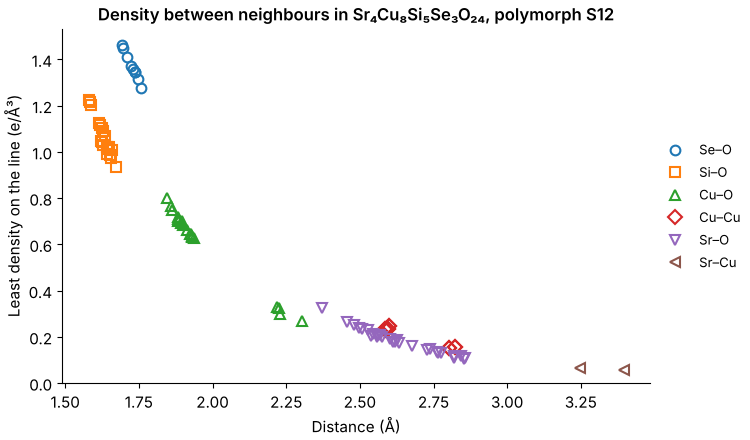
The least electron density on the straight line between each pair of neighbours, against their distance.

This is the density in e/Å³ along the densest contact of each pair of elements, against the share of the way from the first atom to the second.

| Share | Se–O, 1.69 Å | Si–O, 1.58 Å | Cu–O, 1.84 Å | Cu–Cu, 2.60 Å | Sr–O, 2.37 Å | Sr–Cu, 3.25 Å |
| --- | --- | --- | --- | --- | --- | --- |
| 0.15 | 77.2 | 37.8 | 41.6 | 19.6 | 21.9 | 5.44 |
| 0.20 | 33.5 | 16.1 | 22.8 | 6.8 | 5.93 | 2.68 |
| 0.25 | 12.8 | 6.56 | 10.6 | 2.48 | 3.24 | 1.4 |
| 0.30 | 5.16 | 2.86 | 4.7 | 1.08 | 2.07 | 0.648 |
| 0.35 | 2.58 | 1.58 | 2.22 | 0.568 | 1.25 | 0.288 |
| 0.40 | 1.73 | 1.24 | 1.22 | 0.357 | 0.729 | 0.136 |
| 0.45 | 1.49 | 1.27 | 0.865 | 0.271 | 0.448 | 0.08 |
| 0.50 | 1.48 | 1.46 | 0.805 | 0.246 | 0.334 | 0.0677 |
| 0.55 | 1.61 | 1.78 | 0.922 | 0.264 | 0.341 | 0.0799 |
| 0.60 | 1.9 | 2.24 | 1.21 | 0.343 | 0.454 | 0.117 |
| 0.65 | 2.35 | 2.87 | 1.7 | 0.547 | 0.706 | 0.191 |
| 0.70 | 3.03 | 3.72 | 2.45 | 1.05 | 1.19 | 0.368 |
| 0.75 | 3.96 | 4.8 | 3.55 | 2.47 | 2.04 | 0.85 |
| 0.80 | 5.09 | 6.08 | 5 | 6.82 | 3.46 | 2.48 |
| 0.85 | 6.92 | 8.52 | 6.87 | 19.8 | 5.56 | 9.02 |

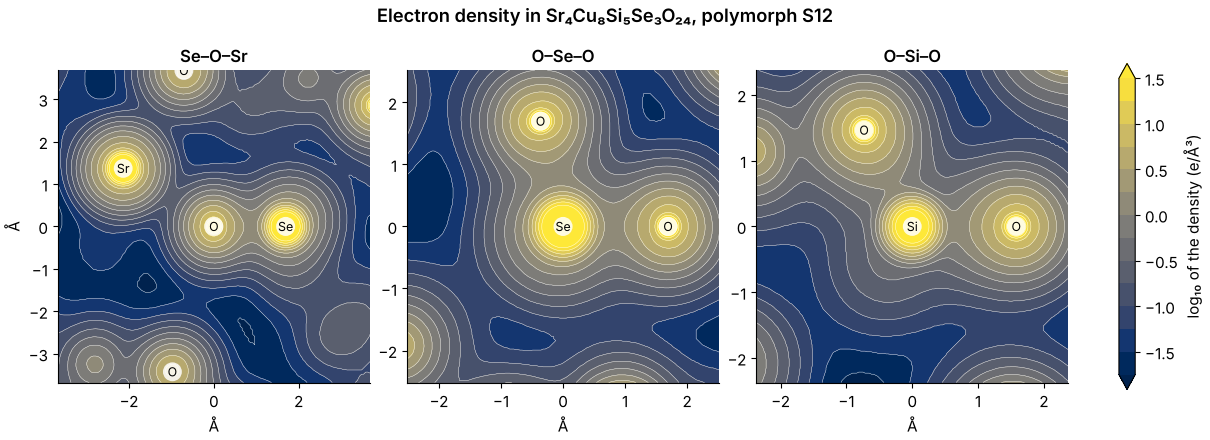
The density of all electrons in planes through Se–O–Sr, O–Se–O and O–Si–O, with contours a quarter of a decade apart. Atoms within 0.35 Å of a plane are labelled.

The electron localisation function, ELF, is near 1 where electrons pair, 0.5 in a uniform gas, and near 0 between closed shells. It was found from the smooth valence orbitals on a grid of 42×48×72 points, so it is only qualitative near a nucleus, and means nothing inside the cores. These are its values along the same lines.

| Share | Se–O | Si–O | Cu–O | Cu–Cu | Sr–O | Sr–Cu |
| --- | --- | --- | --- | --- | --- | --- |
| 0.25 | 0.62 | 0.37 | 0.02 | 0.23 | 0.87 | 0.88 |
| 0.30 | 0.67 | 0.56 | 0.06 | 0.27 | 0.87 | 0.79 |
| 0.35 | 0.71 | 0.70 | 0.10 | 0.26 | 0.81 | 0.49 |
| 0.40 | 0.74 | 0.77 | 0.12 | 0.25 | 0.59 | 0.14 |
| 0.45 | 0.75 | 0.81 | 0.15 | 0.24 | 0.25 | 0.04 |
| 0.50 | 0.76 | 0.84 | 0.27 | 0.23 | 0.10 | 0.04 |
| 0.55 | 0.77 | 0.85 | 0.51 | 0.21 | 0.16 | 0.07 |
| 0.60 | 0.78 | 0.85 | 0.73 | 0.21 | 0.39 | 0.15 |
| 0.65 | 0.78 | 0.83 | 0.82 | 0.23 | 0.71 | 0.20 |
| 0.70 | 0.74 | 0.79 | 0.83 | 0.25 | 0.84 | 0.22 |
| 0.75 | 0.67 | 0.71 | 0.79 | 0.21 | 0.86 | 0.25 |

| Pair | Mean ELF where the density is least |
| --- | --- |
| Se–O | 0.75 |
| Si–O | 0.80 |
| Cu–O | 0.17 |
| Cu–Cu | 0.17 |
| Sr–O | 0.06 |
| Sr–Cu | 0.04 |

Only the outer shell of Si counts in this ELF, which raises it beside that element even where a bond is ionic. A high value there doesn't show covalent bonding.

Its maxima above 0.6 that lie over 0.45 Å from every nucleus mark bonding pairs, lone pairs, or the closed outer shell of an anion or a cation. One this close to a heavy atom can lie inside its core. In a void with almost no density the function is unreliable. Those over 0.5 Å beyond the nearest atom's covalent radius aren't listed. This is the highest beside each site.

| Nearest site | ELF | Fractional position | Distance (Å) | Next nearest | Its distance (Å) |
| --- | --- | --- | --- | --- | --- |
| Se2 | 0.98 | 0.524 0.542 0.444 | 0.73 | O13 | 2.12 |
| Se1 | 0.98 | 0.667 0.479 0.694 | 0.88 | O11 | 2.27 |
| Se3 | 0.98 | 0.405 0.104 0.819 | 0.76 | O22 | 2.13 |
| Sr1 | 0.90 | 0.381 0.667 0.167 | 0.69 | O1 | 2.07 |
| Sr4 | 0.90 | 0.071 0.917 0.028 | 0.73 | O19 | 2.31 |
| Sr2 | 0.90 | 0.024 0.167 0.583 | 0.72 | O23 | 2.02 |
| Sr3 | 0.90 | 0.952 0.667 0.486 | 0.71 | O13 | 2.17 |
| O14 | 0.89 | 0.310 0.479 0.583 | 0.60 | Se2 | 2.01 |
| O17 | 0.89 | 0.452 0.792 0.417 | 0.59 | Se2 | 1.98 |
| O22 | 0.89 | 0.262 0.333 0.764 | 0.59 | Se3 | 1.97 |
| O11 | 0.88 | 0.857 0.562 0.903 | 0.63 | Se1 | 2.07 |
| O21 | 0.88 | 0.143 0.083 0.944 | 0.65 | Se3 | 2.04 |
| O13 | 0.88 | 0.786 0.708 0.569 | 0.61 | Se2 | 1.99 |
| O7 | 0.88 | 0.000 0.604 0.667 | 0.65 | Se1 | 1.95 |
| O8 | 0.88 | 0.857 0.229 0.681 | 0.59 | Se1 | 1.96 |
| O19 | 0.88 | 0.095 0.021 0.181 | 0.59 | Si1 | 2.07 |
| O24 | 0.88 | 0.167 0.917 0.667 | 0.59 | Se3 | 1.96 |
| O9 | 0.88 | 0.048 0.562 0.333 | 0.61 | Si4 | 2.00 |
| O16 | 0.88 | 0.786 0.000 0.931 | 0.56 | Si5 | 1.92 |
| O10 | 0.88 | 0.095 0.667 0.042 | 0.63 | Sr4 | 2.00 |
| O20 | 0.88 | 0.738 0.708 0.208 | 0.64 | Si1 | 1.98 |
| O6 | 0.87 | 0.643 0.958 0.292 | 0.63 | Sr1 | 1.95 |
| O3 | 0.87 | 0.476 0.250 0.500 | 0.59 | Si2 | 2.02 |
| O18 | 0.87 | 0.238 0.812 0.917 | 0.59 | Sr4 | 1.96 |
| O15 | 0.87 | 0.667 0.771 0.056 | 0.62 | Si5 | 2.05 |
| O12 | 0.87 | 0.690 0.354 0.139 | 0.72 | Si3 | 0.94 |
| O2 | 0.87 | 0.429 0.042 0.125 | 0.62 | Si3 | 1.92 |
| O5 | 0.87 | 0.667 0.417 0.333 | 0.62 | Si2 | 1.85 |
| O4 | 0.86 | 0.929 0.333 0.514 | 0.56 | Sr2 | 1.94 |
| O23 | 0.86 | 0.024 0.000 0.486 | 0.62 | Sr2 | 1.93 |
| O1 | 0.86 | 0.405 0.458 0.139 | 0.59 | Si3 | 1.98 |

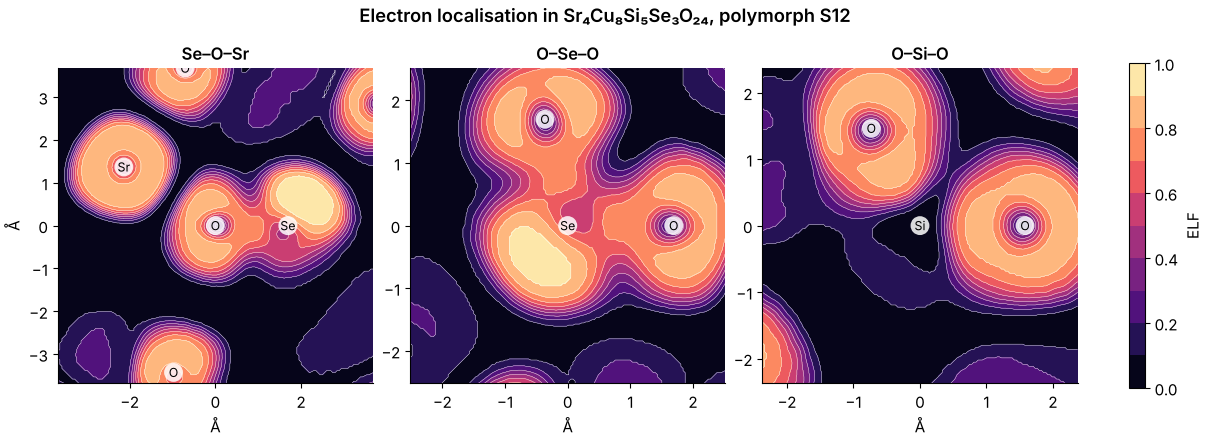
The electron localisation function of the valence electrons in planes through Se–O–Sr, O–Se–O and O–Si–O. Atoms within 0.35 Å of a plane are labelled, and values inside their cores mean nothing. Any specks or ragged edges where the density is low are numerical noise.

VASP averages an electron's electrostatic energy in the smooth density over a small sphere round each nucleus. Between atoms of one element, a lower energy tends to bind the core electrons more tightly. It isn't a core level, which also feels exchange and correlation, and the true shape of the atom's own shells inside its sphere. So calculated core levels can split by more or less. These are VASP's values in eV, with the atoms in order of atomic number.

```
 average (electrostatic) potential at core
       1-119.3142       2-120.8220       3-120.0835       4-119.0153       5-120.5497
       6-120.9769       7-120.1334       8-120.6685       9-119.8873      10-120.1187
      11-120.4927      12-120.8745      13-121.1685      14-121.1700      15-119.8845
      16-120.6234      17-120.9963      18-119.9163      19-120.8971      20-121.0396
      21-120.4693      22-120.6092      23-119.4085      24-120.1724      25 -88.4642
      26 -88.0333      27 -88.3036      28 -88.4339      29 -88.1821      30 -59.8061
      31 -59.0034      32 -59.3243      33 -58.8738      34 -59.5325      35 -59.6854
      36 -59.2585      37 -59.3589      38 -61.2772      39 -61.8512      40 -61.3425
      41 -60.7359      42 -60.1597      43 -60.3268      44 -61.0927
```

| Site | Energy at the core (eV) | Below the element's mean (eV) | Madelung potential of the Bader charges (V) | Of the nominal charges (V) |
| --- | --- | --- | --- | --- |
| Sr1 | -60.736 | +0.16 | -14.96 | -18.73 |
| Sr2 | -60.160 | -0.42 | -16.87 | -22.40 |
| Sr3 | -60.327 | -0.25 | -16.83 | -22.00 |
| Sr4 | -61.093 | +0.51 | -16.21 | -21.49 |
| Si1 | -88.464 | +0.18 | -36.46 | -46.10 |
| Si2 | -88.033 | -0.25 | -36.60 | -44.72 |
| Si3 | -88.304 | +0.02 | -37.53 | -45.65 |
| Si4 | -88.434 | +0.15 | -36.89 | -46.82 |
| Si5 | -88.182 | -0.10 | -36.83 | -47.22 |
| Cu1 | -59.806 | +0.45 | -6.62 | -10.49 |
| Cu2 | -59.003 | -0.35 | -8.89 | -12.46 |
| Cu3 | -59.324 | -0.03 | -9.23 | -13.86 |
| Cu4 | -58.874 | -0.48 | -10.91 | -15.42 |
| Cu5 | -59.532 | +0.18 | -10.20 | -15.46 |
| Cu6 | -59.685 | +0.33 | -8.32 | -13.17 |
| Cu7 | -59.258 | -0.10 | -9.91 | -14.61 |
| Cu8 | -59.359 | 0.00 | -9.82 | -15.48 |
| Se1 | -61.277 | -0.21 | -22.14 | -42.26 |
| Se2 | -61.851 | +0.36 | -20.69 | -39.38 |
| Se3 | -61.343 | -0.15 | -22.09 | -42.11 |
| O1 | -119.314 | -1.07 | +20.32 | +26.52 |
| O2 | -120.822 | +0.43 | +26.05 | +31.76 |
| O3 | -120.084 | -0.30 | +19.29 | +27.08 |
| O4 | -119.015 | -1.37 | +21.28 | +26.91 |
| O5 | -120.550 | +0.16 | +27.77 | +35.52 |
| O6 | -120.977 | +0.59 | +26.66 | +32.44 |
| O7 | -120.133 | -0.25 | +10.61 | +19.81 |
| O8 | -120.668 | +0.28 | +12.02 | +22.81 |
| O9 | -119.887 | -0.50 | +20.49 | +26.34 |
| O10 | -120.119 | -0.27 | +19.36 | +24.09 |
| O11 | -120.493 | +0.11 | +11.41 | +21.86 |
| O12 | -120.874 | +0.49 | +25.35 | +31.18 |
| O13 | -121.168 | +0.78 | +13.04 | +25.16 |
| O14 | -121.170 | +0.78 | +13.27 | +24.19 |
| O15 | -119.885 | -0.50 | +19.32 | +24.29 |
| O16 | -120.623 | +0.24 | +19.26 | +25.46 |
| O17 | -120.996 | +0.61 | +12.94 | +23.70 |
| O18 | -119.916 | -0.47 | +19.46 | +25.46 |
| O19 | -120.897 | +0.51 | +19.68 | +26.45 |
| O20 | -121.040 | +0.65 | +25.94 | +31.28 |
| O21 | -120.469 | +0.08 | +10.99 | +21.30 |
| O22 | -120.609 | +0.22 | +12.49 | +23.93 |
| O23 | -119.409 | -0.98 | +20.85 | +25.20 |
| O24 | -120.172 | -0.21 | +11.35 | +20.51 |

The Madelung potentials are Ewald sums over point charges at the other nuclei. A higher one binds electrons more tightly, but it leaves out the atom's own charge and the shapes of its neighbours, so it need not follow small shifts. Their energy, E = ½ Σ qV, is -17.21 eV per atom with the Bader charges and -33.45 with the nominal ones.

## Elastic constants of Sr4Cu8Si5Se3O24, polymorph S12

The elastic tensor says how hard the crystal is to deform in each way, and so whether it is mechanically stable, how stiff a polycrystal or a film of it would be, and how fast sound travels in it. It is found here by straining the cell a little, relaxing the atoms and reading the stress.

### The set-up

The calculations are in VASP, with the projector augmented-wave method, plane waves up to 600 eV and r²SCAN+rVV10. The cell has 44 atoms, and its k-mesh is 3×3×2, centred on Γ. There is no spin polarisation or spin–orbit coupling. Every distorted cell keeps that mesh and the same Fourier grids, of which the finer is 108×120×180, so that the errors of the grids cancel between cells. VASP calculates one fixed geometry at a time, which is called a point, and a quasi-Newton optimiser outside it moves the atoms between points, with a first guess at the curvatures that it corrects as it goes. The first point of a run starts from rough orbitals in PBE.

These settings move the minimum a little, so the cell was relaxed again, from where an earlier relaxation had ended, and then the atoms alone. The points' volumes were 596.26, 584.40, 595.89, 596.18, 596.18, 596.18, 596.18, 596.18, 596.18, 596.18, 596.18, 596.18 and 596.18 Å³. The second is a deliberate change, which tests the stress against the energy. A soft crystal's stress depends strongly on where its atoms sit, so the limit on forces is 3 meV/Å, or 6 after eight points. VASP's input for the last of these points was:

```
ENCUT = 600
PREC = Normal
LASPH = True
GGA_COMPAT = False
LMAXMIX = 6
LREAL = False
ISIF = 2
ALGO = Normal
EDIFF = 2.2e-06
NELM = 100
NELMIN = 14
NBANDS = 195
ISMEAR = 0
SIGMA = 0.03
NGXF = 108
NGYF = 120
NGZF = 180
NGX = 48
NGY = 48
NGZ = 80
AMIX = 0.4
AMIX_MAG = 0.6
BMIX_MAG = 0.3
AMIN = 0.1
METAGGA = R2SCAN
LUSE_VDW = True
IVDW_NL = 2
BPARAM = 11.95
CPARAM = 0.0093
```

At the first point the electrons settled in these cycles, whose columns are the step, the energy in eV, its change, the change of the band energy, the number of evaluations, and the residuals of the orbitals and of the density:

```
DAV:   1    -0.474806609252E+03   -0.47481E+03   -0.18372E+01  5176   0.311E+01    0.246E+01
DAV:   2    -0.473532666895E+03    0.12739E+01   -0.18062E+01  4632   0.482E+01    0.152E+01
DAV:   3    -0.473143909131E+03    0.38876E+00   -0.38390E+00  4360   0.186E+01    0.942E+00
DAV:   4    -0.473261763956E+03   -0.11785E+00   -0.20546E+00  5256   0.170E+01    0.586E+00
DAV:   5    -0.473117237694E+03    0.14453E+00   -0.55793E-01  4784   0.914E+00    0.109E+00
DAV:   6    -0.473122685675E+03   -0.54480E-02   -0.20617E-01  6296   0.281E+00    0.136E+00
DAV:   7    -0.473126208521E+03   -0.35228E-02   -0.50180E-02  5008   0.117E+00    0.110E+00
DAV:   8    -0.473127110156E+03   -0.90164E-03   -0.11010E-02  7112   0.442E-01    0.799E-01
DAV:   9    -0.473126566376E+03    0.54378E-03   -0.24263E-03  5768   0.361E-01    0.442E-01
DAV:  10    -0.473126359229E+03    0.20715E-03   -0.14889E-03  6096   0.390E-01    0.254E-01
DAV:  11    -0.473126378067E+03   -0.18838E-04   -0.72500E-04  6656   0.131E-01    0.236E-01
DAV:  12    -0.473126350555E+03    0.27512E-04   -0.12580E-04  6344   0.859E-02    0.169E-01
DAV:  13    -0.473126337910E+03    0.12645E-04   -0.36903E-05  5824   0.507E-02    0.111E-01
DAV:  14    -0.473126328950E+03    0.89595E-05   -0.30106E-05  4336   0.436E-02    0.710E-02
DAV:  15    -0.473126326891E+03    0.20591E-05   -0.20999E-05  4304   0.293E-02
```

For each point the next listing has VASP's last cycle, its energy in eV and its stress, and then the largest force. The stress is in kbar, in the order xx, yy, zz, xy, yz, zx, and is positive in compression. Below, stresses are multiplied by −0.1, to be in GPa and positive in tension, and are put in the order xx, yy, zz, yz, xz, xy.

```
point 1
DAV:  15    -0.473126326891E+03    0.20591E-05   -0.20999E-05  4304   0.293E-02
   1 F= -.47312633E+03 E0= -.47312633E+03  d E =-.708409E-15
  in kB      -4.47872    -4.38745    -4.61138     0.02736    -0.05432    -0.05273
  largest force 24.6 meV/Å
point 2
DAV:  14    -0.473081092123E+03   -0.30317E-06   -0.39902E-06  2952   0.159E-02
   1 F= -.47308109E+03 E0= -.47308109E+03  d E =-.318337E-14
  in kB       5.67318     5.97871     5.85300     0.10186     0.14600    -0.03642
  largest force 100.4 meV/Å
point 3
DAV:  15    -0.473126171813E+03    0.15383E-05   -0.74968E-06  3560   0.221E-02
   1 F= -.47312617E+03 E0= -.47312617E+03  d E =-.100637E-29
  in kB      -4.02199    -4.09333    -4.06157     0.00388     0.05905    -0.05074
  largest force 29.9 meV/Å
point 4
DAV:   9    -0.473126986471E+03    0.90722E-06   -0.17178E-05  4416   0.402E-02
   1 F= -.47312699E+03 E0= -.47312699E+03  d E =-.399361E-27
  in kB      -4.15416    -4.17940    -4.10421    -0.00805    -0.02222     0.00832
  largest force 6.5 meV/Å
point 5
DAV:   5    -0.473126986477E+03    0.44118E-07   -0.59376E-07  2376   0.450E-03
   1 F= -.47312699E+03 E0= -.47312699E+03  d E =-.145222E-26
  in kB      -4.31135    -4.33118    -4.28938    -0.00962    -0.01824     0.01214
  largest force 6.7 meV/Å
point 6
DAV:   8    -0.473126945343E+03    0.18139E-05   -0.11460E-05  4368   0.214E-02
   1 F= -.47312695E+03 E0= -.47312695E+03  d E =-.324775E-26
  in kB      -4.49474    -4.52723    -4.29645     0.01520    -0.02993    -0.00676
  largest force 4.5 meV/Å
point 7
DAV:   6    -0.473126961109E+03   -0.14545E-05   -0.17845E-05  4560   0.312E-02
   1 F= -.47312696E+03 E0= -.47312696E+03  d E =-.646880E-26
  in kB      -4.48660    -4.47189    -4.33020     0.02337    -0.00804    -0.01826
  largest force 7.2 meV/Å
point 8
DAV:  10    -0.473124134852E+03    0.29532E-06   -0.15243E-05  4440   0.285E-02
   1 F= -.47312413E+03 E0= -.47312413E+03  d E =-.986478E-29
  in kB      -4.53647    -3.99775    -4.95514     0.04577     0.13490     0.03096
  largest force 57.6 meV/Å
point 9
DAV:  14    -0.473126987713E+03   -0.38272E-08   -0.40482E-07  2528   0.340E-03
   1 F= -.47312699E+03 E0= -.47312699E+03  d E =-.470976E-30
  in kB      -4.41295    -4.36741    -4.30181     0.02046     0.00512    -0.01843
  largest force 3.8 meV/Å
point 10
DAV:  14    -0.473126978560E+03   -0.27176E-08   -0.59678E-08  2320   0.105E-03
   1 F= -.47312698E+03 E0= -.47312698E+03  d E =-.501284E-30
  in kB      -4.45748    -4.35628    -4.37695     0.00808    -0.02293    -0.00119
  largest force 6.1 meV/Å
point 11
DAV:  14    -0.473127012780E+03   -0.57480E-08   -0.79609E-08  2280   0.106E-03
   1 F= -.47312701E+03 E0= -.47312701E+03  d E =-.452057E-30
  in kB      -4.39200    -4.36722    -4.33602     0.00567    -0.02020     0.00560
  largest force 4.0 meV/Å
point 12
DAV:  14    -0.473127022273E+03   -0.61882E-08   -0.10377E-07  2160   0.114E-03
   1 F= -.47312702E+03 E0= -.47312702E+03  d E =-.416979E-30
  in kB      -4.43413    -4.41219    -4.33153     0.02076    -0.02359    -0.00624
  largest force 2.3 meV/Å
point 13
DAV:  14    -0.473127022295E+03   -0.54570E-09   -0.24444E-09  2080   0.146E-04
   1 F= -.47312702E+03 E0= -.47312702E+03  d E =-.423912E-30
  in kB      -4.43424    -4.41229    -4.33096     0.02061    -0.02353    -0.00618
  largest force 1.8 meV/Å
```

The last point's cell, and its atoms' positions in Å and forces in eV/Å, follow. The atoms are in the order 24 O, 5 Si, 8 Cu, 3 Se and 4 Sr.

```
  volume of cell :      596.18
      direct lattice vectors                 reciprocal lattice vectors
     7.053887062  0.001814207 -0.002360785     0.141759917  0.038835658  0.012242128
    -2.049687898  7.481222138  0.002075078    -0.000020441  0.133650852  0.041630004
    -0.011591040 -3.518462754 11.295826597     0.000029631 -0.000016436  0.088523182

 POSITION                                       TOTAL-FORCE (eV/Angst)
 -----------------------------------------------------------------------------------
      2.03027      2.46157      1.87386         0.000358     -0.000180      0.001064
      3.35126      0.23354      1.13056         0.000511      0.000126      0.000436
      3.10833     -0.19611      5.21587         0.000155      0.000082      0.000027
      5.59208      0.94129      5.37171         0.000521     -0.000441     -0.000058
      3.95236      1.47314      3.39555         0.000906      0.000009      0.000011
      5.02873     -0.93863      3.55017         0.000198     -0.000621      0.000405
     -1.13738      1.78562      8.03441         0.000179     -0.000017     -0.000157
      4.99042     -0.74591      7.77004         0.000195     -0.000034     -0.000483
     -0.58122      3.15952      3.22080        -0.000144      0.000559     -0.000157
     -0.56667      4.41571      0.92280         0.000118      0.000073     -0.000325
      4.54493      0.61048      9.89100        -0.000556     -0.000212     -0.000104
      4.65711      2.50776      1.19624        -0.000217      0.000273      0.000213
      3.52924      3.40733      6.68190        -0.000272      0.000360     -0.000360
      1.18841      2.12896      6.66872         0.000169     -0.000060     -0.000111
      2.58534      5.59448      0.32834        -0.001384     -0.000801     -0.000819
      5.02787     -3.17799     10.29537        -0.000046     -0.000304     -0.000007
      1.48100      4.33500      5.28407        -0.000173      0.000198      0.000399
      0.50977      3.11518     10.20709        -0.000324      0.000700     -0.000096
      0.44860     -0.43031      2.59344         0.000600      0.000907      0.001015
      4.35632      4.66330      2.53923         0.000322      0.001058     -0.001215
      0.72888     -2.12923     10.36653        -0.000114      0.000249     -0.000160
      1.71808     -0.23322      8.81313         0.000180     -0.000005     -0.000321
     -1.88744      5.63719      4.89013         0.000476     -0.000592     -0.000521
     -0.98388      4.98433      7.75089        -0.000109     -0.000221      0.000233
      4.52662      6.00103      3.48008        -0.000137      0.000024      0.000187
      4.45306      0.34270      4.45588        -0.000004      0.000279     -0.000131
      3.40391      1.67544      1.88135        -0.000005     -0.000200     -0.000064
      5.53888      3.64093      1.99204         0.000157     -0.000309     -0.000314
      1.83216      3.41792     11.08814        -0.000094      0.000126      0.000160
      1.81032     -0.27625      3.90719        -0.000239      0.000371      0.000267
      0.25802      1.47670      2.81200         0.000078      0.000568     -0.000258
      2.20831      0.81728     10.27211        -0.000187     -0.000280     -0.000266
      4.96521     -1.25182     10.22168         0.000156      0.000011      0.000130
      0.91246      2.54260      8.48566         0.000013      0.000060      0.000435
      3.08079      3.98038      8.42738         0.000078     -0.000086      0.000467
      3.98411     -1.74870      6.52618        -0.000243     -0.000404     -0.000199
      0.19536     -0.52893     11.20133         0.000169     -0.000597     -0.000527
      4.48652      0.88839      8.17777        -0.000301      0.000131      0.001002
      2.32647      2.85827      5.60033        -0.000187     -0.000521      0.000256
      1.90957     -1.94393      9.10816        -0.000307     -0.000293      0.000454
      1.54165      4.70888      2.45342         0.000133      0.000057     -0.000223
      0.22909     -0.24162      6.74851        -0.000148     -0.000047     -0.000013
     -1.07132      3.38251      5.78578        -0.000312      0.000025     -0.000080
      5.25566      2.87663     11.12703        -0.000170     -0.000021     -0.000192
 -----------------------------------------------------------------------------------
    total drift:                               -0.001638      0.010672      0.012476
```

This is the unstrained structure of polymorph S12. Reduced by its symmetry, with the conventional cell in Å and degrees and one atom of each site, it is:

```
P1; a 7.054, b 7.757, c 11.831, α 106.6, β 90.1, γ 105.3
Sr 0.431 0.731 0.217
Sr 0.106 0.249 0.597
Sr 0.050 0.693 0.512
Sr 0.993 0.848 0.985
Si 0.917 0.947 0.308
Si 0.699 0.231 0.395
Si 0.571 0.302 0.167
Si 0.951 0.569 0.176
Si 0.528 0.918 0.982
Cu 0.294 0.126 0.346
Cu 0.128 0.314 0.249
Cu 0.471 0.537 0.909
Cu 0.780 0.258 0.905
Cu 0.332 0.693 0.751
Cu 0.694 0.883 0.746
Cu 0.577 0.038 0.578
Cu 0.144 0.396 0.992
Se 0.771 0.459 0.724
Se 0.509 0.615 0.496
Se 0.307 0.119 0.806
O 0.406 0.407 0.166
O 0.498 0.078 0.100
O 0.497 0.191 0.462
O 0.895 0.349 0.476
O 0.659 0.338 0.301
O 0.720 0.022 0.314
O 0.006 0.573 0.711
O 0.774 0.224 0.688
O 0.080 0.556 0.285
O 0.102 0.629 0.082
O 0.789 0.493 0.876
O 0.772 0.385 0.106
O 0.714 0.733 0.592
O 0.333 0.562 0.590
O 0.588 0.761 0.029
O 0.715 0.004 0.912
O 0.443 0.799 0.468
O 0.318 0.841 0.904
O 0.079 0.050 0.230
O 0.830 0.729 0.225
O 0.148 0.147 0.918
O 0.342 0.336 0.780
O 0.011 0.957 0.433
O 0.149 0.989 0.686
Sr has 6 to 8 O at 2.37–2.85 Å; Si has 4 O at 1.58–1.67 Å; Cu has 2 or 3 O at 1.84–2.31 Å; Se has 3 O at 1.69–1.76 Å.
```

Tensors and directions refer to the frame that has x along a and y in the plane of a and b. In it the conventional cell's vectors, in Å, are:

```
a = 7.0539 0.0018 -0.0024
b = -2.0497 7.4812 0.0021
c = -0.0116 -3.5185 11.2958
```

### The strained cells

Hooke's law in Voigt's notation is σ = C ε, where the indices 1 to 6 stand for xx, yy, zz, yz, xz and xy, and a shear is the engineering strain, twice the tensor's entry. The symmetry of this cell leaves 21 independent constants. Each strain gives six stresses, and 6 strains fix them all. Each is taken with both signs, and half the difference of the two stresses is used, which cancels the stress at rest and the term of second order. In each run the first point has the atoms carried along by the strain, and the later ones relax them at a fixed cell. The last geometry is calculated again, from its own orbitals, since the stress settles later than the energy. The forces' change between such repeats is their noise, and can take them a little over the limit.

Strain 1 is ε₁ = 1%.

```
point 1
DAV:  25    -0.473086193531E+03   -0.45724E-06   -0.14958E-06  2512   0.901E-03
   1 F= -.47308619E+03 E0= -.47308619E+03  d E =-.228700E-31
  in kB     -25.64291   -12.26102   -12.96801    -1.24771    -0.13290    -0.35273
  largest force 448.3 meV/Å
point 2
DAV:  12    -0.473111734346E+03    0.77396E-06   -0.19691E-05  5744   0.286E-02
   1 F= -.47311173E+03 E0= -.47311173E+03  d E =-.108917E-26
  in kB     -10.30049    -7.44642    -8.26327    -0.74884    -0.94508     0.05682
  largest force 37.0 meV/Å
point 3
DAV:  11    -0.473112756978E+03    0.20012E-05   -0.74866E-06  3464   0.277E-02
   1 F= -.47311276E+03 E0= -.47311276E+03  d E =-.124338E-29
  in kB     -11.10959    -7.68264    -7.92828    -0.54155    -1.20081     0.01446
  largest force 25.2 meV/Å
point 4
DAV:   8    -0.473113038833E+03    0.12372E-05   -0.13114E-05  4544   0.243E-02
   1 F= -.47311304E+03 E0= -.47311304E+03  d E =-.305858E-25
  in kB     -11.70341    -7.97636    -8.30944    -0.60153    -1.03039    -0.03725
  largest force 4.9 meV/Å
point 5
DAV:  14    -0.473112791292E+03    0.11220E-07   -0.14183E-07  2320   0.192E-03
   1 F= -.47311279E+03 E0= -.47311279E+03  d E =-.142370E-23
  in kB     -11.40731    -7.77590    -8.24478    -0.65731    -0.94349    -0.05151
  largest force 11.5 meV/Å
point 6
DAV:  14    -0.473113022836E+03    0.66393E-08   -0.11225E-07  2320   0.150E-03
   1 F= -.47311302E+03 E0= -.47311302E+03  d E =-.117653E-23
  in kB     -11.46144    -7.80400    -8.18607    -0.61832    -1.01702    -0.02119
  largest force 2.6 meV/Å
point 7
DAV:  14    -0.473113022844E+03    0.11678E-08   -0.13761E-09  2104   0.121E-04
   1 F= -.47311302E+03 E0= -.47311302E+03  d E =-.159238E-23
  in kB     -11.45697    -7.79975    -8.18175    -0.61807    -1.01677    -0.02098
  largest force 2.7 meV/Å
```

The last point's cell, positions and forces are:

```
  volume of cell :      602.14
      direct lattice vectors                 reciprocal lattice vectors
     7.124426000  0.001814200 -0.002360800     0.140356352  0.038835658  0.012242128
    -2.070184800  7.481222100  0.002075100    -0.000020239  0.133650853  0.041630005
    -0.011706900 -3.518462800 11.295826600     0.000029338 -0.000016436  0.088523182

 POSITION                                       TOTAL-FORCE (eV/Angst)
 -----------------------------------------------------------------------------------
      2.08416      2.47004      1.89282         0.000074     -0.001076      0.001144
      3.40693      0.24669      1.13363         0.000341      0.000070      0.000129
      3.16944     -0.21728      5.19771        -0.000476      0.000232     -0.001599
      5.64533      0.93636      5.37873        -0.002111      0.000226      0.000263
      4.01222      1.47944      3.40334         0.000307     -0.000027     -0.000337
      5.10647     -0.93291      3.53824         0.000575     -0.000169      0.000081
     -1.17038      1.78509      8.05442        -0.000107      0.000244      0.000212
      5.03137     -0.74998      7.77199        -0.000540      0.000568     -0.000365
     -0.57726      3.16981      3.21507        -0.000797     -0.001264     -0.000768
     -0.56409      4.41290      0.90896        -0.000993     -0.000794      0.000922
      4.56909      0.60145      9.89509         0.000829      0.000084     -0.000015
      4.71582      2.51643      1.20340        -0.001393      0.000692      0.000078
      3.54201      3.38098      6.67698        -0.000310      0.000911     -0.000420
      1.18076      2.12230      6.67739         0.000402      0.000412     -0.000569
      2.59135      5.59192      0.32051         0.001784      0.001315      0.001327
      5.06609     -3.18220     10.28557         0.000413     -0.000407      0.000516
      1.49236      4.32456      5.28966         0.000174      0.000195     -0.001011
      0.51438      3.12887     10.21477         0.002105     -0.001012      0.000283
      0.47231     -0.41096      2.61574        -0.001717     -0.001621     -0.001240
      4.43533      4.68556      2.52274        -0.000003     -0.001264      0.002164
      0.72471     -2.13140     10.35740         0.001447     -0.000207      0.000237
      1.72104     -0.23275      8.80733         0.000219      0.000458      0.000524
     -1.91382      5.63801      4.89717         0.000233      0.001482     -0.000935
     -0.99141      4.98181      7.74648        -0.001321      0.000648     -0.000495
      4.58850      6.01269      3.48122        -0.000272     -0.000068      0.000327
      4.51446      0.33783      4.45080         0.000224      0.000199      0.000759
      3.45988      1.68694      1.89018        -0.000100      0.000604     -0.000366
      5.61023      3.64954      1.98640         0.000064      0.000389     -0.000305
      1.84687      3.42347     11.08759        -0.000305     -0.000240     -0.000858
      1.84779     -0.27837      3.91439         0.000346      0.000115      0.000476
      0.27163      1.49159      2.81934         0.000247      0.000649     -0.000443
      2.20989      0.82181     10.26168        -0.000539     -0.000388     -0.000628
      5.00213     -1.25723     10.22523        -0.000227      0.000004      0.000018
      0.90916      2.54789      8.49239         0.000385     -0.000197      0.000247
      3.09465      3.96623      8.42022        -0.000182      0.000020     -0.000096
      4.02620     -1.75602      6.52633         0.000153     -0.000094     -0.000155
      0.18348     -0.53242     11.18577         0.000039     -0.000219     -0.000113
      4.52363      0.88267      8.18192         0.000380      0.000224      0.000322
      2.32462      2.84120      5.60456         0.000156      0.000114      0.000710
      1.91499     -1.94243      9.10636        -0.000116      0.000432      0.000416
      1.56676      4.71251      2.45019         0.000305      0.000300     -0.000141
      0.20112     -0.24657      6.76181         0.000178     -0.000889     -0.000171
     -1.09818      3.37983      5.78585         0.000142     -0.000633     -0.000026
      5.31241      2.86554     11.10647        -0.000012     -0.000019     -0.000098
 -----------------------------------------------------------------------------------
    total drift:                               -0.004917     -0.001886      0.002955
```

Strain 1 reversed is ε₁ = −1%.

```
point 1
DAV:  16    -0.473085619793E+03    0.12655E-05   -0.11612E-05  3680   0.269E-02
   1 F= -.47308562E+03 E0= -.47308562E+03  d E =-.281757E-17
  in kB      18.27795     4.14386     5.06471     1.44858     0.04917     0.30059
  largest force 478.0 meV/Å
point 2
DAV:  13    -0.473109403951E+03   -0.10943E-06   -0.14545E-05  3960   0.234E-02
   1 F= -.47310940E+03 E0= -.47310940E+03  d E =-.147084E-15
  in kB       2.00005    -1.48424     0.28643     0.65537     1.09903    -0.12337
  largest force 45.8 meV/Å
point 3
DAV:  12    -0.473107434041E+03    0.23475E-06   -0.20383E-05  4392   0.375E-02
   1 F= -.47310743E+03 E0= -.47310743E+03  d E =-.417919E-35
  in kB       2.17772    -0.11954    -1.57824     0.80178     1.01725    -0.04725
  largest force 78.2 meV/Å
point 4
DAV:  12    -0.473112160305E+03    0.92316E-06   -0.47529E-06  3064   0.202E-02
   1 F= -.47311216E+03 E0= -.47311216E+03  d E =-.215263E-37
  in kB       3.21795    -0.68246     0.34367     0.62653     1.15630    -0.03869
  largest force 15.3 meV/Å
point 5
DAV:  14    -0.473112467176E+03   -0.43910E-08   -0.55413E-07  2408   0.394E-03
   1 F= -.47311247E+03 E0= -.47311247E+03  d E =-.717227E-34
  in kB       3.65297    -0.35993    -0.09562     0.79999     0.96857     0.03182
  largest force 6.8 meV/Å
point 6
DAV:  14    -0.473112587858E+03    0.98225E-08   -0.11828E-07  2320   0.166E-03
   1 F= -.47311259E+03 E0= -.47311259E+03  d E =-.213221E-33
  in kB       3.60097    -0.37545    -0.08720     0.60960     1.01994     0.06941
  largest force 6.0 meV/Å
point 7
DAV:  14    -0.473112602731E+03    0.62355E-08   -0.11729E-07  2320   0.154E-03
   1 F= -.47311260E+03 E0= -.47311260E+03  d E =-.804733E-33
  in kB       3.54364    -0.59609     0.10868     0.65210     1.11949    -0.02123
  largest force 5.7 meV/Å
point 8
DAV:  14    -0.473112635907E+03    0.74215E-09   -0.63274E-08  2320   0.106E-03
   1 F= -.47311264E+03 E0= -.47311264E+03  d E =-.238318E-32
  in kB       3.58705    -0.46415    -0.04510     0.67355     1.04787     0.02191
  largest force 2.9 meV/Å
point 9
DAV:  14    -0.473112632990E+03   -0.49076E-08   -0.84262E-08  2320   0.108E-03
   1 F= -.47311263E+03 E0= -.47311263E+03  d E =-.168297E-32
  in kB       3.58361    -0.44714     0.00516     0.64043     1.04006     0.03193
  largest force 3.7 meV/Å
point 10
DAV:  14    -0.473112633008E+03    0.15898E-08   -0.18579E-09  2080   0.157E-04
   1 F= -.47311263E+03 E0= -.47311263E+03  d E =-.196562E-32
  in kB       3.58338    -0.44733     0.00431     0.64028     1.04004     0.03190
  largest force 3.4 meV/Å
```

The last point's cell, positions and forces are:

```
  volume of cell :      590.21
      direct lattice vectors                 reciprocal lattice vectors
     6.983348200  0.001814200 -0.002360800     0.143191835  0.038835658  0.012242128
    -2.029191000  7.481222100  0.002075100    -0.000020648  0.133650853  0.041630005
    -0.011475100 -3.518462800 11.295826600     0.000029931 -0.000016436  0.088523182

 POSITION                                       TOTAL-FORCE (eV/Angst)
 -----------------------------------------------------------------------------------
      1.97772      2.45551      1.85633         0.000197     -0.000485     -0.000803
      3.29584      0.22187      1.12759        -0.000111     -0.000146     -0.000043
      3.05154     -0.17440      5.23564         0.000832     -0.000059     -0.000296
      5.54391      0.94576      5.36184        -0.003278      0.000132      0.000990
      3.89306      1.46672      3.38812         0.000089      0.000055      0.000403
      4.95268     -0.94396      3.56156         0.000226      0.001022      0.000360
     -1.10754      1.78619      8.01589        -0.000576     -0.000365      0.001732
      4.95060     -0.74218      7.76931        -0.000436     -0.000395      0.000874
     -0.58606      3.15259      3.22587        -0.000130     -0.000274     -0.000375
     -0.56737      4.41787      0.93342        -0.000459      0.000142     -0.000038
      4.51838      0.61767      9.88826        -0.000070      0.000032     -0.000920
      4.59906      2.50005      1.18942        -0.000366      0.000061     -0.000642
      3.51637      3.43144      6.68873        -0.000348      0.000283      0.000170
      1.19580      2.13472      6.66039        -0.000171     -0.000207      0.000000
      2.57048      5.59427      0.33420         0.000281      0.000283     -0.000186
      4.98990     -3.17540     10.30629        -0.000336      0.000786     -0.000189
      1.47155      4.34516      5.27962         0.000567     -0.000319     -0.000264
      0.50302      3.10673     10.19730         0.000287     -0.000255     -0.000510
      0.42774     -0.44499      2.57754        -0.000391     -0.000471     -0.000831
      4.28115      4.64750      2.54919        -0.000052     -0.001221      0.001270
      0.73159     -2.12916     10.37300         0.000388      0.000316      0.000006
      1.71227     -0.23477      8.81570        -0.000132     -0.000024     -0.000106
     -1.86246      5.63203      4.88335        -0.000359      0.000517      0.000427
     -0.97272      4.98393      7.75441        -0.000246      0.000179      0.000481
      4.46674      5.99053      3.47950        -0.000104     -0.000474     -0.000037
      4.39449      0.34784      4.46054         0.001399     -0.000179      0.000181
      3.34829      1.66536      1.87296        -0.000470      0.000479      0.000102
      5.46841      3.63444      1.99504         0.000140      0.000289      0.000376
      1.81503      3.41330     11.08850         0.000232     -0.000594      0.000165
      1.77530     -0.27052      3.90421         0.000957     -0.001086     -0.001341
      0.23416      1.46222      2.80792         0.000164      0.000271      0.000440
      2.19616      0.81444     10.27804         0.000232     -0.000019      0.000251
      4.93098     -1.24752     10.21846         0.000037     -0.000079      0.000317
      0.91545      2.53806      8.47862         0.000913      0.000478      0.000110
      3.06999      3.99201      8.43643        -0.000437      0.000195     -0.000006
      3.94521     -1.74212      6.52668        -0.000168      0.000220     -0.000216
      0.20872     -0.52971     11.21897         0.000056      0.000109     -0.000064
      4.44729      0.89270      8.17564         0.001522      0.000228     -0.002355
      2.32869      2.87441      5.59725         0.001025     -0.000067      0.000768
      1.90481     -1.94574      9.10959        -0.000409      0.000077     -0.000135
      1.51551      4.70615      2.45808        -0.000558      0.000112     -0.000050
      0.25665     -0.23863      6.73535        -0.000257      0.000330     -0.000105
     -1.04414      3.38424      5.78579         0.000256      0.000040     -0.000190
      5.19979      2.88479     11.14330         0.000063      0.000084      0.000280
 -----------------------------------------------------------------------------------
    total drift:                               -0.010341      0.013397      0.011838
```

Strain 2 is ε₂ = 1%.

```
point 1
DAV:  17    -0.473081502073E+03    0.14218E-06   -0.12715E-06  2696   0.616E-03
   1 F= -.47308150E+03 E0= -.47308150E+03  d E =-.131201E-28
  in kB     -10.60368   -26.56072   -12.33415     1.14400    -2.13997     0.24356
  largest force 341.5 meV/Å
point 2
DAV:  11    -0.473104927920E+03    0.19656E-05   -0.16124E-05  4376   0.342E-02
   1 F= -.47310493E+03 E0= -.47310493E+03  d E =-.108602E-24
  in kB      -7.87389   -15.05524   -10.11693     0.00445    -1.45541     0.06316
  largest force 21.9 meV/Å
point 3
DAV:   9    -0.473105531613E+03    0.56167E-06   -0.14039E-05  3784   0.462E-02
   1 F= -.47310553E+03 E0= -.47310553E+03  d E =-.361906E-23
  in kB      -7.70732   -15.17902    -9.01745     0.11793    -1.32335     0.00563
  largest force 13.9 meV/Å
point 4
DAV:   7    -0.473105661300E+03    0.89432E-06   -0.46587E-06  3048   0.176E-02
   1 F= -.47310566E+03 E0= -.47310566E+03  d E =-.707712E-22
  in kB      -8.04945   -15.73967    -9.59747     0.13960    -1.38184     0.01601
  largest force 3.0 meV/Å
point 5
DAV:  14    -0.473105635198E+03   -0.89130E-09   -0.61411E-08  2320   0.104E-03
   1 F= -.47310564E+03 E0= -.47310564E+03  d E =-.524085E-21
  in kB      -7.91893   -15.61978    -9.71338     0.15453    -1.44537     0.01768
  largest force 5.3 meV/Å
point 6
DAV:  14    -0.473105668306E+03   -0.49113E-08   -0.55243E-08  2224   0.920E-04
   1 F= -.47310567E+03 E0= -.47310567E+03  d E =-.169801E-20
  in kB      -7.93208   -15.58596    -9.58050     0.13264    -1.42253     0.02949
  largest force 1.0 meV/Å
point 7
DAV:  14    -0.473105668313E+03   -0.11059E-08   -0.13015E-09  2080   0.120E-04
   1 F= -.47310567E+03 E0= -.47310567E+03  d E =-.268299E-20
  in kB      -7.93079   -15.58466    -9.57968     0.13268    -1.42234     0.02957
  largest force 1.0 meV/Å
```

The last point's cell, positions and forces are:

```
  volume of cell :      602.14
      direct lattice vectors                 reciprocal lattice vectors
     7.053887100  0.001832300 -0.002360800     0.141759917  0.038451147  0.012242128
    -2.049687900  7.556034300  0.002075100    -0.000020440  0.132327578  0.041630005
    -0.011591000 -3.553647400 11.295826600     0.000029631 -0.000016273  0.088523182

 POSITION                                       TOTAL-FORCE (eV/Angst)
 -----------------------------------------------------------------------------------
      2.03590      2.48349      1.89984         0.000625     -0.000643     -0.000406
      3.35809      0.26309      1.11527        -0.000097      0.000627      0.000258
      3.11748     -0.20094      5.21506         0.000134     -0.000008     -0.000132
      5.60279      0.94608      5.36754        -0.000368      0.000202     -0.000302
      3.96440      1.46681      3.39275        -0.000357     -0.000046      0.000117
      5.03474     -0.95352      3.55574         0.000073      0.000238      0.000016
     -1.14836      1.79355      8.04756        -0.000365     -0.000406     -0.000463
      5.00628     -0.75003      7.75657        -0.000672      0.000646      0.000127
     -0.58369      3.18958      3.22017         0.000023     -0.000339     -0.000125
     -0.56259      4.45182      0.91953        -0.000290     -0.000118      0.000061
      4.53474      0.58787      9.88897         0.000297      0.000294      0.000110
      4.65010      2.55187      1.20490        -0.000012      0.000027      0.000441
      3.52899      3.42463      6.68444        -0.000042      0.000255     -0.000041
      1.18098      2.15673      6.66756        -0.000055     -0.000088     -0.000322
      2.56980      5.66952      0.31314         0.000017      0.000387     -0.000125
      5.02473     -3.20649     10.28516        -0.000047     -0.000298      0.000193
      1.48561      4.37555      5.29591         0.000583     -0.000412     -0.000182
      0.50194      3.16460     10.20117        -0.000121      0.000019      0.000040
      0.44766     -0.42492      2.60505        -0.000198     -0.000347      0.000182
      4.36994      4.72860      2.53225         0.000254      0.000100      0.000731
      0.71676     -2.14962     10.37781        -0.000129      0.000197     -0.000298
      1.69640     -0.24219      8.82959        -0.000041     -0.000090     -0.000047
     -1.88244      5.68782      4.89224        -0.000223      0.000324      0.000094
     -0.98303      5.04439      7.75647        -0.000477      0.000110     -0.000362
      4.53549      6.06397      3.48281         0.000020     -0.000441     -0.000343
      4.46365      0.33770      4.45542         0.000069      0.000237     -0.000063
      3.41011      1.69578      1.88512        -0.000130     -0.000167     -0.000012
      5.54029      3.68409      1.99339        -0.000105      0.000265     -0.000356
      1.82677      3.46834     11.08044         0.000157     -0.000243     -0.000008
      1.82009     -0.27373      3.90342         0.000119     -0.000013     -0.000249
      0.25588      1.49323      2.81743         0.000049      0.000003     -0.000031
      2.18289      0.84202     10.26722        -0.000167     -0.000301     -0.000113
      4.96086     -1.27723     10.21491         0.000057      0.000302      0.000124
      0.90570      2.57506      8.48454         0.000332     -0.000155      0.000082
      3.08018      4.01636      8.42185        -0.000001     -0.000070     -0.000175
      4.00395     -1.77320      6.52291         0.000103      0.000196      0.000131
      0.18558     -0.54161     11.20462         0.000263     -0.000290      0.000038
      4.48626      0.87518      8.17688         0.000487     -0.000169      0.000212
      2.32053      2.89054      5.60180         0.000315      0.000195      0.000644
      1.89680     -1.95426      9.12094        -0.000096      0.000718      0.000624
      1.55663      4.74425      2.44608        -0.000131      0.000182     -0.000016
      0.24591     -0.23955      6.73830         0.000201     -0.000337     -0.000181
     -1.07810      3.41305      5.78978        -0.000175     -0.000434      0.000021
      5.25253      2.88535     11.11127         0.000124     -0.000110      0.000107
 -----------------------------------------------------------------------------------
    total drift:                                0.001582      0.012151      0.018591
```

Strain 2 reversed is ε₂ = −1%.

```
point 1
DAV:  16    -0.473080305142E+03   -0.95752E-06   -0.16778E-05  3952   0.206E-02
   1 F= -.47308031E+03 E0= -.47308031E+03  d E =-.115254E-26
  in kB       4.99378    22.14934     6.93081    -1.32208     2.16147    -0.29193
  largest force 362.4 meV/Å
point 2
DAV:  13    -0.473099910607E+03    0.14789E-06   -0.10763E-05  3728   0.213E-02
   1 F= -.47309991E+03 E0= -.47309991E+03  d E =-.378641E-18
  in kB      -1.54676     5.60396     2.16052    -0.11659     1.55524    -0.20950
  largest force 64.9 meV/Å
point 3
DAV:  13    -0.473097031462E+03    0.11055E-06   -0.92416E-06  3640   0.167E-02
   1 F= -.47309703E+03 E0= -.47309703E+03  d E =-.217633E-12
  in kB      -1.06207     4.90803    -1.54264     0.24051     0.77880     0.46169
  largest force 116.4 meV/Å
point 4
DAV:  13    -0.473105153922E+03    0.29687E-06   -0.32052E-06  2904   0.116E-02
   1 F= -.47310515E+03 E0= -.47310515E+03  d E =-.516582E-15
  in kB      -0.50664     7.08136     2.31482    -0.08132     1.43144     0.00921
  largest force 20.1 meV/Å
point 5
DAV:  14    -0.473105988838E+03   -0.75015E-08   -0.36128E-07  2328   0.309E-03
   1 F= -.47310599E+03 E0= -.47310599E+03  d E =-.212189E-12
  in kB      -0.47637     7.16125     1.33039    -0.04577     1.34220     0.07703
  largest force 6.6 meV/Å
point 6
DAV:  14    -0.473105959878E+03   -0.60827E-08   -0.12821E-07  2320   0.162E-03
   1 F= -.47310596E+03 E0= -.47310596E+03  d E =-.585106E-11
  in kB      -0.63700     7.27886     1.35644    -0.11917     1.28397     0.07298
  largest force 4.7 meV/Å
point 7
DAV:  14    -0.473106020244E+03    0.23247E-08   -0.96191E-08  2320   0.131E-03
   1 F= -.47310602E+03 E0= -.47310602E+03  d E =-.256689E-37
  in kB      -0.49419     7.29967     1.43991    -0.07388     1.30726     0.05829
  largest force 2.1 meV/Å
point 8
DAV:  14    -0.473106027172E+03   -0.13424E-08   -0.47000E-08  2320   0.835E-04
   1 F= -.47310603E+03 E0= -.47310603E+03  d E =-.313981E-37
  in kB      -0.46541     7.28731     1.43485    -0.08850     1.34916     0.06697
  largest force 2.3 meV/Å
point 9
DAV:  14    -0.473106027181E+03   -0.10914E-10   -0.12921E-09  2080   0.117E-04
   1 F= -.47310603E+03 E0= -.47310603E+03  d E =-.344868E-37
  in kB      -0.46479     7.28809     1.43580    -0.08847     1.34923     0.06693
  largest force 2.0 meV/Å
```

The last point's cell, positions and forces are:

```
  volume of cell :      590.21
      direct lattice vectors                 reciprocal lattice vectors
     7.053887100  0.001796100 -0.002360800     0.141759916  0.039227937  0.012242128
    -2.049687900  7.406409900  0.002075100    -0.000020442  0.135000861  0.041630005
    -0.011591000 -3.483278200 11.295826600     0.000029631 -0.000016602  0.088523182

 POSITION                                       TOTAL-FORCE (eV/Angst)
 -----------------------------------------------------------------------------------
      2.02573      2.43828      1.85109        -0.000496      0.000047      0.000839
      3.34621      0.20364      1.14766        -0.000770      0.000161     -0.000397
      3.10056     -0.19009      5.21804        -0.000485      0.000271      0.000501
      5.58296      0.93521      5.37720         0.000052      0.000157     -0.000003
      3.94332      1.47985      3.39906         0.000361     -0.000296     -0.000130
      5.02356     -0.92363      3.54496        -0.000090     -0.000362      0.000258
     -1.12654      1.77774      8.02554        -0.001223      0.001180     -0.000799
      4.97757     -0.74177      7.78563         0.001378      0.000450     -0.000114
     -0.57868      3.13210      3.22124        -0.000610      0.000332      0.000076
     -0.57050      4.37809      0.92359         0.000023      0.000225      0.000236
      4.55032      0.63186      9.89301         0.001226      0.000511     -0.000060
      4.66393      2.46381      1.18854        -0.000219      0.000308     -0.000311
      3.53069      3.39067      6.67990        -0.000710     -0.001208      0.000385
      1.19636      2.10231      6.67122        -0.000616      0.000543     -0.000282
      2.59594      5.51675      0.34096         0.000445      0.000433      0.000870
      5.02993     -3.15075     10.30590         0.000135     -0.000116     -0.000073
      1.47769      4.29591      5.27401         0.001352      0.000954     -0.000957
      0.51465      3.06911     10.21363         0.000044     -0.000516     -0.000058
      0.45120     -0.43427      2.58387        -0.000077     -0.000564     -0.000347
      4.34388      4.60080      2.54270        -0.000470     -0.000332      0.000269
      0.73818     -2.10861     10.35173        -0.000188      0.000315     -0.000192
      1.73819     -0.22480      8.79316         0.001333      0.000706      0.000174
     -1.89194      5.58546      4.88713         0.000189      0.000002      0.000106
     -0.98281      4.92274      7.74395        -0.000555      0.000085     -0.000622
      4.51870      5.93888      3.47687        -0.000330      0.000264      0.000227
      4.44385      0.34764      4.45714         0.000646     -0.000017      0.000509
      3.39903      1.65464      1.87937         0.000337      0.000028     -0.000402
      5.53778      3.59854      1.98983         0.000106     -0.000472     -0.000405
      1.83555      3.36740     11.09614        -0.000368     -0.000212     -0.000470
      1.80087     -0.27824      3.91401         0.000127      0.000267     -0.000092
      0.26335      1.46268      2.80622        -0.000728     -0.000349     -0.000116
      2.22657      0.79066     10.27422         0.000866      0.000345      0.000613
      4.96647     -1.22746     10.22743        -0.000351     -0.000381      0.000540
      0.91819      2.51131      8.48814         0.000079     -0.000012      0.000059
      3.08260      3.94196      8.43396         0.000039     -0.000064      0.000014
      3.96917     -1.72259      6.53027         0.001719      0.000146     -0.000259
      0.20116     -0.51769     11.19432         0.000063     -0.000077     -0.000139
      4.48701      0.90127      8.17893        -0.001301     -0.001427      0.000631
      2.33284      2.82712      5.60001        -0.000181     -0.000535      0.000136
      1.92204     -1.93375      9.09428        -0.000149     -0.000859      0.000272
      1.52707      4.67322      2.45933        -0.000096      0.000186      0.000162
      0.21314     -0.24463      6.75827        -0.000210      0.000137     -0.000203
     -1.06294      3.35225      5.78045        -0.000120     -0.000021     -0.000153
      5.25639      2.86555     11.14090        -0.000176     -0.000233     -0.000297
 -----------------------------------------------------------------------------------
    total drift:                               -0.004796      0.000530      0.000543
```

Strain 3 is ε₃ = 1%.

```
point 1
DAV:  16    -0.473081913915E+03   -0.26766E-06   -0.60454E-06  3448   0.132E-02
   1 F= -.47308191E+03 E0= -.47308191E+03  d E =-.105444E-32
  in kB     -12.61469   -13.61271   -27.41809    -0.58415    -1.22488    -1.88182
  largest force 421.3 meV/Å
point 2
DAV:  12    -0.473107316406E+03    0.33205E-06   -0.11477E-05  3760   0.271E-02
   1 F= -.47310732E+03 E0= -.47310732E+03  d E =-.799974E-31
  in kB      -8.47432   -10.09804   -10.44238    -0.13099    -0.54387    -0.26395
  largest force 55.8 meV/Å
point 3
DAV:  12    -0.473107176973E+03   -0.10056E-06   -0.19030E-05  4960   0.260E-02
   1 F= -.47310718E+03 E0= -.47310718E+03  d E =-.561693E-28
  in kB      -7.02530    -8.32696   -10.85427    -0.27895    -1.45401     0.50640
  largest force 94.4 meV/Å
point 4
DAV:  12    -0.473110408041E+03    0.52630E-06   -0.11300E-05  4480   0.210E-02
   1 F= -.47311041E+03 E0= -.47311041E+03  d E =-.628568E-28
  in kB      -8.25186    -9.82180   -11.92667    -0.08403    -0.98458    -0.19190
  largest force 15.6 meV/Å
point 5
DAV:  14    -0.473111064022E+03    0.33579E-08   -0.26797E-07  2336   0.257E-03
   1 F= -.47311106E+03 E0= -.47311106E+03  d E =-.829527E-26
  in kB      -8.26058    -9.68534   -12.47467    -0.15644    -1.04991    -0.06247
  largest force 9.4 meV/Å
point 6
DAV:  14    -0.473111031677E+03   -0.27052E-07   -0.14632E-07  2320   0.173E-03
   1 F= -.47311103E+03 E0= -.47311103E+03  d E =-.992589E-26
  in kB      -8.17521    -9.39290   -12.46544     0.01218    -1.19468     0.00515
  largest force 12.6 meV/Å
point 7
DAV:  14    -0.473111163400E+03   -0.31614E-08   -0.69284E-08  2320   0.121E-03
   1 F= -.47311116E+03 E0= -.47311116E+03  d E =-.321925E-25
  in kB      -8.24702    -9.64033   -12.50278    -0.07517    -1.10206    -0.06301
  largest force 1.3 meV/Å
point 8
DAV:  14    -0.473111163424E+03    0.37835E-09   -0.79878E-10  2088   0.104E-04
   1 F= -.47311116E+03 E0= -.47311116E+03  d E =-.422106E-25
  in kB      -8.24534    -9.63846   -12.50163    -0.07505    -1.10190    -0.06318
  largest force 1.2 meV/Å
```

The last point's cell, positions and forces are:

```
  volume of cell :      602.14
      direct lattice vectors                 reciprocal lattice vectors
     7.053887100  0.001814200 -0.002384400     0.141759916  0.038835658  0.012120919
    -2.049687900  7.481222100  0.002095900    -0.000020441  0.133650853  0.041217827
    -0.011591000 -3.518462800 11.408784900     0.000029631 -0.000016436  0.087646714

 POSITION                                       TOTAL-FORCE (eV/Angst)
 -----------------------------------------------------------------------------------
      2.03483      2.45011      1.88207        -0.000154      0.000190      0.000310
      3.35884      0.22532      1.13281         0.000009     -0.000027     -0.000417
      3.11479     -0.19614      5.26278        -0.000340     -0.000056     -0.000419
      5.59361      0.94768      5.40194        -0.000233      0.000019      0.000157
      3.94123      1.45272      3.41619         0.000564     -0.000422     -0.000612
      5.03061     -0.94701      3.58946        -0.000080     -0.000175      0.000333
     -1.12976      1.77578      8.08799        -0.000102     -0.000181      0.000668
      4.98340     -0.74050      7.83700         0.001051     -0.000024     -0.000031
     -0.57383      3.16493      3.24972        -0.000271     -0.000081     -0.000551
     -0.56347      4.40737      0.93900         0.000099     -0.000221      0.000115
      4.57195      0.61468      9.97953         0.000121     -0.000880      0.000233
      4.66599      2.50147      1.22488        -0.000247     -0.000099     -0.000058
      3.53128      3.42543      6.77998         0.000145     -0.000079      0.000293
      1.19433      2.13714      6.75809        -0.000284      0.000412     -0.000296
      2.58510      5.58912      0.30850        -0.000492     -0.000700     -0.000507
      5.01602     -3.17006     10.39893         0.000385     -0.000713     -0.000144
      1.48630      4.33211      5.35430         0.000106      0.000564     -0.000449
      0.50380      3.11164     10.31200         0.000042      0.000086      0.000183
      0.45455     -0.42999      2.64373         0.000426      0.000510      0.000381
      4.36536      4.66676      2.56474        -0.000372     -0.000193     -0.000501
      0.71529     -2.12556     10.45324        -0.000060      0.000099      0.000321
      1.70320     -0.22710      8.89585         0.000195      0.000181      0.000038
     -1.89435      5.62808      4.93724         0.000015      0.000066     -0.000339
     -1.00578      4.99279      7.82866         0.000217     -0.000127      0.000394
      4.53079      5.99581      3.52240         0.000189     -0.000373     -0.000009
      4.45417      0.33984      4.49045        -0.000188     -0.000137      0.000168
      3.40863      1.66332      1.89659         0.000284     -0.000202      0.000496
      5.54556      3.63863      2.01766         0.000126     -0.000015      0.000433
      1.82708      3.41706     11.19250         0.000063      0.000519     -0.000049
      1.81363     -0.27678      3.95746        -0.000032      0.000090      0.000071
      0.25743      1.47629      2.85396         0.000517      0.000537      0.000285
      2.19823      0.81966     10.35735         0.000122      0.000317     -0.000266
      4.95798     -1.24604     10.32522        -0.001059      0.000055     -0.000562
      0.90577      2.54730      8.58057        -0.000113      0.000236      0.000207
      3.07798      3.98894      8.52869        -0.000532      0.000590     -0.000210
      3.97914     -1.73713      6.58553         0.000283     -0.000134      0.000320
      0.18951     -0.53201     11.31094        -0.000291      0.000899     -0.000181
      4.49206      0.88942      8.26496        -0.000411      0.000254     -0.000225
      2.33822      2.86497      5.69299        -0.000140     -0.000845      0.000269
      1.88919     -1.93923      9.18731         0.000001     -0.000182      0.000253
      1.55837      4.70080      2.45703         0.000111      0.000126     -0.000210
      0.22230     -0.23762      6.80244         0.000376      0.000039      0.000271
     -1.06637      3.38617      5.84504        -0.000085      0.000077      0.000003
      5.25629      2.87523     11.25356         0.000037     -0.000003     -0.000167
 -----------------------------------------------------------------------------------
    total drift:                               -0.001306      0.011163     -0.004057
```

Strain 3 reversed is ε₃ = −1%.

```
point 1
DAV:  20    -0.473080719586E+03   -0.33090E-06   -0.18166E-06  2592   0.109E-02
   1 F= -.47308072E+03 E0= -.47308072E+03  d E =-.433380E-25
  in kB       5.04640     6.07870    21.02358     0.67857     1.28540     1.99184
  largest force 454.6 meV/Å
point 2
DAV:  13    -0.473103339021E+03   -0.23869E-07   -0.73030E-06  3456   0.173E-02
   1 F= -.47310334E+03 E0= -.47310334E+03  d E =-.279988E-16
  in kB       0.01281     1.52185     1.79939     0.42140     0.69368     0.25349
  largest force 91.6 meV/Å
point 3
DAV:  13    -0.473097264150E+03    0.40450E-06   -0.12252E-05  3888   0.262E-02
   1 F= -.47309726E+03 E0= -.47309726E+03  d E =-.123891E-17
  in kB      -1.37788    -0.57015     0.50371     0.13211     0.93289    -0.52770
  largest force 141.9 meV/Å
point 4
DAV:  13    -0.473109653903E+03    0.68027E-06   -0.31583E-06  2976   0.160E-02
   1 F= -.47310965E+03 E0= -.47310965E+03  d E =-.646876E-11
  in kB       0.45192     2.07196     4.00055     0.40466     0.73328     0.25495
  largest force 35.5 meV/Å
point 5
DAV:  14    -0.473111177740E+03   -0.37220E-07   -0.76261E-07  2512   0.504E-03
   1 F= -.47311118E+03 E0= -.47311118E+03  d E =-.100219E-32
  in kB       0.15650     1.29278     4.25169     0.06124     1.12128     0.11152
  largest force 12.1 meV/Å
point 6
DAV:  14    -0.473111110493E+03   -0.32142E-07   -0.17109E-07  2320   0.233E-03
   1 F= -.47311111E+03 E0= -.47311111E+03  d E =-.304474E-33
  in kB      -0.08535     1.33947     4.30429     0.21075     0.95702     0.14008
  largest force 11.1 meV/Å
point 7
DAV:  14    -0.473111305187E+03   -0.30559E-09   -0.13008E-07  2320   0.162E-03
   1 F= -.47311131E+03 E0= -.47311131E+03  d E =-.112810E-30
  in kB       0.03147     1.35975     4.29306     0.08449     1.01904     0.18604
  largest force 3.6 meV/Å
point 8
DAV:  14    -0.473111298257E+03   -0.66611E-08   -0.67381E-08  2320   0.117E-03
   1 F= -.47311130E+03 E0= -.47311130E+03  d E =-.187807E-30
  in kB       0.01245     1.30001     4.29569     0.14513     1.06119     0.13281
  largest force 4.3 meV/Å
point 9
DAV:  14    -0.473111321891E+03   -0.87239E-08   -0.69793E-08  2160   0.937E-04
   1 F= -.47311132E+03 E0= -.47311132E+03  d E =-.230445E-30
  in kB       0.04560     1.34979     4.29448     0.12537     1.03339     0.15821
  largest force 1.3 meV/Å
point 10
DAV:  14    -0.473111321912E+03   -0.50204E-09   -0.16721E-09  2080   0.131E-04
   1 F= -.47311132E+03 E0= -.47311132E+03  d E =-.256477E-30
  in kB       0.04548     1.34980     4.29463     0.12520     1.03313     0.15813
  largest force 0.9 meV/Å
```

The last point's cell, positions and forces are:

```
  volume of cell :      590.21
      direct lattice vectors                 reciprocal lattice vectors
     7.053887100  0.001814200 -0.002337200     0.141759916  0.038835658  0.012365786
    -2.049687900  7.481222100  0.002054300    -0.000020441  0.133650853  0.042050510
    -0.011591000 -3.518462800 11.182868300     0.000029631 -0.000016435  0.089417356

 POSITION                                       TOTAL-FORCE (eV/Angst)
 -----------------------------------------------------------------------------------
      2.02905      2.47385      1.86763        -0.000090      0.000198      0.000230
      3.34756      0.24250      1.12846        -0.000278      0.000051      0.000109
      3.10417     -0.19452      5.17196        -0.000182     -0.000145      0.000087
      5.59292      0.93376      5.34238        -0.000159      0.000112     -0.000095
      3.96632      1.49300      3.37590         0.000080     -0.000351      0.000017
      5.02755     -0.93143      3.51254        -0.000028     -0.000017      0.000165
     -1.14888      1.79846      7.98440        -0.000064     -0.000142     -0.000172
      4.99625     -0.75059      7.70618        -0.000081     -0.000117      0.000320
     -0.58563      3.15633      3.18960         0.000155      0.000034      0.000001
     -0.56886      4.42524      0.90396        -0.000118      0.000063      0.000017
      4.51619      0.60565      9.80334         0.000475      0.000755     -0.000128
      4.65043      2.51439      1.16811         0.000123     -0.000178      0.000048
      3.52553      3.38485      6.58078        -0.000025     -0.000009     -0.000010
      1.18058      2.11718      6.57973         0.000068     -0.000171     -0.000132
      2.58397      5.59976      0.34391         0.000201      0.000188      0.000240
      5.04041     -3.18651     10.18848         0.000008      0.000166      0.000083
      1.47059      4.33843      5.22108        -0.000022      0.000108     -0.000025
      0.51509      3.12250     10.10121        -0.000012      0.000055     -0.000059
      0.44447     -0.42915      2.54737        -0.000183     -0.000182     -0.000246
      4.34946      4.66196      2.51160        -0.000264     -0.000246     -0.000040
      0.74279     -2.13253     10.28106         0.000193     -0.000005      0.000229
      1.73140     -0.24061      8.72827        -0.000182     -0.000037     -0.000045
     -1.88070      5.64363      4.84393         0.000291     -0.000080      0.000010
     -0.96343      4.97318      7.67537        -0.000106     -0.000246      0.000088
      4.52364      6.00617      3.43877        -0.000188     -0.000052      0.000041
      4.45367      0.34518      4.42251         0.000151     -0.000245      0.000179
      3.40215      1.68800      1.86715        -0.000012      0.000118     -0.000093
      5.53412      3.64478      1.96493         0.000024      0.000126      0.000147
      1.83759      3.42048     10.98212        -0.000039      0.000033     -0.000120
      1.80718     -0.27421      3.86265         0.000010      0.000104     -0.000324
      0.26011      1.47835      2.76826        -0.000148     -0.000099     -0.000033
      2.21389      0.81686     10.18185         0.000258      0.000247     -0.000096
      4.97597     -1.25844     10.11393        -0.000259      0.000019      0.000036
      0.91794      2.53690      8.39064         0.000116     -0.000015      0.000030
      3.08350      3.96860      8.32284         0.000111     -0.000200      0.000002
      3.98789     -1.75944      6.47017         0.000015     -0.000066     -0.000103
      0.20097     -0.52572     11.09073        -0.000140      0.000266     -0.000019
      4.47865      0.88850      8.09235        -0.000175     -0.000203     -0.000178
      2.30956      2.85119      5.50694         0.000163     -0.000010      0.000040
      1.92965     -1.94935      9.02952         0.000022      0.000163     -0.000230
      1.52561      4.71899      2.44518         0.000032      0.000174     -0.000000
      0.23342     -0.24839      6.69623        -0.000006     -0.000070     -0.000036
     -1.07806      3.37770      5.72720         0.000194     -0.000051     -0.000062
      5.25453      2.87593     10.99518         0.000069     -0.000044      0.000127
 -----------------------------------------------------------------------------------
    total drift:                               -0.004098      0.005560      0.000680
```

Strain 4 is ε₄ = 1.5%.

```
point 1
DAV:  16    -0.473088875990E+03   -0.34271E-06   -0.87406E-06  3568   0.187E-02
   1 F= -.47308888E+03 E0= -.47308888E+03  d E =-.126757E-16
  in kB      -4.58659    -7.48689    -6.07457     0.35835   -13.73070    -0.90312
  largest force 431.5 meV/Å
point 2
DAV:  13    -0.473110850485E+03    0.21958E-06   -0.61252E-06  3240   0.169E-02
   1 F= -.47311085E+03 E0= -.47311085E+03  d E =-.546083E-28
  in kB      -6.01646    -6.71173    -5.34037    -0.00034    -3.54782    -0.88258
  largest force 67.5 meV/Å
point 3
DAV:  12    -0.473111390520E+03    0.23278E-06   -0.99135E-06  3824   0.227E-02
   1 F= -.47311139E+03 E0= -.47311139E+03  d E =-.265410E-25
  in kB      -5.83173    -5.57643    -6.19213    -0.24650    -4.05684     0.03983
  largest force 57.5 meV/Å
point 4
DAV:  11    -0.473113599140E+03    0.39009E-06   -0.68055E-06  3384   0.216E-02
   1 F= -.47311360E+03 E0= -.47311360E+03  d E =-.157667E-25
  in kB      -5.70586    -6.18555    -5.54657     0.09784    -5.02104    -0.34343
  largest force 23.6 meV/Å
point 5
DAV:  14    -0.473113790454E+03    0.28489E-07   -0.39199E-07  2400   0.325E-03
   1 F= -.47311379E+03 E0= -.47311379E+03  d E =-.803224E-24
  in kB      -5.94340    -6.56777    -5.99584    -0.03587    -4.84673    -0.52694
  largest force 21.5 meV/Å
point 6
DAV:  14    -0.473114135727E+03   -0.66830E-08   -0.13952E-07  2320   0.168E-03
   1 F= -.47311414E+03 E0= -.47311414E+03  d E =-.253879E-23
  in kB      -5.87288    -6.33803    -5.88933    -0.00443    -4.69884    -0.40006
  largest force 3.1 meV/Å
point 7
DAV:  14    -0.473114137470E+03   -0.93023E-08   -0.84366E-08  2320   0.117E-03
   1 F= -.47311414E+03 E0= -.47311414E+03  d E =-.248091E-23
  in kB      -5.92057    -6.32140    -5.90681    -0.00513    -4.74950    -0.39203
  largest force 3.4 meV/Å
point 8
DAV:  14    -0.473114151010E+03   -0.64028E-08   -0.83372E-08  2128   0.101E-03
   1 F= -.47311415E+03 E0= -.47311415E+03  d E =-.496573E-23
  in kB      -5.89750    -6.35421    -5.91174    -0.00946    -4.74719    -0.39724
  largest force 0.9 meV/Å
point 9
DAV:  14    -0.473114151042E+03    0.25466E-09   -0.21439E-09  2080   0.134E-04
   1 F= -.47311415E+03 E0= -.47311415E+03  d E =-.550468E-23
  in kB      -5.89680    -6.35319    -5.91111    -0.00939    -4.74720    -0.39749
  largest force 0.5 meV/Å
```

The last point's cell, positions and forces are:

```
  volume of cell :      596.14
      direct lattice vectors                 reciprocal lattice vectors
     7.053887100  0.001796500 -0.002347200     0.141759916  0.038746021  0.011951533
    -2.049687900  7.481237700  0.058184300    -0.000020441  0.133346128  0.040629909
    -0.011591000 -3.433744100 11.269438100     0.000029631 -0.000680398  0.088528285

 POSITION                                       TOTAL-FORCE (eV/Angst)
 -----------------------------------------------------------------------------------
      2.02219      2.48085      1.85924        -0.000046     -0.000104     -0.000053
      3.35530      0.25451      1.11229         0.000068     -0.000076     -0.000179
      3.10783     -0.17867      5.21728        -0.000091      0.000099      0.000044
      5.58280      0.97657      5.36712         0.000097     -0.000078     -0.000038
      3.92817      1.48484      3.39115         0.000073     -0.000121     -0.000298
      5.02895     -0.91397      3.54386        -0.000074     -0.000037      0.000122
     -1.12284      1.82559      8.02209        -0.000283      0.000273     -0.000075
      4.98172     -0.69762      7.78240        -0.000028      0.000179      0.000051
     -0.58550      3.17366      3.25500        -0.000010     -0.000194      0.000033
     -0.56268      4.43139      0.95994         0.000060      0.000035     -0.000063
      4.54144      0.69305      9.88990         0.000237     -0.000156     -0.000038
      4.65484      2.53744      1.21365        -0.000076      0.000235     -0.000207
      3.54111      3.45838      6.71433        -0.000156      0.000062     -0.000022
      1.20799      2.16258      6.69578         0.000143     -0.000222      0.000179
      2.56842      5.59352      0.36412         0.000001     -0.000216      0.000011
      5.02890     -3.09646     10.25723         0.000087     -0.000069     -0.000167
      1.48843      4.37671      5.32562        -0.000403      0.000081      0.000182
      0.50051      3.21088     10.21994         0.000044     -0.000074     -0.000018
      0.45044     -0.40771      2.58699         0.000088     -0.000036     -0.000112
      4.35848      4.68688      2.58032         0.000060      0.000016      0.000129
      0.72127     -2.04052     10.36436        -0.000153     -0.000015     -0.000005
      1.71294     -0.15088      8.80754         0.000059      0.000138      0.000039
     -1.88954      5.66239      4.93857         0.000129      0.000124      0.000131
     -0.95922      5.04376      7.81141         0.000179      0.000118      0.000031
      4.52626      6.02353      3.52670        -0.000080     -0.000072     -0.000097
      4.44844      0.36567      4.45266         0.000139     -0.000028      0.000016
      3.39578      1.69302      1.87299        -0.000023     -0.000074     -0.000114
      5.53654      3.66023      2.02585        -0.000118      0.000091     -0.000021
      1.82445      3.50883     11.10275        -0.000032      0.000142      0.000030
      1.81040     -0.25905      3.90557        -0.000051     -0.000079      0.000012
      0.24919      1.49528      2.82443         0.000049     -0.000072      0.000025
      2.20145      0.90669     10.26729        -0.000058     -0.000084      0.000041
      4.98890     -1.16711     10.22255         0.000009     -0.000062      0.000091
      0.91409      2.59495      8.51118        -0.000092      0.000013      0.000018
      3.07811      4.04665      8.44951         0.000011      0.000018     -0.000083
      3.98013     -1.70509      6.52737         0.000221      0.000003      0.000061
      0.20434     -0.44025     11.21941         0.000011     -0.000109      0.000032
      4.48959      0.94625      8.17413         0.000006     -0.000053      0.000064
      2.34186      2.90341      5.63248         0.000033      0.000358     -0.000091
      1.91462     -1.85871      9.11632         0.000122      0.000045      0.000036
      1.54332      4.72192      2.49336        -0.000061     -0.000075      0.000164
      0.22457     -0.20245      6.74260         0.000103      0.000095      0.000131
     -1.05797      3.42098      5.82771        -0.000169      0.000037      0.000059
      5.24322      2.96256     11.14049        -0.000026     -0.000057     -0.000051
 -----------------------------------------------------------------------------------
    total drift:                                0.010072      0.007083     -0.003671
```

Strain 4 reversed is ε₄ = −1.5%.

```
point 1
DAV:  16    -0.473088608543E+03    0.42262E-06   -0.49016E-06  3296   0.128E-02
   1 F= -.47308861E+03 E0= -.47308861E+03  d E =-.665154E-15
  in kB      -2.98281     0.14879    -1.13848    -0.29305    13.75536     0.88822
  largest force 424.7 meV/Å
point 2
DAV:  13    -0.473112690150E+03    0.25067E-06   -0.50580E-06  3336   0.157E-02
   1 F= -.47311269E+03 E0= -.47311269E+03  d E =-.401850E-18
  in kB      -2.97143    -2.10512    -3.21443     0.09402     3.25946     1.00680
  largest force 86.6 meV/Å
point 3
DAV:  11    -0.473113226624E+03   -0.42709E-06   -0.15729E-05  4360   0.281E-02
   1 F= -.47311323E+03 E0= -.47311323E+03  d E =-.167520E-14
  in kB      -2.36666    -2.21110    -2.51824     0.37972     3.86029     0.10577
  largest force 74.1 meV/Å
point 4
DAV:  10    -0.473114719277E+03    0.71230E-06   -0.14314E-05  4920   0.262E-02
   1 F= -.47311472E+03 E0= -.47311472E+03  d E =-.651493E-12
  in kB      -2.72159    -2.22297    -2.60190     0.13671     4.45526     0.52620
  largest force 20.9 meV/Å
point 5
DAV:  14    -0.473114723904E+03   -0.56098E-08   -0.13174E-07  2320   0.162E-03
   1 F= -.47311472E+03 E0= -.47311472E+03  d E =-.358795E-35
  in kB      -2.79810    -2.19003    -2.80704     0.19282     4.28081     0.60163
  largest force 7.7 meV/Å
point 6
DAV:  14    -0.473114790489E+03   -0.24738E-09   -0.66142E-08  2320   0.111E-03
   1 F= -.47311479E+03 E0= -.47311479E+03  d E =-.120388E-34
  in kB      -2.78810    -2.21189    -2.74661     0.17072     4.28607     0.54321
  largest force 1.5 meV/Å
point 7
DAV:  14    -0.473114790502E+03   -0.17462E-09   -0.11620E-09  2080   0.116E-04
   1 F= -.47311479E+03 E0= -.47311479E+03  d E =-.141513E-34
  in kB      -2.78963    -2.21330    -2.74823     0.17104     4.28671     0.54303
  largest force 1.4 meV/Å
```

The last point's cell, positions and forces are:

```
  volume of cell :      596.14
      direct lattice vectors                 reciprocal lattice vectors
     7.053887100  0.001831900 -0.002374400     0.141759916  0.038929664  0.012534101
    -2.049687900  7.481206500 -0.054034100    -0.000020441  0.133970615  0.042634785
    -0.011591000 -3.603181500 11.322215100     0.000029631  0.000647525  0.088528038

 POSITION                                       TOTAL-FORCE (eV/Angst)
 -----------------------------------------------------------------------------------
      2.04010      2.44274      1.89021         0.000366     -0.000143     -0.000293
      3.35200      0.21389      1.14878         0.000808     -0.000103     -0.000140
      3.10786     -0.21022      5.21470         0.000315     -0.000151      0.000369
      5.60072      0.90714      5.37858        -0.000386      0.000268      0.000181
      3.97858      1.46372      3.40059        -0.000671     -0.000113      0.000005
      5.02829     -0.96143      3.55748         0.000092      0.000003      0.000004
     -1.15547      1.74477      8.05467        -0.000094     -0.000382     -0.000130
      4.99989     -0.79507      7.75597        -0.000608      0.000273      0.001195
     -0.57670      3.14835      3.18578        -0.000122      0.000011     -0.000233
     -0.56889      4.40121      0.88491        -0.000167     -0.000018     -0.000302
      4.54671      0.51942      9.89383        -0.000186     -0.000135     -0.000089
      4.65986      2.48064      1.17878        -0.000483     -0.000095      0.000032
      3.51489      3.35477      6.64647         0.000440     -0.001084      0.000559
      1.16365      2.09899      6.64110         0.000196      0.000123     -0.000118
      2.60243      5.59285      0.29322        -0.000676     -0.000278     -0.000278
      5.03169     -3.26534     10.33242        -0.000202      0.000471     -0.000503
      1.47125      4.29482      5.24091         0.000655      0.001097     -0.000266
      0.52163      3.01872     10.19491         0.000256      0.000435     -0.000260
      0.44647     -0.44915      2.59963         0.000215      0.000275      0.000175
      4.35521      4.64332      2.49648         0.000022     -0.000014      0.000112
      0.73900     -2.22042     10.37210        -0.000059      0.000182     -0.000331
      1.72109     -0.31766      8.81964         0.000370     -0.000553     -0.000315
     -1.88467      5.61482      4.84053        -0.000306     -0.000336     -0.000053
     -1.01832      4.92521      7.69254         0.000658     -0.000495     -0.000255
      4.52714      5.98175      3.43256        -0.000006      0.000195      0.000538
      4.45763      0.32167      4.46024        -0.000531      0.000293     -0.000048
      3.41438      1.65916      1.88989        -0.000109      0.000564      0.000324
      5.54164      3.62425      1.95706         0.000336      0.000078      0.000302
      1.84247      3.32549     11.07421         0.000343     -0.000527     -0.000076
      1.81004     -0.29145      3.90852         0.000038     -0.000365      0.000182
      0.26486      1.46070      2.79898         0.000234     -0.000146      0.000264
      2.21548      0.72404     10.27824        -0.000555      0.000022     -0.000085
      4.95097     -1.34387     10.21768        -0.000048     -0.000299      0.000119
      0.90890      2.49302      8.45981        -0.000422     -0.000440      0.000730
      3.08568      3.90996      8.40391         0.000233      0.000085     -0.000030
      3.98822     -1.79196      6.52313         0.000437      0.000005     -0.000392
      0.18934     -0.61986     11.18707         0.000505      0.000191      0.000139
      4.48147      0.82698      8.18458         0.000571      0.000093     -0.000348
      2.30665      2.81343      5.56648        -0.000545     -0.000215     -0.000036
      1.90126     -2.03164      9.09840        -0.000055      0.000539      0.000096
      1.54093      4.69594      2.41398        -0.000174      0.000093     -0.000265
      0.23350     -0.27897      6.75510        -0.000454      0.000777     -0.000571
     -1.08798      3.34649      5.73926        -0.000440     -0.000386     -0.000131
      5.26938      2.78713     11.10886         0.000207      0.000207      0.000223
 -----------------------------------------------------------------------------------
    total drift:                               -0.006380     -0.007616      0.009399
```

Strain 5 is ε₅ = 1.5%.

```
point 1
DAV:  19    -0.473089294162E+03   -0.85375E-06   -0.12825E-05  3832   0.113E-02
   1 F= -.47308929E+03 E0= -.47308929E+03  d E =-.267785E-15
  in kB      -4.61937    -3.80393    -6.89267     0.44587    -0.95703   -13.51772
  largest force 477.6 meV/Å
point 2
DAV:  12    -0.473114792454E+03   -0.57366E-06   -0.14301E-05  4968   0.220E-02
   1 F= -.47311479E+03 E0= -.47311479E+03  d E =-.717471E-11
  in kB      -4.24382    -4.22245    -4.72629    -0.58123    -1.19861    -2.82436
  largest force 66.4 meV/Å
point 3
DAV:  13    -0.473113642084E+03   -0.70642E-07   -0.37183E-06  2904   0.142E-02
   1 F= -.47311364E+03 E0= -.47311364E+03  d E =-.558067E-28
  in kB      -3.96116    -4.41533    -3.44083    -0.09775     0.04479    -2.54581
  largest force 81.1 meV/Å
point 4
DAV:  11    -0.473117200166E+03   -0.31971E-06   -0.12837E-05  4216   0.223E-02
   1 F= -.47311720E+03 E0= -.47311720E+03  d E =-.205932E-27
  in kB      -4.21704    -4.22317    -4.28827    -0.41806    -0.61374    -3.45930
  largest force 33.1 meV/Å
point 5
DAV:  14    -0.473117385255E+03    0.47294E-10   -0.87534E-08  2320   0.135E-03
   1 F= -.47311739E+03 E0= -.47311739E+03  d E =-.105240E-27
  in kB      -4.34098    -4.31544    -4.33439    -0.37861    -0.58896    -3.47282
  largest force 7.2 meV/Å
point 6
DAV:  14    -0.473117425337E+03    0.69340E-08   -0.87927E-08  2320   0.127E-03
   1 F= -.47311743E+03 E0= -.47311743E+03  d E =-.248736E-27
  in kB      -4.37551    -4.35125    -4.39383    -0.40528    -0.49834    -3.47014
  largest force 13.2 meV/Å
point 7
DAV:  14    -0.473117441321E+03   -0.60427E-08   -0.56685E-08  2160   0.994E-04
   1 F= -.47311744E+03 E0= -.47311744E+03  d E =-.244259E-27
  in kB      -4.34458    -4.34152    -4.36280    -0.38008    -0.54303    -3.47613
  largest force 2.1 meV/Å
point 8
DAV:  14    -0.473117441330E+03    0.55661E-09   -0.11586E-09  2080   0.118E-04
   1 F= -.47311744E+03 E0= -.47311744E+03  d E =-.257113E-27
  in kB      -4.34393    -4.34110    -4.36246    -0.38036    -0.54310    -3.47616
  largest force 1.8 meV/Å
```

The last point's cell, positions and forces are:

```
  volume of cell :      596.14
      direct lattice vectors                 reciprocal lattice vectors
     7.053869400  0.001814200  0.050543400     0.141676070  0.038835657  0.011179557
    -2.049672300  7.481222100 -0.013297600    -0.000332685  0.133650853  0.041632500
     0.073127700 -3.518462800 11.295739700    -0.000634329 -0.000016435  0.088527939

 POSITION                                       TOTAL-FORCE (eV/Angst)
 -----------------------------------------------------------------------------------
      2.06222      2.46125      1.91462         0.000182      0.000153      0.000219
      3.37476      0.23014      1.16800        -0.000162     -0.000036     -0.000336
      3.12263     -0.18947      5.24811         0.000069      0.000004      0.000033
      5.61567      0.93846      5.42101        -0.000065      0.000147      0.000402
      3.98838      1.46871      3.43097         0.000184     -0.000070      0.000164
      5.05331     -0.94222      3.60006         0.000074      0.000069      0.000122
     -1.08035      1.78979      8.02771         0.000160     -0.000144      0.000119
      5.03947     -0.74430      7.80327         0.000006      0.000185      0.000318
     -0.55965      3.16530      3.21362         0.000031     -0.000054      0.000070
     -0.54577      4.41949      0.91297        -0.000137     -0.000018     -0.000052
      4.62044      0.59973      9.93417        -0.000117      0.000236     -0.000123
      4.68675      2.50501      1.23585        -0.000002     -0.000126     -0.000136
      3.57257      3.40568      6.69221         0.000236      0.000206      0.000444
      1.22920      2.13735      6.67589        -0.000149     -0.000149     -0.000237
      2.58493      5.58764      0.33080         0.000018      0.000120     -0.000015
      5.11293     -3.18126     10.32174        -0.000026      0.000034      0.000340
      1.52115      4.34461      5.29864         0.000316     -0.000140     -0.000339
      0.59189      3.11933     10.22369        -0.000256     -0.000005     -0.000036
      0.47784     -0.42988      2.60445        -0.000314      0.000056     -0.000074
      4.37748      4.66716      2.57077        -0.000104     -0.000050     -0.000170
      0.81669     -2.13393     10.37835         0.000911      0.000039     -0.001043
      1.77815     -0.23548      8.81123        -0.000467     -0.000272     -0.000016
     -1.86289      5.63041      4.87672        -0.000020     -0.000129      0.000236
     -0.95515      4.98727      7.74023         0.001122      0.000618      0.001204
      4.55177      5.99909      3.52086         0.000199      0.000044     -0.000072
      4.47796      0.34241      4.50034        -0.000265     -0.000186      0.000241
      3.43359      1.67180      1.91945        -0.000032     -0.000007     -0.000092
      5.56228      3.64138      2.03443         0.000106      0.000114     -0.000067
      1.91773      3.41609     11.10066         0.000081      0.000071      0.000044
      1.83676     -0.27131      3.92275         0.000050     -0.000096     -0.000143
      0.28767      1.47942      2.81452         0.000058      0.000042     -0.000068
      2.27987      0.81524     10.26919         0.000004      0.000028     -0.000121
      5.04760     -1.25843     10.25365         0.000105     -0.000263     -0.000179
      0.97286      2.54686      8.49714        -0.000024      0.000153     -0.000241
      3.14931      3.97596      8.44054        -0.000271      0.000045     -0.000117
      4.02903     -1.74145      6.55792        -0.000407     -0.000020     -0.000058
      0.28107     -0.52935     11.19334         0.000059     -0.000391     -0.000254
      4.54442      0.88970      8.22286         0.000122     -0.000215     -0.000377
      2.36722      2.86689      5.60873         0.000169      0.000002      0.000465
      1.97065     -1.94816      9.09547        -0.001604     -0.000100     -0.000098
      1.56391      4.71279      2.46228        -0.000173      0.000074     -0.000021
      0.28146     -0.23594      6.74096         0.000068      0.000001      0.000063
     -1.03055      3.38150      5.77620         0.000326     -0.000134      0.000024
      5.33507      2.86615     11.16886        -0.000060      0.000166     -0.000021
 -----------------------------------------------------------------------------------
    total drift:                               -0.000622      0.005555     -0.003366
```

Strain 5 reversed is ε₅ = −1.5%.

```
point 1
DAV:  19    -0.473088929571E+03   -0.67057E-06   -0.12371E-05  3728   0.140E-02
   1 F= -.47308893E+03 E0= -.47308893E+03  d E =-.324679E-17
  in kB      -3.66153    -4.67184    -1.12973    -0.29455     0.87030    13.62956
  largest force 474.6 meV/Å
point 2
DAV:  12    -0.473115099429E+03   -0.28756E-06   -0.16436E-05  5312   0.260E-02
   1 F= -.47311510E+03 E0= -.47311510E+03  d E =-.678256E-11
  in kB      -4.35976    -4.66595    -3.96287     0.63498     0.67099     3.08843
  largest force 48.6 meV/Å
point 3
DAV:  11    -0.473114561975E+03   -0.68260E-06   -0.19913E-05  4896   0.288E-02
   1 F= -.47311456E+03 E0= -.47311456E+03  d E =-.863464E-34
  in kB      -3.89711    -3.86655    -4.03707     0.14555     0.08352     2.98154
  largest force 60.3 meV/Å
point 4
DAV:  11    -0.473116713175E+03    0.61956E-06   -0.78227E-06  3824   0.273E-02
   1 F= -.47311671E+03 E0= -.47311671E+03  d E =-.618682E-29
  in kB      -4.34523    -4.32028    -4.02618     0.44061     0.46724     3.49399
  largest force 17.9 meV/Å
point 5
DAV:  14    -0.473116438726E+03   -0.28034E-07   -0.20043E-07  2320   0.213E-03
   1 F= -.47311644E+03 E0= -.47311644E+03  d E =-.495552E-29
  in kB      -4.19588    -4.41043    -4.16252     0.21918     0.48215     3.63189
  largest force 26.9 meV/Å
point 6
DAV:  14    -0.473116856749E+03   -0.14119E-07   -0.17997E-07  2320   0.206E-03
   1 F= -.47311686E+03 E0= -.47311686E+03  d E =-.216559E-29
  in kB      -4.31954    -4.33682    -4.07185     0.40990     0.42711     3.51493
  largest force 6.0 meV/Å
point 7
DAV:  14    -0.473116913388E+03   -0.92696E-08   -0.82547E-08  2320   0.119E-03
   1 F= -.47311691E+03 E0= -.47311691E+03  d E =-.917989E-29
  in kB      -4.30668    -4.32605    -4.11493     0.35450     0.41789     3.54492
  largest force 4.7 meV/Å
point 8
DAV:  14    -0.473116914289E+03   -0.90768E-08   -0.65478E-08  2240   0.994E-04
   1 F= -.47311691E+03 E0= -.47311691E+03  d E =-.125478E-28
  in kB      -4.25272    -4.28475    -4.06833     0.38211     0.42543     3.55047
  largest force 1.7 meV/Å
point 9
DAV:  14    -0.473116914304E+03    0.67666E-09   -0.14441E-09  2080   0.117E-04
   1 F= -.47311691E+03 E0= -.47311691E+03  d E =-.141346E-28
  in kB      -4.25195    -4.28408    -4.06784     0.38194     0.42520     3.55035
  largest force 1.6 meV/Å
```

The last point's cell, positions and forces are:

```
  volume of cell :      596.14
      direct lattice vectors                 reciprocal lattice vectors
     7.053904800  0.001814200 -0.055265000     0.141859712  0.038835659  0.013306076
    -2.049703500  7.481222100  0.017447800     0.000291801  0.133650853  0.041632194
    -0.096309700 -3.518462800 11.295913500     0.000693595 -0.000016436  0.088528384

 POSITION                                       TOTAL-FORCE (eV/Angst)
 -----------------------------------------------------------------------------------
      1.99987      2.46179      1.83358         0.000165      0.000073      0.000578
      3.33107      0.23629      1.09527        -0.000063      0.000126     -0.000398
      3.09566     -0.20149      5.18392        -0.000090      0.000033     -0.000167
      5.57107      0.94428      5.32103        -0.000802      0.000085      0.000606
      3.91778      1.47886      3.36093         0.000896     -0.000205     -0.000032
      5.00481     -0.93479      3.50024        -0.000199     -0.000061      0.000236
     -1.19563      1.78189      8.04138         0.000452     -0.000455      0.000691
      4.94157     -0.74740      7.73718        -0.000183     -0.000492      0.000341
     -0.60248      3.15566      3.22781        -0.000248     -0.000005     -0.000432
     -0.58579      4.41237      0.93180         0.000263     -0.000168     -0.000151
      4.47145      0.61938      9.84930        -0.000270      0.001006     -0.000275
      4.62861      2.51125      1.15682        -0.000351      0.000328     -0.000233
      3.48494      3.40875      6.67231        -0.000353     -0.000056      0.000073
      1.14702      2.12011      6.66363        -0.000168      0.000123     -0.000407
      2.58170      5.59833      0.32267         0.000635      0.000610      0.000642
      4.94328     -3.17629     10.26991         0.000371      0.000154     -0.000024
      1.43910      4.32552      5.27191         0.000486      0.000391     -0.000884
      0.42562      3.11447     10.19142         0.000171     -0.000030     -0.000270
      0.42038     -0.42826      2.58415        -0.000785     -0.000642     -0.000921
      4.33679      4.66235      2.50484        -0.000381     -0.000218      0.000301
      0.63874     -2.12497     10.35201         0.000130     -0.000190      0.000678
      1.65776     -0.23298      8.81105         0.000106      0.000113      0.000079
     -1.91168      5.64302      4.90306         0.000254      0.000139      0.000045
     -1.01366      4.97934      7.76108        -0.000624     -0.000091      0.000442
      4.50248      6.00405      3.43918        -0.000354     -0.000177      0.000511
      4.42949      0.34360      4.41138         0.000352      0.000042      0.000080
      3.37593      1.67943      1.84386        -0.000480      0.000031      0.000142
      5.51657      3.64186      1.94868         0.000180     -0.000115      0.000303
      1.74562      3.41958     11.07603        -0.000319     -0.000211     -0.000253
      1.78524     -0.27913      3.89247         0.000121     -0.000179     -0.000563
      0.22503      1.47476      2.81147        -0.000065     -0.000261      0.000140
      2.13316      0.82069     10.26793         0.000024      0.000220      0.000393
      4.88402     -1.24716     10.18884        -0.000287     -0.000363      0.000184
      0.85067      2.53827      8.47616         0.000326      0.000285      0.000058
      3.01235      3.98364      8.41521         0.000302     -0.000372      0.000286
      3.93910     -1.75576      6.49550         0.000010     -0.000035     -0.000430
      0.11031     -0.52978     11.20952         0.000098      0.000530      0.000250
      4.42829      0.88648      8.13481        -0.000001      0.000328     -0.001540
      2.28406      2.84961      5.59345         0.000754     -0.000111      0.000510
      1.84679     -1.94151      9.11954         0.000237     -0.000152     -0.000641
      1.52066      4.70438      2.44472        -0.000061      0.000188     -0.000091
      0.17609     -0.24853      6.75597        -0.000193      0.000099     -0.000171
     -1.11292      3.38320      5.79537        -0.000183     -0.000074      0.000112
      5.17522      2.88626     11.08506         0.000124     -0.000242      0.000203
 -----------------------------------------------------------------------------------
    total drift:                               -0.004356      0.012188      0.013845
```

Strain 6 is ε₆ = 1.5%.

```
point 1
DAV:  20    -0.473092340062E+03    0.10583E-05   -0.45447E-06  3176   0.123E-02
   1 F= -.47309234E+03 E0= -.47309234E+03  d E =-.163933E-34
  in kB      -6.01398    -2.16362    -4.96131   -12.51289     0.28828     0.34786
  largest force 461.2 meV/Å
point 2
DAV:  12    -0.473112247202E+03    0.15206E-05   -0.20953E-05  4784   0.398E-02
   1 F= -.47311225E+03 E0= -.47311225E+03  d E =-.274328E-34
  in kB      -5.28983    -4.71961    -5.08933    -2.84543    -0.16945    -0.53046
  largest force 94.3 meV/Å
point 3
DAV:  12    -0.473110562814E+03    0.18035E-05   -0.15929E-05  4848   0.338E-02
   1 F= -.47311056E+03 E0= -.47311056E+03  d E =-.111344E-33
  in kB      -4.79087    -3.52843    -3.53012    -2.52628    -0.42991    -0.50298
  largest force 126.8 meV/Å
point 4
DAV:  12    -0.473115745863E+03    0.45590E-06   -0.14093E-05  4568   0.239E-02
   1 F= -.47311575E+03 E0= -.47311575E+03  d E =-.742113E-30
  in kB      -5.11341    -4.20472    -4.53810    -3.51459    -0.12048    -0.53289
  largest force 15.4 meV/Å
point 5
DAV:  14    -0.473116340511E+03    0.17972E-07   -0.28709E-07  2368   0.261E-03
   1 F= -.47311634E+03 E0= -.47311634E+03  d E =-.906369E-29
  in kB      -5.35281    -4.19964    -4.41265    -3.80216    -0.19380    -0.27738
  largest force 17.4 meV/Å
point 6
DAV:  14    -0.473116337517E+03   -0.58062E-08   -0.14788E-07  2344   0.184E-03
   1 F= -.47311634E+03 E0= -.47311634E+03  d E =-.318451E-28
  in kB      -5.31477    -4.23206    -4.27087    -3.87122    -0.11184    -0.40517
  largest force 10.3 meV/Å
point 7
DAV:  14    -0.473116474525E+03    0.50932E-10   -0.93407E-08  2320   0.133E-03
   1 F= -.47311647E+03 E0= -.47311647E+03  d E =-.152048E-27
  in kB      -5.25098    -4.16271    -4.41477    -3.84646    -0.14720    -0.39051
  largest force 3.1 meV/Å
point 8
DAV:  14    -0.473116478583E+03   -0.53624E-08   -0.56025E-08  2296   0.940E-04
   1 F= -.47311648E+03 E0= -.47311648E+03  d E =-.279501E-27
  in kB      -5.28275    -4.21791    -4.35748    -3.83182    -0.15017    -0.37011
  largest force 3.7 meV/Å
point 9
DAV:  14    -0.473116484151E+03   -0.87130E-08   -0.54060E-08  2080   0.792E-04
   1 F= -.47311648E+03 E0= -.47311648E+03  d E =-.377389E-27
  in kB      -5.27435    -4.19014    -4.38221    -3.84178    -0.14065    -0.38157
  largest force 0.8 meV/Å
point 10
DAV:  14    -0.473116484165E+03   -0.60390E-09   -0.13828E-09  2080   0.113E-04
   1 F= -.47311648E+03 E0= -.47311648E+03  d E =-.438274E-27
  in kB      -5.27470    -4.19047    -4.38215    -3.84191    -0.14067    -0.38166
  largest force 0.3 meV/Å
```

The last point's cell, positions and forces are:

```
  volume of cell :      596.14
      direct lattice vectors                 reciprocal lattice vectors
     7.053900700  0.054718400 -0.002360800     0.141476607  0.037774583  0.012242128
    -1.993578700  7.465849400  0.002075100    -0.001022881  0.133658525  0.041630005
    -0.037979500 -3.518549700 11.295826600     0.000029756 -0.000016659  0.088523182

 POSITION                                       TOTAL-FORCE (eV/Angst)
 -----------------------------------------------------------------------------------
      2.04609      2.49435      1.84593         0.000097      0.000089      0.000138
      3.37396      0.26541      1.13439        -0.000022      0.000024     -0.000038
      3.09721     -0.14918      5.21441         0.000086     -0.000002      0.000010
      5.57875      0.99296      5.38241        -0.000060      0.000032     -0.000082
      3.95117      1.52345      3.39694        -0.000201      0.000039     -0.000074
      5.02053     -0.88601      3.55395         0.000056      0.000184     -0.000262
     -1.13333      1.77539      8.05547        -0.000092      0.000044     -0.000020
      5.00570     -0.70998      7.75634         0.000011      0.000058      0.000037
     -0.55037      3.14281      3.22528         0.000044     -0.000073      0.000032
     -0.53983      4.40512      0.93079        -0.000097      0.000030      0.000003
      4.54869      0.62603      9.89022         0.000094      0.000003      0.000025
      4.68534      2.54165      1.19981        -0.000031     -0.000094      0.000029
      3.53996      3.43203      6.67684        -0.000036     -0.000081     -0.000021
      1.19383      2.15334      6.66827        -0.000122      0.000061      0.000021
      2.63671      5.59540      0.33514         0.000046      0.000087      0.000023
      5.00963     -3.16312     10.29583        -0.000017      0.000024     -0.000007
      1.49575      4.36513      5.28707         0.000312      0.000067     -0.000111
      0.54409      3.11615     10.21645         0.000096     -0.000069      0.000036
      0.44730     -0.44268      2.58381         0.000034     -0.000162     -0.000034
      4.38732      4.69236      2.55406        -0.000015     -0.000248      0.000239
      0.70259     -2.13386     10.35352         0.000233      0.000039      0.000033
      1.70810     -0.22468      8.82168         0.000049     -0.000013     -0.000002
     -1.83276      5.63475      4.88830        -0.000083      0.000099      0.000074
     -0.93180      4.98215      7.74157        -0.000290      0.000025      0.000078
      4.57336      6.03851      3.47828        -0.000011     -0.000097      0.000032
      4.44487      0.39316      4.46049         0.000012     -0.000006      0.000054
      3.42250      1.71329      1.87412        -0.000043     -0.000011     -0.000140
      5.56821      3.67521      1.99664         0.000021     -0.000036     -0.000089
      1.86839      3.42263     11.09349         0.000019     -0.000099     -0.000039
      1.80340     -0.26280      3.90444         0.000055     -0.000177      0.000005
      0.27782      1.46498      2.79598         0.000038      0.000027      0.000070
      2.21831      0.81342     10.28390         0.000027     -0.000008      0.000092
      4.96566     -1.23501     10.22309        -0.000003     -0.000019      0.000024
      0.93332      2.55223      8.48934         0.000032     -0.000045      0.000031
      3.10045      4.00217      8.42429         0.000061     -0.000006      0.000014
      3.97380     -1.70438      6.52414        -0.000077     -0.000014     -0.000000
      0.19892     -0.53871     11.21361        -0.000040      0.000034     -0.000124
      4.49519      0.91670      8.17947         0.000012     -0.000053     -0.000021
      2.33279      2.88389      5.59912        -0.000075      0.000029      0.000020
      1.89509     -1.93754      9.10790        -0.000016      0.000024     -0.000184
      1.57253      4.73561      2.45950        -0.000099      0.000109      0.000023
      0.24085     -0.22629      6.74283        -0.000026      0.000102      0.000085
     -1.06095      3.37752      5.78699         0.000025      0.000080      0.000041
      5.28176      2.89926     11.09775        -0.000004      0.000001     -0.000018
 -----------------------------------------------------------------------------------
    total drift:                               -0.002275      0.006614      0.013506
```

Strain 6 reversed is ε₆ = −1.5%.

```
point 1
DAV:  16    -0.473091922715E+03   -0.53493E-07   -0.60683E-06  3328   0.154E-02
   1 F= -.47309192E+03 E0= -.47309192E+03  d E =-.134894E-23
  in kB      -2.27528    -6.14960    -3.34997    12.59617    -0.35502    -0.39296
  largest force 454.3 meV/Å
point 2
DAV:  13    -0.473112646121E+03    0.62415E-06   -0.65835E-06  3520   0.239E-02
   1 F= -.47311265E+03 E0= -.47311265E+03  d E =-.113633E-14
  in kB      -3.23470    -4.65426    -3.50348     2.72042     0.17594     0.55481
  largest force 44.1 meV/Å
point 3
DAV:  12    -0.473112908494E+03   -0.17448E-06   -0.21177E-05  5656   0.297E-02
   1 F= -.47311291E+03 E0= -.47311291E+03  d E =-.256231E-30
  in kB      -2.83311    -3.44230    -4.78459     2.97097    -0.21299     0.39415
  largest force 88.4 meV/Å
point 4
DAV:  10    -0.473116141692E+03    0.44133E-06   -0.16763E-05  4048   0.370E-02
   1 F= -.47311614E+03 E0= -.47311614E+03  d E =-.470009E-28
  in kB      -3.65848    -4.82910    -4.17808     4.07172    -0.00478     0.35509
  largest force 14.4 meV/Å
point 5
DAV:  14    -0.473116089844E+03    0.33931E-07   -0.22566E-07  2328   0.244E-03
   1 F= -.47311609E+03 E0= -.47311609E+03  d E =-.289260E-29
  in kB      -3.18385    -4.46256    -4.14745     3.91694    -0.04621     0.46949
  largest force 13.5 meV/Å
point 6
DAV:  14    -0.473116308269E+03   -0.10696E-07   -0.12573E-07  2320   0.164E-03
   1 F= -.47311631E+03 E0= -.47311631E+03  d E =-.578709E-29
  in kB      -3.31884    -4.50278    -4.07869     3.84856     0.00781     0.39906
  largest force 2.6 meV/Å
point 7
DAV:  14    -0.473116307134E+03   -0.50422E-08   -0.86614E-08  2272   0.101E-03
   1 F= -.47311631E+03 E0= -.47311631E+03  d E =-.548095E-29
  in kB      -3.33043    -4.50868    -4.11748     3.88534    -0.05013     0.42563
  largest force 2.6 meV/Å
point 8
DAV:  14    -0.473116307159E+03   -0.32742E-10   -0.16210E-09  2080   0.119E-04
   1 F= -.47311631E+03 E0= -.47311631E+03  d E =-.582187E-29
  in kB      -3.32859    -4.50696    -4.11549     3.88502    -0.05010     0.42581
  largest force 2.2 meV/Å
```

The last point's cell, positions and forces are:

```
  volume of cell :      596.14
      direct lattice vectors                 reciprocal lattice vectors
     7.053873500 -0.051090000 -0.002360800     0.142059175  0.039901102  0.012242128
    -2.105797100  7.496594800  0.002075100     0.000981996  0.133658218  0.041630005
     0.014797500 -3.518375900 11.295826600     0.000029510 -0.000016214  0.088523182

 POSITION                                       TOTAL-FORCE (eV/Angst)
 -----------------------------------------------------------------------------------
      2.01636      2.42797      1.90240        -0.001085      0.000664     -0.000326
      3.33139      0.20043      1.12838         0.000064      0.000028     -0.000273
      3.12147     -0.24219      5.21814         0.000231     -0.000582      0.000693
      5.60742      0.89028      5.36056        -0.000382     -0.000095      0.000059
      3.95484      1.42366      3.39464         0.000325     -0.000287      0.000137
      5.03831     -0.99071      3.54629        -0.000519     -0.000151     -0.000009
     -1.14412      1.79812      8.01573         0.000807     -0.000886     -0.000566
      4.97585     -0.77986      7.78392        -0.000623     -0.000908      0.000162
     -0.61161      3.17569      3.21576         0.000021      0.000096      0.000181
     -0.59246      4.42577      0.91423         0.000498     -0.000496     -0.000229
      4.53970      0.59353      9.89251        -0.000214      0.000383      0.000761
      4.62925      2.47417      1.19268        -0.000219      0.000451      0.000289
      3.51747      3.38379      6.68721        -0.000162      0.000423      0.000598
      1.18237      2.10528      6.67067        -0.000394      0.000034     -0.000764
      2.53207      5.59104      0.31904         0.000192     -0.000975     -0.000316
      5.04610     -3.19356     10.29537         0.000080      0.000635      0.000158
      1.46455      4.30712      5.28359         0.000576      0.001308     -0.000853
      0.47472      3.11568     10.19842         0.000262     -0.000123      0.000120
      0.45248     -0.41795      2.60385         0.000571      0.000936      0.001200
      4.32679      4.63571      2.52326        -0.000444      0.000016     -0.000943
      0.75486     -2.12527     10.38012        -0.000078     -0.000246     -0.001168
      1.72682     -0.24383      8.80196        -0.001125     -0.000192     -0.000060
     -1.94150      5.63977      4.89154         0.000051     -0.000625      0.000782
     -1.04269      4.98487      7.76122         0.001932      0.000435     -0.000126
      4.48130      5.96421      3.48146         0.000173      0.000020      0.000183
      4.46288      0.29287      4.45127         0.000136      0.000315      0.000317
      3.38690      1.63699      1.88910         0.001481     -0.000171     -0.000037
      5.51034      3.60694      1.98698        -0.000045     -0.000858     -0.000709
      1.79591      3.41255     11.08306        -0.000465      0.000265     -0.000414
      1.81888     -0.29048      3.91208        -0.000526      0.000585     -0.000172
      0.23744      1.48777      2.82399        -0.000468      0.000427      0.000312
      2.19614      0.81943     10.25655        -0.000436      0.000566     -0.000072
      4.96404     -1.27001     10.21968         0.000032      0.000379      0.000453
      0.89174      2.53387      8.48314         0.000668     -0.000223     -0.000327
      3.06202      3.96013      8.43110        -0.000315      0.000078     -0.000248
      3.99517     -1.79003      6.52872        -0.000721     -0.000947     -0.000537
      0.19242     -0.52126     11.19034         0.000462     -0.000706      0.000475
      4.47637      0.86078      8.17736         0.000252      0.001245     -0.000933
      2.31821      2.83464      5.60254         0.000601     -0.001664      0.000420
      1.92129     -1.95240      9.10681        -0.001100      0.000480      0.001795
      1.51249      4.68151      2.44557         0.000280     -0.000205     -0.000054
      0.21654     -0.25661      6.75410        -0.000517      0.000777      0.000121
     -1.08360      3.38827      5.78415        -0.000020     -0.000348      0.000214
      5.23064      2.85135     11.15433         0.000163      0.000141     -0.000291
 -----------------------------------------------------------------------------------
    total drift:                                0.006701     -0.001237     -0.002503
```

### From the stresses to their changes

With a finite basis, VASP's normal stresses carry an offset, which its energies don't, and which falls as one over the volume. It can be read from any strain that changes the volume, provided that both its cells settled and stayed in the same state. Between the two signs, Simpson's rule gives the work per volume as (σ₊ + 4σ₀ + σ₋)·ε/3, and the excess of that over the rise in energy per volume, divided by the change in relative volume, is the offset.

| strain | work (MPa) | rise in energy (MPa) | change in relative volume | offset (GPa) |
| --- | --- | --- | --- | --- |
| 1 | 8.54 | -0.10 | 0.020 | 0.432 |
| 2 | 8.65 | 0.10 | 0.020 | 0.428 |
| 3 | 8.51 | 0.04 | 0.020 | 0.423 |

Their median, 0.428 GPa, times the unstrained volume over the cell's own, is taken off every normal stress from here on. The values span 0.009 GPa. That leaves the unstrained cell with a stress of 0.016 0.014 0.005 0.002 0.001 -0.002 GPa.

Strain 1. Less the offset, the relaxed stress is 0.722 0.357 0.395 0.102 0.002 0.062 GPa, and the opposite strain's -0.790 -0.387 -0.432 -0.104 -0.003 -0.064. Half their difference is 0.756 0.372 0.414 0.103 0.003 0.063 GPa. From the first points, with the atoms clamped, it is 2.200 0.825 0.906 0.009 0.033 0.135 GPa. The atoms relaxed away from where the strain put them. Taking half the difference between the two signs, the root mean square and the largest shift of each element are, in mÅ: O 23.2 and 40.8; Si 18.3 and 25.8; Cu 18.6 and 23.9; Se 20.1 and 30.5; Sr 22.0 and 33.1.

Strain 2. Less the offset, the relaxed stress is 0.370 1.135 0.535 0.142 -0.003 -0.013 GPa, and the opposite strain's -0.385 -1.161 -0.576 -0.135 -0.007 0.009. Half their difference is 0.378 1.148 0.555 0.139 0.002 -0.011 GPa. From the first points, with the atoms clamped, it is 0.784 2.440 0.968 0.215 -0.027 -0.123 GPa. The atoms relaxed away from where the strain put them. Taking half the difference between the two signs, the root mean square and the largest shift of each element are, in mÅ: O 18.9 and 32.4; Si 11.8 and 18.6; Cu 15.1 and 28.2; Se 17.8 and 22.0; Sr 19.1 and 24.1.

Strain 3. Less the offset, the relaxed stress is 0.401 0.540 0.827 0.110 0.006 0.008 GPa, and the opposite strain's -0.436 -0.567 -0.861 -0.103 -0.016 -0.013. Half their difference is 0.419 0.554 0.844 0.107 0.011 0.010 GPa. From the first points, with the atoms clamped, it is 0.887 0.989 2.426 0.126 0.194 0.063 GPa. The atoms relaxed away from where the strain put them. Taking half the difference between the two signs, the root mean square and the largest shift of each element are, in mÅ: O 20.3 and 38.7; Si 10.3 and 13.4; Cu 14.1 and 21.4; Se 27.5 and 40.3; Sr 18.3 and 26.4.

Strain 4. Less the offset, the relaxed stress is 0.162 0.208 0.163 0.475 0.040 0.001 GPa, and the opposite strain's -0.149 -0.206 -0.153 -0.429 -0.054 -0.017. Half their difference is 0.155 0.207 0.158 0.452 0.047 0.009 GPa. From the first points, with the atoms clamped, it is 0.080 0.382 0.247 1.374 0.090 -0.033 GPa. The atoms relaxed away from where the strain put them. Taking half the difference between the two signs, the root mean square and the largest shift of each element are, in mÅ: O 22.1 and 39.3; Si 14.9 and 23.2; Cu 17.1 and 25.2; Se 22.7 and 30.5; Sr 16.5 and 24.9.

Strain 5. Less the offset, the relaxed stress is 0.007 0.006 0.009 0.054 0.348 0.038 GPa, and the opposite strain's -0.002 0.001 -0.021 -0.043 -0.355 -0.038. Half their difference is 0.005 0.003 0.015 0.048 0.351 0.038 GPa. From the first points, with the atoms clamped, it is 0.048 -0.043 0.288 0.091 1.357 -0.037 GPa. The atoms relaxed away from where the strain put them. Taking half the difference between the two signs, the root mean square and the largest shift of each element are, in mÅ: O 16.5 and 30.5; Si 12.0 and 19.5; Cu 10.3 and 16.6; Se 18.6 and 27.3; Sr 8.6 and 11.4.

Strain 6. Less the offset, the relaxed stress is 0.100 -0.009 0.011 0.014 0.038 0.384 GPa, and the opposite strain's -0.095 0.023 -0.016 0.005 -0.043 -0.389. Half their difference is 0.097 -0.016 0.013 0.005 0.040 0.386 GPa. From the first points, with the atoms clamped, it is 0.187 -0.199 0.081 -0.032 -0.037 1.255 GPa. The atoms relaxed away from where the strain put them. Taking half the difference between the two signs, the root mean square and the largest shift of each element are, in mÅ: O 20.3 and 33.7; Si 14.1 and 20.9; Cu 16.6 and 24.4; Se 10.7 and 16.0; Sr 22.3 and 32.5.

### Checks

The energies give a second estimate of each strain's stiffness, ε·Cε/|ε|², which owes nothing to the stresses. It can be much noisier, since the number of plane waves changes in steps with the cell, and so is only a check against gross errors. The sag is the work done on a cell, by the trapezoid rule, less its rise in energy, as a mean over the two signs. It is near zero if the response is linear, and large if the atoms or electrons fell into another state.

| strain | stiffness from the stresses (GPa) | from the energies (GPa) | mean sag (meV/atom) | largest shift of an atom (mÅ) | largest stress that the fit misses (GPa) |
| --- | --- | --- | --- | --- | --- |
| 1 | 75.6 | 76.3 | -0.003 | 45.0 | 0.003 |
| 2 | 114.8 | 113.8 | 0.004 | 32.8 | 0.003 |
| 3 | 84.4 | 84.8 | -0.002 | 41.6 | 0.003 |
| 4 | 30.1 | 30.0 | 0.001 | 42.9 | 0.002 |
| 5 | 23.4 | 23.5 | -0.001 | 31.2 | 0.001 |
| 6 | 25.8 | 25.4 | 0.004 | 34.2 | 0.002 |

To test the k-mesh, strain 1's relaxed cells were calculated again on a 4×4×3 mesh, without relaxing further. Less the offset, the stress came out, in GPa, as:

```
strain 1          0.7228 0.3569 0.3949 0.1018 0.0023 0.0618
strain 1 reversed -0.7910 -0.3874 -0.4328 -0.1040 -0.0031 -0.0640
```

Divided by the strain's smallest component, 1%, the change in half their difference moves a constant by at most 0.06 GPa.

To test the strain's size, strain 6 was repeated at half of it.

For ε₆ = 0.75%, the points were:

```
point 1
DAV:  21    -0.473118580253E+03    0.37176E-06   -0.15780E-06  2560   0.752E-03
   1 F= -.47311858E+03 E0= -.47311858E+03  d E =-.911725E-13
  in kB      -5.10533    -3.16607    -4.50620    -6.25091     0.12743     0.17806
  largest force 229.6 meV/Å
point 2
DAV:  11    -0.473124191191E+03    0.18308E-05   -0.54885E-06  3272   0.239E-02
   1 F= -.47312419E+03 E0= -.47312419E+03  d E =-.309104E-34
  in kB      -4.79108    -4.21047    -4.53857    -1.58409    -0.13765    -0.30631
  largest force 19.0 meV/Å
point 3
DAV:  10    -0.473124194706E+03    0.73829E-07   -0.12724E-05  4224   0.262E-02
   1 F= -.47312419E+03 E0= -.47312419E+03  d E =-.162781E-32
  in kB      -4.69932    -4.23774    -4.15367    -1.77452    -0.12412    -0.06936
  largest force 23.5 meV/Å
point 4
DAV:   9    -0.473124564856E+03    0.39802E-06   -0.62179E-06  3464   0.223E-02
   1 F= -.47312456E+03 E0= -.47312456E+03  d E =-.309590E-29
  in kB      -4.68357    -4.17606    -4.15236    -1.99140    -0.06328    -0.17509
  largest force 6.6 meV/Å
point 5
DAV:  14    -0.473124529869E+03   -0.19900E-08   -0.91196E-08  2320   0.137E-03
   1 F= -.47312453E+03 E0= -.47312453E+03  d E =-.302851E-27
  in kB      -4.87457    -4.27784    -4.49805    -1.90595    -0.07022    -0.22959
  largest force 7.1 meV/Å
point 6
DAV:  14    -0.473124590912E+03   -0.96479E-08   -0.54165E-08  2320   0.989E-04
   1 F= -.47312459E+03 E0= -.47312459E+03  d E =-.114514E-26
  in kB      -4.82825    -4.29310    -4.39070    -1.89511    -0.08905    -0.18593
  largest force 1.3 meV/Å
point 7
DAV:  14    -0.473124590926E+03   -0.66939E-09   -0.11121E-09  2080   0.110E-04
   1 F= -.47312459E+03 E0= -.47312459E+03  d E =-.153736E-26
  in kB      -4.82797    -4.29269    -4.39062    -1.89505    -0.08927    -0.18594
  largest force 1.2 meV/Å
```

For ε₆ = −0.75%, the points were:

```
point 1
DAV:  16    -0.473118707820E+03   -0.20710E-06   -0.48068E-06  3304   0.133E-02
   1 F= -.47311871E+03 E0= -.47311871E+03  d E =-.794889E-15
  in kB      -2.80560    -4.74088    -3.29547     6.30450    -0.22061    -0.20298
  largest force 228.1 meV/Å
point 2
DAV:  11    -0.473124249427E+03    0.91143E-06   -0.74737E-06  3456   0.232E-02
   1 F= -.47312425E+03 E0= -.47312425E+03  d E =-.211999E-30
  in kB      -3.84441    -4.45392    -4.03633     1.49138     0.01860     0.30297
  largest force 15.8 meV/Å
point 3
DAV:  10    -0.473124458085E+03   -0.11976E-06   -0.16376E-05  4824   0.270E-02
   1 F= -.47312446E+03 E0= -.47312446E+03  d E =-.102300E-26
  in kB      -3.83622    -4.29796    -4.42986     1.70108    -0.00052     0.15123
  largest force 28.2 meV/Å
point 4
DAV:   8    -0.473124817827E+03    0.85474E-06   -0.69694E-06  3304   0.224E-02
   1 F= -.47312482E+03 E0= -.47312482E+03  d E =-.346108E-26
  in kB      -3.94160    -4.53490    -4.22676     2.04828    -0.01811     0.19298
  largest force 5.7 meV/Å
point 5
DAV:  14    -0.473124692277E+03   -0.64174E-08   -0.11863E-07  2320   0.154E-03
   1 F= -.47312469E+03 E0= -.47312469E+03  d E =-.350888E-30
  in kB      -3.90581    -4.47184    -4.18204     1.96997    -0.05386     0.29581
  largest force 10.8 meV/Å
point 6
DAV:  14    -0.473124834277E+03   -0.61373E-08   -0.11086E-07  2320   0.140E-03
   1 F= -.47312483E+03 E0= -.47312483E+03  d E =-.896581E-30
  in kB      -3.88824    -4.46643    -4.17606     1.93026     0.00074     0.21435
  largest force 2.0 meV/Å
point 7
DAV:  14    -0.473124834292E+03   -0.31650E-09   -0.16349E-09  2104   0.133E-04
   1 F= -.47312483E+03 E0= -.47312483E+03  d E =-.113532E-29
  in kB      -3.88714    -4.46500    -4.17479     1.93020     0.00073     0.21424
  largest force 2.2 meV/Å
```

Less the offset, the relaxed stress is 0.055 0.002 0.011 0.009 0.019 0.190 GPa, and the opposite strain's -0.039 0.019 -0.010 0.000 -0.021 -0.193. Half their difference is 0.047 -0.009 0.011 0.005 0.020 0.191 GPa. Doubled, that is 0.094 -0.017 0.022 0.009 0.040 0.383 GPa, against the whole strain's 0.097 -0.016 0.013 0.005 0.040 0.386. The difference has a part of 0.0012 GPa that is common to the three normal stresses, and at most 0.0070 GPa besides. The first is read as noise in the pressure, which any strain would have, and over a normal strain of 1% it is 0.12 GPa in a constant. The second holds noise as well as any curvature, and over the whole strain's smallest component, 1.5%, it is 0.47 GPa.

### The tensor

A least-squares fit of a tensor with the crystal's symmetry to all these stresses has 15 to spare. It leaves at most 0.28 GPa unexplained in a constant, and a standard deviation of 0.17 GPa. With the atoms relaxed it is, in GPa:

```
    75.6     37.5     41.6     10.3      0.3      6.4
    37.5    114.8     55.4     13.8      0.2     -1.1
    41.6     55.4     84.4     10.6      1.0      0.9
    10.3     13.8     10.6     30.1      3.2      0.5
     0.3      0.2      1.0      3.2     23.4      2.6
     6.4     -1.1      0.9      0.5      2.6     25.8
```

With the atoms clamped it is:

```
   220.0     80.4     89.7      4.0      3.2     12.8
    80.4    244.0     97.8     24.2     -2.8    -13.0
    89.7     97.8    242.6     15.3     19.3      5.7
     4.0     24.2     15.3     91.6      6.0     -2.2
     3.2     -2.8     19.3      6.0     90.5     -2.5
    12.8    -13.0      5.7     -2.2     -2.5     83.7
```

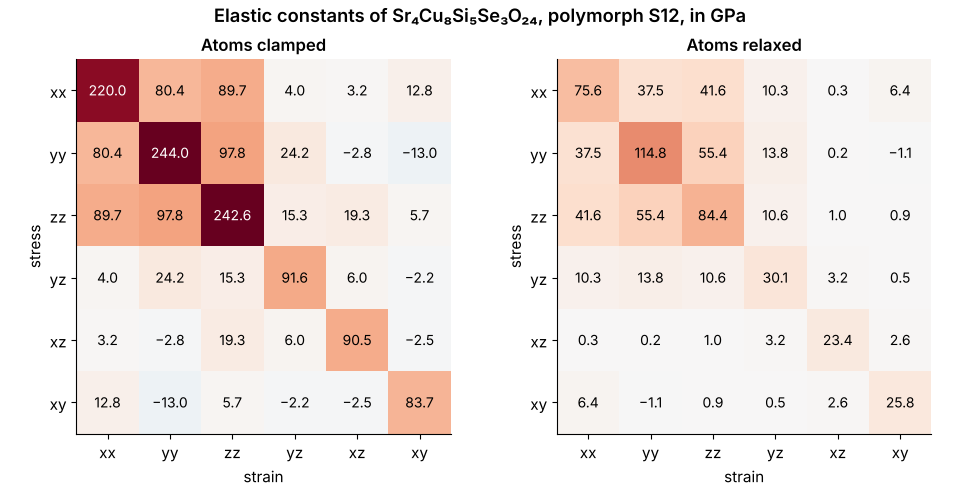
The elastic constants of polymorph S12 in GPa, with the atoms carried along by the strain (left) and after they relax (right). The atoms' own relaxation lowers the six diagonal constants by 53 to 74%.

The error bar of a constant is taken as the root of the summed squares of the fit's scatter, the change with the mesh and the change with the size of the strain, which is √(0.17² + 0.06² + 0.47²) = 0.50 GPa. A constant with an index of 1, 2 or 3 also has the noise in the pressure, which makes √(0.50² + 0.12²) = 0.52 GPa. It covers those alone, as far as the runs here test them. It leaves out the cutoff, the Fourier grids, the limit on forces, the stress left in the unstrained cell, the functional's error and the effect of temperature.

A crystal is mechanically stable if every strain costs energy, which needs all six eigenvalues to be positive in Kelvin's form, where each shear's row and column is multiplied by √2. They are 33.6, 41.7, 47.7, 56.3, 62.8 and 191.4 GPa. It is mechanically stable, since the tensor's least eigenvalue is 33.6 GPa, for a strain in the proportions ε₁ = −0.87, ε₂ = −0.33, ε₃ = 1, ε₄ = 0.32, ε₅ = −0.5, ε₆ = 0.61. This tests uniform strains only. The atoms relax within each strained cell's own size and symmetry, so an unstable vibration need not show.

### A polycrystal's moduli

The compliance is the tensor's inverse. In 1/TPa it is:

```
   19.36    -2.34    -7.60    -2.94     1.03    -4.71
   -2.34    13.34    -7.27    -2.83     0.47     1.40
   -7.60    -7.27    20.52    -1.21    -0.68     0.95
   -2.94    -2.83    -1.21    36.45    -4.90     0.52
    1.03     0.47    -0.68    -4.90    43.89    -4.59
   -4.71     1.40     0.95     0.52    -4.59    40.48
```

Voigt's bound gives every grain the same strain. With A = C₁₁ + C₂₂ + C₃₃ = 274.8, B = C₁₂ + C₁₃ + C₂₃ = 134.5 and D = C₄₄ + C₅₅ + C₆₆ = 79.3 GPa, the bulk modulus is (A + 2B)/9 = 60.4 GPa and the shear modulus (A − B + 3D)/15 = 25.2 GPa. Reuss's bound gives every grain the same stress. The same sums of the compliance are A′ = 53.23, B′ = -17.22 and D′ = 120.82 per TPa, so the bulk modulus is 1/(A′ + 2B′) = 53.2 GPa and the shear modulus 15/(4A′ − 4B′ + 3D′) = 23.3 GPa.

Hill's means of the two bounds are K = 56.8 GPa and G = 24.2 GPa. Young's modulus is then 9KG/(3K + G) = 63.7 GPa, and Poisson's ratio (3K − 2G)/(6K + 2G) = 0.313. The universal index of anisotropy comes from the ratios of the bounds, as 5 × 25.212/23.283 + 60.432/53.214 − 6 = 0.55, where an isotropic solid has 0.

Pugh's ratio K/G is 2.34. The larger it is, the more easily the crystal shears for its resistance to compression.

### How it depends on direction

Written with four indices, C_ijkl is the entry of Voigt's matrix, and S_ijkl is that of the compliance above, halved for each of its two pairs of indices that is a shear. Along a unit vector n, Young's modulus is 1/(S_ijkl n_i n_j n_k n_l), and the linear compressibility, by which a pressure shortens that direction, is S_ijkk n_i n_j. The shear modulus and Poisson's ratio also depend on a second direction at right angles, so the table has their ranges. The squares of the three sound speeds are the eigenvalues of C_ijkl n_j n_l over the density. The directions are those of the conventional cell.

| direction | Young's modulus (GPa) | linear compressibility (1/TPa) | shear modulus (GPa) | Poisson's ratio | sound speeds (km/s) |
| --- | --- | --- | --- | --- | --- |
| [1 0 0] | 51.6 | 9.42 | 21.2 to 26.8 | 0.10 to 0.41 | 2.18, 2.44, 4.12 |
| [0 1 0] | 74.3 | 4.72 | 22.0 to 25.6 | 0.09 to 0.56 | 2.24, 2.40, 5.03 |
| [0 0 1] | 50.8 | 7.46 | 20.4 to 25.6 | 0.28 to 0.34 | 2.15, 2.45, 4.14 |
| [1 1 0] | 64.9 | 4.40 | 28.9 to 30.1 | 0.26 to 0.45 | 2.52, 2.60, 4.82 |
| [1 −1 0] | 50.3 | 8.28 | 21.9 to 28.4 | 0.18 to 0.40 | 2.19, 2.47, 4.36 |
| [1 0 1] | 51.5 | 8.62 | 17.0 to 30.5 | 0.24 to 0.31 | 1.95, 2.60, 4.13 |
| [1 0 −1] | 56.6 | 7.32 | 20.0 to 24.6 | 0.22 to 0.36 | 2.15, 2.36, 4.21 |
| [0 1 1] | 55.8 | 3.44 | 22.2 to 28.2 | 0.36 to 0.45 | 2.23, 2.47, 4.85 |
| [0 1 −1] | 60.8 | 8.50 | 19.8 to 22.0 | 0.17 to 0.32 | 2.16, 2.21, 4.28 |
| [1 1 1] | 65.0 | 4.16 | 20.9 to 24.2 | 0.30 to 0.43 | 2.24, 2.30, 4.94 |
| [1 1 −1] | 62.7 | 7.67 | 20.3 to 24.1 | 0.19 to 0.33 | 2.15, 2.35, 4.30 |
| [1 −1 1] | 52.1 | 9.47 | 18.6 to 26.8 | 0.19 to 0.32 | 2.07, 2.44, 4.10 |
| [1 −1 −1] | 60.1 | 5.52 | 17.6 to 29.2 | 0.31 to 0.36 | 2.00, 2.55, 4.57 |

Over all directions, given as Cartesian unit vectors, Young's modulus runs from 44.5 GPa along (0.88, -0.41, 0.25) to 92.8 GPa along (-0.06, 0.87, 0.49), and the linear compressibility runs from 1.01 per TPa along (0.08, 0.80, 0.59) to 10.08 per TPa along (0.86, -0.36, 0.36). The shear modulus runs from 16.9 to 31.3 GPa, and Poisson's ratio from 0.05 to 0.62.

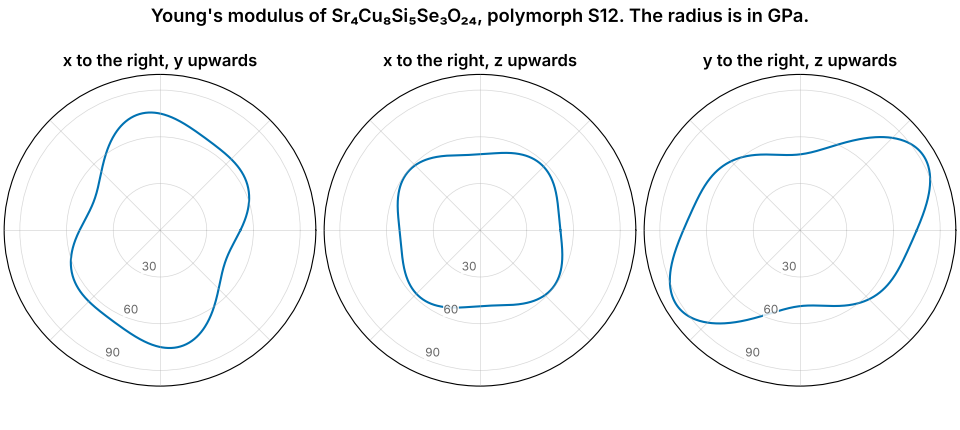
Young's modulus of polymorph S12 along each direction in the three Cartesian planes. An isotropic solid would give three equal circles. Over all directions, in these planes or not, it runs from 44.5 to 92.8 GPa.

### Sound and the Debye temperature

With the standard atomic masses, the cell's 1620.16 u in 596.18 Å³ make a density ρ of 4.513 g/cm³. In a polycrystal the longitudinal speed is √((K + 4G/3)/ρ) = 4.445 km/s and the transverse √(G/ρ) = 2.318 km/s. With these as v_l and v_t, Debye's mean speed is v = [(2/v_t³ + 1/v_l³)/3]^(−1/3) = 2.594 km/s. Averaging the single crystal's own 1/v³ over directions gives 2.567 km/s instead. With 44 atoms in the cell, Debye's wave number is k_D = (6π² N/V)^(1/3) = 1.6350 per Å, and the Debye temperature is ħ k_D v/k_B = 324 K. It governs the lattice's heat capacity at low temperatures, and ignores the optical branches.

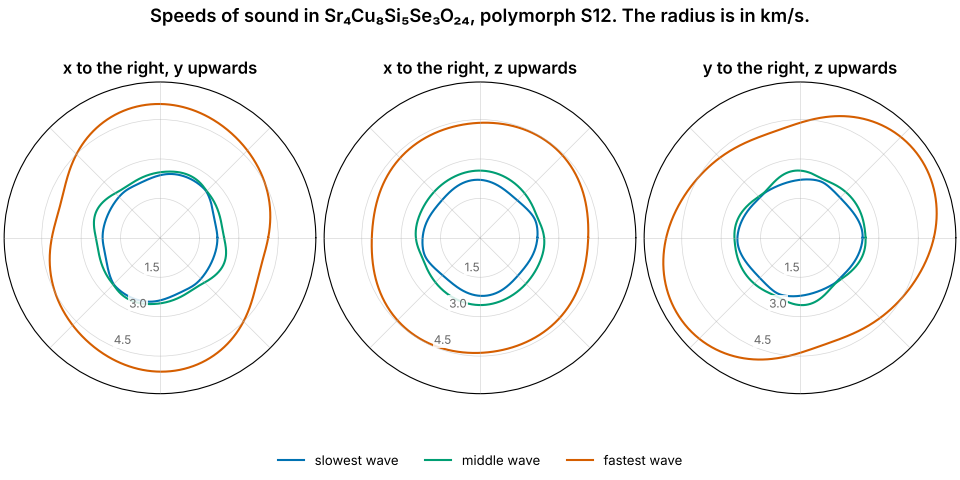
The phase speeds of the three sound waves of polymorph S12 along each direction in the three Cartesian planes. In these planes the slowest falls to 2.01 km/s, and the fastest reaches 5.49 km/s.

For error bars, the working above was repeated on 1,000 tensors. In each, every independent constant was shifted by a Gaussian draw with a standard deviation of 0.50 GPa. The noise in the pressure, 0.12 GPa, was drawn once for all the constants whose indices are both at most 3, and separately for each that has one such index. Half the range that holds the middle 68% of the results gives K = 56.8 ± 0.3 GPa, G = 24.2 ± 0.2 GPa, a Young's modulus of 63.7 ± 0.5 GPa, a Poisson's ratio of 0.313 ± 0.002, a longitudinal speed of 4.44 ± 0.01 km/s, a transverse speed of 2.32 ± 0.01 km/s and a Debye temperature of 324 ± 1 K. These leave out the uncertainty of Hill's mean itself, which the bounds put within ±3.6 GPa for K and ±1.0 GPa for G.

### Films

A film that is held to a substrate has an equal strain e in its plane and no stress on its faces. Its energy per volume is M e², where M is the plane's biaxial modulus, and its strain along the normal is proportional to e. The tensor gives these for the low-index planes:

| plane | biaxial modulus (GPa) | normal strain over e | energy at a misfit of 2% (meV/atom) |
| --- | --- | --- | --- |
| (1 0 0) | 114.5 | -0.90 | 3.9 |
| (0 1 0) | 76.2 | -0.72 | 2.6 |
| (0 0 1) | 74.3 | -1.10 | 2.5 |
| (1 1 0) | 81.1 | -0.80 | 2.7 |
| (1 0 1) | 105.3 | -0.80 | 3.6 |
| (1 0 −1) | 117.8 | -0.96 | 4.0 |
| (1 −1 0) | 94.8 | -1.04 | 3.2 |
| (0 1 1) | 72.7 | -0.74 | 2.5 |
| (0 1 −1) | 95.2 | -0.81 | 3.2 |
| (1 1 1) | 81.9 | -0.70 | 2.8 |
| (1 1 −1) | 87.1 | -0.92 | 2.9 |
| (1 −1 1) | 99.4 | -1.21 | 3.4 |
| (1 −1 −1) | 88.5 | -0.88 | 3.0 |

### How far to trust it

These are the constants of a perfect crystal at 0 K without vibrations. Warming usually softens a crystal, and pores soften a polycrystal much more. No error bar here covers the functional's own error. The cell has no centre of inversion, so a strain may polarise it. These constants are at zero electric field, and the sound speeds leave out the stiffening that such a polarisation would bring.

## Compression and biaxial strain of Sr4Cu8Si5Se3O24, polymorph S12

The elastic constants hold for small strains. These calculations go further, to see how the crystal stiffens under pressure, which of its bonds give way, and what it would cost to hold it to a substrate. They also follow its gap.

### The set-up

The settings and the unstrained structure are those of the elastic constants: VASP with plane waves up to 600 eV and r²SCAN+rVV10, in a cell of 44 atoms with a 3×3×2 k-mesh. There is no spin polarisation or spin–orbit coupling. Normal stresses first have the finite basis's offset taken off, which the strained cells put at 0.428 GPa, with tension positive, times the unstrained volume over the cell's own. The unstrained cell keeps a stress of 0.016 0.014 0.005 0.002 0.001 -0.002 GPa, with tension positive and in the order xx, yy, zz, yz, xz, xy. All pressures, stresses and energies here are counted from the unstrained cell's. A gap is the least over the k-mesh and the two k-points at which an earlier k-mesh had its band edges, so an edge that moved elsewhere, or to another k-point that was equivalent before the strain, would be missed. The k-points are in the calculated cell's reciprocal vectors. A relaxation starts from a guess in the open learned potential PET-OMat, as far as that stays near the start, and DFT takes it to forces under 10 meV/Å, or 20 after eight points. One that doesn't get there may end by repeating its best geometry. For each point the listings have VASP's last cycle, its energy in eV and its stress, and then the largest force. The stress is in kbar, in the order xx, yy, zz, xy, yz, zx, and is positive in compression, so a tenth of the mean of the first three is a pressure in GPa. The unstrained cell's last point was:

```
DAV:  14    -0.473127022295E+03   -0.54570E-09   -0.24444E-09  2080   0.146E-04
   1 F= -.47312702E+03 E0= -.47312702E+03  d E =-.423912E-30
  in kB      -4.43424    -4.41229    -4.33096     0.02061    -0.02353    -0.00618
```

The levels, in eV, are:

```
on the mesh  k = 0.0000 0.3333 0.5000  highest filled 4.5680  lowest empty 6.6810
on the mesh  k = 0.0000 0.0000 0.5000  highest filled 4.5523  lowest empty 6.4931
at an edge   k = 0.0000 0.3333 0.5000  highest filled 4.5680  lowest empty 6.6810
at an edge   k = 0.0000 0.0000 0.5000  highest filled 4.5523  lowest empty 6.4931
```

The gap is 6.4931 − 4.5680 = 1.9251 eV.

### Under pressure

At each pressure the cell and the atoms relax to the least enthalpy, E + PV. The cell keeps its atoms and whatever symmetry it has, so a transition that needs a larger or less symmetric one would not show. Space groups are those found within 0.01 Å.

At a target of 1.50 GPa the points were:

```
point 1
DAV:  16    -0.472895802906E+03   -0.48163E-06   -0.80180E-06  3608   0.150E-02
   1 F= -.47289580E+03 E0= -.47289580E+03  d E =-.366698E-20
  in kB       8.06939     9.33101     8.81282    -0.42976     0.01909     0.31575
  largest force 301.7 meV/Å
point 2
DAV:  12    -0.472957307986E+03    0.85249E-07   -0.20807E-05  5040   0.386E-02
   1 F= -.47295731E+03 E0= -.47295731E+03  d E =-.159981E-17
  in kB       9.27302    10.98991     8.95885    -0.53102    -0.68627     1.12867
  largest force 225.0 meV/Å
point 3
DAV:  14    -0.473006307467E+03   -0.48277E-06   -0.13772E-05  4064   0.239E-02
   1 F= -.47300631E+03 E0= -.47300631E+03  d E =-.501259E-16
  in kB       8.94963     9.99852     7.73388    -0.21677    -0.72707     0.73465
  largest force 431.9 meV/Å
point 4
DAV:  15    -0.473035105240E+03    0.69094E-06   -0.11153E-05  3392   0.249E-02
   1 F= -.47303511E+03 E0= -.47303511E+03  d E =-.182851E-14
  in kB       8.28801     7.69075     6.15487     0.62761    -0.71541    -1.37882
  largest force 440.8 meV/Å
point 5
DAV:  14    -0.473057954638E+03    0.23651E-06   -0.34830E-06  2792   0.149E-02
   1 F= -.47305795E+03 E0= -.47305795E+03  d E =-.629807E-17
  in kB      10.48123     9.78992     9.80466    -0.26336    -0.73025    -0.23700
  largest force 287.6 meV/Å
point 6
DAV:  12    -0.473044567500E+03   -0.55621E-06   -0.61902E-06  3296   0.205E-02
   1 F= -.47304457E+03 E0= -.47304457E+03  d E =-.133371E-12
  in kB      12.39858    11.98163    13.43547     0.25284     0.60785     0.35726
  largest force 406.6 meV/Å
point 7
DAV:  12    -0.473061816724E+03    0.11835E-05   -0.53346E-06  3144   0.213E-02
   1 F= -.47306182E+03 E0= -.47306182E+03  d E =-.256495E-14
  in kB      10.44439    10.38720    10.16664    -0.05013    -0.09643    -0.39599
  largest force 89.1 meV/Å
point 8
DAV:  10    -0.473059640438E+03    0.31848E-06   -0.11894E-05  3904   0.309E-02
   1 F= -.47305964E+03 E0= -.47305964E+03  d E =-.350359E-14
  in kB      10.32414    10.39095    10.03567    -0.07363     0.12858     0.10949
  largest force 92.6 meV/Å
point 9
DAV:   9    -0.473059874047E+03   -0.58948E-06   -0.86658E-06  3568   0.294E-02
   1 F= -.47305987E+03 E0= -.47305987E+03  d E =-.229520E-13
  in kB      10.56735    10.68277    11.11179     0.14728     0.06816     0.21485
  largest force 56.8 meV/Å
point 10
DAV:   8    -0.473061455885E+03    0.11118E-05   -0.20024E-05  4200   0.351E-02
   1 F= -.47306146E+03 E0= -.47306146E+03  d E =-.824471E-13
  in kB      10.03539    10.13940    10.23189     0.03239    -0.07590     0.00150
  largest force 39.8 meV/Å
point 11
DAV:   8    -0.473060161424E+03   -0.24328E-06   -0.85018E-06  3624   0.252E-02
   1 F= -.47306016E+03 E0= -.47306016E+03  d E =-.410160E-13
  in kB      10.64117    10.60807    10.60636    -0.00793     0.00052    -0.00272
  largest force 28.3 meV/Å
point 12
DAV:   8    -0.473060387075E+03    0.31777E-06   -0.96813E-06  3768   0.164E-02
   1 F= -.47306039E+03 E0= -.47306039E+03  d E =-.796655E-13
  in kB      10.37551    10.44843    10.50368    -0.01971    -0.02595     0.02474
  largest force 17.8 meV/Å
```

The last point's cell, positions and forces are:

```
  volume of cell :      581.13
      direct lattice vectors                 reciprocal lattice vectors
     6.967300921  0.012660306 -0.005751392     0.143467250  0.038765941  0.012221657
    -2.012917980  7.437708702  0.037476682    -0.000209716  0.134185033  0.041323607
    -0.022091735 -3.446790220 11.192222999     0.000074426 -0.000429392  0.089215665

 POSITION                                       TOTAL-FORCE (eV/Angst)
 -----------------------------------------------------------------------------------
      1.95674      2.46868      1.81734         0.001636     -0.001311     -0.000457
      3.27981      0.22794      1.12358         0.000212      0.000283      0.002397
      3.02651     -0.14872      5.20322         0.000434     -0.001139      0.001361
      5.51476      0.97169      5.33831         0.000051     -0.001187      0.000993
      3.86737      1.50157      3.36829        -0.000386     -0.001115     -0.003164
      4.92956     -0.90523      3.52526        -0.001284     -0.001587      0.000055
     -1.09342      1.81523      7.96463         0.002121      0.000519     -0.000614
      4.93565     -0.70398      7.73144         0.000841     -0.001169     -0.000144
     -0.58488      3.13231      3.22447        -0.003865     -0.000456     -0.004557
     -0.56753      4.41116      0.94820        -0.003056      0.002427      0.001300
      4.48788      0.68704      9.81593         0.000101     -0.001104     -0.001426
      4.58480      2.50389      1.17037        -0.001652     -0.001153      0.003093
      3.51943      3.45360      6.63399         0.012782      0.004399      0.011579
      1.21046      2.13912      6.60864        -0.001344     -0.001175      0.001079
      2.57355      5.55753      0.37899         0.001105      0.001993      0.000637
      4.98086     -3.10870     10.21054        -0.000985      0.002551     -0.000819
      1.46654      4.36050      5.25070        -0.006145      0.013208     -0.001201
      0.50499      3.14478     10.12656        -0.001505     -0.000601     -0.003071
      0.41962     -0.44444      2.52269         0.000918      0.000945     -0.000906
      4.25730      4.62260      2.56505        -0.001010     -0.000999      0.001473
      0.72779     -2.06422     10.28911         0.002180      0.003325      0.000821
      1.72538     -0.18073      8.73742        -0.001213      0.003776     -0.002642
     -1.84455      5.62482      4.87489         0.000556      0.000170     -0.000734
     -0.92469      4.98103      7.72400         0.007967      0.007362      0.009231
      4.45399      5.97748      3.47135        -0.000456     -0.001702      0.000155
      4.36962      0.37714      4.43240        -0.001300      0.002723     -0.003075
      3.32643      1.67916      1.85043         0.002983      0.001480      0.001364
      5.45052      3.62832      1.99425        -0.000734     -0.001939     -0.000898
      1.81408      3.44498     11.02223         0.000790     -0.000817      0.001482
      1.75746     -0.26080      3.86598        -0.001278      0.001188      0.002644
      0.22908      1.45457      2.76945        -0.000839     -0.000191     -0.000131
      2.20286      0.85756     10.20932         0.000122     -0.000951      0.002015
      4.93662     -1.17799     10.13831        -0.000067      0.000259      0.000110
      0.92822      2.55069      8.42209        -0.000148     -0.001307      0.001666
      3.06759      4.01447      8.37807         0.000425      0.000136      0.000363
      3.92265     -1.69794      6.48645         0.000154     -0.000587     -0.001726
      0.21532     -0.46528     11.14130         0.001822     -0.005273     -0.000811
      4.43541      0.94444      8.10253         0.000739     -0.001727     -0.001098
      2.33243      2.89148      5.54652        -0.001053     -0.013577     -0.007153
      1.92270     -1.88798      9.04610        -0.008366     -0.010878     -0.009783
      1.49513      4.70547      2.48081         0.001115      0.001365     -0.000287
      0.25540     -0.21539      6.69068        -0.001387      0.001597      0.000183
     -1.02820      3.38791      5.76440        -0.001559      0.001095      0.000913
      5.18086      2.93823     11.05152         0.000579      0.001143     -0.000215
 -----------------------------------------------------------------------------------
    total drift:                               -0.029120     -0.009489     -0.002116
```

The levels, in eV, are:

```
on the mesh  k = 0.0000 0.3333 0.5000  highest filled 4.8694  lowest empty 6.9093
on the mesh  k = 0.0000 0.0000 0.5000  highest filled 4.8511  lowest empty 6.7319
at an edge   k = 0.0000 0.3333 0.5000  highest filled 4.8692  lowest empty 6.9093
at an edge   k = 0.0000 0.0000 0.5000  highest filled 4.8510  lowest empty 6.7319
```

The gap is 6.7319 − 4.8694 = 1.8625 eV.

At a target of 4.00 GPa the points were:

```
point 1
DAV:  20    -0.472626110066E+03    0.84188E-06   -0.11652E-05  3680   0.194E-02
   1 F= -.47262611E+03 E0= -.47262611E+03  d E =-.919666E-17
  in kB      27.81750    29.31486    28.45061     0.00904     0.41312    -0.65275
  largest force 653.7 meV/Å
point 2
DAV:  14    -0.472635430855E+03   -0.95024E-07   -0.72883E-06  3328   0.242E-02
   1 F= -.47263543E+03 E0= -.47263543E+03  d E =-.860138E-18
  in kB      34.48079    35.10669    33.16804     0.12736    -0.22208     0.53376
  largest force 154.8 meV/Å
point 3
DAV:  14    -0.472654039616E+03    0.10540E-05   -0.11988E-05  3736   0.302E-02
   1 F= -.47265404E+03 E0= -.47265404E+03  d E =-.222921E-12
  in kB      34.77006    36.56260    34.99692    -0.02128     0.00124     0.53198
  largest force 158.9 meV/Å
point 4
DAV:  14    -0.472700926973E+03    0.53308E-06   -0.40487E-06  2856   0.186E-02
   1 F= -.47270093E+03 E0= -.47270093E+03  d E =-.834226E-11
  in kB      35.16022    35.09424    34.58078    -0.04936    -0.52336    -0.10876
  largest force 158.8 meV/Å
point 5
DAV:  12    -0.472701815792E+03   -0.82822E-06   -0.11178E-05  3304   0.225E-02
   1 F= -.47270182E+03 E0= -.47270182E+03  d E =-.350393E-13
  in kB      35.90468    34.81114    35.48520    -0.14805    -0.47781    -0.54027
  largest force 123.9 meV/Å
point 6
DAV:  13    -0.472731148672E+03   -0.54573E-07   -0.11732E-05  3416   0.197E-02
   1 F= -.47273115E+03 E0= -.47273115E+03  d E =-.300796E-34
  in kB      33.49248    33.52537    33.27445     0.15554    -0.61023     0.08974
  largest force 361.7 meV/Å
point 7
DAV:  12    -0.472706724651E+03   -0.10631E-06   -0.11854E-05  3400   0.312E-02
   1 F= -.47270672E+03 E0= -.47270672E+03  d E =-.114596E-31
  in kB      35.78051    35.58431    36.10867     0.02650     0.00886     0.07132
  largest force 124.1 meV/Å
point 8
DAV:  10    -0.472716458111E+03   -0.60062E-06   -0.21531E-05  4416   0.355E-02
   1 F= -.47271646E+03 E0= -.47271646E+03  d E =-.234740E-30
  in kB      35.10688    35.46655    35.27824    -0.06008    -0.14326     0.15581
  largest force 99.5 meV/Å
point 9
DAV:  11    -0.472728128785E+03    0.10133E-05   -0.11901E-05  3864   0.262E-02
   1 F= -.47272813E+03 E0= -.47272813E+03  d E =-.327945E-28
  in kB      34.70667    34.95540    35.01267     0.04199    -0.14941     0.04517
  largest force 72.5 meV/Å
point 10
DAV:   8    -0.472727647576E+03    0.10201E-05   -0.92353E-06  3880   0.232E-02
   1 F= -.47272765E+03 E0= -.47272765E+03  d E =-.968087E-29
  in kB      34.95712    35.00415    34.93421    -0.00629    -0.11016     0.13792
  largest force 67.6 meV/Å
point 11
DAV:   8    -0.472722987088E+03   -0.31794E-06   -0.89395E-06  3704   0.274E-02
   1 F= -.47272299E+03 E0= -.47272299E+03  d E =-.384119E-29
  in kB      35.60683    35.63224    35.72327    -0.05458    -0.02817    -0.04250
  largest force 32.9 meV/Å
point 12
DAV:   8    -0.472726099923E+03    0.14326E-05   -0.11251E-05  3592   0.267E-02
   1 F= -.47272610E+03 E0= -.47272610E+03  d E =-.349564E-29
  in kB      35.18266    35.21452    35.26780     0.04109     0.02656    -0.00785
  largest force 14.6 meV/Å
```

The last point's cell, positions and forces are:

```
  volume of cell :      561.15
      direct lattice vectors                 reciprocal lattice vectors
     6.853521991  0.023819544 -0.009932438     0.145793237  0.038792653  0.012200035
    -1.967933432  7.370350061  0.081635033    -0.000410296  0.135115982  0.040919646
    -0.034251815 -3.350547747 11.063108949     0.000133920 -0.000962197  0.090099510

 POSITION                                       TOTAL-FORCE (eV/Angst)
 -----------------------------------------------------------------------------------
      1.86047      2.47435      1.74662        -0.000089      0.000431      0.000486
      3.17184      0.21342      1.11250        -0.000094      0.001111      0.003139
      2.92484     -0.09573      5.19203         0.000065     -0.003047      0.004768
      5.41251      1.00739      5.29411         0.000786     -0.000096      0.000669
      3.75117      1.52655      3.33161         0.001115     -0.000863     -0.002246
      4.80017     -0.86518      3.49040        -0.000294      0.000458      0.001394
     -1.03291      1.85109      7.87577         0.000798      0.000266      0.000803
      4.86375     -0.64921      7.68784        -0.002665     -0.002367      0.000037
     -0.59139      3.09238      3.22710         0.000052      0.000102     -0.000658
     -0.57671      4.39520      0.97733         0.002447     -0.002297     -0.001606
      4.41704      0.78871      9.72065         0.000610      0.000654     -0.000154
      4.48710      2.48589      1.13807         0.000236     -0.000774      0.000753
      3.50813      3.51659      6.58395         0.002056      0.002970      0.003149
      1.24702      2.14627      6.53162        -0.002293     -0.000075     -0.002220
      2.55743      5.50072      0.44732         0.000631      0.000606      0.000743
      4.91127     -3.01225     10.10929         0.000212      0.002653     -0.002857
      1.44697      4.38798      5.21360        -0.005945      0.006123      0.002074
      0.49976      3.16857     10.02099        -0.002056     -0.002259     -0.002340
      0.38504     -0.46175      2.44452         0.000119      0.001157     -0.000655
      4.12716      4.55649      2.60146        -0.000906      0.000650     -0.000180
      0.71332     -1.98039     10.17108         0.011036      0.000209     -0.002945
      1.73600     -0.10896      8.64153         0.001609     -0.002767     -0.001606
     -1.79918      5.59536      4.85876         0.001928      0.001305     -0.001433
     -0.83323      4.97519      7.67415         0.000331      0.000558      0.010881
      4.35524      5.93154      3.46246         0.000810     -0.000808      0.000824
      4.26060      0.41469      4.40239        -0.000123      0.001722     -0.003391
      3.22053      1.67472      1.81082         0.001295      0.000033      0.000918
      5.33022      3.60008      1.99544        -0.000716     -0.001171     -0.000408
      1.78574      3.46950     10.94156        -0.000994     -0.001646      0.001173
      1.69245     -0.24545      3.82262        -0.001185      0.000504     -0.000772
      0.18812      1.42313      2.72850         0.000251      0.000003     -0.000592
      2.20186      0.90356     10.13560         0.000024      0.000203      0.000169
      4.89862     -1.08026     10.02998        -0.000599      0.001135     -0.000577
      0.96131      2.55143      8.34110         0.000606     -0.000446      0.001446
      3.04762      4.05519      8.32363         0.000038      0.001372     -0.001844
      3.82951     -1.63083      6.45078         0.002791      0.004081     -0.005684
      0.23900     -0.38504     11.05995        -0.001308      0.002215      0.001491
      4.36900      1.01731      8.00711        -0.001633     -0.000589      0.000306
      2.34735      2.93547      5.48299        -0.000038     -0.008180      0.001034
      1.94067     -1.81306      8.96320        -0.014293     -0.000570     -0.002916
      1.42728      4.69351      2.51235         0.000383     -0.001458     -0.002283
      0.28280     -0.18082      6.61826         0.001574     -0.001213     -0.000353
     -0.96947      3.38961      5.73434         0.002035     -0.000020      0.001164
      5.08930      3.00691     10.95315         0.001391      0.000125      0.000303
 -----------------------------------------------------------------------------------
    total drift:                                0.004761      0.005236      0.009791
```

The levels, in eV, are:

```
on the mesh  k = 0.0000 0.3333 0.5000  highest filled 5.2880  lowest empty 7.2327
on the mesh  k = 0.0000 0.0000 0.5000  highest filled 5.2659  lowest empty 7.0695
at an edge   k = 0.0000 0.3333 0.5000  highest filled 5.2878  lowest empty 7.2326
at an edge   k = 0.0000 0.0000 0.5000  highest filled 5.2657  lowest empty 7.0694
```

The gap is 7.0694 − 5.2880 = 1.7814 eV.

At a target of 7.00 GPa the points were:

```
point 1
DAV:  28    -0.472073450835E+03    0.15801E-06   -0.10990E-06  2320   0.561E-03
   1 F= -.47207345E+03 E0= -.47207345E+03  d E =-.345924E-16
  in kB      52.32160    56.58060    57.38125    -2.47905     0.65852    -0.91460
  largest force 611.0 meV/Å
point 2
DAV:  14    -0.471957198613E+03    0.42652E-06   -0.11810E-05  3792   0.266E-02
   1 F= -.47195720E+03 E0= -.47195720E+03  d E =-.830813E-32
  in kB      65.87278    64.62008    66.31973    -0.30283    -0.62457    -0.32251
  largest force 237.6 meV/Å
point 3
DAV:  14    -0.471928538560E+03   -0.13035E-06   -0.74716E-06  3256   0.229E-02
   1 F= -.47192854E+03 E0= -.47192854E+03  d E =-.101235E-37
  in kB      67.43052    67.81165    68.32922     0.66443     0.06446     1.28795
  largest force 206.5 meV/Å
point 4
DAV:  14    -0.472008255852E+03    0.42230E-06   -0.52355E-06  2800   0.196E-02
   1 F= -.47200826E+03 E0= -.47200826E+03  d E =-.185231E-28
  in kB      64.71233    64.97754    65.44717    -0.00062     0.26801    -0.13298
  largest force 148.0 meV/Å
point 5
DAV:  14    -0.472007513461E+03   -0.30024E-06   -0.45509E-06  2800   0.134E-02
   1 F= -.47200751E+03 E0= -.47200751E+03  d E =-.586784E-30
  in kB      63.71513    63.93801    64.04120    -0.23752    -0.03447    -0.37699
  largest force 143.4 meV/Å
point 6
DAV:  11    -0.471987692147E+03   -0.13653E-05   -0.16842E-05  3528   0.275E-02
   1 F= -.47198769E+03 E0= -.47198769E+03  d E =-.338314E-31
  in kB      65.11851    65.03400    65.08485    -0.06494    -0.08990     0.26227
  largest force 65.8 meV/Å
point 7
DAV:  12    -0.471965391830E+03   -0.10003E-06   -0.23077E-06  2664   0.112E-02
   1 F= -.47196539E+03 E0= -.47196539E+03  d E =-.127750E-34
  in kB      65.69726    65.78101    66.06367     0.15060    -0.01719     0.01834
  largest force 59.6 meV/Å
point 8
DAV:  11    -0.471978101206E+03   -0.16505E-06   -0.85687E-06  3512   0.205E-02
   1 F= -.47197810E+03 E0= -.47197810E+03  d E =-.673782E-34
  in kB      65.33523    65.42617    65.50951     0.14494    -0.07798    -0.25711
  largest force 33.2 meV/Å
point 9
DAV:   9    -0.471983174415E+03    0.10205E-05   -0.12432E-05  4008   0.282E-02
   1 F= -.47198317E+03 E0= -.47198317E+03  d E =-.668663E-35
  in kB      65.01125    65.06740    65.24498     0.01030     0.02237    -0.00048
  largest force 13.0 meV/Å
```

The last point's cell, positions and forces are:

```
  volume of cell :      539.49
      direct lattice vectors                 reciprocal lattice vectors
     6.709674466  0.039586496 -0.048397275     0.148900615  0.039041371  0.012814081
    -1.909953236  7.239729420  0.136119915    -0.000520052  0.137234577  0.040152231
    -0.103008940 -3.229053773 11.035109367     0.000659456 -0.001521586  0.090180769

 POSITION                                       TOTAL-FORCE (eV/Angst)
 -----------------------------------------------------------------------------------
      1.69259      2.41340      1.58131         0.001983     -0.000072      0.000749
      2.97295      0.12055      1.13653        -0.000240     -0.000734      0.000218
      2.77706     -0.09822      5.22120        -0.000580     -0.000280     -0.002043
      5.23809      1.05813      5.24306         0.001793      0.000104     -0.000933
      3.46752      1.51680      3.33172        -0.001552      0.002040     -0.000717
      4.61064     -0.80743      3.43982         0.001221      0.001261      0.000152
     -0.93068      1.86742      7.81623        -0.001226      0.000069      0.005576
      4.79185     -0.57052      7.61133        -0.000249     -0.000828      0.000269
     -0.61092      3.00775      3.25886        -0.000263     -0.000828     -0.000998
     -0.63090      4.28743      1.00322         0.000418     -0.001612      0.001575
      4.30968      0.93691      9.63190        -0.001733      0.001574     -0.003883
      4.34123      2.37017      1.14890         0.000145      0.001253     -0.001343
      3.52437      3.73712      6.74150         0.002741     -0.001201      0.003064
      1.37195      2.17191      6.55795         0.002546      0.004072     -0.002329
      2.53667      5.37285      0.52098        -0.003647      0.001883     -0.001228
      4.71903     -2.83935     10.19570         0.000391     -0.002310      0.000332
      1.49721      4.33091      5.15156         0.002529     -0.007211     -0.001031
      0.42905      3.16409     10.01293         0.002116      0.000704     -0.000315
      0.31930     -0.51207      2.39516        -0.000259      0.000341      0.000938
      3.94403      4.41854      2.64857         0.000857     -0.000363     -0.000042
      0.48016     -1.87924      9.85840        -0.011901      0.000314     -0.000567
      1.73155      0.01592      8.59837        -0.000392      0.002001     -0.002301
     -1.79449      5.48971      4.89268         0.000230      0.000398     -0.002952
     -0.37458      5.00455      7.54746         0.007520     -0.001434     -0.008625
      4.19659      5.81248      3.46476         0.001237      0.001023      0.000728
      4.07317      0.43338      4.39460        -0.003390     -0.002962      0.003172
      3.03196      1.60599      1.78186        -0.000119     -0.000255     -0.000349
      5.15356      3.51087      1.99228         0.000867     -0.000603     -0.001126
      1.66864      3.44389     10.99368         0.000699     -0.000672     -0.001472
      1.59196     -0.27672      3.80803        -0.001414     -0.003441      0.000702
      0.09557      1.34209      2.72668         0.001105     -0.000178     -0.001618
      2.15051      0.94657     10.14636        -0.000022      0.000661      0.000756
      4.65304     -0.91962     10.02716         0.000637      0.002342      0.003587
      0.99997      2.56187      8.35765        -0.003140      0.000585      0.001480
      2.97932      4.17187      8.46128        -0.002278      0.001524      0.001409
      3.43964     -1.57193      6.61020        -0.007294      0.000821      0.008723
      0.15873     -0.33808     10.98063        -0.001501     -0.001254      0.000400
      4.30860      1.08364      7.90447         0.003412     -0.003470     -0.003336
      2.50122      3.01603      5.58076        -0.004791      0.008312     -0.000557
      1.95236     -1.66790      8.97756         0.012182      0.001252      0.004284
      1.33259      4.59415      2.54560        -0.001833     -0.000968      0.002172
      0.31086     -0.12403      6.56600        -0.000665     -0.000983     -0.002184
     -0.85824      3.35926      5.73954        -0.000971      0.004616      0.004077
      4.92252      3.07343     10.95143         0.004835     -0.005493     -0.004416
 -----------------------------------------------------------------------------------
    total drift:                               -0.014631     -0.006173      0.020143
```

The levels, in eV, are:

```
on the mesh  k = 0.0000 0.3333 0.5000  highest filled 5.6753  lowest empty 7.7648
on the mesh  k = 0.0000 0.0000 0.5000  highest filled 5.6494  lowest empty 7.5815
at an edge   k = 0.0000 0.3333 0.5000  highest filled 5.6754  lowest empty 7.7647
at an edge   k = 0.0000 0.0000 0.5000  highest filled 5.6495  lowest empty 7.5816
```

The gap is 7.5815 − 5.6754 = 1.9061 eV.

Together, the points are:

| pressure (GPa) | volume (Å³/atom) | energy (meV/atom) | a, b, c (Å) | space group | gap (eV) | Cu–O (Å) | Se–O (Å) | Si–O (Å) | Sr–O (Å) |
| --- | --- | --- | --- | --- | --- | --- | --- | --- | --- |
| 0.000 | 13.549 | 0.00 | 7.0539, 7.7569, 11.8311 | P1 | 1.925 | 1.9529 | 1.7252 | 1.6303 | 2.6362 |
| 1.495 | 13.208 | 1.51 | 6.9673, 7.7054, 11.7110 | P1 | 1.863 | 1.9500 | 1.7241 | 1.6281 | 2.6086 |
| 3.988 | 12.754 | 9.11 | 6.8536, 7.6290, 11.5594 | P1 | 1.781 | 1.9459 | 1.7226 | 1.6247 | 2.5730 |
| 6.995 | 12.261 | 26.00 | 6.7100, 7.4887, 11.4983 | P1 | 1.906 | 1.9535 | 1.7211 | 1.6211 | 2.5437 |

By 3.99 GPa the crystal's lengths have changed by -2.00% on average, and its mean bond lengths by -0.36% for Cu–O, -0.15% for Se–O, -0.35% for Si–O and -2.40% for Sr–O. The columns of bonds follow the same pairs of atoms at every pressure, those that at rest are within 1.2 times an atom's nearest distance and under 1 Å longer than the sum of the covalent radii, or else under 1.1 times that sum, counting only a cation's distances to anions.

The Birch–Murnaghan equation of third order is P = (3K/2)(x⁷ − x⁵)[1 + (3/4)(K′ − 4)(x² − 1)], with x = (V₀/V)^(1/3). With V₀ held at 13.549 Å³/atom, a fit to 3 points gives K = 53.6 GPa and K′ = 6.89. It returns the pressures 0.000 1.495 3.988 GPa, and misses none by more than 0.000. A single crystal under pressure has the same stress everywhere, so K should equal Reuss's bound from the elastic tensor, which is 53.2 GPa.

The parabola through the three points nearest to zero pressure gives the gap a slope of -45.4 meV/GPa. Against the logarithm of the volume the slope, which is the gap's deformation potential, is +2.51 eV.

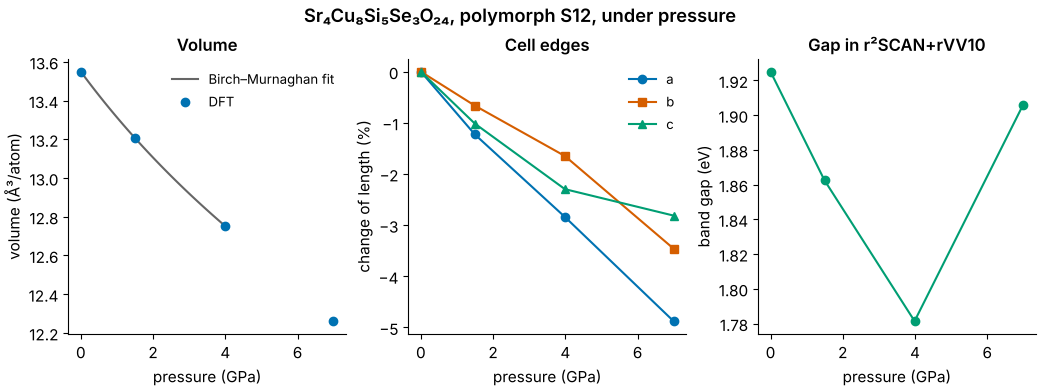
The volume of polymorph S12 against pressure (left), and the change in its cell's edges (middle) and its gap in DFT (right). That is the conventional P1 cell of these runs, whose a, b and c at rest are 7.05, 7.76 and 11.83 Å. At 6.99 GPa the volume is 9.5% smaller than at rest.

### As a strained film

The (0 0 1) planes are the lattice's most widely spaced, with the normal (0.00, 0.00, 1.00), and are the one orientation tried for a film. That plane is stretched or squeezed equally in all directions, as a substrate would hold it, with a positive misfit for a stretch, while the atoms, the thickness and the tilt of the cell's third axis relax. The cell is bulk crystal, with no surface or interface.

At a misfit of -2.0% the points were:

```
point 1
DAV:  20    -0.472627898278E+03    0.12578E-05   -0.40642E-06  3016   0.147E-02
   1 F= -.47262790E+03 E0= -.47262790E+03  d E =-.199020E-13
  in kB      62.89914    69.54165    38.45678     0.09785     4.78771    -0.08099
  largest force 1253.9 meV/Å
point 2
DAV:  14    -0.472956668484E+03   -0.12153E-06   -0.59426E-06  3344   0.204E-02
   1 F= -.47295667E+03 E0= -.47295667E+03  d E =-.799015E-29
  in kB      23.53394    28.47355     5.48330     1.15567     1.83690    -0.04336
  largest force 122.5 meV/Å
point 3
DAV:  15    -0.472992224753E+03    0.45461E-06   -0.11130E-05  4216   0.251E-02
   1 F= -.47299222E+03 E0= -.47299222E+03  d E =-.133330E-26
  in kB       7.70389    13.06740    -3.67550     0.04297     0.18088    -0.28901
  largest force 305.6 meV/Å
point 4
DAV:  14    -0.472969552986E+03    0.20611E-05   -0.15479E-05  4160   0.330E-02
   1 F= -.47296955E+03 E0= -.47296955E+03  d E =-.107411E-10
  in kB       4.73304     8.01120    -9.09821     2.82251    -0.12914    -0.27083
  largest force 194.9 meV/Å
point 5
DAV:  14    -0.473008900085E+03    0.51090E-06   -0.86058E-06  3632   0.217E-02
   1 F= -.47300890E+03 E0= -.47300890E+03  d E =-.118452E-22
  in kB      10.12155    13.32136    -4.28467     0.90156    -0.40187    -0.03668
  largest force 54.1 meV/Å
point 6
DAV:  11    -0.473010784895E+03    0.93635E-06   -0.74185E-06  3320   0.255E-02
   1 F= -.47301078E+03 E0= -.47301078E+03  d E =-.258440E-19
  in kB      10.24669    13.06130    -4.39800     1.64975     0.09147    -0.18215
  largest force 77.9 meV/Å
point 7
DAV:  10    -0.473010915804E+03    0.53254E-06   -0.18958E-05  4944   0.376E-02
   1 F= -.47301092E+03 E0= -.47301092E+03  d E =-.192351E-19
  in kB       9.69210    13.46977    -4.37956     1.65919     0.16586    -0.08485
  largest force 43.9 meV/Å
point 8
DAV:  10    -0.473010468186E+03    0.29301E-06   -0.12052E-05  3968   0.261E-02
   1 F= -.47301047E+03 E0= -.47301047E+03  d E =-.948092E-22
  in kB       9.68730    12.99465    -4.61856     1.06049    -0.10315    -0.01531
  largest force 89.6 meV/Å
point 9
DAV:  10    -0.473011913166E+03    0.10813E-05   -0.14745E-05  4248   0.281E-02
   1 F= -.47301191E+03 E0= -.47301191E+03  d E =-.153392E-19
  in kB       9.73901    13.19981    -4.47044     1.58214     0.07757    -0.07422
  largest force 13.9 meV/Å
```

The last point's cell, positions and forces are:

```
  volume of cell :      585.15
      direct lattice vectors                 reciprocal lattice vectors
     6.912808631  0.001778326 -0.004610097     0.144656759  0.039592558  0.011908252
    -2.008686529  7.331593501  0.024650533    -0.000008153  0.136258142  0.040336392
    -0.014965414 -3.414362240 11.533865884     0.000057837 -0.000275390  0.086619750

 POSITION                                       TOTAL-FORCE (eV/Angst)
 -----------------------------------------------------------------------------------
      1.91570      2.38695      1.79058         0.004924     -0.006912      0.003439
      3.23379      0.13855      1.15355         0.005754      0.000420      0.001608
      2.98740     -0.14670      5.35566        -0.000510      0.002024      0.000439
      5.46128      0.97242      5.43063        -0.001753     -0.000539      0.003169
      3.75636      1.43516      3.43527        -0.000885      0.004577     -0.010289
      4.86909     -0.91783      3.63494        -0.002095      0.000923     -0.000378
     -1.04490      1.77707      8.10500         0.010149     -0.004451     -0.000271
      4.88183     -0.69997      7.95168        -0.009862     -0.000397     -0.000014
     -0.57298      3.10351      3.30986        -0.000237      0.001189     -0.001723
     -0.57364      4.32402      0.99343        -0.001137      0.002213      0.001844
      4.55199      0.70895     10.07875        -0.000924     -0.000382      0.003048
      4.57090      2.39179      1.24321        -0.005318      0.001582      0.000043
      3.51402      3.48952      6.92931         0.002294     -0.001185      0.002858
      1.24156      2.12322      6.86027        -0.003690      0.002805      0.000916
      2.57873      5.43149      0.34603        -0.001739     -0.001221     -0.002152
      4.92382     -3.06375     10.55728        -0.000780     -0.001597      0.000143
      1.48218      4.28972      5.42064         0.005685     -0.000384     -0.009170
      0.49340      3.02583     10.43446        -0.001107      0.002570      0.002960
      0.42449     -0.46442      2.64176        -0.001002     -0.000885     -0.002173
      4.19756      4.51674      2.63975        -0.001023     -0.000218      0.002053
      0.71236     -2.05159     10.52867        -0.002647      0.005615     -0.001458
      1.70555     -0.16632      8.97043         0.012869     -0.000717     -0.005154
     -1.87464      5.51560      4.99325        -0.001274      0.000386      0.002608
     -0.97214      4.91287      7.92707         0.000465     -0.000795      0.001138
      4.39509      5.85232      3.57734        -0.002147      0.001562      0.000281
      4.30877      0.36723      4.53924        -0.000649      0.000219      0.001241
      3.27909      1.59196      1.88917         0.001168      0.001589      0.004244
      5.40543      3.54070      2.06282         0.001105      0.000715      0.001731
      1.78861      3.34002     11.34360        -0.000731     -0.000548      0.000048
      1.72849     -0.27428      4.01150        -0.001548      0.001898     -0.002099
      0.21717      1.42117      2.88914        -0.002723      0.000685      0.000080
      2.21111      0.79800     10.48633         0.001035      0.000325     -0.002877
      4.87490     -1.14466     10.46626        -0.000477      0.000524     -0.000588
      0.91969      2.50350      8.69164         0.000813      0.001760      0.003755
      3.05037      3.98148      8.69630        -0.000359      0.000035     -0.002228
      3.87057     -1.63604      6.66652        -0.003684     -0.002389     -0.002592
      0.22231     -0.48791     11.46889        -0.000024     -0.000477     -0.002243
      4.42310      0.94333      8.36101        -0.004340      0.001310      0.001615
      2.38434      2.86736      5.81287         0.005419     -0.006664     -0.001671
      1.88626     -1.87655      9.26323         0.001843     -0.003302      0.001304
      1.49223      4.61911      2.49889        -0.000626     -0.002164     -0.000591
      0.24344     -0.21179      6.85035        -0.002795     -0.000015      0.006193
     -0.98744      3.35200      5.92475         0.003818     -0.000083      0.000484
      5.14817      2.89876     11.45684        -0.001257      0.000396      0.000427
 -----------------------------------------------------------------------------------
    total drift:                               -0.005658     -0.007390     -0.010875
```

The levels, in eV, are:

```
on the mesh  k = 0.0000 0.3333 0.5000  highest filled 4.7303  lowest empty 6.8589
on the mesh  k = 0.0000 0.0000 0.5000  highest filled 4.7078  lowest empty 6.6642
at an edge   k = 0.0000 0.3333 0.5000  highest filled 4.7301  lowest empty 6.8589
at an edge   k = 0.0000 0.0000 0.5000  highest filled 4.7076  lowest empty 6.6641
```

The gap is 6.6641 − 4.7303 = 1.9338 eV.

At a misfit of +2.0% the points were:

```
point 1
DAV:  15    -0.472673675678E+03    0.19198E-05   -0.12520E-05  3648   0.259E-02
   1 F= -.47267368E+03 E0= -.47267368E+03  d E =-.891037E-13
  in kB     -59.34067   -63.94707   -39.06438    -0.32770    -4.13966    -0.23691
  largest force 1032.9 meV/Å
point 2
DAV:  13    -0.472969513704E+03   -0.93889E-06   -0.71988E-06  3448   0.186E-02
   1 F= -.47296951E+03 E0= -.47296951E+03  d E =-.353927E-17
  in kB     -25.68480   -31.35523   -10.97029    -0.62319    -1.40177    -0.18654
  largest force 74.2 meV/Å
point 3
DAV:  14    -0.473012796652E+03    0.21143E-06   -0.69212E-06  3336   0.276E-02
   1 F= -.47301280E+03 E0= -.47301280E+03  d E =-.205900E-18
  in kB     -16.75400   -22.18201    -4.77040    -0.97978     0.10971    -0.01682
  largest force 163.5 meV/Å
point 4
DAV:  11    -0.473016523174E+03    0.67790E-06   -0.86727E-06  3848   0.195E-02
   1 F= -.47301652E+03 E0= -.47301652E+03  d E =-.665980E-15
  in kB     -15.69986   -21.29698    -3.51215    -0.69488     0.11473     0.07073
  largest force 37.1 meV/Å
point 5
DAV:   9    -0.473016971871E+03    0.92245E-06   -0.12280E-05  3672   0.359E-02
   1 F= -.47301697E+03 E0= -.47301697E+03  d E =-.799076E-13
  in kB     -15.83721   -21.63350    -4.24594    -0.65820     0.01967    -0.02336
  largest force 8.2 meV/Å
```

The last point's cell, positions and forces are:

```
  volume of cell :      607.54
      direct lattice vectors                 reciprocal lattice vectors
     7.194965887  0.001849897  0.000837968     0.138974790  0.038136547  0.012627627
    -2.090694617  7.630853665 -0.036472758    -0.000038771  0.131242607  0.043160503
    -0.006859251 -3.644476742 11.082131292    -0.000010636  0.000429053  0.090376442

 POSITION                                       TOTAL-FORCE (eV/Angst)
 -----------------------------------------------------------------------------------
      2.14506      2.53606      1.94356        -0.000290      0.002468      0.000212
      3.45532      0.32017      1.11388         0.002231      0.000490      0.000154
      3.23678     -0.26422      5.08442        -0.003852     -0.001012      0.003938
      5.71523      0.90855      5.32261         0.001907     -0.000613     -0.000715
      4.11692      1.50637      3.37095         0.004565      0.006414     -0.002363
      5.19101     -0.94894      3.45787         0.003731      0.000235      0.001059
      5.93520      1.80006      8.00537         0.000781      0.003590      0.004057
      5.12470     -0.80386      7.61271         0.003062      0.000829     -0.000704
     -0.58961      3.22541      3.12337        -0.000760      0.000179      0.000143
     -0.56168      4.48492      0.82419         0.000299      0.000634      0.000132
      4.52831      0.48493      9.71755        -0.003283     -0.000443      0.000003
      4.74564      2.60317      1.16546         0.001851     -0.000822     -0.000316
      3.54699      3.31743      6.46361         0.000775      0.000951     -0.000341
      1.14008      2.12910      6.48058        -0.001373      0.000880     -0.001142
      2.57891      5.75159      0.29803         0.001002     -0.000288     -0.000127
      5.12659     -3.31073     10.07370        -0.000130     -0.000724     -0.000547
      1.51017      4.37265      5.15251        -0.002029      0.001938     -0.000103
      0.53059      3.18330      9.98362        -0.000170     -0.000024      0.000223
      0.48285     -0.39107      2.57211        -0.003883     -0.000178      0.003944
      4.52412      4.82160      2.40684         0.002066      0.002743      0.002114
      0.74070     -2.24601     10.19569        -0.005266      0.003666      0.003865
      1.71832     -0.31807      8.67214        -0.002114      0.002395     -0.002937
     -1.92858      5.73683      4.77998        -0.002505      0.001459     -0.005086
     -0.96029      5.04327      7.55316        -0.006350     -0.003184     -0.001982
      4.65708      6.14815      3.37081         0.001514     -0.002317      0.001812
      4.59281      0.31607      4.37718         0.005683     -0.004108      0.001944
      3.52109      1.75211      1.88004        -0.000754     -0.003456     -0.003145
      5.67193      3.73849      1.90757         0.000222      0.001423     -0.000001
      1.87253      3.47160     10.84802        -0.000299      0.001223      0.001146
      1.89576     -0.28656      3.82190         0.001299     -0.001638      0.000439
      0.28666      1.53387      2.73908        -0.001869      0.000971      0.001197
      2.20032      0.81370     10.06651        -0.002657      0.001595      0.002872
      5.04390     -1.37979      9.99821        -0.000273      0.001417     -0.000880
      0.91030      2.57305      8.28169         0.004461      0.000561     -0.000334
      3.12259      3.95905      8.18651        -0.003717     -0.002036     -0.003378
      4.12600     -1.86186      6.40090         0.000650     -0.002337      0.001232
      0.17357     -0.62284     10.94905         0.001370     -0.005691     -0.001784
      4.54650      0.81171      8.01523        -0.003167     -0.005129     -0.001740
      2.28730      2.84712      5.40540        -0.001078      0.000124     -0.000114
      1.94179     -2.02810      8.96318         0.006062     -0.000753     -0.000286
      1.58522      4.79753      2.39247        -0.001056     -0.001788      0.003418
      0.22388     -0.28439      6.64688         0.001612     -0.000055     -0.002966
     -1.15895      3.40375      5.64556         0.001688      0.000049     -0.001948
      5.38577      2.81323     10.77771         0.000047      0.000365     -0.000965
 -----------------------------------------------------------------------------------
    total drift:                                0.012577     -0.000459      0.010980
```

The levels, in eV, are:

```
on the mesh  k = 0.0000 0.3333 0.5000  highest filled 4.4112  lowest empty 6.5192
on the mesh  k = 0.0000 0.0000 0.5000  highest filled 4.4034  lowest empty 6.3257
at an edge   k = 0.0000 0.3333 0.5000  highest filled 4.4115  lowest empty 6.5192
at an edge   k = 0.0000 0.0000 0.5000  highest filled 4.4037  lowest empty 6.3257
```

The gap is 6.3257 − 4.4115 = 1.9142 eV.

The stress that the unstrained cell keeps does work on any strain, which would favour one sign. So the strain energy is the energy less V₀ σ₀:ε, where ε is the whole strain of the relaxed cell. Together, the points are:

| misfit (%) | energy (meV/atom) | strain energy (meV/atom) | from the elastic tensor (meV/atom) | mean tension in the plane (GPa) | strain along the normal (%) | space group | gap (eV) |
| --- | --- | --- | --- | --- | --- | --- | --- |
| -2.0 | 2.62 | 2.65 | 2.51 | -1.597 | 2.20 | P1 | 1.934 |
| 0.0 | 0.00 | 0.00 | 0.00 | 0.000 | 0.00 | P1 | 1.925 |
| 2.0 | 2.50 | 2.46 | 2.51 | 1.439 | -2.05 | P1 | 1.914 |

The elastic tensor gives this plane a biaxial modulus M of 74.3 GPa, an energy of M e² per volume, and a strain along the normal of -1.10 e. The strain energies depart from that as the response stops being linear.

A strain can split a band edge or change which band it is, so the gap's slope is given for each side, from the unstrained point and the nearest other. For each 1% by which the misfit rises it is -4 meV when squeezed and -5 meV when stretched.

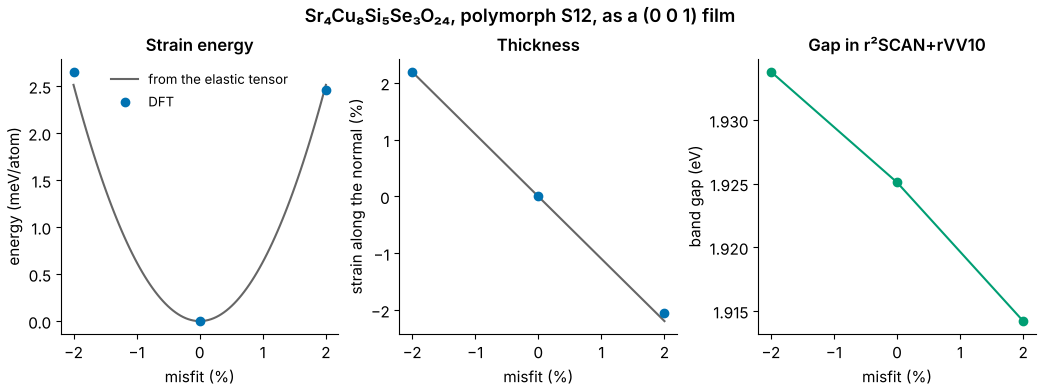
The strain energy of polymorph S12 when its (0 0 1) plane is stretched or squeezed equally in all directions (left), and its strain along the normal (middle) and its gap in DFT (right). The grey lines are what the elastic tensor predicts.

Between 3.99 and 6.99 GPa an atom of O moves by 0.50 Å, so the structure has rearranged, and any fits, slopes and changes of lengths use only the points before that.

### How far to trust it

These runs follow this polymorph alone, in its own cell and symmetry, so they would miss most transitions. These gaps are those of r²SCAN+rVV10, which are usually too small, so their changes mean more than their sizes.

## Ideal strength of Sr4Cu8Si5Se3O24, polymorph S12

The ideal strength is the highest stress that a perfect crystal bears before it gives way. A real one fails at its flaws far sooner, but the ideal strength sets the limit, and shows which bonds go first and whether shear or tension is the easier way to fail.

The settings and the unstrained structure are those of the elastic constants: VASP with plane waves up to 600 eV and r²SCAN+rVV10, in a cell of 44 atoms with a 3×3×2 k-mesh. There is no spin polarisation or spin–orbit coupling. A load is applied in steps, each to the last one's relaxed cell. One strain is imposed, and the other five and the atoms relax until those stresses match the unstrained cell's, to forces under 10 meV/Å, or 20 after eight points. A relaxation starts from a guess in the open learned potential PET-OMat, where that stays near the start. That guess could break a bond too soon, so where the stress falls by over 3% straight after its highest, the step is done again without it. A load ends once its stress has fallen by about 2% from its highest, or after twelve steps, or at a step that doesn't settle. So only the first peak is found, which may be a slip or a change of structure rather than a fracture. The first pull is across the most widely spaced planes. The shear slides the most widely spaced planes along their shortest repeat, in one sense only. The cell keeps whatever symmetry the load leaves it, so a weaker way of failing that breaks that symmetry, or needs a larger cell, would be missed. The numbers of k-points and of points in the Fourier grids stay as they were, so along a stretch the k-mesh gets finer and the grids coarser.

For each point the listings have VASP's last cycle, its energy in eV and its stress, and then the largest force. The stress is in kbar, in the order xx, yy, zz, xy, yz, zx, and is positive in compression. In the tables it is multiplied by −0.1 and resolved on the load. It is the true stress, and the strain is the engineering one. Normal stresses first have the finite basis's offset taken off, which is 0.428 GPa, with tension positive, times the unstrained volume over the cell's own. The unstrained cell keeps a stress of 0.016 0.014 0.005 0.002 0.001 -0.002 GPa, with tension positive and in the order xx, yy, zz, yz, xz, xy. Indices are the conventional cell's, and Cartesian directions refer to the frame that has x along a and y in the plane of a and b. The unstrained cell's last point was:

```
DAV:  14    -0.473127022295E+03   -0.54570E-09   -0.24444E-09  2080   0.146E-04
   1 F= -.47312702E+03 E0= -.47312702E+03  d E =-.423912E-30
  in kB      -4.43424    -4.41229    -4.33096     0.02061    -0.02353    -0.00618
```

Gaps are followed on the k-mesh alone, whose points are in the calculated cell's reciprocal vectors, so the true one may be smaller.

The levels, in eV, are:

```
on the mesh  k = 0.0000 0.3333 0.5000  highest filled 4.5680  lowest empty 6.6810
on the mesh  k = 0.0000 0.0000 0.5000  highest filled 4.5523  lowest empty 6.4931
```

The gap is 6.4931 − 4.5680 = 1.9251 eV.

### The pull across (0 0 1)

In Cartesian axes the pull is along (0.00, 0.00, 1.00). Each step adds a strain of 4% to the last cell.

Step 1:

```
point 1
DAV:  14    -0.472454171030E+03    0.15240E-05   -0.14044E-05  4472   0.259E-02
   1 F= -.47245417E+03 E0= -.47245417E+03  d E =-.346377E-27
  in kB     -36.71276   -40.56761   -90.62672    -2.10923    -3.92612    -6.69648
  largest force 1513.2 meV/Å
point 2
DAV:  12    -0.472948009339E+03   -0.11246E-05   -0.14519E-05  3488   0.319E-02
   1 F= -.47294801E+03 E0= -.47294801E+03  d E =-.970128E-13
  in kB      -5.76668    -6.93456   -27.40847     0.08476    -0.68399     1.22003
  largest force 257.4 meV/Å
point 3
DAV:  13    -0.472975557693E+03    0.20729E-06   -0.69408E-06  3384   0.226E-02
   1 F= -.47297556E+03 E0= -.47297556E+03  d E =-.915984E-15
  in kB      -5.04245    -5.38893   -25.61437     0.27428     0.18464    -0.17827
  largest force 118.3 meV/Å
point 4
DAV:  11    -0.472977047573E+03    0.53102E-06   -0.18564E-05  3952   0.379E-02
   1 F= -.47297705E+03 E0= -.47297705E+03  d E =-.562925E-13
  in kB      -3.67070    -3.42225   -23.97777     0.26134     0.50111    -0.33787
  largest force 129.6 meV/Å
point 5
DAV:  11    -0.472981766118E+03    0.51088E-07   -0.92873E-06  3400   0.285E-02
   1 F= -.47298177E+03 E0= -.47298177E+03  d E =-.184111E-11
  in kB      -4.76418    -4.01195   -23.60735    -0.26671     0.23835    -0.22053
  largest force 46.6 meV/Å
point 6
DAV:  10    -0.472982577411E+03   -0.76721E-06   -0.14462E-05  4224   0.362E-02
   1 F= -.47298258E+03 E0= -.47298258E+03  d E =-.719374E-37
  in kB      -4.37222    -4.63427   -23.61848     0.22457     0.05576     0.17601
  largest force 35.4 meV/Å
point 7
DAV:   9    -0.472983411912E+03   -0.46805E-06   -0.93150E-06  3624   0.339E-02
   1 F= -.47298341E+03 E0= -.47298341E+03  d E =-.592049E-11
  in kB      -4.49134    -4.50887   -23.82213     0.03076     0.01523    -0.04996
  largest force 26.5 meV/Å
point 8
DAV:   9    -0.472983445586E+03   -0.90939E-06   -0.94493E-06  3824   0.325E-02
   1 F= -.47298345E+03 E0= -.47298345E+03  d E =-.307204E-36
  in kB      -4.28528    -4.14881   -23.68488    -0.01189     0.07270    -0.18049
  largest force 26.7 meV/Å
point 9
DAV:   8    -0.472983664370E+03    0.18721E-05   -0.17197E-05  5064   0.267E-02
   1 F= -.47298366E+03 E0= -.47298366E+03  d E =-.723667E-36
  in kB      -4.43917    -4.34074   -23.72205     0.02953     0.03021    -0.00877
  largest force 8.3 meV/Å
```

The last point's cell, positions and forces are:

```
  volume of cell :      603.92
      direct lattice vectors                 reciprocal lattice vectors
     6.970271683  0.012440854  0.001115858     0.143394547  0.039214694  0.011816622
    -2.014099422  7.371307326 -0.021383852    -0.000248696  0.135710500  0.040437181
    -0.010815001 -3.503575439 11.758220277    -0.000014060  0.000243086  0.085119303

 POSITION                                       TOTAL-FORCE (eV/Angst)
 -----------------------------------------------------------------------------------
      1.99156      2.37431      1.84750         0.001235     -0.001644     -0.003074
      3.31931      0.14082      1.17199        -0.001385      0.003095      0.001076
      3.04689     -0.16650      5.42273        -0.000522     -0.000600     -0.002092
      5.51843      0.96026      5.50301        -0.001790     -0.001155     -0.000237
      3.82862      1.40166      3.48408        -0.000585     -0.001231     -0.004294
      4.93486     -0.95534      3.71770        -0.000394     -0.001212     -0.000042
     -1.07172      1.73396      8.24034         0.000850      0.001039     -0.000833
      4.90908     -0.72496      8.05972         0.000920      0.000387      0.000618
     -0.53475      3.12959      3.32166        -0.002058     -0.000239     -0.001833
     -0.55933      4.32477      0.97883         0.000680     -0.000055      0.002839
      4.63542      0.63082     10.24551         0.000259      0.001492      0.006787
      4.64829      2.39910      1.29312        -0.002482      0.000368      0.000488
      3.51790      3.46052      7.06897         0.000536      0.000571      0.000889
      1.22369      2.11248      7.01330        -0.000359     -0.000849      0.000921
      2.61194      5.46684      0.26043         0.006260      0.002308      0.003600
      4.94738     -3.13557     10.75469         0.001811     -0.000029     -0.002547
      1.48107      4.26747      5.54946        -0.003648      0.001194     -0.001931
      0.50991      2.98652     10.62461         0.001026     -0.001099     -0.000434
      0.44628     -0.46636      2.75805        -0.004500     -0.002635     -0.006055
      4.29073      4.56048      2.64697        -0.001209     -0.000597      0.000587
      0.69634     -2.12296     10.69859        -0.000359     -0.000253      0.002345
      1.68794     -0.22777      9.13055        -0.000972     -0.000397     -0.000119
     -1.88764      5.50797      5.04648         0.000194      0.001959     -0.004976
     -1.03761      4.91131      8.02837         0.000483     -0.001264      0.000308
      4.46760      5.87452      3.62561         0.001457     -0.000420      0.002490
      4.37001      0.34449      4.60609        -0.000749     -0.000018      0.000571
      3.36056      1.58611      1.93551         0.000308      0.000023      0.001418
      5.49109      3.56366      2.08196         0.000936      0.000314      0.002024
      1.82125      3.30207     11.51482        -0.000560     -0.000166     -0.001270
      1.76730     -0.28580      4.10069         0.001699      0.001326      0.002304
      0.24775      1.42770      2.96172         0.000754     -0.001737      0.000295
      2.20437      0.74616     10.63402         0.000212      0.000358      0.002316
      4.89686     -1.22410     10.63360         0.000381     -0.001204     -0.000312
      0.90472      2.48553      8.85639        -0.000174     -0.000618      0.000337
      3.07048      3.94382      8.84610         0.000170      0.000334      0.001686
      3.89835     -1.65776      6.77259         0.000782      0.000571      0.000653
      0.20084     -0.56351     11.64239         0.003009     -0.001060     -0.001801
      4.46446      0.89923      8.53307        -0.000490      0.000080     -0.008261
      2.37421      2.84641      5.95907         0.001703     -0.002708      0.002598
      1.84622     -1.94312      9.40739        -0.000210      0.000881      0.002037
      1.56245      4.62850      2.44865        -0.001558      0.002179      0.000116
      0.21907     -0.24131      6.96154        -0.000828      0.001061     -0.000216
     -1.01615      3.34010      6.00720         0.000690      0.001227     -0.000257
      5.21525      2.83159     11.64237        -0.001521      0.000419      0.001281
 -----------------------------------------------------------------------------------
    total drift:                                0.004145     -0.011415     -0.015879
```

The levels, in eV, are:

```
on the mesh  k = 0.0000 0.3333 0.5000  highest filled 4.3424  lowest empty 6.5779
on the mesh  k = 0.0000 0.0000 0.5000  highest filled 4.3217  lowest empty 6.3616
```

The gap is 6.3616 − 4.3424 = 2.0192 eV.

Step 2:

```
point 1
DAV:  13    -0.472026648084E+03   -0.15771E-07   -0.20714E-05  3880   0.371E-02
   1 F= -.47202665E+03 E0= -.47202665E+03  d E =-.156585E-28
  in kB     -35.47398   -38.67898  -107.65483    -2.46484    -3.38905    -6.73863
  largest force 1525.4 meV/Å
point 2
DAV:  13    -0.472529633017E+03   -0.15581E-05   -0.14314E-05  3904   0.177E-02
   1 F= -.47252963E+03 E0= -.47252963E+03  d E =-.342789E-13
  in kB      -5.59156    -8.00201   -46.74026     0.62173    -1.13206     0.86404
  largest force 217.5 meV/Å
point 3
DAV:  14    -0.472560582778E+03    0.17777E-06   -0.49530E-06  3152   0.198E-02
   1 F= -.47256058E+03 E0= -.47256058E+03  d E =-.184642E-20
  in kB      -4.69209    -4.95131   -40.59849     0.33938    -0.00183    -0.52532
  largest force 147.7 meV/Å
point 4
DAV:  11    -0.472564444696E+03    0.12470E-05   -0.16112E-05  4536   0.238E-02
   1 F= -.47256444E+03 E0= -.47256444E+03  d E =-.527691E-20
  in kB      -3.97799    -3.52066   -39.51176     0.00220     0.39049     0.07760
  largest force 53.5 meV/Å
point 5
DAV:  10    -0.472565301924E+03   -0.26616E-06   -0.12922E-05  4040   0.247E-02
   1 F= -.47256530E+03 E0= -.47256530E+03  d E =-.194393E-18
  in kB      -4.30682    -4.32829   -39.65305     0.00782    -0.00022     0.07104
  largest force 28.9 meV/Å
point 6
DAV:   8    -0.472565570271E+03    0.11997E-05   -0.91037E-06  3864   0.208E-02
   1 F= -.47256557E+03 E0= -.47256557E+03  d E =-.428751E-18
  in kB      -4.88513    -4.91178   -40.06502    -0.00036     0.02012    -0.09772
  largest force 8.8 meV/Å
point 7
DAV:   8    -0.472565533553E+03   -0.20919E-05   -0.12192E-05  3840   0.316E-02
   1 F= -.47256553E+03 E0= -.47256553E+03  d E =-.143606E-18
  in kB      -3.75663    -3.68156   -39.18860     0.04144     0.09626    -0.07731
  largest force 12.5 meV/Å
point 8
DAV:   8    -0.472565605841E+03    0.87191E-06   -0.71575E-06  3112   0.238E-02
   1 F= -.47256561E+03 E0= -.47256561E+03  d E =-.277036E-17
  in kB      -4.38126    -4.33014   -39.72933     0.02873     0.09092    -0.04343
  largest force 3.1 meV/Å
```

The last point's cell, positions and forces are:

```
  volume of cell :      615.89
      direct lattice vectors                 reciprocal lattice vectors
     6.936598040  0.021790180  0.008662352     0.144024079  0.039654041  0.011404076
    -1.994302064  7.260951935 -0.061255868    -0.000482683  0.137924254  0.039571615
    -0.002293709 -3.513490718 12.246012213    -0.000104291  0.000661862  0.081849111

 POSITION                                       TOTAL-FORCE (eV/Angst)
 -----------------------------------------------------------------------------------
      2.03083      2.29585      1.85055        -0.001833     -0.000152     -0.001095
      3.34667      0.05834      1.21151        -0.000080     -0.001510     -0.000281
      3.04459     -0.15453      5.63973        -0.001271      0.000253      0.000010
      5.50107      0.94717      5.64664         0.000777     -0.000631     -0.000708
      3.78132      1.30364      3.58195        -0.001823      0.001027     -0.002285
      4.89534     -1.01027      3.90216        -0.000898      0.000087     -0.000077
     -1.05648      1.69306      8.49780         0.001653      0.000274     -0.002289
      4.85152     -0.71457      8.39038         0.000358     -0.000653      0.000157
     -0.43454      3.12617      3.36145        -0.000567      0.000277      0.000160
     -0.55794      4.24339      0.97233         0.000413      0.000229      0.000776
      4.73885      0.63344     10.61402         0.000382      0.001399     -0.001404
      4.71034      2.27885      1.40161         0.001715     -0.000131      0.000364
      3.49374      3.44818      7.45469         0.000309      0.000070      0.000942
      1.24550      2.03046      7.38236        -0.000198     -0.000458     -0.000695
      2.66459      5.36023      0.14775         0.000846     -0.001176      0.001441
      4.90237     -3.10218     11.21467         0.000638      0.001246     -0.000721
      1.43075      4.17819      5.90799        -0.002015     -0.000197     -0.002256
      0.52862      2.85864     11.05372        -0.001071      0.000200     -0.001193
      0.46308     -0.49525      2.99041        -0.000681     -0.000474     -0.000795
      4.29849      4.46213      2.72745        -0.000792     -0.000267      0.000658
      0.66843     -2.13693     11.04281         0.000098     -0.000278      0.000650
      1.66739     -0.24438      9.46769         0.000222      0.000522     -0.001977
      5.01769      5.35398      5.22407        -0.000939      0.000633     -0.002687
     -1.09341      4.82012      8.31040         0.001171      0.001074      0.000864
      4.45643      5.72451      3.78184         0.001068     -0.000917      0.001986
      4.34394      0.31514      4.76311        -0.000492      0.000041      0.000970
      3.38587      1.49973      2.00795         0.001148     -0.000877      0.002091
      5.51694      3.49721      2.14010         0.001064     -0.000981      0.000002
      1.83899      3.18374     11.94132         0.000560     -0.000599      0.001724
      1.75284     -0.29332      4.33982         0.000640      0.000287      0.000963
      0.26491      1.38698      3.12482         0.000159      0.001248      0.000201
      2.21818      0.66306     10.99776        -0.000747      0.000220      0.000063
      4.85995     -1.20946     11.04471         0.000590     -0.000547     -0.000161
      0.89082      2.39535      9.24440        -0.001093      0.000367      0.001032
      3.05785      3.87212      9.25411        -0.001775     -0.000204      0.000104
      3.82061     -1.57693      7.07716         0.000718      0.000564      0.000650
      0.18935     -0.60870     12.04989         0.000179     -0.000055     -0.000144
      4.45567      0.90053      8.91209         0.000009      0.000135      0.001153
      2.37658      2.80395      6.33363         0.000806     -0.000234     -0.000563
      1.79533     -1.96256      9.72542        -0.000581     -0.000272      0.000595
      1.61333      4.56802      2.36655         0.000156      0.000334      0.000318
      0.17140     -0.27777      7.19903         0.000116     -0.000556     -0.000175
     -1.00774      3.26893      6.26971         0.000836     -0.000271      0.000509
      5.22135      2.75253     12.10058         0.000221      0.000956      0.001121
 -----------------------------------------------------------------------------------
    total drift:                               -0.011299      0.006037      0.002386
```

The levels, in eV, are:

```
on the mesh  k = 0.0000 0.3333 0.5000  highest filled 4.0592  lowest empty 6.3770
on the mesh  k = 0.0000 0.0000 0.5000  highest filled 4.0433  lowest empty 6.1495
```

The gap is 6.1495 − 4.0592 = 2.0903 eV.

Step 3:

```
point 1
DAV:  16    -0.471364565979E+03   -0.29088E-06   -0.44109E-06  3160   0.168E-02
   1 F= -.47136457E+03 E0= -.47136457E+03  d E =-.336224E-33
  in kB     -34.23457   -37.04935  -120.98729    -2.72917    -2.84952    -6.81050
  largest force 1524.0 meV/Å
point 2
DAV:  13    -0.471893958408E+03   -0.15272E-05   -0.16142E-05  3992   0.203E-02
   1 F= -.47189396E+03 E0= -.47189396E+03  d E =-.150096E-21
  in kB      -4.67794    -7.93036   -59.26998     0.68879    -1.12112     0.74616
  largest force 216.9 meV/Å
point 3
DAV:  15    -0.471930040975E+03    0.35151E-06   -0.68211E-06  3456   0.221E-02
   1 F= -.47193004E+03 E0= -.47193004E+03  d E =-.605199E-24
  in kB      -4.90994    -5.04213   -50.51444     0.22528    -0.14826    -0.64540
  largest force 145.5 meV/Å
point 4
DAV:  14    -0.471935677158E+03    0.55362E-06   -0.29745E-06  2712   0.147E-02
   1 F= -.47193568E+03 E0= -.47193568E+03  d E =-.830749E-25
  in kB      -3.85038    -3.15217   -49.49484     0.10033     0.58284    -0.05245
  largest force 91.2 meV/Å
point 5
DAV:  11    -0.471938780142E+03    0.62770E-07   -0.18143E-05  3944   0.329E-02
   1 F= -.47193878E+03 E0= -.47193878E+03  d E =-.447011E-16
  in kB      -3.74385    -3.88431   -49.68628     0.01971    -0.17063     0.21452
  largest force 56.4 meV/Å
point 6
DAV:  11    -0.471940704644E+03    0.57167E-06   -0.11054E-05  3808   0.227E-02
   1 F= -.47194070E+03 E0= -.47194070E+03  d E =-.470112E-20
  in kB      -4.19546    -4.32775   -49.26300     0.14242     0.10325     0.01731
  largest force 36.1 meV/Å
point 7
DAV:   9    -0.471940934241E+03    0.71200E-06   -0.92756E-06  3488   0.237E-02
   1 F= -.47194093E+03 E0= -.47194093E+03  d E =-.443329E-16
  in kB      -4.52397    -4.40618   -49.34382    -0.02959     0.14877    -0.11040
  largest force 19.2 meV/Å
point 8
DAV:   8    -0.471941054402E+03   -0.21819E-05   -0.21975E-05  4216   0.295E-02
   1 F= -.47194105E+03 E0= -.47194105E+03  d E =-.385272E-17
  in kB      -4.39071    -4.28548   -49.45363     0.03846     0.14159     0.01111
  largest force 10.3 meV/Å
point 9
DAV:   7    -0.471941017050E+03   -0.12647E-06   -0.12020E-05  3744   0.208E-02
   1 F= -.47194102E+03 E0= -.47194102E+03  d E =-.200507E-16
  in kB      -4.17901    -4.08907   -49.22153     0.05068     0.07520     0.06520
  largest force 7.2 meV/Å
```

The last point's cell, positions and forces are:

```
  volume of cell :      632.52
      direct lattice vectors                 reciprocal lattice vectors
     6.949316381  0.037055020 -0.008353846     0.143699827  0.039965614  0.011549835
    -1.981434604  7.153326765 -0.100026301    -0.000700579  0.140144209  0.038844526
    -0.041870977 -3.535810410 12.755826079     0.000088616  0.001125131  0.078707718

 POSITION                                       TOTAL-FORCE (eV/Angst)
 -----------------------------------------------------------------------------------
      2.14296      2.25149      1.83340         0.003572      0.000197     -0.003415
      3.43040      0.00780      1.21448        -0.000367      0.001671      0.002018
      3.09799     -0.12231      5.83100         0.001715     -0.000435      0.001403
      5.53115      0.93770      5.76072         0.000582      0.004182     -0.001017
      3.79906      1.19635      3.64180        -0.000689     -0.000588      0.001383
      4.89988     -1.08372      4.08336        -0.000889     -0.000458     -0.000953
     -1.12143      1.63155      8.80260        -0.003460     -0.003065      0.004351
      4.76718     -0.72883      8.70568        -0.001612      0.000138      0.000827
     -0.27998      3.14488      3.33422         0.004391      0.003320      0.004663
     -0.56803      4.19941      0.93681         0.002470      0.000900     -0.002653
      4.80572      0.59494     10.96253         0.002755      0.001437      0.004447
      4.83734      2.18146      1.48721        -0.003399     -0.004968      0.000098
      3.39851      3.41530      7.82769        -0.000190      0.000039      0.002749
      1.20332      1.92056      7.76357        -0.003879     -0.001745      0.004760
      2.74141      5.26191      0.02618        -0.000492      0.001164      0.003220
      4.86232     -3.10136     11.66175         0.000820     -0.001048      0.000190
      1.29290      4.07551      6.28750        -0.002963      0.000484     -0.003037
      0.52735      2.73593     11.48869         0.001328     -0.001211     -0.001663
      0.46617     -0.50409      3.29680         0.001258     -0.000558     -0.000317
      4.37527      4.37589      2.79998        -0.000381     -0.001831     -0.001157
      0.60438     -2.14789     11.43236         0.000130     -0.000371      0.000362
      1.62345     -0.26987      9.84211        -0.002413     -0.001557     -0.003027
      4.97741      5.16183      5.40893         0.000181     -0.000057      0.003747
     -1.22245      4.73274      8.64636        -0.001683      0.000240      0.001208
      4.48777      5.56665      3.94642        -0.000150     -0.001944      0.000273
      4.36926      0.28583      4.88542        -0.001457      0.002625     -0.002218
      3.47355      1.43898      2.05119         0.000855      0.000017     -0.000963
      5.60546      3.46361      2.15112        -0.003730      0.004618     -0.001493
      1.84229      3.06011     12.37344        -0.000423     -0.002127     -0.001090
      1.75518     -0.27756      4.60711        -0.002092     -0.001449     -0.001999
      0.26828      1.36249      3.32300         0.002182     -0.003069      0.002330
      2.21165      0.56763     11.39185         0.001121      0.001232      0.002972
      4.83026     -1.23023     11.43198        -0.000998      0.000225     -0.001762
      0.84365      2.28300      9.64591         0.002485      0.000691      0.000781
      3.00012      3.77975      9.65036         0.000966      0.000057     -0.002508
      3.71369     -1.47821      7.33328        -0.001311      0.001647      0.002846
      0.12925     -0.64189     12.48198        -0.000727      0.001063     -0.001450
      4.41643      0.87042      9.28256        -0.001265      0.001853     -0.003967
      2.29224      2.74492      6.70592         0.003059     -0.000306     -0.000070
      1.69884     -1.98842     10.08279         0.000342      0.000507     -0.000081
      1.69690      4.51097      2.29443        -0.000124      0.002383     -0.003450
      0.04828     -0.33407      7.45577         0.004138     -0.001967      0.000201
     -1.09846      3.17599      6.64067         0.000554      0.000534     -0.005123
     -1.72932      2.62421     12.48536        -0.000210     -0.002470     -0.001416
 -----------------------------------------------------------------------------------
    total drift:                                0.007740     -0.005258     -0.020409
```

The levels, in eV, are:

```
on the mesh  k = -0.3333 0.3333 0.5000  highest filled 3.8772  lowest empty 6.1270
on the mesh  k = 0.0000 0.0000 0.5000  highest filled 3.8512  lowest empty 5.8593
```

The gap is 5.8593 − 3.8772 = 1.9821 eV.

Step 4:

```
point 1
DAV:  16    -0.470566317734E+03    0.67248E-07   -0.56082E-06  3208   0.151E-02
   1 F= -.47056632E+03 E0= -.47056632E+03  d E =-.235552E-31
  in kB     -32.95236   -35.68337  -129.02876    -2.62828    -2.14270    -6.74936
  largest force 1490.1 meV/Å
point 2
DAV:  12    -0.471079530306E+03   -0.11551E-05   -0.18840E-05  3704   0.335E-02
   1 F= -.47107953E+03 E0= -.47107953E+03  d E =-.628836E-31
  in kB      -5.60893    -9.68728   -74.16987     0.48477    -1.42658     0.31174
  largest force 191.3 meV/Å
point 3
DAV:  14    -0.471150259688E+03    0.89697E-06   -0.65076E-06  3272   0.219E-02
   1 F= -.47115026E+03 E0= -.47115026E+03  d E =-.275939E-27
  in kB      -4.23159    -5.23456   -63.99593    -0.28351    -0.63013    -0.75813
  largest force 228.7 meV/Å
point 4
DAV:  14    -0.471173574892E+03    0.17525E-05   -0.10555E-05  3648   0.270E-02
   1 F= -.47117357E+03 E0= -.47117357E+03  d E =-.233158E-16
  in kB      -3.83097    -4.25483   -56.40953    -0.15091     0.70470    -0.38748
  largest force 252.7 meV/Å
point 5
DAV:  13    -0.471200807537E+03    0.97629E-06   -0.18243E-05  5656   0.282E-02
   1 F= -.47120081E+03 E0= -.47120081E+03  d E =-.126353E-21
  in kB      -4.22560    -4.02464   -52.95071    -0.72407    -0.61580    -0.36558
  largest force 350.6 meV/Å
point 6
DAV:  14    -0.471221452324E+03    0.25016E-06   -0.26210E-06  2736   0.150E-02
   1 F= -.47122145E+03 E0= -.47122145E+03  d E =-.390301E-11
  in kB      -4.40570    -3.44722   -50.67184    -0.38309    -0.89626    -0.92450
  largest force 723.1 meV/Å
point 7
DAV:  15    -0.471228664159E+03    0.24625E-07   -0.63230E-06  3152   0.120E-02
   1 F= -.47122866E+03 E0= -.47122866E+03  d E =-.158188E-11
  in kB      -5.94800    -5.41619   -52.89627     0.97927    -0.14223    -0.43284
  largest force 566.2 meV/Å
point 8
DAV:  12    -0.471251971753E+03    0.13124E-06   -0.18176E-05  5288   0.275E-02
   1 F= -.47125197E+03 E0= -.47125197E+03  d E =-.213714E-13
  in kB      -3.65444    -3.32513   -49.31882     0.31920     0.95820    -0.29755
  largest force 160.1 meV/Å
point 9
DAV:  11    -0.471254071763E+03   -0.20644E-06   -0.88547E-06  3688   0.261E-02
   1 F= -.47125407E+03 E0= -.47125407E+03  d E =-.215449E-13
  in kB      -4.07232    -4.41058   -48.87283    -0.47133    -0.38987     0.64033
  largest force 238.0 meV/Å
point 10
DAV:  10    -0.471258296984E+03    0.22017E-07   -0.21789E-05  5360   0.318E-02
   1 F= -.47125830E+03 E0= -.47125830E+03  d E =-.608922E-14
  in kB      -4.50105    -4.38773   -49.71032     0.07133     0.16901    -0.08431
  largest force 129.6 meV/Å
point 11
DAV:  10    -0.471257647966E+03    0.15499E-05   -0.13444E-05  4440   0.316E-02
   1 F= -.47125765E+03 E0= -.47125765E+03  d E =-.117754E-12
  in kB      -3.56364    -3.28239   -49.39290     0.10601     0.29073     0.16269
  largest force 131.7 meV/Å
point 12
DAV:   9    -0.471259320068E+03   -0.27425E-06   -0.76516E-06  3480   0.291E-02
   1 F= -.47125932E+03 E0= -.47125932E+03  d E =-.296887E-13
  in kB      -4.53698    -4.48497   -49.81712     0.01491     0.17939     0.03872
  largest force 16.3 meV/Å
```

The last point's cell, positions and forces are:

```
  volume of cell :      649.89
      direct lattice vectors                 reciprocal lattice vectors
     7.016655448  0.050046192 -0.039557336     0.142296218  0.040666749  0.012102671
    -1.986036984  6.997138066 -0.160733615    -0.000806096  0.143574842  0.038659789
    -0.107537324 -3.581453192 13.298569415     0.000413525  0.001856288  0.075699321

 POSITION                                       TOTAL-FORCE (eV/Angst)
 -----------------------------------------------------------------------------------
      2.31923      2.22381      1.71965        -0.003006      0.000383      0.001463
      3.52594     -0.05314      1.17440        -0.001213     -0.000428     -0.000295
      3.18309     -0.05216      5.88971        -0.000080      0.003173      0.001419
      5.60807      0.94234      5.78699         0.001276     -0.000055     -0.000984
      3.84182      1.09100      3.62208         0.002756     -0.002442      0.001297
      2.96524      5.84438      4.04357        -0.001520      0.000345      0.002019
      5.72200      1.45887      9.02843        -0.001833      0.000148      0.001984
      4.60398     -0.93382      9.11975        -0.004118      0.001957      0.001122
     -0.11932      3.11311      3.28423        -0.003942     -0.005717     -0.002368
     -0.56980      4.11500      0.90425        -0.000222      0.001122     -0.002098
      4.89829      0.49125     11.31785         0.001257      0.000046     -0.001830
      5.03303      2.04344      1.52558         0.003990      0.002264     -0.003576
      3.29322      3.29492      8.21950         0.006776      0.001278      0.003307
      1.11451      1.74445      8.15806         0.006681      0.002701     -0.009993
      2.90792      5.12207     -0.05788         0.002444     -0.001970      0.000351
      4.85854     -3.14766     12.14326         0.001072      0.000156      0.001022
      1.01636      4.08705      7.01355         0.000136     -0.007467      0.006633
      0.56859      2.45683     11.92505         0.000411     -0.000818     -0.001041
      0.43911     -0.53360      3.57287         0.001044     -0.002160      0.002438
      4.50178      4.20611      2.85799        -0.000083      0.000023     -0.000195
      0.55438     -2.23343     11.88022         0.000587      0.001179      0.000228
      1.66249     -0.38015     10.33298        -0.000861      0.007995      0.000918
      4.94440      4.92218      5.55020         0.000599     -0.003103      0.001374
      0.51037     -2.36370      9.17341        -0.001850     -0.001604      0.003051
      4.54312      5.34246      4.06148        -0.000140     -0.000528      0.001816
      4.45427      0.27891      4.90405         0.001065     -0.003230      0.002616
      3.60407      1.37573      2.01614        -0.002750     -0.002353     -0.002512
      5.75379      3.38241      2.13280         0.003000      0.000701      0.004438
      1.87743      2.82515     12.80483        -0.000230      0.000356     -0.000645
      1.75987     -0.27740      4.80217         0.000955      0.001510      0.001525
      0.25201      1.31862      3.50335        -0.001007      0.006899     -0.003040
      2.32135      0.31727     11.91945        -0.001364      0.001917     -0.001550
      4.82300     -1.29099     11.88512         0.000622     -0.000849      0.000196
      0.83886      2.05767     10.05909        -0.002927      0.000843      0.006843
      2.97748      3.62671     10.06255        -0.000567      0.000211     -0.002399
      3.64541     -0.90636      7.49713         0.002088     -0.001879     -0.004311
      0.06661     -0.73628     12.95000         0.000160     -0.000445      0.000081
      4.34068      0.70396      9.66267         0.002653     -0.000234      0.002177
      2.07348      2.77041      7.13562        -0.014705      0.004144     -0.005612
      1.56603     -2.09803     10.46414        -0.000815     -0.003589      0.000956
      1.79851      4.42730      2.20555         0.000994      0.001665      0.001050
     -0.15884     -0.42243      7.69849         0.003006     -0.001646     -0.001340
     -1.31986      3.03317      7.05409         0.000926      0.001909     -0.005793
     -1.73252      2.43806     12.89006        -0.001266     -0.002410     -0.000744
 -----------------------------------------------------------------------------------
    total drift:                                0.015255     -0.001628     -0.024343
```

The levels, in eV, are:

```
on the mesh  k = 0.3333 0.3333 0.0000  highest filled 3.4814  lowest empty 5.8799
on the mesh  k = 0.0000 0.0000 0.5000  highest filled 3.3986  lowest empty 5.6126
```

The gap is 5.6126 − 3.4814 = 2.1312 eV.

Step 5:

```
point 1
DAV:  16    -0.469822072729E+03   -0.55170E-06   -0.53113E-06  3272   0.134E-02
   1 F= -.46982207E+03 E0= -.46982207E+03  d E =-.114039E-28
  in kB     -31.34623   -33.52787  -130.76781    -2.18320     0.01025    -7.05885
  largest force 1462.6 meV/Å
point 2
DAV:  14    -0.470319917625E+03    0.30794E-06   -0.24970E-06  2720   0.165E-02
   1 F= -.47031992E+03 E0= -.47031992E+03  d E =-.582487E-31
  in kB      -5.59194   -10.07370   -79.85034     0.48813    -1.23385    -0.03035
  largest force 201.6 meV/Å
point 3
DAV:  15    -0.470387318433E+03    0.20716E-06   -0.10354E-05  4208   0.193E-02
   1 F= -.47038732E+03 E0= -.47038732E+03  d E =-.240659E-11
  in kB      -4.56921    -5.87323   -67.79210    -0.54518     0.36026    -0.56745
  largest force 211.7 meV/Å
point 4
DAV:  14    -0.470402786120E+03    0.10631E-05   -0.32097E-06  2664   0.162E-02
   1 F= -.47040279E+03 E0= -.47040279E+03  d E =-.112494E-10
  in kB      -3.40835    -3.59314   -64.82266    -0.51102     0.28345     0.47331
  largest force 63.9 meV/Å
point 5
DAV:  15    -0.470410953507E+03    0.14517E-06   -0.49743E-06  3224   0.866E-03
   1 F= -.47041095E+03 E0= -.47041095E+03  d E =-.809103E-37
  in kB      -4.22298    -4.80328   -63.94402    -0.54557     0.29868     0.32660
  largest force 182.5 meV/Å
point 6
DAV:  15    -0.470414726988E+03    0.44224E-06   -0.51937E-06  3232   0.120E-02
   1 F= -.47041473E+03 E0= -.47041473E+03  d E =-.849241E-29
  in kB      -4.70973    -4.50500   -62.72491     0.09024     0.46949     0.33428
  largest force 145.1 meV/Å
point 7
DAV:  12    -0.470418876655E+03    0.66839E-06   -0.11267E-05  3832   0.341E-02
   1 F= -.47041888E+03 E0= -.47041888E+03  d E =-.761912E-29
  in kB      -4.35998    -4.58087   -62.27561     0.19484     0.17083    -0.23615
  largest force 129.6 meV/Å
point 8
DAV:  11    -0.470421776294E+03   -0.15133E-05   -0.77838E-06  3312   0.195E-02
   1 F= -.47042178E+03 E0= -.47042178E+03  d E =-.242223E-28
  in kB      -3.90421    -4.06514   -61.74624    -0.05804     0.03045    -0.39903
  largest force 54.1 meV/Å
point 9
DAV:  11    -0.470423301508E+03    0.69585E-06   -0.98380E-06  3592   0.215E-02
   1 F= -.47042330E+03 E0= -.47042330E+03  d E =-.134446E-27
  in kB      -3.96518    -3.92085   -61.39505    -0.03010     0.39148    -0.27755
  largest force 23.8 meV/Å
point 10
DAV:  12    -0.470423210493E+03    0.67809E-06   -0.78407E-06  3192   0.251E-02
   1 F= -.47042321E+03 E0= -.47042321E+03  d E =-.307816E-28
  in kB      -4.52235    -4.53021   -60.95495    -0.18852     0.48110    -0.51102
  largest force 95.6 meV/Å
point 11
DAV:  11    -0.470423849878E+03   -0.12210E-05   -0.10298E-05  3464   0.211E-02
   1 F= -.47042385E+03 E0= -.47042385E+03  d E =-.517680E-28
  in kB      -3.66329    -3.79089   -61.07762     0.04886     0.29632    -0.13590
  largest force 36.1 meV/Å
point 12
DAV:  11    -0.470424433961E+03    0.86099E-06   -0.42635E-06  2696   0.157E-02
   1 F= -.47042443E+03 E0= -.47042443E+03  d E =-.695047E-28
  in kB      -3.87592    -3.96099   -60.94766     0.02332     0.26101    -0.23879
  largest force 16.2 meV/Å
```

The last point's cell, positions and forces are:

```
  volume of cell :      672.67
      direct lattice vectors                 reciprocal lattice vectors
     7.160557434 -0.033980215  0.038622614     0.139803597  0.043512200  0.010534512
    -2.112022354  6.851231287 -0.269952901     0.000491043  0.147641579  0.038856814
     0.091088624 -3.650681753 13.870094533    -0.000379739  0.002752376  0.072824496

 POSITION                                       TOTAL-FORCE (eV/Angst)
 -----------------------------------------------------------------------------------
      2.52712      2.12883      1.87751         0.003028     -0.004061      0.003768
      3.65488     -0.14165      1.23265        -0.000017      0.001990      0.002005
      3.33589     -0.25941      6.08993         0.014313      0.003787      0.000424
      5.69053      0.86207      5.99482         0.000515     -0.000770     -0.001799
      3.94585      0.84395      3.76631         0.003248     -0.000495      0.012285
      3.04812      5.55974      4.16067        -0.002283     -0.000247     -0.000485
      5.77445      1.37930      9.28122         0.000324      0.004074     -0.002339
      4.67806     -0.99919      9.39182         0.002180      0.002280     -0.003128
     -0.02108      3.13334      3.24839        -0.002689      0.000333      0.001399
     -0.61012      3.98588      0.83103        -0.000846     -0.000291     -0.001528
      5.22359      0.35129     11.62017         0.000522      0.002088      0.001881
      5.24765      1.83340      1.73365         0.003000      0.000769      0.006275
      3.30214      3.13976      8.62310         0.009262      0.004735      0.000364
      1.31564      1.36638      8.72328         0.001470     -0.010523      0.006337
      3.03155      5.00972     -0.12199         0.006519     -0.012122      0.001565
      5.08444     -3.19812     12.69688         0.002116     -0.001374      0.007734
      0.88557      3.73397      7.58508        -0.002818      0.005023      0.002216
      0.79426      2.12283     12.45664        -0.003472     -0.003462     -0.009901
      0.49411     -0.45224      3.87480        -0.000249      0.001007      0.002125
      4.69734      4.05168      2.95537         0.000753      0.000161     -0.001333
      0.65802     -2.37602     12.29497         0.002778      0.000488     -0.005504
      2.07476     -0.62928     10.93487        -0.003620     -0.010592     -0.000599
      4.99103      4.67314      5.71424        -0.001054      0.002227      0.002422
      0.50374     -2.15937      9.54611        -0.001977     -0.000507     -0.000935
      4.64355      5.12246      4.21559         0.002149      0.000324     -0.003203
      4.58879      0.12482      5.09810        -0.002242     -0.001972     -0.001750
      3.77656      1.23060      2.16662        -0.007732      0.006320     -0.012770
      5.94227      3.23256      2.21804        -0.002500      0.000051     -0.002019
      2.09910      2.57515     13.30967        -0.003919     -0.001038     -0.003487
      1.84485     -0.28563      5.07507        -0.012188     -0.003370     -0.007268
      0.31786      1.37161      3.66519         0.002397     -0.003933      0.005016
      2.67767      0.01101     12.54987        -0.001591      0.004302     -0.001381
      5.06326     -1.37602     12.31408         0.000230      0.007400     -0.001516
      1.09699      1.71536     10.60836        -0.002316      0.002093     -0.001478
      3.05206      3.42827     10.49474         0.000047     -0.003639      0.001204
      3.70355     -0.99474      7.77190        -0.000343     -0.002486      0.001145
      0.17170     -0.90233     13.40377         0.000965      0.003109     -0.001178
      4.47884      0.59852     10.04195        -0.001895     -0.002521     -0.004660
      2.04529      2.50015      7.63886        -0.003248      0.001013     -0.007301
      1.60652     -2.27122     10.82212         0.000673      0.008819      0.008787
      1.91798      4.31510      2.18987         0.004368      0.002198      0.001638
     -0.29656     -0.44594      7.90364        -0.002039      0.002045     -0.000859
      5.64947      2.94712      7.30324         0.001598     -0.002414      0.009464
     -1.54853      2.19567     13.30152        -0.003417     -0.000819     -0.001633
 -----------------------------------------------------------------------------------
    total drift:                                0.007128      0.006962      0.050365
```

The levels, in eV, are:

```
on the mesh  k = -0.3333 0.3333 0.0000  highest filled 3.1947  lowest empty 5.6278
on the mesh  k = 0.0000 0.0000 0.0000  highest filled 3.1554  lowest empty 5.3342
```

The gap is 5.3342 − 3.1947 = 2.1395 eV.

Step 6:

```
point 1
DAV:  16    -0.468746406770E+03   -0.16710E-05   -0.33842E-06  2856   0.128E-02
   1 F= -.46874641E+03 E0= -.46874641E+03  d E =-.436952E-32
  in kB     -28.81342   -31.70851  -140.71129    -1.51263     1.35572    -6.36234
  largest force 1381.0 meV/Å
point 2
DAV:  14    -0.469228917583E+03    0.15043E-05   -0.41496E-06  3288   0.208E-02
   1 F= -.46922892E+03 E0= -.46922892E+03  d E =-.270554E-21
  in kB      -5.54795    -9.48944   -92.60955    -0.09472    -0.92519    -0.60310
  largest force 241.5 meV/Å
point 3
DAV:  17    -0.469296498777E+03   -0.10177E-05   -0.10708E-06  2560   0.665E-03
   1 F= -.46929650E+03 E0= -.46929650E+03  d E =-.254108E-27
  in kB      -2.92274    -4.41264   -81.94580    -0.61039    -0.26370    -0.19279
  largest force 188.8 meV/Å
point 4
DAV:  15    -0.469305426066E+03    0.27719E-06   -0.18149E-05  5272   0.218E-02
   1 F= -.46930543E+03 E0= -.46930543E+03  d E =-.866762E-17
  in kB      -5.70191    -4.63327   -78.14449    -0.97214     1.56310    -0.70845
  largest force 206.7 meV/Å
point 5
DAV:  12    -0.469320817347E+03   -0.14986E-05   -0.19460E-05  4448   0.390E-02
   1 F= -.46932082E+03 E0= -.46932082E+03  d E =-.663309E-19
  in kB      -4.84417    -4.79637   -78.50944     0.20078     0.66777    -0.29940
  largest force 109.1 meV/Å
point 6
DAV:  14    -0.469320366152E+03    0.96473E-06   -0.17841E-06  2560   0.980E-03
   1 F= -.46932037E+03 E0= -.46932037E+03  d E =-.295940E-16
  in kB      -2.35470    -3.32898   -77.33820     0.18514     0.31163     0.17133
  largest force 133.6 meV/Å
point 7
DAV:  14    -0.469325719749E+03    0.44842E-07   -0.18601E-06  2560   0.113E-02
   1 F= -.46932572E+03 E0= -.46932572E+03  d E =-.110486E-17
  in kB      -3.88631    -3.94939   -77.20307    -0.02667     0.20394    -0.13274
  largest force 33.1 meV/Å
point 8
DAV:  13    -0.469327597291E+03    0.20578E-05   -0.22682E-06  2560   0.106E-02
   1 F= -.46932760E+03 E0= -.46932760E+03  d E =-.325786E-15
  in kB      -3.82095    -4.21201   -76.70018    -0.11124     0.39389    -0.23406
  largest force 43.3 meV/Å
point 9
DAV:  11    -0.469328599528E+03    0.19893E-05   -0.18230E-05  4288   0.266E-02
   1 F= -.46932860E+03 E0= -.46932860E+03  d E =-.789101E-13
  in kB      -3.74598    -4.04189   -76.06857     0.06586     0.49576    -0.02060
  largest force 48.8 meV/Å
point 10
DAV:  13    -0.469328974068E+03   -0.68773E-06   -0.82491E-06  3328   0.182E-02
   1 F= -.46932897E+03 E0= -.46932897E+03  d E =-.189332E-35
  in kB      -4.51970    -4.69289   -75.65581     0.02683     0.19206    -0.42166
  largest force 78.8 meV/Å
point 11
DAV:  10    -0.469329954895E+03    0.71968E-06   -0.12353E-05  4944   0.241E-02
   1 F= -.46932995E+03 E0= -.46932995E+03  d E =-.220961E-35
  in kB      -4.19543    -4.12335   -75.24354     0.14710     0.31509    -0.34399
  largest force 38.0 meV/Å
point 12
DAV:  12    -0.469330671874E+03    0.12326E-05   -0.12240E-05  4448   0.162E-02
   1 F= -.46933067E+03 E0= -.46933067E+03  d E =-.279900E-31
  in kB      -4.17995    -3.96308   -74.35112     0.06598     0.51882    -0.37642
  largest force 35.8 meV/Å
point 13
DAV:  13    -0.469332616558E+03    0.57429E-06   -0.19927E-06  2560   0.888E-03
   1 F= -.46933262E+03 E0= -.46933262E+03  d E =-.828348E-28
  in kB      -3.85202    -3.68212   -73.24025     0.33156     0.37216    -0.28666
  largest force 83.8 meV/Å
point 14
DAV:  13    -0.469329691965E+03    0.14079E-05   -0.82953E-06  3496   0.206E-02
   1 F= -.46932969E+03 E0= -.46932969E+03  d E =-.123101E-16
  in kB      -4.25462    -4.25669   -72.36917     0.48973     0.45969    -0.33989
  largest force 116.5 meV/Å
point 15
DAV:  14    -0.469332471755E+03   -0.18011E-05   -0.20173E-06  2624   0.880E-03
   1 F= -.46933247E+03 E0= -.46933247E+03  d E =-.737038E-28
  in kB      -3.54176    -3.62243   -72.71022    -0.21438     0.32896    -0.18645
  largest force 84.3 meV/Å
point 16
DAV:  11    -0.469333403422E+03   -0.34476E-06   -0.27579E-06  2600   0.141E-02
   1 F= -.46933340E+03 E0= -.46933340E+03  d E =-.245341E-27
  in kB      -3.89133    -3.91329   -73.29978     0.11587     0.30837    -0.28393
  largest force 19.6 meV/Å
point 17
DAV:   8    -0.469333496736E+03   -0.89867E-06   -0.15053E-05  4640   0.258E-02
   1 F= -.46933350E+03 E0= -.46933350E+03  d E =-.359767E-27
  in kB      -3.94906    -4.03863   -73.28422    -0.00973     0.38997    -0.29113
  largest force 24.2 meV/Å
point 18
DAV:   9    -0.469333724652E+03   -0.20056E-05   -0.68755E-06  3224   0.275E-02
   1 F= -.46933372E+03 E0= -.46933372E+03  d E =-.907955E-26
  in kB      -3.71027    -3.73142   -72.80179    -0.01848     0.42937    -0.29410
  largest force 16.5 meV/Å
```

The last point's cell, positions and forces are:

```
  volume of cell :      697.67
      direct lattice vectors                 reciprocal lattice vectors
     7.349306729 -0.177132683  0.108720481     0.137077674  0.047687970  0.009393120
    -2.307458804  6.708062553 -0.382492780     0.003093288  0.152370650  0.039149020
     0.303977301 -3.723761950 14.469116564    -0.000948226  0.003669610  0.070077049

 POSITION                                       TOTAL-FORCE (eV/Angst)
 -----------------------------------------------------------------------------------
      2.73323      1.99737      2.36291        -0.010512     -0.001653      0.001016
      3.73478     -0.19168      1.28402         0.001879      0.002914      0.001912
      3.53450     -0.66373      6.29322         0.009598     -0.001681      0.006545
      5.77985      0.66106      6.27391        -0.000386     -0.000348     -0.001926
      4.16536      0.34106      3.90947         0.003443     -0.003462      0.006849
      3.20192      5.13150      4.39393         0.000579      0.002579      0.002506
      5.88903      1.21046      9.56670        -0.000355     -0.001728     -0.001187
      4.82114     -1.15429      9.68261        -0.001140     -0.000984      0.001253
      0.12482      3.15845      3.00175         0.002143     -0.000042      0.003864
     -0.89859      3.87309      0.64348        -0.000078     -0.001710      0.001485
      5.43384      0.17480     11.92919        -0.002155      0.001579     -0.001591
      5.42399      1.61578      1.99812        -0.000510     -0.000823      0.001287
      3.32527      2.88869      9.08193        -0.000028      0.001893     -0.001975
      1.39002      1.06131      9.28733        -0.000581      0.000202     -0.000816
      3.26440      1.15022     14.23272         0.002436     -0.001041      0.000300
      5.28957     -3.26708     13.28960         0.000500     -0.000331      0.001678
      0.86706      3.35396      8.00534        -0.002355      0.002543     -0.001642
      0.87478      1.85962     12.99006        -0.001026      0.000372      0.000487
      0.54652     -0.24800      4.33894        -0.005891      0.009443     -0.006151
      5.00617      3.95221      3.07958        -0.001510     -0.001375     -0.001499
      0.70754     -2.47022     12.70142        -0.001838     -0.000885      0.000838
      2.41185     -0.92897     11.41317        -0.003312     -0.003286     -0.004011
      5.19280      4.37024      5.91868        -0.000331     -0.000617      0.000265
      0.60990     -2.09381      9.92797         0.002607      0.000191      0.000667
      4.83387      4.88521      4.43663        -0.004321     -0.003419     -0.001196
      4.79372     -0.19333      5.34985        -0.001572     -0.000289     -0.003028
      3.95409      1.02258      2.41239         0.013544     -0.008998     -0.002846
     -1.21928      3.25028      2.12615        -0.003150     -0.002132     -0.003242
      2.18274      2.34306     13.83556        -0.000483      0.001034     -0.000694
      1.98762     -0.30292      5.43545         0.001618      0.001848     -0.002167
      0.45735      1.46915      3.69222         0.001938     -0.000005     -0.001101
      2.85474     -0.18596     13.01996        -0.001025      0.000898     -0.000608
      5.23766     -1.49033     12.75048        -0.000252      0.001472      0.000971
      1.19547      1.44245     11.15445         0.001741     -0.002529     -0.003894
      3.09186      3.15356     10.96541        -0.000097      0.000852      0.001563
      3.86766     -1.19098      8.05185        -0.001469     -0.001433     -0.001314
      0.15846     -1.03117     13.82073         0.000642     -0.001998      0.000459
      4.63074      0.41995     10.37501        -0.000451      0.001518     -0.000032
      2.07292      2.17095      8.14665         0.003001      0.000088      0.001445
      1.65358     -2.44333     11.21295         0.000039      0.003317     -0.000193
      2.17655      4.21766      2.23709        -0.001229      0.006393     -0.000564
     -0.33736     -0.51834      8.22143         0.000458      0.001084      0.001627
      5.79354      2.69979      7.56497         0.000507     -0.000710      0.003252
     -1.52479      1.98388     13.67790        -0.000616      0.001258      0.001405
 -----------------------------------------------------------------------------------
    total drift:                                0.001300      0.005722     -0.002435
```

The levels, in eV, are:

```
on the mesh  k = 0.3333 0.0000 0.0000  highest filled 3.0766  lowest empty 5.0264
on the mesh  k = 0.0000 0.0000 0.0000  highest filled 3.0366  lowest empty 4.9604
```

The gap is 4.9604 − 3.0766 = 1.8838 eV.

Step 7:

```
point 1
DAV:  15    -0.467395736039E+03    0.16794E-05   -0.76413E-06  3552   0.176E-02
   1 F= -.46739574E+03 E0= -.46739574E+03  d E =-.167724E-27
  in kB     -26.25474   -30.51381  -150.62254    -0.55443     1.86390    -5.31609
  largest force 1316.6 meV/Å
point 2
DAV:  16    -0.467831657994E+03    0.16033E-05   -0.16947E-06  2632   0.869E-03
   1 F= -.46783166E+03 E0= -.46783166E+03  d E =-.438304E-36
  in kB      -6.67148   -10.68456  -111.94731     0.17259    -0.28389    -0.70512
  largest force 142.3 meV/Å
point 3
DAV:  16    -0.467936686460E+03   -0.98148E-06   -0.44177E-06  2928   0.131E-02
   1 F= -.46793669E+03 E0= -.46793669E+03  d E =-.776493E-38
  in kB      -4.84985    -4.84092   -95.46281    -0.55201     0.56492    -0.83409
  largest force 189.2 meV/Å
point 4
DAV:  15    -0.467976423942E+03    0.16529E-05   -0.17718E-05  4880   0.317E-02
   1 F= -.46797642E+03 E0= -.46797642E+03  d E =-.456739E-24
  in kB      -5.18296    -4.75012   -87.94900     0.30860     1.18861    -0.65204
  largest force 283.7 meV/Å
point 5
DAV:  17    -0.467996045215E+03   -0.14412E-05   -0.27679E-06  2608   0.111E-02
   1 F= -.46799605E+03 E0= -.46799605E+03  d E =-.743194E-31
  in kB      -5.61461    -5.55557   -83.62079     0.49384     1.03073    -0.72427
  largest force 327.2 meV/Å
point 6
DAV:  15    -0.468001773177E+03    0.16399E-06   -0.55862E-06  3120   0.142E-02
   1 F= -.46800177E+03 E0= -.46800177E+03  d E =-.106465E-24
  in kB      -4.06437    -4.25759   -83.92459    -0.37009    -0.51249     0.38740
  largest force 453.0 meV/Å
point 7
DAV:  15    -0.468029831162E+03    0.97496E-06   -0.32260E-06  2992   0.935E-03
   1 F= -.46802983E+03 E0= -.46802983E+03  d E =-.198457E-18
  in kB      -5.47013    -6.13545   -83.55470     0.41959     0.21740     0.00786
  largest force 242.0 meV/Å
point 8
DAV:  13    -0.468047557571E+03    0.16041E-05   -0.14589E-05  3864   0.308E-02
   1 F= -.46804756E+03 E0= -.46804756E+03  d E =-.122755E-23
  in kB      -8.04441    -6.80177   -81.31596    -1.47980    -0.18232    -1.23010
  largest force 505.7 meV/Å
point 9
DAV:  16    -0.468061275650E+03   -0.12233E-05   -0.14352E-06  2560   0.856E-03
   1 F= -.46806128E+03 E0= -.46806128E+03  d E =-.151388E-28
  in kB      -1.20830     0.58805   -74.22701    -0.21213    -0.72385     1.48328
  largest force 520.4 meV/Å
point 10
DAV:  18    -0.468154101417E+03    0.13679E-05   -0.64165E-07  2560   0.459E-03
   1 F= -.46815410E+03 E0= -.46815410E+03  d E =-.864008E-12
  in kB      -2.99771    -1.48865   -72.21564     0.63828    -0.01146     2.33763
  largest force 473.0 meV/Å
point 11
DAV:  14    -0.468256268815E+03    0.21055E-05   -0.15253E-05  3920   0.256E-02
   1 F= -.46825627E+03 E0= -.46825627E+03  d E =-.705855E-15
  in kB      -6.02246    -6.24732   -70.90395    -1.23243    -0.58509     1.36499
  largest force 423.5 meV/Å
point 12
DAV:  14    -0.468354240467E+03   -0.55776E-06   -0.26145E-06  2720   0.148E-02
   1 F= -.46835424E+03 E0= -.46835424E+03  d E =-.236135E-20
  in kB      -7.19638    -7.72823   -68.46280    -1.43482    -0.17686     0.37095
  largest force 459.5 meV/Å
point 13
DAV:  15    -0.468465904376E+03   -0.30659E-06   -0.36050E-06  2824   0.117E-02
   1 F= -.46846590E+03 E0= -.46846590E+03  d E =-.193535E-37
  in kB      -8.08811    -9.03097   -66.66080    -1.58976     0.65772    -1.79619
  largest force 244.8 meV/Å
point 14
DAV:  13    -0.468571130908E+03   -0.12107E-07   -0.14296E-05  4520   0.277E-02
   1 F= -.46857113E+03 E0= -.46857113E+03  d E =-.173668E-30
  in kB      -6.56774    -5.43958   -61.50281    -1.16520    -0.04317    -1.48021
  largest force 277.8 meV/Å
point 15
DAV:  16    -0.468649791996E+03    0.16706E-05   -0.23482E-06  2568   0.115E-02
   1 F= -.46864979E+03 E0= -.46864979E+03  d E =-.150121E-18
  in kB      -7.47633    -7.65561   -61.68712    -0.75782    -1.23528    -1.46832
  largest force 402.0 meV/Å
point 16
DAV:  14    -0.468554413203E+03   -0.36084E-06   -0.48942E-06  3128   0.192E-02
   1 F= -.46855441E+03 E0= -.46855441E+03  d E =-.119288E-28
  in kB       9.22183     6.76080   -54.09262     0.50730    -0.82403     3.32919
  largest force 1597.7 meV/Å
point 17
DAV:  15    -0.468688458833E+03   -0.29497E-06   -0.75534E-06  3416   0.200E-02
   1 F= -.46868846E+03 E0= -.46868846E+03  d E =-.132184E-21
  in kB      -5.59644    -4.39237   -60.75424    -0.65209    -1.40390    -0.95039
  largest force 298.4 meV/Å
point 18
DAV:  12    -0.468727553804E+03    0.31769E-06   -0.21981E-05  5344   0.341E-02
   1 F= -.46872755E+03 E0= -.46872755E+03  d E =-.556684E-23
  in kB      -4.89066    -5.34715   -60.91914    -0.47146    -1.17744    -0.96793
  largest force 201.1 meV/Å
```

The last point's cell, positions and forces are:

```
  volume of cell :      696.35
      direct lattice vectors                 reciprocal lattice vectors
     7.442746526 -0.543680348  0.228834265     0.138363500  0.057470100  0.006296732
    -2.683009190  6.500447727 -0.373342811     0.010600983  0.160279179  0.036009511
     0.738296539 -3.423021451 15.018598910    -0.001844680  0.003108676  0.067383315

 POSITION                                       TOTAL-FORCE (eV/Angst)
 -----------------------------------------------------------------------------------
      2.66562      1.64030      2.67707        -0.092841      0.045039      0.005629
      3.73501     -0.27558      1.17166        -0.015697     -0.049023     -0.052385
      3.64241     -1.31312      6.36643        -0.036674     -0.002251     -0.034598
      5.25702      0.74690      5.74206        -0.054719     -0.078472      0.074249
      3.88772     -0.52744      3.77189        -0.063714     -0.188584     -0.028439
      3.07130      4.69968      4.52944         0.081910     -0.043535      0.025058
      6.10911      1.11010      9.38983         0.089860      0.029569     -0.051174
      4.84114     -1.07582      9.87757         0.018414     -0.070691     -0.014464
      0.12376      3.03748      3.04314         0.017533      0.020127      0.011932
     -1.31131      3.81970      0.93656        -0.003782      0.030313     -0.041513
      5.94280      0.25850     11.94167         0.007297      0.004667     -0.010237
      5.34549      1.23230      2.56860         0.076179      0.058064      0.002508
      3.32757      2.87706      9.64071         0.001769      0.015709     -0.041685
      1.53981      0.90167      9.84727         0.004348      0.003017     -0.044278
      3.55547      1.29040     14.74451         0.045199     -0.049812     -0.018549
      5.66274     -2.95928     13.76665         0.002997      0.017355      0.006236
      1.14121      2.95651      8.08542         0.143434     -0.107578      0.034364
      1.10174      1.68535     13.52734        -0.000318      0.019366      0.002586
      0.55358      0.08393      5.15376        -0.016378      0.058634     -0.001073
      5.20006      3.66515      3.68239         0.001157      0.026524      0.026980
      1.22052     -2.16110     13.86933         0.037294      0.004106     -0.026086
      3.03512     -1.21484     12.13811        -0.057365     -0.095599     -0.028629
      4.87859      3.94297      6.46987        -0.017616      0.007441     -0.020523
      0.50829     -1.57869     11.32448         0.125466      0.001283      0.116803
      4.64782      4.52669      4.98006        -0.030323      0.025894     -0.004212
      4.65786     -0.61062      5.25154         0.017896      0.056328      0.085013
      3.84218      0.61261      2.56822        -0.062708      0.004074     -0.051226
     -1.36289      3.22997      2.46485        -0.005881      0.036869      0.007896
      2.35257      2.36386     14.33478        -0.044253      0.003573      0.025128
      2.11735     -0.37346      5.98952        -0.020504      0.015562      0.047358
      0.53146      1.51251      3.99057         0.016778     -0.080821      0.043856
      3.32351     -0.05443     13.50541         0.003172      0.009089     -0.031890
      5.63727     -1.27035     12.98193         0.026680      0.046969     -0.015680
      1.33269      1.29585     11.68892         0.000052     -0.030640     -0.022922
      3.11618      3.04928     11.51584         0.010341     -0.012870     -0.034964
      4.13125     -1.26023      8.17077        -0.012381     -0.025051     -0.034796
      0.26605     -0.81357     14.75547        -0.029133      0.019498      0.003418
      4.96031      0.54470     10.48134        -0.102969      0.057875      0.126396
      2.31883      1.88500      8.64176        -0.045263      0.093150      0.021829
      1.74203     -2.32185     12.19798        -0.073865      0.164849     -0.051433
      2.20361      3.86304      2.20136        -0.027253      0.043065      0.043110
      7.25525     -1.43767      9.29193         0.037854     -0.053627     -0.003300
     -0.90314      2.72960      6.71159         0.017892     -0.027173     -0.078453
     -1.26553      1.95489     14.23595         0.030113     -0.002283      0.032158
 -----------------------------------------------------------------------------------
    total drift:                               -0.006603      0.002752     -0.174795
```

The levels, in eV, are:

```
on the mesh  k = 0.3333 0.3333 0.0000  highest filled 3.0238  lowest empty 5.1259
on the mesh  k = 0.3333 0.0000 0.0000  highest filled 3.0188  lowest empty 4.9358
```

The gap is 4.9358 − 3.0238 = 1.9120 eV.

The table follows the longest of each kind of bond that the unstrained crystal has, which are the contacts within 1.2 times an atom's nearest distance and under 1 Å longer than the sum of the covalent radii, or else under 1.1 times that sum, counting only a cation's distances to anions. Together, the steps are:

| strain (%) | stress (GPa) | energy (meV/atom) | volume (Å³/atom) | space group | gap on the mesh (eV) | longest Cu–O (Å) | longest Se–O (Å) | longest Si–O (Å) | longest Sr–O (Å) |
| --- | --- | --- | --- | --- | --- | --- | --- | --- | --- |
| 0.00 | 0.005 | 0.00 | 13.549 | P1 | 1.925 | 2.305 | 1.758 | 1.671 | 2.856 |
| 4.00 | 1.950 | 3.26 | 13.725 | P1 | 2.019 | 2.435 | 1.749 | 1.673 | 3.123 |
| 8.16 | 3.559 | 12.76 | 13.997 | P1 | 2.090 | 2.607 | 1.746 | 1.674 | 3.568 |
| 12.49 | 4.519 | 26.95 | 14.375 | P1 | 1.982 | 2.814 | 1.746 | 1.673 | 4.037 |
| 17.01 | 4.589 | 42.45 | 14.770 | P1 | 2.131 | 2.951 | 1.759 | 1.669 | 4.883 |
| 21.71 | 5.716 | 61.42 | 15.288 | P1 | 2.139 | 3.331 | 1.763 | 1.667 | 5.524 |
| 26.63 | 6.915 | 86.21 | 15.856 | P1 | 1.884 | 3.799 | 1.767 | 1.672 | 5.978 |
| 31.68 | 5.726 | 99.99 | 15.826 | P1 | 1.912 | 4.718 | 1.783 | 1.670 | 6.048 |

At step 7 the atoms were still moving when the relaxation stopped, with a force of 201 meV/Å, so that row is no relaxed state. In the relaxed steps the other five stresses stay within 0.046 GPa of the unstrained cell's. The first step's rise in stress over its strain is 48.6 GPa, where the elastic tensor, calculated separately, gives 48.7 for a very small one. The work of a step is the mean of stress times volume at its two ends, times its logarithmic strain, summed over the components. Up to step 6 that comes to 86.0 meV per atom, against a rise in energy of 86.2.

The stress was at its highest in the last relaxed step, and the next step did not settle, so that stress, 6.91 GPa at a strain of 26.6%, is only a lower bound on this path's strength.

### The shear on (0 0 −1) along [1 0 0]

In Cartesian axes the plane's normal is (0.00, 0.00, -1.00), and the side that it faces slides along (1.00, 0.00, 0.00). Each step adds a strain of 5.3% to the last cell.

Step 1:

```
point 1
DAV:  15    -0.472646404230E+03   -0.42677E-06   -0.67213E-06  3576   0.159E-02
   1 F= -.47264640E+03 E0= -.47264640E+03  d E =-.176780E-13
  in kB      -1.82545    -4.62343    10.23014    -0.69048     2.85231    48.52556
  largest force 1666.5 meV/Å
point 2
DAV:  14    -0.472996804977E+03    0.13251E-05   -0.15003E-05  3728   0.305E-02
   1 F= -.47299680E+03 E0= -.47299680E+03  d E =-.146847E-31
  in kB      -2.61028    -3.86437    -2.78827     1.27790    -0.09071    12.06859
  largest force 191.0 meV/Å
point 3
DAV:  13    -0.472992446453E+03    0.29982E-06   -0.41937E-06  3136   0.185E-02
   1 F= -.47299245E+03 E0= -.47299245E+03  d E =-.212641E-26
  in kB      -4.25016    -4.06747    -3.13369    -0.20870     0.25015    11.58115
  largest force 249.4 meV/Å
point 4
DAV:  13    -0.473005242543E+03    0.18669E-06   -0.32093E-06  2736   0.125E-02
   1 F= -.47300524E+03 E0= -.47300524E+03  d E =-.156138E-27
  in kB      -4.76214    -4.53810    -4.63579    -0.21194     0.14675    12.48480
  largest force 58.9 meV/Å
point 5
DAV:  11    -0.473005096554E+03   -0.23299E-06   -0.67820E-06  3264   0.217E-02
   1 F= -.47300510E+03 E0= -.47300510E+03  d E =-.133053E-28
  in kB      -4.67667    -4.65290    -4.68148    -0.07921    -0.01304    12.11322
  largest force 37.0 meV/Å
point 6
DAV:  10    -0.473006194475E+03   -0.21425E-06   -0.21377E-05  4712   0.312E-02
   1 F= -.47300619E+03 E0= -.47300619E+03  d E =-.185486E-28
  in kB      -4.28368    -4.34146    -4.07041     0.11682     0.01835    11.96735
  largest force 16.4 meV/Å
point 7
DAV:   8    -0.473006373693E+03    0.14888E-05   -0.12523E-05  4496   0.250E-02
   1 F= -.47300637E+03 E0= -.47300637E+03  d E =-.280434E-27
  in kB      -4.42856    -4.48851    -4.48800     0.03314    -0.04791    12.02044
  largest force 18.7 meV/Å
point 8
DAV:   9    -0.473006118221E+03   -0.24581E-06   -0.41276E-06  3032   0.238E-02
   1 F= -.47300612E+03 E0= -.47300612E+03  d E =-.112599E-27
  in kB      -4.79900    -4.67893    -4.72145    -0.03107    -0.01277    12.05120
  largest force 17.0 meV/Å
point 9
DAV:   7    -0.473006287228E+03    0.14970E-06   -0.13144E-05  3784   0.186E-02
   1 F= -.47300629E+03 E0= -.47300629E+03  d E =-.911712E-28
  in kB      -4.47847    -4.38140    -4.32139    -0.00405     0.01837    12.03749
  largest force 9.0 meV/Å
point 10
DAV:  11    -0.473000602562E+03    0.18433E-06   -0.14842E-05  3864   0.306E-02
   1 F= -.47300060E+03 E0= -.47300060E+03  d E =-.738868E-30
  in kB      -2.90477    -3.20503    -2.27573     0.28107     0.15234    11.78712
  largest force 139.0 meV/Å
point 11
DAV:  11    -0.473006318756E+03    0.16086E-05   -0.15339E-05  4560   0.346E-02
   1 F= -.47300632E+03 E0= -.47300632E+03  d E =-.484549E-27
  in kB      -4.32808    -4.34713    -4.21991     0.06304     0.00683    12.01331
  largest force 11.5 meV/Å
```

The last point's cell, positions and forces are:

```
  volume of cell :      596.08
      direct lattice vectors                 reciprocal lattice vectors
     7.039911399  0.023328420 -0.002352127     0.141926624  0.038383558  0.019677022
    -2.022801487  7.470612745  0.017314069    -0.000429083  0.133646026  0.041258093
    -0.623570011 -3.495433713 11.316161818     0.000030157 -0.000196504  0.088310149

 POSITION                                       TOTAL-FORCE (eV/Angst)
 -----------------------------------------------------------------------------------
      1.87134      2.47880      1.75204        -0.000446      0.001376     -0.000137
      3.24776      0.25422      1.08803        -0.000621      0.000317     -0.001406
      2.90685     -0.18635      5.19856        -0.007372     -0.002690      0.005659
      5.35342      0.98926      5.34372         0.001216      0.001916      0.002644
      3.70860      1.50711      3.37439         0.002665     -0.000487      0.002622
      4.82867     -0.90069      3.51795         0.000903     -0.000082      0.000222
     -1.53871      1.77606      8.03373         0.000097     -0.000541     -0.001008
      4.60737     -0.72131      7.79983        -0.002705     -0.001142      0.000017
     -0.72734      3.13097      3.24943        -0.000374      0.001826      0.002834
     -0.64969      4.39922      0.96510         0.003256      0.001497     -0.002019
      4.03894      0.67506      9.88269        -0.003001     -0.001154      0.000031
      4.52894      2.53273      1.19108         0.001517      0.000944     -0.002351
      3.19683      3.45177      6.78001         0.000654      0.001499      0.003418
      0.87403      2.12586      6.71068        -0.000951     -0.002506      0.001093
      2.58411      5.60497      0.39035        -0.000976      0.001454     -0.001086
      4.43604     -3.13842     10.35894         0.001218     -0.000875     -0.000550
      1.20210      4.32737      5.30552        -0.000627      0.000937     -0.000303
     -0.04440      3.12492     10.19620        -0.003021      0.000026     -0.000170
      0.27275     -0.43523      2.57273         0.003864      0.001826     -0.004321
      4.21653      4.65967      2.57354        -0.002092     -0.002634     -0.000926
      0.11398     -2.09654     10.33745        -0.007577     -0.003273      0.005926
      1.25661     -0.20360      8.88050        -0.001948      0.001644     -0.000132
     -2.08147      5.66048      4.91306         0.002882      0.000961      0.006476
     -1.27441      4.98979      7.79075        -0.003774     -0.001427     -0.004315
      4.35241      6.02051      3.48145        -0.003867      0.000679     -0.000465
      4.23050      0.37386      4.42399         0.005528      0.000315     -0.007436
      3.24935      1.70224      1.82920         0.000693     -0.001350     -0.001845
      5.40561      3.65445      2.00721        -0.000229     -0.001028     -0.000307
      1.24143      3.44371     11.12681         0.001760     -0.000617      0.000259
      1.60651     -0.28126      3.90926         0.001311     -0.000682     -0.004698
      0.04927      1.44820      2.83347         0.000204     -0.000123      0.000118
      1.66861      0.84930     10.34827        -0.001597     -0.000766      0.000337
      4.40394     -1.20188     10.26068        -0.000146      0.000083     -0.001578
      0.48069      2.54651      8.50641        -0.002022      0.000323      0.001392
      2.61744      4.03001      8.50023        -0.000050      0.000074     -0.000417
      3.63932     -1.73571      6.53545         0.001245      0.001810      0.000537
     -0.39837     -0.52013     11.27785        -0.000806      0.001669      0.000963
      4.06636      0.90980      8.16556         0.002154      0.000170      0.002415
      2.04001      2.85852      5.67183         0.000714     -0.001324     -0.003759
      1.42429     -1.90979      9.21608         0.011508      0.000496      0.000504
      1.41454      4.69662      2.48090        -0.001122      0.000573      0.000892
     -0.12948     -0.24153      6.78604         0.001165      0.000754      0.000643
     -1.35760      3.39551      5.82036        -0.000084     -0.000774     -0.000296
      4.67618      2.94076     11.14919         0.000856      0.000306      0.000525
 -----------------------------------------------------------------------------------
    total drift:                               -0.007246     -0.011213     -0.014380
```

The levels, in eV, are:

```
on the mesh  k = 0.0000 0.3333 0.5000  highest filled 4.6080  lowest empty 6.7178
on the mesh  k = 0.0000 0.0000 0.5000  highest filled 4.5906  lowest empty 6.5398
```

The gap is 6.5398 − 4.6080 = 1.9318 eV.

Step 2:

```
point 1
DAV:  21    -0.472545640737E+03    0.72447E-07   -0.17813E-06  2560   0.866E-03
   1 F= -.47254564E+03 E0= -.47254564E+03  d E =-.240074E-28
  in kB      -5.48090    -4.28118    -4.47486    -0.26689    -0.04665    19.14238
  largest force 304.6 meV/Å
point 2
DAV:  13    -0.472610210686E+03   -0.55444E-06   -0.10360E-05  3728   0.202E-02
   1 F= -.47261021E+03 E0= -.47261021E+03  d E =-.110383E-21
  in kB      -4.86215    -3.67139    -4.45109    -0.01252    -0.60003    20.94802
  largest force 209.2 meV/Å
point 3
DAV:  14    -0.472643637773E+03    0.60215E-06   -0.95458E-06  3456   0.232E-02
   1 F= -.47264364E+03 E0= -.47264364E+03  d E =-.529362E-16
  in kB      -5.74239    -5.21258    -6.51852     0.14524    -0.61061    21.80438
  largest force 354.4 meV/Å
point 4
DAV:  14    -0.472655318608E+03    0.10056E-05   -0.65128E-06  3184   0.195E-02
   1 F= -.47265532E+03 E0= -.47265532E+03  d E =-.504142E-15
  in kB      -4.78448    -5.69400    -5.77644     0.59683    -0.25725    22.63078
  largest force 139.3 meV/Å
point 5
DAV:  12    -0.472654336876E+03    0.11002E-05   -0.83815E-06  3368   0.316E-02
   1 F= -.47265434E+03 E0= -.47265434E+03  d E =-.646225E-14
  in kB      -4.12045    -4.53822    -5.15690    -0.21377    -0.37598    22.91026
  largest force 244.4 meV/Å
point 6
DAV:  11    -0.472659505089E+03   -0.16532E-05   -0.19193E-05  4080   0.319E-02
   1 F= -.47265951E+03 E0= -.47265951E+03  d E =-.122922E-13
  in kB      -3.91631    -4.39939    -4.09607     0.22950    -0.05393    22.61005
  largest force 75.0 meV/Å
point 7
DAV:  10    -0.472660129947E+03    0.12286E-05   -0.15733E-05  4432   0.344E-02
   1 F= -.47266013E+03 E0= -.47266013E+03  d E =-.155508E-14
  in kB      -4.00655    -3.87718    -4.03346    -0.01574    -0.02172    22.73324
  largest force 58.2 meV/Å
point 8
DAV:   9    -0.472660696819E+03    0.20066E-06   -0.52361E-06  3152   0.270E-02
   1 F= -.47266070E+03 E0= -.47266070E+03  d E =-.217223E-13
  in kB      -4.38090    -4.52779    -4.50026    -0.02936    -0.05068    22.68661
  largest force 29.3 meV/Å
point 9
DAV:   7    -0.472660911085E+03    0.29989E-06   -0.21151E-05  4472   0.266E-02
   1 F= -.47266091E+03 E0= -.47266091E+03  d E =-.360412E-13
  in kB      -4.39675    -4.57706    -4.48913     0.05120    -0.03911    22.75719
  largest force 21.6 meV/Å
point 10
DAV:   9    -0.472660013077E+03   -0.21043E-05   -0.14227E-05  3752   0.421E-02
   1 F= -.47266001E+03 E0= -.47266001E+03  d E =-.125420E-13
  in kB      -4.43437    -4.56710    -4.29303     0.12296     0.04096    22.78095
  largest force 71.3 meV/Å
point 11
DAV:   9    -0.472661039610E+03    0.10577E-05   -0.11925E-05  3624   0.361E-02
   1 F= -.47266104E+03 E0= -.47266104E+03  d E =-.308406E-13
  in kB      -4.27502    -4.29984    -4.23302     0.02156     0.00950    22.68166
  largest force 20.6 meV/Å
point 12
DAV:   8    -0.472661031249E+03    0.76940E-06   -0.12507E-05  4208   0.254E-02
   1 F= -.47266103E+03 E0= -.47266103E+03  d E =-.451558E-13
  in kB      -4.43634    -4.39470    -4.26633    -0.00875     0.01507    22.58629
  largest force 15.9 meV/Å
```

The last point's cell, positions and forces are:

```
  volume of cell :      598.00
      direct lattice vectors                 reciprocal lattice vectors
     7.027295352  0.045732916 -0.002352987     0.142064552  0.037918932  0.027075404
    -1.996186879  7.462511354  0.022785734    -0.000856072  0.133649190  0.040925641
    -1.235922952 -3.490701763 11.373589193     0.000031106 -0.000259907  0.087846604

 POSITION                                       TOTAL-FORCE (eV/Angst)
 -----------------------------------------------------------------------------------
      1.75880      2.51869      1.60789        -0.000761      0.001707     -0.000448
      3.14834      0.27334      1.03976        -0.001560      0.000688      0.003233
      2.71026     -0.17474      5.19223        -0.000024     -0.002032      0.001203
      5.12942      1.03859      5.30146         0.002022     -0.001826      0.001854
      3.46114      1.52497      3.34662        -0.001456      0.001752     -0.001026
      4.62601     -0.87747      3.49824         0.001792     -0.000277     -0.001001
     -1.93088      1.74600      8.02368         0.001432      0.001769     -0.002249
      4.22985     -0.71160      7.84154         0.002686     -0.000018     -0.000423
     -0.85909      3.10892      3.28342        -0.000268     -0.000823      0.002085
     -0.73532      4.39412      1.01264        -0.001836      0.003364     -0.000805
      3.57869      0.71936      9.89693        -0.000720      0.001031      0.006864
      4.43501      2.54295      1.19588         0.000707      0.000419     -0.000295
      2.85085      3.49721      6.91399        -0.012838     -0.002782     -0.008955
      0.55145      2.12638      6.78324        -0.000187     -0.001459      0.001299
      2.58660      5.62187      0.43757        -0.000372     -0.001061     -0.001696
      3.83428     -3.10857     10.45716        -0.000575      0.001260     -0.000072
      0.91899      4.31388      5.34505         0.007019     -0.009274      0.001004
     -0.59941      3.11165     10.21471        -0.000798      0.001348      0.001673
      0.08834     -0.44474      2.57795         0.001835     -0.000692     -0.000314
      4.07952      4.64606      2.61981         0.001214      0.000292     -0.001417
     -0.52240     -2.09354     10.30848        -0.009206     -0.001633      0.008128
      0.77220     -0.19003      8.98393        -0.001273      0.002578     -0.001824
     -2.28353      5.67532      4.94937        -0.002302      0.001518      0.001951
     -1.59333      4.99833      7.84627        -0.001447     -0.004087     -0.009828
      4.17721      6.02984      3.49508        -0.002903     -0.001000     -0.000176
      4.01054      0.39971      4.39526         0.001815     -0.000099      0.001748
      3.11910      1.72562      1.77115         0.001565     -0.000965     -0.000135
      5.28445      3.67149      2.02856        -0.000117     -0.000205     -0.000124
      0.64816      3.45417     11.18962         0.001443     -0.001354     -0.001109
      1.40806     -0.29037      3.91983        -0.000255      0.001075     -0.001646
     -0.19692      1.40163      2.90410         0.000091     -0.000915     -0.001109
      1.11764      0.86956     10.45123         0.000827      0.001656      0.000394
      3.84136     -1.16732     10.32095         0.000089     -0.004342     -0.001526
      0.04650      2.54389      8.55730         0.001095     -0.002560     -0.000019
      2.14910      4.08188      8.60151         0.001456      0.000550      0.001351
      3.29671     -1.72851      6.55909         0.002394      0.002587     -0.000879
      0.24020      2.94853      0.01508         0.001703     -0.000484      0.001520
      3.65994      0.91183      8.17922        -0.004438      0.002895     -0.003150
      1.74885      2.85784      5.77616         0.006142      0.008827      0.002950
      0.90127     -1.89780      9.33847         0.009455      0.000934      0.003861
      1.29526      4.67021      2.51170         0.000971     -0.000630     -0.001503
     -0.48315     -0.24208      6.83389        -0.002289      0.002389      0.001013
     -1.64656      3.40632      5.87199        -0.001006     -0.000615      0.000210
      4.09728      2.98527     11.21097        -0.001123      0.000493     -0.000612
 -----------------------------------------------------------------------------------
    total drift:                               -0.000186      0.009885     -0.000321
```

The levels, in eV, are:

```
on the mesh  k = 0.0000 0.3333 0.5000  highest filled 4.6352  lowest empty 6.7179
on the mesh  k = 0.0000 0.0000 0.0000  highest filled 4.6162  lowest empty 6.5216
```

The gap is 6.5216 − 4.6352 = 1.8864 eV.

Step 3:

```
point 1
DAV:  13    -0.472031927082E+03    0.98711E-06   -0.15874E-05  4280   0.277E-02
   1 F= -.47203193E+03 E0= -.47203193E+03  d E =-.104307E-31
  in kB      -4.93232    -3.68780    -4.25894    -0.65412    -0.35701    26.67759
  largest force 245.0 meV/Å
point 2
DAV:  14    -0.472095386265E+03   -0.39358E-06   -0.14963E-05  4032   0.242E-02
   1 F= -.47209539E+03 E0= -.47209539E+03  d E =-.440430E-23
  in kB      -5.29862    -4.28017    -6.06670     0.62696     0.13918    29.12350
  largest force 268.9 meV/Å
point 3
DAV:  14    -0.472114040261E+03    0.88732E-06   -0.11434E-05  3408   0.291E-02
   1 F= -.47211404E+03 E0= -.47211404E+03  d E =-.881673E-20
  in kB      -4.81144    -5.20488    -6.27574     0.10407    -0.25889    30.76364
  largest force 267.0 meV/Å
point 4
DAV:  14    -0.472111718706E+03    0.57191E-06   -0.60159E-06  3272   0.233E-02
   1 F= -.47211172E+03 E0= -.47211172E+03  d E =-.363055E-15
  in kB      -4.66854    -5.74611    -4.85380     0.22937     0.15736    30.77110
  largest force 261.0 meV/Å
point 5
DAV:  12    -0.472119680011E+03   -0.29236E-06   -0.19678E-05  4696   0.316E-02
   1 F= -.47211968E+03 E0= -.47211968E+03  d E =-.871716E-15
  in kB      -3.67400    -3.98918    -4.11603     0.19359     0.21098    30.85080
  largest force 72.0 meV/Å
point 6
DAV:  12    -0.472120255795E+03   -0.23112E-06   -0.17865E-05  3720   0.253E-02
   1 F= -.47212026E+03 E0= -.47212026E+03  d E =-.232111E-12
  in kB      -4.55929    -4.52155    -4.34655    -0.04158     0.05302    30.96311
  largest force 66.7 meV/Å
point 7
DAV:  11    -0.472120990878E+03    0.61820E-07   -0.54476E-06  3120   0.199E-02
   1 F= -.47212099E+03 E0= -.47212099E+03  d E =-.369811E-11
  in kB      -4.52609    -4.58024    -4.39190     0.01018     0.08470    30.98938
  largest force 33.5 meV/Å
point 8
DAV:   9    -0.472121283075E+03    0.13223E-05   -0.73048E-06  3432   0.225E-02
   1 F= -.47212128E+03 E0= -.47212128E+03  d E =-.177803E-36
  in kB      -4.54843    -4.58494    -4.57454     0.01939     0.10029    31.14251
  largest force 23.4 meV/Å
point 9
DAV:   8    -0.472121400692E+03   -0.15794E-05   -0.10689E-05  3808   0.307E-02
   1 F= -.47212140E+03 E0= -.47212140E+03  d E =-.142308E-35
  in kB      -4.06110    -4.08444    -4.02048     0.01648     0.06124    31.01683
  largest force 7.1 meV/Å
```

The last point's cell, positions and forces are:

```
  volume of cell :      600.76
      direct lattice vectors                 reciprocal lattice vectors
     7.009186254  0.042451049 -0.002362812     0.142450950  0.038069249  0.034417104
    -1.995511521  7.455137732  0.013104462    -0.000796938  0.133850787  0.040722444
    -1.836199072 -3.501430310 11.472932867     0.000030248 -0.000145045  0.087122246

 POSITION                                       TOTAL-FORCE (eV/Angst)
 -----------------------------------------------------------------------------------
      1.63497      2.51378      1.51489         0.000373      0.001773      0.000451
      3.03058      0.25753      1.00863        -0.001742      0.002870      0.000027
      2.53277     -0.17905      5.20222        -0.003445     -0.002433      0.001749
      4.93980      1.05203      5.25443         0.001901      0.002328      0.002029
      3.23639      1.51191      3.32636        -0.000652      0.000001     -0.001082
      4.42625     -0.89116      3.48888         0.001083     -0.000265     -0.000006
     -2.31392      1.70473      7.99633         0.005451      0.002643     -0.000375
      3.85884     -0.73893      7.90218         0.000872     -0.001396     -0.001462
     -0.99766      3.09496      3.29941         0.000441     -0.000518      0.001373
     -0.85598      4.39765      1.04338         0.001541      0.001558      0.001125
      3.15043      0.73673      9.92861        -0.003450      0.000608      0.005454
      4.31341      2.52679      1.19835         0.000192      0.000168     -0.001228
      2.47451      3.53988      7.11336        -0.002353      0.001752     -0.006441
      0.21710      2.11880      6.89699        -0.001473      0.000723     -0.001631
      2.56203      5.63024      0.45825        -0.002236     -0.003876      0.000353
      3.21376     -3.08082     10.61586         0.003226      0.000865     -0.001381
      0.64405      4.26184      5.39227        -0.000431     -0.004579      0.001898
     -1.17892      3.07632     10.26278         0.000666      0.000739      0.002007
     -0.08585     -0.46210      2.60870        -0.001030     -0.000505      0.000012
      3.91381      4.60419      2.65861        -0.000425     -0.000082      0.001283
     -1.15608     -2.11396     10.29280        -0.001323     -0.004502     -0.000490
      0.26788     -0.20041      9.11102        -0.000883      0.000739     -0.000721
     -2.51104      5.66985      4.98700        -0.000551     -0.000102      0.000237
     -1.95595      4.99141      7.91367        -0.001243      0.000906     -0.000970
      3.97960      6.00445      3.51023        -0.000150     -0.000208     -0.000628
      3.81042      0.39557      4.37532         0.001329     -0.000320     -0.002266
      2.98224      1.71259      1.73431         0.000486      0.000287     -0.000173
      5.13753      3.66533      2.04226         0.000879     -0.000087     -0.001160
      0.02342      3.44022     11.28589        -0.001810      0.000166     -0.001811
      1.22230     -0.30779      3.94904         0.000156      0.000345      0.001013
     -0.40420      1.36660      2.96579         0.000447      0.000717      0.000978
      0.53388      0.86600     10.57665         0.002679      0.001296     -0.000229
      3.21994     -1.14465     10.41278         0.000715     -0.004321     -0.000263
     -0.40330      2.53161      8.64310         0.002293     -0.000290      0.000529
      1.66080      4.13678      8.75699         0.000811     -0.001493     -0.000571
      2.96955     -1.74545      6.58698         0.000465      0.002359      0.001271
     -1.62888     -0.56725     11.47508        -0.001451      0.001797      0.002633
      3.26371      0.87511      8.20780        -0.002920      0.000003     -0.004278
      1.46301      2.83550      5.93565        -0.000873      0.000857      0.002062
      0.35694     -1.91342      9.46911         0.004343      0.001463      0.000137
      1.14954      4.60445      2.54701        -0.000428     -0.000371     -0.001009
     -0.82530     -0.25613      6.89031        -0.000293     -0.000614     -0.000417
     -1.92253      3.40607      5.92013        -0.000010      0.000150      0.001014
     -3.52221      2.95430     11.32324        -0.001176     -0.001149      0.000955
 -----------------------------------------------------------------------------------
    total drift:                               -0.006161      0.012754      0.001533
```

The levels, in eV, are:

```
on the mesh  k = 0.0000 0.3333 0.5000  highest filled 4.6300  lowest empty 6.6941
on the mesh  k = 0.0000 0.0000 0.0000  highest filled 4.6124  lowest empty 6.4216
```

The gap is 6.4216 − 4.6300 = 1.7916 eV.

Step 4:

```
point 1
DAV:  20    -0.471056456980E+03   -0.54629E-06   -0.33344E-06  2800   0.966E-03
   1 F= -.47105646E+03 E0= -.47105646E+03  d E =-.610467E-37
  in kB      -4.68221    -3.64075    12.31252    -2.73478     0.51402    75.37945
  largest force 1634.8 meV/Å
point 2
DAV:  14    -0.471433693067E+03    0.13524E-05   -0.18194E-05  4424   0.396E-02
   1 F= -.47143369E+03 E0= -.47143369E+03  d E =-.321637E-11
  in kB      -2.58210    -3.86404    -1.14759    -0.30284     0.30716    36.23578
  largest force 178.2 meV/Å
point 3
DAV:  15    -0.471443606455E+03    0.11909E-05   -0.16186E-05  4728   0.246E-02
   1 F= -.47144361E+03 E0= -.47144361E+03  d E =-.210353E-27
  in kB      -4.40572    -3.55252    -6.05631    -0.16500     0.75661    33.62612
  largest force 176.2 meV/Å
point 4
DAV:  13    -0.471464665401E+03    0.34810E-06   -0.11127E-05  3624   0.257E-02
   1 F= -.47146467E+03 E0= -.47146467E+03  d E =-.439910E-11
  in kB      -5.75771    -4.73651    -5.81761    -0.62179    -0.03063    33.96370
  largest force 120.2 meV/Å
point 5
DAV:  13    -0.471470597134E+03   -0.23912E-06   -0.21266E-05  4408   0.262E-02
   1 F= -.47147060E+03 E0= -.47147060E+03  d E =-.118964E-20
  in kB      -5.37411    -5.95269    -5.04665    -0.65854    -0.86203    32.67026
  largest force 215.3 meV/Å
point 6
DAV:  14    -0.471491869885E+03    0.67111E-06   -0.56192E-06  3184   0.195E-02
   1 F= -.47149187E+03 E0= -.47149187E+03  d E =-.687002E-11
  in kB      -4.21095    -4.18457    -3.79563    -0.43389    -0.44011    30.95671
  largest force 230.8 meV/Å
point 7
DAV:  15    -0.471533715172E+03    0.66698E-06   -0.53973E-06  3264   0.219E-02
   1 F= -.47153372E+03 E0= -.47153372E+03  d E =-.322849E-15
  in kB      -1.64055    -1.93671    -3.17524     0.22442     0.58468    26.79205
  largest force 313.4 meV/Å
point 8
DAV:  14    -0.471579533269E+03   -0.52642E-07   -0.16252E-05  4056   0.301E-02
   1 F= -.47157953E+03 E0= -.47157953E+03  d E =-.527877E-18
  in kB      -0.19686    -0.85496    -1.57874     0.56764     0.72064    24.43066
  largest force 373.4 meV/Å
point 9
DAV:  14    -0.471636706115E+03    0.64231E-06   -0.12003E-05  3784   0.276E-02
   1 F= -.47163671E+03 E0= -.47163671E+03  d E =-.336511E-12
  in kB      -3.93716    -4.33105    -4.86088     0.09259     0.86635    24.62147
  largest force 281.1 meV/Å
point 10
DAV:  15    -0.471702244631E+03    0.69987E-07   -0.23479E-06  2640   0.110E-02
   1 F= -.47170224E+03 E0= -.47170224E+03  d E =-.372925E-13
  in kB      -5.34267    -7.05172    -4.54644    -1.22130     0.60443    25.30821
  largest force 222.7 meV/Å
point 11
DAV:  13    -0.471761961600E+03   -0.10694E-05   -0.19358E-05  3752   0.291E-02
   1 F= -.47176196E+03 E0= -.47176196E+03  d E =-.855844E-12
  in kB      -6.27458    -7.20415    -4.27714    -1.31441    -0.81571    26.82305
  largest force 216.2 meV/Å
point 12
DAV:  13    -0.471799718911E+03   -0.40502E-06   -0.14085E-05  3608   0.337E-02
   1 F= -.47179972E+03 E0= -.47179972E+03  d E =-.234771E-13
  in kB      -4.18774    -4.62949    -3.77077    -0.81699    -0.29096    27.07893
  largest force 457.9 meV/Å
point 13
DAV:  14    -0.471815548755E+03   -0.74793E-07   -0.10105E-05  3472   0.250E-02
   1 F= -.47181555E+03 E0= -.47181555E+03  d E =-.161606E-34
  in kB      -2.92886    -3.62302    -5.41815    -0.38480    -0.41720    28.13027
  largest force 711.6 meV/Å
point 14
DAV:  15    -0.471830310252E+03    0.12401E-05   -0.49657E-06  3048   0.184E-02
   1 F= -.47183031E+03 E0= -.47183031E+03  d E =-.704636E-27
  in kB      -4.15227    -5.81678    -6.31201     0.79120    -0.84964    25.41025
  largest force 379.1 meV/Å
point 15
DAV:  15    -0.471796500657E+03    0.80837E-06   -0.56830E-06  3144   0.230E-02
   1 F= -.47179650E+03 E0= -.47179650E+03  d E =-.481945E-33
  in kB      -3.82494    -4.67605     2.93075     1.08842     2.58695    26.57371
  largest force 972.5 meV/Å
point 16
DAV:  14    -0.471857183071E+03    0.48165E-06   -0.14805E-05  4232   0.284E-02
   1 F= -.47185718E+03 E0= -.47185718E+03  d E =-.245644E-27
  in kB      -3.48959    -5.95013    -4.99604     0.02903    -0.10765    26.38337
  largest force 119.6 meV/Å
point 17
DAV:  13    -0.471872778203E+03   -0.64800E-07   -0.74936E-06  3184   0.177E-02
   1 F= -.47187278E+03 E0= -.47187278E+03  d E =-.157616E-22
  in kB      -3.56784    -4.78831    -4.69465    -0.21914    -0.25396    26.42225
  largest force 101.8 meV/Å
point 18
DAV:  14    -0.471883316919E+03    0.88001E-06   -0.84430E-06  3432   0.250E-02
   1 F= -.47188332E+03 E0= -.47188332E+03  d E =-.204058E-13
  in kB      -3.85621    -4.36229    -3.04637     0.23838     0.03159    25.20300
  largest force 181.6 meV/Å
```

The last point's cell, positions and forces are:

```
  volume of cell :      610.36
      direct lattice vectors                 reciprocal lattice vectors
     7.034610154 -0.161651074 -0.001968272     0.143137637  0.042299263  0.040518002
    -2.220203107  7.422536802  0.094446658     0.003116837  0.135170626  0.038233881
    -2.355718125 -3.263220589 11.728706289    -0.000001078 -0.001081377  0.084959813

 POSITION                                       TOTAL-FORCE (eV/Angst)
 -----------------------------------------------------------------------------------
      1.41065      2.23595      1.44517         0.032155      0.006874      0.113094
      3.09191      0.15168      0.92816        -0.021585     -0.001149     -0.001579
      2.14276     -0.12287      5.40024        -0.070766     -0.008795      0.002478
      4.60383      0.90695      5.33004         0.053309      0.008362     -0.008914
      2.93763      1.30264      3.32203        -0.006678      0.013434     -0.017864
      3.97188     -1.10755      3.69182         0.017975     -0.070096     -0.037332
     -2.70489      1.82130      8.12501         0.061247      0.032459     -0.032938
      3.36052     -0.77476      8.18341         0.015033     -0.025135     -0.026932
     -1.44328      3.28195      3.47580         0.002014      0.024656     -0.011724
     -1.37839      4.86247      1.43010        -0.001327      0.030013      0.013750
      2.96450      0.75321     10.24975         0.004287      0.004996      0.061093
      4.06297      2.56108      1.29763        -0.001132     -0.000687     -0.030467
      2.01910      3.66160      7.54090        -0.011563      0.005168     -0.009852
     -0.14930      2.12782      7.17320         0.010046      0.016329     -0.002418
      2.33615      5.40656      0.45728        -0.032044     -0.012358     -0.066943
      2.91811     -2.95019     10.97666        -0.029697     -0.028817      0.010315
      0.25184      4.21349      5.63477         0.026320      0.020394      0.035152
     -1.68843      3.27401     10.43599         0.037760      0.003296     -0.004303
     -0.59349     -0.28799      2.96605         0.024501     -0.003670      0.016944
      3.36050      4.45879      2.93630         0.035440      0.018209      0.014782
     -1.44363     -2.05563      9.80240        -0.054009     -0.091057     -0.147525
      0.11894     -0.02776      9.18832         0.035306     -0.050735     -0.050502
      3.79594      5.47877      5.32341         0.012713     -0.029955     -0.001372
      0.28115     -2.18192      7.77947        -0.013065      0.012694     -0.025091
      3.33806      5.83721      3.84680        -0.055934     -0.048925     -0.030105
      3.42644      0.25779      4.49266         0.007343      0.020754      0.019028
      2.84645      1.55137      1.72839        -0.029696     -0.003345      0.011613
      4.70020      3.73861      2.26274        -0.001735      0.043409      0.040697
     -0.57792      3.54149     11.58873         0.019094      0.001807     -0.012678
      0.77023     -0.15213      4.20971         0.019267     -0.000033      0.018745
     -0.95845      1.50600      3.32275         0.000797     -0.004357     -0.011940
      0.02925      0.96259     10.74028        -0.028570      0.062245      0.076673
      3.00071     -1.04178     10.85657        -0.007966     -0.026311     -0.010912
     -0.83413      2.63238      8.87984        -0.004748     -0.002849     -0.000007
      1.15650      4.27858      9.13883        -0.002063     -0.001127      0.020420
      2.43550     -1.70635      6.77188         0.012844     -0.000710     -0.007903
     -1.52707     -1.13615     11.43635         0.037968      0.060468      0.043216
      2.89069      0.85917      8.50594        -0.088417     -0.014682      0.003061
      1.13684      2.89782      6.29825        -0.036562     -0.010988      0.018093
      0.25718     -1.75956      9.41581         0.030163      0.019323      0.050134
      0.75956      4.37968      2.49601        -0.001870      0.005478      0.002961
     -1.33967     -0.21967      7.09329         0.011936     -0.014985      0.007727
     -2.24704      3.46701      6.02487        -0.000667      0.003580     -0.021886
     -4.07150      3.13975     11.43217        -0.007425      0.036818     -0.008787
 -----------------------------------------------------------------------------------
    total drift:                                0.015886      0.001404      0.008306
```

The levels, in eV, are:

```
on the mesh  k = 0.0000 0.3333 0.0000  highest filled 4.3808  lowest empty 6.2324
on the mesh  k = 0.0000 0.0000 0.0000  highest filled 4.3729  lowest empty 6.0125
```

The gap is 6.0125 − 4.3808 = 1.6317 eV.

The table follows the longest of each kind of bond that the unstrained crystal has, which are the contacts within 1.2 times an atom's nearest distance and under 1 Å longer than the sum of the covalent radii, or else under 1.1 times that sum, counting only a cation's distances to anions. Together, the steps are:

| strain (%) | stress (GPa) | energy (meV/atom) | volume (Å³/atom) | space group | gap on the mesh (eV) | longest Cu–O (Å) | longest Se–O (Å) | longest Si–O (Å) | longest Sr–O (Å) |
| --- | --- | --- | --- | --- | --- | --- | --- | --- | --- |
| 0.00 | -0.001 | 0.00 | 13.549 | P1 | 1.925 | 2.305 | 1.758 | 1.671 | 2.856 |
| 5.32 | 1.201 | 2.74 | 13.547 | P1 | 1.932 | 2.356 | 1.757 | 1.674 | 2.894 |
| 10.65 | 2.259 | 10.59 | 13.591 | P1 | 1.886 | 2.599 | 1.753 | 1.678 | 2.938 |
| 15.98 | 3.102 | 22.86 | 13.654 | P1 | 1.792 | 2.753 | 1.752 | 1.679 | 2.958 |
| 21.49 | 2.520 | 28.27 | 13.872 | P1 | 1.632 | 3.914 | 1.769 | 1.674 | 3.607 |

At step 4 the atoms were still moving when the relaxation stopped, with a force of 182 meV/Å, so that row is no relaxed state. In the relaxed steps the other five stresses stay within 0.032 GPa of the unstrained cell's. The first step's rise in stress over its strain is 22.6 GPa, where the elastic tensor, calculated separately, gives 22.8 for a very small one. The work of a step is the mean of stress times volume at its two ends, times its logarithmic strain, summed over the components. Up to step 3 that comes to 22.6 meV per atom, against a rise in energy of 22.9.

The stress was at its highest in the last relaxed step, and the next step did not settle, so that stress, 3.10 GPa at a strain of 16.0%, is only a lower bound on this path's strength. By the last relaxed step a new bond has formed, Cu–O, from 2.73 Å at rest to 2.12, so the structure is rearranging and not only stretching. A contact that was no bond at rest counts as a new one once it comes from beyond 1.25 to within 1.15 times its atom's nearest distance at rest, or from beyond 1.5 to within 1.2, if it is then under 1 Å longer than the sum of the covalent radii.

### All the loads

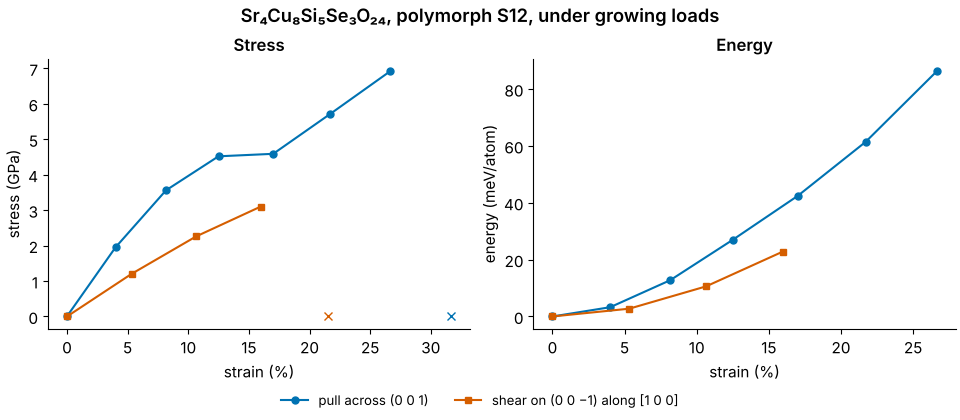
The stress (left) and the energy (right) of polymorph S12 along each load, with the other strains and the atoms relaxed at every step. A curve that ends without a peak gives only a lower bound on its strength. A cross at zero stress marks the strain of a further step, which isn't drawn since its atoms didn't settle.

In the pull across (0 0 1), the atoms were still moving when the last step stopped, with a force of 201 meV/Å. By then one Sr–O contact had come from 4.20 Å at rest to a bond's 2.62, so the structure may have been changing into another. In the shear on (0 0 −1) along [1 0 0], the atoms were still moving when the last step stopped, with a force of 182 meV/Å. By then one Cu–O contact had come from 2.73 Å at rest to a bond's 1.84, so the structure may have been changing into another. These strengths are for a perfect crystal at 0 K, with its symmetry kept, and along these loads alone. The weakest direction may be another, and vibrations and flaws would lower them all. Their ranges come from the steps' size alone, and leave out the k-mesh and the functional's error.

## Vibrations at the zone centre, in DFT: polymorph S12 of Sr4Cu8Si5Se3O24

### The relaxed cell

Frequencies are curvatures of the energy at its minimum, and a low one moves a lot with a small error in the structure. So the cell and the atoms were relaxed again with the settings that give the forces: r²SCAN+rVV10 in our DFT code, with projector-augmented waves up to 500 eV and a mesh of 5×4×3 k-points through Γ. All the runs here are without spin polarisation or spin–orbit coupling. Our DFT code's steps follow, between which the energy can also shift slightly as the basis follows the cell. The aim was forces under 0.004 eV/Å and stresses under 0.01 GPa.

| Step | Energy above the lowest (meV/atom) | Largest force component (eV/Å) | Pressure (GPa) |
| --- | --- | --- | --- |
| 1 | 0.048 | 0.1146 | -0.218 |
| 2 | 0.016 | 0.0263 | -0.003 |
| 3 | 0.003 | 0.0158 | -0.008 |
| 4 | 0.001 | 0.0074 | -0.001 |
| 5 | 0.000 | 0.0031 | 0.002 |

The volume went from 13.551 to 13.536 Å³ per atom. The total energy at rest is -2285.0238 eV per atom, which compares only with runs of the same build and settings. The space group is P1 and the point group 1. The gap on this mesh is 1.94 eV. The primitive cell that it returned, averaged over that symmetry, has these vectors, as rows in Å. They fix the Cartesian axes x, y and z of every tensor below:

```
 7.0501   0.0026  -0.0015
-2.0478   7.4796   0.0011
-0.0107  -3.5188  11.2934
```

| Atom | Fractional coordinates in the primitive cell |
| --- | --- |
| O1 | 0.40624 0.40693 0.16590 |
| O2 | 0.49817 0.07815 0.10001 |
| O3 | 0.49660 0.19148 0.46202 |
| O4 | 0.89499 0.34942 0.47565 |
| O5 | 0.65892 0.33792 0.30057 |
| O6 | 0.71965 0.02223 0.31472 |
| O7 | 0.00625 0.57320 0.71109 |
| O8 | 0.77402 0.22403 0.68791 |
| O9 | 0.07976 0.55637 0.28501 |
| O10 | 0.10263 0.62845 0.08156 |
| O11 | 0.78957 0.49312 0.87568 |
| O12 | 0.77220 0.38490 0.10596 |
| O13 | 0.71433 0.73319 0.59152 |
| O14 | 0.33294 0.56243 0.59028 |
| O15 | 0.58748 0.76088 0.02869 |
| O16 | 0.71547 0.00352 0.91142 |
| O17 | 0.44332 0.79977 0.46805 |
| O18 | 0.31808 0.84113 0.90338 |
| O19 | 0.07870 0.05076 0.22998 |
| O20 | 0.82995 0.72902 0.22474 |
| O21 | 0.14786 0.14702 0.91774 |
| O22 | 0.34236 0.33538 0.78008 |
| O23 | 0.01080 0.95669 0.43288 |
| O24 | 0.14866 0.98890 0.68621 |
| Si1 | 0.91719 0.94682 0.30828 |
| Si2 | 0.69889 0.23138 0.39469 |
| Si3 | 0.57058 0.30214 0.16654 |
| Si4 | 0.95100 0.56934 0.17636 |
| Si5 | 0.52812 0.91822 0.98137 |
| Cu1 | 0.29360 0.12607 0.34622 |
| Cu2 | 0.12721 0.31422 0.24913 |
| Cu3 | 0.46988 0.53669 0.90900 |
| Cu4 | 0.78082 0.25770 0.90466 |
| Cu5 | 0.33208 0.69319 0.75106 |
| Cu6 | 0.69494 0.88231 0.74608 |
| Cu7 | 0.57766 0.03810 0.57800 |
| Cu8 | 0.14430 0.39541 0.99172 |
| Se1 | 0.77098 0.45929 0.72428 |
| Se2 | 0.50942 0.61557 0.49594 |
| Se3 | 0.30638 0.11919 0.80621 |
| Sr1 | 0.43153 0.73143 0.21708 |
| Sr2 | 0.10607 0.24879 0.59729 |
| Sr3 | 0.05037 0.69301 0.51218 |
| Sr4 | 0.99284 0.84750 0.98514 |

### Displaced cells and force constants

Each atom that symmetry doesn't relate to an earlier one was moved by 0.015 Å, in as many directions as its site's symmetry needs, and in both senses unless symmetry turns one into the other. That takes 264 cells, where there would be 264 without symmetry. Our DFT code returned these energies in eV (at zero smearing) and forces along x, y and z in eV/Å, with the shifts in Å:

```
at rest; energy -100541.046872
O1 -0.00131 -0.00030 -0.00040
O2 -0.00094 -0.00115 -0.00103
O3 -0.00021 0.00060 -0.00025
O4 0.00007 0.00025 0.00012
O5 0.00078 -0.00123 0.00055
O6 -0.00046 0.00121 0.00042
O7 0.00033 0.00028 0.00019
O8 -0.00053 0.00232 0.00019
O9 0.00041 -0.00024 -0.00007
O10 0.00142 -0.00010 0.00001
O11 -0.00080 -0.00009 0.00081
O12 -0.00002 -0.00010 -0.00023
O13 -0.00130 0.00093 -0.00072
O14 0.00032 0.00081 0.00059
O15 0.00020 -0.00073 -0.00097
O16 -0.00050 -0.00066 -0.00141
O17 0.00069 -0.00062 0.00048
O18 -0.00119 -0.00077 -0.00130
O19 0.00030 0.00055 -0.00004
O20 0.00061 0.00037 -0.00027
O21 -0.00019 0.00003 -0.00026
O22 -0.00043 -0.00114 0.00024
O23 0.00052 0.00051 0.00134
O24 -0.00008 0.00013 0.00091
Si1 -0.00143 -0.00274 -0.00090
Si2 -0.00019 0.00054 -0.00127
Si3 0.00046 -0.00089 -0.00042
Si4 -0.00237 0.00193 0.00022
Si5 0.00242 -0.00083 0.00309
Cu1 0.00037 0.00026 0.00029
Cu2 0.00152 0.00009 -0.00041
Cu3 -0.00050 0.00010 0.00040
Cu4 -0.00064 0.00012 0.00033
Cu5 0.00068 -0.00022 0.00096
Cu6 -0.00007 -0.00054 -0.00032
Cu7 0.00069 -0.00014 0.00069
Cu8 -0.00012 -0.00014 0.00012
Se1 0.00069 -0.00276 -0.00196
Se2 0.00093 0.00059 0.00005
Se3 -0.00010 0.00208 -0.00151
Sr1 0.00094 0.00105 0.00041
Sr2 -0.00019 0.00020 0.00107
Sr3 -0.00073 0.00042 -0.00046
Sr4 -0.00004 0.00001 0.00077

O1 moved by 0.01500 0.00001 0.00000; energy -100541.043217
O1 -0.49120 0.24950 0.00228
O2 0.00520 -0.02371 -0.01170
O3 -0.00246 -0.00228 0.00220
O4 0.00503 -0.00062 0.00227
O5 0.02633 -0.02715 0.03118
O6 0.00185 -0.00283 0.00011
O7 0.00067 0.00040 0.00002
O8 -0.00031 0.00228 0.00027
O9 0.02412 -0.01154 -0.00127
O10 0.01015 -0.00067 0.00006
O11 -0.00023 -0.00020 0.00003
O12 0.05405 0.00613 -0.00690
O13 -0.00150 0.00099 -0.00119
O14 0.00003 0.00095 0.00058
O15 0.00061 -0.00444 -0.00191
O16 0.00124 -0.00162 -0.00432
O17 -0.00018 -0.00005 -0.00027
O18 -0.00274 -0.00196 -0.00431
O19 0.00478 0.01305 -0.00241
O20 0.00748 0.00753 0.00353
O21 -0.00240 0.00301 0.00485
O22 -0.00098 -0.00155 0.00079
O23 0.00182 0.00107 0.00089
O24 -0.00018 0.00023 0.00213
Si1 -0.00688 -0.00926 -0.00053
Si2 -0.00590 0.01462 -0.01410
Si3 0.39211 -0.19719 0.00175
Si4 -0.02754 -0.01512 -0.01720
Si5 -0.00085 0.00641 0.01512
Cu1 0.00260 0.00130 0.00088
Cu2 -0.00314 0.00676 -0.00003
Cu3 0.00035 0.00037 0.00124
Cu4 -0.00295 0.00005 0.00500
Cu5 0.00065 -0.00002 0.00133
Cu6 -0.00016 -0.00043 0.00046
Cu7 0.00062 0.00034 0.00066
Cu8 -0.00405 0.00110 -0.00244
Se1 0.00034 -0.00243 -0.00184
Se2 0.00265 -0.00086 -0.00073
Se3 0.00308 0.00237 -0.00317
Sr1 0.01128 -0.01398 -0.00576
Sr2 -0.00056 0.00057 0.00138
Sr3 -0.00206 -0.00032 0.00125
Sr4 -0.00074 -0.00080 -0.00021

O1 moved by -0.01500 -0.00001 0.00000; energy -100541.043406
O1 0.45866 -0.22796 -0.00406
O2 -0.00725 0.02132 0.00969
O3 0.00202 0.00346 -0.00269
O4 -0.00486 0.00111 -0.00202
O5 -0.02452 0.02434 -0.02966
O6 -0.00276 0.00524 0.00073
O7 0.00000 0.00017 0.00037
O8 -0.00075 0.00236 0.00011
O9 -0.02357 0.01126 0.00133
O10 -0.00734 0.00063 -0.00003
O11 -0.00138 0.00004 0.00156
O12 -0.05271 -0.00635 0.00607
O13 -0.00110 0.00088 -0.00027
O14 0.00061 0.00068 0.00059
O15 -0.00021 0.00297 0.00000
O16 -0.00226 0.00027 0.00151
O17 0.00156 -0.00119 0.00122
O18 0.00036 0.00041 0.00170
O19 -0.00421 -0.01205 0.00236
O20 -0.00631 -0.00671 -0.00404
O21 0.00207 -0.00297 -0.00540
O22 0.00012 -0.00073 -0.00033
O23 -0.00077 -0.00003 0.00179
O24 0.00001 0.00003 -0.00032
Si1 0.00402 0.00373 -0.00128
Si2 0.00552 -0.01353 0.01153
Si3 -0.36140 0.17434 -0.00250
Si4 0.02270 0.01879 0.01752
Si5 0.00567 -0.00806 -0.00901
Cu1 -0.00187 -0.00076 -0.00034
Cu2 0.00522 -0.00728 -0.00021
Cu3 -0.00135 -0.00017 -0.00044
Cu4 0.00166 0.00021 -0.00428
Cu5 0.00070 -0.00042 0.00060
Cu6 0.00002 -0.00065 -0.00110
Cu7 0.00077 -0.00061 0.00073
Cu8 0.00381 -0.00141 0.00275
Se1 0.00104 -0.00308 -0.00206
Se2 -0.00079 0.00204 0.00086
Se3 -0.00327 0.00177 0.00013
Sr1 -0.00929 0.01613 0.00654
Sr2 0.00018 -0.00018 0.00077
Sr3 0.00060 0.00116 -0.00220
Sr4 0.00068 0.00080 0.00174

O1 moved by -0.00396 0.01447 0.00000; energy -100541.043969
O1 0.34368 -0.30576 -0.01255
O2 -0.02995 0.03959 0.02237
O3 0.00038 0.00302 -0.00272
O4 -0.00249 0.00172 -0.00377
O5 -0.02380 0.00981 -0.02270
O6 0.00137 0.00934 0.00265
O7 0.00061 0.00044 -0.00017
O8 -0.00045 0.00205 -0.00051
O9 -0.00952 -0.00245 0.00201
O10 -0.00654 0.00076 -0.00101
O11 -0.00106 0.00029 -0.00002
O12 -0.01102 -0.01274 0.00078
O13 -0.00075 0.00083 -0.00028
O14 0.00007 0.00014 0.00062
O15 -0.00118 0.01112 -0.00291
O16 -0.00306 0.00036 0.00243
O17 0.00138 -0.00201 0.00315
O18 -0.00071 0.00248 0.00312
O19 0.00231 0.00749 -0.00136
O20 0.00489 0.00349 0.00093
O21 0.00100 -0.00227 0.00052
O22 -0.00030 -0.00195 -0.00058
O23 0.00212 0.00275 0.00125
O24 -0.00042 0.00009 0.00049
Si1 -0.00538 -0.00981 -0.00218
Si2 0.00368 -0.01419 0.00880
Si3 -0.27131 0.19924 -0.00192
Si4 0.00460 0.01237 0.00303
Si5 0.01016 -0.01673 -0.01659
Cu1 -0.00208 0.00099 0.00050
Cu2 0.00603 0.00016 -0.00174
Cu3 -0.00057 -0.00049 0.00060
Cu4 0.00067 0.00105 -0.00082
Cu5 0.00100 -0.00071 0.00059
Cu6 -0.00016 -0.00058 -0.00101
Cu7 0.00100 -0.00119 0.00084
Cu8 0.00211 0.00030 0.00293
Se1 0.00002 -0.00280 -0.00032
Se2 -0.00067 0.00424 -0.00083
Se3 -0.00008 0.00351 -0.00252
Sr1 -0.01446 0.05798 0.01704
Sr2 0.00001 -0.00001 0.00253
Sr3 0.00026 0.00156 -0.00073
Sr4 -0.00139 -0.00350 0.00006

O1 moved by 0.00396 -0.01447 0.00000; energy -100541.043921
O1 -0.36758 0.30889 0.01049
O2 0.02886 -0.04271 -0.02494
O3 -0.00079 -0.00180 0.00223
O4 0.00266 -0.00120 0.00400
O5 0.02558 -0.01195 0.02389
O6 -0.00218 -0.00680 -0.00175
O7 0.00003 0.00012 0.00056
O8 -0.00061 0.00260 0.00088
O9 0.01021 0.00181 -0.00211
O10 0.00921 -0.00100 0.00099
O11 -0.00053 -0.00048 0.00164
O12 0.01048 0.01258 -0.00118
O13 -0.00184 0.00104 -0.00117
O14 0.00056 0.00148 0.00056
O15 0.00165 -0.01260 0.00081
O16 0.00209 -0.00163 -0.00532
O17 0.00001 0.00073 -0.00214
O18 -0.00171 -0.00404 -0.00581
O19 -0.00172 -0.00628 0.00126
O20 -0.00361 -0.00281 -0.00148
O21 -0.00139 0.00237 -0.00097
O22 -0.00057 -0.00034 0.00106
O23 -0.00107 -0.00174 0.00142
O24 0.00026 0.00017 0.00135
Si1 0.00241 0.00433 0.00041
Si2 -0.00406 0.01514 -0.01134
Si3 0.29411 -0.20912 0.00118
Si4 -0.00917 -0.00826 -0.00255
Si5 -0.00534 0.01507 0.02301
Cu1 0.00284 -0.00046 0.00004
Cu2 -0.00311 0.00018 0.00092
Cu3 -0.00042 0.00071 0.00024
Cu4 -0.00195 -0.00084 0.00144
Cu5 0.00035 0.00027 0.00135
Cu6 0.00002 -0.00049 0.00037
Cu7 0.00038 0.00090 0.00053
Cu8 -0.00235 -0.00056 -0.00265
Se1 0.00136 -0.00272 -0.00359
Se2 0.00249 -0.00300 0.00094
Se3 -0.00008 0.00064 -0.00056
Sr1 0.01526 -0.05142 -0.01493
Sr2 -0.00038 0.00040 -0.00040
Sr3 -0.00171 -0.00071 -0.00019
Sr4 0.00133 0.00350 0.00149

O1 moved by -0.00001 -0.00446 0.01432; energy -100541.046299
O1 -0.06759 0.06373 -0.05973
O2 -0.00398 0.00515 -0.01118
O3 -0.00009 -0.00140 0.00339
O4 0.00263 -0.00073 0.00618
O5 0.03191 -0.02194 0.01783
O6 0.00010 -0.00368 -0.00017
O7 -0.00075 -0.00031 0.00209
O8 -0.00093 0.00326 0.00206
O9 -0.00780 0.00725 -0.00383
O10 0.00505 -0.00318 -0.00551
O11 -0.00059 -0.00090 0.00360
O12 -0.01983 0.00035 -0.01028
O13 -0.00088 0.00134 0.00163
O14 -0.00057 0.00080 0.00348
O15 0.00014 -0.00428 -0.00198
O16 -0.00045 -0.00045 -0.00094
O17 0.00088 -0.00086 0.00192
O18 -0.00073 -0.00141 -0.00134
O19 -0.00213 -0.00658 -0.00098
O20 0.00044 -0.00172 -0.00504
O21 -0.00145 0.00397 0.00709
O22 -0.00022 -0.00130 0.00288
O23 -0.00075 -0.00095 0.00341
O24 0.00133 0.00098 0.00588
Si1 -0.00002 0.00176 -0.00114
Si2 -0.00242 0.01225 -0.01312
Si3 0.06517 -0.04894 0.05388
Si4 -0.00045 0.00318 0.01705
Si5 0.00212 0.00116 0.00268
Cu1 0.00239 -0.00077 0.00089
Cu2 -0.00067 -0.00404 0.00399
Cu3 -0.00083 0.00107 0.00037
Cu4 -0.00183 -0.00040 -0.00106
Cu5 0.00044 0.00022 -0.00021
Cu6 0.00002 -0.00095 -0.00158
Cu7 0.00002 0.00027 -0.00071
Cu8 -0.00349 0.00150 -0.00126
Se1 0.00236 -0.00278 -0.00668
Se2 0.00215 -0.00068 -0.00535
Se3 0.00233 0.00160 -0.00936
Sr1 0.00128 -0.00190 0.00643
Sr2 -0.00062 0.00094 -0.00392
Sr3 -0.00128 -0.00076 -0.00466
Sr4 -0.00042 0.00008 0.00329

O1 moved by 0.00001 0.00446 -0.01432; energy -100541.046302
O1 0.06739 -0.06540 0.05985
O2 0.00193 -0.00724 0.00931
O3 -0.00033 0.00259 -0.00391
O4 -0.00246 0.00122 -0.00595
O5 -0.02965 0.01929 -0.01654
O6 -0.00103 0.00608 0.00098
O7 0.00140 0.00087 -0.00170
O8 -0.00013 0.00137 -0.00169
O9 0.00857 -0.00770 0.00368
O10 -0.00226 0.00301 0.00558
O11 -0.00101 0.00072 -0.00197
O12 0.01963 -0.00058 0.00992
O13 -0.00172 0.00054 -0.00305
O14 0.00119 0.00082 -0.00229
O15 0.00024 0.00295 0.00009
O16 -0.00058 -0.00086 -0.00184
O17 0.00048 -0.00038 -0.00096
O18 -0.00165 -0.00011 -0.00122
O19 0.00268 0.00762 0.00086
O20 0.00074 0.00240 0.00447
O21 0.00105 -0.00400 -0.00774
O22 -0.00065 -0.00098 -0.00243
O23 0.00177 0.00197 -0.00075
O24 -0.00150 -0.00073 -0.00410
Si1 -0.00282 -0.00723 -0.00063
Si2 0.00204 -0.01116 0.01059
Si3 -0.06669 0.04883 -0.05602
Si4 -0.00418 0.00077 -0.01657
Si5 0.00276 -0.00292 0.00330
Cu1 -0.00162 0.00128 -0.00033
Cu2 0.00330 0.00407 -0.00472
Cu3 -0.00015 -0.00092 0.00045
Cu4 0.00057 0.00064 0.00169
Cu5 0.00092 -0.00068 0.00214
Cu6 -0.00016 -0.00013 0.00092
Cu7 0.00137 -0.00055 0.00210
Cu8 0.00329 -0.00182 0.00154
Se1 -0.00099 -0.00273 0.00277
Se2 -0.00025 0.00183 0.00543
Se3 -0.00255 0.00255 0.00638
Sr1 0.00066 0.00364 -0.00568
Sr2 0.00026 -0.00055 0.00608
Sr3 -0.00019 0.00161 0.00376
Sr4 0.00034 -0.00004 -0.00179

O2 moved by 0.01500 0.00001 0.00000; energy -100541.045939
O1 0.00491 -0.02892 -0.01242
O2 -0.12321 0.04777 0.09220
O3 -0.00187 0.00013 -0.00097
O4 0.00051 0.00038 -0.00020
O5 -0.00551 0.00196 0.00678
O6 0.00166 0.00043 0.00338
O7 0.00132 0.00071 -0.00005
O8 -0.00035 0.00241 -0.00048
O9 0.00278 -0.00053 0.00078
O10 0.00379 0.00247 0.00086
O11 0.00018 -0.00017 -0.00022
O12 0.00731 0.02626 0.00519
O13 -0.00198 0.00097 -0.00127
O14 0.00018 0.00070 0.00006
O15 0.00098 -0.02526 -0.01420
O16 0.00906 -0.00238 -0.03015
O17 0.00034 -0.00039 0.00003
O18 -0.00663 0.01018 0.02064
O19 0.00577 0.00249 -0.00263
O20 0.00087 0.00285 0.00199
O21 0.00123 -0.00123 0.00292
O22 -0.00056 -0.00171 0.00038
O23 0.00204 0.00182 0.00069
O24 -0.00003 0.00031 0.00111
Si1 -0.00653 -0.00552 -0.00057
Si2 0.00069 0.00115 -0.00397
Si3 0.04525 0.00690 0.00227
Si4 -0.00921 -0.00298 -0.00548
Si5 0.07243 -0.04294 -0.07153
Cu1 0.00032 -0.00016 0.00095
Cu2 -0.00194 0.00018 0.00139
Cu3 0.00084 0.00162 0.00293
Cu4 -0.00114 -0.00225 0.00218
Cu5 0.00145 -0.00086 -0.00086
Cu6 0.00113 -0.00029 0.00396
Cu7 0.00101 -0.00023 0.00106
Cu8 -0.00155 0.00097 -0.00095
Se1 0.00013 -0.00280 -0.00068
Se2 0.00137 0.00073 0.00081
Se3 0.00135 0.00357 -0.00454
Sr1 0.00386 0.00429 -0.00093
Sr2 -0.00082 0.00035 0.00226
Sr3 -0.00090 0.00010 0.00012
Sr4 -0.01052 -0.00309 -0.00284

O2 moved by -0.01500 -0.00001 0.00000; energy -100541.045961
O1 -0.00755 0.02860 0.01167
O2 0.12268 -0.04682 -0.09115
O3 0.00145 0.00109 0.00046
O4 -0.00038 0.00013 0.00043
O5 0.00705 -0.00441 -0.00577
O6 -0.00260 0.00200 -0.00248
O7 -0.00066 -0.00014 0.00044
O8 -0.00071 0.00224 0.00086
O9 -0.00197 0.00004 -0.00093
O10 -0.00095 -0.00270 -0.00083
O11 -0.00177 -0.00001 0.00183
O12 -0.00738 -0.02619 -0.00569
O13 -0.00062 0.00090 -0.00018
O14 0.00046 0.00093 0.00111
O15 -0.00058 0.02342 0.01211
O16 -0.00992 0.00110 0.02679
O17 0.00103 -0.00086 0.00093
O18 0.00427 -0.01166 -0.02319
O19 -0.00527 -0.00140 0.00262
O20 0.00035 -0.00214 -0.00254
O21 -0.00161 0.00132 -0.00350
O22 -0.00030 -0.00058 0.00009
O23 -0.00100 -0.00081 0.00199
O24 -0.00013 -0.00006 0.00069
Si1 0.00368 0.00009 -0.00125
Si2 -0.00102 -0.00017 0.00147
Si3 -0.04468 -0.01114 -0.00418
Si4 0.00450 0.00690 0.00594
Si5 -0.06864 0.04018 0.07622
Cu1 0.00042 0.00068 -0.00044
Cu2 0.00496 -0.00002 -0.00222
Cu3 -0.00184 -0.00142 -0.00211
Cu4 -0.00014 0.00245 -0.00153
Cu5 -0.00007 0.00041 0.00277
Cu6 -0.00126 -0.00078 -0.00459
Cu7 0.00037 -0.00005 0.00032
Cu8 0.00131 -0.00127 0.00120
Se1 0.00125 -0.00273 -0.00323
Se2 0.00048 0.00045 -0.00071
Se3 -0.00158 0.00059 0.00154
Sr1 -0.00199 -0.00215 0.00174
Sr2 0.00045 0.00004 -0.00012
Sr3 -0.00056 0.00075 -0.00104
Sr4 0.01047 0.00319 0.00445

O2 moved by -0.00396 0.01447 0.00000; energy -100541.043058
O1 -0.02503 0.04303 0.02028
O2 0.07463 -0.50913 -0.35443
O3 -0.00047 -0.00174 0.00236
O4 0.00216 -0.00154 0.00380
O5 0.00867 -0.00159 0.02422
O6 -0.00222 -0.00039 -0.00380
O7 0.00129 0.00094 0.00178
O8 -0.00082 0.00276 0.00162
O9 0.00077 0.00313 0.00149
O10 0.00592 0.00645 -0.00339
O11 -0.00347 0.00185 0.00229
O12 0.02763 0.03511 0.00400
O13 -0.00121 0.00117 0.00081
O14 -0.00021 0.00116 0.00263
O15 -0.02433 0.04787 0.02852
O16 -0.00547 -0.01010 0.00832
O17 0.00118 -0.00080 0.00159
O18 0.00609 0.00333 0.02816
O19 -0.00016 -0.00116 -0.00118
O20 -0.00071 0.00610 0.00033
O21 0.00015 -0.00064 -0.00324
O22 0.00047 -0.00102 0.00057
O23 -0.00043 0.00071 0.00258
O24 0.00056 -0.00008 0.00178
Si1 0.00138 -0.00456 -0.00113
Si2 -0.00467 0.01406 -0.00867
Si3 -0.00263 0.28380 0.12854
Si4 -0.01103 -0.01165 -0.00261
Si5 -0.05387 0.11287 0.11904
Cu1 0.00142 0.00114 -0.00011
Cu2 0.00605 0.00274 -0.00273
Cu3 -0.00227 -0.00464 -0.00427
Cu4 -0.00044 0.00263 0.00511
Cu5 0.00176 -0.00221 -0.00220
Cu6 0.00031 -0.00053 -0.00216
Cu7 0.00018 0.00024 -0.00013
Cu8 0.00071 -0.00178 0.00304
Se1 0.00058 -0.00281 -0.00472
Se2 0.00133 0.00011 -0.00355
Se3 -0.00283 0.00323 -0.00049
Sr1 0.00021 -0.01859 0.00926
Sr2 -0.00050 0.00021 -0.00135
Sr3 -0.00123 -0.00038 -0.00403
Sr4 0.00059 0.00066 0.00206

O2 moved by 0.00396 -0.01447 0.00000; energy -100541.043174
O1 0.02173 -0.04256 -0.02050
O2 -0.08172 0.48672 0.34645
O3 0.00005 0.00293 -0.00285
O4 -0.00201 0.00203 -0.00354
O5 -0.00696 -0.00100 -0.02304
O6 0.00132 0.00284 0.00468
O7 -0.00061 -0.00036 -0.00138
O8 -0.00025 0.00187 -0.00124
O9 0.00002 -0.00359 -0.00160
O10 -0.00307 -0.00663 0.00337
O11 0.00188 -0.00202 -0.00071
O12 -0.02710 -0.03484 -0.00438
O13 -0.00138 0.00070 -0.00223
O14 0.00085 0.00046 -0.00144
O15 0.02558 -0.05049 -0.03122
O16 0.00417 0.00891 -0.01070
O17 0.00021 -0.00046 -0.00060
O18 -0.00853 -0.00451 -0.03073
O19 0.00079 0.00228 0.00106
O20 0.00194 -0.00533 -0.00085
O21 -0.00053 0.00067 0.00270
O22 -0.00133 -0.00128 -0.00011
O23 0.00148 0.00032 0.00011
O24 -0.00072 0.00033 0.00004
Si1 -0.00425 -0.00097 -0.00070
Si2 0.00432 -0.01299 0.00612
Si3 0.00545 -0.26329 -0.11498
Si4 0.00629 0.01546 0.00303
Si5 0.06138 -0.11747 -0.12176
Cu1 -0.00069 -0.00062 0.00066
Cu2 -0.00295 -0.00250 0.00189
Cu3 0.00130 0.00485 0.00514
Cu4 -0.00086 -0.00233 -0.00442
Cu5 -0.00041 0.00177 0.00409
Cu6 -0.00047 -0.00054 0.00144
Cu7 0.00120 -0.00052 0.00151
Cu8 -0.00092 0.00150 -0.00275
Se1 0.00079 -0.00272 0.00082
Se2 0.00051 0.00108 0.00360
Se3 0.00261 0.00097 -0.00256
Sr1 0.00170 0.02064 -0.00853
Sr2 0.00013 0.00018 0.00347
Sr3 -0.00023 0.00122 0.00307
Sr4 -0.00070 -0.00072 -0.00049

O2 moved by -0.00001 -0.00446 0.01432; energy -100541.045020
O1 -0.00476 0.00937 -0.00966
O2 0.07016 -0.16955 -0.30950
O3 0.00060 -0.00121 0.00582
O4 0.00354 0.00014 0.00641
O5 0.00909 0.01915 0.03382
O6 0.00482 -0.00300 0.00601
O7 0.00097 0.00116 0.00272
O8 -0.00096 0.00274 0.00233
O9 0.00060 0.00084 -0.00174
O10 0.00150 -0.00057 -0.00417
O11 -0.00105 0.00012 0.00142
O12 -0.00322 -0.00582 -0.01229
O13 -0.00051 0.00116 0.00207
O14 -0.00018 0.00118 0.00366
O15 -0.00069 0.00318 -0.01125
O16 -0.02026 0.00362 0.02452
O17 0.00137 -0.00168 0.00253
O18 0.00554 0.02174 0.03078
O19 -0.00292 -0.00062 -0.00100
O20 0.00193 -0.00209 -0.00327
O21 -0.00008 -0.00156 0.00033
O22 0.00060 -0.00226 0.00171
O23 0.00033 -0.00243 0.00451
O24 0.00107 -0.00010 0.00436
Si1 -0.00474 0.00301 -0.00077
Si2 -0.00557 0.00987 -0.01809
Si3 0.00033 0.03416 0.07012
Si4 -0.00362 0.00190 0.00707
Si5 -0.05436 0.06553 0.18518
Cu1 0.00163 0.00209 -0.00023
Cu2 0.00176 -0.00096 -0.00016
Cu3 0.00039 -0.00020 0.00038
Cu4 -0.00131 0.00295 0.00130
Cu5 0.00193 -0.00117 -0.00372
Cu6 -0.00126 -0.00034 -0.00613
Cu7 -0.00043 0.00092 -0.00141
Cu8 0.00006 0.00042 0.00232
Se1 0.00155 -0.00394 -0.00494
Se2 0.00075 -0.00028 -0.00412
Se3 -0.00252 0.00606 -0.00724
Sr1 0.00077 0.00895 0.00323
Sr2 -0.00010 0.00037 -0.00526
Sr3 -0.00174 -0.00054 -0.00536
Sr4 -0.00101 -0.00234 0.00768

O2 moved by 0.00001 0.00446 -0.01432; energy -100541.045002
O1 0.00229 -0.01020 0.00860
O2 -0.07705 0.17661 0.31801
O3 -0.00101 0.00241 -0.00631
O4 -0.00338 0.00036 -0.00618
O5 -0.00728 -0.02106 -0.03224
O6 -0.00564 0.00538 -0.00509
O7 -0.00033 -0.00061 -0.00234
O8 -0.00011 0.00191 -0.00195
O9 0.00021 -0.00133 0.00156
O10 0.00132 0.00034 0.00420
O11 -0.00055 -0.00030 0.00023
O12 0.00300 0.00528 0.01181
O13 -0.00209 0.00071 -0.00352
O14 0.00081 0.00044 -0.00248
O15 0.00104 -0.00445 0.00958
O16 0.01992 -0.00507 -0.02788
O17 -0.00001 0.00044 -0.00158
O18 -0.00822 -0.02392 -0.03404
O19 0.00345 0.00173 0.00089
O20 -0.00070 0.00276 0.00267
O21 -0.00031 0.00164 -0.00084
O22 -0.00147 -0.00001 -0.00123
O23 0.00072 0.00343 -0.00185
O24 -0.00123 0.00037 -0.00255
Si1 0.00185 -0.00843 -0.00098
Si2 0.00520 -0.00882 0.01556
Si3 0.00042 -0.03663 -0.07218
Si4 -0.00102 0.00206 -0.00652
Si5 0.06378 -0.07526 -0.18778
Cu1 -0.00085 -0.00156 0.00074
Cu2 0.00124 0.00112 -0.00064
Cu3 -0.00141 0.00040 0.00038
Cu4 0.00003 -0.00277 -0.00070
Cu5 -0.00059 0.00073 0.00568
Cu6 0.00113 -0.00074 0.00553
Cu7 0.00181 -0.00119 0.00279
Cu8 -0.00031 -0.00071 -0.00210
Se1 -0.00016 -0.00156 0.00099
Se2 0.00112 0.00144 0.00422
Se3 0.00236 -0.00197 0.00423
Sr1 0.00111 -0.00677 -0.00234
Sr2 -0.00027 0.00003 0.00741
Sr3 0.00027 0.00138 0.00446
Sr4 0.00094 0.00238 -0.00621

O3 moved by 0.01500 0.00001 0.00000; energy -100541.043741
O1 -0.00354 -0.00031 -0.00028
O2 -0.00260 -0.00187 -0.00041
O3 -0.41983 -0.11023 0.06658
O4 0.03898 0.01842 -0.00095
O5 -0.00956 0.00571 -0.01517
O6 0.03053 -0.01242 -0.02401
O7 0.00103 0.00113 0.00174
O8 0.00347 0.00552 0.00708
O9 0.00142 0.00044 -0.00072
O10 0.00164 0.00049 0.00064
O11 -0.00107 0.00049 0.00238
O12 0.00087 0.00058 -0.00112
O13 -0.00259 0.00020 -0.00331
O14 0.00271 -0.00350 0.00012
O15 -0.00015 -0.00096 -0.00082
O16 -0.00061 -0.00097 -0.00046
O17 0.00061 -0.00394 -0.00059
O18 -0.00131 -0.00065 -0.00083
O19 0.00541 0.00341 0.00273
O20 0.00404 -0.00093 -0.00027
O21 -0.00056 0.00002 -0.00004
O22 -0.00075 -0.00084 -0.00085
O23 0.01514 0.00611 0.00258
O24 -0.00047 0.00086 -0.00011
Si1 -0.02512 0.00233 -0.00518
Si2 0.26508 0.09129 -0.11802
Si3 0.00616 0.00004 0.00446
Si4 -0.00445 0.00128 -0.00049
Si5 0.00314 -0.00110 0.00212
Cu1 0.09176 0.00817 0.08081
Cu2 0.00156 -0.00128 0.00088
Cu3 -0.00007 0.00024 0.00042
Cu4 -0.00076 0.00015 -0.00045
Cu5 0.00021 -0.00037 0.00132
Cu6 -0.00135 0.00074 -0.00102
Cu7 0.00645 -0.00524 0.00412
Cu8 -0.00017 -0.00003 -0.00029
Se1 0.00341 -0.00566 -0.00598
Se2 0.00211 0.00510 0.00101
Se3 0.00152 0.00142 -0.00091
Sr1 0.00484 0.00118 -0.00016
Sr2 -0.01473 0.00344 0.00478
Sr3 -0.00183 -0.00783 -0.00035
Sr4 -0.00055 -0.00067 -0.00099

O3 moved by -0.01500 -0.00001 0.00000; energy -100541.043825
O1 0.00095 -0.00030 -0.00051
O2 0.00072 -0.00042 -0.00164
O3 0.40394 0.10263 -0.04770
O4 -0.03783 -0.01720 0.00110
O5 0.01090 -0.00830 0.01653
O6 -0.03105 0.01464 0.02415
O7 -0.00041 -0.00057 -0.00132
O8 -0.00461 -0.00090 -0.00667
O9 -0.00062 -0.00091 0.00056
O10 0.00121 -0.00070 -0.00064
O11 -0.00053 -0.00067 -0.00077
O12 -0.00093 -0.00082 0.00069
O13 -0.00002 0.00169 0.00188
O14 -0.00204 0.00521 0.00108
O15 0.00055 -0.00049 -0.00115
O16 -0.00040 -0.00035 -0.00237
O17 0.00072 0.00282 0.00155
O18 -0.00107 -0.00090 -0.00178
O19 -0.00489 -0.00236 -0.00316
O20 -0.00280 0.00160 -0.00031
O21 0.00018 0.00004 -0.00048
O22 -0.00010 -0.00144 0.00134
O23 -0.01416 -0.00517 0.00008
O24 0.00032 -0.00063 0.00197
Si1 0.02212 -0.00775 0.00339
Si2 -0.24661 -0.08124 0.10269
Si3 -0.00531 -0.00181 -0.00547
Si4 -0.00028 0.00262 0.00096
Si5 0.00170 -0.00058 0.00407
Cu1 -0.09531 -0.00801 -0.08608
Cu2 0.00147 0.00145 -0.00166
Cu3 -0.00092 -0.00004 0.00038
Cu4 -0.00052 0.00009 0.00110
Cu5 0.00113 -0.00008 0.00059
Cu6 0.00122 -0.00183 0.00039
Cu7 -0.00491 0.00473 -0.00262
Cu8 -0.00007 -0.00026 0.00053
Se1 -0.00195 0.00014 0.00205
Se2 -0.00029 -0.00396 -0.00081
Se3 -0.00174 0.00273 -0.00215
Sr1 -0.00293 0.00094 0.00096
Sr2 0.01434 -0.00303 -0.00271
Sr3 0.00037 0.00864 -0.00060
Sr4 0.00048 0.00070 0.00255

O3 moved by -0.00396 0.01447 0.00000; energy -100541.046227
O1 -0.00348 0.00135 -0.00194
O2 -0.00097 -0.00342 -0.00378
O3 0.00617 -0.08772 0.04689
O4 0.01124 -0.00547 0.00096
O5 0.01227 0.01315 -0.03053
O6 -0.02390 0.00168 0.01671
O7 -0.00018 -0.00030 0.00071
O8 -0.00519 -0.00069 -0.00621
O9 0.00115 0.00131 0.00015
O10 0.00173 0.00052 -0.00027
O11 -0.00052 -0.00028 -0.00004
O12 0.00154 0.00256 -0.00452
O13 -0.00130 0.00176 0.00032
O14 -0.00004 0.00545 -0.00020
O15 0.00043 -0.00079 -0.00095
O16 -0.00026 -0.00057 -0.00257
O17 -0.00530 0.01976 0.00317
O18 -0.00122 -0.00090 -0.00205
O19 -0.00024 -0.00705 0.00178
O20 -0.00106 0.00301 0.00105
O21 0.00043 -0.00010 -0.00103
O22 -0.00021 -0.00158 0.00040
O23 0.00005 0.00057 0.00125
O24 0.00012 0.00006 0.00028
Si1 0.00727 -0.00588 -0.00208
Si2 0.00943 0.05442 -0.01325
Si3 0.00661 -0.00121 0.01247
Si4 -0.00326 -0.00183 0.00070
Si5 0.00151 0.00007 0.00474
Cu1 -0.01790 0.01455 -0.01511
Cu2 0.00074 0.00204 -0.00101
Cu3 -0.00052 -0.00003 0.00054
Cu4 -0.00078 0.00007 0.00168
Cu5 0.00073 -0.00038 0.00079
Cu6 0.00117 -0.00258 0.00123
Cu7 -0.00034 0.00379 -0.00443
Cu8 -0.00004 -0.00019 0.00059
Se1 -0.00002 0.00058 -0.00168
Se2 0.00474 -0.00666 -0.00078
Se3 -0.00104 0.00267 -0.00018
Sr1 0.00018 -0.00267 -0.00274
Sr2 0.00187 0.00335 -0.00084
Sr3 -0.00187 -0.00241 -0.00143
Sr4 0.00028 -0.00003 0.00121

O3 moved by 0.00396 -0.01447 0.00000; energy -100541.046196
O1 0.00087 -0.00196 0.00114
O2 -0.00092 0.00111 0.00173
O3 -0.00633 0.09152 -0.04954
O4 -0.01125 0.00586 -0.00074
O5 -0.01046 -0.01557 0.03124
O6 0.02310 0.00088 -0.01611
O7 0.00082 0.00085 -0.00033
O8 0.00415 0.00531 0.00662
O9 -0.00035 -0.00180 -0.00030
O10 0.00111 -0.00072 0.00030
O11 -0.00107 0.00009 0.00166
O12 -0.00158 -0.00276 0.00406
O13 -0.00125 0.00018 -0.00165
O14 0.00059 -0.00382 0.00146
O15 -0.00002 -0.00066 -0.00099
O16 -0.00075 -0.00074 -0.00024
O17 0.00668 -0.02124 -0.00212
O18 -0.00117 -0.00065 -0.00055
O19 0.00073 0.00807 -0.00201
O20 0.00228 -0.00227 -0.00159
O21 -0.00080 0.00016 0.00051
O22 -0.00065 -0.00071 0.00008
O23 0.00101 0.00050 0.00139
O24 -0.00028 0.00020 0.00156
Si1 -0.01009 0.00037 0.00025
Si2 -0.01159 -0.05473 0.01194
Si3 -0.00571 -0.00056 -0.01339
Si4 -0.00147 0.00569 -0.00027
Si5 0.00333 -0.00174 0.00142
Cu1 0.01942 -0.01411 0.01656
Cu2 0.00232 -0.00186 0.00018
Cu3 -0.00047 0.00022 0.00025
Cu4 -0.00050 0.00016 -0.00103
Cu5 0.00063 -0.00006 0.00111
Cu6 -0.00130 0.00149 -0.00189
Cu7 0.00227 -0.00488 0.00659
Cu8 -0.00020 -0.00010 -0.00034
Se1 0.00138 -0.00606 -0.00223
Se2 -0.00288 0.00769 0.00060
Se3 0.00083 0.00148 -0.00286
Sr1 0.00170 0.00476 0.00362
Sr2 -0.00218 -0.00295 0.00302
Sr3 0.00044 0.00329 0.00053
Sr4 -0.00036 0.00006 0.00032

O3 moved by -0.00001 -0.00446 0.01432; energy -100541.044804
O1 0.00186 -0.00262 0.00314
O2 -0.00148 0.00198 0.00656
O3 0.08399 0.09894 -0.25646
O4 0.00393 0.00476 -0.01224
O5 -0.01584 -0.03373 0.03659
O6 -0.02381 0.01120 0.00482
O7 0.00216 0.00119 -0.00008
O8 0.00738 0.00793 0.01011
O9 -0.00125 -0.00160 -0.00094
O10 0.00049 0.00004 0.00289
O11 -0.00028 0.00013 0.00518
O12 -0.00295 -0.00314 0.00842
O13 -0.00081 0.00025 -0.00269
O14 -0.00148 0.00234 0.00034
O15 -0.00001 -0.00012 0.00223
O16 -0.00136 -0.00103 0.00236
O17 0.00261 -0.00842 -0.00311
O18 -0.00072 -0.00054 0.00212
O19 0.00147 0.00359 -0.00512
O20 -0.00120 0.00226 0.00080
O21 -0.00172 -0.00059 0.00234
O22 -0.00085 -0.00189 0.00279
O23 0.00021 0.00328 -0.00533
O24 -0.00012 -0.00033 0.00261
Si1 0.00576 -0.00859 0.00465
Si2 -0.13363 -0.06904 0.13081
Si3 -0.00798 0.00167 -0.02334
Si4 0.00173 0.00486 -0.00366
Si5 0.00384 -0.00253 -0.00489
Cu1 0.07619 0.00104 0.09514
Cu2 0.00214 -0.00040 -0.00029
Cu3 -0.00031 -0.00062 -0.00100
Cu4 -0.00053 0.00022 -0.00315
Cu5 0.00086 -0.00037 -0.00029
Cu6 -0.00141 0.00124 -0.00279
Cu7 -0.00224 -0.00275 0.00738
Cu8 -0.00013 -0.00030 -0.00168
Se1 -0.00114 -0.00762 -0.00568
Se2 0.00044 -0.00336 0.00321
Se3 0.00099 0.00357 -0.00605
Sr1 0.00007 -0.00216 -0.00117
Sr2 0.00448 0.00031 0.00469
Sr3 0.00100 0.00108 0.00443
Sr4 -0.00033 -0.00018 -0.00368

O3 moved by 0.00001 0.00446 -0.01432; energy -100541.044789
O1 -0.00452 0.00203 -0.00396
O2 -0.00040 -0.00431 -0.00866
O3 -0.08869 -0.09913 0.26130
O4 -0.00413 -0.00437 0.01248
O5 0.01807 0.03236 -0.03637
O6 0.02305 -0.00888 -0.00386
O7 -0.00148 -0.00063 0.00044
O8 -0.00831 -0.00329 -0.00960
O9 0.00208 0.00113 0.00082
O10 0.00236 -0.00023 -0.00286
O11 -0.00130 -0.00033 -0.00355
O12 0.00294 0.00297 -0.00897
O13 -0.00180 0.00169 0.00128
O14 0.00208 -0.00069 0.00086
O15 0.00041 -0.00134 -0.00418
O16 0.00036 -0.00030 -0.00519
O17 -0.00125 0.00723 0.00406
O18 -0.00166 -0.00101 -0.00474
O19 -0.00115 -0.00260 0.00498
O20 0.00242 -0.00152 -0.00134
O21 0.00136 0.00064 -0.00287
O22 -0.00002 -0.00040 -0.00229
O23 0.00082 -0.00226 0.00798
O24 -0.00004 0.00056 -0.00079
Si1 -0.00857 0.00307 -0.00652
Si2 0.14151 0.07242 -0.13532
Si3 0.00901 -0.00344 0.02267
Si4 -0.00652 -0.00105 0.00410
Si5 0.00098 0.00087 0.01110
Cu1 -0.08047 -0.00120 -0.09806
Cu2 0.00091 0.00059 -0.00054
Cu3 -0.00068 0.00081 0.00180
Cu4 -0.00075 0.00002 0.00381
Cu5 0.00049 -0.00008 0.00222
Cu6 0.00128 -0.00232 0.00216
Cu7 0.00418 0.00153 -0.00532
Cu8 -0.00011 0.00001 0.00193
Se1 0.00245 0.00214 0.00180
Se2 0.00146 0.00437 -0.00319
Se3 -0.00122 0.00061 0.00302
Sr1 0.00182 0.00424 0.00195
Sr2 -0.00478 0.00004 -0.00249
Sr3 -0.00245 -0.00019 -0.00535
Sr4 0.00026 0.00020 0.00522

O4 moved by 0.01500 0.00001 0.00000; energy -100541.044193
O1 0.00363 -0.00162 0.00187
O2 -0.00049 0.00112 0.00329
O3 0.03776 0.02246 0.01080
O4 -0.35484 -0.13558 -0.24710
O5 0.01815 -0.00669 0.03533
O6 -0.01180 0.00666 0.00437
O7 -0.00475 0.00184 0.00643
O8 -0.00407 0.00180 -0.00136
O9 -0.00238 0.00387 -0.00380
O10 0.00118 0.00017 -0.00095
O11 -0.00150 -0.00105 0.00077
O12 -0.00249 -0.00255 0.00202
O13 0.00077 -0.00003 -0.00173
O14 0.00904 0.00544 0.00033
O15 0.00011 -0.00021 -0.00032
O16 -0.00076 -0.00048 -0.00089
O17 0.00169 0.00125 -0.00056
O18 -0.00062 -0.00053 -0.00027
O19 0.00012 -0.00265 -0.00073
O20 -0.00209 0.00041 -0.00076
O21 -0.00052 -0.00007 0.00057
O22 0.00230 -0.00065 0.00381
O23 0.00281 -0.00289 -0.00355
O24 0.00251 -0.00237 0.00412
Si1 0.00716 0.00043 0.00531
Si2 0.28293 0.11516 0.18059
Si3 -0.00424 0.00276 -0.01489
Si4 0.00261 0.00343 0.00262
Si5 0.00265 -0.00216 0.00067
Cu1 -0.00463 -0.00037 -0.00414
Cu2 -0.00008 -0.00015 0.00052
Cu3 -0.00087 -0.00035 -0.00013
Cu4 -0.00047 0.00042 0.00007
Cu5 0.00038 -0.00075 -0.00034
Cu6 0.00017 -0.00082 -0.00009
Cu7 0.00336 -0.00366 0.00315
Cu8 -0.00015 -0.00034 0.00007
Se1 0.00679 -0.00018 0.00058
Se2 -0.00834 0.00102 0.00598
Se3 -0.00201 0.00286 -0.00408
Sr1 -0.00069 -0.00064 -0.00077
Sr2 0.01568 -0.00933 0.01161
Sr3 0.00572 0.00454 0.00076
Sr4 0.00029 0.00046 0.00083

O4 moved by -0.01500 -0.00001 0.00000; energy -100541.044118
O1 -0.00626 0.00102 -0.00265
O2 -0.00138 -0.00344 -0.00537
O3 -0.03905 -0.02188 -0.01154
O4 0.36962 0.14807 0.26337
O5 -0.01657 0.00429 -0.03464
O6 0.01104 -0.00388 -0.00323
O7 0.00532 -0.00129 -0.00612
O8 0.00303 0.00289 0.00164
O9 0.00315 -0.00433 0.00367
O10 0.00167 -0.00037 0.00098
O11 -0.00009 0.00086 0.00083
O12 0.00246 0.00237 -0.00250
O13 -0.00332 0.00191 0.00030
O14 -0.00828 -0.00372 0.00092
O15 0.00030 -0.00125 -0.00162
O16 -0.00025 -0.00083 -0.00193
O17 -0.00032 -0.00248 0.00153
O18 -0.00176 -0.00102 -0.00234
O19 0.00042 0.00370 0.00058
O20 0.00327 0.00034 0.00022
O21 0.00014 0.00013 -0.00109
O22 -0.00312 -0.00162 -0.00328
O23 -0.00183 0.00380 0.00618
O24 -0.00264 0.00256 -0.00229
Si1 -0.00972 -0.00593 -0.00709
Si2 -0.29822 -0.12498 -0.19983
Si3 0.00517 -0.00455 0.01400
Si4 -0.00735 0.00042 -0.00220
Si5 0.00217 0.00051 0.00551
Cu1 0.00540 0.00087 0.00480
Cu2 0.00311 0.00033 -0.00128
Cu3 -0.00013 0.00054 0.00092
Cu4 -0.00081 -0.00018 0.00060
Cu5 0.00098 0.00030 0.00225
Cu6 -0.00031 -0.00026 -0.00055
Cu7 -0.00201 0.00341 -0.00180
Cu8 -0.00009 0.00005 0.00018
Se1 -0.00551 -0.00533 -0.00434
Se2 0.01014 0.00005 -0.00587
Se3 0.00180 0.00131 0.00102
Sr1 0.00254 0.00272 0.00158
Sr2 -0.01512 0.00896 -0.00856
Sr3 -0.00720 -0.00368 -0.00165
Sr4 -0.00036 -0.00042 0.00072

O4 moved by -0.00396 0.01447 0.00000; energy -100541.045914
O1 -0.00344 0.00126 -0.00158
O2 -0.00094 -0.00349 -0.00281
O3 0.00695 -0.00610 0.00116
O4 -0.04234 -0.14486 -0.04343
O5 -0.01622 -0.00707 -0.02536
O6 0.00979 0.02175 0.02830
O7 0.00005 -0.00303 0.00842
O8 0.00369 0.00125 -0.00810
O9 0.00176 0.00344 -0.00681
O10 0.00135 0.00122 -0.00081
O11 -0.00102 -0.00151 0.00124
O12 0.00022 0.00116 -0.00190
O13 -0.00626 0.00342 0.00055
O14 0.00134 -0.00137 0.00178
O15 0.00057 -0.00067 0.00017
O16 -0.00038 -0.00054 -0.00125
O17 0.00204 0.00126 -0.00059
O18 -0.00104 -0.00071 -0.00103
O19 -0.00233 -0.00011 0.00148
O20 -0.00230 0.00558 0.00214
O21 0.00001 0.00028 -0.00007
O22 -0.00232 -0.00056 -0.00296
O23 -0.00759 0.01309 0.00125
O24 0.00051 0.00498 0.00377
Si1 0.01346 -0.01371 -0.00986
Si2 0.04277 0.08888 0.04919
Si3 0.00273 -0.00174 0.00720
Si4 0.00072 -0.00267 0.00319
Si5 0.00162 0.00002 0.00235
Cu1 0.00167 0.00122 -0.00102
Cu2 0.00066 0.00127 0.00074
Cu3 -0.00041 0.00029 0.00044
Cu4 -0.00085 0.00013 0.00117
Cu5 0.00018 -0.00019 0.00038
Cu6 0.00029 -0.00160 -0.00113
Cu7 0.00063 -0.00131 0.00083
Cu8 -0.00010 -0.00015 0.00029
Se1 0.00223 0.00778 -0.00378
Se2 0.00610 0.00019 0.00240
Se3 -0.00105 -0.00002 -0.00134
Sr1 -0.00184 -0.00346 -0.00079
Sr2 -0.01307 0.01522 -0.00541
Sr3 0.00174 0.02147 0.00231
Sr4 0.00041 -0.00030 -0.00074

O4 moved by 0.00396 -0.01447 0.00000; energy -100541.045923
O1 0.00084 -0.00189 0.00082
O2 -0.00095 0.00121 0.00079
O3 -0.00713 0.00753 -0.00160
O4 0.03972 0.14141 0.04150
O5 0.01791 0.00445 0.02655
O6 -0.01097 -0.01944 -0.02799
O7 0.00061 0.00354 -0.00801
O8 -0.00479 0.00341 0.00853
O9 -0.00090 -0.00395 0.00657
O10 0.00150 -0.00142 0.00083
O11 -0.00057 0.00133 0.00039
O12 -0.00028 -0.00139 0.00147
O13 0.00357 -0.00151 -0.00196
O14 -0.00069 0.00297 -0.00059
O15 -0.00017 -0.00079 -0.00210
O16 -0.00063 -0.00077 -0.00155
O17 -0.00062 -0.00249 0.00153
O18 -0.00134 -0.00083 -0.00156
O19 0.00294 0.00126 -0.00160
O20 0.00351 -0.00484 -0.00271
O21 -0.00040 -0.00022 -0.00041
O22 0.00149 -0.00171 0.00349
O23 0.00873 -0.01214 0.00129
O24 -0.00063 -0.00469 -0.00184
Si1 -0.01627 0.00819 0.00825
Si2 -0.04209 -0.08568 -0.05051
Si3 -0.00184 -0.00003 -0.00824
Si4 -0.00544 0.00655 -0.00274
Si5 0.00321 -0.00170 0.00379
Cu1 -0.00100 -0.00070 0.00158
Cu2 0.00236 -0.00107 -0.00156
Cu3 -0.00059 -0.00009 0.00035
Cu4 -0.00043 0.00010 -0.00053
Cu5 0.00117 -0.00026 0.00154
Cu6 -0.00042 0.00052 0.00046
Cu7 0.00082 0.00099 0.00054
Cu8 -0.00013 -0.00013 -0.00005
Se1 -0.00086 -0.01325 -0.00008
Se2 -0.00419 0.00105 -0.00225
Se3 0.00082 0.00417 -0.00175
Sr1 0.00372 0.00556 0.00160
Sr2 0.01360 -0.01526 0.00832
Sr3 -0.00267 -0.01832 -0.00279
Sr4 -0.00048 0.00032 0.00225

O4 moved by -0.00001 -0.00446 0.01432; energy -100541.045283
O1 0.00096 -0.00394 0.00482
O2 -0.00128 0.00292 0.00656
O3 -0.00637 0.00152 -0.01373
O4 -0.19839 -0.05019 -0.23798
O5 0.03581 -0.00539 0.03793
O6 0.00363 0.02223 0.00639
O7 -0.00042 0.00730 0.01900
O8 -0.00585 -0.00384 0.01212
O9 0.00023 -0.00752 0.00407
O10 0.00085 -0.00077 0.00483
O11 -0.00137 0.00049 0.00643
O12 -0.00186 -0.00166 0.00684
O13 -0.00193 0.00134 -0.00323
O14 0.00336 0.00360 -0.00201
O15 -0.00012 -0.00028 0.00248
O16 -0.00121 -0.00135 0.00181
O17 -0.00026 0.00063 -0.00231
O18 -0.00011 -0.00022 0.00225
O19 -0.00132 0.00378 -0.00017
O20 -0.00055 0.00085 0.00069
O21 -0.00146 -0.00056 0.00215
O22 0.00064 -0.00182 0.00432
O23 -0.00026 -0.00053 -0.00651
O24 0.00100 -0.00273 0.00185
Si1 0.00868 -0.00897 0.00443
Si2 0.14128 0.05808 0.16312
Si3 -0.00190 0.00103 -0.02008
Si4 -0.00275 0.00533 -0.00817
Si5 0.00346 -0.00213 -0.00444
Cu1 0.00003 -0.00147 0.00330
Cu2 0.00214 0.00020 -0.00082
Cu3 0.00020 -0.00091 -0.00110
Cu4 -0.00075 0.00043 -0.00374
Cu5 -0.00110 -0.00138 -0.00019
Cu6 -0.00027 -0.00012 -0.00112
Cu7 0.00241 0.00112 0.00382
Cu8 -0.00030 -0.00018 -0.00220
Se1 0.01171 -0.00488 -0.01432
Se2 0.00051 0.00020 0.00671
Se3 0.00044 0.00395 -0.00544
Sr1 0.00010 0.00106 -0.00132
Sr2 0.01313 -0.01030 0.01821
Sr3 -0.00058 -0.00410 0.00949
Sr4 -0.00012 -0.00087 -0.00474

O4 moved by 0.00001 0.00446 -0.01432; energy -100541.045288
O1 -0.00364 0.00338 -0.00564
O2 -0.00060 -0.00525 -0.00864
O3 0.00625 -0.00018 0.01333
O4 0.20376 0.05559 0.23846
O5 -0.03512 0.00303 -0.03741
O6 -0.00463 -0.01998 -0.00543
O7 0.00117 -0.00649 -0.01821
O8 0.00467 0.00821 -0.01138
O9 0.00061 0.00716 -0.00425
O10 0.00200 0.00058 -0.00480
O11 -0.00022 -0.00066 -0.00476
O12 0.00183 0.00147 -0.00730
O13 -0.00064 0.00052 0.00176
O14 -0.00270 -0.00196 0.00318
O15 0.00052 -0.00118 -0.00440
O16 0.00021 0.00002 -0.00462
O17 0.00162 -0.00186 0.00327
O18 -0.00227 -0.00132 -0.00485
O19 0.00192 -0.00271 0.00010
O20 0.00175 -0.00007 -0.00122
O21 0.00109 0.00061 -0.00268
O22 -0.00149 -0.00047 -0.00382
O23 0.00129 0.00158 0.00917
O24 -0.00116 0.00295 -0.00005
Si1 -0.01147 0.00341 -0.00632
Si2 -0.14742 -0.06124 -0.16686
Si3 0.00282 -0.00282 0.01928
Si4 -0.00198 -0.00150 0.00858
Si5 0.00138 0.00047 0.01060
Cu1 0.00069 0.00202 -0.00278
Cu2 0.00088 -0.00001 0.00003
Cu3 -0.00118 0.00110 0.00190
Cu4 -0.00053 -0.00018 0.00436
Cu5 0.00243 0.00092 0.00212
Cu6 0.00014 -0.00095 0.00048
Cu7 -0.00098 -0.00140 -0.00239
Cu8 0.00006 -0.00011 0.00245
Se1 -0.01030 -0.00070 0.01032
Se2 0.00133 0.00098 -0.00662
Se3 -0.00064 0.00022 0.00241
Sr1 0.00177 0.00100 0.00210
Sr2 -0.01237 0.01001 -0.01541
Sr3 -0.00086 0.00490 -0.01034
Sr4 0.00005 0.00088 0.00624

O5 moved by 0.01500 0.00001 0.00000; energy -100541.045619
O1 0.02387 -0.01869 0.02570
O2 -0.00716 0.00523 0.00955
O3 -0.01035 0.00963 -0.01524
O4 0.01755 -0.01277 0.03357
O5 -0.16800 0.10441 -0.20420
O6 0.00731 -0.02472 0.00287
O7 -0.00004 0.00073 0.00265
O8 -0.00183 0.00126 0.00107
O9 0.00928 0.00634 -0.00344
O10 0.00334 0.00034 -0.00209
O11 -0.00102 -0.00001 0.00133
O12 -0.00576 0.00865 -0.01616
O13 -0.00256 0.00035 -0.00190
O14 0.00274 0.00094 -0.00150
O15 -0.00063 -0.00045 -0.00086
O16 -0.00121 -0.00110 -0.00056
O17 0.00136 -0.00198 -0.00003
O18 -0.00073 -0.00015 -0.00002
O19 0.00467 0.00109 -0.00034
O20 0.00140 -0.00047 -0.00187
O21 -0.00048 0.00056 0.00134
O22 -0.00014 -0.00122 0.00114
O23 0.00594 0.00245 0.00067
O24 0.00057 0.00016 0.00245
Si1 -0.01580 -0.00086 0.00091
Si2 0.06209 -0.05553 0.05731
Si3 0.07592 -0.01984 0.10448
Si4 -0.00333 -0.00389 0.00614
Si5 0.00446 -0.00305 -0.00021
Cu1 0.00259 0.00042 0.00293
Cu2 -0.00231 -0.00151 0.00339
Cu3 -0.00031 0.00019 0.00005
Cu4 -0.00111 0.00049 0.00109
Cu5 0.00036 -0.00040 0.00062
Cu6 -0.00014 -0.00066 -0.00053
Cu7 0.00229 -0.00085 0.00142
Cu8 -0.00207 0.00069 -0.00116
Se1 0.00316 -0.00214 -0.00512
Se2 0.00333 0.00117 -0.00012
Se3 0.00009 0.00238 -0.00351
Sr1 0.00091 0.00677 0.00328
Sr2 -0.00471 0.00237 -0.00135
Sr3 -0.00299 -0.00558 -0.00460
Sr4 -0.00056 -0.00078 0.00081

O5 moved by -0.01500 -0.00001 0.00000; energy -100541.045595
O1 -0.02698 0.01859 -0.02719
O2 0.00540 -0.00752 -0.01156
O3 0.01010 -0.00836 0.01474
O4 -0.01717 0.01311 -0.03267
O5 0.16955 -0.10648 0.20635
O6 -0.00838 0.02690 -0.00201
O7 0.00069 -0.00017 -0.00224
O8 0.00075 0.00337 -0.00068
O9 -0.00830 -0.00661 0.00326
O10 -0.00052 -0.00055 0.00208
O11 -0.00057 -0.00017 0.00029
O12 0.00562 -0.00894 0.01583
O13 -0.00003 0.00154 0.00049
O14 -0.00211 0.00067 0.00269
O15 0.00103 -0.00099 -0.00109
O16 0.00020 -0.00021 -0.00225
O17 0.00001 0.00075 0.00100
O18 -0.00165 -0.00138 -0.00256
O19 -0.00412 -0.00003 0.00023
O20 -0.00019 0.00118 0.00130
O21 0.00012 -0.00051 -0.00188
O22 -0.00072 -0.00106 -0.00067
O23 -0.00492 -0.00143 0.00202
O24 -0.00073 0.00009 -0.00064
Si1 0.01300 -0.00458 -0.00274
Si2 -0.06354 0.05537 -0.05853
Si3 -0.07396 0.01849 -0.10789
Si4 -0.00128 0.00782 -0.00559
Si5 0.00042 0.00134 0.00634
Cu1 -0.00181 0.00018 -0.00248
Cu2 0.00527 0.00171 -0.00422
Cu3 -0.00069 0.00000 0.00075
Cu4 -0.00017 -0.00025 -0.00046
Cu5 0.00098 -0.00005 0.00131
Cu6 0.00000 -0.00042 -0.00012
Cu7 -0.00088 0.00055 -0.00004
Cu8 0.00186 -0.00098 0.00143
Se1 -0.00177 -0.00338 0.00119
Se2 -0.00147 0.00009 0.00032
Se3 -0.00030 0.00177 0.00049
Sr1 0.00097 -0.00472 -0.00247
Sr2 0.00432 -0.00198 0.00349
Sr3 0.00153 0.00640 0.00365
Sr4 0.00049 0.00081 0.00073

O5 moved by -0.00396 0.01447 0.00000; energy -100541.044369
O1 -0.03306 0.00863 -0.02716
O2 0.00377 -0.00218 0.01678
O3 0.00910 0.01440 -0.02442
O4 -0.00976 -0.00349 -0.01505
O5 0.14396 -0.30263 0.29259
O6 -0.02899 0.04489 -0.00408
O7 0.00067 -0.00021 -0.00173
O8 -0.00042 0.00142 -0.00201
O9 0.00619 0.00204 0.00134
O10 0.00200 0.00289 0.00004
O11 -0.00118 0.00067 -0.00194
O12 0.01366 0.00555 -0.03071
O13 -0.00055 0.00186 0.00004
O14 -0.00212 0.00050 0.00362
O15 0.00004 0.00117 -0.00022
O16 -0.00128 -0.00186 -0.00133
O17 -0.00014 0.00368 0.00112
O18 -0.00102 0.00031 0.00006
O19 -0.00183 0.00044 0.00275
O20 -0.00175 0.01316 0.00400
O21 0.00087 -0.00078 -0.00246
O22 -0.00059 -0.00122 -0.00152
O23 -0.00216 0.00514 0.00029
O24 -0.00075 0.00043 -0.00139
Si1 0.01777 -0.01423 -0.00971
Si2 -0.07761 0.19285 -0.14762
Si3 -0.03512 0.05111 -0.06195
Si4 -0.01179 -0.01081 0.00087
Si5 0.00542 -0.00379 -0.00060
Cu1 0.00256 0.00168 -0.00176
Cu2 0.00452 0.00429 -0.00317
Cu3 -0.00045 -0.00029 0.00089
Cu4 -0.00077 0.00078 0.00433
Cu5 0.00090 -0.00023 0.00121
Cu6 0.00023 -0.00068 0.00046
Cu7 0.00289 -0.00368 0.00339
Cu8 0.00117 -0.00056 0.00215
Se1 -0.00116 -0.00128 0.00228
Se2 -0.00133 -0.00088 -0.00080
Se3 -0.00072 0.00205 0.00156
Sr1 0.00031 -0.01133 -0.00363
Sr2 0.00047 -0.00017 0.00583
Sr3 -0.00196 0.00113 -0.00279
Sr4 0.00002 -0.00082 0.00044

O5 moved by 0.00396 -0.01447 0.00000; energy -100541.044337
O1 0.03004 -0.00937 0.02596
O2 -0.00569 0.00010 -0.01862
O3 -0.00979 -0.01327 0.02430
O4 0.00999 0.00411 0.01545
O5 -0.14901 0.31377 -0.30741
O6 0.02893 -0.04398 0.00514
O7 -0.00003 0.00076 0.00213
O8 -0.00065 0.00322 0.00239
O9 -0.00534 -0.00255 -0.00151
O10 0.00084 -0.00311 -0.00004
O11 -0.00041 -0.00086 0.00358
O12 -0.01361 -0.00613 0.03009
O13 -0.00203 0.00003 -0.00146
O14 0.00271 0.00112 -0.00237
O15 0.00033 -0.00259 -0.00173
O16 0.00025 0.00055 -0.00144
O17 0.00151 -0.00492 -0.00015
O18 -0.00135 -0.00183 -0.00260
O19 0.00251 0.00071 -0.00287
O20 0.00310 -0.01239 -0.00469
O21 -0.00125 0.00083 0.00194
O22 -0.00027 -0.00107 0.00201
O23 0.00332 -0.00410 0.00242
O24 0.00059 -0.00017 0.00324
Si1 -0.02098 0.00872 0.00794
Si2 0.08302 -0.20280 0.15993
Si3 0.03652 -0.05381 0.06152
Si4 0.00698 0.01479 -0.00022
Si5 -0.00050 0.00201 0.00662
Cu1 -0.00178 -0.00114 0.00237
Cu2 -0.00151 -0.00412 0.00236
Cu3 -0.00054 0.00048 -0.00009
Cu4 -0.00051 -0.00053 -0.00369
Cu5 0.00046 -0.00022 0.00070
Cu6 -0.00037 -0.00040 -0.00112
Cu7 -0.00150 0.00340 -0.00202
Cu8 -0.00140 0.00027 -0.00189
Se1 0.00255 -0.00423 -0.00623
Se2 0.00315 0.00202 0.00094
Se3 0.00052 0.00211 -0.00462
Sr1 0.00167 0.01347 0.00453
Sr2 -0.00084 0.00056 -0.00371
Sr3 0.00049 -0.00028 0.00185
Sr4 -0.00010 0.00084 0.00110

O5 moved by -0.00001 -0.00446 0.01432; energy -100541.041169
O1 0.03505 -0.01659 0.01803
O2 0.00402 0.02355 0.03336
O3 -0.01767 -0.03969 0.03451
O4 0.03553 -0.01423 0.03493
O5 -0.22504 0.33629 -0.69121
O6 0.01312 -0.02012 -0.00980
O7 -0.00165 0.00031 0.00492
O8 -0.00107 0.00379 0.00475
O9 -0.00222 -0.00178 -0.00801
O10 -0.00127 -0.00412 -0.00106
O11 -0.00036 -0.00133 0.00802
O12 -0.02469 -0.03553 0.05531
O13 -0.00059 0.00137 0.00080
O14 -0.00074 0.00211 0.00489
O15 -0.00138 0.00159 0.00112
O16 -0.00277 0.00086 0.00496
O17 0.00005 -0.00007 0.00074
O18 0.00049 0.00143 0.00645
O19 0.00151 0.00099 -0.00481
O20 0.00243 -0.01128 -0.00820
O21 -0.00237 0.00011 0.00430
O22 0.00019 -0.00148 0.00442
O23 0.00093 -0.00251 -0.00187
O24 0.00178 0.00027 0.00675
Si1 -0.01097 0.00624 0.01144
Si2 0.08768 -0.19465 0.21834
Si3 0.09344 -0.05123 0.30037
Si4 0.01471 0.02277 0.01553
Si5 0.00934 -0.01018 -0.01430
Cu1 0.00356 -0.00100 0.00533
Cu2 -0.00400 -0.00327 0.00345
Cu3 -0.00064 -0.00032 -0.00165
Cu4 0.00008 -0.00013 -0.00852
Cu5 0.00070 -0.00061 -0.00188
Cu6 -0.00031 -0.00079 -0.00367
Cu7 -0.00312 0.00517 -0.00332
Cu8 -0.00113 0.00016 -0.00272
Se1 0.00442 -0.00439 -0.01237
Se2 -0.00141 -0.00192 0.00071
Se3 0.00022 0.00294 -0.01010
Sr1 0.00055 0.00995 0.00901
Sr2 -0.00227 0.00345 -0.00632
Sr3 -0.00321 -0.00644 -0.00156
Sr4 -0.00095 0.00029 -0.00107

O5 moved by 0.00001 0.00446 -0.01432; energy -100541.041086
O1 -0.03833 0.01611 -0.01901
O2 -0.00608 -0.02616 -0.03565
O3 0.01671 0.03977 -0.03428
O4 -0.03454 0.01440 -0.03411
O5 0.23059 -0.32332 0.70883
O6 -0.01427 0.02294 0.01043
O7 0.00233 0.00027 -0.00453
O8 0.00001 0.00082 -0.00437
O9 0.00293 0.00122 0.00795
O10 0.00415 0.00397 0.00113
O11 -0.00123 0.00115 -0.00641
O12 0.02540 0.03623 -0.05762
O13 -0.00202 0.00048 -0.00227
O14 0.00140 -0.00049 -0.00373
O15 0.00178 -0.00306 -0.00305
O16 0.00177 -0.00219 -0.00779
O17 0.00132 -0.00117 0.00022
O18 -0.00289 -0.00297 -0.00908
O19 -0.00093 0.00012 0.00474
O20 -0.00125 0.01209 0.00774
O21 0.00200 -0.00006 -0.00483
O22 -0.00106 -0.00080 -0.00394
O23 0.00009 0.00355 0.00449
O24 -0.00195 -0.00002 -0.00494
Si1 0.00825 -0.01177 -0.01327
Si2 -0.07891 0.17696 -0.20568
Si3 -0.10561 0.05318 -0.33176
Si4 -0.01960 -0.01903 -0.01540
Si5 -0.00451 0.00851 0.02050
Cu1 -0.00271 0.00152 -0.00469
Cu2 0.00708 0.00347 -0.00429
Cu3 -0.00035 0.00050 0.00245
Cu4 -0.00138 0.00039 0.00927
Cu5 0.00065 0.00016 0.00381
Cu6 0.00017 -0.00028 0.00303
Cu7 0.00447 -0.00541 0.00469
Cu8 0.00089 -0.00045 0.00299
Se1 -0.00306 -0.00110 0.00842
Se2 0.00323 0.00316 -0.00060
Se3 -0.00041 0.00122 0.00709
Sr1 0.00132 -0.00789 -0.00825
Sr2 0.00190 -0.00304 0.00849
Sr3 0.00176 0.00724 0.00070
Sr4 0.00089 -0.00027 0.00258

O6 moved by 0.01500 0.00001 0.00000; energy -100541.043170
O1 0.00101 0.00215 0.00097
O2 0.00121 -0.00239 0.00404
O3 0.03040 -0.01516 -0.02933
O4 -0.01142 0.00767 0.00665
O5 0.00877 -0.02902 0.00627
O6 -0.49833 0.20816 0.07277
O7 -0.00028 0.00011 0.00094
O8 -0.00147 0.00157 -0.00041
O9 0.00392 -0.00225 -0.00034
O10 0.00601 -0.00156 -0.00206
O11 -0.00121 -0.00030 0.00002
O12 -0.00210 -0.00545 -0.00017
O13 -0.00322 0.00038 -0.00101
O14 0.00196 0.00105 -0.00082
O15 -0.00163 -0.00033 0.00010
O16 -0.00109 -0.00075 -0.00141
O17 0.00147 0.00297 -0.00215
O18 -0.00047 -0.00024 -0.00102
O19 0.04132 0.00973 -0.01079
O20 0.01830 -0.02788 -0.01531
O21 0.00028 0.00051 -0.00050
O22 0.00000 -0.00073 -0.00004
O23 0.03288 -0.01109 0.01953
O24 0.00100 0.00030 0.00237
Si1 0.30704 -0.10063 -0.00880
Si2 0.07081 -0.04892 -0.03457
Si3 -0.00264 0.00512 -0.01279
Si4 -0.01086 0.01272 0.00614
Si5 0.00336 -0.00224 -0.00005
Cu1 -0.00746 -0.00504 -0.00723
Cu2 0.00095 -0.00405 -0.00062
Cu3 -0.00053 0.00001 0.00045
Cu4 -0.00061 0.00028 0.00066
Cu5 0.00040 -0.00031 0.00123
Cu6 0.00019 -0.00071 -0.00015
Cu7 0.00308 -0.00285 0.00406
Cu8 -0.00050 0.00013 0.00040
Se1 0.00229 -0.00189 -0.00111
Se2 0.00242 0.00191 0.00253
Se3 -0.00115 0.00151 -0.00146
Sr1 0.01175 0.00655 0.00346
Sr2 -0.00302 -0.00414 -0.00275
Sr3 -0.00263 0.00500 -0.00317
Sr4 -0.00021 0.00006 0.00548

O6 moved by -0.01500 -0.00001 0.00000; energy -100541.043333
O1 -0.00359 -0.00279 -0.00176
O2 -0.00305 0.00012 -0.00614
O3 -0.03119 0.01671 0.02963
O4 0.01142 -0.00760 -0.00675
O5 -0.00691 0.02669 -0.00507
O6 0.46754 -0.19446 -0.07101
O7 0.00094 0.00045 -0.00059
O8 0.00041 0.00307 0.00077
O9 -0.00308 0.00173 0.00022
O10 -0.00313 0.00133 0.00206
O11 -0.00038 0.00012 0.00157
O12 0.00205 0.00519 -0.00030
O13 0.00062 0.00148 -0.00043
O14 -0.00134 0.00058 0.00201
O15 0.00203 -0.00111 -0.00204
O16 0.00008 -0.00057 -0.00142
O17 -0.00008 -0.00422 0.00313
O18 -0.00191 -0.00131 -0.00161
O19 -0.03958 -0.00836 0.01023
O20 -0.01684 0.02805 0.01449
O21 -0.00064 -0.00044 -0.00004
O22 -0.00086 -0.00155 0.00051
O23 -0.03130 0.01171 -0.01637
O24 -0.00116 -0.00005 -0.00056
Si1 -0.28143 0.08307 0.00508
Si2 -0.07128 0.05207 0.03329
Si3 0.00349 -0.00687 0.01179
Si4 0.00605 -0.00877 -0.00567
Si5 0.00146 0.00058 0.00625
Cu1 0.00811 0.00550 0.00771
Cu2 0.00210 0.00415 -0.00022
Cu3 -0.00047 0.00019 0.00036
Cu4 -0.00067 -0.00004 0.00000
Cu5 0.00096 -0.00014 0.00070
Cu6 -0.00033 -0.00037 -0.00049
Cu7 -0.00170 0.00258 -0.00270
Cu8 0.00026 -0.00041 -0.00014
Se1 -0.00095 -0.00363 -0.00274
Se2 -0.00056 -0.00077 -0.00245
Se3 0.00094 0.00264 -0.00154
Sr1 -0.01010 -0.00496 -0.00299
Sr2 0.00273 0.00446 0.00488
Sr3 0.00118 -0.00403 0.00223
Sr4 0.00014 -0.00003 -0.00388

O6 moved by -0.00396 0.01447 0.00000; energy -100541.043405
O1 -0.00587 0.00606 -0.00354
O2 -0.00226 -0.00268 -0.00720
O3 -0.02148 0.00158 0.01682
O4 0.00827 0.02026 0.02677
O5 -0.02662 0.04447 -0.01107
O6 0.31993 -0.39518 -0.17402
O7 0.00014 0.00070 0.00299
O8 -0.00049 0.00177 0.00178
O9 -0.00277 0.00746 -0.00230
O10 -0.00127 0.00258 0.00464
O11 -0.00078 -0.00005 0.00288
O12 0.00298 0.00869 -0.00130
O13 -0.00161 0.00227 -0.00105
O14 0.00060 0.00307 0.00086
O15 0.00146 -0.00243 0.00293
O16 -0.00016 -0.00147 -0.00109
O17 0.00190 0.00519 -0.00348
O18 -0.00103 -0.00181 -0.00109
O19 -0.00628 -0.01190 0.00072
O20 -0.04250 0.04388 0.02567
O21 -0.00041 -0.00031 -0.00013
O22 -0.00049 -0.00132 0.00113
O23 -0.03065 -0.00098 -0.01472
O24 -0.00017 0.00004 0.00059
Si1 -0.14952 0.09886 0.00848
Si2 -0.06946 0.18773 0.10493
Si3 0.00771 -0.00879 0.02466
Si4 0.00977 -0.01736 -0.00496
Si5 0.00018 0.00408 0.00457
Cu1 0.00553 0.00390 0.00202
Cu2 0.00259 0.00154 0.00007
Cu3 -0.00042 -0.00064 -0.00034
Cu4 -0.00074 0.00001 -0.00023
Cu5 0.00040 -0.00039 0.00047
Cu6 -0.00015 -0.00050 -0.00052
Cu7 -0.00100 0.00351 0.00000
Cu8 0.00042 -0.00128 -0.00046
Se1 0.00236 -0.00227 -0.00684
Se2 0.00367 -0.00849 0.00039
Se3 0.00003 0.00250 -0.00200
Sr1 0.00040 0.00893 0.00351
Sr2 -0.00212 0.00649 0.00068
Sr3 -0.00098 -0.00974 0.00132
Sr4 0.00092 0.00202 -0.00255

O6 moved by 0.00396 -0.01447 0.00000; energy -100541.043428
O1 0.00314 -0.00664 0.00269
O2 0.00038 0.00031 0.00509
O3 0.02087 -0.00050 -0.01704
O4 -0.00793 -0.01967 -0.02606
O5 0.02736 -0.04548 0.01204
O6 -0.32343 0.38420 0.16312
O7 0.00052 -0.00013 -0.00260
O8 -0.00057 0.00286 -0.00140
O9 0.00365 -0.00796 0.00219
O10 0.00417 -0.00277 -0.00467
O11 -0.00081 -0.00013 -0.00127
O12 -0.00300 -0.00893 0.00075
O13 -0.00099 -0.00039 -0.00039
O14 0.00003 -0.00144 0.00033
O15 -0.00105 0.00100 -0.00484
O16 -0.00084 0.00014 -0.00173
O17 -0.00058 -0.00643 0.00448
O18 -0.00135 0.00027 -0.00152
O19 0.00634 0.01300 -0.00070
O20 0.04477 -0.04409 -0.02699
O21 0.00004 0.00037 -0.00040
O22 -0.00038 -0.00097 -0.00066
O23 0.03186 0.00225 0.01750
O24 0.00001 0.00021 0.00122
Si1 0.15695 -0.10573 -0.01091
Si2 0.06182 -0.17227 -0.09511
Si3 -0.00666 0.00709 -0.02520
Si4 -0.01462 0.02124 0.00541
Si5 0.00464 -0.00573 0.00159
Cu1 -0.00473 -0.00337 -0.00139
Cu2 0.00044 -0.00130 -0.00088
Cu3 -0.00058 0.00083 0.00114
Cu4 -0.00055 0.00023 0.00090
Cu5 0.00095 -0.00006 0.00145
Cu6 0.00001 -0.00058 -0.00013
Cu7 0.00239 -0.00378 0.00137
Cu8 -0.00066 0.00100 0.00072
Se1 -0.00097 -0.00324 0.00291
Se2 -0.00178 0.00964 -0.00034
Se3 -0.00023 0.00166 -0.00102
Sr1 0.00115 -0.00720 -0.00297
Sr2 0.00175 -0.00607 0.00149
Sr3 -0.00049 0.01054 -0.00226
Sr4 -0.00099 -0.00203 0.00405

O6 moved by -0.00001 -0.00446 0.01432; energy -100541.045968
O1 -0.00041 -0.00036 0.00053
O2 0.00204 -0.00398 0.00488
O3 -0.01938 0.01163 0.00440
O4 0.00219 0.02246 0.00630
O5 0.01077 -0.01667 -0.00764
O6 0.01006 -0.04413 -0.13975
O7 -0.00020 0.00030 0.00225
O8 -0.00106 0.00354 0.00179
O9 -0.00028 0.00005 -0.00316
O10 0.00104 0.00085 0.00141
O11 -0.00098 0.00014 0.00380
O12 -0.00141 -0.00042 0.00157
O13 -0.00143 0.00056 -0.00026
O14 0.00060 0.00047 0.00132
O15 0.00115 0.00154 0.00508
O16 -0.00132 -0.00156 0.00175
O17 -0.00025 -0.00543 0.00123
O18 -0.00031 -0.00085 0.00190
O19 -0.02531 -0.00088 -0.00506
O20 -0.01051 0.01375 -0.00185
O21 -0.00141 -0.00036 0.00188
O22 -0.00028 -0.00099 0.00204
O23 0.02757 -0.00599 0.00134
O24 0.00083 0.00037 0.00424
Si1 0.02273 -0.02047 0.04709
Si2 -0.01930 0.04201 0.08160
Si3 -0.00200 0.00398 -0.00302
Si4 0.00182 0.00052 -0.00103
Si5 0.00199 -0.00066 -0.00627
Cu1 0.00232 -0.00155 0.00828
Cu2 0.00044 0.00122 -0.00004
Cu3 -0.00040 -0.00120 -0.00108
Cu4 -0.00061 0.00040 -0.00137
Cu5 0.00066 -0.00042 -0.00034
Cu6 -0.00019 -0.00048 -0.00199
Cu7 -0.00046 0.00012 0.00039
Cu8 -0.00012 -0.00051 -0.00085
Se1 0.00213 -0.00350 -0.00630
Se2 -0.00020 0.00334 0.00118
Se3 0.00023 0.00213 -0.00591
Sr1 0.00081 0.00079 0.00633
Sr2 -0.00151 -0.00066 -0.00312
Sr3 -0.00109 0.00104 0.00001
Sr4 0.00108 -0.00016 -0.00358

O6 moved by 0.00001 0.00446 -0.01432; energy -100541.045960
O1 -0.00221 -0.00023 -0.00131
O2 -0.00402 0.00176 -0.00704
O3 0.01861 -0.01026 -0.00485
O4 -0.00194 -0.02166 -0.00610
O5 -0.00925 0.01432 0.00884
O6 -0.00834 0.04445 0.14152
O7 0.00086 0.00026 -0.00188
O8 0.00000 0.00112 -0.00141
O9 0.00108 -0.00051 0.00302
O10 0.00180 -0.00105 -0.00136
O11 -0.00061 -0.00032 -0.00218
O12 0.00138 0.00024 -0.00201
O13 -0.00116 0.00131 -0.00119
O14 0.00003 0.00114 -0.00013
O15 -0.00076 -0.00304 -0.00709
O16 0.00032 0.00025 -0.00459
O17 0.00157 0.00408 -0.00024
O18 -0.00208 -0.00070 -0.00452
O19 0.02607 0.00199 0.00506
O20 0.01165 -0.01303 0.00140
O21 0.00104 0.00042 -0.00241
O22 -0.00058 -0.00129 -0.00157
O23 -0.02615 0.00690 0.00135
O24 -0.00100 -0.00011 -0.00243
Si1 -0.02792 0.01583 -0.04919
Si2 0.01852 -0.04005 -0.08503
Si3 0.00293 -0.00583 0.00207
Si4 -0.00650 0.00327 0.00143
Si5 0.00286 -0.00100 0.01251
Cu1 -0.00155 0.00207 -0.00768
Cu2 0.00257 -0.00105 -0.00078
Cu3 -0.00059 0.00141 0.00189
Cu4 -0.00068 -0.00017 0.00202
Cu5 0.00070 -0.00002 0.00227
Cu6 0.00005 -0.00060 0.00135
Cu7 0.00187 -0.00040 0.00098
Cu8 -0.00011 0.00022 0.00109
Se1 -0.00076 -0.00203 0.00240
Se2 0.00203 -0.00213 -0.00110
Se3 -0.00042 0.00202 0.00288
Sr1 0.00109 0.00134 -0.00545
Sr2 0.00114 0.00105 0.00528
Sr3 -0.00035 -0.00018 -0.00092
Sr4 -0.00117 0.00020 0.00511

O7 moved by 0.01500 0.00001 0.00000; energy -100541.044554
O1 -0.00098 0.00009 -0.00140
O2 0.00005 0.00009 0.00002
O3 0.00052 0.00027 0.00153
O4 -0.00493 -0.00135 -0.00112
O5 0.00043 -0.00096 -0.00144
O6 -0.00106 0.00087 -0.00024
O7 -0.30595 -0.16135 0.03151
O8 -0.02249 0.01577 0.00780
O9 0.00026 -0.00042 -0.00237
O10 0.00089 -0.00114 -0.00224
O11 -0.00189 0.00766 -0.02479
O12 0.00027 0.00014 -0.00492
O13 0.00253 0.00192 0.00236
O14 0.02078 0.00665 -0.01334
O15 0.00233 -0.00255 -0.00131
O16 0.00154 0.00235 0.00017
O17 0.00080 0.00174 0.00054
O18 0.00636 0.00572 0.01038
O19 0.00042 0.00082 -0.00083
O20 0.00083 -0.00064 -0.00205
O21 -0.00170 0.00174 0.00083
O22 0.00555 0.00128 0.00157
O23 -0.00060 0.00053 -0.00218
O24 0.00189 0.00429 0.00489
Si1 -0.00073 -0.00292 0.00195
Si2 0.00139 0.00171 -0.00182
Si3 -0.00112 -0.00320 0.00202
Si4 -0.00137 0.00289 0.00418
Si5 -0.00362 -0.00133 -0.00021
Cu1 -0.00017 -0.00013 0.00046
Cu2 0.00114 -0.00002 -0.00014
Cu3 -0.00431 0.00183 0.00033
Cu4 0.00136 -0.00236 0.00263
Cu5 -0.00292 -0.00340 -0.00039
Cu6 -0.00142 -0.00499 -0.00062
Cu7 -0.00100 -0.00080 -0.00168
Cu8 0.00048 -0.00052 0.00044
Se1 0.30146 0.12898 -0.01467
Se2 -0.00182 -0.00383 -0.00131
Se3 -0.00155 -0.00379 -0.00537
Sr1 0.00108 0.00125 0.00194
Sr2 0.00029 0.00944 0.00421
Sr3 0.00291 -0.00470 0.00592
Sr4 0.00410 0.00236 -0.00123

O7 moved by -0.01500 -0.00001 0.00000; energy -100541.044438
O1 -0.00165 -0.00069 0.00061
O2 -0.00193 -0.00242 -0.00212
O3 -0.00092 0.00092 -0.00209
O4 0.00515 0.00199 0.00160
O5 0.00116 -0.00149 0.00256
O6 0.00015 0.00159 0.00109
O7 0.32779 0.17851 -0.03430
O8 0.02211 -0.01156 -0.00760
O9 0.00055 -0.00006 0.00227
O10 0.00197 0.00096 0.00229
O11 0.00057 -0.00806 0.02707
O12 -0.00031 -0.00035 0.00452
O13 -0.00509 -0.00002 -0.00376
O14 -0.01975 -0.00492 0.01421
O15 -0.00195 0.00113 -0.00064
O16 -0.00257 -0.00371 -0.00308
O17 0.00056 -0.00300 0.00042
O18 -0.00874 -0.00722 -0.01292
O19 0.00017 0.00029 0.00073
O20 0.00038 0.00139 0.00151
O21 0.00132 -0.00174 -0.00133
O22 -0.00652 -0.00382 -0.00099
O23 0.00163 0.00045 0.00482
O24 -0.00212 -0.00414 -0.00312
Si1 -0.00211 -0.00258 -0.00375
Si2 -0.00188 -0.00069 -0.00073
Si3 0.00207 0.00146 -0.00288
Si4 -0.00339 0.00096 -0.00380
Si5 0.00848 -0.00034 0.00652
Cu1 0.00091 0.00064 0.00012
Cu2 0.00190 0.00021 -0.00069
Cu3 0.00343 -0.00167 0.00040
Cu4 -0.00268 0.00271 -0.00201
Cu5 0.00514 0.00327 0.00237
Cu6 0.00129 0.00403 0.00000
Cu7 0.00243 0.00060 0.00313
Cu8 -0.00073 0.00024 -0.00022
Se1 -0.32375 -0.15092 0.01327
Se2 0.00366 0.00498 0.00138
Se3 0.00138 0.00820 0.00234
Sr1 0.00081 0.00084 -0.00113
Sr2 -0.00045 -0.00925 -0.00211
Sr3 -0.00427 0.00562 -0.00690
Sr4 -0.00421 -0.00235 0.00292

O7 moved by -0.00396 0.01447 0.00000; energy -100541.046239
O1 -0.00128 -0.00021 -0.00068
O2 -0.00078 -0.00072 -0.00019
O3 0.00043 0.00034 0.00008
O4 0.00291 -0.00215 0.00658
O5 0.00132 -0.00166 0.00098
O6 -0.00047 0.00169 0.00073
O7 -0.07889 -0.10937 0.01883
O8 0.02950 0.02119 0.00662
O9 0.00045 -0.00064 -0.00208
O10 0.00156 -0.00062 -0.00075
O11 0.01542 0.00024 -0.01029
O12 -0.00006 0.00015 -0.00081
O13 -0.00730 0.00123 -0.00323
O14 -0.00006 -0.00183 0.00049
O15 0.00109 -0.00213 -0.00118
O16 -0.00077 0.00057 -0.00030
O17 0.00032 -0.00009 0.00055
O18 0.00224 0.00037 0.00235
O19 0.00034 0.00061 0.00033
O20 0.00065 0.00050 -0.00024
O21 -0.00054 0.00143 0.00063
O22 -0.00249 0.00136 0.00027
O23 0.00021 0.00378 0.00309
O24 0.00323 0.00897 0.00237
Si1 -0.00121 -0.00272 -0.00135
Si2 -0.00203 0.00033 -0.00229
Si3 0.00021 -0.00154 -0.00041
Si4 -0.00182 0.00170 0.00168
Si5 0.00110 -0.00024 0.00142
Cu1 0.00031 0.00025 0.00018
Cu2 0.00136 0.00021 -0.00038
Cu3 -0.00191 0.00134 -0.00007
Cu4 -0.00047 -0.00241 0.00158
Cu5 -0.00336 0.00007 -0.00024
Cu6 0.00097 -0.00227 -0.00176
Cu7 -0.00167 -0.00049 -0.00357
Cu8 0.00022 -0.00063 0.00047
Se1 0.04021 0.07816 -0.01328
Se2 0.00432 0.00182 0.00088
Se3 -0.00334 -0.00320 -0.00488
Sr1 0.00082 0.00091 0.00101
Sr2 0.00098 0.00189 -0.00037
Sr3 -0.00274 0.00248 0.00223
Sr4 0.00104 0.00130 -0.00499

O7 moved by 0.00396 -0.01447 0.00000; energy -100541.046235
O1 -0.00133 -0.00038 -0.00013
O2 -0.00109 -0.00158 -0.00189
O3 -0.00083 0.00086 -0.00058
O4 -0.00278 0.00271 -0.00628
O5 0.00025 -0.00079 0.00010
O6 -0.00046 0.00075 0.00011
O7 0.08111 0.11004 -0.01760
O8 -0.03144 -0.01747 -0.00636
O9 0.00036 0.00016 0.00190
O10 0.00129 0.00041 0.00073
O11 -0.01716 -0.00022 0.01181
O12 0.00002 -0.00034 0.00029
O13 0.00457 0.00063 0.00169
O14 0.00066 0.00342 0.00074
O15 -0.00068 0.00065 -0.00077
O16 -0.00026 -0.00187 -0.00248
O17 0.00104 -0.00116 0.00040
O18 -0.00459 -0.00194 -0.00492
O19 0.00025 0.00050 -0.00042
O20 0.00057 0.00022 -0.00034
O21 0.00015 -0.00134 -0.00113
O22 0.00170 -0.00358 0.00024
O23 0.00080 -0.00277 -0.00048
O24 -0.00330 -0.00856 -0.00051
Si1 -0.00162 -0.00277 -0.00040
Si2 0.00164 0.00073 -0.00026
Si3 0.00070 -0.00026 -0.00040
Si4 -0.00291 0.00217 -0.00119
Si5 0.00373 -0.00141 0.00476
Cu1 0.00041 0.00026 0.00040
Cu2 0.00167 -0.00003 -0.00045
Cu3 0.00089 -0.00112 0.00087
Cu4 -0.00077 0.00264 -0.00095
Cu5 0.00435 -0.00052 0.00207
Cu6 -0.00104 0.00117 0.00109
Cu7 0.00310 0.00023 0.00503
Cu8 -0.00045 0.00033 -0.00022
Se1 -0.03945 -0.08304 0.00948
Se2 -0.00242 -0.00061 -0.00081
Se3 0.00309 0.00728 0.00177
Sr1 0.00106 0.00119 -0.00017
Sr2 -0.00099 -0.00199 0.00218
Sr3 0.00129 -0.00144 -0.00340
Sr4 -0.00111 -0.00120 0.00650

O7 moved by -0.00001 -0.00446 0.01432; energy -100541.046055
O1 -0.00151 -0.00076 0.00153
O2 -0.00130 0.00010 0.00160
O3 0.00099 0.00161 -0.00046
O4 0.00557 0.01077 0.01968
O5 0.00297 -0.00238 0.00490
O6 0.00031 0.00405 0.00336
O7 0.08289 0.07457 -0.09058
O8 -0.00397 -0.00373 -0.00836
O9 0.00039 -0.00049 0.00419
O10 0.00129 -0.00064 0.00314
O11 -0.04248 -0.02528 0.01950
O12 0.00001 -0.00038 0.00343
O13 0.00235 -0.00012 -0.00036
O14 -0.00868 -0.00113 0.00476
O15 -0.00095 0.00077 0.00121
O16 0.00000 -0.00063 -0.00189
O17 0.00034 -0.00168 0.00084
O18 0.00261 0.00234 0.00029
O19 0.00004 0.00069 0.00199
O20 0.00028 0.00139 0.00207
O21 0.00084 0.00017 -0.00154
O22 -0.00112 -0.00278 -0.00280
O23 0.00135 -0.00146 0.00345
O24 -0.00302 -0.00341 -0.00465
Si1 -0.00059 -0.00408 -0.00508
Si2 -0.00800 -0.00281 -0.00567
Si3 0.00087 -0.00042 -0.00533
Si4 -0.00284 0.00235 -0.00550
Si5 0.00210 -0.00212 0.00142
Cu1 0.00032 0.00074 -0.00037
Cu2 0.00242 0.00018 -0.00113
Cu3 0.00315 -0.00091 0.00053
Cu4 -0.00321 0.00356 -0.00083
Cu5 0.00602 0.00070 0.00416
Cu6 -0.00117 0.00110 0.00168
Cu7 0.00212 0.00006 0.00281
Cu8 -0.00077 0.00060 -0.00094
Se1 -0.04496 -0.05165 0.04792
Se2 0.00033 0.00106 -0.00306
Se3 0.00206 0.00403 0.00384
Sr1 0.00090 0.00091 -0.00269
Sr2 0.00075 -0.00337 0.00753
Sr3 0.00063 0.00373 0.00185
Sr4 0.00067 -0.00526 -0.00647

O7 moved by 0.00001 0.00446 -0.01432; energy -100541.046042
O1 -0.00111 0.00017 -0.00234
O2 -0.00057 -0.00241 -0.00369
O3 -0.00142 -0.00043 -0.00001
O4 -0.00548 -0.01055 -0.01989
O5 -0.00143 -0.00006 -0.00383
O6 -0.00126 -0.00166 -0.00255
O7 -0.08128 -0.07430 0.09291
O8 0.00288 0.00860 0.00876
O9 0.00042 0.00000 -0.00439
O10 0.00156 0.00043 -0.00315
O11 0.03978 0.02421 -0.01713
O12 -0.00004 0.00017 -0.00394
O13 -0.00502 0.00204 -0.00107
O14 0.00949 0.00274 -0.00365
O15 0.00135 -0.00222 -0.00316
O16 -0.00099 -0.00066 -0.00095
O17 0.00105 0.00044 0.00013
O18 -0.00494 -0.00385 -0.00290
O19 0.00057 0.00042 -0.00209
O20 0.00095 -0.00066 -0.00263
O21 -0.00122 -0.00008 0.00101
O22 0.00027 0.00052 0.00325
O23 -0.00033 0.00254 -0.00078
O24 0.00287 0.00372 0.00651
Si1 -0.00227 -0.00139 0.00331
Si2 0.00772 0.00392 0.00311
Si3 0.00005 -0.00137 0.00451
Si4 -0.00189 0.00151 0.00599
Si5 0.00272 0.00045 0.00477
Cu1 0.00040 -0.00023 0.00094
Cu2 0.00060 0.00001 0.00032
Cu3 -0.00412 0.00112 0.00028
Cu4 0.00189 -0.00327 0.00153
Cu5 -0.00495 -0.00113 -0.00240
Cu6 0.00106 -0.00221 -0.00234
Cu7 -0.00076 -0.00034 -0.00148
Cu8 0.00053 -0.00088 0.00120
Se1 0.04657 0.04663 -0.05295
Se2 0.00156 0.00013 0.00313
Se3 -0.00229 0.00008 -0.00689
Sr1 0.00098 0.00119 0.00352
Sr2 -0.00109 0.00377 -0.00545
Sr3 -0.00207 -0.00237 -0.00355
Sr4 -0.00073 0.00526 0.00799

O8 moved by 0.01500 0.00001 0.00000; energy -100541.045867
O1 -0.00108 -0.00015 -0.00078
O2 -0.00075 -0.00140 -0.00157
O3 0.00385 -0.00312 0.00677
O4 -0.00351 0.00367 -0.00430
O5 -0.00050 -0.00145 -0.00011
O6 -0.00140 0.00100 -0.00021
O7 -0.02184 0.02594 0.00452
O8 -0.13387 0.02225 -0.01762
O9 0.00037 -0.00017 -0.00094
O10 0.00135 -0.00018 -0.00115
O11 -0.01193 0.00368 -0.00699
O12 0.00026 -0.00005 -0.00141
O13 -0.00051 0.00005 0.00227
O14 0.00208 0.00318 0.00096
O15 0.00037 -0.00108 -0.00140
O16 -0.00092 -0.00184 -0.00132
O17 -0.00131 -0.00564 -0.00182
O18 -0.00110 -0.00087 -0.00141
O19 0.00056 0.00107 -0.00092
O20 0.00055 -0.00022 -0.00152
O21 -0.00018 0.00022 0.00071
O22 0.00446 0.00015 0.00216
O23 0.00072 -0.00115 -0.00253
O24 0.00494 -0.00147 0.00342
Si1 -0.00055 -0.00297 0.00237
Si2 0.00497 0.00170 0.00052
Si3 -0.00001 -0.00114 0.00025
Si4 -0.00234 0.00218 0.00201
Si5 0.00232 -0.00042 0.00378
Cu1 -0.00080 -0.00088 0.00031
Cu2 0.00123 -0.00006 -0.00026
Cu3 -0.00179 0.00030 0.00060
Cu4 0.00057 0.00019 -0.00271
Cu5 0.00043 -0.00047 -0.00011
Cu6 0.00086 0.00145 -0.00114
Cu7 0.04675 0.04130 0.04754
Cu8 0.00032 -0.00038 0.00045
Se1 0.09486 -0.09160 -0.01605
Se2 -0.00320 0.00024 -0.00116
Se3 -0.00333 0.00059 -0.00501
Sr1 0.00094 0.00111 0.00120
Sr2 0.01826 0.00470 -0.00812
Sr3 -0.00053 0.00051 -0.00051
Sr4 0.00046 0.00121 0.00124

O8 moved by -0.01500 -0.00001 0.00000; energy -100541.045894
O1 -0.00153 -0.00044 -0.00003
O2 -0.00111 -0.00091 -0.00052
O3 -0.00423 0.00436 -0.00735
O4 0.00359 -0.00318 0.00459
O5 0.00208 -0.00098 0.00118
O6 0.00047 0.00143 0.00103
O7 0.02278 -0.02503 -0.00414
O8 0.13063 -0.01723 0.02136
O9 0.00044 -0.00030 0.00078
O10 0.00150 -0.00003 0.00114
O11 0.01048 -0.00410 0.00837
O12 -0.00029 -0.00015 0.00089
O13 -0.00209 0.00182 -0.00373
O14 -0.00142 -0.00147 0.00022
O15 0.00005 -0.00038 -0.00057
O16 -0.00009 0.00052 -0.00149
O17 0.00275 0.00429 0.00274
O18 -0.00129 -0.00069 -0.00120
O19 0.00003 0.00004 0.00081
O20 0.00068 0.00093 0.00094
O21 -0.00021 -0.00018 -0.00118
O22 -0.00535 -0.00243 -0.00156
O23 0.00031 0.00212 0.00511
O24 -0.00502 0.00166 -0.00155
Si1 -0.00227 -0.00252 -0.00408
Si2 -0.00538 -0.00066 -0.00305
Si3 0.00091 -0.00065 -0.00105
Si4 -0.00240 0.00169 -0.00152
Si5 0.00249 -0.00124 0.00243
Cu1 0.00153 0.00138 0.00028
Cu2 0.00180 0.00025 -0.00056
Cu3 0.00078 -0.00013 0.00015
Cu4 -0.00186 0.00012 0.00325
Cu5 0.00091 0.00000 0.00201
Cu6 -0.00094 -0.00245 0.00045
Cu7 -0.04607 -0.04328 -0.04840
Cu8 -0.00055 0.00009 -0.00021
Se1 -0.09279 0.08680 0.01244
Se2 0.00503 0.00090 0.00124
Se3 0.00303 0.00366 0.00191
Sr1 0.00095 0.00100 -0.00036
Sr2 -0.01685 -0.00389 0.00935
Sr3 -0.00093 0.00037 -0.00042
Sr4 -0.00052 -0.00114 0.00031

O8 moved by -0.00396 0.01447 0.00000; energy -100541.044823
O1 -0.00140 -0.00063 0.00057
O2 -0.00091 -0.00060 -0.00030
O3 0.00187 -0.00068 0.00301
O4 0.00047 -0.00196 -0.00520
O5 0.00010 -0.00237 0.00188
O6 -0.00096 0.00053 0.00159
O7 0.01992 0.01705 -0.00005
O8 0.05724 -0.27463 -0.10230
O9 0.00075 -0.00021 0.00109
O10 0.00182 0.00001 0.00256
O11 -0.00198 0.00168 0.03355
O12 -0.00039 -0.00072 0.00254
O13 -0.00420 0.00950 -0.00018
O14 0.00208 0.00152 -0.00164
O15 -0.00080 0.00203 -0.00016
O16 0.00200 0.00496 -0.00468
O17 0.00629 0.00277 0.00812
O18 0.00124 0.00159 -0.00071
O19 0.00059 0.00041 0.00148
O20 0.00024 0.00143 0.00158
O21 0.00136 -0.00029 -0.00174
O22 -0.00172 -0.00478 -0.00186
O23 -0.00098 0.00111 0.00439
O24 -0.00243 0.00261 -0.00223
Si1 -0.00160 -0.00291 -0.00468
Si2 0.00243 0.00513 -0.00344
Si3 0.00132 0.00033 -0.00226
Si4 -0.00202 0.00199 -0.00326
Si5 -0.00065 -0.00427 0.00414
Cu1 0.00001 0.00038 -0.00046
Cu2 0.00162 0.00029 -0.00062
Cu3 0.00263 -0.00068 0.00084
Cu4 -0.00338 0.00143 0.00341
Cu5 -0.00459 -0.00208 0.00084
Cu6 -0.00225 -0.00136 0.00005
Cu7 0.00841 0.02349 0.01991
Cu8 -0.00027 0.00104 -0.00029
Se1 -0.08557 0.21834 0.03964
Se2 0.00174 -0.00508 0.00096
Se3 -0.00110 0.00373 0.00255
Sr1 0.00073 0.00061 -0.00223
Sr2 0.00316 0.00869 0.00218
Sr3 -0.00123 -0.00433 0.00327
Sr4 0.00042 -0.00508 -0.00186

O8 moved by 0.00396 -0.01447 0.00000; energy -100541.044880
O1 -0.00121 0.00002 -0.00135
O2 -0.00097 -0.00166 -0.00171
O3 -0.00219 0.00165 -0.00326
O4 -0.00036 0.00230 0.00538
O5 0.00145 -0.00013 -0.00072
O6 -0.00001 0.00191 -0.00072
O7 -0.01821 -0.01536 0.00038
O8 -0.05109 0.25467 0.09529
O9 0.00006 -0.00028 -0.00123
O10 0.00104 -0.00025 -0.00249
O11 0.00043 -0.00229 -0.03064
O12 0.00035 0.00047 -0.00308
O13 0.00148 -0.00759 -0.00148
O14 -0.00141 0.00014 0.00273
O15 0.00117 -0.00345 -0.00173
O16 -0.00301 -0.00625 0.00202
O17 -0.00503 -0.00422 -0.00744
O18 -0.00356 -0.00307 -0.00183
O19 0.00002 0.00072 -0.00154
O20 0.00098 -0.00070 -0.00211
O21 -0.00174 0.00037 0.00124
O22 0.00084 0.00242 0.00228
O23 0.00203 -0.00004 -0.00173
O24 0.00238 -0.00231 0.00405
Si1 -0.00124 -0.00260 0.00285
Si2 -0.00266 -0.00399 0.00078
Si3 -0.00043 -0.00214 0.00137
Si4 -0.00268 0.00194 0.00365
Si5 0.00547 0.00252 0.00199
Cu1 0.00067 0.00012 0.00100
Cu2 0.00142 -0.00010 -0.00021
Cu3 -0.00349 0.00089 -0.00009
Cu4 0.00202 -0.00091 -0.00281
Cu5 0.00574 0.00158 0.00105
Cu6 0.00220 0.00050 -0.00084
Cu7 -0.00737 -0.02344 -0.01888
Cu8 0.00005 -0.00130 0.00051
Se1 0.07919 -0.20009 -0.03672
Se2 0.00020 0.00627 -0.00073
Se3 0.00082 0.00041 -0.00558
Sr1 0.00116 0.00148 0.00299
Sr2 -0.00371 -0.00828 0.00015
Sr3 -0.00026 0.00509 -0.00403
Sr4 -0.00052 0.00497 0.00322

O8 moved by -0.00001 -0.00446 0.01432; energy -100541.046166
O1 -0.00121 -0.00087 0.00099
O2 -0.00159 -0.00004 0.00131
O3 0.00534 -0.00328 0.00658
O4 -0.00110 -0.00785 0.01095
O5 0.00192 -0.00278 0.00410
O6 -0.00080 0.00284 0.00214
O7 0.00364 0.00159 -0.00603
O8 -0.02460 -0.01956 -0.10420
O9 0.00031 -0.00110 0.00139
O10 0.00139 -0.00036 0.00193
O11 -0.01597 0.03931 0.01776
O12 -0.00014 -0.00051 -0.00046
O13 -0.00154 0.00162 -0.00040
O14 -0.00035 -0.00025 0.00011
O15 -0.00153 -0.00064 0.00142
O16 -0.00256 -0.00783 0.00099
O17 0.00190 -0.00239 -0.00376
O18 -0.00165 -0.00065 -0.00146
O19 0.00043 0.00097 0.00135
O20 0.00046 0.00116 0.00130
O21 0.00087 -0.00005 -0.00124
O22 -0.00129 -0.00125 -0.00203
O23 0.00023 0.00160 0.00282
O24 -0.00065 0.00010 -0.00180
Si1 -0.00105 -0.00409 -0.00367
Si2 -0.00335 -0.00157 -0.00682
Si3 -0.00011 -0.00098 -0.00436
Si4 -0.00179 0.00282 -0.00316
Si5 0.00581 -0.00121 0.00084
Cu1 -0.00065 -0.00024 -0.00067
Cu2 0.00200 0.00034 -0.00096
Cu3 0.00229 -0.00007 -0.00016
Cu4 0.00257 0.00193 -0.00312
Cu5 0.00071 -0.00019 0.00180
Cu6 0.00098 -0.00325 0.00022
Cu7 0.03094 0.03498 0.04566
Cu8 -0.00043 0.00033 -0.00007
Se1 0.01081 -0.02926 0.03115
Se2 0.00060 0.00080 -0.00133
Se3 -0.00043 0.00269 0.00171
Sr1 0.00095 0.00062 -0.00163
Sr2 -0.00933 -0.00350 0.01111
Sr3 -0.00017 0.00221 0.00091
Sr4 -0.00186 -0.00215 -0.00121

O8 moved by 0.00001 0.00446 -0.01432; energy -100541.046182
O1 -0.00139 0.00029 -0.00182
O2 -0.00027 -0.00224 -0.00340
O3 -0.00587 0.00449 -0.00721
O4 0.00141 0.00865 -0.01117
O5 -0.00038 0.00038 -0.00312
O6 -0.00012 -0.00046 -0.00133
O7 -0.00296 -0.00108 0.00640
O8 0.02416 0.02621 0.10517
O9 0.00048 0.00064 -0.00158
O10 0.00146 0.00012 -0.00194
O11 0.01419 -0.03881 -0.01520
O12 0.00013 0.00026 -0.00029
O13 -0.00104 0.00020 -0.00107
O14 0.00098 0.00188 0.00109
O15 0.00191 -0.00082 -0.00335
O16 0.00152 0.00637 -0.00370
O17 -0.00055 0.00099 0.00468
O18 -0.00074 -0.00090 -0.00115
O19 0.00017 0.00012 -0.00146
O20 0.00077 -0.00047 -0.00188
O21 -0.00129 0.00012 0.00074
O22 0.00041 -0.00105 0.00254
O23 0.00081 -0.00059 -0.00016
O24 0.00053 0.00014 0.00366
Si1 -0.00182 -0.00135 0.00191
Si2 0.00309 0.00270 0.00443
Si3 0.00095 -0.00088 0.00363
Si4 -0.00288 0.00111 0.00369
Si5 -0.00096 -0.00050 0.00534
Cu1 0.00140 0.00075 0.00126
Cu2 0.00103 -0.00016 0.00015
Cu3 -0.00325 0.00027 0.00094
Cu4 -0.00379 -0.00154 0.00375
Cu5 0.00065 -0.00026 0.00012
Cu6 -0.00112 0.00219 -0.00092
Cu7 -0.03077 -0.03679 -0.04471
Cu8 0.00024 -0.00061 0.00034
Se1 -0.00915 0.02254 -0.03532
Se2 0.00124 0.00036 0.00139
Se3 0.00020 0.00148 -0.00478
Sr1 0.00094 0.00150 0.00247
Sr2 0.00924 0.00392 -0.00901
Sr3 -0.00130 -0.00141 -0.00187
Sr4 0.00177 0.00218 0.00273

O9 moved by 0.01500 0.00001 0.00000; energy -100541.045114
O1 0.02260 -0.00405 -0.01018
O2 0.00144 -0.00013 -0.00052
O3 0.00081 0.00165 -0.00166
O4 -0.00267 0.00089 0.00011
O5 0.00950 0.00707 0.00049
O6 0.00304 -0.00113 -0.00100
O7 0.00018 0.00030 0.00018
O8 -0.00056 0.00268 0.00021
O9 -0.23422 0.11440 -0.16009
O10 -0.01073 0.00449 -0.00189
O11 -0.00058 -0.00043 0.00181
O12 0.01757 0.00855 0.01853
O13 0.00045 0.00061 -0.00005
O14 -0.00013 0.00017 0.00131
O15 0.00202 -0.00009 -0.00236
O16 -0.00062 0.00056 -0.00087
O17 0.00518 -0.00001 0.00584
O18 -0.00112 -0.00079 -0.00094
O19 -0.00250 -0.00003 -0.00208
O20 0.02636 -0.03140 0.00972
O21 0.00007 -0.00025 -0.00107
O22 -0.00040 -0.00116 0.00011
O23 -0.00070 -0.00419 -0.00278
O24 -0.00037 -0.00018 0.00008
Si1 -0.00006 0.01758 0.00930
Si2 0.00110 -0.00350 0.00389
Si3 -0.02074 -0.00255 -0.00238
Si4 0.15925 -0.06137 0.14097
Si5 0.00242 -0.00194 0.00292
Cu1 0.00170 0.00005 0.00082
Cu2 0.01779 -0.04619 -0.00458
Cu3 -0.00081 0.00006 0.00039
Cu4 0.00003 -0.00030 -0.00237
Cu5 0.00085 -0.00018 0.00079
Cu6 -0.00005 -0.00070 -0.00059
Cu7 0.00077 -0.00132 0.00042
Cu8 0.00114 -0.00097 0.00061
Se1 0.00065 -0.00306 -0.00257
Se2 -0.00318 0.00430 -0.00163
Se3 -0.00033 0.00204 -0.00098
Sr1 -0.00127 -0.00166 0.00241
Sr2 0.00019 0.00118 0.00149
Sr3 0.00526 -0.00068 -0.00112
Sr4 0.00067 0.00166 -0.00070

O9 moved by -0.01500 -0.00001 0.00000; energy -100541.045080
O1 -0.02508 0.00335 0.00923
O2 -0.00331 -0.00221 -0.00158
O3 -0.00123 -0.00046 0.00118
O4 0.00286 -0.00036 0.00013
O5 -0.00807 -0.00970 0.00064
O6 -0.00396 0.00361 0.00190
O7 0.00047 0.00027 0.00021
O8 -0.00050 0.00197 0.00017
O9 0.23938 -0.11829 0.17139
O10 0.01365 -0.00490 0.00242
O11 -0.00100 0.00026 -0.00018
O12 -0.01771 -0.00882 -0.01946
O13 -0.00304 0.00126 -0.00139
O14 0.00075 0.00145 -0.00012
O15 -0.00163 -0.00136 0.00034
O16 -0.00038 -0.00187 -0.00196
O17 -0.00377 -0.00118 -0.00478
O18 -0.00129 -0.00077 -0.00167
O19 0.00302 0.00111 0.00197
O20 -0.02571 0.03290 -0.01059
O21 -0.00045 0.00031 0.00054
O22 -0.00046 -0.00112 0.00038
O23 0.00179 0.00521 0.00548
O24 0.00021 0.00043 0.00173
Si1 -0.00292 -0.02320 -0.01123
Si2 -0.00153 0.00456 -0.00652
Si3 0.02171 0.00082 0.00157
Si4 -0.16858 0.06924 -0.15108
Si5 0.00243 0.00028 0.00331
Cu1 -0.00095 0.00048 -0.00024
Cu2 -0.01459 0.04515 0.00347
Cu3 -0.00018 0.00014 0.00042
Cu4 -0.00133 0.00053 0.00305
Cu5 0.00050 -0.00026 0.00113
Cu6 -0.00009 -0.00038 -0.00005
Cu7 0.00062 0.00103 0.00095
Cu8 -0.00135 0.00063 -0.00033
Se1 0.00073 -0.00246 -0.00136
Se2 0.00501 -0.00311 0.00168
Se3 0.00014 0.00210 -0.00205
Sr1 0.00384 0.00421 -0.00176
Sr2 -0.00056 -0.00078 0.00064
Sr3 -0.00666 0.00152 0.00020
Sr4 -0.00078 -0.00160 0.00223

O9 moved by -0.00396 0.01447 0.00000; energy -100541.044909
O1 -0.01852 -0.00443 0.00805
O2 -0.00184 0.00187 0.00095
O3 0.00018 0.00206 -0.00071
O4 0.00474 0.00486 -0.00578
O5 0.00471 0.00060 0.00030
O6 -0.00333 0.00904 0.00332
O7 0.00019 -0.00017 -0.00019
O8 -0.00046 0.00228 -0.00068
O9 0.17474 -0.22159 0.13452
O10 0.00433 -0.00013 -0.03471
O11 -0.00132 -0.00037 -0.00077
O12 0.00225 -0.00848 0.00441
O13 -0.00158 0.00029 -0.00079
O14 0.00017 0.00015 0.00018
O15 -0.00067 0.00085 -0.00341
O16 -0.00054 0.00016 -0.00132
O17 0.00213 -0.00250 0.00154
O18 -0.00085 0.00030 -0.00191
O19 -0.00441 0.00980 0.00245
O20 -0.03194 0.02423 -0.01150
O21 -0.00054 0.00047 0.00079
O22 -0.00051 -0.00124 0.00012
O23 -0.00087 0.00987 0.00616
O24 0.00001 0.00030 0.00159
Si1 -0.00243 -0.03020 -0.00714
Si2 -0.00360 -0.00692 -0.00249
Si3 0.00421 -0.00481 -0.00141
Si4 -0.10075 0.10427 -0.11293
Si5 0.00281 -0.00428 0.00209
Cu1 -0.00172 -0.00014 0.00153
Cu2 -0.02058 0.09880 0.01171
Cu3 -0.00037 0.00073 0.00062
Cu4 -0.00061 0.00033 -0.00014
Cu5 0.00055 -0.00017 0.00126
Cu6 -0.00011 -0.00055 -0.00044
Cu7 0.00086 -0.00086 0.00060
Cu8 -0.00328 0.00413 0.00165
Se1 0.00044 -0.00259 0.00025
Se2 0.00137 0.00384 0.00109
Se3 0.00028 0.00214 -0.00203
Sr1 -0.00188 0.00651 0.00022
Sr2 0.00050 -0.00203 0.00149
Sr3 -0.00253 0.00839 -0.00111
Sr4 0.00078 -0.00480 0.00254

O9 moved by 0.00396 -0.01447 0.00000; energy -100541.044871
O1 0.01606 0.00389 -0.00896
O2 -0.00003 -0.00415 -0.00301
O3 -0.00058 -0.00085 0.00021
O4 -0.00463 -0.00436 0.00605
O5 -0.00313 -0.00298 0.00078
O6 0.00237 -0.00658 -0.00248
O7 0.00046 0.00074 0.00058
O8 -0.00060 0.00236 0.00106
O9 -0.17500 0.23076 -0.12651
O10 -0.00134 -0.00029 0.03439
O11 -0.00028 0.00019 0.00240
O12 -0.00215 0.00834 -0.00475
O13 -0.00101 0.00159 -0.00065
O14 0.00046 0.00148 0.00101
O15 0.00106 -0.00231 0.00145
O16 -0.00047 -0.00146 -0.00150
O17 -0.00076 0.00125 -0.00057
O18 -0.00154 -0.00185 -0.00069
O19 0.00513 -0.00896 -0.00261
O20 0.03227 -0.02326 0.01064
O21 0.00018 -0.00041 -0.00133
O22 -0.00035 -0.00104 0.00036
O23 0.00184 -0.00876 -0.00337
O24 -0.00018 -0.00005 0.00022
Si1 -0.00031 0.02461 0.00527
Si2 0.00323 0.00793 -0.00004
Si3 -0.00338 0.00297 0.00061
Si4 0.09299 -0.10106 0.10830
Si5 0.00203 0.00261 0.00409
Cu1 0.00245 0.00060 -0.00095
Cu2 0.02798 -0.10748 -0.01497
Cu3 -0.00063 -0.00054 0.00018
Cu4 -0.00068 -0.00010 0.00077
Cu5 0.00081 -0.00027 0.00066
Cu6 -0.00002 -0.00052 -0.00021
Cu7 0.00052 0.00058 0.00078
Cu8 0.00303 -0.00442 -0.00136
Se1 0.00095 -0.00294 -0.00418
Se2 0.00048 -0.00268 -0.00101
Se3 -0.00047 0.00201 -0.00100
Sr1 0.00388 -0.00431 0.00058
Sr2 -0.00086 0.00242 0.00062
Sr3 0.00111 -0.00755 0.00012
Sr4 -0.00087 0.00485 -0.00098

O9 moved by -0.00001 -0.00446 0.01432; energy -100541.043973
O1 0.00070 0.00297 -0.00539
O2 -0.00005 -0.00040 -0.00276
O3 -0.00104 0.00012 -0.00089
O4 -0.00474 -0.00891 0.00374
O5 -0.00433 -0.00190 -0.00721
O6 -0.00014 -0.00330 -0.00418
O7 -0.00184 -0.00217 0.00381
O8 -0.00138 0.00322 0.00223
O9 -0.18318 0.14105 -0.35781
O10 0.00651 -0.02613 0.05009
O11 0.00007 -0.00056 0.00655
O12 0.01674 0.00969 0.00584
O13 -0.00234 0.00025 0.00083
O14 0.00156 -0.00030 0.00229
O15 0.00011 -0.00212 -0.00014
O16 -0.00043 -0.00043 0.00044
O17 0.00696 0.00078 0.00365
O18 -0.00202 -0.00222 0.00139
O19 0.00094 -0.00523 -0.00781
O20 0.01237 -0.01069 -0.00743
O21 -0.00229 -0.00041 0.00213
O22 -0.00031 0.00006 0.00333
O23 -0.00250 0.00412 -0.00234
O24 0.00261 0.00342 0.00806
Si1 0.00171 0.00739 0.01104
Si2 0.00478 0.00588 0.00458
Si3 -0.00634 -0.00863 0.01258
Si4 0.15462 -0.10494 0.26710
Si5 0.00271 0.00133 0.00134
Cu1 0.00136 -0.00111 0.00136
Cu2 -0.00250 -0.00051 0.01181
Cu3 -0.00021 -0.00028 -0.00075
Cu4 -0.00093 -0.00068 -0.00303
Cu5 0.00068 -0.00019 -0.00108
Cu6 0.00017 -0.00119 -0.00225
Cu7 0.00063 -0.00117 -0.00023
Cu8 0.00309 -0.00591 -0.00062
Se1 0.00396 -0.00179 -0.00834
Se2 -0.00213 0.00448 0.00029
Se3 -0.00081 0.00057 -0.00790
Sr1 0.00335 -0.00037 0.01215
Sr2 -0.00138 0.00130 -0.00255
Sr3 -0.00182 -0.00137 0.00830
Sr4 -0.00288 0.00623 -0.00222

O9 moved by 0.00001 0.00446 -0.01432; energy -100541.043873
O1 -0.00355 -0.00359 0.00471
O2 -0.00184 -0.00187 0.00075
O3 0.00059 0.00108 0.00033
O4 0.00483 0.00924 -0.00349
O5 0.00593 -0.00050 0.00826
O6 -0.00078 0.00572 0.00497
O7 0.00248 0.00271 -0.00341
O8 0.00031 0.00141 -0.00185
O9 0.20265 -0.15131 0.37547
O10 -0.00378 0.02698 -0.05167
O11 -0.00167 0.00037 -0.00493
O12 -0.01704 -0.01000 -0.00627
O13 -0.00029 0.00161 -0.00229
O14 -0.00090 0.00191 -0.00111
O15 0.00030 0.00066 -0.00175
O16 -0.00058 -0.00089 -0.00324
O17 -0.00552 -0.00195 -0.00266
O18 -0.00035 0.00069 -0.00399
O19 -0.00043 0.00626 0.00768
O20 -0.01122 0.01131 0.00700
O21 0.00191 0.00047 -0.00262
O22 -0.00054 -0.00233 -0.00285
O23 0.00356 -0.00309 0.00492
O24 -0.00275 -0.00312 -0.00618
Si1 -0.00459 -0.01286 -0.01277
Si2 -0.00512 -0.00481 -0.00699
Si3 0.00734 0.00677 -0.01350
Si4 -0.17698 0.11652 -0.28501
Si5 0.00211 -0.00301 0.00478
Cu1 -0.00061 0.00162 -0.00077
Cu2 0.00538 0.00177 -0.01234
Cu3 -0.00079 0.00047 0.00154
Cu4 -0.00035 0.00092 0.00367
Cu5 0.00066 -0.00025 0.00300
Cu6 -0.00031 0.00011 0.00160
Cu7 0.00077 0.00087 0.00162
Cu8 -0.00337 0.00570 0.00086
Se1 -0.00255 -0.00371 0.00442
Se2 0.00395 -0.00328 -0.00015
Se3 0.00060 0.00358 0.00483
Sr1 -0.00135 0.00260 -0.01143
Sr2 0.00100 -0.00089 0.00473
Sr3 0.00007 0.00236 -0.00760
Sr4 0.00285 -0.00628 0.00372

O10 moved by 0.01500 0.00001 0.00000; energy -100541.045057
O1 0.00744 -0.00611 0.00165
O2 0.00142 0.00415 0.00071
O3 0.00000 0.00098 -0.00111
O4 -0.00016 0.00012 -0.00053
O5 0.00272 -0.00010 -0.00191
O6 0.00412 -0.00030 -0.00044
O7 -0.00022 0.00027 0.00004
O8 -0.00060 0.00271 0.00027
O9 -0.01175 -0.00049 0.00493
O10 -0.24266 -0.06611 0.15469
O11 0.00257 0.00055 0.00665
O12 0.02235 0.03046 -0.00695
O13 -0.00092 0.00094 -0.00091
O14 0.00035 0.00061 0.00012
O15 0.00643 0.00409 -0.00074
O16 0.00048 0.00044 -0.00107
O17 0.00082 -0.00092 0.00135
O18 -0.00168 0.00208 -0.00291
O19 -0.00158 -0.00448 -0.00173
O20 0.02734 -0.00763 -0.03350
O21 -0.00414 -0.00084 0.00019
O22 0.00005 -0.00349 -0.00238
O23 -0.00132 -0.00170 -0.00311
O24 -0.00084 -0.00061 -0.00068
Si1 -0.00070 0.01455 0.00995
Si2 -0.00009 0.00007 0.00053
Si3 -0.01577 -0.00651 0.00424
Si4 0.15302 0.07709 -0.11347
Si5 0.00132 -0.00773 0.00304
Cu1 0.00111 0.00067 0.00062
Cu2 0.00334 0.00123 -0.00126
Cu3 -0.00089 0.00070 -0.00189
Cu4 0.00146 -0.00086 -0.00245
Cu5 0.00105 -0.00031 0.00167
Cu6 -0.00018 -0.00064 -0.00032
Cu7 0.00058 -0.00045 0.00092
Cu8 0.02771 -0.03416 -0.02110
Se1 0.00065 -0.00246 -0.00264
Se2 0.00001 0.00104 0.00034
Se3 -0.00003 0.00501 -0.00100
Sr1 0.00703 0.00043 0.00493
Sr2 0.00047 0.00052 0.00296
Sr3 0.00010 0.00003 0.00122
Sr4 0.00961 -0.00283 0.00106

O10 moved by -0.01500 -0.00001 0.00000; energy -100541.044993
O1 -0.01006 0.00543 -0.00243
O2 -0.00332 -0.00648 -0.00279
O3 -0.00043 0.00022 0.00061
O4 0.00033 0.00041 0.00077
O5 -0.00114 -0.00236 0.00306
O6 -0.00502 0.00283 0.00132
O7 0.00087 0.00029 0.00035
O8 -0.00046 0.00194 0.00011
O9 0.01262 0.00030 -0.00553
O10 0.24974 0.07302 -0.16355
O11 -0.00417 -0.00073 -0.00509
O12 -0.02266 -0.03128 0.00663
O13 -0.00167 0.00093 -0.00053
O14 0.00028 0.00101 0.00107
O15 -0.00595 -0.00549 -0.00128
O16 -0.00147 -0.00173 -0.00177
O17 0.00055 -0.00034 -0.00035
O18 -0.00071 -0.00359 0.00025
O19 0.00221 0.00561 0.00163
O20 -0.02667 0.00845 0.03373
O21 0.00372 0.00075 -0.00077
O22 -0.00091 0.00121 0.00285
O23 0.00240 0.00274 0.00582
O24 0.00068 0.00087 0.00249
Si1 -0.00228 -0.02019 -0.01180
Si2 -0.00028 0.00096 -0.00313
Si3 0.01671 0.00474 -0.00510
Si4 -0.16234 -0.07950 0.12252
Si5 0.00353 0.00601 0.00321
Cu1 -0.00037 -0.00015 -0.00005
Cu2 -0.00025 -0.00106 0.00038
Cu3 -0.00012 -0.00049 0.00272
Cu4 -0.00274 0.00112 0.00313
Cu5 0.00031 -0.00012 0.00026
Cu6 0.00004 -0.00044 -0.00032
Cu7 0.00080 0.00017 0.00045
Cu8 -0.02786 0.03300 0.02064
Se1 0.00073 -0.00306 -0.00130
Se2 0.00184 0.00016 -0.00026
Se3 -0.00020 -0.00087 -0.00201
Sr1 -0.00405 0.00182 -0.00330
Sr2 -0.00084 -0.00013 -0.00082
Sr3 -0.00157 0.00083 -0.00210
Sr4 -0.00980 0.00321 0.00027

O10 moved by -0.00396 0.01447 0.00000; energy -100541.045293
O1 -0.00423 0.00194 -0.00381
O2 0.00095 0.00469 0.00031
O3 0.00031 0.00128 0.00035
O4 0.00040 0.00168 0.00003
O5 0.00071 0.00160 -0.00191
O6 -0.00306 0.00390 0.00231
O7 -0.00055 -0.00051 -0.00057
O8 -0.00059 0.00233 -0.00004
O9 0.00810 0.00135 -0.02773
O10 -0.00075 -0.21764 0.05601
O11 -0.00169 -0.00415 -0.00063
O12 0.02064 0.01167 -0.00707
O13 -0.00114 0.00087 -0.00072
O14 0.00010 0.00069 0.00057
O15 -0.00103 -0.00316 -0.00341
O16 -0.00173 0.00341 -0.00241
O17 0.00006 -0.00105 0.00064
O18 0.00402 0.00228 -0.00755
O19 -0.00130 0.00833 0.00667
O20 -0.01828 -0.00521 0.02008
O21 -0.00153 -0.00068 0.00187
O22 -0.00084 0.00086 0.00196
O23 0.00184 0.00032 0.00482
O24 0.00043 0.00070 0.00214
Si1 0.00043 -0.00988 -0.01117
Si2 -0.00013 -0.00322 -0.00200
Si3 -0.00287 -0.01007 0.00200
Si4 0.04592 0.11140 -0.07585
Si5 -0.00215 -0.00415 0.00391
Cu1 -0.00104 -0.00033 -0.00072
Cu2 0.00071 -0.00322 -0.00153
Cu3 -0.00095 0.00122 0.00226
Cu4 -0.00058 0.00076 -0.00128
Cu5 0.00018 0.00085 0.00247
Cu6 -0.00030 -0.00086 -0.00021
Cu7 0.00069 -0.00007 0.00040
Cu8 -0.03440 0.08308 0.04414
Se1 0.00240 -0.00272 -0.00126
Se2 0.00135 0.00074 0.00006
Se3 -0.00060 -0.00032 -0.00095
Sr1 -0.00100 0.00958 -0.00210
Sr2 -0.00017 -0.00001 -0.00025
Sr3 -0.00160 0.00143 0.00147
Sr4 -0.00669 0.01027 -0.00132

O10 moved by 0.00396 -0.01447 0.00000; energy -100541.045294
O1 0.00164 -0.00253 0.00308
O2 -0.00280 -0.00695 -0.00235
O3 -0.00072 -0.00007 -0.00087
O4 -0.00025 -0.00118 0.00019
O5 0.00088 -0.00404 0.00301
O6 0.00214 -0.00152 -0.00150
O7 0.00119 0.00107 0.00094
O8 -0.00048 0.00231 0.00042
O9 -0.00739 -0.00150 0.02784
O10 0.00298 0.21988 -0.05142
O11 0.00009 0.00394 0.00229
O12 -0.02097 -0.01184 0.00668
O13 -0.00146 0.00100 -0.00074
O14 0.00053 0.00094 0.00060
O15 0.00142 0.00168 0.00151
O16 0.00067 -0.00469 -0.00042
O17 0.00130 -0.00019 0.00030
O18 -0.00633 -0.00380 0.00487
O19 0.00181 -0.00713 -0.00664
O20 0.01950 0.00574 -0.02068
O21 0.00134 0.00067 -0.00262
O22 -0.00002 -0.00312 -0.00151
O23 -0.00082 0.00067 -0.00218
O24 -0.00059 -0.00045 -0.00037
Si1 -0.00321 0.00459 0.00942
Si2 -0.00026 0.00429 -0.00052
Si3 0.00373 0.00823 -0.00287
Si4 -0.05193 -0.10648 0.07699
Si5 0.00696 0.00249 0.00225
Cu1 0.00177 0.00084 0.00127
Cu2 0.00237 0.00337 0.00068
Cu3 -0.00008 -0.00101 -0.00143
Cu4 -0.00067 -0.00053 0.00193
Cu5 0.00116 -0.00128 -0.00052
Cu6 0.00017 -0.00022 -0.00042
Cu7 0.00070 -0.00021 0.00099
Cu8 0.03718 -0.08854 -0.04847
Se1 -0.00100 -0.00278 -0.00265
Se2 0.00052 0.00042 0.00005
Se3 0.00038 0.00441 -0.00202
Sr1 0.00289 -0.00741 0.00285
Sr2 -0.00019 0.00040 0.00241
Sr3 0.00013 -0.00058 -0.00233
Sr4 0.00574 -0.00890 0.00196

O10 moved by -0.00001 -0.00446 0.01432; energy -100541.044146
O1 -0.00109 -0.00147 -0.00539
O2 -0.00090 -0.00650 -0.00674
O3 0.00023 0.00024 0.00247
O4 -0.00094 -0.00126 0.00469
O5 -0.00135 -0.00269 0.00023
O6 -0.00201 0.00458 0.00255
O7 -0.00152 -0.00080 0.00317
O8 -0.00160 0.00448 0.00287
O9 -0.00305 -0.03600 0.04895
O10 0.18178 0.17346 -0.32943
O11 0.00367 0.00056 0.01168
O12 -0.00775 -0.00790 -0.00800
O13 -0.00098 0.00074 0.00165
O14 0.00027 0.00036 0.00309
O15 -0.00085 -0.00258 -0.00672
O16 0.00092 -0.00188 -0.00199
O17 0.00271 -0.00179 0.00335
O18 -0.00613 -0.00570 0.00226
O19 0.00157 0.00242 -0.00274
O20 -0.01753 0.00655 0.00918
O21 -0.00175 -0.00095 -0.00290
O22 0.00004 0.00040 0.00396
O23 0.00083 0.00284 0.00575
O24 0.00185 0.00148 0.00461
Si1 -0.00205 -0.01351 -0.00764
Si2 0.00176 0.00110 -0.00505
Si3 0.00377 0.00592 0.00275
Si4 -0.15109 -0.13409 0.23109
Si5 0.00455 0.00409 0.00973
Cu1 -0.00042 0.00043 0.00000
Cu2 -0.00397 0.00456 0.00435
Cu3 -0.00171 -0.00034 0.00163
Cu4 -0.00046 0.00048 0.00279
Cu5 0.00118 -0.00033 -0.00151
Cu6 0.00028 -0.00089 -0.00167
Cu7 0.00003 -0.00034 -0.00109
Cu8 -0.00620 0.01404 0.02576
Se1 0.00360 -0.00242 -0.01058
Se2 -0.00071 0.00259 -0.00315
Se3 -0.00135 -0.00034 -0.00563
Sr1 0.00308 -0.00290 0.01531
Sr2 -0.00048 0.00004 -0.00455
Sr3 0.00007 -0.00016 -0.01113
Sr4 0.00373 -0.00652 0.01203

O10 moved by 0.00001 0.00446 -0.01432; energy -100541.044228
O1 -0.00154 0.00092 0.00452
O2 -0.00097 0.00421 0.00468
O3 -0.00065 0.00096 -0.00297
O4 0.00107 0.00173 -0.00443
O5 0.00289 0.00025 0.00081
O6 0.00107 -0.00215 -0.00172
O7 0.00217 0.00136 -0.00277
O8 0.00054 0.00015 -0.00249
O9 0.00378 0.03437 -0.04743
O10 -0.16382 -0.16280 0.31547
O11 -0.00539 -0.00078 -0.01014
O12 0.00784 0.00789 0.00733
O13 -0.00162 0.00113 -0.00308
O14 0.00037 0.00126 -0.00190
O15 0.00127 0.00110 0.00477
O16 -0.00193 0.00060 -0.00083
O17 -0.00132 0.00055 -0.00238
O18 0.00382 0.00426 -0.00495
O19 -0.00095 -0.00133 0.00262
O20 0.01839 -0.00579 -0.00972
O21 0.00139 0.00085 0.00240
O22 -0.00090 -0.00266 -0.00347
O23 0.00020 -0.00180 -0.00307
O24 -0.00200 -0.00121 -0.00275
Si1 -0.00079 0.00800 0.00584
Si2 -0.00211 -0.00002 0.00251
Si3 -0.00288 -0.00775 -0.00352
Si4 0.13176 0.12733 -0.21817
Si5 0.00025 -0.00576 -0.00358
Cu1 0.00115 0.00009 0.00057
Cu2 0.00692 -0.00430 -0.00510
Cu3 0.00070 0.00054 -0.00081
Cu4 -0.00083 -0.00023 -0.00215
Cu5 0.00016 -0.00011 0.00344
Cu6 -0.00042 -0.00020 0.00102
Cu7 0.00136 0.00006 0.00247
Cu8 0.00605 -0.01432 -0.02532
Se1 -0.00221 -0.00309 0.00664
Se2 0.00256 -0.00140 0.00323
Se3 0.00115 0.00446 0.00259
Sr1 -0.00085 0.00507 -0.01424
Sr2 0.00011 0.00036 0.00666
Sr3 -0.00151 0.00098 0.01013
Sr4 -0.00425 0.00724 -0.01071

O11 moved by 0.01500 0.00001 0.00000; energy -100541.046345
O1 -0.00074 -0.00042 -0.00021
O2 0.00003 -0.00366 -0.00207
O3 -0.00047 0.00081 0.00036
O4 -0.00063 -0.00019 -0.00061
O5 0.00056 -0.00169 0.00088
O6 -0.00088 0.00112 0.00020
O7 -0.00086 0.01705 -0.03791
O8 -0.01179 -0.00198 -0.01690
O9 0.00062 -0.00072 0.00071
O10 0.00480 -0.00009 0.00482
O11 -0.06928 0.00609 0.00368
O12 -0.00052 -0.00117 0.00195
O13 -0.00088 -0.00082 0.00036
O14 0.00156 0.00073 0.00053
O15 0.00441 -0.01022 -0.00964
O16 -0.00362 0.00257 0.00001
O17 0.00075 -0.00072 0.00057
O18 0.00204 -0.00229 -0.00138
O19 0.00033 0.00070 0.00061
O20 -0.00009 0.00079 -0.00003
O21 0.00318 0.00137 -0.00258
O22 0.00653 0.00847 0.00667
O23 0.00042 0.00076 0.00144
O24 0.00055 0.00254 0.00219
Si1 -0.00078 -0.00291 -0.00109
Si2 0.00053 0.00082 -0.00167
Si3 0.00144 0.00086 -0.00022
Si4 -0.00065 0.00303 -0.00189
Si5 -0.00047 0.00499 0.00136
Cu1 0.00007 0.00029 0.00013
Cu2 0.00138 0.00017 -0.00036
Cu3 0.00579 0.00152 -0.00266
Cu4 0.00798 -0.01266 -0.00131
Cu5 -0.00202 -0.00022 0.00051
Cu6 0.00013 0.00021 -0.00022
Cu7 0.00257 0.00010 0.00125
Cu8 -0.00158 -0.00092 0.00239
Se1 0.05106 -0.00809 0.04617
Se2 -0.00010 0.00092 -0.00068
Se3 -0.00044 -0.00588 0.00083
Sr1 -0.00039 -0.00005 0.00184
Sr2 -0.00266 0.00152 0.00096
Sr3 -0.00050 -0.00097 0.00070
Sr4 0.00266 -0.00178 0.00031

O11 moved by -0.01500 -0.00001 0.00000; energy -100541.046362
O1 -0.00189 -0.00018 -0.00058
O2 -0.00192 0.00135 0.00001
O3 0.00006 0.00038 -0.00084
O4 0.00079 0.00067 0.00087
O5 0.00101 -0.00078 0.00026
O6 -0.00005 0.00132 0.00065
O7 0.00161 -0.01608 0.03795
O8 0.01061 0.00666 0.01737
O9 0.00020 0.00024 -0.00082
O10 -0.00194 -0.00009 -0.00468
O11 0.06900 -0.00666 -0.00384
O12 0.00047 0.00094 -0.00234
O13 -0.00172 0.00270 -0.00178
O14 -0.00093 0.00089 0.00068
O15 -0.00408 0.00892 0.00787
O16 0.00256 -0.00397 -0.00288
O17 0.00064 -0.00054 0.00041
O18 -0.00441 0.00074 -0.00127
O19 0.00027 0.00041 -0.00069
O20 0.00131 -0.00003 -0.00049
O21 -0.00356 -0.00134 0.00206
O22 -0.00767 -0.01098 -0.00641
O23 0.00062 0.00026 0.00126
O24 -0.00072 -0.00233 -0.00043
Si1 -0.00207 -0.00259 -0.00074
Si2 -0.00090 0.00026 -0.00091
Si3 -0.00048 -0.00261 -0.00067
Si4 -0.00411 0.00082 0.00226
Si5 0.00530 -0.00667 0.00487
Cu1 0.00066 0.00023 0.00044
Cu2 0.00166 0.00002 -0.00047
Cu3 -0.00759 -0.00127 0.00361
Cu4 -0.00945 0.01322 0.00202
Cu5 0.00335 -0.00022 0.00143
Cu6 -0.00027 -0.00128 -0.00040
Cu7 -0.00122 -0.00037 0.00013
Cu8 0.00133 0.00069 -0.00220
Se1 -0.04951 0.00222 -0.04837
Se2 0.00194 0.00025 0.00075
Se3 0.00021 0.01015 -0.00385
Sr1 0.00227 0.00215 -0.00107
Sr2 0.00233 -0.00115 0.00120
Sr3 -0.00096 0.00183 -0.00165
Sr4 -0.00274 0.00178 0.00126

O11 moved by -0.00396 0.01447 0.00000; energy -100541.045769
O1 -0.00157 0.00009 -0.00116
O2 -0.00127 0.00144 0.00005
O3 0.00041 0.00050 -0.00020
O4 -0.00064 -0.00131 0.00035
O5 0.00092 -0.00030 -0.00056
O6 -0.00055 0.00122 0.00070
O7 0.00836 -0.00189 -0.01411
O8 0.00631 0.00617 0.04487
O9 0.00001 -0.00049 -0.00087
O10 0.00118 -0.00400 -0.00177
O11 0.02247 -0.14492 0.02621
O12 0.00021 0.00140 -0.00833
O13 -0.00189 0.00303 -0.00117
O14 0.00081 0.00106 -0.00014
O15 -0.00605 0.00432 0.00555
O16 -0.00324 -0.00211 -0.00610
O17 0.00092 0.00009 0.00042
O18 -0.00010 0.00054 -0.00250
O19 0.00043 0.00065 0.00148
O20 0.00109 -0.00072 -0.00039
O21 -0.00236 0.00302 0.00005
O22 -0.00037 -0.00368 0.00012
O23 0.00027 0.00052 0.00175
O24 0.00097 0.00053 0.00202
Si1 -0.00130 -0.00204 -0.00158
Si2 -0.00023 0.00030 -0.00143
Si3 -0.00168 -0.00405 0.00001
Si4 -0.00176 0.00413 0.00236
Si5 0.00382 -0.00551 0.00425
Cu1 0.00018 0.00010 0.00013
Cu2 0.00144 -0.00031 -0.00027
Cu3 -0.00345 -0.00087 0.00079
Cu4 -0.01215 0.08106 -0.00270
Cu5 -0.00074 -0.00050 0.00114
Cu6 -0.00038 -0.00226 -0.00062
Cu7 -0.00294 -0.00219 -0.00080
Cu8 0.00035 -0.00013 -0.00079
Se1 -0.01015 0.05046 -0.05093
Se2 0.00129 -0.00018 0.00121
Se3 -0.00156 0.00298 -0.00210
Sr1 0.00178 0.00236 -0.00036
Sr2 0.00094 0.00251 0.00064
Sr3 -0.00074 -0.00111 0.00092
Sr4 0.00100 0.01005 0.00386

O11 moved by 0.00396 -0.01447 0.00000; energy -100541.045718
O1 -0.00103 -0.00068 0.00035
O2 -0.00060 -0.00371 -0.00212
O3 -0.00085 0.00068 -0.00033
O4 0.00083 0.00181 -0.00017
O5 0.00065 -0.00211 0.00161
O6 -0.00037 0.00120 0.00012
O7 -0.00744 0.00225 0.01439
O8 -0.00712 -0.00215 -0.04499
O9 0.00078 0.00000 0.00071
O10 0.00171 0.00375 0.00180
O11 -0.02651 0.15384 -0.02651
O12 -0.00022 -0.00167 0.00771
O13 -0.00070 -0.00117 -0.00022
O14 -0.00017 0.00057 0.00133
O15 0.00630 -0.00576 -0.00736
O16 0.00220 0.00058 0.00344
O17 0.00046 -0.00135 0.00054
O18 -0.00225 -0.00211 -0.00013
O19 0.00017 0.00046 -0.00153
O20 0.00014 0.00141 -0.00017
O21 0.00204 -0.00296 -0.00058
O22 -0.00048 0.00142 0.00042
O23 0.00077 0.00048 0.00092
O24 -0.00112 -0.00027 -0.00018
Si1 -0.00155 -0.00342 -0.00022
Si2 -0.00012 0.00077 -0.00106
Si3 0.00253 0.00220 -0.00079
Si4 -0.00294 -0.00016 -0.00189
Si5 0.00107 0.00378 0.00194
Cu1 0.00055 0.00041 0.00044
Cu2 0.00159 0.00049 -0.00054
Cu3 0.00253 0.00104 -0.00005
Cu4 0.01270 -0.08927 0.00473
Cu5 0.00206 0.00008 0.00078
Cu6 0.00024 0.00120 -0.00007
Cu7 0.00433 0.00195 0.00221
Cu8 -0.00061 -0.00012 0.00101
Se1 0.01135 -0.05613 0.04771
Se2 0.00056 0.00134 -0.00112
Se3 0.00132 0.00115 -0.00096
Sr1 0.00011 -0.00024 0.00117
Sr2 -0.00133 -0.00210 0.00149
Sr3 -0.00073 0.00193 -0.00184
Sr4 -0.00085 -0.00940 -0.00197

O11 moved by -0.00001 -0.00446 0.01432; energy -100541.044249
O1 -0.00201 -0.00142 0.00226
O2 -0.00188 -0.00054 -0.00034
O3 0.00111 0.00015 0.00387
O4 0.00036 0.00116 0.00573
O5 0.00124 -0.00404 0.00722
O6 -0.00114 0.00305 0.00388
O7 -0.02614 -0.01779 0.02007
O8 -0.00890 0.03076 0.01341
O9 0.00146 -0.00143 0.00542
O10 0.00695 0.00120 0.01115
O11 0.00082 0.07075 -0.34001
O12 -0.00094 -0.00496 0.01356
O13 0.00040 -0.00064 0.00280
O14 -0.00107 -0.00009 0.00212
O15 -0.00711 0.00877 0.00226
O16 0.00260 0.00490 -0.00826
O17 0.00263 -0.00183 0.00261
O18 -0.00202 0.00033 -0.00645
O19 0.00057 0.00106 0.00264
O20 -0.00041 0.00304 0.00442
O21 0.00418 -0.00056 -0.00470
O22 -0.00207 -0.00129 -0.00658
O23 0.00055 0.00040 0.00549
O24 -0.00327 -0.00202 -0.00491
Si1 -0.00101 -0.00532 -0.00776
Si2 -0.00159 0.00093 -0.00932
Si3 0.00444 0.00393 -0.00726
Si4 -0.00333 0.00293 -0.01198
Si5 0.00379 -0.00669 0.00875
Cu1 -0.00068 0.00086 -0.00122
Cu2 0.00209 0.00064 -0.00104
Cu3 0.01002 -0.00218 0.00081
Cu4 -0.00125 -0.03106 0.02078
Cu5 0.00472 0.00110 0.00438
Cu6 0.00037 0.00013 0.00287
Cu7 -0.00331 -0.00040 -0.00153
Cu8 -0.00137 0.00239 0.00001
Se1 0.01955 -0.05413 0.26819
Se2 -0.00211 0.00052 -0.00453
Se3 0.00004 0.00309 0.00724
Sr1 0.00031 0.00027 -0.00520
Sr2 0.00550 -0.00336 -0.00058
Sr3 -0.00033 0.00465 -0.00642
Sr4 -0.00171 -0.00727 0.00612

O11 moved by 0.00001 0.00446 -0.01432; energy -100541.044074
O1 -0.00062 0.00084 -0.00311
O2 0.00003 -0.00180 -0.00179
O3 -0.00156 0.00100 -0.00446
O4 -0.00015 -0.00070 -0.00567
O5 0.00029 0.00163 -0.00622
O6 0.00022 -0.00066 -0.00310
O7 0.02804 0.01910 -0.02051
O8 0.00807 -0.02692 -0.01319
O9 -0.00064 0.00096 -0.00561
O10 -0.00388 -0.00136 -0.01106
O11 -0.00244 -0.07459 0.37215
O12 0.00093 0.00459 -0.01392
O13 -0.00305 0.00261 -0.00427
O14 0.00176 0.00176 -0.00098
O15 0.00755 -0.01026 -0.00436
O16 -0.00357 -0.00631 0.00533
O17 -0.00129 0.00060 -0.00169
O18 -0.00035 -0.00189 0.00391
O19 0.00002 0.00004 -0.00279
O20 0.00165 -0.00233 -0.00502
O21 -0.00457 0.00064 0.00422
O22 0.00131 -0.00087 0.00721
O23 0.00049 0.00063 -0.00287
O24 0.00317 0.00234 0.00687
Si1 -0.00186 -0.00015 0.00605
Si2 0.00128 0.00019 0.00695
Si3 -0.00349 -0.00571 0.00653
Si4 -0.00146 0.00095 0.01248
Si5 0.00094 0.00510 -0.00258
Cu1 0.00144 -0.00036 0.00182
Cu2 0.00093 -0.00046 0.00023
Cu3 -0.01108 0.00234 0.00005
Cu4 0.00026 0.03020 -0.01958
Cu5 -0.00351 -0.00160 -0.00253
Cu6 -0.00052 -0.00125 -0.00361
Cu7 0.00477 0.00019 0.00302
Cu8 0.00104 -0.00269 0.00025
Se1 -0.02005 0.05361 -0.30226
Se2 0.00403 0.00061 0.00471
Se3 -0.00024 0.00096 -0.01041
Sr1 0.00158 0.00183 0.00611
Sr2 -0.00599 0.00386 0.00271
Sr3 -0.00115 -0.00393 0.00559
Sr4 0.00168 0.00725 -0.00459

O12 moved by 0.01500 0.00001 0.00000; energy -100541.043966
O1 0.05134 0.00309 -0.01964
O2 0.00640 0.02899 0.00522
O3 0.00070 0.00248 -0.00277
O4 -0.00241 -0.00017 -0.00195
O5 -0.00478 0.01145 -0.02191
O6 -0.00252 0.00374 -0.00026
O7 0.00061 0.00031 0.00023
O8 -0.00026 0.00202 -0.00005
O9 0.01806 0.00699 0.02011
O10 0.02411 0.02811 0.00051
O11 -0.00128 -0.00003 -0.00012
O12 -0.38570 -0.28104 0.01765
O13 -0.00143 0.00075 -0.00091
O14 0.00077 0.00065 0.00016
O15 -0.00052 0.00269 0.00169
O16 -0.00326 -0.00202 0.00092
O17 0.00178 -0.00062 0.00073
O18 0.00055 0.00125 0.00178
O19 0.00114 0.00214 -0.00041
O20 -0.00864 -0.00485 -0.00224
O21 0.00056 0.00023 0.00023
O22 0.00006 -0.00208 -0.00149
O23 -0.00001 0.00192 0.00080
O24 -0.00049 -0.00002 0.00049
Si1 0.00029 -0.00537 -0.00121
Si2 0.00451 -0.00610 0.00647
Si3 0.17875 0.08656 -0.07384
Si4 0.12627 0.12248 0.07878
Si5 0.00773 -0.00936 -0.01239
Cu1 -0.00106 -0.00037 0.00079
Cu2 -0.00597 -0.00153 0.00628
Cu3 -0.00192 -0.00009 0.00003
Cu4 -0.00040 0.00162 -0.00199
Cu5 0.00065 -0.00044 0.00079
Cu6 -0.00017 -0.00050 -0.00059
Cu7 0.00099 -0.00065 0.00105
Cu8 0.00120 0.00373 -0.00309
Se1 -0.00011 -0.00258 -0.00141
Se2 -0.00022 0.00196 0.00154
Se3 -0.00014 0.00334 -0.00187
Sr1 -0.00722 0.00477 0.00145
Sr2 -0.00016 0.00003 0.00186
Sr3 0.00057 0.00083 -0.00322
Sr4 0.00167 -0.00433 0.00180

O12 moved by -0.01500 -0.00001 0.00000; energy -100541.043917
O1 -0.05542 -0.00384 0.01945
O2 -0.00828 -0.03180 -0.00722
O3 -0.00110 -0.00125 0.00224
O4 0.00254 0.00066 0.00218
O5 0.00660 -0.01373 0.02276
O6 0.00163 -0.00134 0.00108
O7 0.00002 0.00024 0.00016
O8 -0.00081 0.00263 0.00042
O9 -0.01722 -0.00722 -0.01975
O10 -0.02091 -0.02737 -0.00049
O11 -0.00029 -0.00020 0.00180
O12 0.39561 0.28442 -0.03179
O13 -0.00116 0.00113 -0.00052
O14 -0.00013 0.00097 0.00102
O15 0.00097 -0.00415 -0.00365
O16 0.00227 0.00081 -0.00372
O17 -0.00039 -0.00063 0.00025
O18 -0.00293 -0.00279 -0.00443
O19 -0.00060 -0.00112 0.00033
O20 0.00988 0.00499 0.00131
O21 -0.00090 -0.00018 -0.00081
O22 -0.00092 -0.00021 0.00193
O23 0.00102 -0.00093 0.00183
O24 0.00032 0.00027 0.00130
Si1 -0.00308 0.00005 -0.00050
Si2 -0.00482 0.00709 -0.00895
Si3 -0.19013 -0.09908 0.08124
Si4 -0.12785 -0.11152 -0.07363
Si5 -0.00297 0.00772 0.01868
Cu1 0.00179 0.00089 -0.00024
Cu2 0.00905 0.00181 -0.00718
Cu3 0.00090 0.00027 0.00080
Cu4 -0.00094 -0.00139 0.00266
Cu5 0.00070 0.00000 0.00115
Cu6 0.00003 -0.00058 -0.00006
Cu7 0.00039 0.00036 0.00034
Cu8 -0.00149 -0.00404 0.00343
Se1 0.00151 -0.00296 -0.00251
Se2 0.00206 -0.00078 -0.00146
Se3 -0.00007 0.00082 -0.00111
Sr1 0.00904 -0.00275 -0.00069
Sr2 -0.00020 0.00036 0.00030
Sr3 -0.00201 0.00001 0.00229
Sr4 -0.00169 0.00436 -0.00026

O12 moved by -0.00396 0.01447 0.00000; energy -100541.045081
O1 -0.00928 -0.01223 0.00177
O2 0.02209 0.03240 0.00478
O3 0.00023 0.00297 -0.00181
O4 -0.00165 0.00099 -0.00073
O5 0.01070 0.00379 -0.02725
O6 -0.00508 0.00799 0.00258
O7 0.00048 0.00058 0.00000
O8 -0.00056 0.00182 -0.00032
O9 0.00410 -0.00830 0.00268
O10 0.02546 0.01257 -0.00188
O11 -0.00168 0.00113 -0.00339
O12 -0.17149 -0.29513 -0.05581
O13 -0.00140 0.00068 -0.00049
O14 0.00059 0.00074 0.00052
O15 -0.00240 0.00516 -0.00194
O16 -0.00171 0.00627 0.00430
O17 0.00105 -0.00123 0.00115
O18 0.00037 0.00209 0.00175
O19 0.00302 0.00673 0.00009
O20 0.00087 0.04964 0.03630
O21 0.00001 -0.00012 -0.00015
O22 -0.00028 -0.00155 0.00004
O23 0.00277 0.00373 0.00635
O24 0.00011 0.00004 0.00138
Si1 -0.00261 -0.02025 -0.01051
Si2 0.00498 -0.00904 0.00379
Si3 0.04407 0.08361 -0.02715
Si4 0.06835 0.14437 0.07098
Si5 0.00643 -0.01387 -0.00997
Cu1 -0.00120 -0.00094 0.00067
Cu2 0.00111 0.00200 -0.00161
Cu3 0.00017 -0.00020 0.00071
Cu4 0.00067 -0.00120 0.00008
Cu5 0.00065 -0.00058 0.00072
Cu6 -0.00008 -0.00040 -0.00200
Cu7 0.00091 -0.00051 0.00067
Cu8 -0.00280 0.00190 0.00338
Se1 0.00115 -0.00347 0.00068
Se2 0.00053 0.00223 0.00023
Se3 -0.00065 0.00311 -0.00223
Sr1 0.00305 -0.00231 -0.00079
Sr2 -0.00025 -0.00050 0.00054
Sr3 -0.00093 0.00162 -0.00206
Sr4 0.00015 -0.00634 0.00393

O12 moved by 0.00396 -0.01447 0.00000; energy -100541.045104
O1 0.00686 0.01162 -0.00263
O2 -0.02460 -0.03535 -0.00688
O3 -0.00065 -0.00174 0.00128
O4 0.00179 -0.00048 0.00095
O5 -0.00925 -0.00589 0.02833
O6 0.00409 -0.00548 -0.00171
O7 0.00017 -0.00002 0.00038
O8 -0.00051 0.00282 0.00070
O9 -0.00335 0.00769 -0.00289
O10 -0.02218 -0.01260 0.00187
O11 0.00010 -0.00133 0.00496
O12 0.16715 0.28962 0.04994
O13 -0.00120 0.00119 -0.00096
O14 0.00005 0.00089 0.00066
O15 0.00279 -0.00663 -0.00003
O16 0.00071 -0.00765 -0.00726
O17 0.00031 -0.00002 -0.00019
O18 -0.00277 -0.00365 -0.00440
O19 -0.00238 -0.00557 -0.00016
O20 0.00031 -0.04772 -0.03580
O21 -0.00038 0.00019 -0.00037
O22 -0.00058 -0.00072 0.00043
O23 -0.00169 -0.00268 -0.00360
O24 -0.00027 0.00021 0.00043
Si1 -0.00027 0.01466 0.00866
Si2 -0.00528 0.01000 -0.00630
Si3 -0.04436 -0.08469 0.02648
Si4 -0.06721 -0.13681 -0.06632
Si5 -0.00161 0.01224 0.01622
Cu1 0.00191 0.00144 -0.00011
Cu2 0.00185 -0.00185 0.00077
Cu3 -0.00115 0.00041 0.00010
Cu4 -0.00200 0.00148 0.00076
Cu5 0.00070 0.00014 0.00122
Cu6 -0.00006 -0.00068 0.00138
Cu7 0.00048 0.00023 0.00072
Cu8 0.00247 -0.00217 -0.00309
Se1 0.00024 -0.00205 -0.00459
Se2 0.00133 -0.00105 -0.00013
Se3 0.00046 0.00103 -0.00079
Sr1 -0.00112 0.00449 0.00157
Sr2 -0.00012 0.00089 0.00159
Sr3 -0.00054 -0.00076 0.00116
Sr4 -0.00024 0.00635 -0.00236

O12 moved by -0.00001 -0.00446 0.01432; energy -100541.045049
O1 -0.00936 0.00241 -0.00986
O2 -0.00353 -0.00852 -0.01366
O3 -0.00130 -0.00481 0.00776
O4 0.00300 -0.00103 0.00729
O5 -0.01746 -0.03857 0.05762
O6 0.00122 -0.00211 0.00127
O7 -0.00421 -0.00158 0.00337
O8 -0.00162 0.00492 0.00111
O9 0.01609 0.01121 0.00651
O10 -0.01419 -0.01476 -0.00975
O11 0.00155 -0.00775 0.01348
O12 0.11149 0.06984 -0.23271
O13 -0.00054 0.00116 0.00203
O14 -0.00017 0.00070 0.00340
O15 0.00140 -0.00225 -0.00535
O16 0.00122 0.01218 0.00029
O17 0.00203 -0.00099 0.00282
O18 -0.00077 -0.00191 -0.00378
O19 0.00112 0.00033 -0.00126
O20 0.00200 0.01385 -0.00306
O21 -0.00120 0.00043 -0.00023
O22 0.00021 -0.00031 0.00197
O23 0.00018 0.00029 0.00412
O24 0.00089 0.00070 0.00398
Si1 -0.00302 -0.00319 -0.00399
Si2 -0.01016 0.01677 -0.01809
Si3 -0.10576 -0.08090 0.10657
Si4 0.02999 0.03403 0.08277
Si5 -0.00403 0.00199 0.01422
Cu1 0.00142 0.00177 -0.00056
Cu2 0.00124 0.00113 0.00125
Cu3 -0.00148 0.00070 0.00063
Cu4 -0.00134 -0.00009 0.00115
Cu5 0.00086 0.00016 0.00039
Cu6 -0.00008 -0.00157 -0.00298
Cu7 -0.00054 0.00052 -0.00134
Cu8 -0.00150 -0.00161 0.00149
Se1 0.00548 -0.00666 -0.00868
Se2 0.00029 0.00000 -0.00450
Se3 -0.00116 0.00088 -0.00377
Sr1 0.00166 -0.00057 0.00576
Sr2 0.00033 0.00036 -0.00422
Sr3 -0.00088 -0.00028 -0.00756
Sr4 0.00065 0.00313 0.00413

O12 moved by 0.00001 0.00446 -0.01432; energy -100541.045060
O1 0.00683 -0.00292 0.00895
O2 0.00169 0.00623 0.01158
O3 0.00084 0.00592 -0.00820
O4 -0.00279 0.00151 -0.00704
O5 0.01826 0.03506 -0.05475
O6 -0.00208 0.00446 -0.00047
O7 0.00494 0.00216 -0.00300
O8 0.00061 -0.00040 -0.00062
O9 -0.01497 -0.01154 -0.00655
O10 0.01718 0.01472 0.00986
O11 -0.00319 0.00778 -0.01214
O12 -0.10436 -0.06544 0.23262
O13 -0.00207 0.00072 -0.00348
O14 0.00080 0.00093 -0.00221
O15 -0.00101 0.00081 0.00344
O16 -0.00223 -0.01366 -0.00317
O17 -0.00067 -0.00025 -0.00186
O18 -0.00162 0.00037 0.00119
O19 -0.00053 0.00076 0.00116
O20 -0.00079 -0.01331 0.00222
O21 0.00082 -0.00038 -0.00030
O22 -0.00108 -0.00198 -0.00148
O23 0.00085 0.00071 -0.00150
O24 -0.00103 -0.00045 -0.00214
Si1 0.00015 -0.00218 0.00228
Si2 0.00966 -0.01555 0.01548
Si3 0.09970 0.07519 -0.10654
Si4 -0.03472 -0.02998 -0.08397
Si5 0.00890 -0.00368 -0.00811
Cu1 -0.00065 -0.00123 0.00114
Cu2 0.00175 -0.00093 -0.00207
Cu3 0.00051 -0.00051 0.00017
Cu4 0.00022 0.00018 -0.00141
Cu5 0.00049 -0.00061 0.00153
Cu6 -0.00006 0.00049 0.00234
Cu7 0.00191 -0.00080 0.00272
Cu8 0.00123 0.00130 -0.00119
Se1 -0.00420 0.00133 0.00475
Se2 0.00159 0.00115 0.00459
Se3 0.00095 0.00328 0.00071
Sr1 0.00023 0.00270 -0.00493
Sr2 -0.00071 0.00005 0.00636
Sr3 -0.00059 0.00110 0.00667
Sr4 -0.00075 -0.00311 -0.00264

O13 moved by 0.01500 0.00001 0.00000; energy -100541.044776
O1 -0.00150 0.00021 0.00019
O2 -0.00161 -0.00126 -0.00024
O3 -0.00148 0.00022 0.00017
O4 0.00210 -0.00433 -0.00198
O5 -0.00050 -0.00079 0.00144
O6 -0.00239 0.00037 0.00000
O7 0.00415 -0.00490 0.00252
O8 0.00025 -0.00044 -0.00092
O9 0.00214 -0.00006 -0.00113
O10 0.00180 0.00017 0.00041
O11 -0.00039 -0.00059 0.00246
O12 -0.00016 -0.00025 0.00052
O13 -0.27671 -0.06045 -0.10780
O14 0.03591 0.02187 0.00543
O15 -0.00039 -0.00110 -0.00037
O16 -0.00669 -0.00121 0.00166
O17 0.02764 -0.01366 0.02153
O18 -0.00060 -0.00119 -0.00309
O19 0.00051 0.00155 -0.00094
O20 0.00016 0.00030 -0.00077
O21 -0.00022 0.00027 0.00051
O22 -0.00062 0.00033 0.00016
O23 0.00249 0.00582 -0.00301
O24 0.00566 0.00332 0.00464
Si1 0.00055 -0.00397 0.00263
Si2 0.00443 0.00359 0.00069
Si3 0.00111 -0.00098 -0.00140
Si4 -0.00263 0.00215 0.00012
Si5 0.00451 0.00061 0.00317
Cu1 -0.00041 0.00001 0.00050
Cu2 0.00148 0.00036 0.00003
Cu3 0.00008 -0.00012 0.00027
Cu4 -0.00072 0.00000 -0.00021
Cu5 -0.00113 0.00085 0.00462
Cu6 0.02854 -0.00856 -0.03453
Cu7 0.00359 -0.00085 0.00467
Cu8 -0.00021 -0.00031 -0.00020
Se1 0.00124 0.00291 -0.00472
Se2 0.16821 0.06352 0.11459
Se3 -0.00149 0.00113 -0.00375
Sr1 0.00141 0.00128 -0.00362
Sr2 -0.00351 -0.00618 0.00144
Sr3 0.00623 0.00036 -0.00516
Sr4 -0.00081 -0.00002 -0.00056

O13 moved by -0.01500 -0.00001 0.00000; energy -100541.044771
O1 -0.00110 -0.00081 -0.00100
O2 -0.00026 -0.00106 -0.00184
O3 0.00108 0.00099 -0.00063
O4 -0.00200 0.00474 0.00219
O5 0.00204 -0.00164 -0.00032
O6 0.00145 0.00206 0.00082
O7 -0.00348 0.00532 -0.00201
O8 -0.00133 0.00501 0.00129
O9 -0.00134 -0.00042 0.00090
O10 0.00105 -0.00036 -0.00042
O11 -0.00123 0.00041 -0.00084
O12 0.00011 0.00004 -0.00100
O13 0.28303 0.06859 0.11963
O14 -0.03636 -0.02119 -0.00439
O15 0.00079 -0.00035 -0.00159
O16 0.00572 -0.00011 -0.00438
O17 -0.02680 0.01279 -0.02149
O18 -0.00177 -0.00036 0.00043
O19 0.00009 -0.00043 0.00083
O20 0.00105 0.00043 0.00021
O21 -0.00016 -0.00020 -0.00102
O22 -0.00022 -0.00260 0.00033
O23 -0.00148 -0.00474 0.00562
O24 -0.00571 -0.00301 -0.00273
Si1 -0.00339 -0.00152 -0.00439
Si2 -0.00472 -0.00252 -0.00323
Si3 -0.00019 -0.00078 0.00054
Si4 -0.00209 0.00171 0.00037
Si5 0.00034 -0.00226 0.00304
Cu1 0.00113 0.00050 0.00009
Cu2 0.00155 -0.00015 -0.00083
Cu3 -0.00107 0.00032 0.00053
Cu4 -0.00056 0.00023 0.00086
Cu5 0.00243 -0.00134 -0.00280
Cu6 -0.02802 0.00749 0.03370
Cu7 -0.00225 0.00045 -0.00339
Cu8 -0.00003 0.00002 0.00045
Se1 0.00023 -0.00825 0.00076
Se2 -0.17612 -0.06794 -0.12578
Se3 0.00126 0.00302 0.00068
Sr1 0.00045 0.00082 0.00448
Sr2 0.00314 0.00662 0.00067
Sr3 -0.00595 0.00045 0.00356
Sr4 0.00073 0.00005 0.00209

O13 moved by -0.00396 0.01447 0.00000; energy -100541.046362
O1 -0.00120 -0.00052 -0.00019
O2 -0.00073 -0.00088 -0.00094
O3 -0.00059 0.00124 -0.00086
O4 -0.00137 0.00361 0.00175
O5 0.00054 -0.00058 0.00102
O6 -0.00049 0.00261 0.00051
O7 0.00027 0.00218 -0.00132
O8 -0.00156 0.01138 0.00382
O9 -0.00037 -0.00102 -0.00072
O10 0.00133 -0.00023 -0.00032
O11 -0.00259 0.00167 -0.00072
O12 -0.00017 -0.00037 -0.00031
O13 0.00989 -0.06911 -0.04531
O14 0.01035 -0.00181 0.00036
O15 0.00028 -0.00075 -0.00120
O16 -0.00071 -0.00389 -0.00495
O17 -0.02153 -0.01340 -0.02570
O18 -0.00128 -0.00071 -0.00040
O19 0.00034 0.00128 -0.00086
O20 0.00068 0.00008 -0.00083
O21 -0.00061 0.00016 0.00007
O22 -0.00038 -0.00024 0.00031
O23 0.00273 0.00319 -0.00160
O24 0.00115 0.00052 0.00198
Si1 -0.00087 -0.00406 0.00157
Si2 -0.00159 -0.00275 -0.00260
Si3 0.00049 -0.00101 -0.00123
Si4 -0.00242 0.00240 0.00068
Si5 0.00192 -0.00137 0.00321
Cu1 0.00001 0.00001 0.00094
Cu2 0.00181 0.00042 0.00014
Cu3 -0.00090 0.00020 0.00043
Cu4 -0.00044 0.00035 0.00025
Cu5 -0.00047 -0.00067 0.00262
Cu6 -0.00916 0.01619 0.03808
Cu7 -0.00116 0.00212 -0.00257
Cu8 -0.00015 -0.00019 0.00010
Se1 0.00327 -0.00462 -0.00349
Se2 0.02056 0.05327 0.03615
Se3 0.00068 0.00136 -0.00292
Sr1 0.00055 0.00122 0.00227
Sr2 -0.00042 -0.00305 0.00107
Sr3 -0.00579 0.00550 0.00079
Sr4 0.00013 0.00023 0.00090

O13 moved by 0.00396 -0.01447 0.00000; energy -100541.046323
O1 -0.00141 -0.00007 -0.00063
O2 -0.00115 -0.00143 -0.00112
O3 0.00018 -0.00014 0.00043
O4 0.00159 -0.00320 -0.00155
O5 0.00101 -0.00188 0.00010
O6 -0.00045 -0.00020 0.00032
O7 0.00042 -0.00162 0.00171
O8 0.00057 -0.00669 -0.00337
O9 0.00117 0.00055 0.00057
O10 0.00152 0.00003 0.00034
O11 0.00103 -0.00187 0.00242
O12 0.00013 0.00017 -0.00016
O13 -0.01357 0.07093 0.04243
O14 -0.00970 0.00356 0.00086
O15 0.00012 -0.00071 -0.00075
O16 -0.00032 0.00252 0.00226
O17 0.02257 0.01236 0.02641
O18 -0.00111 -0.00084 -0.00223
O19 0.00026 -0.00018 0.00077
O20 0.00054 0.00066 0.00028
O21 0.00025 -0.00010 -0.00061
O22 -0.00048 -0.00204 0.00016
O23 -0.00166 -0.00217 0.00425
O24 -0.00126 -0.00025 -0.00017
Si1 -0.00198 -0.00142 -0.00338
Si2 0.00130 0.00389 0.00008
Si3 0.00042 -0.00076 0.00038
Si4 -0.00232 0.00145 -0.00023
Si5 0.00295 -0.00027 0.00298
Cu1 0.00072 0.00052 -0.00036
Cu2 0.00124 -0.00022 -0.00094
Cu3 -0.00008 0.00000 0.00036
Cu4 -0.00084 -0.00013 0.00040
Cu5 0.00183 0.00022 -0.00069
Cu6 0.00914 -0.01757 -0.03799
Cu7 0.00267 -0.00252 0.00381
Cu8 -0.00008 -0.00009 0.00015
Se1 -0.00190 -0.00107 -0.00031
Se2 -0.01782 -0.05170 -0.03542
Se3 -0.00090 0.00280 -0.00008
Sr1 0.00134 0.00085 -0.00146
Sr2 0.00002 0.00343 0.00107
Sr3 0.00432 -0.00462 -0.00172
Sr4 -0.00021 -0.00021 0.00062

O13 moved by -0.00001 -0.00446 0.01432; energy -100541.045292
O1 -0.00176 0.00004 0.00189
O2 -0.00147 0.00012 0.00207
O3 -0.00243 0.00068 -0.00194
O4 -0.00061 0.00055 -0.00238
O5 -0.00018 -0.00103 0.00200
O6 -0.00057 0.00045 0.00076
O7 0.00300 -0.00151 0.00035
O8 0.00262 0.00119 -0.00003
O9 0.00113 0.00010 0.00178
O10 0.00125 -0.00012 0.00241
O11 0.00075 -0.00078 0.00466
O12 -0.00015 0.00017 0.00252
O13 -0.08600 -0.04495 -0.23409
O14 -0.00764 -0.00332 -0.02849
O15 0.00028 -0.00102 0.00110
O16 -0.00414 0.00311 -0.00120
O17 0.02108 -0.01107 0.00450
O18 -0.00187 0.00032 0.00312
O19 0.00042 0.00048 0.00138
O20 0.00024 0.00094 0.00134
O21 -0.00029 -0.00006 0.00029
O22 -0.00112 -0.00138 0.00030
O23 -0.00091 -0.00295 0.00220
O24 0.00288 0.00118 0.00005
Si1 -0.00218 -0.00234 -0.00373
Si2 0.00202 0.00118 0.00045
Si3 0.00164 -0.00196 -0.00445
Si4 -0.00244 0.00193 -0.00403
Si5 0.00187 -0.00009 -0.00096
Cu1 0.00048 0.00144 0.00058
Cu2 0.00232 0.00077 0.00035
Cu3 -0.00025 -0.00011 -0.00035
Cu4 -0.00093 0.00070 -0.00032
Cu5 -0.00055 -0.00241 0.00404
Cu6 -0.01605 0.01447 0.08614
Cu7 0.00079 0.00407 0.00330
Cu8 -0.00023 -0.00010 -0.00088
Se1 -0.00080 -0.00436 -0.00389
Se2 0.10220 0.04375 0.15311
Se3 0.00029 0.00189 -0.00194
Sr1 0.00108 0.00191 -0.00469
Sr2 -0.00154 0.00068 0.00512
Sr3 -0.01250 -0.00229 0.00971
Sr4 0.00030 -0.00033 -0.00215

O13 moved by 0.00001 0.00446 -0.01432; energy -100541.045331
O1 -0.00085 -0.00065 -0.00275
O2 -0.00040 -0.00246 -0.00418
O3 0.00208 0.00046 0.00151
O4 0.00076 -0.00005 0.00267
O5 0.00174 -0.00143 -0.00091
O6 -0.00035 0.00199 0.00007
O7 -0.00227 0.00208 0.00009
O8 -0.00364 0.00346 0.00044
O9 -0.00034 -0.00057 -0.00197
O10 0.00161 -0.00008 -0.00243
O11 -0.00233 0.00061 -0.00299
O12 0.00011 -0.00038 -0.00302
O13 0.09212 0.04757 0.23080
O14 0.00817 0.00498 0.03052
O15 0.00013 -0.00042 -0.00310
O16 0.00313 -0.00429 -0.00137
O17 -0.02050 0.01005 -0.00366
O18 -0.00052 -0.00185 -0.00571
O19 0.00017 0.00061 -0.00149
O20 0.00099 -0.00020 -0.00192
O21 -0.00008 0.00011 -0.00084
O22 0.00026 -0.00091 0.00019
O23 0.00199 0.00404 0.00049
O24 -0.00301 -0.00092 0.00181
Si1 -0.00068 -0.00317 0.00195
Si2 -0.00242 -0.00009 -0.00304
Si3 -0.00074 0.00021 0.00367
Si4 -0.00231 0.00192 0.00455
Si5 0.00294 -0.00156 0.00727
Cu1 0.00025 -0.00091 -0.00001
Cu2 0.00073 -0.00056 -0.00115
Cu3 -0.00074 0.00029 0.00116
Cu4 -0.00035 -0.00044 0.00101
Cu5 0.00197 0.00191 -0.00227
Cu6 0.01408 -0.01285 -0.08091
Cu7 0.00064 -0.00453 -0.00205
Cu8 -0.00001 -0.00019 0.00115
Se1 0.00218 -0.00129 -0.00008
Se2 -0.10683 -0.04615 -0.15811
Se3 -0.00051 0.00230 -0.00109
Sr1 0.00080 0.00015 0.00560
Sr2 0.00120 -0.00027 -0.00303
Sr3 0.01120 0.00311 -0.01064
Sr4 -0.00034 0.00033 0.00376

O14 moved by 0.01500 0.00001 0.00000; energy -100541.045278
O1 -0.00160 -0.00063 -0.00144
O2 -0.00108 -0.00176 -0.00175
O3 0.00215 0.00092 -0.00201
O4 0.00870 0.00362 0.00435
O5 0.00321 -0.00308 -0.00116
O6 0.00118 0.00196 0.00094
O7 0.02041 0.00541 -0.00757
O8 0.00122 0.00460 0.00021
O9 -0.00003 -0.00052 0.00111
O10 0.00146 -0.00031 -0.00012
O11 0.00044 0.00075 -0.00039
O12 0.00043 0.00030 -0.00063
O13 0.03544 0.02167 -0.00268
O14 -0.21392 -0.10715 0.13141
O15 0.00006 -0.00116 -0.00155
O16 -0.00092 -0.00032 -0.00076
O17 -0.01604 0.00793 0.00437
O18 -0.00741 -0.00057 -0.00120
O19 0.00017 0.00044 0.00012
O20 0.00124 0.00059 -0.00013
O21 0.00012 0.00033 -0.00096
O22 -0.00170 0.00050 -0.00116
O23 0.00159 0.00020 0.00397
O24 -0.00046 -0.00019 -0.00062
Si1 -0.00273 -0.00313 -0.00235
Si2 -0.00659 -0.00036 -0.00419
Si3 0.00050 -0.00092 0.00176
Si4 -0.00335 0.00188 0.00004
Si5 0.00344 0.00027 0.00259
Cu1 0.00124 0.00075 0.00040
Cu2 0.00210 0.00006 -0.00071
Cu3 -0.00044 0.00022 0.00093
Cu4 -0.00059 -0.00038 0.00051
Cu5 0.01698 -0.00077 -0.00700
Cu6 0.00126 -0.00283 -0.00398
Cu7 0.00004 -0.00281 0.00090
Cu8 -0.00017 -0.00017 0.00042
Se1 -0.00476 -0.00549 -0.00291
Se2 0.15529 0.06958 -0.11402
Se3 0.00111 0.00168 0.00024
Sr1 0.00130 0.00056 0.00284
Sr2 0.00462 0.00323 0.00057
Sr3 -0.00356 0.00471 0.00042
Sr4 -0.00034 0.00038 0.00116

O14 moved by -0.01500 -0.00001 0.00000; energy -100541.045301
O1 -0.00102 0.00003 0.00061
O2 -0.00079 -0.00057 -0.00034
O3 -0.00259 0.00026 0.00151
O4 -0.00862 -0.00322 -0.00415
O5 -0.00164 0.00060 0.00222
O6 -0.00212 0.00046 -0.00012
O7 -0.02012 -0.00493 0.00820
O8 -0.00228 0.00002 0.00017
O9 0.00085 0.00003 -0.00130
O10 0.00140 0.00012 0.00011
O11 -0.00204 -0.00095 0.00204
O12 -0.00047 -0.00051 0.00015
O13 -0.03683 -0.01892 0.00116
O14 0.20797 0.10232 -0.12018
O15 0.00033 -0.00029 -0.00041
O16 -0.00010 -0.00103 -0.00211
O17 0.01704 -0.00917 -0.00312
O18 0.00509 -0.00092 -0.00138
O19 0.00043 0.00068 -0.00023
O20 -0.00001 0.00015 -0.00045
O21 -0.00049 -0.00026 0.00044
O22 0.00084 -0.00272 0.00162
O23 -0.00055 0.00091 -0.00135
O24 0.00036 0.00049 0.00253
Si1 -0.00011 -0.00239 0.00062
Si2 0.00625 0.00148 0.00165
Si3 0.00042 -0.00083 -0.00257
Si4 -0.00141 0.00198 0.00045
Si5 0.00141 -0.00192 0.00366
Cu1 -0.00052 -0.00025 0.00017
Cu2 0.00093 0.00013 -0.00010
Cu3 -0.00054 -0.00003 -0.00013
Cu4 -0.00069 0.00063 0.00015
Cu5 -0.01583 -0.00007 0.00823
Cu6 -0.00135 0.00173 0.00320
Cu7 0.00133 0.00248 0.00045
Cu8 -0.00007 -0.00012 -0.00016
Se1 0.00615 0.00000 -0.00103
Se2 -0.14625 -0.06242 0.10480
Se3 -0.00134 0.00244 -0.00332
Sr1 0.00060 0.00152 -0.00200
Sr2 -0.00507 -0.00317 0.00157
Sr3 0.00122 -0.00345 -0.00164
Sr4 0.00026 -0.00036 0.00038

O14 moved by -0.00396 0.01447 0.00000; energy -100541.045995
O1 -0.00110 -0.00085 -0.00033
O2 -0.00100 -0.00068 -0.00038
O3 -0.00498 0.00395 0.00279
O4 0.00220 -0.00160 0.00150
O5 0.00026 -0.00099 0.00224
O6 -0.00067 0.00333 0.00065
O7 0.00054 -0.00217 -0.00001
O8 0.00123 0.00302 -0.00048
O9 -0.00010 -0.00100 -0.00177
O10 0.00123 -0.00022 -0.00047
O11 -0.00120 -0.00009 0.00027
O12 -0.00029 -0.00033 -0.00028
O13 0.00987 -0.00151 -0.00345
O14 -0.04454 -0.13380 0.02287
O15 0.00059 -0.00087 -0.00117
O16 -0.00053 -0.00040 -0.00075
O17 0.01901 0.02371 -0.03401
O18 -0.00086 -0.00465 0.00289
O19 0.00079 0.00076 -0.00002
O20 0.00087 0.00067 -0.00019
O21 0.00011 0.00087 -0.00040
O22 -0.00166 0.00270 -0.00308
O23 0.00078 0.00430 0.00275
O24 -0.00117 0.00383 0.00231
Si1 -0.00289 -0.00362 -0.00082
Si2 0.00220 -0.00046 -0.00312
Si3 0.00039 -0.00067 -0.00164
Si4 -0.00170 0.00193 0.00107
Si5 0.00174 -0.00123 0.00233
Cu1 -0.00026 0.00047 -0.00016
Cu2 0.00141 0.00042 -0.00016
Cu3 -0.00064 0.00102 0.00060
Cu4 -0.00067 -0.00018 0.00033
Cu5 -0.00365 0.02230 0.03239
Cu6 0.00120 -0.00035 -0.00084
Cu7 0.00183 -0.00460 -0.00157
Cu8 -0.00025 -0.00012 0.00037
Se1 0.00211 -0.00201 -0.00103
Se2 0.01793 0.06506 -0.01846
Se3 -0.00004 -0.00228 -0.00251
Sr1 0.00076 0.00099 0.00346
Sr2 0.00513 0.01886 0.00035
Sr3 -0.00399 0.00642 -0.00270
Sr4 0.00006 0.00004 0.00062

O14 moved by 0.00396 -0.01447 0.00000; energy -100541.045963
O1 -0.00152 0.00025 -0.00046
O2 -0.00086 -0.00162 -0.00169
O3 0.00467 -0.00285 -0.00337
O4 -0.00207 0.00212 -0.00128
O5 0.00128 -0.00142 -0.00111
O6 -0.00025 -0.00090 0.00016
O7 0.00008 0.00276 0.00040
O8 -0.00233 0.00161 0.00087
O9 0.00091 0.00052 0.00162
O10 0.00162 0.00002 0.00049
O11 -0.00039 -0.00009 0.00136
O12 0.00025 0.00012 -0.00018
O13 -0.01257 0.00320 0.00202
O14 0.04583 0.13791 -0.02080
O15 -0.00019 -0.00057 -0.00077
O16 -0.00047 -0.00094 -0.00212
O17 -0.01728 -0.02418 0.03413
O18 -0.00154 0.00316 -0.00544
O19 -0.00020 0.00035 -0.00007
O20 0.00035 0.00005 -0.00037
O21 -0.00049 -0.00083 -0.00011
O22 0.00083 -0.00508 0.00363
O23 0.00026 -0.00330 -0.00012
O24 0.00103 -0.00361 -0.00047
Si1 0.00004 -0.00187 -0.00095
Si2 -0.00257 0.00147 0.00062
Si3 0.00053 -0.00110 0.00077
Si4 -0.00304 0.00194 -0.00063
Si5 0.00307 -0.00045 0.00387
Cu1 0.00100 0.00004 0.00076
Cu2 0.00162 -0.00023 -0.00066
Cu3 -0.00036 -0.00084 0.00019
Cu4 -0.00061 0.00042 0.00032
Cu5 0.00514 -0.02368 -0.03052
Cu6 -0.00133 -0.00069 0.00021
Cu7 -0.00046 0.00436 0.00286
Cu8 0.00001 -0.00016 -0.00013
Se1 -0.00073 -0.00349 -0.00290
Se2 -0.01599 -0.06488 0.01867
Se3 -0.00020 0.00650 -0.00054
Sr1 0.00113 0.00113 -0.00266
Sr2 -0.00620 -0.01975 0.00189
Sr3 0.00212 -0.00539 0.00157
Sr4 -0.00012 -0.00003 0.00091

O14 moved by -0.00001 -0.00446 0.01432; energy -100541.044677
O1 -0.00136 -0.00008 0.00251
O2 -0.00139 0.00060 0.00243
O3 0.00061 -0.00140 -0.00159
O4 -0.00152 0.00164 -0.00286
O5 -0.00124 0.00122 0.00516
O6 -0.00187 0.00041 0.00099
O7 -0.01456 -0.00305 0.00398
O8 -0.00089 -0.00013 -0.00072
O9 0.00128 -0.00021 0.00196
O10 0.00104 -0.00018 0.00258
O11 -0.00086 -0.00090 0.00239
O12 -0.00037 -0.00025 0.00252
O13 -0.00311 0.00112 -0.02826
O14 0.14632 0.10054 -0.27460
O15 0.00022 -0.00063 0.00142
O16 0.00018 -0.00045 0.00278
O17 -0.00107 -0.02722 0.01248
O18 -0.00054 -0.00121 -0.00128
O19 0.00031 0.00101 0.00080
O20 -0.00015 0.00056 0.00088
O21 -0.00094 -0.00076 0.00112
O22 0.00101 -0.00820 0.00372
O23 0.00043 -0.00140 -0.00138
O24 -0.00060 -0.00035 -0.00131
Si1 0.00044 -0.00333 -0.00112
Si2 0.00266 -0.00022 0.00091
Si3 0.00027 -0.00145 -0.00661
Si4 -0.00223 0.00253 -0.00394
Si5 0.00165 -0.00129 -0.00103
Cu1 -0.00031 0.00046 0.00085
Cu2 0.00194 0.00033 0.00007
Cu3 -0.00044 -0.00130 0.00058
Cu4 -0.00069 -0.00004 -0.00078
Cu5 -0.00845 0.02359 0.09727
Cu6 -0.00219 0.00023 0.00152
Cu7 0.00157 0.00407 0.00279
Cu8 0.00023 -0.00013 -0.00124
Se1 -0.00004 0.00064 -0.00079
Se2 -0.12031 -0.08575 0.16932
Se3 -0.00021 0.00569 -0.00136
Sr1 0.00075 0.00178 -0.00636
Sr2 -0.00044 -0.00162 0.00723
Sr3 0.00472 -0.00524 0.00869
Sr4 0.00015 0.00033 -0.00172

O14 moved by 0.00001 0.00446 -0.01432; energy -100541.044641
O1 -0.00127 -0.00053 -0.00340
O2 -0.00046 -0.00296 -0.00459
O3 -0.00105 0.00265 0.00113
O4 0.00178 -0.00114 0.00320
O5 0.00284 -0.00379 -0.00420
O6 0.00097 0.00205 -0.00016
O7 0.01522 0.00373 -0.00350
O8 -0.00020 0.00481 0.00113
O9 -0.00047 -0.00027 -0.00215
O10 0.00183 -0.00002 -0.00264
O11 -0.00076 0.00073 -0.00079
O12 0.00035 0.00005 -0.00307
O13 0.00039 0.00092 0.02809
O14 -0.15648 -0.10952 0.27794
O15 0.00017 -0.00083 -0.00347
O16 -0.00122 -0.00089 -0.00565
O17 0.00250 0.02734 -0.01166
O18 -0.00194 -0.00017 -0.00110
O19 0.00028 0.00010 -0.00092
O20 0.00142 0.00019 -0.00150
O21 0.00057 0.00082 -0.00167
O22 -0.00185 0.00586 -0.00319
O23 0.00064 0.00245 0.00408
O24 0.00043 0.00060 0.00320
Si1 -0.00334 -0.00220 -0.00065
Si2 -0.00313 0.00136 -0.00352
Si3 0.00066 -0.00031 0.00595
Si4 -0.00256 0.00132 0.00452
Si5 0.00314 -0.00031 0.00743
Cu1 0.00106 0.00004 -0.00029
Cu2 0.00108 -0.00015 -0.00090
Cu3 -0.00053 0.00149 0.00023
Cu4 -0.00059 0.00028 0.00147
Cu5 0.00832 -0.02185 -0.08773
Cu6 0.00207 -0.00146 -0.00241
Cu7 -0.00019 -0.00448 -0.00160
Cu8 -0.00048 -0.00017 0.00152
Se1 0.00143 -0.00627 -0.00312
Se2 0.13491 0.09388 -0.18004
Se3 -0.00003 -0.00151 -0.00167
Sr1 0.00117 0.00027 0.00738
Sr2 0.00003 0.00189 -0.00522
Sr3 -0.00647 0.00626 -0.00982
Sr4 -0.00022 -0.00030 0.00335

O15 moved by 0.01500 0.00001 0.00000; energy -100541.045604
O1 -0.00090 -0.00165 -0.00089
O2 -0.00012 -0.02672 -0.00991
O3 -0.00056 0.00074 -0.00042
O4 -0.00002 0.00061 -0.00010
O5 -0.00005 -0.00160 -0.00123
O6 -0.00230 0.00202 0.00167
O7 0.00246 0.00178 -0.00054
O8 -0.00037 0.00134 -0.00192
O9 0.00224 -0.00063 -0.00029
O10 0.00761 0.00027 -0.00096
O11 0.00343 -0.00538 -0.00856
O12 -0.00076 -0.00301 0.00012
O13 -0.00189 0.00086 -0.00067
O14 0.00018 0.00118 0.00073
O15 -0.16945 0.13353 -0.07056
O16 -0.00734 0.01666 -0.01205
O17 0.00035 -0.00054 -0.00053
O18 0.02331 -0.01918 0.02371
O19 0.00227 0.00205 0.00178
O20 0.00619 -0.00337 0.00713
O21 0.00227 0.00055 -0.00131
O22 -0.00473 -0.00032 0.00120
O23 0.00107 0.00113 0.00285
O24 0.00065 -0.00002 0.00124
Si1 -0.00218 -0.00614 -0.00627
Si2 0.00087 -0.00081 -0.00076
Si3 0.00338 0.00764 0.00446
Si4 -0.00905 0.00585 0.00224
Si5 0.12705 -0.12622 0.05001
Cu1 -0.00024 -0.00011 0.00024
Cu2 0.00103 -0.00056 -0.00008
Cu3 0.02101 0.01927 0.02282
Cu4 -0.00186 -0.00019 -0.00103
Cu5 0.00189 -0.00271 -0.00200
Cu6 0.00016 0.00047 0.00089
Cu7 0.00111 0.00015 0.00090
Cu8 -0.00003 0.00085 0.00022
Se1 0.00104 -0.00452 0.00458
Se2 0.00182 0.00040 0.00006
Se3 -0.00323 0.00522 -0.00236
Sr1 0.01109 0.00338 -0.00829
Sr2 -0.00111 0.00006 0.00057
Sr3 -0.00122 0.00034 -0.00093
Sr4 -0.01506 -0.00266 0.00423

O15 moved by -0.01500 -0.00001 0.00000; energy -100541.045600
O1 -0.00172 0.00105 0.00007
O2 -0.00168 0.02456 0.00788
O3 0.00014 0.00046 -0.00007
O4 0.00017 -0.00011 0.00035
O5 0.00161 -0.00085 0.00232
O6 0.00136 0.00041 -0.00083
O7 -0.00181 -0.00122 0.00093
O8 -0.00069 0.00328 0.00229
O9 -0.00141 0.00015 0.00016
O10 -0.00477 -0.00058 0.00099
O11 -0.00505 0.00509 0.01004
O12 0.00072 0.00278 -0.00060
O13 -0.00071 0.00101 -0.00077
O14 0.00045 0.00045 0.00045
O15 0.16932 -0.14133 0.07067
O16 0.00626 -0.01823 0.00936
O17 0.00103 -0.00071 0.00150
O18 -0.02607 0.01809 -0.02705
O19 -0.00166 -0.00093 -0.00183
O20 -0.00493 0.00405 -0.00755
O21 -0.00264 -0.00040 0.00077
O22 0.00383 -0.00199 -0.00085
O23 -0.00003 -0.00010 -0.00016
O24 -0.00081 0.00027 0.00058
Si1 -0.00066 0.00065 0.00442
Si2 -0.00124 0.00188 -0.00179
Si3 -0.00241 -0.00937 -0.00528
Si4 0.00429 -0.00192 -0.00183
Si5 -0.12252 0.13024 -0.04604
Cu1 0.00096 0.00062 0.00032
Cu2 0.00200 0.00074 -0.00074
Cu3 -0.02133 -0.01859 -0.02144
Cu4 0.00057 0.00047 0.00169
Cu5 -0.00056 0.00230 0.00398
Cu6 -0.00030 -0.00156 -0.00157
Cu7 0.00028 -0.00043 0.00048
Cu8 -0.00024 -0.00114 0.00005
Se1 0.00037 -0.00099 -0.00847
Se2 0.00003 0.00077 0.00004
Se3 0.00304 -0.00115 -0.00066
Sr1 -0.00921 -0.00141 0.00940
Sr2 0.00073 0.00033 0.00156
Sr3 -0.00024 0.00050 0.00000
Sr4 0.01556 0.00285 -0.00278

O15 moved by -0.00396 0.01447 0.00000; energy -100541.043166
O1 -0.00504 0.01098 -0.00049
O2 -0.02507 0.04899 0.01873
O3 -0.00034 0.00043 0.00038
O4 0.00061 0.00035 0.00070
O5 0.00128 0.00083 0.00401
O6 0.00040 -0.00063 0.00188
O7 -0.00201 -0.00198 0.00131
O8 -0.00091 0.00523 0.00166
O9 0.00054 0.00163 -0.00087
O10 0.00443 -0.00135 -0.00196
O11 -0.01112 0.00381 0.01362
O12 0.00351 0.00750 0.00025
O13 -0.00151 0.00084 -0.00108
O14 -0.00007 0.00045 0.00057
O15 0.18671 -0.46581 0.07859
O16 0.00596 0.03588 -0.03192
O17 0.00012 -0.00011 -0.00072
O18 -0.01728 -0.00083 -0.02095
O19 -0.00016 -0.00047 0.00086
O20 -0.00368 0.00036 -0.00722
O21 0.00044 0.00438 0.00010
O22 -0.00149 -0.00098 0.00140
O23 0.00025 -0.00075 0.00054
O24 -0.00007 0.00069 0.00070
Si1 -0.00226 0.00342 0.00093
Si2 -0.00094 0.00112 -0.00382
Si3 -0.00021 -0.02654 -0.01249
Si4 -0.00177 -0.00360 0.00173
Si5 -0.15188 0.31024 -0.09530
Cu1 0.00086 0.00049 -0.00046
Cu2 0.00167 -0.00068 -0.00037
Cu3 0.01621 0.06133 0.05293
Cu4 -0.00143 -0.00777 -0.00075
Cu5 -0.00022 0.00250 0.00454
Cu6 -0.00026 0.00046 0.00523
Cu7 0.00055 -0.00003 0.00051
Cu8 -0.00142 -0.00127 0.00061
Se1 0.00074 -0.00103 -0.01074
Se2 0.00170 -0.00035 0.00040
Se3 0.00211 -0.00553 -0.00041
Sr1 0.00197 0.00866 -0.00280
Sr2 -0.00025 0.00019 0.00037
Sr3 -0.00091 0.00037 0.00012
Sr4 0.00026 0.00855 -0.00033

O15 moved by 0.00396 -0.01447 0.00000; energy -100541.043337
O1 0.00233 -0.01150 -0.00022
O2 0.02233 -0.05006 -0.02028
O3 -0.00007 0.00076 -0.00087
O4 -0.00045 0.00014 -0.00046
O5 0.00031 -0.00328 -0.00284
O6 -0.00132 0.00302 -0.00108
O7 0.00267 0.00255 -0.00092
O8 -0.00015 -0.00058 -0.00129
O9 0.00028 -0.00207 0.00073
O10 -0.00154 0.00118 0.00196
O11 0.00959 -0.00398 -0.01206
O12 -0.00347 -0.00763 -0.00070
O13 -0.00109 0.00103 -0.00037
O14 0.00070 0.00118 0.00061
O15 -0.16860 0.43837 -0.06431
O16 -0.00675 -0.03655 0.02838
O17 0.00125 -0.00114 0.00167
O18 0.01469 -0.00082 0.01821
O19 0.00072 0.00155 -0.00096
O20 0.00491 0.00046 0.00672
O21 -0.00080 -0.00432 -0.00063
O22 0.00050 -0.00131 -0.00119
O23 0.00078 0.00177 0.00213
O24 -0.00008 -0.00042 0.00113
Si1 -0.00055 -0.00889 -0.00267
Si2 0.00054 0.00001 0.00125
Si3 0.00108 0.02456 0.01150
Si4 -0.00303 0.00738 -0.00132
Si5 0.14095 -0.28571 0.08908
Cu1 -0.00012 0.00003 0.00102
Cu2 0.00139 0.00087 -0.00047
Cu3 -0.01829 -0.06323 -0.05529
Cu4 0.00015 0.00796 0.00141
Cu5 0.00158 -0.00295 -0.00260
Cu6 0.00013 -0.00152 -0.00583
Cu7 0.00084 -0.00024 0.00088
Cu8 0.00121 0.00099 -0.00035
Se1 0.00064 -0.00450 0.00678
Se2 0.00017 0.00151 -0.00031
Se3 -0.00231 0.00969 -0.00261
Sr1 -0.00011 -0.00651 0.00361
Sr2 -0.00012 0.00020 0.00177
Sr3 -0.00055 0.00046 -0.00104
Sr4 -0.00028 -0.00850 0.00185

O15 moved by -0.00001 -0.00446 0.01432; energy -100541.044843
O1 -0.00110 -0.00583 -0.00202
O2 -0.00619 0.01160 -0.00872
O3 0.00002 0.00070 0.00281
O4 0.00054 0.00149 0.00382
O5 0.00081 -0.00105 0.00195
O6 0.00046 0.00587 0.00727
O7 0.00055 0.00056 0.00201
O8 -0.00083 0.00219 0.00251
O9 -0.00110 -0.00357 0.00013
O10 0.00025 -0.00211 -0.00583
O11 -0.00634 0.00325 0.00223
O12 0.00151 -0.00247 -0.00489
O13 -0.00060 0.00091 0.00148
O14 -0.00010 0.00054 0.00295
O15 -0.10453 0.17623 -0.22753
O16 -0.00338 -0.03902 0.01043
O17 0.00222 -0.00309 0.00545
O18 0.01915 -0.01301 0.00364
O19 0.00200 0.00198 -0.00005
O20 0.01124 -0.00370 0.00711
O21 0.00022 -0.00085 -0.00155
O22 -0.00053 0.00118 -0.00444
O23 0.00176 0.00083 0.00589
O24 0.00102 0.00008 0.00355
Si1 -0.00745 -0.00716 -0.00891
Si2 0.00151 -0.00338 -0.00750
Si3 -0.00368 0.00056 0.00000
Si4 -0.00677 0.00817 0.00602
Si5 0.08989 -0.17640 0.12140
Cu1 -0.00038 0.00059 -0.00045
Cu2 0.00174 0.00064 -0.00021
Cu3 0.01767 0.04355 0.06652
Cu4 -0.00014 0.00457 0.00379
Cu5 0.00198 -0.00242 0.00075
Cu6 0.00063 -0.00161 -0.00371
Cu7 -0.00001 -0.00017 -0.00113
Cu8 -0.00059 0.00082 0.00314
Se1 0.00086 -0.00257 -0.00565
Se2 -0.00064 0.00343 -0.00353
Se3 -0.00258 0.00565 -0.00328
Sr1 -0.00603 -0.00290 0.02237
Sr2 -0.00026 -0.00009 -0.00342
Sr3 -0.00089 0.00071 -0.00555
Sr4 -0.00187 -0.00474 0.01116

O15 moved by 0.00001 0.00446 -0.01432; energy -100541.044857
O1 -0.00148 0.00506 0.00118
O2 0.00446 -0.01432 0.00642
O3 -0.00044 0.00050 -0.00329
O4 -0.00039 -0.00098 -0.00355
O5 0.00075 -0.00141 -0.00089
O6 -0.00136 -0.00337 -0.00636
O7 0.00009 -0.00001 -0.00160
O8 -0.00024 0.00248 -0.00211
O9 0.00186 0.00303 -0.00029
O10 0.00258 0.00190 0.00577
O11 0.00469 -0.00341 -0.00054
O12 -0.00155 0.00222 0.00440
O13 -0.00199 0.00096 -0.00290
O14 0.00073 0.00107 -0.00173
O15 0.11204 -0.18412 0.22521
O16 0.00250 0.03858 -0.01330
O17 -0.00083 0.00182 -0.00441
O18 -0.02198 0.01161 -0.00622
O19 -0.00139 -0.00087 -0.00007
O20 -0.00983 0.00437 -0.00755
O21 -0.00059 0.00094 0.00103
O22 -0.00038 -0.00360 0.00487
O23 -0.00071 0.00020 -0.00319
O24 -0.00117 0.00016 -0.00172
Si1 0.00454 0.00164 0.00709
Si2 -0.00186 0.00440 0.00493
Si3 0.00458 -0.00212 -0.00071
Si4 0.00202 -0.00428 -0.00547
Si5 -0.09054 0.18364 -0.11596
Cu1 0.00111 -0.00008 0.00103
Cu2 0.00130 -0.00043 -0.00060
Cu3 -0.01915 -0.04545 -0.06655
Cu4 -0.00113 -0.00437 -0.00312
Cu5 -0.00065 0.00199 0.00115
Cu6 -0.00077 0.00054 0.00306
Cu7 0.00139 -0.00012 0.00249
Cu8 0.00035 -0.00110 -0.00285
Se1 0.00054 -0.00295 0.00165
Se2 0.00247 -0.00221 0.00359
Se3 0.00238 -0.00154 0.00021
Sr1 0.00685 0.00420 -0.01960
Sr2 -0.00011 0.00048 0.00552
Sr3 -0.00056 0.00014 0.00459
Sr4 0.00190 0.00478 -0.00961

O16 moved by 0.01500 0.00001 0.00000; energy -100541.045102
O1 0.00044 -0.00247 -0.00101
O2 0.00849 -0.00358 -0.02258
O3 -0.00031 0.00083 -0.00107
O4 -0.00018 0.00030 -0.00060
O5 0.00009 -0.00220 -0.00213
O6 -0.00105 0.00140 -0.00038
O7 0.00237 0.00057 0.00080
O8 -0.00095 0.00478 -0.00116
O9 0.00028 -0.00031 -0.00001
O10 0.00241 -0.00111 0.00121
O11 -0.00394 -0.00373 0.00286
O12 -0.00278 -0.00213 0.00088
O13 -0.00750 -0.00100 -0.00518
O14 -0.00009 0.00068 0.00130
O15 -0.00651 0.00409 -0.00263
O16 -0.23414 -0.12443 0.11659
O17 0.00024 -0.00061 0.00004
O18 0.03183 0.02034 -0.00034
O19 0.00092 0.00066 0.00077
O20 0.00002 0.00028 -0.00038
O21 0.01463 0.00474 -0.00375
O22 0.00081 -0.00054 -0.00021
O23 0.00051 0.00076 0.00091
O24 0.00173 -0.00007 0.00032
Si1 -0.00056 -0.00277 -0.00074
Si2 0.00029 -0.00016 0.00088
Si3 0.00194 0.01241 0.00570
Si4 -0.00096 0.00271 -0.00045
Si5 0.17357 0.09384 -0.08551
Cu1 0.00003 -0.00006 0.00059
Cu2 0.00116 -0.00003 -0.00031
Cu3 0.00015 -0.00110 -0.00024
Cu4 0.00885 -0.00707 -0.00312
Cu5 0.00257 0.00003 -0.00168
Cu6 0.01415 -0.00109 -0.00190
Cu7 0.00095 -0.00066 0.00137
Cu8 0.00048 -0.00058 0.00015
Se1 0.00069 -0.00358 -0.00268
Se2 0.00306 0.00144 -0.00085
Se3 -0.00513 0.00541 0.00170
Sr1 0.00029 -0.00070 0.00184
Sr2 -0.00067 -0.00053 0.00159
Sr3 -0.00105 0.00070 0.00002
Sr4 -0.00713 0.00453 -0.00062

O16 moved by -0.01500 -0.00001 0.00000; energy -100541.045076
O1 -0.00306 0.00191 0.00021
O2 -0.01050 0.00123 0.02099
O3 -0.00010 0.00037 0.00058
O4 0.00033 0.00019 0.00085
O5 0.00149 -0.00023 0.00325
O6 0.00012 0.00102 0.00122
O7 -0.00174 -0.00003 -0.00043
O8 -0.00012 -0.00019 0.00158
O9 0.00052 -0.00017 -0.00012
O10 0.00045 0.00083 -0.00117
O11 0.00224 0.00359 -0.00132
O12 0.00275 0.00189 -0.00148
O13 0.00491 0.00280 0.00363
O14 0.00073 0.00096 -0.00007
O15 0.00708 -0.00541 0.00061
O16 0.24136 0.13370 -0.12891
O17 0.00114 -0.00063 0.00094
O18 -0.03516 -0.02265 -0.00237
O19 -0.00034 0.00045 -0.00083
O20 0.00120 0.00043 -0.00018
O21 -0.01469 -0.00450 0.00321
O22 -0.00168 -0.00168 0.00067
O23 0.00053 0.00025 0.00177
O24 -0.00192 0.00032 0.00147
Si1 -0.00228 -0.00270 -0.00107
Si2 -0.00066 0.00124 -0.00346
Si3 -0.00107 -0.01434 -0.00658
Si4 -0.00374 0.00120 0.00089
Si5 -0.17706 -0.10453 0.09981
Cu1 0.00070 0.00058 -0.00003
Cu2 0.00188 0.00021 -0.00052
Cu3 -0.00116 0.00131 0.00102
Cu4 -0.00967 0.00630 0.00385
Cu5 -0.00126 -0.00044 0.00369
Cu6 -0.01442 0.00039 0.00227
Cu7 0.00043 0.00038 0.00001
Cu8 -0.00071 0.00027 0.00009
Se1 0.00071 -0.00189 -0.00120
Se2 -0.00120 -0.00027 0.00089
Se3 0.00490 -0.00134 -0.00466
Sr1 0.00158 0.00281 -0.00103
Sr2 0.00031 0.00090 0.00055
Sr3 -0.00042 0.00015 -0.00095
Sr4 0.00760 -0.00472 0.00229

O16 moved by -0.00396 0.01447 0.00000; energy -100541.045165
O1 -0.00268 0.00100 0.00019
O2 -0.00507 -0.01052 0.00595
O3 -0.00048 0.00054 -0.00040
O4 0.00031 0.00039 -0.00033
O5 0.00054 -0.00230 0.00238
O6 -0.00040 0.00034 -0.00054
O7 0.00272 0.00223 0.00068
O8 -0.00157 0.00700 -0.00503
O9 0.00161 0.00091 0.00050
O10 0.00222 0.00449 -0.00020
O11 0.00318 0.00054 0.00574
O12 -0.00068 0.00704 0.01466
O13 -0.00017 -0.00195 0.00305
O14 0.00076 0.00121 0.00076
O15 0.01862 0.03845 -0.02658
O16 -0.06110 -0.25421 0.04066
O17 0.00091 -0.00101 0.00021
O18 0.00528 -0.00635 -0.00014
O19 -0.00026 0.00011 -0.00127
O20 -0.00076 0.00302 -0.00064
O21 0.00367 -0.00181 -0.00103
O22 -0.00109 0.00085 0.00033
O23 0.00031 0.00042 0.00070
O24 -0.00256 -0.00047 -0.00159
Si1 -0.00082 -0.00262 0.00063
Si2 -0.00068 0.00185 -0.00111
Si3 0.00600 0.00041 -0.00457
Si4 -0.00611 -0.00488 -0.00172
Si5 0.05063 0.10106 -0.04165
Cu1 0.00072 0.00041 0.00038
Cu2 0.00155 0.00035 -0.00049
Cu3 0.00000 -0.00276 -0.00471
Cu4 -0.01663 0.10945 -0.01022
Cu5 0.00217 -0.00011 0.00214
Cu6 -0.00413 0.01365 0.02131
Cu7 0.00074 0.00113 0.00058
Cu8 -0.00131 -0.00021 0.00040
Se1 0.00086 -0.00802 -0.00355
Se2 0.00026 0.00011 -0.00041
Se3 0.00153 -0.00003 -0.00123
Sr1 -0.00129 -0.00121 0.00429
Sr2 -0.00077 -0.00086 0.00165
Sr3 -0.00085 0.00077 -0.00045
Sr4 0.00483 0.00159 0.00064

O16 moved by 0.00396 -0.01447 0.00000; energy -100541.045234
O1 0.00007 -0.00164 -0.00099
O2 0.00330 0.00813 -0.00812
O3 0.00006 0.00066 -0.00010
O4 -0.00016 0.00010 0.00057
O5 0.00102 -0.00017 -0.00129
O6 -0.00053 0.00210 0.00138
O7 -0.00205 -0.00165 -0.00030
O8 0.00049 -0.00228 0.00530
O9 -0.00079 -0.00139 -0.00064
O10 0.00064 -0.00469 0.00023
O11 -0.00476 -0.00044 -0.00419
O12 0.00060 -0.00720 -0.01493
O13 -0.00240 0.00375 -0.00466
O14 -0.00014 0.00041 0.00044
O15 -0.01859 -0.04068 0.02549
O16 0.06191 0.24207 -0.04539
O17 0.00047 -0.00024 0.00077
O18 -0.00749 0.00502 -0.00249
O19 0.00086 0.00101 0.00119
O20 0.00198 -0.00228 0.00010
O21 -0.00400 0.00182 0.00051
O22 0.00023 -0.00312 0.00014
O23 0.00073 0.00061 0.00197
O24 0.00237 0.00071 0.00338
Si1 -0.00204 -0.00288 -0.00245
Si2 0.00031 -0.00078 -0.00144
Si3 -0.00505 -0.00202 0.00377
Si4 0.00136 0.00873 0.00215
Si5 -0.04758 -0.10217 0.04873
Cu1 0.00001 0.00011 0.00019
Cu2 0.00149 -0.00016 -0.00033
Cu3 -0.00097 0.00295 0.00555
Cu4 0.01519 -0.09920 0.01024
Cu5 -0.00079 -0.00030 -0.00022
Cu6 0.00379 -0.01398 -0.02120
Cu7 0.00065 -0.00141 0.00081
Cu8 0.00106 -0.00008 -0.00016
Se1 0.00056 0.00242 -0.00026
Se2 0.00162 0.00107 0.00048
Se3 -0.00174 0.00419 -0.00182
Sr1 0.00318 0.00331 -0.00349
Sr2 0.00040 0.00124 0.00050
Sr3 -0.00061 0.00008 -0.00048
Sr4 -0.00463 -0.00179 0.00104

O16 moved by -0.00001 -0.00446 0.01432; energy -100541.044517
O1 -0.00382 0.00257 0.00087
O2 -0.02796 0.00392 0.02564
O3 0.00079 -0.00030 0.00336
O4 0.00052 0.00048 0.00363
O5 0.00173 -0.00053 0.00667
O6 -0.00043 0.00179 0.00405
O7 0.00099 0.00116 0.00000
O8 -0.00010 -0.00256 0.00322
O9 0.00056 -0.00035 0.00166
O10 0.00143 -0.00233 -0.00090
O11 -0.00043 -0.00419 -0.00903
O12 0.00263 0.00422 -0.00125
O13 0.00178 -0.00089 -0.00241
O14 0.00085 0.00154 0.00495
O15 -0.01531 -0.04646 0.00894
O16 0.15965 0.16567 -0.27566
O17 0.00212 -0.00137 0.00296
O18 -0.00319 -0.00072 -0.01929
O19 0.00036 0.00027 0.00236
O20 0.00176 0.00053 0.00200
O21 -0.00212 -0.00003 -0.00416
O22 0.00058 -0.00207 -0.00133
O23 0.00057 -0.00037 0.00494
O24 -0.00103 -0.00128 0.00131
Si1 -0.00228 -0.00208 -0.00620
Si2 -0.00026 0.00116 -0.00838
Si3 -0.00044 -0.01950 -0.01159
Si4 -0.00517 0.00165 -0.00098
Si5 -0.10137 -0.10042 0.13356
Cu1 -0.00013 0.00087 -0.00144
Cu2 0.00226 -0.00011 -0.00069
Cu3 -0.00063 0.00415 0.00765
Cu4 0.00220 -0.04158 0.01210
Cu5 -0.00049 0.00243 0.00546
Cu6 -0.01370 0.02454 0.10692
Cu7 0.00011 -0.00059 0.00055
Cu8 0.00084 0.00072 0.00162
Se1 0.00084 -0.00038 0.00184
Se2 0.00034 0.00121 -0.00309
Se3 -0.00089 0.00399 0.00249
Sr1 0.00305 0.00430 -0.00549
Sr2 0.00061 -0.00032 -0.00203
Sr3 -0.00095 0.00050 -0.00445
Sr4 -0.00586 0.00071 0.00958

O16 moved by 0.00001 0.00446 -0.01432; energy -100541.044543
O1 0.00119 -0.00312 -0.00168
O2 0.02537 -0.00617 -0.02719
O3 -0.00121 0.00151 -0.00385
O4 -0.00037 0.00001 -0.00338
O5 -0.00015 -0.00189 -0.00556
O6 -0.00050 0.00064 -0.00321
O7 -0.00031 -0.00059 0.00040
O8 -0.00097 0.00731 -0.00283
O9 0.00024 -0.00012 -0.00181
O10 0.00141 0.00213 0.00088
O11 -0.00124 0.00420 0.01067
O12 -0.00265 -0.00437 0.00066
O13 -0.00431 0.00260 0.00080
O14 -0.00023 0.00006 -0.00381
O15 0.01546 0.04400 -0.01076
O16 -0.15169 -0.15787 0.27752
O17 -0.00076 0.00011 -0.00201
O18 0.00106 -0.00063 0.01664
O19 0.00023 0.00082 -0.00244
O20 -0.00053 0.00018 -0.00256
O21 0.00172 0.00008 0.00368
O22 -0.00144 -0.00021 0.00180
O23 0.00047 0.00138 -0.00226
O24 0.00091 0.00154 0.00053
Si1 -0.00059 -0.00338 0.00439
Si2 -0.00012 -0.00009 0.00581
Si3 0.00131 0.01754 0.01071
Si4 0.00042 0.00222 0.00147
Si5 0.09706 0.09238 -0.12357
Cu1 0.00087 -0.00035 0.00200
Cu2 0.00078 0.00029 -0.00014
Cu3 -0.00035 -0.00392 -0.00680
Cu4 -0.00332 0.04195 -0.01097
Cu5 0.00193 -0.00285 -0.00352
Cu6 0.01417 -0.02781 -0.11694
Cu7 0.00127 0.00031 0.00082
Cu8 -0.00106 -0.00102 -0.00136
Se1 0.00058 -0.00519 -0.00577
Se2 0.00152 -0.00004 0.00318
Se3 0.00065 0.00020 -0.00555
Sr1 -0.00115 -0.00218 0.00630
Sr2 -0.00098 0.00071 0.00414
Sr3 -0.00052 0.00034 0.00352
Sr4 0.00583 -0.00076 -0.00797

O17 moved by 0.01500 0.00001 0.00000; energy -100541.045765
O1 -0.00218 0.00017 -0.00005
O2 -0.00128 -0.00075 -0.00019
O3 -0.00026 -0.00559 -0.00016
O4 0.00108 0.00187 -0.00035
O5 0.00145 -0.00188 -0.00032
O6 0.00029 0.00271 -0.00007
O7 0.00045 -0.00007 -0.00027
O8 -0.00253 0.00761 0.00316
O9 0.00486 0.00246 0.00726
O10 0.00157 -0.00070 0.00192
O11 -0.00075 0.00016 0.00294
O12 0.00106 0.00057 0.00139
O13 0.02625 -0.01481 0.01669
O14 -0.01625 0.01524 0.00320
O15 -0.00014 -0.00140 0.00041
O16 -0.00096 -0.00055 0.00012
O17 -0.14840 0.09838 -0.05748
O18 -0.00131 -0.00086 -0.00032
O19 0.00036 0.00075 0.00046
O20 0.00190 -0.00008 -0.00014
O21 0.00006 -0.00005 -0.00092
O22 -0.00084 -0.00196 -0.00002
O23 0.00433 -0.00108 0.00182
O24 0.00095 -0.00081 -0.00375
Si1 -0.00389 -0.00307 -0.00148
Si2 -0.00064 0.00156 -0.00210
Si3 0.00086 -0.00179 -0.00002
Si4 -0.00557 0.00373 -0.00398
Si5 0.00292 -0.00002 0.00104
Cu1 0.00067 0.00047 -0.00061
Cu2 0.00239 -0.00088 -0.00115
Cu3 -0.00021 0.00003 0.00016
Cu4 -0.00078 -0.00010 -0.00029
Cu5 0.00052 0.00088 0.00119
Cu6 0.00050 -0.00224 -0.00303
Cu7 0.02361 0.01614 0.01896
Cu8 -0.00013 -0.00014 -0.00034
Se1 -0.00010 -0.00177 -0.00264
Se2 0.11159 -0.11668 0.01487
Se3 0.00169 0.00299 0.00146
Sr1 0.00544 0.00203 -0.00401
Sr2 -0.00130 0.00161 0.00259
Sr3 -0.00686 -0.00210 0.00459
Sr4 -0.00041 -0.00002 -0.00056

O17 moved by -0.01500 -0.00001 0.00000; energy -100541.045747
O1 -0.00043 -0.00076 -0.00075
O2 -0.00059 -0.00156 -0.00189
O3 -0.00015 0.00684 -0.00033
O4 -0.00094 -0.00144 0.00058
O5 0.00010 -0.00054 0.00142
O6 -0.00126 -0.00029 0.00090
O7 0.00021 0.00061 0.00069
O8 0.00153 -0.00300 -0.00272
O9 -0.00409 -0.00299 -0.00752
O10 0.00130 0.00051 -0.00193
O11 -0.00085 -0.00035 -0.00132
O12 -0.00111 -0.00078 -0.00187
O13 -0.02819 0.01602 -0.01731
O14 0.01684 -0.01336 -0.00192
O15 0.00054 -0.00005 -0.00236
O16 -0.00006 -0.00076 -0.00295
O17 0.14933 -0.09340 0.05635
O18 -0.00108 -0.00069 -0.00230
O19 0.00022 0.00036 -0.00057
O20 -0.00068 0.00082 -0.00044
O21 -0.00043 0.00011 0.00041
O22 -0.00002 -0.00030 0.00049
O23 -0.00333 0.00217 0.00083
O24 -0.00110 0.00111 0.00566
Si1 0.00108 -0.00244 -0.00026
Si2 0.00028 -0.00045 -0.00040
Si3 0.00007 0.00001 -0.00083
Si4 0.00085 0.00012 0.00448
Si5 0.00191 -0.00163 0.00516
Cu1 0.00006 0.00002 0.00121
Cu2 0.00064 0.00107 0.00034
Cu3 -0.00078 0.00016 0.00063
Cu4 -0.00050 0.00033 0.00095
Cu5 0.00080 -0.00134 0.00072
Cu6 -0.00056 0.00106 0.00234
Cu7 -0.02286 -0.01639 -0.01770
Cu8 -0.00011 -0.00015 0.00060
Se1 0.00151 -0.00370 -0.00130
Se2 -0.10844 0.11240 -0.01366
Se3 -0.00193 0.00114 -0.00454
Sr1 -0.00360 0.00007 0.00485
Sr2 0.00093 -0.00126 -0.00048
Sr3 0.00458 0.00263 -0.00536
Sr4 0.00034 0.00004 0.00210

O17 moved by -0.00396 0.01447 0.00000; energy -100541.044285
O1 -0.00054 -0.00162 -0.00110
O2 -0.00062 -0.00137 -0.00236
O3 -0.00345 0.02184 -0.00202
O4 0.00162 0.00215 0.00223
O5 -0.00070 0.00287 0.00249
O6 0.00281 0.00756 -0.00218
O7 0.00253 0.00149 -0.00037
O8 -0.00470 0.00304 -0.00154
O9 -0.00016 -0.00265 -0.00113
O10 0.00111 -0.00045 -0.00182
O11 -0.00089 0.00054 -0.00076
O12 -0.00029 -0.00087 -0.00122
O13 -0.02111 -0.01092 -0.02063
O14 0.01265 0.02291 -0.01896
O15 0.00036 -0.00002 -0.00363
O16 -0.00038 -0.00107 -0.00267
O17 0.12494 -0.31837 0.03625
O18 -0.00129 -0.00090 -0.00315
O19 0.00115 0.00100 -0.00127
O20 0.00173 -0.00093 -0.00172
O21 -0.00028 0.00033 0.00004
O22 -0.00050 0.00109 -0.00039
O23 -0.00039 0.00145 0.00174
O24 -0.00304 -0.00012 0.00563
Si1 -0.00587 -0.00266 0.00218
Si2 -0.00104 -0.00844 -0.00199
Si3 -0.00066 -0.00019 -0.00115
Si4 -0.00200 0.00324 0.00261
Si5 0.00322 -0.00122 0.00663
Cu1 0.00070 -0.00062 0.00221
Cu2 0.00144 0.00049 0.00047
Cu3 -0.00046 0.00033 0.00099
Cu4 -0.00049 0.00017 0.00106
Cu5 -0.00055 -0.00061 0.00402
Cu6 -0.00129 0.00192 0.00229
Cu7 0.01474 0.03728 0.02933
Cu8 -0.00024 -0.00011 0.00077
Se1 0.00081 -0.00653 -0.00030
Se2 -0.12412 0.24142 -0.02973
Se3 -0.00138 0.00044 -0.00453
Sr1 0.00017 0.00401 0.00936
Sr2 -0.00115 -0.00668 -0.00208
Sr3 0.00787 0.01086 -0.00638
Sr4 -0.00025 -0.00011 0.00280

O17 moved by 0.00396 -0.01447 0.00000; energy -100541.044178
O1 -0.00210 0.00107 0.00032
O2 -0.00126 -0.00094 0.00029
O3 0.00305 -0.02065 0.00163
O4 -0.00145 -0.00171 -0.00201
O5 0.00229 -0.00536 -0.00154
O6 -0.00371 -0.00517 0.00295
O7 -0.00198 -0.00101 0.00079
O8 0.00381 0.00148 0.00207
O9 0.00107 0.00223 0.00109
O10 0.00175 0.00025 0.00188
O11 -0.00070 -0.00072 0.00238
O12 0.00027 0.00069 0.00077
O13 0.01876 0.01369 0.01991
O14 -0.01256 -0.02194 0.02118
O15 0.00002 -0.00145 0.00173
O16 -0.00064 -0.00025 -0.00012
O17 -0.13927 0.33979 -0.04386
O18 -0.00110 -0.00064 0.00055
O19 -0.00056 0.00010 0.00118
O20 -0.00053 0.00164 0.00118
O21 -0.00009 -0.00028 -0.00055
O22 -0.00035 -0.00341 0.00088
O23 0.00138 -0.00043 0.00089
O24 0.00290 0.00037 -0.00379
Si1 0.00306 -0.00277 -0.00395
Si2 0.00063 0.00973 -0.00049
Si3 0.00162 -0.00164 0.00037
Si4 -0.00278 0.00062 -0.00222
Si5 0.00159 -0.00041 -0.00048
Cu1 0.00006 0.00112 -0.00159
Cu2 0.00159 -0.00035 -0.00131
Cu3 -0.00054 -0.00014 -0.00021
Cu4 -0.00079 0.00006 -0.00041
Cu5 0.00195 0.00006 -0.00224
Cu6 0.00122 -0.00306 -0.00309
Cu7 -0.01273 -0.03476 -0.02598
Cu8 0.00001 -0.00018 -0.00054
Se1 0.00056 0.00113 -0.00364
Se2 0.14105 -0.26595 0.03465
Se3 0.00116 0.00372 0.00151
Sr1 0.00172 -0.00185 -0.00867
Sr2 0.00086 0.00720 0.00422
Sr3 -0.00944 -0.01006 0.00557
Sr4 0.00018 0.00015 -0.00128

O17 moved by -0.00001 -0.00446 0.01432; energy -100541.045719
O1 -0.00218 0.00247 0.00197
O2 -0.00143 -0.00016 0.00165
O3 -0.00025 -0.00305 -0.00253
O4 -0.00148 -0.00179 -0.00368
O5 0.00068 -0.00193 0.00044
O6 -0.00402 -0.00543 0.00052
O7 -0.00031 0.00003 0.00080
O8 -0.00119 0.00878 -0.00147
O9 0.00526 0.00269 0.00357
O10 0.00231 0.00044 0.00339
O11 -0.00070 -0.00034 0.00325
O12 0.00021 0.00080 0.00249
O13 0.02351 -0.01430 0.00201
O14 0.00133 -0.04056 0.00856
O15 -0.00078 -0.00232 0.00417
O16 -0.00093 -0.00093 0.00119
O17 -0.08362 0.11904 -0.12466
O18 -0.00104 -0.00092 0.00171
O19 -0.00058 0.00040 0.00036
O20 -0.00127 0.00038 0.00081
O21 -0.00104 -0.00016 0.00154
O22 -0.00029 -0.00184 0.00134
O23 0.00042 0.00062 -0.00220
O24 -0.00023 0.00145 0.00294
Si1 0.00388 -0.00178 0.00017
Si2 0.00143 0.00505 0.00341
Si3 0.00218 -0.00264 -0.00232
Si4 -0.00324 0.00136 -0.00434
Si5 0.00173 0.00051 -0.00269
Cu1 0.00031 0.00015 0.00014
Cu2 0.00167 -0.00074 -0.00081
Cu3 -0.00064 -0.00042 -0.00080
Cu4 -0.00075 -0.00003 -0.00119
Cu5 0.00255 -0.00082 -0.00299
Cu6 0.00039 -0.00281 -0.00285
Cu7 0.01493 0.01782 0.04229
Cu8 0.00007 -0.00060 -0.00133
Se1 0.00223 -0.00126 -0.00393
Se2 0.04349 -0.08042 0.06844
Se3 -0.00021 0.00135 -0.00466
Sr1 0.00156 0.00102 -0.00575
Sr2 0.00055 0.00362 0.00460
Sr3 -0.00458 -0.00345 0.00894
Sr4 0.00009 0.00069 -0.00250

O17 moved by 0.00001 0.00446 -0.01432; energy -100541.045700
O1 -0.00042 -0.00313 -0.00280
O2 -0.00043 -0.00216 -0.00374
O3 -0.00021 0.00435 0.00207
O4 0.00163 0.00231 0.00395
O5 0.00086 -0.00049 0.00072
O6 0.00316 0.00800 0.00029
O7 0.00098 0.00056 -0.00040
O8 0.00020 -0.00407 0.00191
O9 -0.00452 -0.00323 -0.00374
O10 0.00051 -0.00066 -0.00341
O11 -0.00090 0.00016 -0.00165
O12 -0.00025 -0.00102 -0.00298
O13 -0.02539 0.01591 -0.00332
O14 -0.00078 0.04111 -0.00714
O15 0.00121 0.00090 -0.00621
O16 -0.00006 -0.00037 -0.00406
O17 0.08197 -0.11733 0.12659
O18 -0.00136 -0.00061 -0.00436
O19 0.00119 0.00071 -0.00045
O20 0.00253 0.00035 -0.00137
O21 0.00069 0.00022 -0.00208
O22 -0.00056 -0.00045 -0.00087
O23 0.00061 0.00041 0.00491
O24 0.00007 -0.00121 -0.00113
Si1 -0.00681 -0.00373 -0.00199
Si2 -0.00176 -0.00406 -0.00601
Si3 -0.00130 0.00090 0.00146
Si4 -0.00149 0.00253 0.00482
Si5 0.00311 -0.00221 0.00896
Cu1 0.00042 0.00035 0.00044
Cu2 0.00136 0.00094 -0.00001
Cu3 -0.00035 0.00062 0.00162
Cu4 -0.00053 0.00027 0.00186
Cu5 -0.00120 0.00031 0.00486
Cu6 -0.00049 0.00168 0.00219
Cu7 -0.01325 -0.01708 -0.04077
Cu8 -0.00031 0.00032 0.00160
Se1 -0.00081 -0.00427 0.00002
Se2 -0.03964 0.07876 -0.06900
Se3 -0.00001 0.00282 0.00166
Sr1 0.00033 0.00116 0.00594
Sr2 -0.00093 -0.00323 -0.00249
Sr3 0.00312 0.00431 -0.00995
Sr4 -0.00016 -0.00068 0.00407

O18 moved by 0.01500 0.00001 0.00000; energy -100541.043882
O1 -0.00285 -0.00021 0.00011
O2 -0.00645 0.00486 0.00797
O3 -0.00033 0.00054 0.00023
O4 0.00064 0.00056 0.00135
O5 0.00124 -0.00093 0.00241
O6 0.00025 0.00158 0.00147
O7 0.00786 0.00585 0.00584
O8 -0.00044 0.00482 0.00049
O9 0.00049 0.00014 -0.00082
O10 0.00097 0.00511 -0.00357
O11 0.00240 0.00188 0.00054
O12 0.00171 0.00199 0.00088
O13 -0.00073 0.00101 -0.00137
O14 -0.00592 -0.00054 0.00084
O15 0.02500 -0.01073 0.01780
O16 0.03340 0.01548 0.00132
O17 0.00058 -0.00076 0.00062
O18 -0.40040 -0.05883 -0.15662
O19 0.00034 0.00023 -0.00217
O20 0.00259 0.00049 0.00031
O21 0.00640 -0.01458 -0.00111
O22 0.00103 -0.00598 0.00174
O23 0.00087 0.00075 0.00184
O24 -0.00012 -0.00149 0.00207
Si1 -0.00340 -0.00366 -0.00128
Si2 -0.00079 0.00054 -0.00300
Si3 0.00072 -0.00615 -0.00371
Si4 -0.00620 -0.00029 0.00198
Si5 0.29816 0.06014 0.17633
Cu1 0.00081 0.00051 0.00030
Cu2 0.00180 0.00047 -0.00050
Cu3 0.00090 -0.00434 0.00379
Cu4 -0.00096 -0.00505 0.00065
Cu5 0.02019 -0.00949 -0.03837
Cu6 0.00169 0.00060 0.00185
Cu7 0.00075 -0.00041 0.00053
Cu8 0.00086 0.00079 0.00124
Se1 -0.00406 -0.00599 -0.00165
Se2 0.00109 0.00114 0.00128
Se3 0.00167 0.01505 -0.00904
Sr1 0.00408 0.00287 -0.00252
Sr2 -0.00033 0.00019 -0.00050
Sr3 -0.00091 0.00039 -0.00191
Sr4 0.01540 0.00143 -0.00766

O18 moved by -0.01500 -0.00001 0.00000; energy -100541.044003
O1 0.00024 -0.00040 -0.00091
O2 0.00446 -0.00729 -0.01022
O3 -0.00009 0.00066 -0.00072
O4 -0.00050 -0.00007 -0.00111
O5 0.00032 -0.00153 -0.00132
O6 -0.00119 0.00086 -0.00061
O7 -0.00724 -0.00537 -0.00559
O8 -0.00063 -0.00020 -0.00013
O9 0.00032 -0.00062 0.00069
O10 0.00194 -0.00536 0.00360
O11 -0.00405 -0.00212 0.00104
O12 -0.00176 -0.00221 -0.00133
O13 -0.00190 0.00087 0.00000
O14 0.00658 0.00219 0.00024
O15 -0.02436 0.00891 -0.01920
O16 -0.03359 -0.01610 -0.00414
O17 0.00080 -0.00050 0.00037
O18 0.38107 0.05155 0.13542
O19 0.00028 0.00089 0.00214
O20 -0.00136 0.00022 -0.00082
O21 -0.00681 0.01500 0.00060
O22 -0.00182 0.00372 -0.00126
O23 0.00017 0.00026 0.00086
O24 0.00000 0.00183 -0.00030
Si1 0.00055 -0.00182 -0.00058
Si2 0.00043 0.00052 0.00044
Si3 0.00020 0.00447 0.00288
Si4 0.00144 0.00420 -0.00156
Si5 -0.27403 -0.05630 -0.15371
Cu1 -0.00010 0.00001 0.00026
Cu2 0.00123 -0.00029 -0.00033
Cu3 -0.00185 0.00460 -0.00292
Cu4 -0.00029 0.00521 0.00002
Cu5 -0.01979 0.00919 0.04096
Cu6 -0.00175 -0.00162 -0.00241
Cu7 0.00063 0.00013 0.00085
Cu8 -0.00111 -0.00109 -0.00099
Se1 0.00553 0.00050 -0.00222
Se2 0.00076 0.00004 -0.00126
Se3 -0.00212 -0.01122 0.00612
Sr1 -0.00218 -0.00076 0.00331
Sr2 -0.00007 0.00019 0.00260
Sr3 -0.00055 0.00045 0.00096
Sr4 -0.01781 -0.00161 0.01027

O18 moved by -0.00396 0.01447 0.00000; energy -100541.046136
O1 -0.00203 0.00261 -0.00027
O2 0.01106 0.00391 0.02178
O3 -0.00006 0.00052 -0.00017
O4 0.00016 0.00029 0.00038
O5 0.00125 -0.00008 0.00264
O6 -0.00014 0.00022 -0.00022
O7 0.00459 0.00168 0.00271
O8 -0.00064 0.00396 0.00096
O9 0.00037 0.00074 -0.00101
O10 0.00427 0.00232 -0.00287
O11 -0.00310 0.00033 0.00228
O12 0.00146 0.00273 -0.00061
O13 -0.00185 0.00087 0.00055
O14 0.00216 -0.00264 -0.00131
O15 -0.02411 -0.00301 -0.01961
O16 0.01132 -0.00491 -0.00217
O17 0.00064 -0.00074 0.00024
O18 0.05003 -0.08781 -0.04763
O19 -0.00033 0.00002 0.00015
O20 -0.00013 0.00060 -0.00203
O21 -0.00734 0.01283 -0.00029
O22 -0.00685 0.01449 -0.00198
O23 0.00024 0.00008 0.00059
O24 -0.00256 -0.00098 -0.00083
Si1 -0.00061 -0.00109 0.00083
Si2 -0.00103 0.00151 -0.00190
Si3 0.00075 -0.01110 -0.00366
Si4 -0.00309 -0.00048 0.00138
Si5 -0.02819 0.03968 -0.01179
Cu1 0.00058 0.00034 0.00013
Cu2 0.00173 -0.00018 -0.00055
Cu3 -0.00111 0.00511 -0.00279
Cu4 -0.00053 -0.00207 0.00029
Cu5 -0.01516 0.02191 0.05706
Cu6 0.00023 -0.00029 0.00215
Cu7 0.00036 -0.00012 0.00055
Cu8 -0.00056 -0.00303 -0.00145
Se1 0.00067 -0.00471 -0.00338
Se2 0.00102 0.00007 -0.00128
Se3 0.00889 -0.00083 0.00532
Sr1 -0.00055 0.00012 0.00469
Sr2 0.00090 -0.00095 0.00193
Sr3 -0.00069 0.00127 0.00004
Sr4 -0.00199 0.00677 0.00114

O18 moved by 0.00396 -0.01447 0.00000; energy -100541.046156
O1 -0.00056 -0.00323 -0.00052
O2 -0.01290 -0.00649 -0.02381
O3 -0.00036 0.00068 -0.00035
O4 -0.00002 0.00020 -0.00016
O5 0.00031 -0.00238 -0.00159
O6 -0.00079 0.00221 0.00104
O7 -0.00391 -0.00109 -0.00232
O8 -0.00042 0.00068 -0.00057
O9 0.00044 -0.00121 0.00086
O10 -0.00144 -0.00249 0.00293
O11 0.00152 -0.00047 -0.00067
O12 -0.00152 -0.00297 0.00014
O13 -0.00074 0.00100 -0.00197
O14 -0.00148 0.00436 0.00231
O15 0.02487 0.00166 0.01813
O16 -0.01245 0.00345 -0.00066
O17 0.00074 -0.00050 0.00072
O18 -0.04991 0.08561 0.04760
O19 0.00093 0.00108 -0.00026
O20 0.00135 0.00013 0.00148
O21 0.00665 -0.01246 -0.00015
O22 0.00580 -0.01641 0.00237
O23 0.00080 0.00095 0.00206
O24 0.00229 0.00116 0.00257
Si1 -0.00225 -0.00440 -0.00260
Si2 0.00066 -0.00045 -0.00061
Si3 0.00015 0.00947 0.00288
Si4 -0.00164 0.00433 -0.00092
Si5 0.03061 -0.04163 0.01616
Cu1 0.00016 0.00017 0.00045
Cu2 0.00131 0.00037 -0.00028
Cu3 0.00001 -0.00493 0.00351
Cu4 -0.00075 0.00235 0.00035
Cu5 0.01649 -0.02191 -0.05608
Cu6 -0.00039 -0.00079 -0.00281
Cu7 0.00101 -0.00016 0.00084
Cu8 0.00032 0.00268 0.00165
Se1 0.00070 -0.00084 -0.00053
Se2 0.00079 0.00108 0.00136
Se3 -0.00873 0.00513 -0.00839
Sr1 0.00244 0.00196 -0.00385
Sr2 -0.00124 0.00132 0.00027
Sr3 -0.00076 -0.00042 -0.00093
Sr4 0.00194 -0.00681 0.00034

O18 moved by -0.00001 -0.00446 0.01432; energy -100541.044802
O1 -0.00383 0.00243 0.00058
O2 0.01692 0.03193 0.03475
O3 0.00021 0.00001 0.00292
O4 0.00099 0.00074 0.00365
O5 0.00182 0.00005 0.00803
O6 -0.00034 0.00178 0.00383
O7 0.00948 0.00602 0.00261
O8 -0.00060 0.00213 -0.00006
O9 0.00075 -0.00108 0.00282
O10 -0.00095 -0.00789 0.00278
O11 -0.00040 -0.00156 -0.00517
O12 0.00235 0.00271 -0.00150
O13 -0.00283 0.00140 0.00349
O14 0.00039 0.00605 0.00214
O15 0.03025 -0.01204 0.00432
O16 -0.00609 0.00073 -0.01892
O17 0.00166 -0.00215 0.00309
O18 -0.12823 -0.05413 -0.30404
O19 0.00000 0.00084 0.00274
O20 0.00129 0.00042 0.00276
O21 0.00408 0.00123 -0.00719
O22 0.00530 -0.00675 0.00075
O23 0.00077 -0.00026 0.00538
O24 0.00106 -0.00110 0.00105
Si1 -0.00219 -0.00270 -0.00656
Si2 -0.00071 0.00148 -0.00825
Si3 0.00125 -0.01933 -0.00964
Si4 -0.00255 0.00412 -0.00301
Si5 0.11962 0.00948 0.13775
Cu1 -0.00009 0.00091 -0.00148
Cu2 0.00207 -0.00010 -0.00068
Cu3 0.00010 0.00426 0.00536
Cu4 -0.00069 0.00107 0.00323
Cu5 -0.03259 0.02931 0.12781
Cu6 0.00008 0.00023 0.00377
Cu7 0.00005 0.00048 -0.00079
Cu8 -0.00079 0.00162 0.00265
Se1 0.00034 -0.00501 0.00365
Se2 0.00069 0.00148 -0.00655
Se3 -0.01075 -0.00023 0.00464
Sr1 0.00113 0.00521 -0.00662
Sr2 -0.00117 -0.00009 -0.00338
Sr3 -0.00114 0.00001 -0.00568
Sr4 -0.00667 -0.00374 0.01292

O18 moved by 0.00001 0.00446 -0.01432; energy -100541.044804
O1 0.00120 -0.00301 -0.00139
O2 -0.01843 -0.03361 -0.03628
O3 -0.00062 0.00119 -0.00342
O4 -0.00084 -0.00024 -0.00341
O5 -0.00025 -0.00249 -0.00691
O6 -0.00059 0.00064 -0.00300
O7 -0.00890 -0.00549 -0.00226
O8 -0.00046 0.00250 0.00044
O9 0.00006 0.00060 -0.00295
O10 0.00374 0.00758 -0.00272
O11 -0.00120 0.00138 0.00680
O12 -0.00237 -0.00289 0.00101
O13 0.00028 0.00048 -0.00496
O14 0.00031 -0.00462 -0.00133
O15 -0.02926 0.01041 -0.00624
O16 0.00483 -0.00211 0.01610
O17 -0.00029 0.00090 -0.00213
O18 0.11675 0.05387 0.30777
O19 0.00059 0.00026 -0.00283
O20 -0.00008 0.00031 -0.00332
O21 -0.00446 -0.00126 0.00674
O22 -0.00626 0.00463 -0.00029
O23 0.00027 0.00128 -0.00271
O24 -0.00122 0.00139 0.00077
Si1 -0.00067 -0.00277 0.00476
Si2 0.00033 -0.00041 0.00569
Si3 -0.00030 0.01754 0.00880
Si4 -0.00218 -0.00027 0.00344
Si5 -0.10848 -0.00900 -0.13006
Cu1 0.00083 -0.00039 0.00204
Cu2 0.00096 0.00028 -0.00014
Cu3 -0.00116 -0.00389 -0.00459
Cu4 -0.00060 -0.00079 -0.00256
Cu5 0.03645 -0.03348 -0.13388
Cu6 -0.00028 -0.00135 -0.00445
Cu7 0.00133 -0.00075 0.00217
Cu8 0.00054 -0.00190 -0.00238
Se1 0.00102 -0.00053 -0.00759
Se2 0.00111 -0.00034 0.00671
Se3 0.01072 0.00436 -0.00774
Sr1 0.00072 -0.00308 0.00740
Sr2 0.00082 0.00048 0.00552
Sr3 -0.00031 0.00084 0.00476
Sr4 0.00635 0.00373 -0.01143

O19 moved by 0.01500 0.00001 0.00000; energy -100541.045123
O1 0.00314 0.00303 -0.00186
O2 0.00462 -0.00011 -0.00409
O3 0.00498 0.00151 0.00160
O4 -0.00006 -0.00250 -0.00242
O5 0.00519 -0.00224 0.00150
O6 0.03938 0.00557 -0.02469
O7 0.00045 0.00037 -0.00005
O8 -0.00027 0.00269 0.00044
O9 -0.00240 -0.00592 -0.00112
O10 -0.00048 -0.00224 0.00067
O11 -0.00076 0.00006 0.00115
O12 0.00086 0.00295 0.00158
O13 -0.00108 0.00104 -0.00056
O14 0.00019 0.00129 0.00076
O15 0.00217 -0.00066 0.00082
O16 0.00013 -0.00107 -0.00148
O17 0.00075 0.00027 -0.00016
O18 -0.00117 -0.00142 -0.00182
O19 -0.23359 -0.11589 0.03375
O20 -0.00235 0.02551 -0.00085
O21 -0.00009 -0.00004 -0.00075
O22 -0.00049 -0.00108 0.00024
O23 -0.01369 -0.00212 -0.00057
O24 -0.00017 0.00001 0.00050
Si1 0.11979 0.07877 -0.06221
Si2 -0.01380 0.01688 0.01102
Si3 -0.00543 -0.00393 -0.00222
Si4 0.00732 -0.00450 -0.00700
Si5 -0.00065 0.00235 0.00490
Cu1 0.07991 0.00691 0.05489
Cu2 0.00675 -0.00357 0.00042
Cu3 -0.00052 -0.00035 0.00006
Cu4 -0.00056 0.00005 0.00010
Cu5 0.00077 -0.00014 0.00102
Cu6 -0.00006 -0.00049 -0.00040
Cu7 -0.00005 0.00012 0.00101
Cu8 -0.00018 -0.00063 0.00054
Se1 0.00021 -0.00309 -0.00213
Se2 0.00133 -0.00153 -0.00010
Se3 -0.00016 0.00203 -0.00115
Sr1 -0.00594 0.00024 -0.00144
Sr2 0.00108 0.00066 0.00068
Sr3 -0.00035 0.00034 0.00061
Sr4 0.00534 0.00085 -0.00116

O19 moved by -0.01500 -0.00001 0.00000; energy -100541.045117
O1 -0.00586 -0.00361 0.00111
O2 -0.00642 -0.00215 0.00194
O3 -0.00533 -0.00029 -0.00171
O4 0.00025 0.00305 0.00270
O5 -0.00360 -0.00014 -0.00042
O6 -0.04153 -0.00349 0.02624
O7 0.00020 0.00020 0.00045
O8 -0.00079 0.00196 -0.00006
O9 0.00311 0.00547 0.00100
O10 0.00331 0.00203 -0.00064
O11 -0.00082 -0.00023 0.00048
O12 -0.00088 -0.00313 -0.00205
O13 -0.00151 0.00084 -0.00089
O14 0.00045 0.00034 0.00043
O15 -0.00177 -0.00083 -0.00279
O16 -0.00113 -0.00024 -0.00136
O17 0.00061 -0.00154 0.00113
O18 -0.00123 -0.00013 -0.00080
O19 0.23352 0.12374 -0.04421
O20 0.00371 -0.02495 0.00029
O21 -0.00029 0.00009 0.00023
O22 -0.00037 -0.00120 0.00024
O23 0.01487 0.00321 0.00308
O24 0.00001 0.00024 0.00131
Si1 -0.12557 -0.09027 0.06545
Si2 0.01345 -0.01605 -0.01368
Si3 0.00638 0.00201 0.00141
Si4 -0.01207 0.00835 0.00742
Si5 0.00548 -0.00398 0.00137
Cu1 -0.07537 -0.00568 -0.04975
Cu2 -0.00300 0.00275 -0.00141
Cu3 -0.00047 0.00055 0.00075
Cu4 -0.00072 0.00018 0.00055
Cu5 0.00058 -0.00031 0.00091
Cu6 -0.00008 -0.00058 -0.00024
Cu7 0.00142 -0.00036 0.00034
Cu8 -0.00006 0.00034 -0.00030
Se1 0.00117 -0.00243 -0.00180
Se2 0.00053 0.00269 0.00019
Se3 -0.00003 0.00213 -0.00188
Sr1 0.00784 0.00198 0.00228
Sr2 -0.00145 -0.00022 0.00146
Sr3 -0.00110 0.00045 -0.00151
Sr4 -0.00542 -0.00081 0.00272

O19 moved by -0.00396 0.01447 0.00000; energy -100541.045006
O1 0.00965 0.00907 -0.00402
O2 -0.00052 -0.00264 -0.00179
O3 0.00127 -0.00647 0.00036
O4 -0.00297 -0.00055 0.00360
O5 0.00016 -0.00097 0.00075
O6 -0.00231 -0.01002 0.00249
O7 0.00055 0.00039 0.00043
O8 -0.00011 0.00220 0.00054
O9 0.00056 0.01063 -0.00271
O10 -0.00292 0.00680 0.00366
O11 -0.00067 0.00001 0.00127
O12 0.00132 0.00566 0.00112
O13 -0.00040 0.00190 -0.00052
O14 0.00024 0.00086 0.00106
O15 0.00112 -0.00136 -0.00020
O16 -0.00057 -0.00097 -0.00180
O17 0.00086 -0.00035 0.00065
O18 -0.00152 -0.00122 -0.00107
O19 -0.05030 -0.27396 0.07772
O20 0.01923 0.04184 -0.00035
O21 0.00069 -0.00025 -0.00174
O22 -0.00050 -0.00109 -0.00024
O23 0.00667 0.00425 -0.02078
O24 -0.00078 0.00002 -0.00083
Si1 0.04694 0.12214 -0.06159
Si2 0.00255 0.00263 -0.00179
Si3 -0.00511 0.00067 -0.00023
Si4 0.01330 -0.01766 -0.00332
Si5 0.00266 0.00087 0.00389
Cu1 -0.00956 0.01186 -0.00890
Cu2 -0.03075 0.09633 0.01449
Cu3 -0.00068 -0.00019 0.00038
Cu4 -0.00051 -0.00009 0.00034
Cu5 0.00077 -0.00026 0.00092
Cu6 -0.00012 -0.00048 -0.00004
Cu7 0.00034 0.00028 0.00054
Cu8 0.00113 -0.00134 -0.00023
Se1 0.00066 -0.00278 -0.00279
Se2 0.00005 -0.00123 -0.00107
Se3 -0.00059 0.00222 0.00000
Sr1 0.00004 -0.00166 0.00064
Sr2 -0.00028 0.00378 0.00278
Sr3 0.00130 -0.00447 -0.00004
Sr4 -0.00087 0.00556 -0.00161

O19 moved by 0.00396 -0.01447 0.00000; energy -100541.045040
O1 -0.01218 -0.00957 0.00316
O2 -0.00135 0.00032 -0.00026
O3 -0.00158 0.00761 -0.00078
O4 0.00306 0.00102 -0.00335
O5 0.00140 -0.00155 0.00037
O6 0.00160 0.01249 -0.00179
O7 0.00011 0.00018 -0.00005
O8 -0.00096 0.00243 -0.00017
O9 0.00021 -0.01085 0.00258
O10 0.00581 -0.00711 -0.00375
O11 -0.00093 -0.00018 0.00033
O12 -0.00136 -0.00590 -0.00160
O13 -0.00220 -0.00003 -0.00092
O14 0.00041 0.00077 0.00012
O15 -0.00072 -0.00008 -0.00175
O16 -0.00044 -0.00035 -0.00102
O17 0.00052 -0.00088 0.00031
O18 -0.00087 -0.00032 -0.00154
O19 0.05718 0.26692 -0.08208
O20 -0.01881 -0.04186 -0.00025
O21 -0.00105 0.00030 0.00120
O22 -0.00036 -0.00119 0.00071
O23 -0.00577 -0.00310 0.02385
O24 0.00062 0.00023 0.00263
Si1 -0.05347 -0.12959 0.06313
Si2 -0.00290 -0.00139 -0.00068
Si3 0.00604 -0.00237 -0.00066
Si4 -0.01804 0.02167 0.00383
Si5 0.00217 -0.00255 0.00228
Cu1 0.00918 -0.01111 0.00861
Cu2 0.03290 -0.08612 -0.01376
Cu3 -0.00032 0.00038 0.00042
Cu4 -0.00078 0.00033 0.00032
Cu5 0.00058 -0.00018 0.00101
Cu6 -0.00001 -0.00060 -0.00060
Cu7 0.00105 -0.00056 0.00085
Cu8 -0.00139 0.00106 0.00050
Se1 0.00072 -0.00274 -0.00111
Se2 0.00181 0.00240 0.00117
Se3 0.00038 0.00193 -0.00301
Sr1 0.00179 0.00374 0.00014
Sr2 -0.00010 -0.00337 -0.00063
Sr3 -0.00275 0.00530 -0.00090
Sr4 0.00081 -0.00555 0.00313

O19 moved by -0.00001 -0.00446 0.01432; energy -100541.044684
O1 -0.00734 -0.00534 -0.00067
O2 -0.00399 -0.00256 -0.00204
O3 0.00184 0.00535 -0.00481
O4 0.00039 0.00208 -0.00049
O5 0.00033 0.00146 -0.00351
O6 -0.01320 0.00228 -0.00396
O7 -0.00050 0.00041 0.00223
O8 -0.00152 0.00359 0.00185
O9 -0.00138 -0.00112 -0.00625
O10 0.00132 0.00408 -0.00191
O11 -0.00022 0.00151 0.00386
O12 -0.00085 -0.00209 -0.00197
O13 -0.00245 -0.00042 0.00031
O14 0.00053 0.00083 0.00130
O15 0.00147 0.00082 -0.00091
O16 0.00022 -0.00153 0.00079
O17 0.00112 -0.00185 0.00054
O18 -0.00313 -0.00095 0.00133
O19 0.07610 0.18840 -0.24863
O20 -0.00250 -0.00508 -0.01181
O21 -0.00268 -0.00194 0.00334
O22 -0.00010 -0.00145 0.00239
O23 -0.01079 -0.02613 0.03332
O24 0.00184 0.00057 0.00596
Si1 -0.11084 -0.15024 0.16181
Si2 0.00100 -0.00662 -0.00022
Si3 0.00415 -0.00041 0.00581
Si4 -0.00718 0.00474 0.00767
Si5 0.00272 -0.00130 0.00042
Cu1 0.06283 -0.00015 0.07315
Cu2 0.01006 -0.00688 0.00603
Cu3 -0.00042 -0.00042 -0.00043
Cu4 -0.00071 0.00047 -0.00027
Cu5 0.00080 -0.00049 -0.00046
Cu6 0.00010 -0.00072 -0.00200
Cu7 0.00057 -0.00024 -0.00029
Cu8 -0.00003 -0.00025 -0.00014
Se1 0.00146 -0.00345 -0.00590
Se2 0.00185 0.00247 0.00094
Se3 0.00093 0.00222 -0.00734
Sr1 0.00253 0.00310 0.00542
Sr2 -0.00067 -0.00488 -0.00602
Sr3 -0.00353 0.00659 -0.00299
Sr4 -0.00011 -0.00447 -0.00546

O19 moved by 0.00001 0.00446 -0.01432; energy -100541.044748
O1 0.00469 0.00479 -0.00009
O2 0.00218 0.00029 0.00000
O3 -0.00205 -0.00413 0.00426
O4 -0.00025 -0.00157 0.00067
O5 0.00122 -0.00394 0.00462
O6 0.01233 0.00017 0.00458
O7 0.00114 0.00015 -0.00185
O8 0.00044 0.00105 -0.00148
O9 0.00215 0.00061 0.00620
O10 0.00152 -0.00429 0.00202
O11 -0.00138 -0.00172 -0.00227
O12 0.00083 0.00192 0.00156
O13 -0.00018 0.00227 -0.00177
O14 0.00012 0.00080 -0.00014
O15 -0.00109 -0.00231 -0.00102
O16 -0.00124 0.00022 -0.00363
O17 0.00025 0.00061 0.00040
O18 0.00079 -0.00060 -0.00395
O19 -0.06992 -0.17682 0.23978
O20 0.00373 0.00601 0.01115
O21 0.00232 0.00204 -0.00389
O22 -0.00076 -0.00082 -0.00192
O23 0.01155 0.02612 -0.02944
O24 -0.00199 -0.00031 -0.00414
Si1 0.09895 0.13506 -0.15765
Si2 -0.00131 0.00775 -0.00221
Si3 -0.00324 -0.00145 -0.00676
Si4 0.00245 -0.00090 -0.00734
Si5 0.00212 -0.00035 0.00575
Cu1 -0.05887 0.00135 -0.07002
Cu2 -0.00672 0.00646 -0.00702
Cu3 -0.00057 0.00062 0.00123
Cu4 -0.00057 -0.00024 0.00091
Cu5 0.00054 0.00005 0.00240
Cu6 -0.00024 -0.00036 0.00136
Cu7 0.00083 -0.00005 0.00168
Cu8 -0.00020 -0.00005 0.00037
Se1 -0.00006 -0.00206 0.00202
Se2 0.00003 -0.00126 -0.00079
Se3 -0.00115 0.00191 0.00434
Sr1 -0.00062 -0.00101 -0.00465
Sr2 0.00028 0.00520 0.00813
Sr3 0.00203 -0.00566 0.00210
Sr4 -0.00003 0.00445 0.00648

O20 moved by 0.01500 0.00001 0.00000; energy -100541.044773
O1 0.00557 0.00594 0.00140
O2 -0.00067 -0.00245 -0.00006
O3 0.00319 -0.00019 -0.00239
O4 -0.00260 -0.00351 -0.00225
O5 0.00158 -0.00352 0.00176
O6 0.01704 -0.03895 -0.02363
O7 0.00056 0.00038 -0.00013
O8 -0.00059 0.00192 -0.00010
O9 0.02670 -0.02676 0.00427
O10 0.02870 -0.01242 -0.02294
O11 -0.00150 0.00022 -0.00018
O12 -0.00933 -0.00230 0.00053
O13 -0.00174 0.00089 -0.00113
O14 0.00094 0.00125 -0.00009
O15 0.00577 -0.00364 0.00910
O16 -0.00109 -0.00223 -0.00070
O17 0.00197 0.00090 -0.00102
O18 0.00077 -0.00100 -0.00066
O19 -0.00284 0.01938 0.00255
O20 -0.28176 0.13706 0.06089
O21 0.00036 0.00027 -0.00051
O22 -0.00024 -0.00133 -0.00058
O23 -0.00960 0.00599 0.01006
O24 -0.00001 0.00001 0.00062
Si1 0.05731 0.02743 0.01996
Si2 -0.00428 0.01189 0.00820
Si3 0.00421 -0.00233 -0.00589
Si4 0.18014 -0.11064 -0.06111
Si5 0.00036 0.00273 0.00073
Cu1 -0.00134 0.00001 -0.00051
Cu2 -0.00312 0.00133 0.00242
Cu3 -0.00088 -0.00113 -0.00097
Cu4 -0.00037 0.00051 0.00100
Cu5 0.00056 -0.00039 0.00109
Cu6 -0.00001 -0.00047 -0.00020
Cu7 0.00077 -0.00008 0.00167
Cu8 -0.00198 0.00376 0.00210
Se1 0.00047 -0.00266 -0.00087
Se2 0.00032 -0.00136 0.00221
Se3 -0.00057 0.00263 -0.00087
Sr1 -0.01680 -0.00528 -0.00409
Sr2 -0.00010 -0.00039 0.00136
Sr3 0.00036 0.00078 -0.00349
Sr4 0.00380 -0.00226 0.00242

O20 moved by -0.01500 -0.00001 0.00000; energy -100541.044790
O1 -0.00822 -0.00665 -0.00222
O2 -0.00120 0.00015 -0.00200
O3 -0.00364 0.00139 0.00188
O4 0.00276 0.00399 0.00250
O5 -0.00002 0.00106 -0.00066
O6 -0.01811 0.04188 0.02471
O7 0.00010 0.00018 0.00051
O8 -0.00046 0.00272 0.00047
O9 -0.02536 0.02555 -0.00419
O10 -0.02532 0.01197 0.02224
O11 -0.00010 -0.00039 0.00179
O12 0.00919 0.00217 -0.00098
O13 -0.00085 0.00099 -0.00031
O14 -0.00031 0.00036 0.00128
O15 -0.00536 0.00223 -0.01115
O16 0.00009 0.00093 -0.00212
O17 -0.00060 -0.00215 0.00202
O18 -0.00317 -0.00054 -0.00196
O19 0.00321 -0.01843 -0.00270
O20 0.27591 -0.12326 -0.05375
O21 -0.00072 -0.00023 -0.00003
O22 -0.00062 -0.00096 0.00103
O23 0.01045 -0.00515 -0.00762
O24 -0.00017 0.00024 0.00116
Si1 -0.06134 -0.03470 -0.02308
Si2 0.00390 -0.01074 -0.01073
Si3 -0.00335 0.00057 0.00505
Si4 -0.17614 0.10374 0.05576
Si5 0.00447 -0.00441 0.00545
Cu1 0.00212 0.00054 0.00109
Cu2 0.00614 -0.00104 -0.00322
Cu3 -0.00012 0.00133 0.00178
Cu4 -0.00091 -0.00028 -0.00035
Cu5 0.00079 -0.00005 0.00084
Cu6 -0.00012 -0.00060 -0.00044
Cu7 0.00062 -0.00021 -0.00029
Cu8 0.00172 -0.00399 -0.00183
Se1 0.00090 -0.00286 -0.00303
Se2 0.00152 0.00257 -0.00215
Se3 0.00037 0.00153 -0.00213
Sr1 0.01783 0.00742 0.00491
Sr2 -0.00027 0.00082 0.00084
Sr3 -0.00178 0.00000 0.00256
Sr4 -0.00382 0.00228 -0.00095

O20 moved by -0.00396 0.01447 0.00000; energy -100541.042772
O1 0.00372 0.00310 -0.00139
O2 0.00138 0.00553 -0.00177
O3 -0.00236 0.00311 0.00297
O4 0.00083 0.00647 0.00287
O5 -0.00025 0.01192 -0.00765
O6 -0.03250 0.04900 0.03214
O7 -0.00071 0.00013 0.00128
O8 -0.00106 0.00334 0.00138
O9 -0.03710 0.02183 -0.00748
O10 -0.01356 -0.00433 0.00990
O11 -0.00021 -0.00113 0.00349
O12 -0.00225 0.04730 0.02751
O13 -0.00124 0.00065 -0.00013
O14 0.00036 0.00106 0.00108
O15 -0.00483 -0.00103 -0.00805
O16 -0.00042 0.00238 -0.00061
O17 -0.00008 -0.00243 0.00046
O18 -0.00158 -0.00045 -0.00134
O19 0.02573 0.04439 0.00887
O20 0.19074 -0.51471 -0.27046
O21 -0.00096 0.00053 0.00062
O22 -0.00016 -0.00085 0.00182
O23 0.01026 -0.00069 0.01692
O24 0.00082 0.00004 0.00319
Si1 0.00410 0.21125 0.12552
Si2 0.00759 -0.02226 -0.00778
Si3 -0.01709 -0.01946 0.01026
Si4 -0.14086 0.15715 0.06047
Si5 0.00344 -0.00493 0.00363
Cu1 -0.00350 -0.00054 -0.00230
Cu2 0.00361 -0.01112 -0.00188
Cu3 -0.00078 0.00120 0.00054
Cu4 -0.00006 -0.00097 -0.00537
Cu5 0.00067 -0.00012 0.00048
Cu6 -0.00013 -0.00065 -0.00135
Cu7 0.00032 0.00057 -0.00085
Cu8 0.00108 -0.00220 -0.00147
Se1 0.00209 -0.00365 -0.00464
Se2 0.00075 0.00094 0.00067
Se3 -0.00026 0.00146 -0.00385
Sr1 0.00941 0.01487 0.00507
Sr2 -0.00020 -0.00175 -0.00368
Sr3 -0.00139 0.00293 0.00395
Sr4 -0.00333 0.00213 0.00696

O20 moved by 0.00396 -0.01447 0.00000; energy -100541.042762
O1 -0.00638 -0.00364 0.00058
O2 -0.00328 -0.00790 -0.00034
O3 0.00188 -0.00192 -0.00341
O4 -0.00064 -0.00594 -0.00257
O5 0.00177 -0.01441 0.00878
O6 0.03076 -0.04554 -0.03045
O7 0.00137 0.00043 -0.00088
O8 0.00000 0.00130 -0.00099
O9 0.03868 -0.02249 0.00754
O10 0.01621 0.00442 -0.00975
O11 -0.00138 0.00095 -0.00186
O12 0.00237 -0.04866 -0.02906
O13 -0.00135 0.00123 -0.00131
O14 0.00027 0.00056 0.00011
O15 0.00526 -0.00052 0.00610
O16 -0.00058 -0.00372 -0.00223
O17 0.00147 0.00118 0.00051
O18 -0.00081 -0.00111 -0.00127
O19 -0.02452 -0.04265 -0.00881
O20 -0.20783 0.51124 0.26461
O21 0.00060 -0.00047 -0.00115
O22 -0.00071 -0.00142 -0.00135
O23 -0.00928 0.00132 -0.01456
O24 -0.00098 0.00021 -0.00138
Si1 -0.00402 -0.20216 -0.11448
Si2 -0.00796 0.02327 0.00513
Si3 0.01820 0.01773 -0.01111
Si4 0.15098 -0.16388 -0.06757
Si5 0.00139 0.00334 0.00260
Cu1 0.00424 0.00110 0.00282
Cu2 -0.00055 0.01133 0.00108
Cu3 -0.00022 -0.00101 0.00026
Cu4 -0.00124 0.00120 0.00610
Cu5 0.00068 -0.00032 0.00144
Cu6 -0.00001 -0.00043 0.00071
Cu7 0.00106 -0.00084 0.00221
Cu8 -0.00132 0.00187 0.00171
Se1 -0.00071 -0.00186 0.00070
Se2 0.00109 0.00021 -0.00058
Se3 0.00007 0.00269 0.00083
Sr1 -0.00759 -0.01272 -0.00421
Sr2 -0.00018 0.00219 0.00583
Sr3 -0.00005 -0.00215 -0.00488
Sr4 0.00326 -0.00202 -0.00546

O20 moved by -0.00001 -0.00446 0.01432; energy -100541.045824
O1 0.00017 0.00032 -0.00430
O2 0.00048 -0.00193 -0.00348
O3 0.00019 0.00121 0.00041
O4 -0.00040 0.00091 0.00113
O5 -0.00049 -0.00123 -0.00379
O6 -0.00638 0.01212 -0.00204
O7 -0.00107 -0.00010 0.00210
O8 -0.00154 0.00354 0.00190
O9 0.01969 -0.01323 -0.00792
O10 -0.02807 0.01358 0.01176
O11 -0.00070 0.00015 0.00477
O12 -0.00025 0.02046 -0.00063
O13 -0.00175 0.00035 0.00055
O14 0.00041 0.00083 0.00173
O15 0.00821 -0.00535 0.00609
O16 -0.00057 -0.00185 0.00045
O17 0.00096 -0.00159 0.00127
O18 -0.00069 -0.00244 0.00119
O19 -0.00774 -0.01469 -0.01451
O20 0.01711 -0.10307 -0.17811
O21 -0.00125 -0.00068 0.00137
O22 0.00005 -0.00062 0.00265
O23 0.01640 0.02987 0.03253
O24 0.00169 0.00062 0.00515
Si1 0.00761 0.05274 0.09781
Si2 0.00172 -0.00166 -0.00392
Si3 -0.00425 -0.00328 0.01008
Si4 -0.02491 0.00522 0.05907
Si5 0.00090 0.00461 0.00168
Cu1 -0.00037 -0.00307 0.00365
Cu2 -0.00045 0.00300 0.00053
Cu3 -0.00078 -0.00118 -0.00134
Cu4 -0.00053 -0.00022 -0.00155
Cu5 0.00076 -0.00030 -0.00036
Cu6 0.00015 -0.00081 -0.00179
Cu7 0.00065 -0.00034 -0.00036
Cu8 0.00065 -0.00362 -0.00191
Se1 0.00218 -0.00288 -0.00645
Se2 0.00158 0.00280 -0.00132
Se3 -0.00051 0.00131 -0.00577
Sr1 0.00251 0.00033 0.01059
Sr2 -0.00046 -0.00290 -0.00434
Sr3 -0.00381 0.00497 -0.00660
Sr4 0.00293 0.00806 -0.00800

O20 moved by 0.00001 0.00446 -0.01432; energy -100541.045834
O1 -0.00280 -0.00093 0.00352
O2 -0.00236 -0.00035 0.00144
O3 -0.00059 0.00000 -0.00093
O4 0.00055 -0.00042 -0.00091
O5 0.00206 -0.00125 0.00487
O6 0.00547 -0.00970 0.00275
O7 0.00172 0.00066 -0.00172
O8 0.00047 0.00110 -0.00153
O9 -0.01878 0.01274 0.00773
O10 0.03139 -0.01390 -0.01184
O11 -0.00089 -0.00034 -0.00316
O12 0.00021 -0.02074 0.00028
O13 -0.00085 0.00152 -0.00199
O14 0.00023 0.00080 -0.00054
O15 -0.00800 0.00397 -0.00817
O16 -0.00043 0.00056 -0.00326
O17 0.00040 0.00034 -0.00031
O18 -0.00169 0.00091 -0.00381
O19 0.00834 0.01567 0.01445
O20 -0.01532 0.10117 0.17691
O21 0.00088 0.00075 -0.00190
O22 -0.00091 -0.00166 -0.00218
O23 -0.01497 -0.02824 -0.02920
O24 -0.00186 -0.00037 -0.00334
Si1 -0.01053 -0.05660 -0.10040
Si2 -0.00212 0.00278 0.00141
Si3 0.00513 0.00146 -0.01090
Si4 0.01893 -0.00063 -0.05767
Si5 0.00395 -0.00632 0.00448
Cu1 0.00110 0.00357 -0.00304
Cu2 0.00352 -0.00280 -0.00137
Cu3 -0.00021 0.00139 0.00216
Cu4 -0.00075 0.00046 0.00217
Cu5 0.00059 -0.00014 0.00229
Cu6 -0.00029 -0.00027 0.00114
Cu7 0.00074 0.00005 0.00174
Cu8 -0.00088 0.00334 0.00216
Se1 -0.00079 -0.00264 0.00255
Se2 0.00029 -0.00161 0.00140
Se3 0.00031 0.00284 0.00275
Sr1 -0.00057 0.00177 -0.00978
Sr2 0.00010 0.00328 0.00649
Sr3 0.00231 -0.00409 0.00566
Sr4 -0.00305 -0.00810 0.00957

O21 moved by 0.01500 0.00001 0.00000; energy -100541.045508
O1 -0.00357 0.00032 -0.00155
O2 0.00047 -0.00041 -0.00067
O3 -0.00058 0.00113 -0.00170
O4 -0.00026 0.00037 -0.00119
O5 0.00047 -0.00020 -0.00143
O6 -0.00001 0.00110 -0.00091
O7 -0.00119 -0.00048 0.00104
O8 -0.00051 0.00398 0.00182
O9 0.00066 -0.00054 -0.00237
O10 -0.00252 -0.00256 -0.00237
O11 0.00256 -0.00144 0.00501
O12 0.00070 0.00030 -0.00117
O13 -0.00133 0.00048 -0.00098
O14 0.00062 0.00121 -0.00008
O15 0.00266 0.00055 -0.00013
O16 0.01399 0.00723 -0.00088
O17 0.00093 -0.00066 -0.00044
O18 0.00546 -0.00632 0.00151
O19 0.00040 0.00148 -0.00238
O20 0.00115 -0.00030 -0.00160
O21 -0.18293 -0.00216 0.15742
O22 -0.00936 0.01676 0.00001
O23 0.00049 0.00103 -0.00188
O24 -0.02640 -0.00238 -0.00568
Si1 -0.00237 -0.00329 0.00270
Si2 -0.00044 -0.00037 0.00116
Si3 0.00021 -0.00323 0.00071
Si4 -0.00474 0.00180 0.00380
Si5 -0.00548 -0.00513 0.00215
Cu1 0.00096 -0.00020 0.00130
Cu2 0.00094 0.00015 0.00017
Cu3 -0.00302 0.00162 -0.00233
Cu4 -0.00305 0.00154 -0.00023
Cu5 0.00087 -0.00084 0.00055
Cu6 -0.00058 -0.00162 -0.00343
Cu7 0.00128 -0.00040 -0.00099
Cu8 0.01871 -0.01761 -0.01570
Se1 0.00113 -0.00396 -0.00556
Se2 0.00037 0.00080 0.00122
Se3 0.18483 0.01251 -0.13327
Sr1 0.00193 0.00209 0.00182
Sr2 0.00284 -0.00196 0.00356
Sr3 -0.00058 0.00307 0.00333
Sr4 0.00427 -0.00352 -0.00035

O21 moved by -0.01500 -0.00001 0.00000; energy -100541.045552
O1 0.00090 -0.00092 0.00068
O2 -0.00237 -0.00190 -0.00138
O3 0.00016 0.00006 0.00119
O4 0.00040 0.00012 0.00141
O5 0.00108 -0.00224 0.00250
O6 -0.00092 0.00132 0.00173
O7 0.00183 0.00105 -0.00064
O8 -0.00054 0.00075 -0.00144
O9 0.00015 0.00006 0.00222
O10 0.00535 0.00257 0.00252
O11 -0.00419 0.00128 -0.00332
O12 -0.00076 -0.00050 0.00070
O13 -0.00127 0.00138 -0.00047
O14 0.00002 0.00042 0.00126
O15 -0.00225 -0.00208 -0.00181
O16 -0.01532 -0.00875 -0.00187
O17 0.00044 -0.00059 0.00140
O18 -0.00775 0.00456 -0.00407
O19 0.00020 -0.00038 0.00228
O20 0.00006 0.00102 0.00103
O21 0.17493 0.00120 -0.14729
O22 0.00819 -0.01870 0.00059
O23 0.00055 -0.00001 0.00452
O24 0.02557 0.00255 0.00736
Si1 -0.00048 -0.00219 -0.00446
Si2 0.00007 0.00143 -0.00368
Si3 0.00079 0.00143 -0.00153
Si4 0.00002 0.00206 -0.00334
Si5 0.01029 0.00350 0.00396
Cu1 -0.00023 0.00071 -0.00073
Cu2 0.00208 0.00003 -0.00100
Cu3 0.00203 -0.00142 0.00307
Cu4 0.00189 -0.00140 0.00079
Cu5 0.00047 0.00043 0.00140
Cu6 0.00043 0.00057 0.00279
Cu7 0.00007 0.00013 0.00241
Cu8 -0.01877 0.01727 0.01610
Se1 0.00028 -0.00164 0.00157
Se2 0.00149 0.00037 -0.00112
Se3 -0.17636 -0.00721 0.11935
Sr1 -0.00005 0.00003 -0.00097
Sr2 -0.00321 0.00232 -0.00139
Sr3 -0.00089 -0.00220 -0.00422
Sr4 -0.00436 0.00347 0.00190

O21 moved by -0.00396 0.01447 0.00000; energy -100541.045460
O1 0.00218 -0.00200 0.00346
O2 -0.00253 -0.00232 -0.00304
O3 -0.00012 0.00032 -0.00053
O4 0.00007 0.00044 -0.00005
O5 0.00138 -0.00216 0.00095
O6 -0.00013 0.00103 0.00031
O7 0.00240 0.00233 0.00067
O8 -0.00034 0.00162 -0.00043
O9 0.00007 0.00020 0.00021
O10 0.00164 -0.00033 -0.00040
O11 -0.00039 0.00359 0.00014
O12 0.00001 -0.00030 0.00038
O13 -0.00106 0.00125 -0.00068
O14 0.00052 0.00164 0.00025
O15 0.00002 0.00341 -0.00068
O16 0.00009 -0.00331 -0.00179
O17 0.00054 -0.00033 0.00063
O18 -0.01694 0.00917 0.00189
O19 0.00021 0.00002 -0.00151
O20 0.00071 0.00111 -0.00046
O21 0.04723 -0.18373 -0.04917
O22 0.02802 0.00228 -0.02782
O23 0.00071 0.00033 0.00150
O24 -0.00147 -0.00647 0.01041
Si1 -0.00189 -0.00318 -0.00055
Si2 -0.00026 0.00120 -0.00121
Si3 -0.00093 0.00360 0.00101
Si4 -0.00234 0.00102 0.00016
Si5 0.00967 -0.00223 0.00665
Cu1 0.00066 0.00043 0.00047
Cu2 0.00212 0.00065 -0.00059
Cu3 0.00190 0.00148 -0.00030
Cu4 -0.00138 0.00050 0.00012
Cu5 0.00163 -0.00265 -0.00134
Cu6 -0.00100 -0.00030 -0.00048
Cu7 0.00037 0.00021 0.00166
Cu8 -0.03861 0.10818 0.04831
Se1 -0.00321 -0.00381 -0.00033
Se2 0.00069 0.00005 0.00024
Se3 -0.03075 0.05875 0.01090
Sr1 0.00108 -0.00026 -0.00010
Sr2 0.00075 0.00137 0.00367
Sr3 -0.00075 -0.00115 -0.00168
Sr4 -0.00055 0.00832 -0.00086

O21 moved by 0.00396 -0.01447 0.00000; energy -100541.045497
O1 -0.00478 0.00139 -0.00423
O2 0.00068 0.00005 0.00101
O3 -0.00030 0.00087 0.00004
O4 0.00008 0.00006 0.00030
O5 0.00019 -0.00029 0.00016
O6 -0.00080 0.00140 0.00054
O7 -0.00176 -0.00177 -0.00030
O8 -0.00071 0.00303 0.00078
O9 0.00074 -0.00069 -0.00034
O10 0.00111 0.00009 0.00068
O11 -0.00121 -0.00382 0.00146
O12 -0.00001 0.00011 -0.00087
O13 -0.00153 0.00062 -0.00077
O14 0.00012 -0.00001 0.00092
O15 0.00041 -0.00484 -0.00122
O16 -0.00108 0.00210 -0.00105
O17 0.00083 -0.00091 0.00035
O18 0.01509 -0.01117 -0.00457
O19 0.00039 0.00109 0.00146
O20 0.00051 -0.00038 -0.00007
O21 -0.04425 0.17660 0.04246
O22 -0.02850 -0.00404 0.02762
O23 0.00033 0.00068 0.00120
O24 0.00128 0.00690 -0.00844
Si1 -0.00096 -0.00231 -0.00130
Si2 -0.00011 -0.00013 -0.00136
Si3 0.00185 -0.00544 -0.00187
Si4 -0.00242 0.00296 0.00030
Si5 -0.00495 0.00046 -0.00051
Cu1 0.00006 0.00009 0.00009
Cu2 0.00092 -0.00047 -0.00023
Cu3 -0.00295 -0.00129 0.00111
Cu4 0.00011 -0.00030 0.00049
Cu5 -0.00029 0.00223 0.00336
Cu6 0.00085 -0.00078 -0.00015
Cu7 0.00099 -0.00049 -0.00024
Cu8 0.03571 -0.10027 -0.04333
Se1 0.00462 -0.00172 -0.00356
Se2 0.00116 0.00112 -0.00014
Se3 0.02943 -0.05476 -0.01266
Sr1 0.00080 0.00238 0.00089
Sr2 -0.00114 -0.00094 -0.00154
Sr3 -0.00071 0.00195 0.00072
Sr4 0.00021 -0.00936 0.00278

O21 moved by -0.00001 -0.00446 0.01432; energy -100541.045251
O1 0.00271 0.00229 0.00661
O2 0.00253 -0.00297 -0.00051
O3 0.00001 -0.00007 0.00234
O4 0.00089 0.00056 0.00282
O5 0.00216 -0.00277 0.00460
O6 -0.00083 0.00135 0.00273
O7 0.00083 0.00086 -0.00093
O8 0.00031 0.00119 -0.00112
O9 -0.00028 0.00049 0.00265
O10 0.00209 0.00259 -0.00153
O11 -0.00342 -0.00144 -0.00386
O12 0.00041 0.00018 -0.00025
O13 -0.00064 0.00141 0.00002
O14 -0.00043 0.00020 0.00204
O15 -0.00095 -0.00204 -0.00241
O16 -0.00520 -0.00214 -0.00581
O17 0.00009 -0.00060 0.00236
O18 0.00236 -0.00373 -0.00959
O19 -0.00015 -0.00095 0.00374
O20 0.00031 0.00100 0.00178
O21 0.13979 0.05012 -0.20850
O22 -0.01561 -0.02897 0.01289
O23 0.00097 -0.00059 0.00656
O24 -0.00945 0.00750 0.03097
Si1 -0.00040 -0.00141 -0.00659
Si2 -0.00025 0.00156 -0.00595
Si3 -0.00572 -0.00020 -0.00497
Si4 -0.00111 0.00220 -0.00347
Si5 0.00103 0.00271 0.00726
Cu1 -0.00041 0.00110 -0.00151
Cu2 0.00346 0.00010 -0.00152
Cu3 0.00105 0.00165 0.00491
Cu4 0.00203 -0.00117 0.00228
Cu5 0.00061 0.00068 0.00330
Cu6 -0.00139 -0.00037 0.00242
Cu7 0.00097 0.00018 0.00075
Cu8 -0.00850 0.00029 0.02024
Se1 0.00132 -0.00190 0.00140
Se2 0.00151 0.00034 -0.00226
Se3 -0.10649 -0.02806 0.14222
Sr1 0.00049 -0.00061 -0.00190
Sr2 -0.00460 0.00445 -0.00508
Sr3 -0.00130 -0.00391 -0.00651
Sr4 -0.00079 -0.00112 0.00737

O21 moved by 0.00001 0.00446 -0.01432; energy -100541.045202
O1 -0.00530 -0.00281 -0.00735
O2 -0.00435 0.00063 -0.00157
O3 -0.00042 0.00126 -0.00284
O4 -0.00075 -0.00007 -0.00258
O5 -0.00060 0.00033 -0.00351
O6 -0.00011 0.00107 -0.00190
O7 -0.00019 -0.00031 0.00134
O8 -0.00137 0.00348 0.00151
O9 0.00109 -0.00096 -0.00282
O10 0.00071 -0.00265 0.00157
O11 0.00183 0.00121 0.00552
O12 -0.00045 -0.00037 -0.00024
O13 -0.00196 0.00046 -0.00145
O14 0.00108 0.00143 -0.00086
O15 0.00132 0.00054 0.00042
O16 0.00422 0.00085 0.00293
O17 0.00130 -0.00066 -0.00140
O18 -0.00480 0.00223 0.00697
O19 0.00074 0.00204 -0.00380
O20 0.00091 -0.00027 -0.00234
O21 -0.15237 -0.05027 0.21965
O22 0.01539 0.02767 -0.01281
O23 0.00005 0.00161 -0.00391
O24 0.00993 -0.00753 -0.03054
Si1 -0.00244 -0.00405 0.00480
Si2 -0.00012 -0.00049 0.00340
Si3 0.00662 -0.00160 0.00412
Si4 -0.00365 0.00166 0.00393
Si5 0.00378 -0.00431 -0.00101
Cu1 0.00114 -0.00058 0.00207
Cu2 -0.00042 0.00007 0.00066
Cu3 -0.00202 -0.00154 -0.00424
Cu4 -0.00335 0.00139 -0.00162
Cu5 0.00073 -0.00111 -0.00138
Cu6 0.00124 -0.00071 -0.00308
Cu7 0.00038 -0.00046 0.00065
Cu8 0.00852 -0.00147 -0.02023
Se1 0.00007 -0.00364 -0.00538
Se2 0.00033 0.00084 0.00235
Se3 0.11718 0.03291 -0.15486
Sr1 0.00140 0.00271 0.00274
Sr2 0.00428 -0.00409 0.00723
Sr3 -0.00015 0.00480 0.00561
Sr4 0.00060 0.00074 -0.00574

O22 moved by 0.01500 0.00001 0.00000; energy -100541.046314
O1 -0.00186 -0.00031 -0.00019
O2 -0.00107 -0.00026 0.00032
O3 -0.00054 0.00074 -0.00065
O4 0.00278 -0.00098 0.00084
O5 0.00107 -0.00131 0.00116
O6 -0.00004 0.00127 0.00059
O7 0.00638 -0.00020 -0.00069
O8 0.00440 0.00234 -0.00071
O9 0.00043 -0.00031 0.00002
O10 0.00191 -0.00039 0.00041
O11 0.00634 0.00197 -0.00026
O12 0.00048 0.00019 0.00054
O13 -0.00150 0.00094 -0.00145
O14 -0.00094 -0.00080 0.00154
O15 -0.00409 -0.00287 -0.00168
O16 0.00074 -0.00099 -0.00046
O17 0.00028 -0.00081 0.00056
O18 0.00022 -0.00691 0.00283
O19 0.00024 0.00047 0.00027
O20 0.00080 0.00070 0.00033
O21 -0.00890 0.02690 -0.00807
O22 -0.07373 -0.00871 -0.05944
O23 0.00065 0.00225 0.00341
O24 -0.01173 0.02503 -0.00118
Si1 -0.00219 -0.00255 -0.00232
Si2 -0.00129 -0.00004 -0.00155
Si3 0.00079 -0.00143 -0.00148
Si4 -0.00336 0.00190 -0.00016
Si5 -0.00136 -0.00010 -0.00017
Cu1 0.00068 0.00055 0.00022
Cu2 0.00162 0.00011 -0.00027
Cu3 0.01646 0.02471 0.03710
Cu4 -0.00069 0.00047 -0.00048
Cu5 0.00048 0.00014 0.00247
Cu6 -0.00079 -0.00032 -0.00016
Cu7 0.00114 -0.00048 0.00046
Cu8 -0.00148 -0.00050 0.00196
Se1 -0.00316 -0.00371 0.00088
Se2 0.00255 0.00116 -0.00050
Se3 0.06037 -0.05922 0.01334
Sr1 0.00110 0.00123 0.00032
Sr2 0.00723 0.00195 0.01298
Sr3 -0.00088 0.00009 -0.00021
Sr4 0.00048 -0.00194 -0.00048

O22 moved by -0.01500 -0.00001 0.00000; energy -100541.046320
O1 -0.00076 -0.00028 -0.00063
O2 -0.00081 -0.00205 -0.00240
O3 0.00011 0.00046 0.00014
O4 -0.00265 0.00149 -0.00063
O5 0.00049 -0.00113 -0.00009
O6 -0.00089 0.00115 0.00024
O7 -0.00569 0.00083 0.00108
O8 -0.00541 0.00230 0.00105
O9 0.00038 -0.00016 -0.00017
O10 0.00095 0.00020 -0.00039
O11 -0.00785 -0.00202 0.00201
O12 -0.00051 -0.00039 -0.00100
O13 -0.00110 0.00094 0.00000
O14 0.00160 0.00247 -0.00042
O15 0.00447 0.00153 -0.00015
O16 -0.00175 -0.00031 -0.00236
O17 0.00109 -0.00043 0.00040
O18 -0.00262 0.00540 -0.00543
O19 0.00035 0.00064 -0.00037
O20 0.00042 0.00002 -0.00089
O21 0.00866 -0.02691 0.00767
O22 0.07423 0.00516 0.06115
O23 0.00039 -0.00126 -0.00077
O24 0.01164 -0.02485 0.00288
Si1 -0.00066 -0.00293 0.00056
Si2 0.00094 0.00112 -0.00096
Si3 0.00015 -0.00036 0.00066
Si4 -0.00139 0.00196 0.00062
Si5 0.00624 -0.00156 0.00640
Cu1 0.00005 -0.00004 0.00036
Cu2 0.00141 0.00007 -0.00055
Cu3 -0.01807 -0.02459 -0.03653
Cu4 -0.00058 -0.00022 0.00111
Cu5 0.00087 -0.00067 -0.00053
Cu6 0.00064 -0.00075 -0.00050
Cu7 0.00026 0.00021 0.00094
Cu8 0.00127 0.00026 -0.00184
Se1 0.00460 -0.00187 -0.00481
Se2 -0.00071 0.00000 0.00061
Se3 -0.06145 0.06457 -0.01668
Sr1 0.00079 0.00088 0.00051
Sr2 -0.00792 -0.00153 -0.01155
Sr3 -0.00058 0.00071 -0.00074
Sr4 -0.00057 0.00190 0.00201

O22 moved by -0.00396 0.01447 0.00000; energy -100541.044435
O1 -0.00156 -0.00119 -0.00092
O2 -0.00145 -0.00141 -0.00252
O3 0.00016 0.00021 -0.00100
O4 -0.00016 0.00125 -0.00052
O5 0.00063 -0.00129 0.00001
O6 -0.00018 0.00113 0.00050
O7 0.00113 0.00354 -0.00026
O8 -0.00059 -0.00094 -0.00069
O9 0.00038 -0.00032 0.00106
O10 -0.00096 0.00134 0.00186
O11 0.00664 -0.00063 0.00095
O12 -0.00104 -0.00083 0.00019
O13 0.00015 0.00221 -0.00037
O14 0.00220 0.00559 -0.00550
O15 0.00222 0.00028 0.00192
O16 -0.00028 0.00154 -0.00192
O17 0.00000 0.00146 0.00038
O18 -0.00620 0.01485 -0.00365
O19 0.00037 0.00064 -0.00043
O20 0.00039 0.00051 0.00015
O21 0.01891 0.00081 -0.02401
O22 0.01117 -0.32824 -0.00400
O23 0.00109 -0.00146 0.00128
O24 0.01364 0.02117 0.02469
Si1 -0.00171 -0.00325 -0.00108
Si2 -0.00033 0.00081 -0.00076
Si3 0.00129 0.00076 0.00086
Si4 -0.00153 0.00220 -0.00126
Si5 0.00793 -0.00512 0.00833
Cu1 0.00061 0.00031 0.00045
Cu2 0.00135 0.00020 -0.00050
Cu3 0.00740 0.04262 0.04506
Cu4 -0.00167 0.00220 0.00042
Cu5 0.00180 -0.00454 -0.00280
Cu6 -0.00199 -0.00139 -0.00100
Cu7 0.00069 0.00088 0.00176
Cu8 0.00241 0.00624 -0.00032
Se1 -0.00261 -0.00022 -0.00080
Se2 -0.00205 -0.00249 0.00232
Se3 -0.05760 0.24402 -0.03874
Sr1 0.00109 0.00107 -0.00027
Sr2 0.00052 0.00644 0.00382
Sr3 -0.00023 -0.00490 -0.00502
Sr4 -0.00201 -0.00610 0.00232

O22 moved by 0.00396 -0.01447 0.00000; energy -100541.044328
O1 -0.00106 0.00063 0.00010
O2 -0.00042 -0.00089 0.00048
O3 -0.00059 0.00100 0.00052
O4 0.00034 -0.00081 0.00079
O5 0.00094 -0.00115 0.00108
O6 -0.00075 0.00130 0.00034
O7 -0.00061 -0.00302 0.00065
O8 -0.00050 0.00558 0.00108
O9 0.00043 -0.00016 -0.00124
O10 0.00383 -0.00155 -0.00186
O11 -0.00837 0.00038 0.00074
O12 0.00103 0.00065 -0.00067
O13 -0.00278 -0.00036 -0.00108
O14 -0.00156 -0.00390 0.00653
O15 -0.00166 -0.00165 -0.00355
O16 -0.00072 -0.00291 -0.00087
O17 0.00139 -0.00270 0.00056
O18 0.00391 -0.01674 0.00120
O19 0.00022 0.00046 0.00034
O20 0.00084 0.00021 -0.00072
O21 -0.01991 -0.00066 0.02412
O22 -0.01479 0.35367 -0.00217
O23 -0.00006 0.00252 0.00137
O24 -0.01447 -0.02216 -0.02380
Si1 -0.00114 -0.00223 -0.00070
Si2 -0.00003 0.00025 -0.00180
Si3 -0.00036 -0.00260 -0.00171
Si4 -0.00323 0.00167 0.00176
Si5 -0.00316 0.00355 -0.00220
Cu1 0.00012 0.00021 0.00012
Cu2 0.00168 -0.00002 -0.00032
Cu3 -0.00765 -0.04160 -0.04256
Cu4 0.00041 -0.00203 0.00022
Cu5 -0.00043 0.00391 0.00479
Cu6 0.00189 0.00034 0.00036
Cu7 0.00071 -0.00120 -0.00041
Cu8 -0.00258 -0.00673 0.00048
Se1 0.00411 -0.00515 -0.00325
Se2 0.00387 0.00367 -0.00221
Se3 0.06039 -0.26687 0.04048
Sr1 0.00079 0.00105 0.00111
Sr2 -0.00077 -0.00609 -0.00148
Sr3 -0.00124 0.00584 0.00421
Sr4 0.00197 0.00625 -0.00083

O22 moved by -0.00001 -0.00446 0.01432; energy -100541.045387
O1 -0.00066 -0.00068 0.00217
O2 -0.00064 -0.00077 0.00089
O3 -0.00133 0.00058 0.00249
O4 0.00329 -0.00220 0.00360
O5 0.00167 -0.00270 0.00435
O6 -0.00085 0.00204 0.00243
O7 0.00080 -0.00032 -0.00249
O8 0.00086 0.00178 -0.00221
O9 0.00028 -0.00036 0.00260
O10 -0.00036 0.00050 0.00343
O11 0.00252 0.00145 -0.00550
O12 -0.00137 -0.00053 0.00108
O13 -0.00181 0.00060 -0.00070
O14 -0.00147 -0.00414 0.00461
O15 0.00093 0.00083 -0.00591
O16 -0.00111 -0.00133 -0.00291
O17 0.00069 -0.00194 0.00139
O18 0.00168 -0.00688 -0.00093
O19 0.00028 0.00006 0.00204
O20 -0.00010 0.00164 0.00236
O21 -0.00590 -0.03048 0.01225
O22 -0.05608 0.08873 -0.18063
O23 0.00034 0.00289 0.00601
O24 -0.00810 0.02769 -0.01207
Si1 -0.00155 -0.00305 -0.00594
Si2 -0.00038 0.00062 -0.00564
Si3 -0.00075 -0.00005 -0.00465
Si4 0.00030 0.00188 -0.00517
Si5 0.00044 -0.00088 0.00170
Cu1 -0.00025 0.00096 -0.00108
Cu2 0.00222 0.00048 -0.00124
Cu3 0.02212 0.05016 0.08906
Cu4 0.00176 -0.00087 0.00195
Cu5 0.00071 0.00284 0.00338
Cu6 0.00049 -0.00021 0.00166
Cu7 0.00137 -0.00069 0.00068
Cu8 -0.00340 -0.00065 0.00141
Se1 0.00176 -0.00313 0.00659
Se2 0.00331 0.00276 -0.00323
Se3 0.02917 -0.13358 0.06892
Sr1 0.00033 -0.00008 -0.00284
Sr2 0.00854 0.00125 0.01705
Sr3 -0.00083 0.00156 -0.00133
Sr4 0.00112 0.00421 0.00035

O22 moved by 0.00001 0.00446 -0.01432; energy -100541.045378
O1 -0.00197 0.00009 -0.00300
O2 -0.00125 -0.00153 -0.00299
O3 0.00093 0.00062 -0.00305
O4 -0.00319 0.00276 -0.00341
O5 -0.00011 0.00027 -0.00330
O6 -0.00007 0.00037 -0.00162
O7 -0.00012 0.00091 0.00292
O8 -0.00193 0.00288 0.00264
O9 0.00053 -0.00011 -0.00276
O10 0.00323 -0.00072 -0.00344
O11 -0.00417 -0.00166 0.00718
O12 0.00135 0.00034 -0.00157
O13 -0.00078 0.00128 -0.00073
O14 0.00212 0.00589 -0.00354
O15 -0.00053 -0.00204 0.00399
O16 0.00008 0.00003 0.00008
O17 0.00068 0.00071 -0.00043
O18 -0.00407 0.00537 -0.00169
O19 0.00031 0.00105 -0.00215
O20 0.00133 -0.00093 -0.00294
O21 0.00516 0.02944 -0.01244
O22 0.05498 -0.08898 0.18018
O23 0.00070 -0.00192 -0.00340
O24 0.00766 -0.02736 0.01396
Si1 -0.00130 -0.00242 0.00420
Si2 0.00001 0.00045 0.00315
Si3 0.00168 -0.00175 0.00386
Si4 -0.00508 0.00198 0.00568
Si5 0.00449 -0.00077 0.00457
Cu1 0.00099 -0.00045 0.00168
Cu2 0.00081 -0.00030 0.00042
Cu3 -0.02175 -0.04702 -0.08577
Cu4 -0.00302 0.00109 -0.00131
Cu5 0.00069 -0.00343 -0.00146
Cu6 -0.00062 -0.00086 -0.00232
Cu7 -0.00003 0.00044 0.00072
Cu8 0.00318 0.00032 -0.00117
Se1 -0.00042 -0.00237 -0.01067
Se2 -0.00149 -0.00163 0.00336
Se3 -0.02875 0.13361 -0.07255
Sr1 0.00157 0.00220 0.00369
Sr2 -0.00994 -0.00098 -0.01612
Sr3 -0.00063 -0.00074 0.00037
Sr4 -0.00123 -0.00415 0.00118

O23 moved by 0.01500 0.00001 0.00000; energy -100541.045787
O1 -0.00002 0.00171 -0.00110
O2 0.00057 -0.00173 -0.00142
O3 0.01451 0.00416 0.00057
O4 0.00243 -0.00755 -0.00312
O5 0.00621 -0.00255 0.00056
O6 0.03130 -0.02217 0.02090
O7 -0.00078 -0.00033 0.00088
O8 -0.00032 0.00083 -0.00057
O9 -0.00086 -0.00200 -0.00380
O10 -0.00044 0.00078 0.00061
O11 -0.00090 -0.00037 0.00075
O12 -0.00054 0.00209 0.00010
O13 0.00070 0.00375 -0.00135
O14 0.00138 0.00137 0.00067
O15 0.00075 -0.00085 0.00028
O16 -0.00051 -0.00088 -0.00143
O17 0.00453 -0.00053 0.00044
O18 -0.00084 -0.00097 -0.00110
O19 -0.01401 0.00304 -0.01090
O20 -0.00932 0.00776 0.01849
O21 -0.00022 0.00022 0.00028
O22 -0.00031 -0.00051 0.00024
O23 -0.14530 0.05291 -0.18551
O24 0.00131 0.00038 0.00510
Si1 0.11776 -0.03667 0.13750
Si2 -0.01745 0.01604 0.01140
Si3 -0.00307 -0.00245 0.00051
Si4 0.00781 -0.00541 0.00122
Si5 0.00184 0.00004 0.00246
Cu1 0.00032 -0.00236 0.00438
Cu2 0.00164 -0.00096 -0.00037
Cu3 -0.00067 -0.00017 0.00013
Cu4 -0.00055 0.00007 0.00029
Cu5 0.00049 -0.00027 0.00069
Cu6 0.00001 -0.00046 0.00016
Cu7 -0.00197 0.00094 0.00035
Cu8 -0.00001 -0.00060 0.00011
Se1 0.00119 -0.00114 -0.00164
Se2 -0.00222 -0.00322 -0.00109
Se3 -0.00180 0.00101 -0.00294
Sr1 -0.00564 -0.00181 -0.00036
Sr2 0.00527 0.00121 0.00508
Sr3 0.00718 -0.00369 0.00180
Sr4 0.00059 0.00133 0.00070

O23 moved by -0.01500 -0.00001 0.00000; energy -100541.045775
O1 -0.00261 -0.00231 0.00029
O2 -0.00246 -0.00058 -0.00066
O3 -0.01479 -0.00287 -0.00102
O4 -0.00222 0.00809 0.00337
O5 -0.00466 0.00016 0.00051
O6 -0.03289 0.02508 -0.02071
O7 0.00145 0.00089 -0.00049
O8 -0.00074 0.00383 0.00097
O9 0.00164 0.00149 0.00363
O10 0.00327 -0.00096 -0.00058
O11 -0.00070 0.00020 0.00088
O12 0.00050 -0.00226 -0.00055
O13 -0.00328 -0.00189 -0.00007
O14 -0.00076 0.00024 0.00053
O15 -0.00034 -0.00061 -0.00222
O16 -0.00050 -0.00044 -0.00139
O17 -0.00313 -0.00079 0.00054
O18 -0.00155 -0.00058 -0.00150
O19 0.01455 -0.00205 0.01097
O20 0.01073 -0.00700 -0.01895
O21 -0.00016 -0.00016 -0.00080
O22 -0.00057 -0.00177 0.00022
O23 0.14573 -0.05331 0.19366
O24 -0.00149 -0.00012 -0.00326
Si1 -0.11979 0.03253 -0.14427
Si2 0.01709 -0.01511 -0.01400
Si3 0.00400 0.00063 -0.00132
Si4 -0.01244 0.00916 -0.00082
Si5 0.00300 -0.00169 0.00372
Cu1 0.00050 0.00293 -0.00384
Cu2 0.00141 0.00119 -0.00044
Cu3 -0.00032 0.00036 0.00067
Cu4 -0.00073 0.00017 0.00036
Cu5 0.00086 -0.00017 0.00123
Cu6 -0.00015 -0.00062 -0.00081
Cu7 0.00337 -0.00122 0.00098
Cu8 -0.00023 0.00031 0.00013
Se1 0.00019 -0.00439 -0.00229
Se2 0.00407 0.00445 0.00114
Se3 0.00161 0.00313 -0.00010
Sr1 0.00752 0.00394 0.00124
Sr2 -0.00566 -0.00098 -0.00311
Sr3 -0.00864 0.00436 -0.00264
Sr4 -0.00066 -0.00131 0.00079

O23 moved by -0.00396 0.01447 0.00000; energy -100541.045680
O1 -0.00112 0.00156 -0.00093
O2 -0.00007 -0.00046 -0.00371
O3 0.00134 0.00117 0.00279
O4 -0.00385 0.01406 0.00355
O5 0.00120 0.00425 -0.00094
O6 -0.02001 0.00270 -0.01314
O7 0.00064 0.00371 -0.00095
O8 -0.00217 0.00285 0.00154
O9 -0.00379 0.00825 0.00699
O10 -0.00025 -0.00107 0.00197
O11 -0.00054 0.00007 0.00075
O12 0.00148 0.00293 0.00061
O13 0.00324 0.00426 -0.00280
O14 -0.00027 0.00436 -0.00022
O15 0.00066 -0.00180 -0.00131
O16 -0.00026 -0.00063 -0.00229
O17 -0.00187 -0.00013 0.00075
O18 -0.00105 -0.00109 -0.00224
O19 0.00156 0.00278 -0.02275
O20 0.00861 -0.00101 0.02440
O21 0.00032 -0.00006 -0.00152
O22 0.00124 -0.00283 0.00221
O23 0.08999 -0.13997 0.13845
O24 -0.00209 -0.00330 -0.00500
Si1 -0.07915 0.08668 -0.13499
Si2 0.00515 -0.00968 -0.00552
Si3 -0.00152 -0.00608 0.00246
Si4 0.00142 -0.00386 -0.00919
Si5 0.00187 0.00038 0.00589
Cu1 0.00312 0.00126 -0.00082
Cu2 0.00295 -0.00441 -0.00117
Cu3 -0.00049 -0.00010 0.00040
Cu4 -0.00062 -0.00001 0.00003
Cu5 0.00063 -0.00052 0.00145
Cu6 -0.00052 0.00023 0.00090
Cu7 0.00061 0.00215 0.00033
Cu8 0.00004 -0.00043 0.00010
Se1 0.00061 -0.00522 -0.00301
Se2 -0.00186 -0.00496 -0.00250
Se3 0.00077 0.00478 0.00076
Sr1 0.00200 0.00557 -0.00020
Sr2 -0.00223 0.02181 0.01848
Sr3 -0.00600 0.01005 -0.00262
Sr4 0.00033 0.00174 0.00297

O23 moved by 0.00396 -0.01447 0.00000; energy -100541.045654
O1 -0.00150 -0.00216 0.00015
O2 -0.00181 -0.00185 0.00167
O3 -0.00181 -0.00001 -0.00334
O4 0.00384 -0.01354 -0.00334
O5 0.00033 -0.00674 0.00200
O6 0.01892 -0.00052 0.01376
O7 -0.00003 -0.00319 0.00140
O8 0.00109 0.00177 -0.00117
O9 0.00462 -0.00882 -0.00728
O10 0.00305 0.00090 -0.00192
O11 -0.00106 -0.00025 0.00090
O12 -0.00154 -0.00308 -0.00104
O13 -0.00589 -0.00239 0.00138
O14 0.00098 -0.00275 0.00140
O15 -0.00024 0.00034 -0.00061
O16 -0.00075 -0.00069 -0.00051
O17 0.00329 -0.00109 0.00019
O18 -0.00134 -0.00046 -0.00034
O19 -0.00083 -0.00182 0.02240
O20 -0.00745 0.00196 -0.02473
O21 -0.00070 0.00012 0.00102
O22 -0.00208 0.00055 -0.00170
O23 -0.08942 0.14411 -0.13521
O24 0.00195 0.00358 0.00687
Si1 0.07600 -0.09388 0.13085
Si2 -0.00540 0.01088 0.00313
Si3 0.00246 0.00429 -0.00333
Si4 -0.00594 0.00754 0.00962
Si5 0.00296 -0.00205 0.00024
Cu1 -0.00240 -0.00074 0.00136
Cu2 0.00006 0.00465 0.00034
Cu3 -0.00050 0.00028 0.00039
Cu4 -0.00066 0.00025 0.00060
Cu5 0.00071 0.00007 0.00045
Cu6 0.00039 -0.00132 -0.00156
Cu7 0.00078 -0.00244 0.00106
Cu8 -0.00027 0.00014 0.00013
Se1 0.00083 -0.00025 -0.00095
Se2 0.00370 0.00614 0.00266
Se3 -0.00098 -0.00063 -0.00383
Sr1 -0.00018 -0.00349 0.00102
Sr2 0.00197 -0.02073 -0.01518
Sr3 0.00525 -0.01100 0.00253
Sr4 -0.00039 -0.00171 -0.00150

O23 moved by -0.00001 -0.00446 0.01432; energy -100541.043018
O1 -0.00190 -0.00124 0.00185
O2 -0.00195 -0.00027 0.00336
O3 -0.00076 0.00037 -0.00786
O4 -0.00358 -0.00471 -0.00895
O5 -0.00045 -0.00406 -0.00255
O6 0.01998 -0.00862 -0.00058
O7 -0.00303 0.00013 0.00289
O8 -0.00370 0.00431 0.00195
O9 -0.00214 0.00095 -0.00443
O10 -0.00217 0.00242 0.00449
O11 -0.00078 0.00031 0.00515
O12 -0.00094 0.00357 0.00379
O13 -0.00701 -0.00437 -0.00043
O14 0.00298 0.00180 -0.00125
O15 0.00145 -0.00079 0.00346
O16 -0.00099 -0.00139 0.00224
O17 0.00163 -0.00021 -0.00299
O18 -0.00079 -0.00126 0.00283
O19 -0.00056 -0.02249 0.03162
O20 0.00726 0.01795 0.02689
O21 -0.00340 -0.00064 0.00512
O22 0.00104 -0.00016 0.00449
O23 -0.18735 0.12154 -0.49576
O24 0.00712 0.00074 0.01612
Si1 0.15571 -0.10292 0.39416
Si2 0.00011 0.01086 0.01512
Si3 0.00116 -0.00139 -0.00275
Si4 0.01120 -0.01075 -0.00648
Si5 0.00222 -0.00078 -0.00485
Cu1 -0.00266 -0.00426 0.00530
Cu2 0.00210 0.00663 0.00046
Cu3 -0.00071 -0.00108 -0.00176
Cu4 -0.00046 0.00025 -0.00249
Cu5 0.00036 -0.00072 -0.00095
Cu6 0.00064 -0.00087 -0.00306
Cu7 0.00209 -0.00178 0.00234
Cu8 0.00040 -0.00116 -0.00218
Se1 0.00407 -0.00342 -0.00527
Se2 0.00335 0.00445 0.00843
Se3 -0.00139 -0.00011 -0.01163
Sr1 -0.00204 -0.00178 0.00053
Sr2 0.00131 0.00814 0.02123
Sr3 0.00219 -0.00356 0.01119
Sr4 0.00046 0.00035 -0.00881

O23 moved by 0.00001 0.00446 -0.01432; energy -100541.042805
O1 -0.00071 0.00064 -0.00263
O2 0.00007 -0.00203 -0.00538
O3 0.00023 0.00079 0.00731
O4 0.00373 0.00509 0.00914
O5 0.00200 0.00156 0.00367
O6 -0.02102 0.01099 0.00155
O7 0.00366 0.00044 -0.00249
O8 0.00262 0.00033 -0.00158
O9 0.00294 -0.00135 0.00436
O10 0.00503 -0.00264 -0.00445
O11 -0.00081 -0.00050 -0.00354
O12 0.00090 -0.00380 -0.00424
O13 0.00436 0.00619 -0.00102
O14 -0.00231 -0.00016 0.00241
O15 -0.00106 -0.00067 -0.00539
O16 -0.00002 0.00007 -0.00505
O17 -0.00027 -0.00100 0.00393
O18 -0.00159 -0.00029 -0.00543
O19 0.00128 0.02449 -0.03279
O20 -0.00632 -0.01753 -0.02777
O21 0.00302 0.00071 -0.00561
O22 -0.00191 -0.00210 -0.00403
O23 0.20687 -0.12943 0.53315
O24 -0.00719 -0.00050 -0.01410
Si1 -0.17709 0.10597 -0.43024
Si2 -0.00046 -0.00973 -0.01768
Si3 -0.00023 -0.00036 0.00182
Si4 -0.01601 0.01466 0.00684
Si5 0.00262 -0.00089 0.01101
Cu1 0.00338 0.00488 -0.00487
Cu2 0.00094 -0.00655 -0.00133
Cu3 -0.00028 0.00127 0.00256
Cu4 -0.00082 -0.00002 0.00314
Cu5 0.00098 0.00027 0.00287
Cu6 -0.00077 -0.00020 0.00241
Cu7 -0.00068 0.00149 -0.00093
Cu8 -0.00064 0.00086 0.00242
Se1 -0.00267 -0.00209 0.00137
Se2 -0.00151 -0.00331 -0.00829
Se3 0.00119 0.00422 0.00859
Sr1 0.00395 0.00385 0.00023
Sr2 -0.00158 -0.00703 -0.01848
Sr3 -0.00331 0.00363 -0.01184
Sr4 -0.00053 -0.00030 0.01036

O24 moved by 0.01500 0.00001 0.00000; energy -100541.045841
O1 -0.00141 -0.00067 0.00096
O2 -0.00089 -0.00048 0.00039
O3 -0.00061 0.00070 -0.00026
O4 0.00265 0.00155 0.00166
O5 0.00144 -0.00174 0.00234
O6 0.00062 0.00141 0.00144
O7 0.00235 0.00424 -0.00166
O8 0.00443 0.00124 -0.00077
O9 0.00012 -0.00022 0.00274
O10 0.00067 0.00021 0.00212
O11 -0.00017 0.00117 -0.00216
O12 -0.00042 -0.00001 0.00080
O13 0.00435 0.00371 0.00320
O14 -0.00010 -0.00043 -0.00034
O15 0.00093 -0.00053 0.00024
O16 0.00132 -0.00272 -0.00304
O17 0.00170 -0.00342 -0.00055
O18 -0.00127 -0.00332 -0.00090
O19 0.00021 -0.00020 0.00172
O20 0.00069 0.00132 0.00188
O21 -0.02638 -0.00857 -0.01310
O22 -0.01222 0.01022 -0.00459
O23 0.00193 -0.00120 0.00828
O24 -0.13777 -0.06265 -0.15799
Si1 -0.00312 -0.00233 -0.00534
Si2 -0.00178 -0.00039 -0.00257
Si3 0.00018 -0.00090 -0.00318
Si4 -0.00176 0.00173 -0.00344
Si5 0.00053 -0.00170 0.00054
Cu1 0.00085 0.00112 -0.00028
Cu2 0.00211 0.00030 -0.00078
Cu3 -0.00262 0.00123 -0.00029
Cu4 0.00101 0.00070 0.00102
Cu5 0.00190 -0.00216 0.00262
Cu6 -0.00674 -0.00222 0.00288
Cu7 0.00126 0.00083 0.00013
Cu8 -0.00006 0.00022 -0.00127
Se1 -0.00414 -0.00439 0.00252
Se2 -0.00162 0.00117 -0.00281
Se3 0.16778 0.06634 0.17079
Sr1 0.00095 0.00079 -0.00163
Sr2 0.00125 0.00417 0.00174
Sr3 0.00150 -0.00434 -0.00489
Sr4 0.00037 0.00021 0.00185

O24 moved by -0.01500 -0.00001 0.00000; energy -100541.045853
O1 -0.00122 0.00008 -0.00177
O2 -0.00099 -0.00183 -0.00244
O3 0.00018 0.00050 -0.00024
O4 -0.00250 -0.00105 -0.00142
O5 0.00013 -0.00071 -0.00124
O6 -0.00154 0.00101 -0.00061
O7 -0.00166 -0.00364 0.00205
O8 -0.00553 0.00349 0.00116
O9 0.00069 -0.00026 -0.00289
O10 0.00219 -0.00043 -0.00211
O11 -0.00144 -0.00134 0.00380
O12 0.00039 -0.00018 -0.00126
O13 -0.00702 -0.00190 -0.00472
O14 0.00072 0.00207 0.00152
O15 -0.00053 -0.00094 -0.00218
O16 -0.00233 0.00138 0.00027
O17 -0.00035 0.00218 0.00150
O18 -0.00114 0.00174 -0.00172
O19 0.00039 0.00131 -0.00182
O20 0.00053 -0.00059 -0.00243
O21 0.02558 0.00851 0.01257
O22 0.01115 -0.01252 0.00482
O23 -0.00087 0.00222 -0.00565
O24 0.13568 0.05970 0.15226
Si1 0.00027 -0.00315 0.00355
Si2 0.00141 0.00145 0.00003
Si3 0.00075 -0.00091 0.00232
Si4 -0.00300 0.00212 0.00389
Si5 0.00430 0.00011 0.00562
Cu1 -0.00012 -0.00060 0.00084
Cu2 0.00093 -0.00011 -0.00004
Cu3 0.00161 -0.00106 0.00108
Cu4 -0.00238 -0.00050 -0.00042
Cu5 -0.00050 0.00168 -0.00068
Cu6 0.00680 0.00122 -0.00356
Cu7 0.00016 -0.00110 0.00125
Cu8 -0.00020 -0.00052 0.00148
Se1 0.00551 -0.00116 -0.00646
Se2 0.00349 -0.00002 0.00289
Se3 -0.16533 -0.05896 -0.16576
Sr1 0.00094 0.00132 0.00246
Sr2 -0.00168 -0.00369 0.00034
Sr3 -0.00300 0.00522 0.00401
Sr4 -0.00046 -0.00018 -0.00032

O24 moved by -0.00396 0.01447 0.00000; energy -100541.046072
O1 -0.00120 -0.00021 0.00007
O2 -0.00077 -0.00148 -0.00170
O3 0.00061 0.00069 -0.00066
O4 -0.00303 0.00409 -0.00189
O5 0.00063 -0.00077 0.00029
O6 -0.00058 0.00112 0.00037
O7 0.00380 0.00903 0.00019
O8 -0.00339 0.00465 0.00106
O9 0.00020 -0.00015 0.00248
O10 0.00092 0.00018 0.00091
O11 0.00138 0.00061 -0.00024
O12 -0.00005 -0.00025 0.00003
O13 0.00024 0.00141 -0.00033
O14 0.00014 0.00477 0.00146
O15 -0.00012 -0.00025 -0.00117
O16 -0.00116 -0.00073 -0.00260
O17 -0.00050 -0.00037 0.00193
O18 -0.00274 -0.00159 -0.00307
O19 0.00021 0.00062 -0.00012
O20 0.00048 -0.00001 -0.00040
O21 0.00442 -0.00510 0.00834
O22 0.02704 0.02463 0.03856
O23 0.00039 -0.00241 -0.00095
O24 -0.02264 -0.11712 -0.07381
Si1 -0.00088 -0.00268 -0.00012
Si2 -0.00016 0.00057 -0.00082
Si3 0.00013 -0.00053 -0.00042
Si4 -0.00264 0.00250 -0.00125
Si5 0.00362 -0.00185 0.00498
Cu1 0.00027 -0.00003 0.00056
Cu2 0.00178 -0.00015 -0.00063
Cu3 -0.00150 -0.00025 -0.00353
Cu4 -0.00060 0.00064 0.00002
Cu5 0.00203 -0.00178 0.00162
Cu6 -0.00069 0.00065 0.00003
Cu7 0.00069 0.00103 0.00048
Cu8 0.00067 -0.00055 -0.00109
Se1 -0.00425 -0.00785 -0.00087
Se2 0.00114 -0.00055 -0.00007
Se3 -0.00187 0.06136 0.02288
Sr1 0.00101 0.00123 -0.00042
Sr2 -0.00170 0.01611 -0.00251
Sr3 -0.00090 0.01075 0.00950
Sr4 -0.00039 0.00001 0.00289

O24 moved by 0.00396 -0.01447 0.00000; energy -100541.046073
O1 -0.00144 -0.00038 -0.00092
O2 -0.00110 -0.00082 -0.00038
O3 -0.00103 0.00050 0.00015
O4 0.00309 -0.00360 0.00206
O5 0.00091 -0.00166 0.00075
O6 -0.00035 0.00130 0.00044
O7 -0.00327 -0.00865 0.00025
O8 0.00226 -0.00004 -0.00067
O9 0.00062 -0.00033 -0.00269
O10 0.00195 -0.00040 -0.00092
O11 -0.00298 -0.00081 0.00193
O12 0.00002 0.00005 -0.00052
O13 -0.00286 0.00045 -0.00112
O14 0.00058 -0.00315 -0.00033
O15 0.00054 -0.00118 -0.00076
O16 0.00018 -0.00052 -0.00022
O17 0.00189 -0.00085 -0.00099
O18 0.00043 0.00008 0.00060
O19 0.00039 0.00049 0.00000
O20 0.00075 0.00073 -0.00019
O21 -0.00456 0.00506 -0.00903
O22 -0.02725 -0.02586 -0.03719
O23 0.00064 0.00343 0.00357
O24 0.02310 0.11654 0.07754
Si1 -0.00197 -0.00280 -0.00161
Si2 -0.00017 0.00053 -0.00167
Si3 0.00082 -0.00127 -0.00037
Si4 -0.00211 0.00136 0.00177
Si5 0.00117 0.00014 0.00123
Cu1 0.00046 0.00053 0.00003
Cu2 0.00124 0.00033 -0.00018
Cu3 0.00050 0.00042 0.00424
Cu4 -0.00073 -0.00042 0.00061
Cu5 -0.00077 0.00141 0.00026
Cu6 0.00057 -0.00175 -0.00071
Cu7 0.00068 -0.00132 0.00091
Cu8 -0.00093 0.00032 0.00132
Se1 0.00575 0.00237 -0.00314
Se2 0.00068 0.00170 0.00023
Se3 0.00097 -0.05842 -0.02700
Sr1 0.00088 0.00089 0.00128
Sr2 0.00084 -0.01419 0.00388
Sr3 -0.00068 -0.01020 -0.01105
Sr4 0.00032 -0.00004 -0.00137

O24 moved by -0.00001 -0.00446 0.01432; energy -100541.045102
O1 -0.00016 -0.00039 0.00429
O2 -0.00078 -0.00020 0.00278
O3 -0.00141 -0.00034 0.00128
O4 0.00384 0.00255 0.00267
O5 0.00225 -0.00320 0.00572
O6 0.00087 0.00129 0.00369
O7 0.00289 -0.00027 -0.00443
O8 0.00231 -0.00076 -0.00348
O9 -0.00029 0.00020 0.00614
O10 0.00014 0.00061 0.00347
O11 -0.00028 0.00101 -0.00405
O12 -0.00036 0.00030 0.00275
O13 0.00127 0.00258 -0.00140
O14 -0.00108 0.00067 -0.00155
O15 0.00056 -0.00102 0.00158
O16 -0.00098 -0.00306 -0.00134
O17 -0.00349 0.00295 0.00321
O18 0.00046 -0.00166 -0.00107
O19 -0.00006 -0.00122 0.00430
O20 0.00039 0.00258 0.00449
O21 -0.00562 0.01026 0.03195
O22 -0.00992 0.01363 -0.01695
O23 0.00439 -0.00321 0.01498
O24 -0.13424 -0.07807 -0.27411
Si1 -0.00305 -0.00178 -0.01094
Si2 -0.00173 0.00138 -0.00603
Si3 -0.00150 -0.00048 -0.00735
Si4 -0.00085 0.00129 -0.00799
Si5 0.00138 -0.00076 -0.00104
Cu1 0.00068 0.00219 -0.00202
Cu2 0.00314 0.00051 -0.00160
Cu3 -0.00141 0.00060 -0.00055
Cu4 0.00267 0.00028 0.00142
Cu5 0.00195 -0.00214 0.00384
Cu6 -0.00127 -0.00046 0.00359
Cu7 0.00436 -0.00006 0.00015
Cu8 0.00155 -0.00577 -0.00041
Se1 -0.00355 -0.00150 0.00560
Se2 0.00222 -0.00292 -0.00140
Se3 0.13344 0.05948 0.22910
Sr1 0.00076 -0.00012 -0.00509
Sr2 -0.00069 -0.00063 0.01043
Sr3 0.00002 0.00030 0.00809
Sr4 0.00117 0.00533 -0.00271

O24 moved by 0.00001 0.00446 -0.01432; energy -100541.045122
O1 -0.00245 -0.00018 -0.00510
O2 -0.00108 -0.00212 -0.00487
O3 0.00102 0.00155 -0.00180
O4 -0.00373 -0.00209 -0.00244
O5 -0.00069 0.00076 -0.00465
O6 -0.00182 0.00113 -0.00288
O7 -0.00224 0.00089 0.00485
O8 -0.00335 0.00541 0.00389
O9 0.00110 -0.00067 -0.00632
O10 0.00273 -0.00081 -0.00349
O11 -0.00133 -0.00120 0.00568
O12 0.00032 -0.00050 -0.00326
O13 -0.00387 -0.00071 -0.00001
O14 0.00172 0.00098 0.00277
O15 -0.00016 -0.00044 -0.00354
O16 0.00001 0.00176 -0.00150
O17 0.00493 -0.00423 -0.00226
O18 -0.00279 0.00015 -0.00156
O19 0.00065 0.00234 -0.00442
O20 0.00083 -0.00187 -0.00508
O21 0.00531 -0.00953 -0.03106
O22 0.00880 -0.01585 0.01705
O23 -0.00344 0.00428 -0.01252
O24 0.12551 0.07084 0.26428
Si1 0.00021 -0.00371 0.00920
Si2 0.00137 -0.00031 0.00349
Si3 0.00242 -0.00131 0.00654
Si4 -0.00390 0.00257 0.00849
Si5 0.00341 -0.00088 0.00727
Cu1 0.00004 -0.00169 0.00261
Cu2 -0.00011 -0.00033 0.00078
Cu3 0.00043 -0.00044 0.00134
Cu4 -0.00402 -0.00008 -0.00078
Cu5 -0.00059 0.00165 -0.00193
Cu6 0.00108 -0.00062 -0.00424
Cu7 -0.00309 -0.00022 0.00125
Cu8 -0.00178 0.00531 0.00068
Se1 0.00492 -0.00404 -0.00957
Se2 -0.00038 0.00412 0.00149
Se3 -0.12441 -0.04864 -0.22051
Sr1 0.00112 0.00223 0.00594
Sr2 0.00008 0.00170 -0.00855
Sr3 -0.00155 0.00005 -0.00953
Sr4 -0.00123 -0.00527 0.00427

Si1 moved by 0.01500 0.00001 0.00000; energy -100541.041817
O1 -0.00676 -0.00582 -0.00065
O2 -0.00605 0.00035 -0.00399
O3 -0.02389 0.00312 0.00806
O4 0.00846 0.01793 0.01615
O5 -0.01365 0.01490 -0.00448
O6 0.27897 -0.07116 0.00368
O7 0.00101 0.00068 0.00120
O8 0.00032 0.00237 0.00061
O9 0.00190 -0.00096 0.00303
O10 0.00229 0.00201 -0.00001
O11 -0.00016 0.00022 0.00134
O12 0.00166 -0.00094 -0.00216
O13 0.00065 0.00204 -0.00116
O14 -0.00098 -0.00106 0.00197
O15 -0.00058 -0.00182 -0.00757
O16 0.00035 0.00020 -0.00202
O17 -0.00180 -0.00590 0.00439
O18 -0.00316 -0.00046 -0.00200
O19 0.12448 0.08972 -0.08583
O20 0.06019 0.02190 0.01636
O21 -0.00113 -0.00071 0.00057
O22 -0.00119 -0.00164 -0.00005
O23 0.11869 -0.04802 0.16300
O24 -0.00176 0.00023 -0.00075
Si1 -0.66803 0.00841 -0.08611
Si2 0.05290 -0.06967 -0.04957
Si3 0.00966 -0.00464 0.00710
Si4 -0.01354 -0.00881 -0.01060
Si5 0.00459 -0.00341 0.00843
Cu1 0.04220 0.02403 0.01028
Cu2 0.00450 0.01553 0.00059
Cu3 -0.00026 0.00132 0.00125
Cu4 -0.00088 0.00005 0.00045
Cu5 0.00073 -0.00017 0.00093
Cu6 -0.00048 -0.00036 -0.00017
Cu7 0.00131 0.00019 -0.00300
Cu8 0.00048 0.00036 -0.00034
Se1 0.00073 -0.00291 -0.00399
Se2 -0.00083 0.00618 -0.00289
Se3 0.00163 0.00252 -0.00158
Sr1 0.03298 0.02127 0.01360
Sr2 -0.00354 0.00725 0.00749
Sr3 0.00139 -0.01127 0.00498
Sr4 -0.00340 -0.00305 -0.00655

Si1 moved by -0.01500 -0.00001 0.00000; energy -100541.041719
O1 0.00414 0.00525 -0.00013
O2 0.00417 -0.00269 0.00197
O3 0.02333 -0.00196 -0.00847
O4 -0.00841 -0.01751 -0.01601
O5 0.01516 -0.01738 0.00562
O6 -0.30952 0.08588 -0.00104
O7 -0.00036 -0.00012 -0.00081
O8 -0.00140 0.00227 -0.00023
O9 -0.00096 0.00047 -0.00312
O10 0.00070 -0.00220 0.00000
O11 -0.00144 -0.00040 0.00026
O12 -0.00170 0.00058 0.00163
O13 -0.00329 -0.00019 -0.00029
O14 0.00163 0.00270 -0.00081
O15 0.00095 0.00037 0.00567
O16 -0.00137 -0.00153 -0.00080
O17 0.00316 0.00472 -0.00349
O18 0.00079 -0.00108 -0.00060
O19 -0.12086 -0.08178 0.08033
O20 -0.05845 -0.01896 -0.01547
O21 0.00076 0.00078 -0.00110
O22 0.00034 -0.00064 0.00053
O23 -0.11886 0.04774 -0.15509
O24 0.00162 0.00003 0.00259
Si1 0.69336 -0.03439 0.08134
Si2 -0.05374 0.07125 0.04715
Si3 -0.00865 0.00299 -0.00803
Si4 0.00833 0.01287 0.01113
Si5 0.00026 0.00175 -0.00230
Cu1 -0.04102 -0.02316 -0.00973
Cu2 -0.00150 -0.01546 -0.00150
Cu3 -0.00073 -0.00114 -0.00045
Cu4 -0.00041 0.00019 0.00022
Cu5 0.00062 -0.00028 0.00101
Cu6 0.00035 -0.00072 -0.00047
Cu7 0.00013 -0.00046 0.00438
Cu8 -0.00071 -0.00064 0.00060
Se1 0.00066 -0.00260 0.00010
Se2 0.00275 -0.00503 0.00303
Se3 -0.00184 0.00163 -0.00145
Sr1 -0.03139 -0.01947 -0.01303
Sr2 0.00310 -0.00693 -0.00541
Sr3 -0.00293 0.01216 -0.00592
Sr4 0.00328 0.00307 0.00817

Si1 moved by -0.00396 0.01447 0.00000; energy -100541.042206
O1 -0.00620 -0.00765 0.00150
O2 -0.00229 -0.00407 0.00474
O3 0.01089 -0.00180 -0.00881
O4 0.00100 -0.01455 -0.01358
O5 0.00642 -0.01642 0.00757
O6 -0.17177 0.10060 0.00589
O7 -0.00001 0.00016 -0.00145
O8 -0.00098 0.00210 -0.00137
O9 0.01966 -0.02205 0.00256
O10 0.01797 -0.00333 -0.01164
O11 -0.00112 0.00048 -0.00175
O12 -0.00304 -0.01817 -0.00593
O13 -0.00299 -0.00101 -0.00070
O14 0.00030 0.00034 -0.00065
O15 -0.00288 0.00481 -0.00205
O16 -0.00076 -0.00076 -0.00056
O17 0.00103 0.00073 0.00042
O18 -0.00155 0.00056 -0.00065
O19 0.05143 0.12709 -0.07779
O20 0.01352 0.20244 0.11157
O21 -0.00047 -0.00035 0.00067
O22 -0.00004 -0.00147 -0.00014
O23 -0.06413 0.09507 -0.11988
O24 0.00077 0.00026 0.00238
Si1 0.20363 -0.58556 0.04265
Si2 -0.04584 0.04905 0.02447
Si3 0.00575 0.01846 -0.00800
Si4 -0.05310 0.07183 0.03966
Si5 0.00361 -0.00580 -0.00271
Cu1 0.00923 -0.00277 0.01531
Cu2 0.00417 0.01985 -0.00320
Cu3 -0.00015 0.00014 0.00099
Cu4 -0.00080 0.00102 0.00230
Cu5 0.00073 -0.00033 0.00131
Cu6 0.00020 -0.00075 -0.00042
Cu7 0.00178 -0.00273 0.00326
Cu8 -0.00129 0.00271 0.00112
Se1 -0.00039 -0.00252 0.00257
Se2 0.00356 0.00586 0.00040
Se3 -0.00029 0.00231 -0.00218
Sr1 0.00925 -0.01307 -0.00311
Sr2 0.00310 -0.00645 0.00724
Sr3 -0.00670 0.01557 -0.01109
Sr4 -0.00119 -0.00988 -0.00096

Si1 moved by 0.00396 -0.01447 0.00000; energy -100541.042232
O1 0.00345 0.00700 -0.00224
O2 0.00043 0.00181 -0.00681
O3 -0.01130 0.00311 0.00845
O4 -0.00069 0.01503 0.01372
O5 -0.00479 0.01407 -0.00645
O6 0.16044 -0.09694 -0.00470
O7 0.00067 0.00041 0.00181
O8 -0.00009 0.00256 0.00176
O9 -0.01894 0.02162 -0.00259
O10 -0.01512 0.00308 0.01171
O11 -0.00047 -0.00066 0.00336
O12 0.00307 0.01778 0.00543
O13 0.00040 0.00286 -0.00074
O14 0.00033 0.00129 0.00183
O15 0.00327 -0.00628 0.00008
O16 -0.00024 -0.00055 -0.00227
O17 0.00032 -0.00202 0.00056
O18 -0.00083 -0.00211 -0.00197
O19 -0.04664 -0.12399 0.07392
O20 -0.01510 -0.21658 -0.12475
O21 0.00009 0.00042 -0.00119
O22 -0.00082 -0.00081 0.00062
O23 0.06541 -0.09250 0.12434
O24 -0.00092 -0.00002 -0.00055
Si1 -0.19702 0.59124 -0.02976
Si2 0.04472 -0.04826 -0.02696
Si3 -0.00479 -0.02031 0.00708
Si4 0.04826 -0.06845 -0.04014
Si5 0.00123 0.00413 0.00892
Cu1 -0.00883 0.00298 -0.01480
Cu2 -0.00103 -0.01974 0.00237
Cu3 -0.00084 0.00006 -0.00018
Cu4 -0.00048 -0.00078 -0.00165
Cu5 0.00062 -0.00011 0.00062
Cu6 -0.00034 -0.00032 -0.00022
Cu7 -0.00039 0.00247 -0.00192
Cu8 0.00105 -0.00300 -0.00089
Se1 0.00176 -0.00302 -0.00645
Se2 -0.00171 -0.00467 -0.00032
Se3 0.00010 0.00183 -0.00086
Sr1 -0.00721 0.01540 0.00397
Sr2 -0.00342 0.00675 -0.00510
Sr3 0.00531 -0.01470 0.01038
Sr4 0.00110 0.00991 0.00258

Si1 moved by -0.00001 -0.00446 0.01432; energy -100541.041158
O1 0.00099 0.00123 -0.00160
O2 0.00024 -0.00052 -0.00253
O3 -0.00576 -0.00110 0.00668
O4 0.00508 -0.00398 0.00615
O5 0.00197 -0.00608 0.00857
O6 0.02140 -0.01560 0.04924
O7 0.00310 0.00057 -0.00348
O8 0.00262 -0.00051 -0.00305
O9 0.00416 0.00306 0.00974
O10 0.00664 -0.00661 -0.00545
O11 -0.00092 -0.00100 -0.00557
O12 0.00046 -0.00413 -0.00450
O13 0.00244 0.00483 -0.00248
O14 -0.00098 0.00079 0.00053
O15 -0.00385 -0.00194 -0.00796
O16 -0.00033 0.00086 -0.00643
O17 0.00021 0.00226 0.00217
O18 -0.00126 0.00039 -0.00660
O19 -0.08126 -0.11881 0.16233
O20 0.01184 0.05777 0.10032
O21 0.00339 0.00151 -0.00589
O22 -0.00186 -0.00156 -0.00487
O23 0.15508 -0.12371 0.42613
O24 -0.00445 -0.00035 -0.00960
Si1 -0.10326 0.19194 -0.74346
Si2 -0.00934 0.00374 -0.01425
Si3 -0.00112 0.00216 -0.00622
Si4 -0.01758 0.02291 0.00479
Si5 0.00451 -0.00385 0.01224
Cu1 0.00117 0.01631 -0.02953
Cu2 -0.00082 -0.01842 0.00166
Cu3 -0.00055 0.00205 0.00326
Cu4 -0.00069 -0.00017 0.00354
Cu5 0.00080 0.00027 0.00348
Cu6 -0.00055 -0.00003 0.00323
Cu7 -0.00112 0.00124 0.00177
Cu8 -0.00097 0.00118 0.00270
Se1 -0.00275 -0.00133 0.00482
Se2 -0.00220 -0.00750 -0.00469
Se3 0.00013 0.00271 0.00926
Sr1 0.00646 0.00396 -0.00849
Sr2 0.00489 0.01718 0.02357
Sr3 0.00812 -0.02069 0.00693
Sr4 -0.00406 -0.00104 0.02351

Si1 moved by 0.00001 0.00446 -0.01432; energy -100541.041304
O1 -0.00360 -0.00183 0.00075
O2 -0.00209 -0.00184 0.00040
O3 0.00538 0.00234 -0.00702
O4 -0.00487 0.00450 -0.00580
O5 -0.00044 0.00370 -0.00751
O6 -0.01944 0.01687 -0.04821
O7 -0.00245 0.00000 0.00389
O8 -0.00368 0.00512 0.00343
O9 -0.00331 -0.00361 -0.00984
O10 -0.00378 0.00646 0.00539
O11 -0.00068 0.00083 0.00720
O12 -0.00047 0.00382 0.00392
O13 -0.00499 -0.00292 0.00105
O14 0.00163 0.00084 0.00068
O15 0.00434 0.00052 0.00606
O16 -0.00066 -0.00220 0.00362
O17 0.00119 -0.00352 -0.00117
O18 -0.00114 -0.00195 0.00401
O19 0.09108 0.12973 -0.16862
O20 -0.01067 -0.05817 -0.09995
O21 -0.00377 -0.00146 0.00538
O22 0.00100 -0.00072 0.00534
O23 -0.13517 0.11605 -0.38862
O24 0.00429 0.00060 0.01144
Si1 0.06899 -0.19618 0.71178
Si2 0.00909 -0.00281 0.01150
Si3 0.00205 -0.00386 0.00545
Si4 0.01276 -0.01903 -0.00410
Si5 0.00027 0.00227 -0.00605
Cu1 -0.00075 -0.01596 0.03008
Cu2 0.00393 0.01869 -0.00248
Cu3 -0.00044 -0.00188 -0.00247
Cu4 -0.00059 0.00041 -0.00287
Cu5 0.00055 -0.00072 -0.00156
Cu6 0.00041 -0.00105 -0.00388
Cu7 0.00249 -0.00148 -0.00044
Cu8 0.00074 -0.00147 -0.00244
Se1 0.00413 -0.00416 -0.00877
Se2 0.00400 0.00860 0.00471
Se3 -0.00033 0.00144 -0.01230
Sr1 -0.00451 -0.00184 0.00945
Sr2 -0.00514 -0.01669 -0.02130
Sr3 -0.00946 0.02144 -0.00781
Sr4 0.00412 0.00106 -0.02232

Si2 moved by 0.01500 0.00001 0.00000; energy -100541.041176
O1 -0.00712 0.00213 -0.00197
O2 -0.00011 -0.00560 -0.00809
O3 0.24602 0.07700 -0.11243
O4 0.29812 0.12932 0.19868
O5 0.06422 -0.06671 0.06681
O6 0.07048 -0.04805 -0.03489
O7 0.00197 -0.00115 -0.00844
O8 0.00464 0.00635 -0.00193
O9 0.00177 -0.00346 0.00413
O10 0.00153 -0.00001 0.00208
O11 -0.00008 0.00004 -0.00062
O12 0.00468 0.00651 -0.00860
O13 0.00326 0.00070 0.00153
O14 -0.00611 0.00152 0.00384
O15 0.00126 -0.00121 0.00064
O16 -0.00002 -0.00104 -0.00160
O17 0.00021 -0.00160 0.00183
O18 -0.00180 -0.00182 -0.00218
O19 -0.01326 -0.00030 0.00083
O20 -0.00339 0.00727 0.00387
O21 -0.00045 -0.00012 -0.00037
O22 -0.00155 -0.00160 -0.00011
O23 -0.01668 0.00133 0.00184
O24 -0.00168 -0.00031 -0.00084
Si1 0.05171 -0.03538 -0.02073
Si2 -0.75884 -0.07348 -0.12702
Si3 0.01149 -0.01127 0.02943
Si4 -0.00732 -0.00409 -0.00462
Si5 0.00030 0.00274 0.00498
Cu1 0.04060 0.01170 0.01503
Cu2 0.00687 0.00211 -0.00452
Cu3 -0.00078 -0.00009 0.00025
Cu4 -0.00072 -0.00015 0.00163
Cu5 0.00213 0.00053 0.00098
Cu6 -0.00039 -0.00016 -0.00068
Cu7 -0.01167 0.01249 -0.01070
Cu8 0.00016 -0.00043 0.00003
Se1 -0.01061 -0.00471 0.00723
Se2 0.00595 -0.01487 -0.01333
Se3 0.00103 0.00232 -0.00140
Sr1 -0.00445 0.00006 0.00196
Sr2 0.02474 -0.00558 0.01263
Sr3 0.00334 0.01820 0.00459
Sr4 0.00058 0.00082 0.00023

Si2 moved by -0.01500 -0.00001 0.00000; energy -100541.041164
O1 0.00429 -0.00276 0.00117
O2 -0.00182 0.00324 0.00592
O3 -0.26568 -0.08515 0.12521
O4 -0.28304 -0.11800 -0.18157
O5 -0.06142 0.06509 -0.06621
O6 -0.07161 0.04886 0.03480
O7 -0.00129 0.00176 0.00893
O8 -0.00571 -0.00176 0.00228
O9 -0.00087 0.00292 -0.00425
O10 0.00134 -0.00019 -0.00203
O11 -0.00150 -0.00024 0.00229
O12 -0.00463 -0.00666 0.00803
O13 -0.00588 0.00120 -0.00298
O14 0.00673 0.00009 -0.00266
O15 -0.00086 -0.00026 -0.00260
O16 -0.00098 -0.00028 -0.00123
O17 0.00113 0.00039 -0.00088
O18 -0.00059 0.00027 -0.00044
O19 0.01398 0.00150 -0.00099
O20 0.00478 -0.00660 -0.00446
O21 0.00006 0.00018 -0.00014
O22 0.00067 -0.00068 0.00059
O23 0.01785 -0.00015 0.00082
O24 0.00151 0.00056 0.00267
Si1 -0.05492 0.02929 0.01861
Si2 0.76191 0.07449 0.09603
Si3 -0.01028 0.00946 -0.03017
Si4 0.00241 0.00793 0.00499
Si5 0.00452 -0.00438 0.00124
Cu1 -0.04031 -0.01140 -0.01447
Cu2 -0.00389 -0.00193 0.00376
Cu3 -0.00021 0.00029 0.00055
Cu4 -0.00057 0.00040 -0.00097
Cu5 -0.00080 -0.00098 0.00095
Cu6 0.00026 -0.00092 0.00004
Cu7 0.01312 -0.01273 0.01204
Cu8 -0.00040 0.00016 0.00021
Se1 0.01198 -0.00076 -0.01133
Se2 -0.00400 0.01605 0.01348
Se3 -0.00123 0.00184 -0.00165
Sr1 0.00646 0.00210 -0.00115
Sr2 -0.02503 0.00599 -0.01028
Sr3 -0.00483 -0.01740 -0.00543
Sr4 -0.00066 -0.00082 0.00125

Si2 moved by -0.00396 0.01447 0.00000; energy -100541.042458
O1 0.01373 -0.01185 0.00842
O2 -0.00052 0.01371 0.01453
O3 0.01621 0.05723 -0.01690
O4 0.03832 0.08544 0.04651
O5 -0.07243 0.20523 -0.15524
O6 -0.06429 0.17318 0.09678
O7 0.00105 0.00079 -0.00086
O8 -0.00077 0.00608 0.00013
O9 -0.00384 -0.00787 0.00159
O10 0.00098 -0.00399 -0.00118
O11 -0.00071 -0.00029 0.00151
O12 -0.00757 -0.01309 0.01472
O13 0.00044 -0.00149 -0.00145
O14 0.00115 -0.00055 -0.00146
O15 -0.00138 -0.00041 -0.00528
O16 -0.00130 0.00057 -0.00040
O17 0.00178 -0.00914 0.00197
O18 -0.00102 0.00049 0.00018
O19 0.01974 0.00713 -0.00555
O20 0.01267 -0.02134 -0.00979
O21 -0.00097 0.00050 0.00092
O22 -0.00069 -0.00090 0.00046
O23 0.02003 -0.00589 0.00972
O24 -0.00054 0.00001 0.00214
Si1 -0.08328 0.03571 0.01661
Si2 0.12849 -0.57491 0.03006
Si3 -0.02242 0.01142 -0.06390
Si4 -0.00088 0.02278 -0.00109
Si5 0.00662 -0.00701 0.00097
Cu1 -0.00654 -0.00769 0.00420
Cu2 0.00177 -0.00439 -0.00039
Cu3 -0.00063 0.00099 0.00057
Cu4 -0.00034 -0.00006 -0.00217
Cu5 0.00092 -0.00010 0.00089
Cu6 -0.00075 0.00037 -0.00096
Cu7 0.00221 0.00376 -0.00919
Cu8 -0.00071 0.00040 -0.00061
Se1 0.00035 -0.00684 0.00054
Se2 -0.01182 0.01647 0.00861
Se3 0.00116 0.00190 -0.00372
Sr1 0.01162 0.02275 0.01212
Sr2 -0.00127 -0.00506 -0.00401
Sr3 0.00706 0.01606 0.00599
Sr4 -0.00161 -0.00011 0.00401

Si2 moved by 0.00396 -0.01447 0.00000; energy -100541.042418
O1 -0.01644 0.01133 -0.00927
O2 -0.00134 -0.01602 -0.01659
O3 -0.01484 -0.05466 0.01498
O4 -0.03962 -0.08722 -0.04805
O5 0.06804 -0.19594 0.14119
O6 0.07093 -0.18573 -0.10860
O7 -0.00039 -0.00020 0.00128
O8 -0.00031 -0.00152 0.00030
O9 0.00462 0.00743 -0.00170
O10 0.00189 0.00379 0.00119
O11 -0.00088 0.00011 0.00009
O12 0.00760 0.01291 -0.01529
O13 -0.00304 0.00341 0.00002
O14 -0.00046 0.00224 0.00261
O15 0.00177 -0.00106 0.00331
O16 0.00030 -0.00189 -0.00246
O17 -0.00040 0.00797 -0.00102
O18 -0.00137 -0.00203 -0.00281
O19 -0.01921 -0.00607 0.00546
O20 -0.01133 0.02188 0.00920
O21 0.00063 -0.00044 -0.00148
O22 -0.00015 -0.00139 0.00002
O23 -0.01914 0.00684 -0.00700
O24 0.00039 0.00022 -0.00035
Si1 0.08084 -0.04147 -0.01900
Si2 -0.13150 0.58005 -0.00054
Si3 0.02322 -0.01299 0.06274
Si4 -0.00388 -0.01892 0.00151
Si5 -0.00178 0.00534 0.00527
Cu1 0.00759 0.00830 -0.00356
Cu2 0.00123 0.00454 -0.00039
Cu3 -0.00037 -0.00080 0.00024
Cu4 -0.00094 0.00030 0.00285
Cu5 0.00042 -0.00035 0.00104
Cu6 0.00062 -0.00145 0.00033
Cu7 -0.00077 -0.00383 0.01040
Cu8 0.00047 -0.00068 0.00088
Se1 0.00104 0.00133 -0.00454
Se2 0.01364 -0.01542 -0.00841
Se3 -0.00140 0.00228 0.00075
Sr1 -0.00973 -0.02067 -0.01140
Sr2 0.00092 0.00551 0.00609
Sr3 -0.00839 -0.01517 -0.00685
Sr4 0.00154 0.00013 -0.00243

Si2 moved by -0.00001 -0.00446 0.01432; energy -100541.041995
O1 -0.01780 0.00969 -0.01288
O2 -0.00370 -0.01339 -0.02455
O3 -0.13569 -0.06572 0.13554
O4 0.14840 0.06465 0.16641
O5 0.06819 -0.18528 0.20235
O6 -0.01788 0.03950 0.08325
O7 -0.00058 -0.00092 -0.00350
O8 0.00080 -0.00089 -0.00575
O9 0.00657 0.00253 0.00489
O10 0.00331 0.00083 -0.00368
O11 -0.00124 -0.00035 -0.00753
O12 0.00931 0.01032 -0.01882
O13 -0.00034 0.00092 0.00086
O14 -0.00218 -0.00141 0.00239
O15 0.00109 -0.00315 -0.00675
O16 0.00178 -0.00027 -0.00859
O17 -0.00044 0.00115 0.00434
O18 -0.00284 -0.00215 -0.00900
O19 0.00721 0.00127 0.00333
O20 0.00635 0.00246 -0.00163
O21 0.00240 0.00061 -0.00508
O22 -0.00053 -0.00074 -0.00406
O23 0.00806 0.00142 0.01487
O24 -0.00103 0.00028 -0.00405
Si1 -0.02685 0.00094 -0.01363
Si2 -0.07808 0.16037 -0.62665
Si3 0.03080 -0.02617 0.07937
Si4 -0.01587 -0.00987 0.00571
Si5 -0.00172 0.00546 0.02206
Cu1 -0.00388 0.01028 -0.01919
Cu2 0.00210 0.00026 -0.00185
Cu3 -0.00090 0.00138 0.00303
Cu4 -0.00086 -0.00022 0.00705
Cu5 0.00091 0.00032 0.00354
Cu6 0.00087 -0.00128 0.00310
Cu7 0.00281 -0.01555 0.01077
Cu8 0.00045 0.00013 0.00326
Se1 -0.00176 0.00346 0.01628
Se2 0.00040 0.00295 -0.00992
Se3 -0.00173 0.00067 0.00735
Sr1 0.00688 0.00190 -0.00124
Sr2 0.00907 -0.00497 0.00957
Sr3 -0.00205 0.00828 -0.00773
Sr4 0.00018 0.00027 0.00674

Si2 moved by 0.00001 0.00446 -0.01432; energy -100541.041946
O1 0.01504 -0.01029 0.01193
O2 0.00189 0.01111 0.02255
O3 0.12641 0.06468 -0.13404
O4 -0.14261 -0.05982 -0.16516
O5 -0.07579 0.20183 -0.21683
O6 0.01698 -0.03777 -0.08190
O7 0.00118 0.00144 0.00391
O8 -0.00189 0.00537 0.00611
O9 -0.00576 -0.00301 -0.00508
O10 -0.00045 -0.00105 0.00364
O11 -0.00034 0.00012 0.00911
O12 -0.00931 -0.01063 0.01825
O13 -0.00226 0.00100 -0.00222
O14 0.00284 0.00307 -0.00112
O15 -0.00069 0.00172 0.00476
O16 -0.00278 -0.00103 0.00575
O17 0.00179 -0.00237 -0.00332
O18 0.00045 0.00062 0.00639
O19 -0.00660 -0.00016 -0.00359
O20 -0.00500 -0.00189 0.00095
O21 -0.00275 -0.00054 0.00454
O22 -0.00031 -0.00154 0.00454
O23 -0.00696 -0.00046 -0.01211
O24 0.00091 -0.00002 0.00590
Si1 0.02367 -0.00621 0.01197
Si2 0.09022 -0.18037 0.63654
Si3 -0.03046 0.02516 -0.08062
Si4 0.01108 0.01385 -0.00517
Si5 0.00658 -0.00720 -0.01591
Cu1 0.00496 -0.00968 0.01994
Cu2 0.00084 -0.00011 0.00110
Cu3 -0.00011 -0.00118 -0.00222
Cu4 -0.00042 0.00047 -0.00636
Cu5 0.00045 -0.00077 -0.00163
Cu6 -0.00098 0.00016 -0.00374
Cu7 -0.00133 0.01521 -0.00946
Cu8 -0.00068 -0.00042 -0.00298
Se1 0.00313 -0.00874 -0.02008
Se2 0.00154 -0.00192 0.00985
Se3 0.00148 0.00347 -0.01036
Sr1 -0.00494 0.00027 0.00216
Sr2 -0.00931 0.00539 -0.00757
Sr3 0.00056 -0.00751 0.00670
Sr4 -0.00025 -0.00025 -0.00514

Si3 moved by 0.01500 0.00001 0.00000; energy -100541.041193
O1 0.36028 -0.17952 0.00974
O2 0.04412 0.00858 0.00234
O3 0.00549 0.00851 -0.00663
O4 -0.00457 0.00132 -0.00202
O5 0.07515 -0.01778 0.10020
O6 -0.00347 0.00779 -0.00011
O7 -0.00127 -0.00041 0.00040
O8 -0.00099 0.00309 -0.00012
O9 -0.02084 -0.00217 -0.00784
O10 -0.01479 -0.00791 0.00106
O11 0.00017 -0.00201 0.00436
O12 0.19073 0.10171 -0.08185
O13 -0.00064 0.00116 0.00059
O14 0.00035 0.00075 0.00038
O15 0.00314 -0.00064 -0.00528
O16 0.00104 0.00550 -0.00045
O17 0.00108 -0.00169 0.00197
O18 -0.00096 -0.00042 -0.00045
O19 -0.00562 -0.00681 0.00150
O20 0.00442 -0.01693 -0.01059
O21 -0.00048 -0.00150 -0.00717
O22 -0.00012 -0.00020 -0.00075
O23 -0.00299 -0.00250 0.00109
O24 -0.00037 -0.00031 -0.00128
Si1 0.00766 0.00519 -0.00003
Si2 0.01060 -0.02011 0.02438
Si3 -0.75488 0.07977 -0.02723
Si4 0.05472 0.06296 0.02291
Si5 0.00006 -0.00912 0.00482
Cu1 0.00065 0.00150 -0.00223
Cu2 0.02870 0.00699 -0.01195
Cu3 -0.00126 -0.00060 0.00183
Cu4 0.00361 -0.00134 -0.01729
Cu5 0.00103 -0.00033 0.00134
Cu6 0.00023 -0.00091 -0.00150
Cu7 0.00081 -0.00122 0.00083
Cu8 0.01100 -0.00445 0.00542
Se1 0.00168 -0.00399 -0.00233
Se2 -0.00031 0.00174 -0.00281
Se3 -0.00375 0.00156 0.00476
Sr1 0.00550 -0.02201 -0.00444
Sr2 0.00132 -0.00050 0.00083
Sr3 0.00089 0.00242 0.00167
Sr4 0.00288 0.00484 0.00190

Si3 moved by -0.01500 -0.00001 0.00000; energy -100541.041086
O1 -0.39325 0.20062 -0.01082
O2 -0.04581 -0.00770 -0.00272
O3 -0.00598 -0.00740 0.00619
O4 0.00484 -0.00084 0.00226
O5 -0.07471 0.01543 -0.09745
O6 0.00266 -0.00541 0.00094
O7 0.00192 0.00097 -0.00003
O8 -0.00007 0.00153 0.00050
O9 0.02161 0.00159 0.00771
O10 0.01770 0.00784 -0.00097
O11 -0.00175 0.00183 -0.00275
O12 -0.17815 -0.09130 0.07317
O13 -0.00195 0.00072 -0.00204
O14 0.00026 0.00087 0.00081
O15 -0.00265 -0.00087 0.00330
O16 -0.00196 -0.00679 -0.00244
O17 0.00028 0.00046 -0.00100
O18 -0.00148 -0.00118 -0.00229
O19 0.00618 0.00798 -0.00161
O20 -0.00315 0.01760 0.01000
O21 0.00010 0.00154 0.00669
O22 -0.00075 -0.00209 0.00121
O23 0.00408 0.00356 0.00154
O24 0.00020 0.00057 0.00309
Si1 -0.01065 -0.01076 -0.00171
Si2 -0.01117 0.02121 -0.02687
Si3 0.77427 -0.11789 0.03181
Si4 -0.05907 -0.05832 -0.02276
Si5 0.00460 0.00757 0.00149
Cu1 0.00017 -0.00087 0.00270
Cu2 -0.02583 -0.00685 0.01116
Cu3 0.00028 0.00078 -0.00098
Cu4 -0.00489 0.00158 0.01790
Cu5 0.00032 -0.00011 0.00060
Cu6 -0.00036 -0.00017 0.00086
Cu7 0.00057 0.00094 0.00056
Cu8 -0.01124 0.00418 -0.00512
Se1 -0.00032 -0.00150 -0.00158
Se2 0.00220 -0.00059 0.00285
Se3 0.00360 0.00259 -0.00780
Sr1 -0.00362 0.02421 0.00519
Sr2 -0.00169 0.00090 0.00135
Sr3 -0.00237 -0.00159 -0.00254
Sr4 -0.00294 -0.00487 -0.00042

Si3 moved by -0.00396 0.01447 0.00000; energy -100541.041287
O1 -0.29087 0.20905 -0.00435
O2 -0.00501 0.26118 0.11293
O3 -0.00085 -0.00164 0.00403
O4 0.00489 0.00003 0.00271
O5 -0.03787 0.05120 -0.06407
O6 0.00613 -0.00694 0.00348
O7 -0.00150 -0.00079 0.00023
O8 -0.00065 0.00328 0.00059
O9 0.00437 -0.00401 -0.00711
O10 0.00030 -0.00857 0.00335
O11 0.00062 -0.00224 0.00391
O12 0.04095 0.08261 -0.02492
O13 -0.00157 0.00073 -0.00221
O14 0.00026 0.00103 0.00014
O15 0.00769 -0.02408 -0.00569
O16 0.01198 0.00245 -0.01884
O17 -0.00029 0.00016 -0.00155
O18 -0.00638 -0.01256 -0.02385
O19 -0.00104 0.00319 0.00030
O20 -0.00189 -0.01409 -0.00588
O21 -0.00236 0.00433 0.00347
O22 -0.00103 0.00016 0.00183
O23 -0.00005 -0.00428 -0.00090
O24 0.00000 0.00062 0.00201
Si1 -0.00748 0.01360 0.00771
Si2 -0.01310 0.01566 -0.03092
Si3 0.30980 -0.68496 -0.03055
Si4 0.02726 0.02518 0.00311
Si5 -0.02357 0.05447 0.07103
Cu1 0.00498 0.00265 -0.00272
Cu2 -0.01567 -0.00996 0.00747
Cu3 -0.00136 0.00377 0.00013
Cu4 -0.00081 -0.00544 -0.00637
Cu5 -0.00007 0.00138 0.00351
Cu6 0.00002 -0.00086 0.00254
Cu7 0.00021 0.00100 0.00014
Cu8 -0.00430 0.00157 -0.00710
Se1 0.00211 -0.00304 -0.00444
Se2 0.00153 -0.00196 0.00395
Se3 0.00321 -0.00208 -0.00216
Sr1 -0.01041 0.04222 0.00200
Sr2 0.00010 0.00063 -0.00027
Sr3 -0.00204 -0.00075 0.00243
Sr4 0.00373 0.00603 0.00090

Si3 moved by 0.00396 -0.01447 0.00000; energy -100541.041276
O1 0.26628 -0.20158 0.00350
O2 0.00137 -0.28638 -0.12954
O3 0.00039 0.00272 -0.00447
O4 -0.00464 0.00038 -0.00238
O5 0.03871 -0.05236 0.06396
O6 -0.00706 0.00926 -0.00277
O7 0.00216 0.00135 0.00016
O8 -0.00042 0.00135 -0.00020
O9 -0.00358 0.00366 0.00705
O10 0.00256 0.00854 -0.00330
O11 -0.00222 0.00208 -0.00229
O12 -0.04038 -0.08373 0.02397
O13 -0.00103 0.00115 0.00077
O14 0.00037 0.00059 0.00105
O15 -0.00721 0.02260 0.00385
O16 -0.01302 -0.00379 0.01613
O17 0.00166 -0.00138 0.00251
O18 0.00400 0.01101 0.02118
O19 0.00158 -0.00219 -0.00039
O20 0.00289 0.01475 0.00530
O21 0.00199 -0.00428 -0.00403
O22 0.00017 -0.00243 -0.00136
O23 0.00106 0.00531 0.00351
O24 -0.00016 -0.00036 -0.00021
Si1 0.00472 -0.01894 -0.00938
Si2 0.01265 -0.01418 0.02857
Si3 -0.28489 0.69810 0.04620
Si4 -0.03155 -0.02171 -0.00273
Si5 0.02825 -0.05669 -0.06548
Cu1 -0.00415 -0.00206 0.00319
Cu2 0.01870 0.01018 -0.00835
Cu3 0.00035 -0.00360 0.00068
Cu4 -0.00050 0.00569 0.00713
Cu5 0.00141 -0.00183 -0.00159
Cu6 -0.00016 -0.00022 -0.00321
Cu7 0.00117 -0.00127 0.00124
Cu8 0.00407 -0.00190 0.00740
Se1 -0.00074 -0.00246 0.00051
Se2 0.00034 0.00308 -0.00390
Se3 -0.00341 0.00622 -0.00084
Sr1 0.01195 -0.04001 -0.00113
Sr2 -0.00048 -0.00022 0.00243
Sr3 0.00057 0.00154 -0.00337
Sr4 -0.00376 -0.00600 0.00061

Si3 moved by -0.00001 -0.00446 0.01432; energy -100541.042128
O1 0.05690 -0.04992 0.05526
O2 -0.00055 0.03552 0.07124
O3 0.00420 0.01470 -0.01967
O4 -0.01474 0.00403 -0.01890
O5 0.11480 -0.05119 0.33366
O6 -0.01404 0.02469 0.00365
O7 0.00335 0.00130 -0.00455
O8 0.00017 0.00032 -0.00440
O9 -0.00096 -0.00041 0.01538
O10 0.00762 0.00688 0.00315
O11 -0.00109 0.00117 -0.00719
O12 -0.09805 -0.07849 0.10498
O13 -0.00219 -0.00007 -0.00476
O14 0.00239 0.00011 -0.00571
O15 0.00236 -0.00422 -0.00216
O16 0.00142 -0.00462 -0.00811
O17 0.00134 -0.00141 -0.00110
O18 -0.00277 -0.00129 -0.00503
O19 -0.00056 0.00005 0.00596
O20 -0.00419 0.01543 0.01566
O21 0.00158 0.00055 -0.00487
O22 -0.00129 -0.00063 -0.00413
O23 0.00189 0.00538 0.00073
O24 -0.00271 -0.00073 -0.00643
Si1 0.00692 -0.01394 -0.01121
Si2 0.03166 -0.05729 0.06914
Si3 -0.06892 0.15924 -0.61881
Si4 -0.02035 -0.02282 -0.03960
Si5 -0.00090 0.01869 0.02505
Cu1 -0.00961 -0.00704 0.00192
Cu2 0.00803 0.00334 -0.00438
Cu3 0.00052 0.00000 0.00283
Cu4 -0.00439 0.00041 0.01573
Cu5 0.00074 -0.00016 0.00380
Cu6 -0.00003 0.00033 0.00428
Cu7 0.00336 -0.00296 0.00452
Cu8 -0.00138 -0.00083 0.00088
Se1 -0.00295 -0.00163 0.00905
Se2 -0.00296 0.00757 0.01017
Se3 0.00069 0.00176 0.01039
Sr1 0.00043 -0.00515 -0.01281
Sr2 0.00022 -0.00177 0.01080
Sr3 0.00339 0.00528 0.00576
Sr4 0.00067 -0.00024 -0.00019

Si3 moved by 0.00001 0.00446 -0.01432; energy -100541.042297
O1 -0.05682 0.04741 -0.05475
O2 -0.00125 -0.03670 -0.07149
O3 -0.00470 -0.01352 0.01912
O4 0.01502 -0.00363 0.01930
O5 -0.09985 0.04487 -0.30109
O6 0.01301 -0.02214 -0.00278
O7 -0.00271 -0.00075 0.00495
O8 -0.00123 0.00429 0.00480
O9 0.00176 -0.00005 -0.01540
O10 -0.00467 -0.00696 -0.00317
O11 -0.00049 -0.00139 0.00882
O12 0.10528 0.08232 -0.10664
O13 -0.00040 0.00195 0.00333
O14 -0.00177 0.00149 0.00693
O15 -0.00187 0.00261 0.00008
O16 -0.00234 0.00337 0.00513
O17 0.00003 0.00018 0.00208
O18 0.00036 -0.00029 0.00225
O19 0.00113 0.00101 -0.00598
O20 0.00541 -0.01459 -0.01616
O21 -0.00195 -0.00048 0.00432
O22 0.00044 -0.00166 0.00459
O23 -0.00078 -0.00429 0.00197
O24 0.00255 0.00098 0.00825
Si1 -0.00978 0.00838 0.00927
Si2 -0.03147 0.05829 -0.07083
Si3 0.04566 -0.16011 0.58365
Si4 0.01547 0.02645 0.03995
Si5 0.00567 -0.02043 -0.01840
Cu1 0.01036 0.00760 -0.00147
Cu2 -0.00488 -0.00309 0.00349
Cu3 -0.00152 0.00020 -0.00198
Cu4 0.00307 -0.00022 -0.01508
Cu5 0.00061 -0.00028 -0.00186
Cu6 -0.00010 -0.00142 -0.00492
Cu7 -0.00197 0.00267 -0.00313
Cu8 0.00113 0.00055 -0.00057
Se1 0.00433 -0.00385 -0.01301
Se2 0.00485 -0.00638 -0.01013
Se3 -0.00090 0.00238 -0.01344
Sr1 0.00149 0.00724 0.01358
Sr2 -0.00061 0.00217 -0.00866
Sr3 -0.00485 -0.00447 -0.00672
Sr4 -0.00070 0.00027 0.00180

Si4 moved by 0.01500 0.00001 0.00000; energy -100541.041528
O1 -0.02643 0.00005 0.00163
O2 -0.00784 -0.01208 -0.00577
O3 -0.00231 -0.00090 0.00359
O4 0.00505 0.00479 0.00115
O5 -0.00028 -0.01118 0.01538
O6 -0.00898 0.01160 0.00801
O7 0.00134 0.00112 -0.00004
O8 -0.00050 0.00266 0.00088
O9 0.16666 -0.05770 0.16141
O10 0.16143 0.09712 -0.12288
O11 0.00093 0.00100 0.00017
O12 0.12550 0.10166 0.06412
O13 -0.00158 0.00081 -0.00083
O14 -0.00065 0.00124 0.00090
O15 -0.00645 -0.00195 -0.00591
O16 0.00089 -0.00417 -0.00544
O17 -0.00252 -0.00109 -0.00060
O18 -0.00500 -0.00257 -0.00208
O19 0.00999 0.01942 0.00080
O20 0.17402 -0.09661 -0.05212
O21 -0.00256 -0.00059 0.00088
O22 -0.00142 -0.00052 0.00325
O23 0.01064 0.00710 0.01764
O24 0.00054 0.00003 0.00249
Si1 -0.01240 -0.05824 -0.03408
Si2 -0.00502 0.00075 -0.01530
Si3 0.05739 0.04480 -0.00490
Si4 -0.70962 -0.03984 -0.04714
Si5 0.00590 0.00452 0.01054
Cu1 0.00017 -0.00050 -0.00022
Cu2 0.01666 -0.01769 -0.00381
Cu3 0.00270 0.00065 0.00174
Cu4 -0.00510 0.00129 0.01317
Cu5 0.00089 -0.00008 0.00056
Cu6 -0.00008 -0.00029 0.00069
Cu7 0.00061 0.00067 0.00001
Cu8 0.01291 -0.01187 -0.01540
Se1 0.00000 -0.00236 -0.00263
Se2 0.00479 -0.00040 -0.00163
Se3 0.00172 0.00052 -0.00358
Sr1 0.05673 0.01476 0.00582
Sr2 -0.00051 -0.00138 -0.00141
Sr3 -0.00647 0.00342 0.00648
Sr4 -0.01172 0.00200 0.00443

Si4 moved by -0.01500 -0.00001 0.00000; energy -100541.041584
O1 0.02383 -0.00048 -0.00239
O2 0.00586 0.00964 0.00373
O3 0.00187 0.00210 -0.00411
O4 -0.00491 -0.00432 -0.00090
O5 0.00176 0.00885 -0.01433
O6 0.00792 -0.00905 -0.00711
O7 -0.00068 -0.00056 0.00043
O8 -0.00056 0.00196 -0.00049
O9 -0.16117 0.05340 -0.15108
O10 -0.15392 -0.09095 0.11447
O11 -0.00254 -0.00118 0.00145
O12 -0.12862 -0.10852 -0.06942
O13 -0.00103 0.00106 -0.00062
O14 0.00129 0.00038 0.00029
O15 0.00688 0.00040 0.00403
O16 -0.00190 0.00281 0.00259
O17 0.00390 -0.00014 0.00154
O18 0.00264 0.00103 -0.00056
O19 -0.00938 -0.01837 -0.00090
O20 -0.18226 0.10822 0.05738
O21 0.00219 0.00063 -0.00140
O22 0.00055 -0.00175 -0.00277
O23 -0.00960 -0.00607 -0.01498
O24 -0.00069 0.00024 -0.00064
Si1 0.00945 0.05279 0.03230
Si2 0.00472 0.00028 0.01280
Si3 -0.05640 -0.04735 0.00380
Si4 0.70798 0.03716 0.04437
Si5 -0.00111 -0.00610 -0.00436
Cu1 0.00055 0.00100 0.00079
Cu2 -0.01378 0.01785 0.00303
Cu3 -0.00370 -0.00046 -0.00095
Cu4 0.00381 -0.00104 -0.01240
Cu5 0.00046 -0.00035 0.00137
Cu6 -0.00005 -0.00079 -0.00133
Cu7 0.00077 -0.00095 0.00137
Cu8 -0.01327 0.01162 0.01560
Se1 0.00138 -0.00313 -0.00130
Se2 -0.00293 0.00158 0.00174
Se3 -0.00190 0.00360 0.00053
Sr1 -0.05424 -0.01222 -0.00483
Sr2 0.00014 0.00177 0.00354
Sr3 0.00501 -0.00259 -0.00746
Sr4 0.01171 -0.00206 -0.00283

Si4 moved by -0.00396 0.01447 0.00000; energy -100541.042432
O1 -0.01110 0.00543 0.00214
O2 -0.00392 -0.01322 -0.00447
O3 -0.00033 -0.00294 0.00048
O4 0.00023 -0.00517 0.00196
O5 -0.00455 -0.01294 0.01329
O6 0.01212 -0.01786 -0.00805
O7 0.00100 0.00008 0.00069
O8 -0.00030 0.00231 0.00090
O9 -0.10428 0.10031 -0.12360
O10 0.03566 0.10438 -0.06057
O11 -0.00020 0.00207 0.00272
O12 0.07613 0.14165 0.06583
O13 -0.00102 0.00150 -0.00053
O14 0.00052 0.00067 0.00111
O15 0.00575 -0.00489 0.00525
O16 -0.00013 -0.00636 -0.00270
O17 0.00329 0.00129 0.00075
O18 -0.00235 -0.00329 0.00017
O19 -0.00844 -0.02584 -0.00413
O20 -0.15741 0.16519 0.06206
O21 0.00032 -0.00084 -0.00061
O22 -0.00021 -0.00104 -0.00052
O23 -0.00916 -0.00882 -0.01823
O24 -0.00043 0.00068 0.00002
Si1 -0.00939 0.07934 0.05034
Si2 -0.00470 0.01972 -0.00354
Si3 0.04390 0.02656 -0.01201
Si4 0.15708 -0.57557 0.03587
Si5 0.00142 0.01061 0.00479
Cu1 0.00426 0.00365 0.00034
Cu2 -0.01118 0.01849 -0.00178
Cu3 -0.00117 -0.00187 -0.00046
Cu4 -0.00235 0.00054 0.01229
Cu5 0.00083 -0.00041 0.00028
Cu6 0.00016 -0.00034 0.00049
Cu7 0.00044 -0.00015 0.00111
Cu8 -0.00130 -0.00982 0.00107
Se1 0.00014 -0.00110 -0.00427
Se2 -0.00080 -0.00138 -0.00053
Se3 -0.00022 0.00224 -0.00081
Sr1 -0.01219 -0.00973 0.00417
Sr2 -0.00043 0.00300 0.00344
Sr3 0.00325 -0.00535 -0.00644
Sr4 0.00112 0.01921 -0.01832

Si4 moved by 0.00396 -0.01447 0.00000; energy -100541.042423
O1 0.00835 -0.00611 -0.00283
O2 0.00200 0.01076 0.00244
O3 -0.00014 0.00414 -0.00101
O4 -0.00005 0.00565 -0.00177
O5 0.00618 0.01047 -0.01215
O6 -0.01309 0.02052 0.00896
O7 -0.00033 0.00048 -0.00030
O8 -0.00076 0.00231 -0.00052
O9 0.10830 -0.09986 0.12930
O10 -0.03183 -0.10519 0.05970
O11 -0.00141 -0.00223 -0.00114
O12 -0.08242 -0.14581 -0.07076
O13 -0.00159 0.00036 -0.00092
O14 0.00011 0.00094 0.00007
O15 -0.00527 0.00342 -0.00719
O16 -0.00086 0.00501 -0.00013
O17 -0.00188 -0.00253 0.00026
O18 -0.00004 0.00175 -0.00279
O19 0.00905 0.02687 0.00395
O20 0.14365 -0.15332 -0.05513
O21 -0.00069 0.00084 0.00008
O22 -0.00067 -0.00123 0.00101
O23 0.01024 0.00990 0.02082
O24 0.00027 -0.00041 0.00181
Si1 0.00578 -0.08454 -0.05148
Si2 0.00435 -0.01868 0.00101
Si3 -0.04300 -0.02802 0.01078
Si4 -0.14359 0.57094 -0.04378
Si5 0.00340 -0.01224 0.00141
Cu1 -0.00348 -0.00317 0.00028
Cu2 0.01422 -0.01809 0.00078
Cu3 0.00019 0.00205 0.00126
Cu4 0.00103 -0.00026 -0.01150
Cu5 0.00052 -0.00003 0.00165
Cu6 -0.00029 -0.00074 -0.00113
Cu7 0.00096 -0.00015 0.00028
Cu8 0.00079 0.00973 -0.00045
Se1 0.00123 -0.00438 0.00037
Se2 0.00265 0.00263 0.00063
Se3 0.00004 0.00189 -0.00223
Sr1 0.01391 0.01170 -0.00334
Sr2 0.00005 -0.00260 -0.00126
Sr3 -0.00470 0.00620 0.00541
Sr4 -0.00117 -0.01903 0.01953

Si4 moved by -0.00001 -0.00446 0.01432; energy -100541.041615
O1 -0.01288 -0.00389 0.01492
O2 -0.00494 -0.00091 0.00588
O3 -0.00069 0.00212 -0.00459
O4 0.00191 0.00514 -0.00780
O5 0.00821 0.00540 0.01157
O6 0.00194 0.00277 0.00013
O7 0.00384 0.00274 -0.00490
O8 0.00107 -0.00066 -0.00442
O9 0.16840 -0.10189 0.28945
O10 -0.12723 -0.14128 0.21330
O11 -0.00309 0.00072 -0.01141
O12 0.03795 0.03465 0.08461
O13 -0.00147 0.00120 -0.00492
O14 0.00013 0.00160 -0.00357
O15 0.00102 0.00269 0.00387
O16 -0.00136 -0.00071 -0.00259
O17 -0.00388 0.00012 -0.00366
O18 0.00115 0.00176 -0.00445
O19 -0.00467 0.00172 0.00693
O20 -0.02267 0.00711 0.05888
O21 0.00326 0.00117 -0.00370
O22 -0.00079 -0.00281 -0.00570
O23 0.00368 -0.00622 -0.00341
O24 -0.00353 -0.00249 -0.00797
Si1 -0.00856 0.01317 0.00180
Si2 -0.00296 -0.00807 0.00526
Si3 0.00425 -0.00409 -0.03377
Si4 -0.05190 0.20856 -0.66980
Si5 0.00148 -0.00580 0.00156
Cu1 0.00100 0.00027 0.00001
Cu2 0.02370 -0.01910 -0.00774
Cu3 -0.00082 -0.00009 0.00197
Cu4 0.00029 0.00445 0.00779
Cu5 0.00025 -0.00045 0.00395
Cu6 -0.00046 0.00044 0.00249
Cu7 0.00168 0.00031 0.00342
Cu8 -0.01988 0.01619 0.01739
Se1 -0.00374 -0.00371 0.01119
Se2 0.00318 -0.00220 0.00515
Se3 0.00059 0.00477 0.00743
Sr1 0.00007 0.00814 -0.02278
Sr2 0.00075 -0.00010 0.01063
Sr3 -0.00038 0.00105 0.02826
Sr4 0.00612 -0.02382 0.00929

Si4 moved by 0.00001 0.00446 -0.01432; energy -100541.041650
O1 0.01012 0.00326 -0.01570
O2 0.00301 -0.00153 -0.00795
O3 0.00029 -0.00089 0.00409
O4 -0.00178 -0.00458 0.00804
O5 -0.00648 -0.00761 -0.01036
O6 -0.00296 -0.00018 0.00082
O7 -0.00320 -0.00218 0.00530
O8 -0.00214 0.00531 0.00483
O9 -0.14950 0.09359 -0.27075
O10 0.14495 0.15206 -0.22603
O11 0.00154 -0.00090 0.01317
O12 -0.03768 -0.03501 -0.08389
O13 -0.00110 0.00068 0.00351
O14 0.00049 0.00002 0.00478
O15 -0.00056 -0.00414 -0.00588
O16 0.00037 -0.00061 -0.00029
O17 0.00526 -0.00135 0.00468
O18 -0.00356 -0.00330 0.00179
O19 0.00529 -0.00057 -0.00703
O20 0.02536 -0.00755 -0.06060
O21 -0.00363 -0.00117 0.00314
O22 -0.00007 0.00054 0.00616
O23 -0.00259 0.00717 0.00619
O24 0.00336 0.00273 0.00976
Si1 0.00573 -0.01873 -0.00398
Si2 0.00262 0.00890 -0.00774
Si3 -0.00317 0.00261 0.03249
Si4 0.01184 -0.20707 0.66440
Si5 0.00333 0.00416 0.00474
Cu1 -0.00028 0.00026 0.00053
Cu2 -0.02051 0.01932 0.00692
Cu3 -0.00021 0.00029 -0.00115
Cu4 -0.00155 -0.00427 -0.00709
Cu5 0.00111 0.00000 -0.00202
Cu6 0.00032 -0.00153 -0.00313
Cu7 -0.00030 -0.00059 -0.00205
Cu8 0.01989 -0.01656 -0.01716
Se1 0.00512 -0.00178 -0.01523
Se2 -0.00137 0.00338 -0.00513
Se3 -0.00078 -0.00063 -0.01044
Sr1 0.00172 -0.00609 0.02355
Sr2 -0.00109 0.00049 -0.00851
Sr3 -0.00098 -0.00020 -0.02894
Sr4 -0.00619 0.02422 -0.00784

Si5 moved by 0.01500 0.00001 0.00000; energy -100541.041727
O1 -0.00461 0.00687 0.00150
O2 0.07001 -0.04124 -0.07484
O3 0.00051 -0.00015 0.00101
O4 0.00032 -0.00051 0.00097
O5 0.00283 0.00242 0.00898
O6 0.00051 -0.00084 -0.00067
O7 -0.00573 -0.00274 -0.00108
O8 -0.00062 -0.00087 0.00274
O9 0.00040 0.00017 0.00036
O10 0.00031 -0.00506 0.00067
O11 -0.00368 0.00057 0.00252
O12 0.00537 0.00557 -0.00526
O13 0.00080 0.00096 -0.00130
O14 0.00135 0.00039 -0.00037
O15 0.12524 -0.12072 0.05793
O16 0.17921 0.10293 -0.07851
O17 0.00119 0.00036 0.00007
O18 0.27500 0.04429 0.12528
O19 -0.00278 -0.00004 0.00004
O20 -0.00143 0.00088 -0.00173
O21 -0.00809 0.00539 0.00004
O22 -0.00424 0.00356 -0.00043
O23 -0.00006 -0.00021 0.00089
O24 -0.00197 0.00090 0.00008
Si1 0.00071 -0.00092 0.00192
Si2 -0.00231 0.00433 -0.00447
Si3 -0.00180 -0.02842 -0.01243
Si4 0.00111 0.00184 -0.00073
Si5 -0.68699 0.01885 -0.02393
Cu1 0.00106 0.00077 -0.00080
Cu2 0.00218 -0.00012 -0.00092
Cu3 -0.00837 -0.00696 -0.01115
Cu4 0.00256 0.01629 0.00172
Cu5 -0.00300 0.00970 0.02436
Cu6 -0.00099 -0.00217 -0.02125
Cu7 0.00007 0.00004 0.00030
Cu8 -0.00008 -0.00052 0.00054
Se1 0.00345 0.00011 -0.00566
Se2 -0.00092 -0.00130 0.00119
Se3 0.01041 -0.01660 0.00896
Sr1 -0.00608 0.00308 0.00232
Sr2 0.00158 0.00073 0.00158
Sr3 -0.00030 0.00057 0.00035
Sr4 0.05790 -0.00219 -0.00080

Si5 moved by -0.01500 -0.00001 0.00000; energy -100541.041608
O1 0.00191 -0.00741 -0.00228
O2 -0.07106 0.03953 0.07386
O3 -0.00093 0.00134 -0.00151
O4 -0.00016 0.00100 -0.00073
O5 -0.00121 -0.00483 -0.00779
O6 -0.00139 0.00325 0.00151
O7 0.00636 0.00329 0.00146
O8 -0.00045 0.00553 -0.00236
O9 0.00041 -0.00064 -0.00053
O10 0.00253 0.00500 -0.00070
O11 0.00208 -0.00069 -0.00084
O12 -0.00532 -0.00570 0.00477
O13 -0.00337 0.00089 -0.00022
O14 -0.00068 0.00122 0.00144
O15 -0.12433 0.11386 -0.05796
O16 -0.17144 -0.09521 0.06748
O17 0.00018 -0.00160 0.00089
O18 -0.29722 -0.05146 -0.14432
O19 0.00336 0.00114 -0.00021
O20 0.00267 -0.00012 0.00115
O21 0.00768 -0.00545 -0.00044
O22 0.00336 -0.00586 0.00089
O23 0.00110 0.00123 0.00176
O24 0.00180 -0.00061 0.00174
Si1 -0.00361 -0.00457 -0.00365
Si2 0.00191 -0.00322 0.00189
Si3 0.00273 0.02654 0.01157
Si4 -0.00590 0.00196 0.00123
Si5 0.70115 -0.01928 0.05213
Cu1 -0.00030 -0.00025 0.00137
Cu2 0.00086 0.00031 0.00009
Cu3 0.00733 0.00736 0.01204
Cu4 -0.00377 -0.01605 -0.00113
Cu5 0.00432 -0.01012 -0.02244
Cu6 0.00081 0.00116 0.02059
Cu7 0.00131 -0.00032 0.00108
Cu8 -0.00014 0.00024 -0.00030
Se1 -0.00208 -0.00562 0.00168
Se2 0.00278 0.00246 -0.00109
Se3 -0.01048 0.02069 -0.01213
Sr1 0.00801 -0.00092 -0.00154
Sr2 -0.00195 -0.00033 0.00056
Sr3 -0.00115 0.00026 -0.00126
Sr4 -0.05770 0.00198 0.00225

Si5 moved by -0.00396 0.01447 0.00000; energy -100541.042005
O1 0.00652 -0.01613 -0.00322
O2 -0.06106 0.11500 0.12642
O3 -0.00065 0.00163 -0.00203
O4 -0.00127 0.00095 -0.00125
O5 -0.00184 -0.00562 -0.01214
O6 -0.00207 0.00628 0.00230
O7 0.00142 0.00151 -0.00063
O8 -0.00011 -0.00012 -0.00185
O9 -0.00067 -0.00409 0.00083
O10 -0.00488 -0.00394 0.00318
O11 0.00556 -0.00337 -0.00651
O12 -0.00965 -0.01688 -0.00084
O13 -0.00046 0.00075 0.00010
O14 0.00110 0.00081 0.00030
O15 -0.14865 0.28089 -0.10970
O16 0.04974 0.10068 -0.04009
O17 0.00133 -0.00107 0.00191
O18 -0.01919 0.04280 -0.00901
O19 0.00415 0.00325 0.00025
O20 0.00461 -0.00297 0.00464
O21 -0.00225 -0.00384 0.00246
O22 0.00127 -0.00653 -0.00097
O23 0.00151 0.00214 0.00197
O24 -0.00044 -0.00130 0.00082
Si1 -0.00449 -0.00885 -0.00650
Si2 0.00379 -0.00568 0.00429
Si3 -0.00705 0.05967 0.03944
Si4 0.00181 0.01479 -0.00051
Si5 0.19537 -0.61298 0.01352
Cu1 -0.00136 -0.00081 0.00217
Cu2 0.00039 0.00073 0.00015
Cu3 -0.00458 0.03514 0.02336
Cu4 0.00376 0.01405 -0.00597
Cu5 0.00161 -0.00055 0.00164
Cu6 -0.00099 -0.00078 -0.01189
Cu7 0.00086 -0.00056 0.00120
Cu8 0.00292 0.00476 -0.00052
Se1 -0.00037 -0.00419 0.00649
Se2 -0.00075 0.00185 0.00084
Se3 -0.00524 0.01470 -0.00863
Sr1 0.00908 0.00998 -0.02259
Sr2 0.00027 0.00046 0.00291
Sr3 0.00002 0.00065 -0.00005
Sr4 -0.01904 -0.01325 0.00369

Si5 moved by 0.00396 -0.01447 0.00000; energy -100541.041904
O1 -0.00918 0.01562 0.00236
O2 0.05646 -0.11472 -0.11995
O3 0.00024 -0.00043 0.00156
O4 0.00143 -0.00046 0.00152
O5 0.00347 0.00326 0.01336
O6 0.00115 -0.00387 -0.00144
O7 -0.00083 -0.00099 0.00102
O8 -0.00095 0.00477 0.00226
O9 0.00148 0.00361 -0.00099
O10 0.00777 0.00367 -0.00320
O11 -0.00722 0.00318 0.00822
O12 0.00964 0.01672 0.00034
O13 -0.00213 0.00112 -0.00157
O14 -0.00048 0.00080 0.00086
O15 0.16531 -0.30930 0.12079
O16 -0.04871 -0.10261 0.03626
O17 0.00004 -0.00017 -0.00094
O18 0.01963 -0.04397 0.00839
O19 -0.00357 -0.00215 -0.00032
O20 -0.00336 0.00367 -0.00518
O21 0.00190 0.00399 -0.00296
O22 -0.00215 0.00424 0.00138
O23 -0.00047 -0.00113 0.00073
O24 0.00032 0.00157 0.00104
Si1 0.00163 0.00340 0.00468
Si2 -0.00419 0.00679 -0.00692
Si3 0.00788 -0.06160 -0.03969
Si4 -0.00657 -0.01089 0.00104
Si5 -0.20911 0.63624 -0.03086
Cu1 0.00211 0.00134 -0.00164
Cu2 0.00264 -0.00056 -0.00097
Cu3 0.00373 -0.03534 -0.02270
Cu4 -0.00508 -0.01392 0.00663
Cu5 -0.00017 0.00021 0.00057
Cu6 0.00083 -0.00035 0.01144
Cu7 0.00052 0.00028 0.00018
Cu8 -0.00315 -0.00504 0.00080
Se1 0.00178 -0.00128 -0.01053
Se2 0.00262 -0.00069 -0.00076
Se3 0.00499 -0.01064 0.00550
Sr1 -0.00719 -0.00785 0.02350
Sr2 -0.00065 -0.00005 -0.00082
Sr3 -0.00148 0.00018 -0.00090
Sr4 0.01908 0.01335 -0.00212

Si5 moved by -0.00001 -0.00446 0.01432; energy -100541.042032
O1 0.00803 -0.01238 -0.00509
O2 -0.06152 0.07047 0.18919
O3 -0.00106 0.00172 -0.00736
O4 -0.00184 -0.00126 -0.00747
O5 -0.00167 -0.00459 -0.01495
O6 -0.00308 0.00046 -0.00930
O7 -0.00271 -0.00238 -0.00194
O8 -0.00001 0.00457 -0.00127
O9 0.00056 -0.00012 -0.00242
O10 0.00340 0.00230 0.00590
O11 -0.00421 0.00155 0.00878
O12 -0.01230 -0.01241 0.00621
O13 -0.00166 0.00112 -0.00502
O14 -0.00052 -0.00005 -0.00377
O15 0.08687 -0.16498 0.12456
O16 -0.11376 -0.10569 0.12150
O17 -0.00152 0.00242 -0.00482
O18 0.13534 0.01003 0.13281
O19 0.00104 0.00102 -0.00240
O20 -0.00272 0.00126 -0.00309
O21 0.00028 0.00413 0.00403
O22 -0.00378 0.00446 0.00053
O23 -0.00035 0.00270 -0.00593
O24 -0.00224 0.00168 -0.00280
Si1 0.00451 -0.00537 0.00839
Si2 0.00054 0.00055 0.01575
Si3 0.00445 0.05078 0.03132
Si4 0.00316 0.00158 0.00006
Si5 -0.04079 0.20030 -0.61771
Cu1 0.00030 -0.00140 0.00414
Cu2 -0.00061 0.00024 0.00041
Cu3 -0.00532 -0.01003 -0.01676
Cu4 -0.00322 -0.01771 -0.00486
Cu5 0.00659 0.00868 0.01786
Cu6 -0.00805 -0.00432 0.02255
Cu7 0.00213 -0.00156 0.00369
Cu8 -0.00207 -0.00278 -0.00476
Se1 0.00015 0.00001 -0.00547
Se2 0.00283 -0.00074 0.00697
Se3 0.01321 -0.01414 0.00379
Sr1 -0.00390 -0.02028 0.02219
Sr2 -0.00007 0.00082 0.00912
Sr3 -0.00011 0.00086 0.00827
Sr4 0.00576 0.00847 -0.02083

Si5 moved by 0.00001 0.00446 -0.01432; energy -100541.041958
O1 -0.01071 0.01189 0.00435
O2 0.05501 -0.06506 -0.18213
O3 0.00065 -0.00054 0.00686
O4 0.00199 0.00173 0.00770
O5 0.00329 0.00212 0.01613
O6 0.00211 0.00195 0.01006
O7 0.00341 0.00297 0.00228
O8 -0.00105 0.00005 0.00161
O9 0.00026 -0.00034 0.00230
O10 -0.00053 -0.00248 -0.00583
O11 0.00261 -0.00174 -0.00723
O12 0.01227 0.01220 -0.00667
O13 -0.00093 0.00075 0.00356
O14 0.00116 0.00169 0.00493
O15 -0.08113 0.15464 -0.12538
O16 0.12230 0.11128 -0.12806
O17 0.00290 -0.00366 0.00579
O18 -0.14434 -0.01383 -0.13672
O19 -0.00046 0.00007 0.00234
O20 0.00391 -0.00049 0.00258
O21 -0.00058 -0.00402 -0.00460
O22 0.00292 -0.00679 -0.00014
O23 0.00137 -0.00167 0.00860
O24 0.00207 -0.00147 0.00456
Si1 -0.00727 -0.00014 -0.01019
Si2 -0.00093 0.00061 -0.01827
Si3 -0.00368 -0.05232 -0.03208
Si4 -0.00790 0.00225 0.00034
Si5 0.04200 -0.20557 0.61815
Cu1 0.00044 0.00192 -0.00359
Cu2 0.00367 -0.00005 -0.00125
Cu3 0.00432 0.01054 0.01774
Cu4 0.00203 0.01788 0.00558
Cu5 -0.00528 -0.00924 -0.01580
Cu6 0.00802 0.00326 -0.02328
Cu7 -0.00075 0.00128 -0.00230
Cu8 0.00185 0.00249 0.00499
Se1 0.00124 -0.00553 0.00162
Se2 -0.00097 0.00189 -0.00694
Se3 -0.01352 0.01835 -0.00670
Sr1 0.00572 0.02193 -0.02109
Sr2 -0.00030 -0.00044 -0.00696
Sr3 -0.00135 -0.00002 -0.00920
Sr4 -0.00583 -0.00839 0.02232

Cu1 moved by 0.01500 0.00001 0.00000; energy -100541.045003
O1 0.00095 -0.00225 0.00110
O2 -0.00101 -0.00007 0.00065
O3 0.09563 0.00700 0.08718
O4 -0.00493 0.00028 -0.00023
O5 0.00304 0.00176 0.00467
O6 -0.00816 0.00439 0.00344
O7 -0.00021 0.00009 0.00009
O8 -0.00169 0.00166 -0.00108
O9 0.00172 -0.00202 0.00039
O10 0.00217 -0.00135 -0.00120
O11 -0.00109 -0.00036 -0.00038
O12 -0.00145 -0.00211 0.00023
O13 -0.00207 0.00035 -0.00079
O14 0.00120 0.00040 -0.00026
O15 -0.00041 -0.00038 -0.00164
O16 -0.00085 -0.00038 -0.00184
O17 0.00100 -0.00021 0.00056
O18 -0.00074 -0.00043 -0.00167
O19 0.07591 0.01178 0.06456
O20 -0.00113 -0.00413 -0.00243
O21 0.00041 0.00051 -0.00092
O22 -0.00012 -0.00080 -0.00030
O23 0.00033 0.00314 -0.00075
O24 0.00040 0.00016 0.00126
Si1 0.03984 0.01778 0.00647
Si2 0.04060 0.00431 -0.00455
Si3 0.00072 0.00399 -0.00947
Si4 -0.00256 0.00589 0.00213
Si5 0.00311 -0.00247 0.00248
Cu1 -0.24972 -0.03101 -0.15302
Cu2 0.00463 -0.01578 0.00208
Cu3 -0.00060 0.00031 0.00071
Cu4 -0.00057 0.00014 0.00074
Cu5 0.00054 -0.00021 0.00138
Cu6 0.00013 -0.00072 0.00005
Cu7 0.00391 -0.00441 0.00401
Cu8 -0.00039 0.00003 0.00052
Se1 0.00163 -0.00192 -0.00005
Se2 0.00042 0.00480 0.00229
Se3 -0.00084 0.00157 -0.00067
Sr1 0.00182 -0.00105 -0.00157
Sr2 0.00026 -0.00318 -0.00650
Sr3 -0.00178 0.00428 -0.00245
Sr4 -0.00004 0.00060 0.00479

Cu1 moved by -0.01500 -0.00001 0.00000; energy -100541.044994
O1 -0.00352 0.00163 -0.00189
O2 -0.00091 -0.00223 -0.00263
O3 -0.09145 -0.00551 -0.08097
O4 0.00511 0.00026 0.00046
O5 -0.00137 -0.00395 -0.00368
O6 0.00741 -0.00199 -0.00258
O7 0.00087 0.00048 0.00030
O8 0.00064 0.00299 0.00148
O9 -0.00094 0.00158 -0.00055
O10 0.00068 0.00115 0.00122
O11 -0.00050 0.00018 0.00201
O12 0.00140 0.00189 -0.00069
O13 -0.00053 0.00151 -0.00067
O14 -0.00056 0.00122 0.00143
O15 0.00079 -0.00107 -0.00030
O16 -0.00017 -0.00093 -0.00096
O17 0.00038 -0.00104 0.00041
O18 -0.00164 -0.00111 -0.00092
O19 -0.07937 -0.01129 -0.07026
O20 0.00234 0.00483 0.00190
O21 -0.00078 -0.00044 0.00040
O22 -0.00075 -0.00148 0.00078
O23 0.00052 -0.00253 0.00382
O24 -0.00057 0.00009 0.00056
Si1 -0.04339 -0.02373 -0.00859
Si2 -0.04031 -0.00318 0.00228
Si3 0.00025 -0.00561 0.00847
Si4 -0.00218 -0.00203 -0.00168
Si5 0.00175 0.00077 0.00364
Cu1 0.24998 0.03191 0.15236
Cu2 -0.00178 0.01635 -0.00310
Cu3 -0.00040 -0.00012 0.00009
Cu4 -0.00071 0.00010 -0.00009
Cu5 0.00081 -0.00024 0.00054
Cu6 -0.00027 -0.00035 -0.00069
Cu7 -0.00252 0.00415 -0.00263
Cu8 0.00015 -0.00032 -0.00027
Se1 -0.00025 -0.00361 -0.00388
Se2 0.00144 -0.00362 -0.00218
Se3 0.00064 0.00258 -0.00236
Sr1 0.00008 0.00310 0.00237
Sr2 -0.00065 0.00358 0.00874
Sr3 0.00034 -0.00344 0.00154
Sr4 -0.00005 -0.00056 -0.00323

Cu1 moved by -0.00396 0.01447 0.00000; energy -100541.046520
O1 -0.00091 0.00121 -0.00152
O2 -0.00133 -0.00065 0.00063
O3 -0.01717 0.01546 -0.01630
O4 0.00085 0.00108 -0.00131
O5 0.00024 -0.00054 -0.00140
O6 -0.00348 0.00261 -0.00150
O7 0.00010 0.00023 0.00068
O8 -0.00130 0.00233 -0.00001
O9 -0.00016 -0.00020 -0.00171
O10 0.00163 -0.00026 0.00035
O11 -0.00069 -0.00016 0.00170
O12 -0.00025 -0.00093 0.00075
O13 -0.00132 0.00077 0.00038
O14 0.00057 0.00127 0.00114
O15 0.00000 -0.00069 -0.00042
O16 -0.00073 -0.00066 -0.00066
O17 0.00082 -0.00154 0.00011
O18 -0.00107 -0.00071 -0.00050
O19 -0.01412 0.01047 -0.01445
O20 0.00082 0.00062 -0.00333
O21 -0.00078 -0.00005 0.00078
O22 -0.00023 -0.00111 0.00114
O23 -0.00194 0.00007 -0.00259
O24 0.00062 0.00006 0.00276
Si1 0.01043 -0.00465 0.01436
Si2 0.00013 -0.00554 0.00828
Si3 0.00158 0.00049 -0.00467
Si4 -0.00307 0.00414 0.00071
Si5 0.00273 -0.00135 0.00127
Cu1 0.03631 -0.03898 0.02488
Cu2 -0.00606 0.01020 -0.00431
Cu3 -0.00045 -0.00008 0.00004
Cu4 -0.00066 0.00015 -0.00027
Cu5 0.00068 -0.00029 0.00046
Cu6 0.00012 -0.00074 -0.00085
Cu7 -0.00022 0.00016 -0.00039
Cu8 -0.00015 -0.00003 -0.00045
Se1 0.00078 -0.00269 -0.00315
Se2 0.00103 0.00284 0.00096
Se3 -0.00026 0.00207 -0.00336
Sr1 -0.00204 0.00506 0.00408
Sr2 0.00025 -0.00243 -0.00123
Sr3 -0.00111 0.00306 -0.00087
Sr4 -0.00016 -0.00011 -0.00019

Cu1 moved by 0.00396 -0.01447 0.00000; energy -100541.046518
O1 -0.00172 -0.00181 0.00072
O2 -0.00055 -0.00163 -0.00267
O3 0.01660 -0.01417 0.01553
O4 -0.00061 -0.00050 0.00153
O5 0.00117 -0.00192 0.00245
O6 0.00257 -0.00020 0.00236
O7 0.00056 0.00034 -0.00029
O8 0.00026 0.00232 0.00043
O9 0.00097 -0.00030 0.00156
O10 0.00123 0.00003 -0.00033
O11 -0.00091 -0.00002 -0.00008
O12 0.00021 0.00072 -0.00119
O13 -0.00127 0.00110 -0.00182
O14 0.00007 0.00036 0.00005
O15 0.00039 -0.00078 -0.00153
O16 -0.00028 -0.00065 -0.00216
O17 0.00055 0.00029 0.00085
O18 -0.00131 -0.00083 -0.00211
O19 0.01473 -0.00972 0.01444
O20 0.00042 0.00003 0.00279
O21 0.00041 0.00011 -0.00130
O22 -0.00063 -0.00118 -0.00066
O23 0.00312 0.00097 0.00526
O24 -0.00079 0.00019 -0.00094
Si1 -0.01311 -0.00041 -0.01640
Si2 -0.00080 0.00633 -0.01063
Si3 -0.00058 -0.00231 0.00372
Si4 -0.00172 -0.00019 -0.00029
Si5 0.00211 -0.00032 0.00492
Cu1 -0.03496 0.03914 -0.02336
Cu2 0.00847 -0.00953 0.00299
Cu3 -0.00054 0.00027 0.00076
Cu4 -0.00062 0.00009 0.00091
Cu5 0.00067 -0.00016 0.00147
Cu6 -0.00026 -0.00033 0.00020
Cu7 0.00158 -0.00038 0.00174
Cu8 -0.00009 -0.00025 0.00069
Se1 0.00060 -0.00286 -0.00078
Se2 0.00082 -0.00168 -0.00085
Se3 0.00007 0.00208 0.00033
Sr1 0.00404 -0.00301 -0.00335
Sr2 -0.00057 0.00281 0.00331
Sr3 -0.00035 -0.00224 -0.00004
Sr4 0.00008 0.00014 0.00177

Cu1 moved by -0.00001 -0.00446 0.01432; energy -100541.045676
O1 -0.00102 -0.00019 0.00054
O2 -0.00014 -0.00159 -0.00221
O3 0.07997 0.00214 0.09824
O4 -0.00397 -0.00243 0.00284
O5 0.00323 -0.00306 0.00536
O6 -0.00602 0.00025 0.00865
O7 0.00060 0.00026 -0.00062
O8 -0.00018 0.00166 -0.00081
O9 0.00096 0.00126 0.00188
O10 0.00162 -0.00086 -0.00056
O11 -0.00095 -0.00024 -0.00094
O12 0.00065 0.00083 -0.00124
O13 -0.00102 0.00174 -0.00055
O14 0.00027 0.00029 0.00094
O15 0.00026 -0.00151 -0.00206
O16 -0.00012 -0.00050 -0.00326
O17 -0.00025 0.00127 0.00096
O18 -0.00125 -0.00096 -0.00331
O19 0.04619 0.00100 0.07060
O20 -0.00007 -0.00212 0.00335
O21 0.00092 0.00046 -0.00217
O22 -0.00058 -0.00104 -0.00133
O23 0.00524 0.00045 0.00778
O24 -0.00087 0.00026 -0.00197
Si1 0.00115 0.01385 -0.03071
Si2 0.01031 0.00968 -0.02092
Si3 -0.00221 -0.00521 0.00213
Si4 -0.00263 0.00085 -0.00039
Si5 0.00125 0.00103 0.00802
Cu1 -0.13642 -0.00144 -0.16796
Cu2 0.00896 -0.01607 0.00325
Cu3 -0.00055 0.00045 0.00106
Cu4 -0.00063 -0.00004 0.00138
Cu5 0.00061 -0.00010 0.00177
Cu6 0.00003 -0.00056 0.00067
Cu7 0.00298 -0.00287 0.00380
Cu8 -0.00015 -0.00018 0.00095
Se1 0.00056 -0.00216 0.00034
Se2 0.00131 0.00040 -0.00149
Se3 -0.00024 0.00193 0.00190
Sr1 -0.00021 0.00202 -0.00177
Sr2 -0.00789 0.00284 0.01334
Sr3 -0.00025 -0.00283 -0.00052
Sr4 0.00057 0.00103 0.00507

Cu1 moved by 0.00001 0.00446 -0.01432; energy -100541.045673
O1 -0.00157 -0.00035 -0.00136
O2 -0.00172 -0.00071 0.00017
O3 -0.07442 0.00006 -0.09491
O4 0.00419 0.00298 -0.00264
O5 -0.00187 0.00051 -0.00433
O6 0.00509 0.00217 -0.00783
O7 0.00005 0.00031 0.00101
O8 -0.00089 0.00299 0.00122
O9 -0.00018 -0.00174 -0.00203
O10 0.00123 0.00064 0.00058
O11 -0.00064 0.00006 0.00257
O12 -0.00071 -0.00105 0.00080
O13 -0.00156 0.00015 -0.00090
O14 0.00036 0.00135 0.00026
O15 0.00012 0.00006 0.00012
O16 -0.00090 -0.00081 0.00046
O17 0.00163 -0.00252 0.00001
O18 -0.00113 -0.00057 0.00073
O19 -0.04984 -0.00087 -0.07358
O20 0.00129 0.00280 -0.00387
O21 -0.00129 -0.00040 0.00165
O22 -0.00027 -0.00125 0.00181
O23 -0.00419 0.00064 -0.00519
O24 0.00071 -0.00001 0.00378
Si1 -0.00381 -0.01908 0.02869
Si2 -0.01089 -0.00876 0.01866
Si3 0.00321 0.00358 -0.00309
Si4 -0.00211 0.00304 0.00082
Si5 0.00363 -0.00275 -0.00193
Cu1 0.13599 0.00131 0.16767
Cu2 -0.00629 0.01661 -0.00416
Cu3 -0.00044 -0.00026 -0.00026
Cu4 -0.00066 0.00027 -0.00074
Cu5 0.00074 -0.00035 0.00015
Cu6 -0.00017 -0.00051 -0.00132
Cu7 -0.00159 0.00263 -0.00243
Cu8 -0.00010 -0.00011 -0.00070
Se1 0.00082 -0.00338 -0.00428
Se2 0.00055 0.00071 0.00158
Se3 0.00004 0.00223 -0.00494
Sr1 0.00208 0.00009 0.00262
Sr2 0.00735 -0.00238 -0.01095
Sr3 -0.00119 0.00364 -0.00038
Sr4 -0.00067 -0.00100 -0.00353

Cu2 moved by 0.01500 0.00001 0.00000; energy -100541.046553
O1 -0.00524 0.00358 -0.00147
O2 -0.00439 0.00260 0.00039
O3 -0.00014 -0.00020 0.00015
O4 -0.00149 -0.00107 0.00032
O5 -0.00298 0.00090 -0.00461
O6 -0.00108 0.00221 -0.00038
O7 -0.00005 0.00002 0.00106
O8 -0.00082 0.00235 0.00070
O9 0.01614 -0.02005 -0.01046
O10 0.00323 -0.00047 -0.00585
O11 -0.00094 -0.00021 0.00138
O12 -0.00763 -0.00257 -0.00131
O13 -0.00133 0.00122 0.00021
O14 0.00090 0.00086 0.00105
O15 -0.00028 -0.00071 -0.00074
O16 -0.00087 -0.00073 -0.00065
O17 0.00157 -0.00046 0.00070
O18 -0.00090 -0.00047 -0.00063
O19 0.00458 -0.03093 -0.00093
O20 -0.00412 0.00124 -0.00211
O21 -0.00075 0.00050 0.00192
O22 -0.00033 -0.00128 0.00093
O23 0.00062 0.00205 0.00246
O24 0.00051 0.00057 0.00275
Si1 0.00169 0.00073 -0.00239
Si2 0.00511 0.00222 -0.00002
Si3 0.02783 -0.01134 0.00312
Si4 0.01294 -0.00694 0.02071
Si5 0.00308 -0.00183 0.00053
Cu1 0.00365 -0.00653 0.00625
Cu2 -0.04392 0.05717 -0.00147
Cu3 -0.00048 0.00034 -0.00005
Cu4 -0.00087 0.00018 0.00013
Cu5 0.00064 -0.00023 0.00045
Cu6 -0.00003 -0.00067 -0.00088
Cu7 0.00080 -0.00014 0.00041
Cu8 -0.00225 0.00201 -0.00214
Se1 0.00151 -0.00257 -0.00323
Se2 0.00006 0.00064 0.00026
Se3 0.00046 0.00217 -0.00394
Sr1 -0.00295 0.00748 0.00333
Sr2 -0.00102 0.00086 -0.00101
Sr3 -0.00011 -0.00140 -0.00649
Sr4 -0.00035 -0.00111 0.00151

Cu2 moved by -0.01500 -0.00001 0.00000; energy -100541.046500
O1 0.00312 -0.00364 0.00047
O2 0.00252 -0.00484 -0.00246
O3 -0.00023 0.00141 -0.00064
O4 0.00170 0.00157 -0.00018
O5 0.00460 -0.00329 0.00569
O6 0.00008 0.00029 0.00125
O7 0.00070 0.00054 -0.00068
O8 -0.00025 0.00230 -0.00033
O9 -0.01621 0.02125 0.01064
O10 -0.00036 0.00027 0.00579
O11 -0.00066 0.00003 0.00023
O12 0.00739 0.00230 0.00077
O13 -0.00126 0.00064 -0.00164
O14 -0.00026 0.00076 0.00012
O15 0.00068 -0.00074 -0.00121
O16 -0.00014 -0.00059 -0.00216
O17 -0.00018 -0.00079 0.00027
O18 -0.00147 -0.00107 -0.00198
O19 -0.00517 0.03230 0.00120
O20 0.00514 -0.00053 0.00150
O21 0.00039 -0.00043 -0.00244
O22 -0.00053 -0.00100 -0.00047
O23 0.00039 -0.00101 0.00029
O24 -0.00067 -0.00031 -0.00093
Si1 -0.00431 -0.00632 0.00040
Si2 -0.00566 -0.00129 -0.00245
Si3 -0.02672 0.00937 -0.00401
Si4 -0.01750 0.01106 -0.02000
Si5 0.00176 0.00014 0.00562
Cu1 -0.00276 0.00676 -0.00557
Cu2 0.04829 -0.05922 0.00013
Cu3 -0.00052 -0.00014 0.00085
Cu4 -0.00041 0.00006 0.00051
Cu5 0.00071 -0.00022 0.00148
Cu6 -0.00010 -0.00041 0.00023
Cu7 0.00059 -0.00014 0.00097
Cu8 0.00199 -0.00227 0.00238
Se1 -0.00013 -0.00295 -0.00066
Se2 0.00178 0.00056 -0.00017
Se3 -0.00067 0.00198 0.00091
Sr1 0.00474 -0.00537 -0.00249
Sr2 0.00067 -0.00050 0.00316
Sr3 -0.00133 0.00230 0.00551
Sr4 0.00029 0.00114 0.00008

Cu2 moved by -0.00396 0.01447 0.00000; energy -100541.045047
O1 0.00657 0.00046 -0.00366
O2 0.00007 0.00050 -0.00164
O3 -0.00149 0.00239 -0.00034
O4 0.00027 0.00170 0.00048
O5 0.00024 0.00199 -0.00032
O6 -0.00427 0.00130 0.00188
O7 0.00032 0.00044 0.00008
O8 -0.00061 0.00247 0.00035
O9 -0.05050 0.10070 0.03128
O10 0.00205 -0.00294 0.00508
O11 -0.00069 -0.00043 0.00109
O12 0.00027 0.00203 0.00151
O13 -0.00105 0.00124 -0.00019
O14 0.00013 0.00111 0.00080
O15 -0.00030 -0.00168 -0.00079
O16 -0.00053 -0.00042 -0.00174
O17 -0.00048 -0.00050 -0.00037
O18 -0.00090 -0.00103 -0.00173
O19 -0.00384 0.09421 0.02093
O20 0.00294 -0.01076 -0.00027
O21 0.00002 0.00048 -0.00064
O22 -0.00044 -0.00099 0.00048
O23 -0.00053 -0.00470 0.00620
O24 -0.00004 -0.00018 0.00078
Si1 0.01268 0.02003 -0.01179
Si2 0.00031 -0.00386 -0.00260
Si3 -0.00004 -0.00639 -0.00069
Si4 -0.02366 0.01800 -0.02043
Si5 0.00204 0.00002 0.00409
Cu1 -0.01559 0.00734 -0.01571
Cu2 0.07203 -0.23223 -0.02008
Cu3 -0.00053 0.00018 0.00037
Cu4 -0.00074 -0.00010 -0.00024
Cu5 0.00070 -0.00016 0.00104
Cu6 -0.00004 -0.00054 -0.00033
Cu7 0.00055 0.00029 0.00049
Cu8 -0.00041 -0.00123 0.00027
Se1 0.00073 -0.00300 -0.00226
Se2 0.00128 -0.00114 -0.00059
Se3 -0.00015 0.00177 -0.00138
Sr1 0.00580 0.00962 -0.00067
Sr2 -0.00005 -0.00057 0.00007
Sr3 -0.00213 0.00196 0.00540
Sr4 -0.00003 0.00260 0.00573

Cu2 moved by 0.00396 -0.01447 0.00000; energy -100541.045050
O1 -0.00916 -0.00133 0.00287
O2 -0.00194 -0.00283 -0.00043
O3 0.00116 -0.00122 -0.00011
O4 -0.00012 -0.00121 -0.00028
O5 0.00135 -0.00446 0.00142
O6 0.00333 0.00113 -0.00105
O7 0.00034 0.00012 0.00031
O8 -0.00046 0.00217 0.00003
O9 0.04633 -0.09237 -0.02868
O10 0.00079 0.00285 -0.00507
O11 -0.00091 0.00026 0.00052
O12 -0.00047 -0.00223 -0.00204
O13 -0.00156 0.00062 -0.00129
O14 0.00051 0.00051 0.00036
O15 0.00070 0.00023 -0.00115
O16 -0.00048 -0.00090 -0.00108
O17 0.00186 -0.00074 0.00134
O18 -0.00148 -0.00052 -0.00088
O19 0.00492 -0.10328 -0.02243
O20 -0.00180 0.01153 -0.00029
O21 -0.00039 -0.00042 0.00012
O22 -0.00042 -0.00130 -0.00001
O23 0.00159 0.00573 -0.00354
O24 -0.00012 0.00043 0.00103
Si1 -0.01561 -0.02589 0.01006
Si2 -0.00074 0.00493 0.00012
Si3 0.00102 0.00463 -0.00019
Si4 0.01869 -0.01396 0.02070
Si5 0.00280 -0.00168 0.00209
Cu1 0.01711 -0.00742 0.01696
Cu2 -0.06490 0.23474 0.01739
Cu3 -0.00047 0.00002 0.00043
Cu4 -0.00055 0.00034 0.00090
Cu5 0.00065 -0.00029 0.00089
Cu6 -0.00010 -0.00054 -0.00031
Cu7 0.00083 -0.00057 0.00089
Cu8 0.00017 0.00096 -0.00002
Se1 0.00065 -0.00253 -0.00165
Se2 0.00058 0.00235 0.00072
Se3 -0.00005 0.00238 -0.00164
Sr1 -0.00388 -0.00748 0.00146
Sr2 -0.00033 0.00096 0.00207
Sr3 0.00066 -0.00110 -0.00630
Sr4 -0.00005 -0.00261 -0.00426

Cu2 moved by -0.00001 -0.00446 0.01432; energy -100541.046549
O1 -0.00314 -0.00214 0.00459
O2 0.00076 -0.00379 -0.00129
O3 0.00143 -0.00014 -0.00019
O4 0.00107 0.00131 -0.00006
O5 0.00492 -0.00416 0.00460
O6 0.00053 0.00157 0.00056
O7 0.00062 0.00036 -0.00054
O8 -0.00034 0.00211 -0.00051
O9 0.01009 -0.01631 0.00755
O10 0.00030 -0.00044 0.00318
O11 -0.00077 0.00017 0.00007
O12 0.00685 0.00000 0.00112
O13 -0.00097 0.00146 -0.00001
O14 0.00004 0.00088 0.00103
O15 0.00071 -0.00030 -0.00082
O16 -0.00036 -0.00078 -0.00167
O17 0.00028 0.00001 0.00055
O18 -0.00139 -0.00087 -0.00156
O19 0.00207 -0.01313 0.00437
O20 0.00287 0.00299 0.00058
O21 0.00036 -0.00017 -0.00143
O22 -0.00031 -0.00122 -0.00075
O23 0.00086 0.00126 0.00046
O24 -0.00050 -0.00013 -0.00049
Si1 -0.00494 -0.01265 0.00377
Si2 -0.00484 0.00061 -0.00283
Si3 -0.01265 0.00648 -0.00311
Si4 -0.00025 -0.00447 -0.00293
Si5 0.00200 -0.00060 0.00396
Cu1 0.00775 -0.00459 0.00766
Cu2 -0.01675 0.04901 -0.02954
Cu3 -0.00067 -0.00007 0.00070
Cu4 -0.00032 0.00027 0.00070
Cu5 0.00081 -0.00029 0.00115
Cu6 0.00006 -0.00053 -0.00012
Cu7 0.00087 -0.00045 0.00106
Cu8 0.00190 0.00082 -0.00098
Se1 -0.00009 -0.00263 -0.00045
Se2 0.00073 -0.00039 -0.00157
Se3 -0.00111 0.00236 0.00081
Sr1 0.00157 -0.00525 -0.00219
Sr2 0.00083 0.00001 0.00269
Sr3 -0.00121 0.00279 0.00223
Sr4 0.00034 0.00098 -0.00035

Cu2 moved by 0.00001 0.00446 -0.01432; energy -100541.046565
O1 0.00085 0.00159 -0.00550
O2 -0.00263 0.00148 -0.00078
O3 -0.00181 0.00135 -0.00029
O4 -0.00080 -0.00075 0.00022
O5 -0.00331 0.00167 -0.00345
O6 -0.00152 0.00094 0.00033
O7 0.00003 0.00020 0.00092
O8 -0.00072 0.00253 0.00088
O9 -0.00938 0.01553 -0.00741
O10 0.00256 0.00033 -0.00328
O11 -0.00083 -0.00036 0.00152
O12 -0.00701 -0.00025 -0.00164
O13 -0.00163 0.00040 -0.00142
O14 0.00059 0.00073 0.00017
O15 -0.00031 -0.00116 -0.00115
O16 -0.00064 -0.00054 -0.00117
O17 0.00111 -0.00126 0.00044
O18 -0.00100 -0.00067 -0.00107
O19 -0.00156 0.01408 -0.00434
O20 -0.00181 -0.00228 -0.00117
O21 -0.00073 0.00024 0.00089
O22 -0.00056 -0.00105 0.00122
O23 0.00016 -0.00024 0.00231
O24 0.00033 0.00039 0.00231
Si1 0.00229 0.00706 -0.00579
Si2 0.00429 0.00035 0.00017
Si3 0.01359 -0.00824 0.00221
Si4 -0.00427 0.00823 0.00375
Si5 0.00284 -0.00107 0.00225
Cu1 -0.00676 0.00473 -0.00703
Cu2 0.01937 -0.04785 0.02833
Cu3 -0.00032 0.00027 0.00011
Cu4 -0.00096 -0.00004 -0.00003
Cu5 0.00054 -0.00016 0.00078
Cu6 -0.00020 -0.00055 -0.00052
Cu7 0.00052 0.00016 0.00032
Cu8 -0.00218 -0.00115 0.00131
Se1 0.00146 -0.00289 -0.00342
Se2 0.00111 0.00161 0.00163
Se3 0.00092 0.00178 -0.00384
Sr1 0.00025 0.00727 0.00303
Sr2 -0.00116 0.00034 -0.00054
Sr3 -0.00027 -0.00184 -0.00319
Sr4 -0.00041 -0.00097 0.00194

Cu3 moved by 0.01500 0.00001 0.00000; energy -100541.046398
O1 -0.00047 -0.00014 -0.00071
O2 0.00035 -0.00257 -0.00054
O3 0.00022 0.00069 -0.00003
O4 -0.00030 0.00024 0.00084
O5 0.00098 -0.00112 0.00043
O6 -0.00049 0.00129 0.00056
O7 -0.00356 -0.00223 0.00325
O8 -0.00184 0.00515 0.00400
O9 0.00009 -0.00019 0.00023
O10 0.00108 -0.00066 -0.00147
O11 0.00634 -0.00144 0.01150
O12 -0.00140 0.00022 -0.00120
O13 -0.00072 0.00067 -0.00054
O14 0.00037 0.00068 0.00060
O15 0.02100 0.02323 0.02587
O16 0.00015 0.00008 -0.00139
O17 0.00098 -0.00051 0.00037
O18 0.00017 -0.00106 -0.00074
O19 0.00028 0.00036 -0.00003
O20 0.00026 -0.00004 -0.00071
O21 -0.00271 0.00185 0.00195
O22 0.01695 0.01107 0.02689
O23 0.00034 0.00047 0.00109
O24 -0.00223 -0.00157 -0.00060
Si1 -0.00121 -0.00232 -0.00083
Si2 -0.00047 0.00031 -0.00176
Si3 -0.00033 -0.00203 0.00029
Si4 0.00079 0.00209 0.00002
Si5 -0.00521 -0.00751 -0.00382
Cu1 0.00027 0.00028 0.00023
Cu2 0.00154 0.00007 -0.00060
Cu3 -0.06268 -0.04401 -0.03616
Cu4 0.00229 -0.00482 0.00251
Cu5 0.00305 -0.00113 0.00361
Cu6 -0.00043 -0.00133 -0.00008
Cu7 -0.00014 -0.00052 0.00020
Cu8 0.01185 0.00526 -0.00617
Se1 0.00681 0.00102 -0.02747
Se2 -0.00001 0.00025 0.00014
Se3 0.00046 0.01212 -0.00340
Sr1 -0.00006 0.00092 -0.00105
Sr2 0.00244 -0.00044 0.00250
Sr3 -0.00031 0.00141 -0.00025
Sr4 0.00555 0.00589 0.00246

Cu3 moved by -0.01500 -0.00001 0.00000; energy -100541.046413
O1 -0.00217 -0.00044 -0.00010
O2 -0.00233 0.00040 -0.00150
O3 -0.00063 0.00051 -0.00047
O4 0.00044 0.00026 -0.00060
O5 0.00060 -0.00131 0.00066
O6 -0.00043 0.00114 0.00031
O7 0.00418 0.00279 -0.00280
O8 0.00073 -0.00049 -0.00356
O9 0.00072 -0.00029 -0.00041
O10 0.00184 0.00045 0.00140
O11 -0.00705 0.00112 -0.00980
O12 0.00142 -0.00038 0.00070
O13 -0.00188 0.00119 -0.00089
O14 0.00027 0.00095 0.00059
O15 -0.02132 -0.02411 -0.02750
O16 -0.00116 -0.00129 -0.00152
O17 0.00041 -0.00074 0.00060
O18 -0.00258 -0.00065 -0.00194
O19 0.00033 0.00075 -0.00007
O20 0.00102 0.00074 0.00014
O21 0.00234 -0.00179 -0.00240
O22 -0.01758 -0.01397 -0.02687
O23 0.00070 0.00055 0.00157
O24 0.00201 0.00165 0.00235
Si1 -0.00168 -0.00315 -0.00097
Si2 0.00010 0.00074 -0.00080
Si3 0.00121 0.00016 -0.00116
Si4 -0.00561 0.00175 0.00054
Si5 0.01049 0.00538 0.01031
Cu1 0.00047 0.00024 0.00034
Cu2 0.00150 0.00012 -0.00022
Cu3 0.06178 0.04496 0.03713
Cu4 -0.00355 0.00494 -0.00185
Cu5 -0.00174 0.00074 -0.00177
Cu6 0.00030 0.00025 -0.00055
Cu7 0.00150 0.00024 0.00118
Cu8 -0.01282 -0.00615 0.00680
Se1 -0.00541 -0.00649 0.02309
Se2 0.00185 0.00093 -0.00005
Se3 -0.00068 -0.00744 0.00018
Sr1 0.00204 0.00125 0.00179
Sr2 -0.00274 0.00079 -0.00032
Sr3 -0.00115 -0.00055 -0.00067
Sr4 -0.00572 -0.00578 -0.00089

Cu3 moved by -0.00396 0.01447 0.00000; energy -100541.045730
O1 -0.00128 -0.00084 0.00048
O2 0.00012 -0.00505 -0.00281
O3 -0.00019 0.00049 -0.00106
O4 -0.00026 0.00033 -0.00107
O5 0.00082 -0.00160 0.00005
O6 -0.00054 0.00044 -0.00116
O7 0.00304 0.00264 -0.00109
O8 0.00001 0.00086 -0.00120
O9 0.00045 0.00037 -0.00035
O10 0.00214 0.00130 0.00030
O11 -0.00119 -0.00032 -0.00444
O12 0.00019 -0.00052 0.00052
O13 -0.00167 0.00104 -0.00096
O14 0.00042 0.00181 -0.00051
O15 0.01359 0.06164 0.06002
O16 -0.00184 -0.00395 0.00163
O17 0.00056 -0.00044 0.00006
O18 -0.00605 0.00318 0.00379
O19 -0.00013 0.00020 -0.00071
O20 -0.00046 0.00124 -0.00122
O21 0.00188 0.00130 0.00138
O22 0.01808 0.04371 0.05593
O23 0.00031 0.00026 0.00012
O24 0.00150 0.00041 0.00173
Si1 -0.00031 -0.00248 0.00118
Si2 -0.00029 0.00143 0.00042
Si3 0.00002 0.00286 0.00037
Si4 -0.00270 0.00007 -0.00045
Si5 -0.00228 0.03444 0.00516
Cu1 0.00060 0.00013 0.00063
Cu2 0.00174 0.00024 -0.00049
Cu3 -0.02662 -0.16587 -0.12964
Cu4 -0.00062 0.00298 -0.00073
Cu5 0.00015 -0.00133 -0.00181
Cu6 0.00047 -0.00053 -0.00100
Cu7 0.00095 0.00025 0.00120
Cu8 0.00244 0.00071 -0.00250
Se1 -0.00322 -0.00636 0.00772
Se2 0.00124 0.00028 0.00046
Se3 -0.00176 0.02702 0.00311
Sr1 -0.00045 -0.00223 0.00408
Sr2 0.00062 0.00007 0.00351
Sr3 -0.00099 0.00011 -0.00003
Sr4 0.00152 -0.00029 -0.00065

Cu3 moved by 0.00396 -0.01447 0.00000; energy -100541.045736
O1 -0.00135 0.00030 -0.00135
O2 -0.00210 0.00285 0.00075
O3 -0.00023 0.00071 0.00055
O4 0.00040 0.00018 0.00130
O5 0.00074 -0.00083 0.00104
O6 -0.00038 0.00199 0.00201
O7 -0.00238 -0.00208 0.00150
O8 -0.00109 0.00380 0.00159
O9 0.00036 -0.00085 0.00018
O10 0.00079 -0.00154 -0.00036
O11 -0.00035 0.00018 0.00612
O12 -0.00022 0.00034 -0.00099
O13 -0.00094 0.00082 -0.00049
O14 0.00021 -0.00018 0.00171
O15 -0.01178 -0.06042 -0.05781
O16 0.00084 0.00277 -0.00450
O17 0.00082 -0.00082 0.00091
O18 0.00330 -0.00461 -0.00651
O19 0.00073 0.00091 0.00062
O20 0.00171 -0.00053 0.00066
O21 -0.00240 -0.00131 -0.00182
O22 -0.02038 -0.04691 -0.05839
O23 0.00073 0.00076 0.00253
O24 -0.00182 -0.00037 -0.00007
Si1 -0.00256 -0.00299 -0.00298
Si2 -0.00008 -0.00038 -0.00296
Si3 0.00094 -0.00473 -0.00123
Si4 -0.00208 0.00379 0.00093
Si5 0.00741 -0.03566 0.00145
Cu1 0.00013 0.00038 -0.00005
Cu2 0.00129 -0.00006 -0.00033
Cu3 0.02633 0.16349 0.12936
Cu4 -0.00070 -0.00276 0.00137
Cu5 0.00103 0.00108 0.00351
Cu6 -0.00059 -0.00054 0.00037
Cu7 0.00043 -0.00052 0.00019
Cu8 -0.00279 -0.00104 0.00279
Se1 0.00454 0.00082 -0.01156
Se2 0.00062 0.00091 -0.00037
Se3 0.00166 -0.02273 -0.00636
Sr1 0.00238 0.00440 -0.00329
Sr2 -0.00095 0.00027 -0.00133
Sr3 -0.00048 0.00076 -0.00087
Sr4 -0.00171 0.00031 0.00219

Cu3 moved by -0.00001 -0.00446 0.01432; energy -100541.045983
O1 -0.00059 0.00028 -0.00058
O2 0.00098 -0.00376 -0.00176
O3 -0.00024 0.00077 -0.00138
O4 -0.00029 0.00014 -0.00111
O5 0.00041 -0.00071 -0.00123
O6 -0.00039 0.00073 -0.00081
O7 -0.00019 -0.00069 0.00033
O8 -0.00038 0.00303 -0.00008
O9 0.00040 -0.00022 -0.00110
O10 -0.00094 0.00072 0.00159
O11 -0.00419 -0.00031 0.00185
O12 -0.00032 0.00021 -0.00010
O13 -0.00136 0.00092 -0.00142
O14 0.00079 0.00087 0.00119
O15 0.01600 0.03924 0.06435
O16 -0.00074 -0.00490 0.00321
O17 0.00048 -0.00016 -0.00042
O18 0.00336 -0.00425 0.00131
O19 0.00011 0.00057 -0.00071
O20 -0.00033 -0.00011 -0.00178
O21 -0.00325 -0.00186 0.00327
O22 0.02666 0.03510 0.08290
O23 0.00034 0.00052 -0.00046
O24 -0.00110 -0.00395 -0.00147
Si1 -0.00099 -0.00205 0.00157
Si2 -0.00026 0.00039 0.00092
Si3 0.00204 -0.00193 0.00170
Si4 -0.00128 0.00199 0.00189
Si5 -0.00643 0.00849 -0.00791
Cu1 0.00059 0.00002 0.00076
Cu2 0.00101 -0.00010 -0.00011
Cu3 -0.02162 -0.08276 -0.15011
Cu4 -0.00157 0.00066 -0.00104
Cu5 0.00067 -0.00046 -0.00001
Cu6 -0.00033 -0.00030 -0.00158
Cu7 0.00076 -0.00017 0.00111
Cu8 -0.00401 -0.00427 0.00107
Se1 -0.00543 -0.00394 0.00226
Se2 0.00096 0.00020 0.00164
Se3 -0.00141 0.01896 -0.00935
Sr1 -0.00163 0.00108 0.00738
Sr2 0.00128 -0.00002 0.00412
Sr3 -0.00048 0.00080 0.00170
Sr4 0.00291 0.00118 -0.00162

Cu3 moved by 0.00001 0.00446 -0.01432; energy -100541.045967
O1 -0.00204 -0.00085 -0.00024
O2 -0.00293 0.00156 -0.00028
O3 -0.00019 0.00043 0.00087
O4 0.00044 0.00036 0.00133
O5 0.00114 -0.00172 0.00230
O6 -0.00053 0.00170 0.00165
O7 0.00091 0.00131 0.00007
O8 -0.00069 0.00155 0.00046
O9 0.00041 -0.00026 0.00093
O10 0.00382 -0.00095 -0.00163
O11 0.00263 0.00013 -0.00016
O12 0.00031 -0.00040 -0.00037
O13 -0.00124 0.00095 -0.00003
O14 -0.00015 0.00077 -0.00006
O15 -0.01497 -0.03788 -0.06501
O16 -0.00026 0.00362 -0.00607
O17 0.00089 -0.00109 0.00139
O18 -0.00570 0.00260 -0.00397
O19 0.00049 0.00054 0.00062
O20 0.00157 0.00082 0.00121
O21 0.00281 0.00206 -0.00366
O22 -0.02898 -0.04088 -0.08534
O23 0.00070 0.00050 0.00312
O24 0.00088 0.00408 0.00325
Si1 -0.00188 -0.00342 -0.00336
Si2 -0.00010 0.00066 -0.00345
Si3 -0.00106 0.00004 -0.00255
Si4 -0.00351 0.00188 -0.00139
Si5 0.01145 -0.01049 0.01427
Cu1 0.00014 0.00050 -0.00019
Cu2 0.00201 0.00027 -0.00070
Cu3 0.02183 0.08381 0.15245
Cu4 0.00025 -0.00040 0.00166
Cu5 0.00051 0.00015 0.00181
Cu6 0.00020 -0.00079 0.00095
Cu7 0.00062 -0.00010 0.00028
Cu8 0.00340 0.00370 -0.00076
Se1 0.00679 -0.00159 -0.00615
Se2 0.00090 0.00098 -0.00155
Se3 0.00132 -0.01451 0.00617
Sr1 0.00351 0.00110 -0.00646
Sr2 -0.00163 0.00039 -0.00195
Sr3 -0.00099 0.00005 -0.00261
Sr4 -0.00306 -0.00119 0.00315

Cu4 moved by 0.01500 0.00001 0.00000; energy -100541.046586
O1 -0.00364 0.00044 -0.00143
O2 -0.00146 -0.00109 -0.00168
O3 -0.00033 0.00042 -0.00019
O4 0.00025 0.00008 -0.00004
O5 0.00031 -0.00149 0.00125
O6 -0.00043 0.00112 0.00043
O7 0.00234 0.00098 -0.00226
O8 0.00074 -0.00019 0.00274
O9 0.00109 -0.00001 -0.00030
O10 0.00355 0.00051 0.00038
O11 0.00788 -0.01034 -0.00337
O12 0.00027 0.00134 -0.00064
O13 -0.00138 0.00113 -0.00096
O14 0.00036 0.00079 0.00053
O15 -0.00104 -0.00193 -0.00079
O16 0.00849 -0.01445 -0.00294
O17 0.00055 -0.00050 0.00041
O18 -0.00156 -0.00075 -0.00136
O19 0.00038 0.00071 -0.00007
O20 0.00088 0.00107 0.00006
O21 -0.00274 -0.00141 0.00215
O22 -0.00052 -0.00227 0.00238
O23 0.00061 0.00056 0.00155
O24 0.00162 0.00067 0.00459
Si1 -0.00167 -0.00297 -0.00103
Si2 -0.00027 0.00083 -0.00143
Si3 0.00477 0.00012 -0.00405
Si4 -0.00688 -0.00110 0.00022
Si5 0.00571 0.00467 0.00199
Cu1 0.00044 0.00026 0.00030
Cu2 0.00128 -0.00007 -0.00013
Cu3 0.00245 0.00093 -0.00027
Cu4 -0.03767 0.01960 -0.00765
Cu5 0.00042 -0.00039 0.00084
Cu6 -0.00064 -0.00125 0.00021
Cu7 0.00079 -0.00010 0.00098
Cu8 0.01213 0.00432 0.00540
Se1 -0.00161 -0.00436 0.01087
Se2 0.00116 0.00045 0.00011
Se3 0.00423 0.00371 -0.00838
Sr1 0.00163 0.00177 0.00116
Sr2 -0.00056 0.00099 0.00047
Sr3 -0.00079 -0.00016 -0.00047
Sr4 -0.00112 -0.00269 0.00041

Cu4 moved by -0.01500 -0.00001 0.00000; energy -100541.046609
O1 0.00097 -0.00102 0.00063
O2 -0.00046 -0.00125 -0.00034
O3 -0.00010 0.00077 -0.00031
O4 -0.00010 0.00041 0.00029
O5 0.00125 -0.00097 -0.00012
O6 -0.00049 0.00130 0.00041
O7 -0.00170 -0.00043 0.00263
O8 -0.00169 0.00475 -0.00238
O9 -0.00027 -0.00046 0.00017
O10 -0.00065 -0.00073 -0.00039
O11 -0.00954 0.01054 0.00474
O12 -0.00026 -0.00157 0.00008
O13 -0.00122 0.00076 -0.00047
O14 0.00027 0.00083 0.00065
O15 0.00139 0.00038 -0.00110
O16 -0.01003 0.01339 -0.00002
O17 0.00082 -0.00074 0.00056
O18 -0.00089 -0.00080 -0.00128
O19 0.00022 0.00039 -0.00002
O20 0.00034 -0.00031 -0.00059
O21 0.00219 0.00149 -0.00257
O22 -0.00041 -0.00008 -0.00194
O23 0.00043 0.00046 0.00114
O24 -0.00178 -0.00040 -0.00275
Si1 -0.00120 -0.00251 -0.00078
Si2 -0.00011 0.00025 -0.00114
Si3 -0.00373 -0.00188 0.00314
Si4 0.00203 0.00485 0.00016
Si5 -0.00063 -0.00624 0.00410
Cu1 0.00029 0.00026 0.00027
Cu2 0.00175 0.00025 -0.00070
Cu3 -0.00339 -0.00075 0.00110
Cu4 0.03570 -0.02002 0.00781
Cu5 0.00092 -0.00004 0.00109
Cu6 0.00049 0.00017 -0.00076
Cu7 0.00061 -0.00018 0.00043
Cu8 -0.01128 -0.00417 -0.00458
Se1 0.00307 -0.00139 -0.01436
Se2 0.00070 0.00072 -0.00002
Se3 -0.00427 0.00053 0.00525
Sr1 0.00027 0.00034 -0.00034
Sr2 0.00017 -0.00058 0.00166
Sr3 -0.00067 0.00099 -0.00047
Sr4 0.00099 0.00265 0.00112

Cu4 moved by -0.00396 0.01447 0.00000; energy -100541.045194
O1 -0.00078 0.00044 -0.00037
O2 -0.00308 0.00066 0.00263
O3 -0.00016 0.00061 -0.00019
O4 0.00032 0.00039 0.00050
O5 0.00126 -0.00040 0.00033
O6 -0.00031 0.00116 0.00068
O7 -0.00263 -0.00310 0.00329
O8 -0.00078 0.00416 0.00148
O9 -0.00018 -0.00018 -0.00079
O10 -0.00008 0.00013 0.00039
O11 -0.01658 0.08900 -0.00459
O12 0.00139 -0.00145 -0.00056
O13 -0.00139 0.00108 -0.00004
O14 -0.00019 0.00038 0.00031
O15 0.00021 -0.00840 0.00104
O16 -0.00949 0.10051 -0.01099
O17 0.00051 -0.00066 0.00035
O18 -0.00606 -0.00434 -0.00146
O19 0.00022 0.00028 0.00024
O20 0.00092 -0.00080 -0.00102
O21 0.00189 0.00121 -0.00192
O22 -0.00011 0.00136 -0.00064
O23 0.00045 0.00035 0.00137
O24 0.00006 0.00068 0.00036
Si1 -0.00143 -0.00179 -0.00087
Si2 -0.00044 0.00021 -0.00165
Si3 -0.00204 -0.00711 -0.00102
Si4 -0.00008 0.00340 0.00487
Si5 0.01712 0.01590 -0.00887
Cu1 0.00037 0.00029 0.00014
Cu2 0.00164 -0.00007 -0.00039
Cu3 -0.00601 0.00147 0.00161
Cu4 0.02934 -0.22425 0.04172
Cu5 0.00186 0.00079 0.00144
Cu6 -0.00017 0.00178 0.01057
Cu7 0.00027 -0.00045 -0.00005
Cu8 0.00136 -0.00213 -0.00094
Se1 -0.00564 0.01780 -0.04062
Se2 0.00091 0.00047 -0.00003
Se3 -0.00159 -0.00102 0.00301
Sr1 0.00116 0.00172 0.00019
Sr2 0.00111 -0.00005 0.00051
Sr3 -0.00068 0.00098 -0.00051
Sr4 -0.00245 0.00897 0.00050

Cu4 moved by 0.00396 -0.01447 0.00000; energy -100541.045184
O1 -0.00185 -0.00102 -0.00044
O2 0.00118 -0.00302 -0.00467
O3 -0.00027 0.00059 -0.00033
O4 -0.00016 0.00011 -0.00027
O5 0.00030 -0.00204 0.00076
O6 -0.00061 0.00126 0.00015
O7 0.00332 0.00367 -0.00291
O8 -0.00020 0.00050 -0.00140
O9 0.00099 -0.00028 0.00063
O10 0.00293 -0.00032 -0.00037
O11 0.01311 -0.08003 0.00436
O12 -0.00137 0.00120 0.00011
O13 -0.00121 0.00077 -0.00145
O14 0.00081 0.00124 0.00088
O15 0.00020 0.00690 -0.00296
O16 0.00837 -0.11196 0.00884
O17 0.00086 -0.00059 0.00061
O18 0.00366 0.00280 -0.00114
O19 0.00037 0.00082 -0.00034
O20 0.00030 0.00153 0.00046
O21 -0.00224 -0.00114 0.00143
O22 -0.00079 -0.00362 0.00112
O23 0.00059 0.00067 0.00129
O24 -0.00020 -0.00041 0.00150
Si1 -0.00143 -0.00368 -0.00090
Si2 0.00006 0.00087 -0.00088
Si3 0.00302 0.00533 0.00016
Si4 -0.00469 0.00040 -0.00437
Si5 -0.01238 -0.01774 0.01512
Cu1 0.00037 0.00022 0.00044
Cu2 0.00140 0.00025 -0.00043
Cu3 0.00495 -0.00126 -0.00080
Cu4 -0.02849 0.22549 -0.03878
Cu5 -0.00050 -0.00123 0.00048
Cu6 0.00003 -0.00296 -0.01147
Cu7 0.00115 0.00018 0.00146
Cu8 -0.00163 0.00182 0.00118
Se1 0.00684 -0.02296 0.03604
Se2 0.00096 0.00070 0.00014
Se3 0.00140 0.00516 -0.00615
Sr1 0.00073 0.00039 0.00064
Sr2 -0.00150 0.00044 0.00162
Sr3 -0.00078 -0.00015 -0.00041
Sr4 0.00240 -0.00893 0.00105

Cu4 moved by -0.00001 -0.00446 0.01432; energy -100541.046179
O1 0.00318 -0.00049 -0.00166
O2 0.00153 0.00350 0.00059
O3 -0.00096 0.00175 -0.00341
O4 -0.00027 0.00098 -0.00379
O5 0.00143 0.00274 -0.00706
O6 -0.00020 0.00076 -0.00150
O7 0.00329 0.00310 -0.00122
O8 -0.00327 0.00417 -0.00342
O9 -0.00208 -0.00144 -0.00355
O10 -0.00097 -0.00255 0.00163
O11 0.00115 -0.02807 0.02110
O12 -0.00278 -0.00063 0.00128
O13 -0.00178 0.00068 -0.00166
O14 0.00064 0.00100 -0.00044
O15 -0.00102 0.00026 0.00147
O16 -0.00188 -0.04390 0.00938
O17 0.00016 -0.00005 -0.00082
O18 0.00060 0.00037 0.00167
O19 0.00009 0.00057 -0.00073
O20 0.00114 -0.00486 -0.00366
O21 -0.00110 -0.00051 0.00189
O22 -0.00130 -0.00194 0.00191
O23 0.00050 0.00026 -0.00160
O24 0.00042 -0.00018 0.00185
Si1 -0.00129 -0.00101 0.00293
Si2 0.00114 -0.00154 0.00490
Si3 -0.01604 -0.01042 0.01199
Si4 0.00958 0.01695 0.01101
Si5 -0.00093 -0.01232 -0.00033
Cu1 0.00076 -0.00023 0.00125
Cu2 0.00132 -0.00046 -0.00027
Cu3 0.00306 -0.00085 -0.00140
Cu4 -0.01342 0.10438 -0.06431
Cu5 0.00014 -0.00063 0.00042
Cu6 -0.00012 0.00361 -0.00228
Cu7 0.00297 0.00143 0.00473
Cu8 0.00584 0.00122 0.00017
Se1 0.01015 -0.03993 0.02012
Se2 0.00168 0.00077 0.00212
Se3 0.00228 0.00439 -0.00524
Sr1 0.00099 0.00216 0.00149
Sr2 -0.00363 -0.00014 0.00494
Sr3 -0.00081 -0.00008 0.00280
Sr4 -0.00019 -0.00284 -0.00327

Cu4 moved by 0.00001 0.00446 -0.01432; energy -100541.046163
O1 -0.00573 -0.00011 0.00087
O2 -0.00340 -0.00575 -0.00253
O3 0.00054 -0.00055 0.00290
O4 0.00041 -0.00050 0.00405
O5 0.00017 -0.00514 0.00810
O6 -0.00073 0.00167 0.00234
O7 -0.00263 -0.00259 0.00149
O8 0.00245 0.00029 0.00333
O9 0.00285 0.00094 0.00340
O10 0.00377 0.00232 -0.00156
O11 -0.00340 0.03046 -0.02011
O12 0.00257 0.00067 -0.00094
O13 -0.00082 0.00124 0.00020
O14 0.00000 0.00063 0.00159
O15 0.00138 -0.00179 -0.00329
O16 0.00078 0.04130 -0.01315
O17 0.00121 -0.00119 0.00179
O18 -0.00306 -0.00194 -0.00427
O19 0.00050 0.00054 0.00066
O20 0.00008 0.00553 0.00309
O21 0.00075 0.00061 -0.00246
O22 0.00041 -0.00036 -0.00147
O23 0.00054 0.00076 0.00427
O24 -0.00059 0.00045 -0.00004
Si1 -0.00156 -0.00445 -0.00473
Si2 -0.00151 0.00259 -0.00744
Si3 0.01669 0.00847 -0.01272
Si4 -0.01413 -0.01284 -0.01046
Si5 0.00597 0.01067 0.00620
Cu1 -0.00003 0.00075 -0.00068
Cu2 0.00172 0.00064 -0.00056
Cu3 -0.00401 0.00106 0.00221
Cu4 0.01316 -0.10647 0.06593
Cu5 0.00122 0.00019 0.00153
Cu6 -0.00002 -0.00485 0.00183
Cu7 -0.00161 -0.00175 -0.00340
Cu8 -0.00606 -0.00150 0.00002
Se1 -0.00913 0.03554 -0.02377
Se2 0.00017 0.00039 -0.00201
Se3 -0.00249 -0.00023 0.00229
Sr1 0.00089 -0.00004 -0.00072
Sr2 0.00332 0.00056 -0.00281
Sr3 -0.00065 0.00092 -0.00370
Sr4 0.00005 0.00287 0.00472

Cu5 moved by 0.01500 0.00001 0.00000; energy -100541.046364
O1 -0.00133 0.00004 -0.00056
O2 -0.00013 0.00023 0.00076
O3 -0.00066 0.00052 -0.00008
O4 -0.00022 -0.00034 -0.00190
O5 0.00048 -0.00108 0.00061
O6 -0.00074 0.00085 0.00029
O7 -0.00432 -0.00506 0.00414
O8 -0.00076 -0.00312 -0.00146
O9 0.00058 -0.00032 -0.00009
O10 0.00180 -0.00052 0.00041
O11 -0.00345 -0.00228 0.00443
O12 -0.00004 -0.00013 -0.00007
O13 -0.00301 -0.00070 -0.00243
O14 0.01677 0.00085 -0.00843
O15 0.00147 -0.00136 0.00022
O16 0.00145 0.00141 -0.00218
O17 0.00054 -0.00192 0.00204
O18 0.01917 -0.01157 -0.04051
O19 0.00039 0.00067 0.00013
O20 0.00050 0.00033 -0.00020
O21 0.00000 0.00109 -0.00001
O22 -0.00064 -0.00001 0.00059
O23 0.00033 0.00041 0.00099
O24 0.00110 0.00191 0.00278
Si1 -0.00137 -0.00267 -0.00075
Si2 0.00126 0.00120 -0.00083
Si3 0.00082 -0.00159 -0.00056
Si4 -0.00215 0.00215 -0.00015
Si5 -0.00158 -0.00099 0.00921
Cu1 0.00023 0.00022 0.00021
Cu2 0.00148 0.00011 -0.00027
Cu3 0.00190 0.00030 0.00058
Cu4 -0.00089 0.00128 0.00013
Cu5 -0.06836 0.00209 0.04816
Cu6 0.01425 0.01017 0.00086
Cu7 0.00095 0.00077 0.00130
Cu8 -0.00073 -0.00025 0.00019
Se1 0.01932 0.00967 -0.00517
Se2 0.00711 0.00203 -0.01492
Se3 -0.00240 -0.00397 -0.00394
Sr1 0.00075 0.00122 0.00018
Sr2 -0.00363 0.00240 0.00400
Sr3 0.00058 -0.00204 0.00599
Sr4 0.00325 -0.00202 -0.00369

Cu5 moved by -0.01500 -0.00001 0.00000; energy -100541.046344
O1 -0.00129 -0.00062 -0.00026
O2 -0.00165 -0.00244 -0.00272
O3 0.00026 0.00067 -0.00042
O4 0.00038 0.00084 0.00217
O5 0.00110 -0.00137 0.00048
O6 -0.00018 0.00158 0.00055
O7 0.00374 0.00513 -0.00418
O8 -0.00029 0.00771 0.00186
O9 0.00023 -0.00015 -0.00006
O10 0.00105 0.00029 -0.00040
O11 0.00192 0.00210 -0.00282
O12 0.00001 -0.00007 -0.00044
O13 0.00054 0.00266 0.00126
O14 -0.01602 0.00099 0.00912
O15 -0.00099 -0.00016 -0.00216
O16 -0.00239 -0.00272 -0.00093
O17 0.00082 0.00075 -0.00106
O18 -0.02080 0.01030 0.03854
O19 0.00020 0.00043 -0.00022
O20 0.00073 0.00040 -0.00035
O21 -0.00040 -0.00101 -0.00053
O22 -0.00025 -0.00222 -0.00011
O23 0.00071 0.00060 0.00169
O24 -0.00131 -0.00166 -0.00099
Si1 -0.00149 -0.00281 -0.00105
Si2 -0.00167 -0.00012 -0.00174
Si3 0.00010 -0.00026 -0.00028
Si4 -0.00258 0.00172 0.00062
Si5 0.00574 -0.00082 -0.00317
Cu1 0.00051 0.00029 0.00036
Cu2 0.00156 0.00008 -0.00056
Cu3 -0.00288 -0.00011 0.00028
Cu4 -0.00039 -0.00102 0.00054
Cu5 0.06978 -0.00295 -0.04580
Cu6 -0.01341 -0.01050 -0.00147
Cu7 0.00042 -0.00105 0.00006
Cu8 0.00048 -0.00004 0.00007
Se1 -0.01819 -0.01526 0.00123
Se2 -0.00571 -0.00116 0.01484
Se3 0.00231 0.00800 0.00099
Sr1 0.00113 0.00089 0.00065
Sr2 0.00334 -0.00192 -0.00187
Sr3 -0.00198 0.00290 -0.00702
Sr4 -0.00318 0.00205 0.00527

Cu5 moved by -0.00396 0.01447 0.00000; energy -100541.046346
O1 -0.00111 -0.00081 -0.00005
O2 -0.00171 -0.00363 -0.00307
O3 -0.00023 0.00041 -0.00050
O4 -0.00036 0.00029 -0.00054
O5 0.00070 -0.00132 0.00012
O6 -0.00047 0.00112 0.00019
O7 -0.00184 0.00101 -0.00014
O8 -0.00069 0.00184 0.00007
O9 0.00040 -0.00016 -0.00002
O10 0.00124 0.00103 0.00011
O11 -0.00010 0.00019 0.00114
O12 -0.00022 -0.00050 -0.00003
O13 0.00025 0.00126 -0.00236
O14 -0.00433 0.02412 0.03259
O15 -0.00253 0.00146 -0.00289
O16 -0.00076 -0.00105 0.00141
O17 0.00177 -0.00028 -0.00050
O18 -0.01550 0.02145 0.04770
O19 0.00035 0.00050 -0.00037
O20 0.00048 0.00043 -0.00036
O21 -0.00085 -0.00285 -0.00026
O22 -0.00002 -0.00542 0.00198
O23 0.00052 0.00023 0.00084
O24 -0.00226 -0.00244 -0.00219
Si1 -0.00139 -0.00285 -0.00047
Si2 0.00016 0.00070 -0.00074
Si3 0.00027 0.00083 0.00017
Si4 -0.00230 0.00172 0.00006
Si5 0.01275 0.00139 0.01116
Cu1 0.00042 0.00021 0.00041
Cu2 0.00152 0.00015 -0.00050
Cu3 -0.00197 -0.00146 -0.00030
Cu4 -0.00075 0.00078 0.00027
Cu5 0.02137 -0.06651 -0.09213
Cu6 0.00275 0.00332 -0.00210
Cu7 0.00028 -0.00045 0.00115
Cu8 0.00047 0.00028 -0.00039
Se1 0.00068 -0.00040 -0.00209
Se2 -0.00492 -0.00199 0.00514
Se3 0.00015 0.02055 0.00137
Sr1 0.00105 0.00051 0.00045
Sr2 0.00225 0.00781 0.00721
Sr3 -0.00251 -0.00048 -0.00382
Sr4 -0.00301 -0.00100 0.00226

Cu5 moved by 0.00396 -0.01447 0.00000; energy -100541.046359
O1 -0.00152 0.00024 -0.00077
O2 -0.00009 0.00139 0.00111
O3 -0.00019 0.00078 0.00001
O4 0.00050 0.00019 0.00077
O5 0.00087 -0.00114 0.00097
O6 -0.00045 0.00130 0.00065
O7 0.00247 -0.00051 0.00058
O8 -0.00037 0.00276 0.00030
O9 0.00041 -0.00032 -0.00013
O10 0.00162 -0.00126 -0.00010
O11 -0.00152 -0.00040 0.00051
O12 0.00019 0.00032 -0.00045
O13 -0.00280 0.00068 0.00113
O14 0.00502 -0.02170 -0.03216
O15 0.00296 -0.00299 0.00092
O16 -0.00020 -0.00027 -0.00435
O17 -0.00044 -0.00090 0.00148
O18 0.01308 -0.02320 -0.04865
O19 0.00024 0.00060 0.00029
O20 0.00074 0.00030 -0.00019
O21 0.00048 0.00292 -0.00031
O22 -0.00091 0.00340 -0.00161
O23 0.00052 0.00079 0.00184
O24 0.00207 0.00271 0.00395
Si1 -0.00147 -0.00262 -0.00133
Si2 -0.00053 0.00040 -0.00182
Si3 0.00067 -0.00267 -0.00101
Si4 -0.00245 0.00214 0.00040
Si5 -0.00830 -0.00312 -0.00509
Cu1 0.00031 0.00031 0.00015
Cu2 0.00151 0.00003 -0.00033
Cu3 0.00110 0.00156 0.00130
Cu4 -0.00054 -0.00054 0.00038
Cu5 -0.02001 0.06578 0.09306
Cu6 -0.00272 -0.00437 0.00143
Cu7 0.00108 0.00014 0.00023
Cu8 -0.00073 -0.00056 0.00065
Se1 0.00086 -0.00498 -0.00187
Se2 0.00655 0.00293 -0.00504
Se3 -0.00027 -0.01652 -0.00418
Sr1 0.00083 0.00160 0.00038
Sr2 -0.00271 -0.00746 -0.00522
Sr3 0.00105 0.00124 0.00285
Sr4 0.00305 0.00101 -0.00076

Cu5 moved by -0.00001 -0.00446 0.01432; energy -100541.045065
O1 -0.00103 -0.00044 -0.00177
O2 -0.00247 -0.00405 -0.00633
O3 0.00019 0.00059 -0.00146
O4 -0.00100 -0.00063 -0.00094
O5 0.00051 -0.00105 -0.00212
O6 -0.00018 0.00086 -0.00093
O7 -0.00004 -0.00107 0.00277
O8 -0.00147 0.00253 0.00108
O9 0.00023 0.00000 -0.00205
O10 0.00213 0.00124 -0.00202
O11 -0.00124 0.00005 0.00388
O12 -0.00012 -0.00026 -0.00098
O13 0.00197 0.00361 0.00401
O14 -0.00602 0.02166 0.08853
O15 -0.00188 0.00141 0.00026
O16 -0.00312 -0.00022 0.00231
O17 0.00055 0.00257 -0.00225
O18 -0.03756 0.04100 0.13622
O19 0.00032 0.00053 -0.00140
O20 0.00078 -0.00009 -0.00172
O21 -0.00040 -0.00160 0.00128
O22 0.00089 -0.00326 0.00101
O23 0.00028 0.00103 -0.00025
O24 0.00206 0.00186 0.00493
Si1 -0.00148 -0.00238 0.00158
Si2 -0.00040 0.00037 0.00108
Si3 0.00085 0.00124 0.00306
Si4 -0.00280 0.00119 0.00306
Si5 0.02187 0.00514 0.01912
Cu1 0.00076 -0.00011 0.00094
Cu2 0.00103 0.00001 -0.00023
Cu3 0.00241 -0.00147 -0.00080
Cu4 -0.00071 0.00027 -0.00005
Cu5 0.04493 -0.06025 -0.27193
Cu6 -0.00106 -0.00434 -0.00453
Cu7 0.00104 -0.00080 -0.00005
Cu8 -0.00031 -0.00049 0.00057
Se1 0.00279 -0.00123 -0.00595
Se2 -0.02187 -0.01000 0.02927
Se3 -0.00238 0.00244 -0.00980
Sr1 0.00098 0.00076 0.00357
Sr2 0.00147 0.00602 -0.00034
Sr3 0.00559 -0.00270 0.00569
Sr4 -0.00607 0.00003 0.00367

Cu5 moved by 0.00001 0.00446 -0.01432; energy -100541.045030
O1 -0.00160 -0.00015 0.00096
O2 0.00062 0.00179 0.00431
O3 -0.00059 0.00059 0.00096
O4 0.00116 0.00112 0.00120
O5 0.00107 -0.00142 0.00321
O6 -0.00074 0.00157 0.00177
O7 0.00060 0.00156 -0.00238
O8 0.00040 0.00211 -0.00070
O9 0.00058 -0.00047 0.00190
O10 0.00073 -0.00144 0.00202
O11 -0.00037 -0.00024 -0.00226
O12 0.00009 0.00007 0.00050
O13 -0.00446 -0.00170 -0.00531
O14 0.00837 -0.02259 -0.09612
O15 0.00234 -0.00282 -0.00203
O16 0.00215 -0.00106 -0.00528
O17 0.00076 -0.00378 0.00327
O18 0.03270 -0.03836 -0.13062
O19 0.00027 0.00057 0.00131
O20 0.00045 0.00082 0.00116
O21 0.00004 0.00167 -0.00182
O22 -0.00173 0.00093 -0.00059
O23 0.00076 -0.00001 0.00294
O24 -0.00223 -0.00163 -0.00310
Si1 -0.00138 -0.00310 -0.00338
Si2 0.00002 0.00072 -0.00365
Si3 0.00007 -0.00303 -0.00389
Si4 -0.00195 0.00266 -0.00259
Si5 -0.01693 -0.00676 -0.01269
Cu1 -0.00003 0.00063 -0.00037
Cu2 0.00201 0.00017 -0.00059
Cu3 -0.00329 0.00149 0.00175
Cu4 -0.00057 -0.00003 0.00072
Cu5 -0.04344 0.05824 0.27465
Cu6 0.00101 0.00334 0.00397
Cu7 0.00033 0.00052 0.00143
Cu8 0.00007 0.00021 -0.00031
Se1 -0.00128 -0.00423 0.00202
Se2 0.02401 0.01101 -0.03001
Se3 0.00217 0.00174 0.00679
Sr1 0.00091 0.00134 -0.00275
Sr2 -0.00186 -0.00567 0.00246
Sr3 -0.00719 0.00358 -0.00675
Sr4 0.00599 0.00000 -0.00210

Cu6 moved by 0.01500 0.00001 0.00000; energy -100541.046487
O1 -0.00141 -0.00041 -0.00035
O2 0.00021 -0.00043 -0.00203
O3 -0.00148 0.00152 -0.00136
O4 0.00032 0.00067 0.00005
O5 0.00071 -0.00094 0.00039
O6 -0.00020 0.00120 0.00029
O7 -0.00101 0.00097 -0.00076
O8 0.00037 0.00025 0.00065
O9 0.00042 -0.00028 0.00017
O10 0.00132 -0.00037 0.00029
O11 -0.00059 -0.00035 0.00118
O12 -0.00011 -0.00012 -0.00024
O13 0.02692 -0.00096 -0.01741
O14 0.00156 0.00245 -0.00102
O15 0.00041 -0.00092 -0.00029
O16 0.01395 -0.00092 -0.01606
O17 0.00120 -0.00175 0.00058
O18 0.00048 -0.00001 -0.00093
O19 0.00031 0.00050 0.00012
O20 0.00067 0.00032 -0.00005
O21 -0.00069 -0.00108 -0.00201
O22 -0.00114 -0.00336 0.00012
O23 0.00060 0.00007 0.00195
O24 -0.00694 -0.00242 -0.00112
Si1 -0.00185 -0.00257 -0.00136
Si2 -0.00051 -0.00025 -0.00056
Si3 0.00077 -0.00073 -0.00035
Si4 -0.00240 0.00214 -0.00011
Si5 0.00177 -0.00188 -0.00572
Cu1 0.00056 0.00051 0.00046
Cu2 0.00155 0.00013 -0.00026
Cu3 -0.00085 0.00055 0.00028
Cu4 -0.00121 -0.00022 0.00017
Cu5 0.01404 0.00608 0.00194
Cu6 -0.05128 -0.00113 0.03421
Cu7 0.00229 0.00142 -0.00056
Cu8 -0.00031 0.00057 0.00027
Se1 -0.00157 -0.00342 -0.00152
Se2 -0.00773 0.00034 0.00736
Se3 0.00656 0.00385 0.00219
Sr1 0.00101 0.00137 0.00003
Sr2 -0.00003 0.00273 0.00071
Sr3 0.00128 -0.00110 -0.00276
Sr4 0.00205 -0.00205 0.00342

Cu6 moved by -0.01500 -0.00001 0.00000; energy -100541.046487
O1 -0.00122 -0.00018 -0.00046
O2 -0.00218 -0.00189 0.00000
O3 0.00108 -0.00033 0.00088
O4 -0.00016 -0.00019 0.00021
O5 0.00085 -0.00152 0.00072
O6 -0.00072 0.00123 0.00056
O7 0.00171 -0.00037 0.00116
O8 -0.00144 0.00437 -0.00027
O9 0.00039 -0.00020 -0.00031
O10 0.00154 0.00018 -0.00027
O11 -0.00099 0.00018 0.00042
O12 0.00008 -0.00005 -0.00020
O13 -0.02964 0.00254 0.01518
O14 -0.00105 -0.00089 0.00240
O15 -0.00006 -0.00065 -0.00167
O16 -0.01461 -0.00053 0.01322
O17 0.00015 0.00057 0.00038
O18 -0.00296 -0.00160 -0.00182
O19 0.00029 0.00061 -0.00021
O20 0.00056 0.00042 -0.00049
O21 0.00032 0.00111 0.00143
O22 0.00028 0.00105 0.00034
O23 0.00045 0.00096 0.00074
O24 0.00660 0.00259 0.00292
Si1 -0.00101 -0.00291 -0.00045
Si2 0.00014 0.00134 -0.00201
Si3 0.00018 -0.00108 -0.00053
Si4 -0.00237 0.00169 0.00056
Si5 0.00358 0.00050 0.01187
Cu1 0.00017 0.00001 0.00010
Cu2 0.00148 0.00006 -0.00056
Cu3 -0.00012 -0.00035 0.00055
Cu4 -0.00008 0.00030 0.00044
Cu5 -0.01361 -0.00717 -0.00004
Cu6 0.05148 0.00117 -0.03433
Cu7 -0.00093 -0.00175 0.00193
Cu8 0.00005 -0.00085 0.00000
Se1 0.00290 -0.00216 -0.00238
Se2 0.01003 0.00099 -0.00704
Se3 -0.00669 0.00039 -0.00511
Sr1 0.00088 0.00073 0.00079
Sr2 -0.00035 -0.00234 0.00138
Sr3 -0.00278 0.00193 0.00176
Sr4 -0.00219 0.00207 -0.00179

Cu6 moved by -0.00396 0.01447 0.00000; energy -100541.046505
O1 -0.00118 -0.00028 -0.00084
O2 -0.00106 -0.00127 -0.00051
O3 0.00138 -0.00136 0.00134
O4 -0.00025 -0.00101 0.00022
O5 0.00069 -0.00147 0.00028
O6 -0.00069 0.00121 0.00052
O7 -0.00367 -0.00282 0.00121
O8 0.00116 0.00239 -0.00288
O9 0.00025 -0.00028 -0.00081
O10 0.00135 -0.00038 -0.00053
O11 -0.00012 -0.00158 0.00092
O12 0.00005 0.00007 -0.00125
O13 -0.01647 0.01605 0.02122
O14 -0.00226 -0.00009 0.00183
O15 0.00111 0.00051 -0.00184
O16 -0.00491 0.01255 0.03329
O17 -0.00104 0.00179 -0.00115
O18 -0.00059 -0.00047 -0.00051
O19 0.00034 0.00063 -0.00024
O20 0.00066 0.00028 -0.00064
O21 -0.00111 0.00029 0.00036
O22 -0.00002 -0.00135 0.00034
O23 0.00057 0.00143 0.00109
O24 0.00006 0.00154 0.00176
Si1 -0.00114 -0.00295 -0.00032
Si2 0.00027 0.00177 -0.00189
Si3 0.00002 -0.00139 0.00030
Si4 -0.00212 0.00213 0.00140
Si5 0.00121 -0.00103 0.00131
Cu1 0.00013 -0.00007 0.00013
Cu2 0.00138 0.00005 -0.00045
Cu3 -0.00117 -0.00020 0.00062
Cu4 -0.00118 0.00235 0.00539
Cu5 0.00693 0.00461 -0.00111
Cu6 0.01216 -0.04672 -0.06870
Cu7 -0.00110 -0.00148 -0.00049
Cu8 0.00044 -0.00004 0.00039
Se1 0.00072 0.00671 -0.00305
Se2 0.01215 0.00470 0.01376
Se3 -0.00206 0.00141 -0.00179
Sr1 0.00090 0.00087 0.00113
Sr2 0.00133 0.00226 0.00017
Sr3 -0.00249 -0.00006 0.00110
Sr4 -0.00061 0.00067 -0.00107

Cu6 moved by 0.00396 -0.01447 0.00000; energy -100541.046516
O1 -0.00144 -0.00031 0.00003
O2 -0.00090 -0.00103 -0.00149
O3 -0.00178 0.00253 -0.00180
O4 0.00041 0.00148 0.00004
O5 0.00089 -0.00098 0.00082
O6 -0.00024 0.00122 0.00033
O7 0.00432 0.00336 -0.00082
O8 -0.00213 0.00213 0.00312
O9 0.00056 -0.00019 0.00066
O10 0.00150 0.00017 0.00053
O11 -0.00145 0.00134 0.00068
O12 -0.00008 -0.00025 0.00073
O13 0.01396 -0.01439 -0.02413
O14 0.00283 0.00166 -0.00051
O15 -0.00072 -0.00208 -0.00009
O16 0.00405 -0.01478 -0.03575
O17 0.00242 -0.00293 0.00215
O18 -0.00182 -0.00113 -0.00221
O19 0.00026 0.00047 0.00016
O20 0.00056 0.00045 0.00008
O21 0.00074 -0.00020 -0.00087
O22 -0.00082 -0.00091 0.00013
O23 0.00047 -0.00040 0.00159
O24 -0.00020 -0.00127 0.00007
Si1 -0.00171 -0.00253 -0.00148
Si2 -0.00064 -0.00067 -0.00069
Si3 0.00089 -0.00046 -0.00116
Si4 -0.00262 0.00173 -0.00094
Si5 0.00395 -0.00035 0.00473
Cu1 0.00059 0.00058 0.00043
Cu2 0.00166 0.00014 -0.00037
Cu3 0.00017 0.00044 0.00018
Cu4 -0.00011 -0.00215 -0.00459
Cu5 -0.00569 -0.00503 0.00306
Cu6 -0.01279 0.04647 0.06933
Cu7 0.00241 0.00127 0.00170
Cu8 -0.00067 -0.00026 -0.00013
Se1 0.00059 -0.01206 -0.00082
Se2 -0.01006 -0.00348 -0.01373
Se3 0.00183 0.00269 -0.00123
Sr1 0.00099 0.00123 -0.00031
Sr2 -0.00166 -0.00186 0.00193
Sr3 0.00100 0.00092 -0.00203
Sr4 0.00050 -0.00058 0.00265

Cu6 moved by -0.00001 -0.00446 0.01432; energy -100541.045247
O1 -0.00060 -0.00077 -0.00168
O2 0.00304 -0.00185 -0.00713
O3 -0.00125 0.00246 -0.00268
O4 0.00038 -0.00013 -0.00092
O5 0.00063 -0.00044 -0.00248
O6 -0.00025 0.00107 -0.00131
O7 0.00136 -0.00032 0.00151
O8 -0.00188 0.00273 0.00173
O9 0.00019 -0.00040 -0.00185
O10 0.00146 0.00010 -0.00117
O11 -0.00093 0.00013 0.00391
O12 -0.00028 -0.00189 -0.00314
O13 -0.03054 0.02356 0.08283
O14 -0.00249 -0.00054 0.00198
O15 0.00106 0.00468 -0.00233
O16 -0.00259 0.01685 0.11231
O17 -0.00140 0.00073 -0.00095
O18 0.00047 0.00208 0.00344
O19 0.00021 0.00078 -0.00159
O20 0.00071 -0.00059 -0.00196
O21 -0.00281 -0.00092 0.00213
O22 -0.00033 -0.00152 0.00200
O23 0.00096 0.00161 -0.00095
O24 0.00352 0.00111 0.00511
Si1 -0.00134 -0.00275 0.00249
Si2 -0.00065 -0.00049 0.00204
Si3 -0.00056 0.00177 0.00474
Si4 -0.00148 0.00292 0.00304
Si5 -0.01712 -0.01769 0.02215
Cu1 0.00077 -0.00009 0.00118
Cu2 0.00103 -0.00005 -0.00026
Cu3 -0.00004 -0.00046 -0.00111
Cu4 0.00004 0.01049 0.00018
Cu5 -0.00131 -0.00371 -0.00323
Cu6 0.03256 -0.04496 -0.24136
Cu7 0.00368 -0.00314 0.00198
Cu8 0.00024 0.00001 0.00026
Se1 0.00078 -0.00396 -0.00616
Se2 0.01594 0.01301 0.02616
Se3 -0.00156 0.00324 -0.00783
Sr1 0.00076 0.00079 0.00333
Sr2 -0.00118 -0.00071 0.00055
Sr3 -0.00399 0.00103 0.00173
Sr4 0.00478 -0.00379 0.00327

Cu6 moved by 0.00001 0.00446 -0.01432; energy -100541.045267
O1 -0.00202 0.00018 0.00086
O2 -0.00496 -0.00046 0.00508
O3 0.00085 -0.00130 0.00221
O4 -0.00023 0.00062 0.00117
O5 0.00094 -0.00201 0.00357
O6 -0.00067 0.00136 0.00215
O7 -0.00073 0.00087 -0.00112
O8 0.00080 0.00201 -0.00132
O9 0.00061 -0.00007 0.00170
O10 0.00140 -0.00031 0.00117
O11 -0.00066 -0.00032 -0.00229
O12 0.00025 0.00169 0.00264
O13 0.02992 -0.02486 -0.09077
O14 0.00302 0.00212 -0.00060
O15 -0.00068 -0.00614 0.00040
O16 0.00096 -0.01581 -0.10544
O17 0.00275 -0.00193 0.00188
O18 -0.00293 -0.00362 -0.00607
O19 0.00039 0.00032 0.00151
O20 0.00052 0.00132 0.00140
O21 0.00248 0.00100 -0.00266
O22 -0.00053 -0.00076 -0.00153
O23 0.00007 -0.00059 0.00364
O24 -0.00366 -0.00085 -0.00330
Si1 -0.00152 -0.00273 -0.00430
Si2 0.00027 0.00159 -0.00460
Si3 0.00147 -0.00357 -0.00557
Si4 -0.00326 0.00094 -0.00258
Si5 0.02182 0.01594 -0.01556
Cu1 -0.00004 0.00061 -0.00061
Cu2 0.00201 0.00023 -0.00056
Cu3 -0.00095 0.00065 0.00191
Cu4 -0.00131 -0.01023 0.00047
Cu5 0.00264 0.00324 0.00505
Cu6 -0.03365 0.04494 0.23782
Cu7 -0.00243 0.00307 -0.00081
Cu8 -0.00047 -0.00030 -0.00001
Se1 0.00065 -0.00157 0.00229
Se2 -0.01410 -0.01221 -0.02675
Se3 0.00131 0.00092 0.00480
Sr1 0.00112 0.00130 -0.00249
Sr2 0.00082 0.00112 0.00157
Sr3 0.00256 -0.00020 -0.00270
Sr4 -0.00480 0.00380 -0.00167

Cu7 moved by 0.01500 0.00001 0.00000; energy -100541.046347
O1 -0.00139 0.00000 -0.00102
O2 -0.00062 -0.00160 -0.00235
O3 0.00541 0.00091 -0.00361
O4 0.00278 0.00090 0.00209
O5 0.00237 0.00148 -0.00259
O6 0.00194 0.00010 -0.00115
O7 -0.00136 -0.00259 0.00078
O8 0.04649 0.02421 0.04028
O9 0.00047 -0.00004 -0.00009
O10 0.00132 -0.00013 -0.00070
O11 0.00109 -0.00334 -0.00441
O12 0.00028 0.00021 -0.00142
O13 0.00164 -0.00015 -0.00092
O14 -0.00033 0.00182 0.00185
O15 0.00061 -0.00076 -0.00172
O16 -0.00025 -0.00054 -0.00199
O17 0.02430 0.01970 0.02157
O18 -0.00113 -0.00109 -0.00208
O19 -0.00044 -0.00002 -0.00035
O20 0.00069 0.00000 -0.00043
O21 0.00042 -0.00012 -0.00001
O22 0.00001 -0.00104 0.00100
O23 -0.00216 -0.00032 0.00255
O24 0.00047 0.00028 0.00480
Si1 -0.00085 -0.00145 -0.00242
Si2 -0.01262 -0.00135 0.00037
Si3 0.00058 -0.00135 0.00224
Si4 -0.00245 0.00163 0.00117
Si5 0.00179 -0.00083 0.00461
Cu1 0.00359 0.00022 0.00266
Cu2 0.00162 -0.00002 -0.00026
Cu3 -0.00131 0.00014 0.00049
Cu4 -0.00055 -0.00031 0.00257
Cu5 0.00093 -0.00056 0.00122
Cu6 0.00158 -0.00196 0.00249
Cu7 -0.07103 -0.05026 -0.05543
Cu8 0.00007 -0.00021 0.00043
Se1 -0.00704 0.01454 -0.00002
Se2 -0.00538 -0.00438 -0.00678
Se3 -0.00389 0.00170 -0.00576
Sr1 0.00057 0.00176 0.00157
Sr2 0.00969 0.00108 -0.00045
Sr3 0.00175 0.00298 -0.00067
Sr4 0.00034 0.00073 0.00190

Cu7 moved by -0.01500 -0.00001 0.00000; energy -100541.046336
O1 -0.00123 -0.00060 0.00021
O2 -0.00126 -0.00072 0.00027
O3 -0.00594 0.00048 0.00298
O4 -0.00259 -0.00037 -0.00187
O5 -0.00080 -0.00393 0.00367
O6 -0.00284 0.00231 0.00198
O7 0.00207 0.00328 -0.00039
O8 -0.04635 -0.01760 -0.03749
O9 0.00033 -0.00043 -0.00006
O10 0.00153 -0.00007 0.00071
O11 -0.00271 0.00316 0.00608
O12 -0.00032 -0.00041 0.00095
O13 -0.00420 0.00220 -0.00035
O14 0.00095 -0.00020 -0.00063
O15 -0.00022 -0.00069 -0.00023
O16 -0.00076 -0.00078 -0.00085
O17 -0.02216 -0.02148 -0.02081
O18 -0.00125 -0.00045 -0.00053
O19 0.00103 0.00112 0.00027
O20 0.00054 0.00073 -0.00011
O21 -0.00079 0.00018 -0.00054
O22 -0.00088 -0.00127 -0.00053
O23 0.00318 0.00132 0.00017
O24 -0.00063 -0.00003 -0.00310
Si1 -0.00203 -0.00401 0.00056
Si2 0.01215 0.00234 -0.00278
Si3 0.00035 -0.00043 -0.00306
Si4 -0.00229 0.00222 -0.00072
Si5 0.00304 -0.00084 0.00160
Cu1 -0.00284 0.00033 -0.00208
Cu2 0.00141 0.00021 -0.00056
Cu3 0.00033 0.00005 0.00031
Cu4 -0.00073 0.00056 -0.00195
Cu5 0.00040 0.00012 0.00069
Cu6 -0.00164 0.00079 -0.00305
Cu7 0.07053 0.04826 0.05469
Cu8 -0.00031 -0.00007 -0.00017
Se1 0.00853 -0.02032 -0.00402
Se2 0.00695 0.00564 0.00665
Se3 0.00376 0.00250 0.00284
Sr1 0.00132 0.00034 -0.00071
Sr2 -0.01003 -0.00056 0.00260
Sr3 -0.00318 -0.00220 -0.00027
Sr4 -0.00041 -0.00072 -0.00037

Cu7 moved by -0.00396 0.01447 0.00000; energy -100541.045988
O1 -0.00083 -0.00129 -0.00011
O2 -0.00111 -0.00068 0.00048
O3 -0.00685 0.00387 -0.00105
O4 -0.00405 -0.00197 0.00021
O5 -0.00031 -0.00567 0.00556
O6 -0.00372 0.00444 0.00200
O7 0.00014 0.00057 0.00007
O8 0.02869 0.03121 0.03767
O9 -0.00075 -0.00132 -0.00143
O10 0.00115 -0.00010 -0.00001
O11 -0.00109 -0.00121 0.00131
O12 -0.00058 -0.00069 0.00058
O13 -0.00250 0.00339 0.00450
O14 -0.00207 -0.00464 0.00299
O15 0.00037 -0.00053 -0.00076
O16 -0.00107 0.00044 -0.00140
O17 0.00979 0.03240 0.02357
O18 -0.00146 -0.00073 -0.00050
O19 0.00072 0.00119 0.00009
O20 0.00066 0.00118 -0.00021
O21 -0.00059 0.00035 0.00008
O22 -0.00089 -0.00023 -0.00022
O23 0.00226 0.00330 0.00018
O24 0.00071 0.00152 0.00041
Si1 -0.00129 -0.00559 0.00009
Si2 0.01531 0.00815 -0.01506
Si3 -0.00062 0.00009 -0.00370
Si4 -0.00157 0.00222 0.00050
Si5 0.00274 -0.00121 0.00117
Cu1 -0.00462 -0.00059 -0.00340
Cu2 0.00149 0.00056 -0.00062
Cu3 -0.00064 0.00036 0.00042
Cu4 -0.00063 -0.00006 0.00122
Cu5 0.00146 -0.00019 0.00021
Cu6 0.00111 -0.00126 -0.00434
Cu7 -0.02815 -0.12893 -0.07027
Cu8 -0.00008 -0.00016 -0.00007
Se1 0.00345 0.01446 0.00693
Se2 -0.00713 0.04473 0.00879
Se3 0.00142 0.00024 -0.00159
Sr1 0.00092 -0.00078 0.00323
Sr2 -0.00126 0.00049 0.00251
Sr3 0.00169 0.00256 0.00025
Sr4 -0.00023 0.00013 -0.00028

Cu7 moved by 0.00396 -0.01447 0.00000; energy -100541.045976
O1 -0.00179 0.00070 -0.00070
O2 -0.00076 -0.00163 -0.00257
O3 0.00578 -0.00204 -0.00034
O4 0.00418 0.00254 0.00001
O5 0.00188 0.00320 -0.00446
O6 0.00279 -0.00199 -0.00117
O7 0.00058 0.00011 0.00032
O8 -0.02837 -0.02701 -0.03596
O9 0.00155 0.00084 0.00127
O10 0.00170 -0.00010 0.00002
O11 -0.00055 0.00108 0.00039
O12 0.00054 0.00048 -0.00107
O13 0.00030 -0.00153 -0.00568
O14 0.00269 0.00625 -0.00176
O15 0.00003 -0.00091 -0.00121
O16 0.00008 -0.00176 -0.00149
O17 -0.00935 -0.03736 -0.02571
O18 -0.00091 -0.00081 -0.00212
O19 -0.00013 -0.00009 -0.00019
O20 0.00057 -0.00045 -0.00035
O21 0.00024 -0.00030 -0.00061
O22 0.00001 -0.00206 0.00074
O23 -0.00123 -0.00229 0.00250
O24 -0.00086 -0.00126 0.00144
Si1 -0.00160 0.00012 -0.00188
Si2 -0.01556 -0.00708 0.01239
Si3 0.00153 -0.00186 0.00287
Si4 -0.00317 0.00164 -0.00005
Si5 0.00206 -0.00047 0.00507
Cu1 0.00534 0.00111 0.00396
Cu2 0.00155 -0.00037 -0.00020
Cu3 -0.00034 -0.00018 0.00037
Cu4 -0.00065 0.00032 -0.00061
Cu5 -0.00015 -0.00027 0.00172
Cu6 -0.00109 -0.00008 0.00399
Cu7 0.02944 0.13299 0.07455
Cu8 -0.00016 -0.00012 0.00032
Se1 -0.00192 -0.02017 -0.01080
Se2 0.00855 -0.04414 -0.00947
Se3 -0.00169 0.00395 -0.00148
Sr1 0.00096 0.00288 -0.00238
Sr2 0.00083 -0.00010 -0.00035
Sr3 -0.00309 -0.00171 -0.00119
Sr4 0.00017 -0.00012 0.00183

Cu7 moved by -0.00001 -0.00446 0.01432; energy -100541.046241
O1 -0.00149 0.00013 -0.00180
O2 -0.00056 -0.00199 -0.00372
O3 0.00423 -0.00440 0.00473
O4 0.00349 0.00170 0.00327
O5 0.00169 0.00278 -0.00386
O6 0.00357 0.00052 -0.00023
O7 -0.00175 -0.00440 0.00080
O8 0.03344 0.02433 0.04127
O9 0.00050 -0.00008 -0.00064
O10 0.00174 -0.00033 -0.00178
O11 -0.00036 -0.00078 -0.00154
O12 0.00047 0.00012 -0.00240
O13 0.00274 -0.00169 -0.00012
O14 0.00128 0.00026 0.00135
O15 0.00031 -0.00091 -0.00284
O16 0.00031 -0.00095 -0.00148
O17 0.01322 0.01825 0.04253
O18 -0.00126 -0.00094 -0.00304
O19 0.00054 0.00034 -0.00107
O20 0.00152 -0.00111 -0.00172
O21 -0.00176 0.00044 -0.00017
O22 -0.00057 -0.00042 0.00062
O23 -0.00010 -0.00072 0.00309
O24 -0.00088 -0.00068 0.00007
Si1 -0.00503 -0.00038 0.00052
Si2 -0.01472 -0.01420 0.00894
Si3 0.00091 -0.00166 0.00405
Si4 -0.00326 0.00209 0.00287
Si5 0.00198 -0.00032 0.00671
Cu1 0.00480 0.00035 0.00427
Cu2 0.00125 -0.00031 -0.00008
Cu3 -0.00084 0.00038 0.00092
Cu4 -0.00039 -0.00045 0.00371
Cu5 0.00099 0.00041 0.00061
Cu6 -0.00164 -0.00177 0.00178
Cu7 -0.03769 -0.04240 -0.10202
Cu8 -0.00009 -0.00031 0.00085
Se1 -0.00533 0.01265 0.00156
Se2 -0.00753 0.00923 -0.00553
Se3 0.00167 0.00214 0.00083
Sr1 0.00138 0.00348 0.00425
Sr2 0.00334 0.00074 -0.00484
Sr3 -0.00027 0.00049 -0.00414
Sr4 0.00014 0.00032 0.00343

Cu7 moved by 0.00001 0.00446 -0.01432; energy -100541.046219
O1 -0.00113 -0.00072 0.00099
O2 -0.00131 -0.00033 0.00165
O3 -0.00518 0.00661 -0.00589
O4 -0.00334 -0.00117 -0.00305
O5 -0.00012 -0.00525 0.00493
O6 -0.00451 0.00192 0.00095
O7 0.00243 0.00503 -0.00042
O8 -0.03290 -0.01775 -0.03986
O9 0.00030 -0.00040 0.00048
O10 0.00111 0.00013 0.00180
O11 -0.00128 0.00066 0.00326
O12 -0.00051 -0.00032 0.00193
O13 -0.00534 0.00383 -0.00108
O14 -0.00072 0.00132 -0.00004
O15 0.00009 -0.00054 0.00088
O16 -0.00130 -0.00038 -0.00132
O17 -0.01208 -0.02115 -0.04193
O18 -0.00112 -0.00060 0.00041
O19 0.00004 0.00077 0.00098
O20 -0.00031 0.00185 0.00117
O21 0.00134 -0.00038 -0.00032
O22 -0.00031 -0.00186 -0.00013
O23 0.00113 0.00175 -0.00043
O24 0.00077 0.00092 0.00172
Si1 0.00222 -0.00513 -0.00231
Si2 0.01446 0.01554 -0.01159
Si3 0.00001 -0.00011 -0.00488
Si4 -0.00148 0.00176 -0.00242
Si5 0.00284 -0.00135 -0.00049
Cu1 -0.00410 0.00019 -0.00372
Cu2 0.00178 0.00050 -0.00075
Cu3 -0.00014 -0.00019 -0.00012
Cu4 -0.00089 0.00070 -0.00306
Cu5 0.00034 -0.00086 0.00128
Cu6 0.00167 0.00046 -0.00224
Cu7 0.03804 0.04078 0.10330
Cu8 -0.00015 0.00002 -0.00060
Se1 0.00684 -0.01847 -0.00550
Se2 0.00930 -0.00811 0.00534
Se3 -0.00185 0.00206 -0.00382
Sr1 0.00049 -0.00142 -0.00343
Sr2 -0.00377 -0.00034 0.00700
Sr3 -0.00116 0.00034 0.00319
Sr4 -0.00021 -0.00031 -0.00189

Cu8 moved by 0.01500 0.00001 0.00000; energy -100541.046140
O1 -0.00526 0.00097 -0.00360
O2 -0.00236 -0.00068 -0.00070
O3 -0.00025 0.00067 -0.00024
O4 0.00004 0.00025 -0.00006
O5 -0.00119 -0.00041 -0.00029
O6 -0.00085 0.00168 0.00055
O7 0.00092 0.00078 -0.00032
O8 -0.00010 0.00228 -0.00016
O9 0.00166 -0.00321 0.00242
O10 0.02898 -0.02879 -0.01493
O11 -0.00224 -0.00002 -0.00041
O12 0.00125 -0.00250 -0.00238
O13 -0.00139 0.00087 -0.00086
O14 0.00027 0.00066 0.00092
O15 0.00031 -0.00210 -0.00190
O16 0.00010 -0.00170 -0.00074
O17 0.00068 -0.00076 0.00064
O18 -0.00016 -0.00098 -0.00206
O19 0.00024 0.00186 0.00046
O20 -0.00130 0.00109 0.00079
O21 0.01839 -0.03381 -0.01989
O22 -0.00181 0.00118 -0.00257
O23 0.00063 0.00070 0.00194
O24 0.00001 0.00098 0.00283
Si1 -0.00082 -0.00381 -0.00214
Si2 0.00010 -0.00001 -0.00084
Si3 0.01160 -0.00224 -0.00211
Si4 0.01083 0.00463 -0.01973
Si5 0.00239 0.00232 0.00201
Cu1 0.00009 0.00015 0.00022
Cu2 -0.00062 -0.00080 0.00147
Cu3 0.01217 0.00647 -0.00177
Cu4 0.01048 0.00464 0.00773
Cu5 0.00006 0.00024 0.00091
Cu6 -0.00024 -0.00002 0.00021
Cu7 0.00088 -0.00005 0.00074
Cu8 -0.09722 0.06146 0.06225
Se1 0.00132 -0.00324 -0.00009
Se2 0.00110 0.00092 0.00018
Se3 0.01299 -0.00956 -0.01373
Sr1 -0.00149 0.00509 0.00359
Sr2 -0.00112 0.00046 0.00033
Sr3 -0.00079 0.00008 -0.00132
Sr4 0.00177 -0.00581 0.00259

Cu8 moved by -0.01500 -0.00001 0.00000; energy -100541.046135
O1 0.00260 -0.00151 0.00274
O2 0.00050 -0.00159 -0.00136
O3 -0.00016 0.00053 -0.00026
O4 0.00010 0.00024 0.00030
O5 0.00273 -0.00200 0.00133
O6 -0.00009 0.00077 0.00028
O7 -0.00030 -0.00024 0.00072
O8 -0.00097 0.00237 0.00057
O9 -0.00083 0.00265 -0.00252
O10 -0.02658 0.03010 0.01620
O11 0.00067 -0.00021 0.00207
O12 -0.00146 0.00222 0.00195
O13 -0.00121 0.00099 -0.00058
O14 0.00037 0.00096 0.00026
O15 0.00010 0.00057 -0.00008
O16 -0.00109 0.00044 -0.00207
O17 0.00070 -0.00049 0.00033
O18 -0.00213 -0.00060 -0.00055
O19 0.00036 -0.00071 -0.00053
O20 0.00240 -0.00038 -0.00127
O21 -0.01909 0.03285 0.01868
O22 0.00095 -0.00324 0.00294
O23 0.00041 0.00032 0.00074
O24 -0.00013 -0.00071 -0.00118
Si1 -0.00201 -0.00171 0.00031
Si2 -0.00046 0.00105 -0.00170
Si3 -0.01064 0.00034 0.00131
Si4 -0.01533 -0.00036 0.02035
Si5 0.00233 -0.00399 0.00414
Cu1 0.00063 0.00036 0.00034
Cu2 0.00362 0.00097 -0.00225
Cu3 -0.01250 -0.00573 0.00217
Cu4 -0.01292 -0.00486 -0.00773
Cu5 0.00128 -0.00067 0.00103
Cu6 0.00011 -0.00107 -0.00087
Cu7 0.00050 -0.00023 0.00063
Cu8 0.09869 -0.06251 -0.06192
Se1 0.00009 -0.00226 -0.00392
Se2 0.00075 0.00027 -0.00009
Se3 -0.01359 0.01343 0.01104
Sr1 0.00328 -0.00294 -0.00274
Sr2 0.00077 -0.00009 0.00181
Sr3 -0.00066 0.00079 0.00039
Sr4 -0.00176 0.00588 -0.00104

Cu8 moved by -0.00396 0.01447 0.00000; energy -100541.045267
O1 0.00096 0.00013 0.00238
O2 0.00052 -0.00262 -0.00096
O3 -0.00009 0.00057 -0.00042
O4 -0.00011 0.00018 0.00011
O5 0.00211 -0.00163 0.00101
O6 -0.00010 0.00003 -0.00032
O7 -0.00020 -0.00044 0.00090
O8 -0.00087 0.00345 0.00111
O9 -0.00069 0.00459 -0.00535
O10 -0.04002 0.08726 0.04487
O11 -0.00119 -0.00033 0.00364
O12 0.00340 0.00359 -0.00019
O13 -0.00143 0.00086 -0.00067
O14 0.00031 0.00087 0.00053
O15 0.00114 -0.00125 -0.00003
O16 -0.00107 -0.00058 -0.00076
O17 0.00069 -0.00056 -0.00001
O18 -0.00053 -0.00334 -0.00012
O19 -0.00015 -0.00111 -0.00069
O20 0.00482 -0.00085 -0.00437
O21 -0.02060 0.10414 0.03416
O22 -0.00046 0.00474 0.00245
O23 0.00005 0.00006 0.00002
O24 0.00023 -0.00043 -0.00539
Si1 -0.00110 0.00052 0.00170
Si2 -0.00055 0.00113 -0.00096
Si3 -0.00664 0.00004 -0.00047
Si4 -0.01721 -0.01159 0.01810
Si5 0.00205 0.00314 0.00219
Cu1 0.00061 0.00044 0.00032
Cu2 0.00414 -0.00021 -0.00007
Cu3 0.00178 0.00085 -0.00239
Cu4 0.00041 -0.00198 -0.00058
Cu5 0.00073 0.00005 0.00075
Cu6 0.00066 -0.00037 -0.00021
Cu7 0.00057 -0.00020 0.00050
Cu8 0.08570 -0.19788 -0.11575
Se1 0.00084 -0.00258 -0.00591
Se2 0.00094 0.00022 -0.00001
Se3 -0.02345 -0.00198 0.02569
Sr1 0.00603 0.00021 0.00459
Sr2 0.00060 -0.00091 0.00180
Sr3 -0.00065 0.00136 0.00118
Sr4 -0.00217 0.01236 -0.00237

Cu8 moved by 0.00396 -0.01447 0.00000; energy -100541.045254
O1 -0.00353 -0.00073 -0.00312
O2 -0.00240 0.00031 -0.00110
O3 -0.00033 0.00063 -0.00009
O4 0.00026 0.00031 0.00012
O5 -0.00054 -0.00082 0.00008
O6 -0.00082 0.00240 0.00115
O7 0.00085 0.00099 -0.00050
O8 -0.00019 0.00121 -0.00072
O9 0.00152 -0.00508 0.00515
O10 0.03955 -0.08217 -0.03999
O11 -0.00040 0.00015 -0.00200
O12 -0.00338 -0.00378 -0.00030
O13 -0.00117 0.00101 -0.00078
O14 0.00033 0.00076 0.00065
O15 -0.00072 -0.00021 -0.00190
O16 0.00006 -0.00078 -0.00205
O17 0.00068 -0.00069 0.00098
O18 -0.00183 0.00178 -0.00245
O19 0.00075 0.00223 0.00060
O20 -0.00363 0.00157 0.00383
O21 0.02308 -0.11270 -0.03997
O22 -0.00045 -0.00686 -0.00200
O23 0.00099 0.00096 0.00264
O24 -0.00044 0.00069 0.00707
Si1 -0.00175 -0.00601 -0.00349
Si2 0.00017 -0.00007 -0.00158
Si3 0.00756 -0.00183 -0.00034
Si4 0.01236 0.01549 -0.01752
Si5 0.00279 -0.00479 0.00396
Cu1 0.00012 0.00007 0.00026
Cu2 -0.00111 0.00038 -0.00076
Cu3 -0.00269 -0.00069 0.00312
Cu4 -0.00160 0.00224 0.00127
Cu5 0.00062 -0.00049 0.00118
Cu6 -0.00080 -0.00070 -0.00044
Cu7 0.00080 -0.00008 0.00088
Cu8 -0.08588 0.20097 0.11661
Se1 0.00054 -0.00294 0.00194
Se2 0.00091 0.00096 0.00011
Se3 0.02357 0.00592 -0.02895
Sr1 -0.00411 0.00188 -0.00373
Sr2 -0.00096 0.00128 0.00035
Sr3 -0.00081 -0.00050 -0.00208
Sr4 0.00206 -0.01230 0.00389

Cu8 moved by -0.00001 -0.00446 0.01432; energy -100541.046403
O1 -0.00418 0.00156 -0.00177
O2 -0.00230 0.00186 0.00194
O3 -0.00064 0.00096 -0.00189
O4 0.00008 0.00042 -0.00214
O5 -0.00072 0.00051 -0.00187
O6 -0.00029 0.00104 -0.00049
O7 0.00075 0.00088 -0.00091
O8 -0.00015 0.00168 -0.00037
O9 0.00111 0.00009 0.00121
O10 -0.00879 0.01694 0.02644
O11 0.00166 -0.00034 -0.00014
O12 -0.00436 0.00126 0.00198
O13 -0.00156 0.00085 -0.00177
O14 0.00060 0.00113 -0.00070
O15 -0.00002 0.00001 0.00194
O16 -0.00035 -0.00031 -0.00008
O17 0.00024 -0.00011 -0.00068
O18 -0.00038 -0.00123 0.00051
O19 0.00085 0.00074 -0.00021
O20 0.00127 -0.00037 -0.00140
O21 -0.01008 0.01032 0.02293
O22 0.00147 -0.00291 0.00109
O23 0.00065 0.00062 -0.00060
O24 -0.00150 -0.00129 0.00160
Si1 -0.00202 -0.00283 0.00121
Si2 -0.00018 -0.00038 0.00147
Si3 0.00684 -0.00692 -0.00136
Si4 -0.01364 0.00278 0.01249
Si5 0.00291 -0.00286 -0.00159
Cu1 0.00069 -0.00025 0.00096
Cu2 -0.00132 -0.00019 -0.00196
Cu3 -0.00824 -0.00486 0.00095
Cu4 0.00282 0.00061 0.00015
Cu5 0.00076 -0.00083 0.00133
Cu6 -0.00015 -0.00034 -0.00017
Cu7 0.00100 -0.00024 0.00143
Cu8 0.04094 -0.04267 -0.07898
Se1 -0.00004 -0.00311 0.00150
Se2 0.00122 0.00030 0.00192
Se3 -0.00883 0.01853 0.00731
Sr1 0.00445 0.00738 0.00471
Sr2 0.00053 0.00012 0.00509
Sr3 -0.00078 0.00059 0.00232
Sr4 -0.00028 0.00084 -0.00342

Cu8 moved by 0.00001 0.00446 -0.01432; energy -100541.046400
O1 0.00151 -0.00214 0.00091
O2 0.00042 -0.00414 -0.00399
O3 0.00021 0.00025 0.00139
O4 0.00007 0.00007 0.00238
O5 0.00225 -0.00294 0.00295
O6 -0.00064 0.00142 0.00134
O7 -0.00010 -0.00033 0.00131
O8 -0.00092 0.00299 0.00074
O9 -0.00026 -0.00063 -0.00115
O10 0.01114 -0.01633 -0.02615
O11 -0.00320 0.00011 0.00181
O12 0.00417 -0.00155 -0.00248
O13 -0.00104 0.00101 0.00033
O14 0.00004 0.00049 0.00188
O15 0.00041 -0.00152 -0.00393
O16 -0.00066 -0.00099 -0.00273
O17 0.00114 -0.00114 0.00165
O18 -0.00195 -0.00034 -0.00314
O19 -0.00025 0.00042 0.00015
O20 -0.00018 0.00112 0.00097
O21 0.00993 -0.01060 -0.02349
O22 -0.00239 0.00084 -0.00064
O23 0.00040 0.00041 0.00330
O24 0.00134 0.00161 0.00015
Si1 -0.00083 -0.00273 -0.00307
Si2 -0.00019 0.00142 -0.00403
Si3 -0.00577 0.00505 0.00047
Si4 0.00899 0.00144 -0.01228
Si5 0.00189 0.00120 0.00777
Cu1 0.00004 0.00076 -0.00039
Cu2 0.00427 0.00038 0.00113
Cu3 0.00754 0.00524 -0.00022
Cu4 -0.00415 -0.00041 0.00053
Cu5 0.00059 0.00040 0.00062
Cu6 0.00002 -0.00074 -0.00047
Cu7 0.00038 -0.00004 -0.00005
Cu8 -0.04090 0.04187 0.07878
Se1 0.00144 -0.00242 -0.00546
Se2 0.00063 0.00089 -0.00182
Se3 0.00856 -0.01493 -0.00993
Sr1 -0.00262 -0.00519 -0.00391
Sr2 -0.00090 0.00025 -0.00299
Sr3 -0.00068 0.00027 -0.00325
Sr4 0.00027 -0.00083 0.00500

Se1 moved by 0.01500 0.00001 0.00000; energy -100541.043120
O1 -0.00166 -0.00108 0.00109
O2 -0.00150 -0.00143 -0.00025
O3 0.00243 0.00059 -0.00215
O4 0.00636 0.00355 0.01263
O5 0.00324 -0.00246 0.00406
O6 0.00116 0.00337 0.00260
O7 0.32549 0.13573 -0.00902
O8 0.09364 -0.05870 -0.00801
O9 0.00037 -0.00051 0.00325
O10 0.00143 0.00165 0.00362
O11 0.04972 0.00246 0.02201
O12 -0.00083 0.00013 0.00492
O13 -0.00084 0.00376 -0.00144
O14 -0.00519 0.00076 -0.00015
O15 0.00049 -0.00057 -0.00076
O16 -0.00055 -0.00054 -0.00123
O17 -0.00014 -0.00076 0.00203
O18 -0.00600 -0.00212 -0.00213
O19 -0.00018 0.00039 0.00070
O20 0.00040 0.00175 0.00172
O21 0.00026 -0.00388 -0.00086
O22 -0.00445 -0.00569 -0.00005
O23 0.00103 0.00054 0.00489
O24 -0.00489 -0.00636 -0.00553
Si1 -0.00141 -0.00383 -0.00485
Si2 -0.01144 -0.00289 -0.00482
Si3 0.00148 0.00087 -0.00367
Si4 -0.00308 0.00119 -0.00467
Si5 0.00523 -0.00118 0.00248
Cu1 0.00132 0.00061 0.00026
Cu2 0.00234 0.00036 -0.00113
Cu3 0.00577 -0.00222 -0.00677
Cu4 -0.00305 -0.00668 0.00805
Cu5 0.01933 0.00483 0.00463
Cu6 -0.00224 -0.00108 -0.00045
Cu7 -0.00694 0.00067 -0.00536
Cu8 0.00047 0.00019 -0.00055
Se1 -0.50552 -0.07319 -0.00472
Se2 0.00634 -0.00203 0.00185
Se3 0.00479 0.01656 0.00334
Sr1 0.00085 0.00052 -0.00151
Sr2 0.02867 -0.01822 -0.01277
Sr3 0.00062 0.01211 -0.01319
Sr4 -0.00330 0.00284 0.01187

Se1 moved by -0.01500 -0.00001 0.00000; energy -100541.043232
O1 -0.00097 0.00050 -0.00192
O2 -0.00038 -0.00090 -0.00187
O3 -0.00293 0.00056 0.00159
O4 -0.00595 -0.00302 -0.01249
O5 -0.00170 0.00003 -0.00300
O6 -0.00209 -0.00097 -0.00179
O7 -0.29976 -0.11849 0.00737
O8 -0.09399 0.06039 0.00803
O9 0.00045 0.00004 -0.00340
O10 0.00151 -0.00186 -0.00357
O11 -0.05082 -0.00283 -0.02099
O12 0.00079 -0.00038 -0.00538
O13 -0.00186 -0.00188 -0.00007
O14 0.00573 0.00081 0.00141
O15 -0.00018 -0.00086 -0.00119
O16 -0.00053 -0.00084 -0.00160
O17 0.00147 -0.00057 -0.00110
O18 0.00360 0.00054 -0.00058
O19 0.00078 0.00071 -0.00079
O20 0.00083 -0.00103 -0.00227
O21 -0.00059 0.00400 0.00029
O22 0.00330 0.00340 0.00051
O23 0.00003 0.00049 -0.00219
O24 0.00477 0.00665 0.00741
Si1 -0.00147 -0.00162 0.00305
Si2 0.01115 0.00401 0.00249
Si3 -0.00052 -0.00263 0.00287
Si4 -0.00169 0.00269 0.00509
Si5 -0.00030 -0.00045 0.00384
Cu1 -0.00057 -0.00010 0.00032
Cu2 0.00069 -0.00018 0.00033
Cu3 -0.00645 0.00248 0.00749
Cu4 0.00163 0.00751 -0.00769
Cu5 -0.01819 -0.00526 -0.00281
Cu6 0.00223 0.00000 -0.00025
Cu7 0.00863 -0.00065 0.00699
Cu8 -0.00076 -0.00046 0.00080
Se1 0.48026 0.05397 0.00468
Se2 -0.00436 0.00328 -0.00179
Se3 -0.00498 -0.01263 -0.00637
Sr1 0.00104 0.00159 0.00235
Sr2 -0.02875 0.01822 0.01439
Sr3 -0.00215 -0.01128 0.01219
Sr4 0.00307 -0.00300 -0.01039

Se1 moved by -0.00396 0.01447 0.00000; energy -100541.043881
O1 -0.00089 -0.00004 -0.00081
O2 -0.00081 -0.00110 -0.00247
O3 -0.00370 0.00303 -0.00383
O4 0.00095 0.01048 -0.00192
O5 0.00071 0.00076 -0.00156
O6 -0.00007 0.00133 -0.00069
O7 0.05398 0.08411 -0.01083
O8 -0.10738 0.19099 0.03065
O9 0.00012 -0.00008 0.00004
O10 0.00174 -0.00050 -0.00053
O11 -0.01902 0.05090 -0.04293
O12 0.00038 -0.00088 -0.00597
O13 0.00393 0.00001 -0.00231
O14 -0.00080 0.00089 0.00424
O15 -0.00162 0.00056 -0.00042
O16 -0.00129 -0.00605 -0.00072
O17 0.00181 -0.00420 0.00044
O18 -0.00298 -0.00315 -0.00421
O19 0.00011 0.00049 -0.00097
O20 0.00077 -0.00089 -0.00119
O21 -0.00145 -0.00028 0.00036
O22 -0.00038 0.00218 0.00066
O23 0.00195 -0.00155 -0.00091
O24 -0.00034 -0.00368 0.00218
Si1 -0.00159 -0.00223 0.00164
Si2 0.00101 -0.00309 0.00448
Si3 -0.00105 -0.00200 0.00141
Si4 -0.00177 0.00395 0.00107
Si5 0.00438 -0.00157 0.00588
Cu1 0.00092 0.00046 0.00100
Cu2 0.00148 -0.00016 -0.00014
Cu3 0.00167 -0.00191 0.00020
Cu4 -0.00154 0.02225 -0.03353
Cu5 0.00751 0.00395 0.00321
Cu6 -0.00002 0.00870 0.00137
Cu7 0.01967 0.02163 0.02489
Cu8 -0.00073 -0.00015 -0.00005
Se1 0.06414 -0.38817 0.03541
Se2 -0.00552 0.00396 -0.00755
Se3 0.00453 0.00729 -0.00492
Sr1 0.00114 0.00181 0.00091
Sr2 -0.02231 -0.00776 0.00885
Sr3 0.00316 0.00850 -0.01009
Sr4 -0.00078 0.00120 0.00962

Se1 moved by 0.00396 -0.01447 0.00000; energy -100541.043825
O1 -0.00170 -0.00056 0.00000
O2 -0.00104 -0.00113 0.00040
O3 0.00331 -0.00207 0.00345
O4 -0.00076 -0.01017 0.00195
O5 0.00082 -0.00319 0.00260
O6 -0.00089 0.00105 0.00151
O7 -0.05049 -0.08387 0.01069
O8 0.11464 -0.21177 -0.03679
O9 0.00067 -0.00042 -0.00020
O10 0.00114 0.00022 0.00063
O11 0.01753 -0.05157 0.04474
O12 -0.00041 0.00057 0.00523
O13 -0.00656 0.00210 0.00061
O14 0.00161 0.00085 -0.00316
O15 0.00196 -0.00190 -0.00148
O16 0.00034 0.00491 -0.00209
O17 -0.00049 0.00290 0.00045
O18 0.00075 0.00173 0.00165
O19 0.00049 0.00062 0.00090
O20 0.00046 0.00159 0.00065
O21 0.00102 0.00033 -0.00085
O22 -0.00066 -0.00467 -0.00010
O23 -0.00092 0.00257 0.00358
O24 0.00022 0.00395 -0.00035
Si1 -0.00127 -0.00324 -0.00344
Si2 -0.00116 0.00429 -0.00690
Si3 0.00188 0.00016 -0.00217
Si4 -0.00288 0.00007 -0.00064
Si5 0.00032 -0.00035 0.00036
Cu1 -0.00020 0.00003 -0.00044
Cu2 0.00155 0.00035 -0.00067
Cu3 -0.00234 0.00205 0.00043
Cu4 0.00012 -0.02147 0.03442
Cu5 -0.00663 -0.00456 -0.00135
Cu6 0.00002 -0.01001 -0.00201
Cu7 -0.01806 -0.02186 -0.02351
Cu8 0.00054 -0.00008 0.00026
Se1 -0.07439 0.40893 -0.03184
Se2 0.00735 -0.00291 0.00761
Se3 -0.00483 -0.00290 0.00183
Sr1 0.00075 0.00030 -0.00014
Sr2 0.02214 0.00845 -0.00677
Sr3 -0.00459 -0.00788 0.00929
Sr4 0.00068 -0.00148 -0.00834

Se1 moved by -0.00001 -0.00446 0.01432; energy -100541.043498
O1 -0.00130 0.00134 -0.00463
O2 0.00031 -0.00352 -0.00436
O3 -0.00318 -0.00095 -0.00305
O4 0.00171 -0.00433 -0.01306
O5 -0.00240 0.00168 -0.00848
O6 0.00006 -0.00360 -0.00522
O7 -0.05440 -0.05091 0.05072
O8 0.01216 -0.02053 0.03459
O9 -0.00010 0.00176 -0.00617
O10 0.00070 0.00035 -0.00860
O11 0.04726 -0.05547 0.30212
O12 0.00047 0.00283 -0.00492
O13 -0.00557 -0.00119 -0.00286
O14 0.00029 0.00151 0.00084
O15 0.00699 -0.00811 -0.00698
O16 -0.00097 -0.00081 0.00166
O17 -0.00026 0.00197 -0.00120
O18 0.00010 -0.00122 0.00497
O19 0.00023 -0.00028 -0.00407
O20 0.00162 -0.00175 -0.00543
O21 -0.00332 0.00113 0.00327
O22 0.00251 0.00006 0.00948
O23 0.00034 0.00021 -0.00194
O24 0.00474 0.00416 0.00941
Si1 -0.00332 0.00112 0.00672
Si2 0.00914 0.00680 0.01695
Si3 0.00043 -0.00331 0.00958
Si4 -0.00310 -0.00104 0.01287
Si5 -0.00201 0.00684 0.00101
Cu1 0.00196 -0.00052 0.00219
Cu2 0.00023 -0.00049 0.00086
Cu3 -0.02591 0.00385 0.00611
Cu4 0.01191 -0.04061 0.02143
Cu5 -0.00626 -0.00296 -0.00437
Cu6 0.00053 -0.00440 -0.00544
Cu7 -0.00250 0.00245 0.00034
Cu8 0.00187 -0.00355 0.00265
Se1 0.01405 0.15972 -0.42644
Se2 0.00854 -0.00073 0.00791
Se3 -0.00390 -0.00620 -0.01081
Sr1 0.00113 0.00176 0.00813
Sr2 -0.01176 0.01133 -0.00263
Sr3 -0.00646 -0.01227 0.00735
Sr4 0.00745 0.01786 0.00946

Se1 moved by 0.00001 0.00446 -0.01432; energy -100541.043696
O1 -0.00131 -0.00193 0.00379
O2 -0.00215 0.00126 0.00232
O3 0.00277 0.00218 0.00236
O4 -0.00144 0.00495 0.01320
O5 0.00401 -0.00409 0.00951
O6 -0.00097 0.00607 0.00604
O7 0.05579 0.05159 -0.04881
O8 -0.01357 0.02578 -0.03360
O9 0.00089 -0.00226 0.00595
O10 0.00216 -0.00061 0.00853
O11 -0.04620 0.04969 -0.26919
O12 -0.00047 -0.00309 0.00418
O13 0.00298 0.00320 0.00136
O14 0.00044 0.00016 0.00024
O15 -0.00652 0.00660 0.00501
O16 -0.00006 -0.00052 -0.00436
O17 0.00160 -0.00319 0.00208
O18 -0.00239 -0.00027 -0.00737
O19 0.00035 0.00140 0.00394
O20 -0.00038 0.00243 0.00480
O21 0.00280 -0.00105 -0.00364
O22 -0.00348 -0.00249 -0.00881
O23 0.00069 0.00081 0.00448
O24 -0.00480 -0.00386 -0.00748
Si1 0.00049 -0.00661 -0.00840
Si2 -0.00979 -0.00592 -0.01960
Si3 0.00039 0.00141 -0.01032
Si4 -0.00161 0.00498 -0.01229
Si5 0.00671 -0.00852 0.00504
Cu1 -0.00120 0.00102 -0.00158
Cu2 0.00280 0.00067 -0.00166
Cu3 0.02460 -0.00363 -0.00533
Cu4 -0.01312 0.04100 -0.02056
Cu5 0.00731 0.00239 0.00621
Cu6 -0.00067 0.00326 0.00466
Cu7 0.00404 -0.00262 0.00139
Cu8 -0.00208 0.00324 -0.00241
Se1 -0.01510 -0.16084 0.38891
Se2 -0.00673 0.00190 -0.00785
Se3 0.00365 0.01043 0.00748
Sr1 0.00077 0.00036 -0.00723
Sr2 0.01116 -0.01087 0.00513
Sr3 0.00508 0.01320 -0.00811
Sr4 -0.00742 -0.01764 -0.00800

Se2 moved by 0.01500 0.00001 0.00000; energy -100541.043296
O1 0.00042 -0.00148 0.00046
O2 -0.00049 -0.00062 -0.00108
O3 0.00102 0.00489 0.00056
O4 -0.00915 0.00311 0.00059
O5 0.00318 -0.00293 -0.00246
O6 0.00104 0.00447 0.00027
O7 -0.00238 0.00305 0.00041
O8 -0.00464 0.00201 -0.00024
O9 -0.00372 -0.00089 -0.00346
O10 0.00051 0.00007 -0.00166
O11 -0.00182 0.00001 -0.00238
O12 -0.00115 -0.00083 -0.00115
O13 0.17589 0.07122 0.13623
O14 0.14713 0.05679 -0.10921
O15 0.00109 0.00031 -0.00230
O16 0.00162 -0.00077 -0.00204
O17 0.10973 -0.10427 0.01045
O18 -0.00103 -0.00060 -0.00147
O19 0.00069 -0.00026 0.00066
O20 0.00003 0.00003 0.00028
O21 -0.00074 -0.00037 0.00022
O22 0.00121 -0.00378 0.00194
O23 -0.00262 -0.00326 0.00274
O24 -0.00262 -0.00035 0.00212
Si1 -0.00323 -0.00051 -0.00347
Si2 0.00473 -0.01135 -0.00559
Si3 -0.00082 -0.00060 -0.00442
Si4 0.00148 0.00120 0.00239
Si5 0.00057 -0.00307 0.00442
Cu1 -0.00013 0.00023 0.00068
Cu2 0.00067 0.00024 -0.00056
Cu3 -0.00142 0.00016 0.00045
Cu4 -0.00041 0.00016 0.00114
Cu5 0.00710 -0.00452 -0.02457
Cu6 -0.00890 0.00845 0.01800
Cu7 -0.00550 -0.01015 -0.01135
Cu8 0.00005 -0.00008 0.00046
Se1 0.00602 -0.00796 0.00442
Se2 -0.47771 -0.01200 -0.01470
Se3 -0.00081 0.00304 -0.00284
Sr1 -0.00097 -0.00002 0.00901
Sr2 0.00826 0.01405 -0.00046
Sr3 0.05715 -0.00324 -0.00492
Sr4 0.00068 0.00039 0.00245

Se2 moved by -0.01500 -0.00001 0.00000; energy -100541.043268
O1 -0.00302 0.00085 -0.00133
O2 -0.00138 -0.00172 -0.00103
O3 -0.00138 -0.00367 -0.00104
O4 0.00933 -0.00250 -0.00028
O5 -0.00162 0.00040 0.00343
O6 -0.00194 -0.00199 0.00058
O7 0.00310 -0.00244 -0.00001
O8 0.00359 0.00267 0.00065
O9 0.00447 0.00043 0.00333
O10 0.00234 -0.00028 0.00165
O11 0.00022 -0.00018 0.00399
O12 0.00113 0.00063 0.00066
O13 -0.16846 -0.06297 -0.12500
O14 -0.15440 -0.06115 0.12120
O15 -0.00069 -0.00176 0.00030
O16 -0.00265 -0.00053 -0.00073
O17 -0.11030 0.10980 -0.01006
O18 -0.00136 -0.00092 -0.00113
O19 -0.00011 0.00135 -0.00075
O20 0.00123 0.00071 -0.00086
O21 0.00038 0.00043 -0.00076
O22 -0.00206 0.00147 -0.00146
O23 0.00366 0.00423 -0.00001
O24 0.00248 0.00057 -0.00031
Si1 0.00034 -0.00499 0.00163
Si2 -0.00522 0.01231 0.00296
Si3 0.00169 -0.00115 0.00359
Si4 -0.00624 0.00267 -0.00192
Si5 0.00427 0.00143 0.00186
Cu1 0.00089 0.00028 -0.00010
Cu2 0.00239 -0.00003 -0.00023
Cu3 0.00044 0.00003 0.00036
Cu4 -0.00087 0.00008 -0.00046
Cu5 -0.00573 0.00385 0.02610
Cu6 0.00886 -0.00971 -0.01911
Cu7 0.00684 0.00946 0.01239
Cu8 -0.00029 -0.00021 -0.00019
Se1 -0.00469 0.00245 -0.00834
Se2 0.47962 0.00663 -0.00711
Se3 0.00059 0.00114 -0.00016
Sr1 0.00289 0.00207 -0.00803
Sr2 -0.00860 -0.01369 0.00261
Sr3 -0.05898 0.00428 0.00400
Sr4 -0.00076 -0.00036 -0.00087

Se2 moved by -0.00396 0.01447 0.00000; energy -100541.043572
O1 -0.00316 0.00322 -0.00094
O2 -0.00092 -0.00175 -0.00202
O3 0.00386 -0.00677 -0.00605
O4 0.00293 -0.00090 -0.00052
O5 0.00065 -0.00216 -0.00161
O6 0.00038 -0.00835 0.00054
O7 -0.00330 -0.00047 0.00066
O8 0.00030 -0.00340 -0.00125
O9 0.00507 0.00419 0.00606
O10 0.00209 0.00013 0.00255
O11 -0.00020 -0.00081 0.00141
O12 0.00160 0.00209 0.00005
O13 0.01626 0.05313 0.03220
O14 0.02364 0.06811 -0.03372
O15 -0.00021 -0.00198 0.00193
O16 -0.00025 -0.00086 -0.00067
O17 -0.14715 0.26446 -0.01559
O18 -0.00071 -0.00116 -0.00042
O19 -0.00183 -0.00159 0.00092
O20 -0.00112 0.00034 0.00174
O21 0.00018 -0.00035 -0.00081
O22 -0.00028 -0.00341 0.00109
O23 -0.00234 -0.00500 0.00282
O24 0.00123 -0.00068 -0.00327
Si1 0.00448 0.00334 -0.00625
Si2 -0.01618 0.01565 0.00593
Si3 0.00187 -0.00313 0.00696
Si4 -0.00435 -0.00013 -0.00386
Si5 0.00107 0.00053 0.00163
Cu1 0.00452 0.00362 0.00107
Cu2 0.00180 -0.00166 -0.00191
Cu3 -0.00058 -0.00033 -0.00014
Cu4 -0.00083 -0.00005 0.00026
Cu5 0.00058 -0.00120 -0.00381
Cu6 0.00207 0.00092 0.00854
Cu7 -0.00268 0.04563 0.02574
Cu8 0.00015 -0.00044 -0.00035
Se1 -0.00327 0.00151 -0.00412
Se2 0.12754 -0.42708 -0.00276
Se3 0.00014 0.00387 0.00151
Sr1 0.00099 0.00369 -0.01947
Sr2 0.00607 0.01134 0.00003
Sr3 -0.02035 -0.01280 0.00604
Sr4 0.00028 0.00066 -0.00016

Se2 moved by 0.00396 -0.01447 0.00000; energy -100541.043716
O1 0.00055 -0.00387 0.00005
O2 -0.00096 -0.00056 0.00000
O3 -0.00424 0.00744 0.00589
O4 -0.00289 0.00119 0.00068
O5 0.00088 -0.00043 0.00278
O6 -0.00143 0.01078 0.00036
O7 0.00375 0.00088 -0.00020
O8 -0.00124 0.00795 0.00167
O9 -0.00424 -0.00464 -0.00622
O10 0.00076 -0.00033 -0.00253
O11 -0.00139 0.00059 0.00023
O12 -0.00164 -0.00231 -0.00051
O13 -0.01950 -0.05113 -0.03334
O14 -0.02385 -0.06555 0.03535
O15 0.00062 0.00053 -0.00385
O16 -0.00078 -0.00042 -0.00212
O17 0.13251 -0.23895 0.01201
O18 -0.00169 -0.00036 -0.00213
O19 0.00245 0.00273 -0.00099
O20 0.00236 0.00047 -0.00231
O21 -0.00053 0.00041 0.00026
O22 -0.00054 0.00106 -0.00062
O23 0.00340 0.00615 -0.00020
O24 -0.00127 0.00101 0.00508
Si1 -0.00728 -0.00897 0.00445
Si2 0.01629 -0.01431 -0.00862
Si3 -0.00103 0.00145 -0.00787
Si4 -0.00041 0.00401 0.00433
Si5 0.00373 -0.00221 0.00449
Cu1 -0.00387 -0.00314 -0.00052
Cu2 0.00127 0.00187 0.00110
Cu3 -0.00042 0.00052 0.00093
Cu4 -0.00045 0.00028 0.00040
Cu5 0.00089 0.00065 0.00530
Cu6 -0.00200 -0.00230 -0.00964
Cu7 0.00375 -0.04577 -0.02490
Cu8 -0.00038 0.00016 0.00060
Se1 0.00467 -0.00671 0.00020
Se2 -0.10824 0.40124 0.00766
Se3 -0.00042 0.00027 -0.00446
Sr1 0.00096 -0.00175 0.02023
Sr2 -0.00645 -0.01072 0.00217
Sr3 0.01864 0.01339 -0.00686
Sr4 -0.00034 -0.00064 0.00166

Se2 moved by -0.00001 -0.00446 0.01432; energy -100541.043374
O1 -0.00163 -0.00237 -0.00611
O2 -0.00024 -0.00439 -0.00601
O3 -0.00063 0.00186 0.00458
O4 0.00564 0.00414 0.00816
O5 0.00041 -0.00177 0.00176
O6 0.00153 0.00491 0.00181
O7 0.00042 0.00079 -0.00284
O8 -0.00160 0.00469 -0.00046
O9 -0.00229 -0.00093 -0.00136
O10 0.00160 -0.00010 -0.00386
O11 -0.00160 0.00109 -0.00343
O12 0.00100 -0.00016 -0.00467
O13 0.09712 0.04844 0.15802
O14 -0.13061 -0.07518 0.18645
O15 0.00026 -0.00007 -0.00527
O16 -0.00160 -0.00127 -0.00496
O17 0.04701 -0.09534 0.06431
O18 -0.00014 -0.00162 -0.00846
O19 0.00078 0.00014 0.00007
O20 0.00330 0.00160 -0.00200
O21 0.00086 0.00068 -0.00229
O22 -0.00112 0.00190 -0.00279
O23 0.00061 -0.00025 0.00821
O24 -0.00295 -0.00046 0.00048
Si1 -0.00594 -0.00526 -0.00379
Si2 -0.00848 0.00186 -0.01142
Si3 -0.00257 0.00294 0.00884
Si4 -0.00370 0.00162 0.00624
Si5 0.00404 0.00004 0.01085
Cu1 0.00127 0.00071 -0.00102
Cu2 0.00172 0.00007 -0.00167
Cu3 -0.00029 0.00066 0.00229
Cu4 -0.00054 0.00011 0.00235
Cu5 -0.01416 0.00141 0.03421
Cu6 0.00699 0.01375 0.02641
Cu7 -0.00425 -0.00640 -0.00954
Cu8 -0.00009 -0.00008 0.00213
Se1 0.00330 -0.01068 0.00384
Se2 0.00502 0.12230 -0.45319
Se3 -0.00009 0.00034 -0.00011
Sr1 0.00398 -0.00633 0.01748
Sr2 -0.00621 -0.01557 -0.00127
Sr3 0.00466 0.01218 -0.01675
Sr4 -0.00077 -0.00002 0.00471

Se2 moved by 0.00001 0.00446 -0.01432; energy -100541.043459
O1 -0.00098 0.00179 0.00518
O2 -0.00161 0.00202 0.00379
O3 0.00032 -0.00093 -0.00509
O4 -0.00540 -0.00374 -0.00788
O5 0.00115 -0.00074 -0.00083
O6 -0.00242 -0.00248 -0.00107
O7 0.00036 -0.00013 0.00335
O8 0.00049 0.00008 0.00096
O9 0.00306 0.00046 0.00105
O10 0.00128 -0.00009 0.00376
O11 -0.00004 -0.00126 0.00505
O12 -0.00105 -0.00006 0.00409
O13 -0.09286 -0.04203 -0.15337
O14 0.11779 0.06982 -0.17373
O15 0.00013 -0.00138 0.00320
O16 0.00058 -0.00009 0.00207
O17 -0.04827 0.09818 -0.06243
O18 -0.00223 0.00012 0.00591
O19 -0.00020 0.00097 -0.00025
O20 -0.00204 -0.00088 0.00132
O21 -0.00124 -0.00061 0.00176
O22 0.00029 -0.00410 0.00330
O23 0.00044 0.00138 -0.00558
O24 0.00284 0.00073 0.00156
Si1 0.00305 -0.00026 0.00216
Si2 0.00793 -0.00069 0.00908
Si3 0.00353 -0.00471 -0.00950
Si4 -0.00107 0.00225 -0.00558
Si5 0.00075 -0.00167 -0.00440
Cu1 -0.00049 -0.00018 0.00169
Cu2 0.00133 0.00018 0.00094
Cu3 -0.00068 -0.00047 -0.00148
Cu4 -0.00074 0.00016 -0.00164
Cu5 0.01521 -0.00215 -0.03274
Cu6 -0.00697 -0.01473 -0.02750
Cu7 0.00557 0.00560 0.01045
Cu8 -0.00016 -0.00021 -0.00183
Se1 -0.00175 0.00506 -0.00783
Se2 0.00593 -0.12216 0.43585
Se3 -0.00018 0.00381 -0.00302
Sr1 -0.00212 0.00850 -0.01654
Sr2 0.00583 0.01594 0.00318
Sr3 -0.00608 -0.01132 0.01559
Sr4 0.00071 0.00002 -0.00304

Se3 moved by 0.01500 0.00001 0.00000; energy -100541.043592
O1 0.00186 0.00059 0.00244
O2 0.00055 -0.00357 -0.00432
O3 0.00145 0.00007 0.00075
O4 -0.00185 -0.00126 0.00021
O5 0.00098 -0.00181 0.00069
O6 -0.00152 0.00106 0.00071
O7 -0.00119 -0.00348 0.00132
O8 -0.00365 0.00046 -0.00074
O9 0.00017 0.00009 -0.00073
O10 0.00149 -0.00057 -0.00145
O11 -0.00109 -0.00167 0.00048
O12 -0.00004 -0.00068 -0.00155
O13 -0.00268 0.00139 -0.00016
O14 0.00157 0.00125 0.00058
O15 -0.00290 0.00071 -0.00311
O16 -0.00543 -0.00031 -0.00213
O17 0.00251 -0.00144 0.00011
O18 0.00084 0.00882 -0.00948
O19 0.00023 0.00003 0.00088
O20 0.00014 0.00006 -0.00081
O21 0.17505 0.01783 -0.10551
O22 0.06054 -0.04531 0.01687
O23 -0.00121 0.00096 0.00008
O24 0.16426 0.04264 0.14523
Si1 0.00032 -0.00246 -0.00055
Si2 0.00095 0.00219 -0.00246
Si3 -0.00324 0.00150 0.00115
Si4 -0.00057 0.00230 0.00109
Si5 0.01273 -0.00331 0.01636
Cu1 -0.00038 -0.00012 0.00002
Cu2 0.00208 0.00020 -0.00144
Cu3 -0.00002 -0.00168 -0.00173
Cu4 0.00349 -0.00027 0.00271
Cu5 -0.00173 -0.00057 -0.00151
Cu6 0.00655 -0.00077 -0.00190
Cu7 -0.00326 0.00044 0.00285
Cu8 0.01321 -0.02102 -0.01543
Se1 0.00559 0.00346 -0.00401
Se2 0.00019 0.00066 0.00015
Se3 -0.43481 -0.00172 -0.04964
Sr1 0.00036 -0.00045 0.00088
Sr2 0.00698 -0.01305 0.01295
Sr3 0.00014 0.00517 0.00375
Sr4 0.00137 0.01366 -0.00360

Se3 moved by -0.01500 -0.00001 0.00000; energy -100541.043519
O1 -0.00449 -0.00115 -0.00323
O2 -0.00238 0.00127 0.00229
O3 -0.00181 0.00111 -0.00125
O4 0.00195 0.00172 0.00002
O5 0.00058 -0.00063 0.00039
O6 0.00058 0.00136 0.00013
O7 0.00175 0.00399 -0.00090
O8 0.00271 0.00420 0.00108
O9 0.00064 -0.00056 0.00054
O10 0.00133 0.00039 0.00147
O11 -0.00044 0.00150 0.00118
O12 0.00003 0.00049 0.00103
O13 0.00007 0.00050 -0.00128
O14 -0.00087 0.00042 0.00051
O15 0.00337 -0.00215 0.00120
O16 0.00460 -0.00095 -0.00071
O17 -0.00110 0.00020 0.00083
O18 -0.00296 -0.01048 0.00699
O19 0.00037 0.00108 -0.00098
O20 0.00108 0.00065 0.00024
O21 -0.18615 -0.01873 0.11711
O22 -0.06124 0.04341 -0.01612
O23 0.00221 0.00008 0.00251
O24 -0.16886 -0.04568 -0.15250
Si1 -0.00315 -0.00302 -0.00121
Si2 -0.00131 -0.00108 -0.00011
Si3 0.00411 -0.00334 -0.00202
Si4 -0.00419 0.00158 -0.00057
Si5 -0.00815 0.00157 -0.01012
Cu1 0.00110 0.00063 0.00055
Cu2 0.00095 -0.00002 0.00061
Cu3 -0.00117 0.00153 0.00213
Cu4 -0.00501 0.00051 -0.00206
Cu5 0.00298 0.00026 0.00352
Cu6 -0.00669 -0.00037 0.00121
Cu7 0.00438 -0.00068 -0.00119
Cu8 -0.01338 0.02045 0.01568
Se1 -0.00419 -0.00893 0.00004
Se2 0.00159 0.00047 -0.00001
Se3 0.44967 0.01021 0.04329
Sr1 0.00154 0.00257 -0.00005
Sr2 -0.00710 0.01347 -0.01083
Sr3 -0.00159 -0.00424 -0.00459
Sr4 -0.00136 -0.01366 0.00517

Se3 moved by -0.00396 0.01447 0.00000; energy -100541.043579
O1 -0.00185 0.00101 -0.00114
O2 0.00011 0.00094 0.00431
O3 -0.00127 0.00116 0.00110
O4 0.00132 -0.00126 0.00139
O5 0.00102 -0.00102 0.00137
O6 -0.00074 0.00152 0.00046
O7 -0.00502 -0.00555 -0.00020
O8 -0.00115 0.00413 0.00144
O9 0.00044 -0.00027 -0.00144
O10 0.00425 -0.00153 -0.00253
O11 -0.00850 -0.00085 0.00164
O12 0.00122 0.00143 -0.00069
O13 -0.00188 -0.00017 -0.00137
O14 -0.00038 -0.00379 0.00282
O15 0.00407 -0.00785 0.00113
O16 0.00396 -0.00205 0.00032
O17 0.00112 -0.00184 -0.00062
O18 0.01087 -0.00314 -0.00118
O19 0.00027 0.00082 -0.00011
O20 0.00126 -0.00003 -0.00108
O21 -0.03822 0.05468 0.01655
O22 -0.07829 0.26382 -0.06757
O23 -0.00007 0.00284 0.00017
O24 0.01629 0.06561 0.04009
Si1 -0.00144 -0.00245 -0.00019
Si2 -0.00025 -0.00003 -0.00239
Si3 0.00091 -0.00579 -0.00249
Si4 -0.00434 0.00160 0.00270
Si5 -0.01804 0.00769 -0.01419
Cu1 0.00007 0.00021 0.00017
Cu2 0.00146 -0.00022 0.00007
Cu3 0.00880 0.02817 0.02635
Cu4 -0.00025 -0.00248 0.00116
Cu5 -0.00449 0.01681 0.00721
Cu6 -0.00008 -0.00062 0.00119
Cu7 0.00126 -0.00226 -0.00038
Cu8 -0.01468 -0.00186 0.01894
Se1 0.01346 0.00449 -0.00708
Se2 0.00203 0.00265 -0.00111
Se3 0.11306 -0.43174 -0.00370
Sr1 0.00112 0.00212 0.00195
Sr2 -0.01559 0.00146 -0.02323
Sr3 0.00028 0.00710 0.00652
Sr4 0.00787 0.00648 -0.00637

Se3 moved by 0.00396 -0.01447 0.00000; energy -100541.043666
O1 -0.00075 -0.00156 0.00037
O2 -0.00198 -0.00339 -0.00651
O3 0.00086 0.00005 -0.00161
O4 -0.00118 0.00173 -0.00115
O5 0.00054 -0.00143 -0.00031
O6 -0.00020 0.00091 0.00034
O7 0.00577 0.00613 0.00065
O8 0.00013 0.00064 -0.00104
O9 0.00037 -0.00020 0.00124
O10 -0.00138 0.00139 0.00253
O11 0.00678 0.00072 0.00006
O12 -0.00123 -0.00162 0.00019
O13 -0.00079 0.00200 -0.00006
O14 0.00100 0.00541 -0.00164
O15 -0.00374 0.00644 -0.00307
O16 -0.00520 0.00055 -0.00313
O17 0.00030 0.00053 0.00155
O18 -0.01347 0.00096 -0.00120
O19 0.00033 0.00028 -0.00001
O20 -0.00004 0.00075 0.00048
O21 0.03821 -0.05439 -0.01758
O22 0.07356 -0.23781 0.06263
O23 0.00108 -0.00178 0.00239
O24 -0.01656 -0.06393 -0.03815
Si1 -0.00138 -0.00302 -0.00152
Si2 -0.00011 0.00108 -0.00011
Si3 -0.00004 0.00406 0.00165
Si4 -0.00042 0.00226 -0.00217
Si5 0.02346 -0.00910 0.02084
Cu1 0.00065 0.00029 0.00042
Cu2 0.00158 0.00040 -0.00089
Cu3 -0.00976 -0.02759 -0.02562
Cu4 -0.00107 0.00266 -0.00058
Cu5 0.00582 -0.01731 -0.00538
Cu6 0.00008 -0.00037 -0.00187
Cu7 0.00002 0.00197 0.00183
Cu8 0.01450 0.00116 -0.01871
Se1 -0.01210 -0.01013 0.00305
Se2 -0.00016 -0.00140 0.00116
Se3 -0.10942 0.40627 0.00629
Sr1 0.00075 -0.00005 -0.00104
Sr2 0.01506 -0.00126 0.02506
Sr3 -0.00176 -0.00603 -0.00731
Sr4 -0.00808 -0.00626 0.00793

Se3 moved by -0.00001 -0.00446 0.01432; energy -100541.043190
O1 -0.00298 -0.00218 -0.00872
O2 -0.00432 -0.00140 -0.00812
O3 0.00056 0.00196 -0.00483
O4 -0.00258 0.00036 -0.00436
O5 -0.00122 0.00130 -0.00755
O6 -0.00026 0.00065 -0.00418
O7 -0.00155 -0.00190 0.00426
O8 -0.00331 0.00508 0.00410
O9 0.00093 -0.00063 -0.00609
O10 0.00100 0.00110 -0.00296
O11 0.00383 0.00033 0.00946
O12 -0.00076 -0.00134 -0.00248
O13 -0.00314 -0.00075 -0.00162
O14 0.00214 0.00169 -0.00013
O15 -0.00157 0.00228 -0.00288
O16 0.00150 0.00083 0.00251
O17 0.00327 -0.00239 -0.00302
O18 -0.01246 0.00385 0.00707
O19 0.00066 0.00210 -0.00546
O20 0.00105 -0.00164 -0.00492
O21 -0.12954 -0.04013 0.15032
O22 0.03174 -0.10736 0.07886
O23 -0.00051 0.00167 -0.00773
O24 0.13678 0.04176 0.21692
Si1 -0.00163 -0.00352 0.00944
Si2 -0.00013 -0.00160 0.00737
Si3 0.00665 0.00145 0.01235
Si4 -0.00387 0.00217 0.00839
Si5 0.01821 -0.00748 0.01139
Cu1 0.00132 -0.00130 0.00327
Cu2 -0.00083 -0.00033 0.00169
Cu3 -0.00517 -0.00428 -0.01405
Cu4 -0.00760 0.00370 -0.00307
Cu5 0.00011 -0.00337 -0.00844
Cu6 0.00292 0.00020 -0.00677
Cu7 -0.00336 -0.00072 0.00289
Cu8 -0.00853 0.02577 0.01154
Se1 0.00095 -0.00761 -0.01002
Se2 -0.00063 0.00254 0.00267
Se3 -0.03078 0.11592 -0.47586
Sr1 0.00142 0.00267 0.00714
Sr2 0.01927 -0.02012 0.02174
Sr3 0.00112 0.01045 0.01385
Sr4 -0.00868 -0.01979 0.00603

Se3 moved by 0.00001 0.00446 -0.01432; energy -100541.043245
O1 0.00035 0.00155 0.00789
O2 0.00238 -0.00092 0.00600
O3 -0.00101 -0.00076 0.00432
O4 0.00275 0.00011 0.00458
O5 0.00278 -0.00375 0.00861
O6 -0.00067 0.00177 0.00500
O7 0.00224 0.00248 -0.00387
O8 0.00238 -0.00038 -0.00371
O9 -0.00011 0.00015 0.00593
O10 0.00179 -0.00120 0.00306
O11 -0.00540 -0.00050 -0.00779
O12 0.00072 0.00113 0.00202
O13 0.00052 0.00262 0.00016
O14 -0.00149 -0.00006 0.00125
O15 0.00195 -0.00362 0.00101
O16 -0.00258 -0.00218 -0.00530
O17 -0.00191 0.00116 0.00395
O18 0.00984 -0.00543 -0.00962
O19 -0.00006 -0.00099 0.00536
O20 0.00017 0.00238 0.00438
O21 0.11781 0.03917 -0.14105
O22 -0.03378 0.11023 -0.07808
O23 0.00157 -0.00064 0.01043
O24 -0.14717 -0.04849 -0.22715
Si1 -0.00124 -0.00196 -0.01124
Si2 -0.00023 0.00268 -0.00989
Si3 -0.00566 -0.00317 -0.01313
Si4 -0.00087 0.00170 -0.00794
Si5 -0.01300 0.00577 -0.00509
Cu1 -0.00059 0.00182 -0.00269
Cu2 0.00385 0.00052 -0.00252
Cu3 0.00407 0.00422 0.01455
Cu4 0.00635 -0.00345 0.00369
Cu5 0.00126 0.00288 0.01031
Cu6 -0.00300 -0.00127 0.00613
Cu7 0.00460 0.00044 -0.00136
Cu8 0.00831 -0.02618 -0.01146
Se1 0.00038 0.00206 0.00610
Se2 0.00248 -0.00140 -0.00256
Se3 0.05400 -0.10876 0.47507
Sr1 0.00046 -0.00057 -0.00632
Sr2 -0.02001 0.02088 -0.01978
Sr3 -0.00261 -0.00967 -0.01476
Sr4 0.00841 0.01965 -0.00447

Sr1 moved by 0.01500 0.00001 0.00000; energy -100541.046220
O1 0.00892 -0.01291 -0.00398
O2 0.00200 -0.00113 -0.00121
O3 0.00368 0.00088 -0.00108
O4 -0.00153 -0.00307 -0.00179
O5 0.00078 -0.00194 -0.00006
O6 0.01073 0.00406 0.00125
O7 0.00046 0.00020 0.00013
O8 -0.00054 0.00210 0.00012
O9 -0.00248 -0.00403 0.00125
O10 0.00642 -0.00069 0.00164
O11 -0.00212 0.00041 0.00031
O12 -0.00811 -0.00010 0.00051
O13 -0.00080 0.00066 -0.00065
O14 0.00066 0.00070 0.00036
O15 0.01040 0.00321 -0.00670
O16 -0.00114 -0.00314 0.00001
O17 0.00520 -0.00021 0.00131
O18 0.00192 -0.00147 -0.00130
O19 -0.00660 -0.00231 0.00071
O20 -0.01631 0.00445 0.00259
O21 0.00080 0.00044 -0.00061
O22 -0.00028 -0.00094 -0.00035
O23 -0.00606 -0.00020 -0.00207
O24 -0.00008 0.00020 0.00074
Si1 0.03086 0.01485 0.01046
Si2 -0.00566 0.01010 0.00789
Si3 0.00487 -0.01128 -0.00421
Si4 0.05286 0.00330 -0.00020
Si5 -0.00463 0.00564 0.00013
Cu1 0.00125 -0.00261 -0.00179
Cu2 -0.00227 0.00407 0.00149
Cu3 -0.00155 -0.00165 -0.00282
Cu4 0.00004 0.00052 0.00050
Cu5 0.00049 -0.00016 0.00102
Cu6 0.00000 -0.00057 -0.00052
Cu7 0.00031 -0.00028 0.00111
Cu8 -0.00247 0.00443 0.00525
Se1 0.00059 -0.00259 -0.00172
Se2 -0.00104 0.00013 0.00304
Se3 -0.00069 0.00211 -0.00100
Sr1 -0.08784 -0.01078 -0.00789
Sr2 0.00033 0.00041 0.00107
Sr3 0.00195 0.00092 -0.00478
Sr4 0.00668 -0.00178 0.00186

Sr1 moved by -0.01500 -0.00001 0.00000; energy -100541.046187
O1 -0.01166 0.01220 0.00318
O2 -0.00385 -0.00116 -0.00088
O3 -0.00409 0.00034 0.00058
O4 0.00170 0.00358 0.00203
O5 0.00084 -0.00051 0.00118
O6 -0.01113 -0.00114 -0.00010
O7 0.00019 0.00037 0.00027
O8 -0.00053 0.00255 0.00026
O9 0.00263 0.00332 -0.00136
O10 -0.00467 0.00030 -0.00218
O11 0.00055 -0.00059 0.00133
O12 0.00815 0.00003 -0.00093
O13 -0.00176 0.00121 -0.00077
O14 -0.00004 0.00090 0.00085
O15 -0.00990 -0.00452 0.00436
O16 0.00015 0.00185 -0.00284
O17 -0.00384 -0.00108 -0.00027
O18 -0.00434 -0.00009 -0.00131
O19 0.00717 0.00327 -0.00084
O20 0.01833 -0.00370 -0.00313
O21 -0.00118 -0.00039 0.00008
O22 -0.00059 -0.00134 0.00083
O23 0.00710 0.00114 0.00464
O24 -0.00009 0.00006 0.00107
Si1 -0.03352 -0.01983 -0.01191
Si2 0.00526 -0.00906 -0.01044
Si3 -0.00424 0.00937 0.00333
Si4 -0.05812 -0.00002 0.00036
Si5 0.00946 -0.00739 0.00619
Cu1 -0.00049 0.00321 0.00242
Cu2 0.00542 -0.00386 -0.00236
Cu3 0.00055 0.00186 0.00365
Cu4 -0.00132 -0.00030 0.00013
Cu5 0.00087 -0.00029 0.00090
Cu6 -0.00014 -0.00051 -0.00012
Cu7 0.00106 -0.00003 0.00025
Cu8 0.00230 -0.00477 -0.00502
Se1 0.00078 -0.00293 -0.00220
Se2 0.00282 0.00115 -0.00302
Se3 0.00050 0.00204 -0.00202
Sr1 0.09054 0.01293 0.00920
Sr2 -0.00069 0.00000 0.00110
Sr3 -0.00340 -0.00011 0.00395
Sr4 -0.00678 0.00188 -0.00043

Sr1 moved by -0.00396 0.01447 0.00000; energy -100541.046057
O1 -0.01800 0.05139 0.01285
O2 0.00139 -0.01995 0.00117
O3 -0.00113 -0.00314 -0.00444
O4 -0.00113 -0.00382 -0.00090
O5 0.00628 -0.01188 0.00628
O6 0.00243 0.01039 0.00314
O7 0.00049 0.00021 0.00005
O8 -0.00048 0.00196 -0.00038
O9 -0.00181 0.00524 -0.00045
O10 -0.00074 0.00829 -0.00196
O11 -0.00150 0.00079 0.00046
O12 0.00565 -0.00254 -0.00281
O13 -0.00119 0.00125 0.00023
O14 -0.00024 0.00062 0.00136
O15 -0.00017 0.00647 -0.00054
O16 -0.00203 -0.00270 0.00065
O17 0.00045 0.00242 0.00124
O18 -0.00028 -0.00101 0.00276
O19 0.00132 -0.00161 0.00090
O20 -0.00086 0.01139 0.00202
O21 0.00055 -0.00112 -0.00216
O22 -0.00030 -0.00114 -0.00074
O23 -0.00050 0.00448 0.00055
O24 -0.00034 0.00021 -0.00020
Si1 0.00962 -0.01627 -0.00368
Si2 0.00035 0.01942 0.00388
Si3 -0.02286 0.03668 0.00515
Si4 -0.00386 -0.00552 0.00527
Si5 0.00628 0.00680 -0.01461
Cu1 -0.00193 0.00458 0.00297
Cu2 0.00865 0.00927 -0.00402
Cu3 -0.00038 -0.00278 0.00023
Cu4 -0.00013 0.00087 0.00165
Cu5 0.00089 -0.00074 0.00050
Cu6 0.00022 -0.00062 -0.00056
Cu7 0.00148 -0.00177 0.00253
Cu8 0.00435 -0.00109 0.00519
Se1 0.00020 -0.00219 -0.00111
Se2 0.00039 0.00325 -0.00747
Se3 -0.00139 0.00276 0.00019
Sr1 0.01226 -0.10936 -0.01489
Sr2 -0.00063 0.00048 0.00381
Sr3 -0.00004 -0.00029 -0.00235
Sr4 -0.00128 0.00029 -0.00177

Sr1 moved by 0.00396 -0.01447 0.00000; energy -100541.046009
O1 0.01652 -0.05671 -0.01504
O2 -0.00329 0.01760 -0.00312
O3 0.00070 0.00436 0.00388
O4 0.00126 0.00434 0.00112
O5 -0.00483 0.00951 -0.00531
O6 -0.00289 -0.00740 -0.00194
O7 0.00016 0.00035 0.00034
O8 -0.00059 0.00269 0.00075
O9 0.00252 -0.00598 0.00036
O10 0.00353 -0.00859 0.00191
O11 -0.00009 -0.00097 0.00114
O12 -0.00590 0.00223 0.00237
O13 -0.00138 0.00061 -0.00167
O14 0.00087 0.00096 -0.00017
O15 0.00058 -0.00793 -0.00144
O16 0.00101 0.00143 -0.00345
O17 0.00095 -0.00373 -0.00019
O18 -0.00212 -0.00049 -0.00534
O19 -0.00065 0.00277 -0.00102
O20 0.00225 -0.01069 -0.00256
O21 -0.00093 0.00119 0.00167
O22 -0.00056 -0.00115 0.00121
O23 0.00158 -0.00341 0.00212
O24 0.00018 0.00005 0.00203
Si1 -0.01268 0.01060 0.00185
Si2 -0.00056 -0.01841 -0.00628
Si3 0.02417 -0.03879 -0.00610
Si4 -0.00059 0.00966 -0.00481
Si5 -0.00129 -0.00865 0.02054
Cu1 0.00254 -0.00393 -0.00226
Cu2 -0.00578 -0.00913 0.00326
Cu3 -0.00062 0.00301 0.00062
Cu4 -0.00115 -0.00063 -0.00101
Cu5 0.00046 0.00029 0.00142
Cu6 -0.00036 -0.00046 -0.00010
Cu7 -0.00009 0.00145 -0.00117
Cu8 -0.00466 0.00089 -0.00494
Se1 0.00118 -0.00333 -0.00278
Se2 0.00138 -0.00190 0.00760
Se3 0.00121 0.00140 -0.00324
Sr1 -0.01208 0.11615 0.01671
Sr2 0.00025 -0.00009 -0.00166
Sr3 -0.00139 0.00116 0.00140
Sr4 0.00117 -0.00034 0.00329

Sr1 moved by -0.00001 -0.00446 0.01432; energy -100541.046316
O1 -0.00276 -0.00160 0.00607
O2 -0.00314 0.01298 0.00366
O3 -0.00078 -0.00156 -0.00145
O4 -0.00054 0.00031 -0.00155
O5 0.00182 -0.00117 0.00644
O6 0.00088 0.00234 0.00674
O7 0.00173 0.00130 -0.00255
O8 0.00020 0.00007 -0.00242
O9 0.00316 -0.00141 0.01192
O10 0.00530 -0.00411 0.01461
O11 0.00090 -0.00077 -0.00482
O12 -0.00009 -0.00027 0.00555
O13 -0.00524 0.00165 -0.00593
O14 0.00277 0.00454 -0.00536
O15 -0.00844 -0.00832 0.01757
O16 0.00138 0.00440 -0.00674
O17 -0.00387 0.00613 -0.00285
O18 -0.00450 0.00280 -0.00846
O19 -0.00121 0.00123 0.00455
O20 -0.00173 0.00005 0.01002
O21 0.00085 0.00023 -0.00202
O22 -0.00058 -0.00186 -0.00290
O23 0.00063 -0.00147 0.00180
O24 -0.00195 -0.00128 -0.00468
Si1 0.00512 -0.00008 -0.01003
Si2 0.00164 0.00592 -0.00162
Si3 0.00264 -0.01126 -0.01493
Si4 -0.00130 0.00931 -0.02281
Si5 0.00373 -0.02583 0.02331
Cu1 -0.00090 0.00235 -0.00159
Cu2 0.00240 -0.00334 -0.00216
Cu3 -0.00177 0.00440 0.00860
Cu4 -0.00014 -0.00017 0.00101
Cu5 0.00040 -0.00010 0.00424
Cu6 -0.00053 0.00010 0.00287
Cu7 0.00156 0.00346 0.00489
Cu8 0.00168 0.00470 0.00400
Se1 -0.00099 -0.00293 0.00544
Se2 0.00943 -0.01769 0.01380
Se3 0.00079 0.00346 0.00516
Sr1 -0.00382 0.01847 -0.07160
Sr2 -0.00020 -0.00028 0.00564
Sr3 -0.00431 -0.00157 0.00586
Sr4 -0.00022 -0.00313 0.00266

Sr1 moved by 0.00001 0.00446 -0.01432; energy -100541.046304
O1 0.00005 0.00124 -0.00688
O2 0.00133 -0.01550 -0.00589
O3 0.00037 0.00275 0.00102
O4 0.00069 0.00022 0.00186
O5 -0.00024 -0.00130 -0.00530
O6 -0.00183 0.00016 -0.00589
O7 -0.00107 -0.00073 0.00295
O8 -0.00126 0.00457 0.00281
O9 -0.00259 0.00071 -0.01193
O10 -0.00296 0.00378 -0.01497
O11 -0.00253 0.00060 0.00643
O12 0.00009 0.00002 -0.00608
O13 0.00262 0.00022 0.00448
O14 -0.00213 -0.00290 0.00654
O15 0.00991 0.00775 -0.02160
O16 -0.00240 -0.00573 0.00391
O17 0.00519 -0.00742 0.00459
O18 0.00215 -0.00440 0.00591
O19 0.00182 -0.00011 -0.00465
O20 0.00304 0.00069 -0.01058
O21 -0.00120 -0.00016 0.00146
O22 -0.00028 -0.00041 0.00337
O23 0.00043 0.00247 0.00097
O24 0.00179 0.00153 0.00650
Si1 -0.00812 -0.00546 0.00805
Si2 -0.00195 -0.00492 -0.00109
Si3 -0.00191 0.00973 0.01414
Si4 -0.00333 -0.00532 0.02339
Si5 0.00120 0.02462 -0.01741
Cu1 0.00163 -0.00183 0.00211
Cu2 0.00066 0.00358 0.00131
Cu3 0.00084 -0.00423 -0.00794
Cu4 -0.00114 0.00041 -0.00033
Cu5 0.00095 -0.00035 -0.00233
Cu6 0.00039 -0.00117 -0.00351
Cu7 -0.00019 -0.00370 -0.00350
Cu8 -0.00197 -0.00504 -0.00373
Se1 0.00237 -0.00258 -0.00938
Se2 -0.00748 0.01866 -0.01353
Se3 -0.00101 0.00068 -0.00817
Sr1 0.00529 -0.01732 0.07432
Sr2 -0.00018 0.00067 -0.00357
Sr3 0.00279 0.00238 -0.00682
Sr4 0.00014 0.00315 -0.00107

Sr2 moved by 0.01500 0.00001 0.00000; energy -100541.046131
O1 -0.00168 -0.00019 -0.00083
O2 -0.00157 -0.00165 -0.00110
O3 -0.01472 -0.00127 0.00406
O4 0.01498 -0.00897 0.01005
O5 -0.00373 -0.00180 -0.00180
O6 -0.00338 -0.00154 -0.00182
O7 0.00060 0.00148 0.00156
O8 0.01607 0.01046 -0.00651
O9 0.00079 0.00056 -0.00107
O10 0.00209 0.00009 -0.00024
O11 -0.00329 0.00040 0.00695
O12 0.00000 -0.00017 0.00029
O13 -0.00462 -0.00019 -0.00251
O14 0.00521 0.00820 0.00256
O15 -0.00072 -0.00104 -0.00116
O16 -0.00099 -0.00140 -0.00082
O17 -0.00042 -0.00195 0.00083
O18 -0.00132 0.00030 -0.00202
O19 0.00156 0.00082 -0.00049
O20 0.00069 0.00037 -0.00060
O21 0.00283 0.00184 -0.00433
O22 0.00732 0.00162 0.01115
O23 0.00599 -0.00012 0.00264
O24 0.00146 -0.00085 0.00031
Si1 -0.00466 -0.00031 0.00523
Si2 0.02467 0.00625 0.01001
Si3 0.00196 -0.00017 0.00023
Si4 -0.00270 0.00160 0.00109
Si5 0.00417 0.00013 0.00351
Cu1 0.00077 0.00079 -0.00758
Cu2 0.00067 0.00001 0.00060
Cu3 0.00209 0.00161 0.00240
Cu4 -0.00101 0.00136 -0.00290
Cu5 -0.00283 0.00137 0.00319
Cu6 0.00010 0.00104 -0.00087
Cu7 0.01051 0.00143 0.00492
Cu8 -0.00106 0.00040 0.00104
Se1 0.02921 -0.01776 -0.01847
Se2 0.00932 0.00939 -0.00348
Se3 0.00690 -0.01197 0.01472
Sr1 0.00145 0.00073 0.00029
Sr2 -0.09818 0.01129 -0.02722
Sr3 -0.00372 -0.01007 -0.00152
Sr4 -0.00078 -0.00214 -0.00031

Sr2 moved by -0.01500 -0.00001 0.00000; energy -100541.046120
O1 -0.00094 -0.00040 0.00003
O2 -0.00030 -0.00066 -0.00097
O3 0.01434 0.00249 -0.00444
O4 -0.01583 0.01023 -0.01069
O5 0.00529 -0.00068 0.00292
O6 0.00237 0.00403 0.00270
O7 -0.00015 -0.00078 -0.00108
O8 -0.01905 -0.00627 0.00772
O9 0.00003 -0.00105 0.00092
O10 0.00077 -0.00030 0.00025
O11 0.00171 -0.00058 -0.00538
O12 -0.00004 -0.00004 -0.00077
O13 0.00204 0.00208 0.00108
O14 -0.00447 -0.00620 -0.00143
O15 0.00112 -0.00041 -0.00080
O16 -0.00001 0.00009 -0.00202
O17 0.00181 0.00075 0.00012
O18 -0.00106 -0.00185 -0.00060
O19 -0.00097 0.00032 0.00035
O20 0.00051 0.00034 -0.00002
O21 -0.00322 -0.00177 0.00383
O22 -0.00782 -0.00387 -0.00991
O23 -0.00494 0.00123 0.00003
O24 -0.00147 0.00096 0.00168
Si1 0.00198 -0.00524 -0.00681
Si2 -0.02510 -0.00510 -0.01282
Si3 -0.00105 -0.00161 -0.00109
Si4 -0.00205 0.00228 -0.00062
Si5 0.00064 -0.00179 0.00268
Cu1 -0.00013 -0.00032 0.00805
Cu2 0.00236 0.00017 -0.00143
Cu3 -0.00309 -0.00143 -0.00160
Cu4 -0.00027 -0.00114 0.00360
Cu5 0.00415 -0.00186 -0.00130
Cu6 -0.00022 -0.00215 0.00023
Cu7 -0.00922 -0.00180 -0.00355
Cu8 0.00082 -0.00070 -0.00079
Se1 -0.02821 0.01261 0.01494
Se2 -0.00755 -0.00821 0.00364
Se3 -0.00718 0.01595 -0.01771
Sr1 0.00043 0.00137 0.00052
Sr2 0.10099 -0.01193 0.02808
Sr3 0.00226 0.01101 0.00059
Sr4 0.00072 0.00219 0.00187

Sr2 moved by -0.00396 0.01447 0.00000; energy -100541.045949
O1 -0.00085 -0.00042 0.00044
O2 -0.00062 -0.00097 -0.00084
O3 0.00678 0.00509 0.00000
O4 -0.01330 0.01589 -0.00929
O5 0.00407 -0.00086 0.00451
O6 -0.00384 0.00710 0.00176
O7 0.00908 0.00471 -0.00223
O8 -0.00103 0.00979 0.00132
O9 0.00125 -0.00242 0.00070
O10 0.00157 -0.00027 -0.00012
O11 0.00117 0.00246 -0.00364
O12 -0.00018 -0.00082 -0.00045
O13 -0.00656 -0.00368 -0.00130
O14 0.00248 0.01982 0.00453
O15 0.00031 -0.00068 -0.00123
O16 -0.00106 -0.00171 -0.00248
O17 0.00236 -0.00682 0.00180
O18 -0.00116 -0.00219 -0.00176
O19 0.00038 0.00418 -0.00387
O20 0.00000 -0.00177 -0.00400
O21 -0.00305 0.00012 0.00530
O22 -0.00073 0.00481 0.00069
O23 0.00009 0.02182 0.01477
O24 0.00357 0.01572 0.00528
Si1 0.00631 -0.00811 0.01316
Si2 -0.01237 -0.00779 -0.01165
Si3 -0.00061 -0.00084 -0.00251
Si4 -0.00381 0.00440 0.00043
Si5 0.00246 -0.00069 0.00375
Cu1 -0.00303 -0.00339 0.00393
Cu2 0.00240 -0.00047 -0.00103
Cu3 -0.00177 -0.00059 -0.00042
Cu4 0.00021 -0.00024 0.00081
Cu5 0.00371 0.00760 0.00890
Cu6 0.00233 0.00178 -0.00024
Cu7 -0.00110 -0.00003 0.00029
Cu8 0.00040 -0.00131 -0.00051
Se1 -0.02457 -0.01179 0.00966
Se2 0.01209 0.01300 -0.01037
Se3 -0.01466 0.00371 -0.02702
Sr1 0.00100 0.00148 0.00006
Sr2 0.03735 -0.11767 0.00139
Sr3 -0.00707 0.02976 -0.00085
Sr4 0.00004 0.00232 0.00232

Sr2 moved by 0.00396 -0.01447 0.00000; energy -100541.045944
O1 -0.00177 -0.00017 -0.00124
O2 -0.00125 -0.00134 -0.00124
O3 -0.00714 -0.00390 -0.00052
O4 0.01248 -0.01483 0.00873
O5 -0.00251 -0.00157 -0.00343
O6 0.00294 -0.00467 -0.00091
O7 -0.00873 -0.00352 0.00291
O8 -0.00004 -0.00504 -0.00094
O9 -0.00044 0.00194 -0.00081
O10 0.00128 0.00007 0.00014
O11 -0.00273 -0.00260 0.00526
O12 0.00015 0.00062 -0.00002
O13 0.00402 0.00557 -0.00013
O14 -0.00113 -0.01669 -0.00342
O15 0.00009 -0.00077 -0.00072
O16 0.00006 0.00038 -0.00036
O17 -0.00100 0.00559 -0.00084
O18 -0.00123 0.00064 -0.00086
O19 0.00020 -0.00307 0.00379
O20 0.00121 0.00249 0.00342
O21 0.00268 -0.00010 -0.00585
O22 -0.00009 -0.00720 -0.00020
O23 0.00086 -0.02166 -0.01332
O24 -0.00321 -0.01713 -0.00281
Si1 -0.00914 0.00265 -0.01495
Si2 0.01193 0.00884 0.00910
Si3 0.00153 -0.00095 0.00167
Si4 -0.00095 -0.00054 -0.00001
Si5 0.00238 -0.00098 0.00246
Cu1 0.00373 0.00392 -0.00328
Cu2 0.00064 0.00066 0.00021
Cu3 0.00078 0.00074 0.00120
Cu4 -0.00149 0.00049 -0.00018
Cu5 -0.00229 -0.00796 -0.00685
Cu6 -0.00248 -0.00284 -0.00038
Cu7 0.00253 -0.00019 0.00111
Cu8 -0.00063 0.00103 0.00074
Se1 0.02573 0.00602 -0.01351
Se2 -0.01019 -0.01175 0.01041
Se3 0.01465 0.00062 0.02433
Sr1 0.00088 0.00063 0.00074
Sr2 -0.03772 0.11776 0.00158
Sr3 0.00556 -0.02893 -0.00025
Sr4 -0.00011 -0.00230 -0.00078

Sr2 moved by -0.00001 -0.00446 0.01432; energy -100541.045979
O1 -0.00114 0.00126 -0.00515
O2 0.00015 -0.00325 -0.00807
O3 0.00245 -0.00156 0.00257
O4 0.01185 -0.00752 0.01722
O5 -0.00218 0.00280 -0.00664
O6 -0.00282 -0.00175 -0.00445
O7 0.00050 -0.00148 0.00728
O8 -0.01041 -0.00195 0.01012
O9 0.00053 0.00090 -0.00370
O10 0.00314 -0.00088 -0.00579
O11 -0.00131 -0.00137 -0.00007
O12 0.00077 -0.00019 -0.00559
O13 0.00099 0.00256 0.00372
O14 -0.00105 -0.00619 0.00515
O15 -0.00024 -0.00154 -0.00561
O16 0.00020 0.00043 -0.00399
O17 0.00172 -0.00129 0.00273
O18 -0.00268 0.00000 -0.00542
O19 -0.00021 0.00102 -0.00542
O20 0.00104 -0.00362 -0.00600
O21 0.00278 0.00309 -0.00679
O22 0.01129 0.00268 0.01827
O23 0.00406 0.01120 0.02190
O24 -0.00043 -0.00817 0.00843
Si1 0.00262 0.00637 0.01912
Si2 0.01237 0.00064 0.00895
Si3 0.00044 -0.00237 0.00946
Si4 -0.00428 0.00288 0.01018
Si5 0.00275 0.00102 0.01150
Cu1 -0.00582 -0.00290 0.01053
Cu2 -0.00067 -0.00126 0.00083
Cu3 0.00104 0.00294 0.00439
Cu4 -0.00145 -0.00057 0.00410
Cu5 0.00283 0.00414 -0.00094
Cu6 -0.00115 -0.00235 -0.00112
Cu7 -0.00100 0.00073 -0.00513
Cu8 -0.00091 0.00069 0.00446
Se1 -0.00682 0.00543 -0.00684
Se2 -0.00469 -0.00542 0.00091
Se3 0.01540 -0.01823 0.01946
Sr1 0.00087 0.00365 0.00598
Sr2 -0.03006 0.02864 -0.11691
Sr3 0.00007 -0.00827 -0.01113
Sr4 -0.00055 -0.00094 0.00747

Sr2 moved by 0.00001 0.00446 -0.01432; energy -100541.045951
O1 -0.00150 -0.00186 0.00434
O2 -0.00203 0.00094 0.00601
O3 -0.00281 0.00277 -0.00316
O4 -0.01284 0.00870 -0.01767
O5 0.00374 -0.00525 0.00769
O6 0.00190 0.00421 0.00527
O7 0.00003 0.00212 -0.00680
O8 0.00883 0.00655 -0.00967
O9 0.00030 -0.00140 0.00354
O10 -0.00027 0.00068 0.00581
O11 -0.00029 0.00117 0.00178
O12 -0.00081 -0.00001 0.00513
O13 -0.00355 -0.00068 -0.00515
O14 0.00181 0.00804 -0.00397
O15 0.00063 0.00008 0.00367
O16 -0.00121 -0.00174 0.00119
O17 -0.00036 0.00009 -0.00180
O18 0.00029 -0.00153 0.00283
O19 0.00081 0.00013 0.00532
O20 0.00018 0.00435 0.00539
O21 -0.00321 -0.00300 0.00627
O22 -0.01110 -0.00482 -0.01655
O23 -0.00310 -0.01096 -0.02000
O24 0.00056 0.00776 -0.00632
Si1 -0.00549 -0.01212 -0.02096
Si2 -0.01290 0.00046 -0.01148
Si3 0.00051 0.00059 -0.01029
Si4 -0.00050 0.00099 -0.00972
Si5 0.00209 -0.00268 -0.00534
Cu1 0.00671 0.00341 -0.01017
Cu2 0.00371 0.00145 -0.00165
Cu3 -0.00200 -0.00275 -0.00358
Cu4 0.00016 0.00082 -0.00345
Cu5 -0.00150 -0.00463 0.00277
Cu6 0.00100 0.00126 0.00045
Cu7 0.00242 -0.00098 0.00653
Cu8 0.00066 -0.00098 -0.00418
Se1 0.00832 -0.01093 0.00273
Se2 0.00650 0.00657 -0.00071
Se3 -0.01520 0.02201 -0.02229
Sr1 0.00102 -0.00155 -0.00514
Sr2 0.02957 -0.02742 0.11907
Sr3 -0.00155 0.00922 0.01026
Sr4 0.00047 0.00095 -0.00597

Sr3 moved by 0.01500 0.00001 0.00000; energy -100541.046199
O1 -0.00263 0.00036 -0.00077
O2 -0.00111 -0.00172 -0.00227
O3 -0.00133 -0.00091 0.00110
O4 0.00655 0.00428 0.00153
O5 -0.00150 -0.00310 -0.00264
O6 -0.00240 0.00041 -0.00024
O7 0.00389 -0.00083 0.00128
O8 -0.00035 0.00184 0.00064
O9 0.00636 -0.00049 -0.00116
O10 0.00226 -0.00076 0.00061
O11 -0.00058 -0.00004 0.00126
O12 0.00126 0.00005 -0.00035
O13 0.00387 -0.00261 -0.01388
O14 -0.00167 -0.00321 0.00540
O15 -0.00029 -0.00105 -0.00125
O16 -0.00081 -0.00087 -0.00171
O17 -0.00459 0.00694 -0.00133
O18 -0.00137 -0.00079 -0.00175
O19 0.00068 0.00277 -0.00229
O20 0.00166 -0.00004 -0.00361
O21 -0.00004 0.00006 -0.00085
O22 -0.00057 -0.00063 0.00028
O23 0.00841 -0.00301 0.00302
O24 0.00218 0.00058 0.00184
Si1 0.00077 -0.00836 0.00659
Si2 0.00401 0.00968 0.00024
Si3 0.00210 -0.00179 0.00360
Si4 -0.00807 0.00446 0.00138
Si5 0.00284 0.00006 0.00403
Cu1 -0.00071 -0.00044 0.00057
Cu2 0.00211 -0.00117 -0.00129
Cu3 -0.00007 -0.00005 0.00062
Cu4 -0.00070 0.00016 0.00026
Cu5 0.00194 -0.00174 0.00723
Cu6 0.00195 -0.00178 -0.00411
Cu7 0.00316 0.00306 0.00214
Cu8 -0.00018 -0.00008 0.00009
Se1 0.00216 0.00166 -0.00664
Se2 0.05915 -0.00387 0.00434
Se3 0.00073 0.00335 0.00081
Sr1 0.00361 0.00248 -0.00290
Sr2 -0.00320 -0.00718 -0.00041
Sr3 -0.08913 0.00461 -0.00038
Sr4 -0.00035 -0.00031 0.00093

Sr3 moved by -0.01500 -0.00001 0.00000; energy -100541.046222
O1 0.00003 -0.00095 -0.00003
O2 -0.00077 -0.00060 0.00019
O3 0.00088 0.00209 -0.00157
O4 -0.00637 -0.00382 -0.00129
O5 0.00302 0.00067 0.00375
O6 0.00141 0.00198 0.00103
O7 -0.00328 0.00138 -0.00087
O8 -0.00074 0.00275 -0.00026
O9 -0.00556 0.00001 0.00096
O10 0.00059 0.00058 -0.00063
O11 -0.00104 -0.00015 0.00036
O12 -0.00132 -0.00026 -0.00014
O13 -0.00832 0.00454 0.01320
O14 0.00311 0.00443 -0.00394
O15 0.00068 -0.00041 -0.00070
O16 -0.00018 -0.00045 -0.00114
O17 0.00686 -0.00788 0.00214
O18 -0.00101 -0.00076 -0.00087
O19 -0.00007 -0.00164 0.00216
O20 -0.00048 0.00076 0.00305
O21 -0.00034 0.00001 0.00034
O22 -0.00028 -0.00160 0.00020
O23 -0.00741 0.00430 -0.00046
O24 -0.00232 -0.00043 -0.00012
Si1 -0.00355 0.00290 -0.00830
Si2 -0.00416 -0.00858 -0.00274
Si3 -0.00117 0.00002 -0.00447
Si4 0.00342 -0.00063 -0.00081
Si5 0.00199 -0.00173 0.00219
Cu1 0.00141 0.00093 0.00001
Cu2 0.00089 0.00138 0.00050
Cu3 -0.00092 0.00024 0.00018
Cu4 -0.00058 0.00009 0.00041
Cu5 -0.00062 0.00126 -0.00522
Cu6 -0.00211 0.00073 0.00352
Cu7 -0.00177 -0.00325 -0.00076
Cu8 -0.00006 -0.00021 0.00016
Se1 -0.00062 -0.00714 0.00272
Se2 -0.05699 0.00477 -0.00434
Se3 -0.00100 0.00076 -0.00391
Sr1 -0.00174 -0.00038 0.00365
Sr2 0.00278 0.00752 0.00249
Sr3 0.08746 -0.00361 -0.00122
Sr4 0.00029 0.00034 0.00061

Sr3 moved by -0.00396 0.01447 0.00000; energy -100541.046054
O1 -0.00167 0.00046 -0.00120
O2 -0.00121 -0.00189 -0.00194
O3 -0.00786 -0.00402 -0.00153
O4 0.00209 0.01894 0.00153
O5 -0.00438 -0.00164 -0.00576
O6 0.00442 -0.00753 -0.00158
O7 -0.00561 0.00101 0.00330
O8 -0.00050 -0.00227 0.00041
O9 -0.00223 0.00749 0.00065
O10 0.00081 0.00099 -0.00047
O11 -0.00221 -0.00201 0.00444
O12 0.00002 0.00116 -0.00050
O13 -0.00298 0.00690 0.00171
O14 0.00511 0.00862 -0.00416
O15 0.00025 -0.00071 -0.00063
O16 -0.00015 -0.00018 -0.00112
O17 -0.00003 0.00725 0.00007
O18 -0.00118 0.00007 -0.00134
O19 0.00015 -0.00495 0.00522
O20 0.00070 0.00316 0.00605
O21 0.00232 -0.00083 -0.00476
O22 -0.00069 -0.00671 -0.00032
O23 -0.00584 0.01192 -0.00021
O24 -0.00525 0.00944 0.00398
Si1 -0.01337 0.01085 -0.02055
Si2 0.01580 0.01836 0.01258
Si3 0.00197 -0.00125 0.00323
Si4 0.00211 -0.00377 -0.00093
Si5 0.00246 -0.00079 0.00337
Cu1 0.00438 0.00414 -0.00192
Cu2 -0.00043 0.00151 0.00248
Cu3 0.00034 0.00007 0.00070
Cu4 -0.00118 0.00052 -0.00003
Cu5 -0.00205 -0.00133 -0.00433
Cu6 -0.00206 -0.00112 0.00101
Cu7 0.00254 0.00181 0.00126
Cu8 -0.00045 0.00067 0.00055
Se1 0.01160 0.00739 -0.01002
Se2 -0.01800 -0.01226 0.00639
Se3 0.00421 0.00956 0.01050
Sr1 0.00071 0.00006 -0.00089
Sr2 -0.00953 0.02871 0.00100
Sr3 0.02694 -0.10632 -0.00576
Sr4 -0.00002 -0.00152 -0.00049

Sr3 moved by 0.00396 -0.01447 0.00000; energy -100541.046034
O1 -0.00094 -0.00108 0.00041
O2 -0.00067 -0.00042 -0.00010
O3 0.00745 0.00524 0.00103
O4 -0.00242 -0.02088 -0.00171
O5 0.00599 -0.00088 0.00694
O6 -0.00531 0.00996 0.00243
O7 0.00624 -0.00077 -0.00267
O8 -0.00053 0.00689 -0.00007
O9 0.00304 -0.00799 -0.00093
O10 0.00203 -0.00116 0.00045
O11 0.00061 0.00181 -0.00280
O12 -0.00009 -0.00137 0.00002
O13 0.00031 -0.00509 -0.00313
O14 -0.00402 -0.00737 0.00557
O15 0.00015 -0.00074 -0.00131
O16 -0.00085 -0.00113 -0.00169
O17 0.00152 -0.00851 0.00087
O18 -0.00121 -0.00161 -0.00125
O19 0.00046 0.00603 -0.00527
O20 0.00052 -0.00234 -0.00651
O21 -0.00269 0.00089 0.00426
O22 -0.00017 0.00445 0.00078
O23 0.00612 -0.00894 0.00210
O24 0.00517 -0.00871 -0.00148
Si1 0.01038 -0.01620 0.01847
Si2 -0.01637 -0.01745 -0.01528
Si3 -0.00103 -0.00050 -0.00411
Si4 -0.00673 0.00753 0.00148
Si5 0.00238 -0.00088 0.00279
Cu1 -0.00362 -0.00357 0.00247
Cu2 0.00346 -0.00126 -0.00331
Cu3 -0.00133 0.00013 0.00010
Cu4 -0.00010 -0.00028 0.00068
Cu5 0.00339 0.00091 0.00625
Cu6 0.00193 0.00001 -0.00169
Cu7 -0.00115 -0.00216 0.00011
Cu8 0.00021 -0.00096 -0.00030
Se1 -0.01022 -0.01284 0.00619
Se2 0.01990 0.01364 -0.00627
Se3 -0.00441 -0.00538 -0.01347
Sr1 0.00113 0.00199 0.00173
Sr2 0.00924 -0.02829 0.00138
Sr3 -0.02768 0.10773 0.00487
Sr4 -0.00005 0.00154 0.00199

Sr3 moved by -0.00001 -0.00446 0.01432; energy -100541.046218
O1 0.00055 -0.00040 -0.00427
O2 -0.00028 -0.00424 -0.00662
O3 0.00233 0.00120 0.00462
O4 -0.00001 -0.00342 0.01028
O5 -0.00137 -0.00430 0.00054
O6 -0.00438 0.00500 0.00184
O7 0.00798 0.00426 0.00371
O8 -0.00060 0.00739 0.00261
O9 0.00024 -0.00345 0.00665
O10 0.00312 0.00195 -0.00979
O11 0.00074 0.00218 -0.00582
O12 -0.00276 -0.00280 -0.00797
O13 -0.00555 -0.00051 0.00986
O14 0.00021 -0.00328 0.01045
O15 -0.00022 -0.00026 -0.00598
O16 -0.00012 -0.00065 -0.00542
O17 0.00618 -0.00827 0.00873
O18 -0.00256 -0.00093 -0.00644
O19 0.00132 0.00276 -0.00382
O20 -0.00237 0.00309 -0.00693
O21 0.00262 0.00009 -0.00492
O22 -0.00007 -0.00393 -0.00184
O23 0.00367 -0.00395 0.01229
O24 -0.00286 0.00660 0.01194
Si1 0.00721 -0.01552 0.00906
Si2 -0.00063 0.00197 -0.01041
Si3 0.00187 0.00269 0.00544
Si4 0.00339 -0.00059 0.02766
Si5 0.00315 -0.00028 0.01186
Cu1 -0.00268 -0.00181 0.00058
Cu2 -0.00364 0.00397 0.00277
Cu3 -0.00059 0.00059 0.00259
Cu4 -0.00047 -0.00006 0.00367
Cu5 0.00770 -0.00137 0.00784
Cu6 -0.00178 0.00069 0.00207
Cu7 -0.00028 -0.00037 -0.00308
Cu8 -0.00083 0.00098 0.00321
Se1 -0.01497 -0.01926 0.00465
Se2 -0.00231 0.01018 -0.01675
Se3 0.00247 0.00763 0.01135
Sr1 -0.00335 -0.00174 0.00648
Sr2 0.00195 -0.00859 -0.00968
Sr3 -0.00156 0.02764 -0.08207
Sr4 -0.00043 -0.00090 0.00905

Sr3 moved by 0.00001 0.00446 -0.01432; energy -100541.046232
O1 -0.00319 -0.00018 0.00347
O2 -0.00159 0.00193 0.00454
O3 -0.00281 -0.00002 -0.00515
O4 0.00014 0.00385 -0.01008
O5 0.00293 0.00190 0.00046
O6 0.00346 -0.00264 -0.00109
O7 -0.00733 -0.00428 -0.00247
O8 -0.00047 -0.00270 -0.00219
O9 0.00086 0.00285 -0.00846
O10 -0.00029 -0.00213 0.00985
O11 -0.00234 -0.00235 0.00746
O12 0.00274 0.00263 0.00753
O13 0.00275 0.00239 -0.01129
O14 0.00067 0.00473 -0.00915
O15 0.00063 -0.00121 0.00405
O16 -0.00088 -0.00067 0.00260
O17 -0.00476 0.00705 -0.00783
O18 0.00016 -0.00063 0.00383
O19 -0.00073 -0.00167 0.00370
O20 0.00365 -0.00245 0.00643
O21 -0.00302 -0.00004 0.00445
O22 -0.00077 0.00170 0.00234
O23 -0.00295 0.00579 -0.00995
O24 0.00280 -0.00574 -0.00943
Si1 -0.01018 0.01030 -0.01076
Si2 0.00040 -0.00081 0.00807
Si3 -0.00095 -0.00452 -0.00624
Si4 -0.00815 0.00443 -0.02759
Si5 0.00169 -0.00136 -0.00567
Cu1 0.00343 0.00232 0.00001
Cu2 0.00671 -0.00383 -0.00363
Cu3 -0.00041 -0.00040 -0.00180
Cu4 -0.00081 0.00030 -0.00303
Cu5 -0.00620 0.00089 -0.00585
Cu6 0.00163 -0.00178 -0.00275
Cu7 0.00165 0.00006 0.00443
Cu8 0.00059 -0.00129 -0.00297
Se1 0.01621 0.01353 -0.00852
Se2 0.00409 -0.00896 0.01697
Se3 -0.00269 -0.00342 -0.01443
Sr1 0.00530 0.00388 -0.00568
Sr2 -0.00231 0.00893 0.01172
Sr3 -0.00001 -0.02738 0.08161
Sr4 0.00036 0.00095 -0.00751

Sr4 moved by 0.01500 0.00001 0.00000; energy -100541.046287
O1 -0.00200 -0.00191 -0.00131
O2 -0.01145 -0.00346 -0.00284
O3 -0.00072 0.00079 -0.00050
O4 0.00039 0.00080 0.00020
O5 0.00025 -0.00131 -0.00046
O6 -0.00066 0.00215 0.00188
O7 0.00450 0.00252 0.00161
O8 -0.00004 0.00292 -0.00153
O9 0.00113 0.00081 -0.00273
O10 0.01127 -0.00416 0.00315
O11 0.00188 0.00157 -0.00047
O12 0.00164 0.00052 0.00070
O13 -0.00207 0.00090 -0.00039
O14 0.00002 0.00082 0.00079
O15 -0.01543 -0.00463 -0.00416
O16 -0.00813 0.00230 -0.00664
O17 0.00032 -0.00095 0.00051
O18 0.01669 0.00186 -0.00786
O19 0.00569 0.00117 0.00017
O20 0.00439 -0.00203 0.00214
O21 0.00416 0.00086 -0.00078
O22 0.00011 -0.00305 0.00086
O23 0.00114 0.00104 0.00204
O24 0.00035 -0.00013 0.00208
Si1 -0.00470 -0.00482 -0.00590
Si2 0.00044 -0.00093 -0.00149
Si3 0.00338 0.00389 0.00182
Si4 -0.01406 0.00000 0.00598
Si5 0.06016 -0.00464 0.00794
Cu1 0.00035 0.00013 0.00089
Cu2 0.00120 -0.00001 -0.00004
Cu3 0.00514 0.00328 0.00451
Cu4 -0.00170 -0.00265 -0.00068
Cu5 0.00391 -0.00250 -0.00609
Cu6 0.00205 -0.00052 0.00466
Cu7 0.00107 -0.00024 0.00084
Cu8 0.00163 -0.00186 -0.00069
Se1 -0.00245 -0.00436 0.00538
Se2 0.00165 0.00110 -0.00057
Se3 0.00117 0.01075 -0.00775
Sr1 0.00766 0.00159 0.00045
Sr2 -0.00094 0.00006 0.00048
Sr3 -0.00106 0.00035 -0.00091
Sr4 -0.07830 0.00193 0.00471

Sr4 moved by -0.01500 -0.00001 0.00000; energy -100541.046295
O1 -0.00058 0.00130 0.00048
O2 0.00954 0.00095 0.00061
O3 0.00031 0.00041 0.00000
O4 -0.00026 -0.00030 0.00003
O5 0.00131 -0.00115 0.00151
O6 -0.00031 0.00027 -0.00106
O7 -0.00381 -0.00198 -0.00127
O8 -0.00102 0.00168 0.00189
O9 -0.00032 -0.00130 0.00262
O10 -0.00814 0.00340 -0.00286
O11 -0.00353 -0.00183 0.00202
O12 -0.00172 -0.00079 -0.00118
O13 -0.00053 0.00097 -0.00105
O14 0.00062 0.00081 0.00039
O15 0.01520 0.00318 0.00227
O16 0.00660 -0.00348 0.00381
O17 0.00106 -0.00030 0.00046
O18 -0.01653 -0.00316 0.00422
O19 -0.00507 -0.00003 -0.00012
O20 -0.00324 0.00272 -0.00266
O21 -0.00446 -0.00070 0.00018
O22 -0.00094 0.00080 -0.00041
O23 -0.00011 -0.00004 0.00067
O24 -0.00048 0.00038 -0.00028
Si1 0.00197 -0.00062 0.00400
Si2 -0.00080 0.00199 -0.00103
Si3 -0.00245 -0.00548 -0.00254
Si4 0.00937 0.00402 -0.00562
Si5 -0.05544 0.00325 -0.00187
Cu1 0.00034 0.00037 -0.00034
Cu2 0.00183 0.00015 -0.00078
Cu3 -0.00613 -0.00316 -0.00377
Cu4 0.00042 0.00295 0.00133
Cu5 -0.00252 0.00203 0.00794
Cu6 -0.00219 -0.00053 -0.00538
Cu7 0.00031 -0.00003 0.00054
Cu8 -0.00189 0.00155 0.00095
Se1 0.00391 -0.00111 -0.00918
Se2 0.00021 0.00007 0.00066
Se3 -0.00156 -0.00654 0.00477
Sr1 -0.00581 0.00044 0.00047
Sr2 0.00056 0.00032 0.00164
Sr3 -0.00041 0.00049 -0.00003
Sr4 0.07670 -0.00200 -0.00205

Sr4 moved by -0.00396 0.01447 0.00000; energy -100541.046353
O1 -0.00190 -0.00358 -0.00127
O2 -0.00117 -0.00066 -0.00299
O3 -0.00073 0.00033 -0.00044
O4 0.00041 -0.00009 -0.00085
O5 0.00016 -0.00223 0.00076
O6 -0.00038 0.00300 0.00049
O7 0.00149 0.00152 -0.00492
O8 0.00048 -0.00256 -0.00302
O9 0.00179 -0.00490 0.00557
O10 -0.00362 0.00894 -0.00459
O11 -0.00336 0.00831 -0.00352
O12 -0.00462 -0.00773 0.00032
O13 -0.00113 0.00115 -0.00108
O14 0.00075 0.00094 0.00089
O15 0.00154 0.00809 -0.00251
O16 0.00574 0.00166 0.00155
O17 0.00075 -0.00067 0.00113
O18 -0.00413 0.00580 -0.00127
O19 -0.00032 0.00619 -0.00271
O20 -0.00255 0.00242 0.00770
O21 -0.00457 0.00837 0.00119
O22 -0.00242 -0.00731 0.00221
O23 0.00163 0.00242 0.00215
O24 0.00000 0.00028 0.00600
Si1 -0.00347 -0.01284 -0.00404
Si2 0.00044 0.00101 -0.00092
Si3 0.00435 0.00511 0.00103
Si4 0.00264 0.02202 -0.01927
Si5 -0.01492 -0.01371 0.00599
Cu1 0.00091 0.00031 0.00114
Cu2 0.00051 0.00240 0.00120
Cu3 0.00365 0.00051 0.00091
Cu4 -0.00296 0.00909 0.00025
Cu5 -0.00215 -0.00115 0.00238
Cu6 -0.00263 -0.00047 -0.00547
Cu7 0.00129 0.00020 0.00107
Cu8 -0.00619 0.01108 0.00454
Se1 0.00436 -0.00020 0.01468
Se2 0.00110 0.00120 0.00043
Se3 0.01277 0.00978 -0.01673
Sr1 -0.00258 0.00076 -0.00281
Sr2 -0.00208 0.00198 0.00079
Sr3 -0.00096 -0.00118 -0.00178
Sr4 0.02209 -0.06563 0.01583

Sr4 moved by 0.00396 -0.01447 0.00000; energy -100541.046347
O1 -0.00073 0.00300 0.00045
O2 -0.00066 -0.00155 0.00096
O3 0.00032 0.00087 -0.00005
O4 -0.00026 0.00059 0.00109
O5 0.00141 -0.00020 0.00032
O6 -0.00057 -0.00057 0.00036
O7 -0.00086 -0.00104 0.00530
O8 -0.00153 0.00720 0.00339
O9 -0.00098 0.00444 -0.00574
O10 0.00736 -0.01063 0.00544
O11 0.00150 -0.00930 0.00472
O12 0.00464 0.00760 -0.00081
O13 -0.00147 0.00072 -0.00037
O14 -0.00012 0.00068 0.00029
O15 -0.00123 -0.00957 0.00055
O16 -0.00707 -0.00264 -0.00452
O17 0.00062 -0.00058 -0.00016
O18 0.00171 -0.00726 -0.00140
O19 0.00093 -0.00504 0.00279
O20 0.00384 -0.00179 -0.00829
O21 0.00444 -0.00706 -0.00210
O22 0.00155 0.00504 -0.00173
O23 -0.00059 -0.00143 0.00056
O24 -0.00015 0.00000 -0.00413
Si1 0.00067 0.00746 0.00214
Si2 -0.00081 0.00004 -0.00163
Si3 -0.00347 -0.00701 -0.00186
Si4 -0.00743 -0.01835 0.02007
Si5 0.01960 0.01191 0.00018
Cu1 -0.00020 0.00019 -0.00060
Cu2 0.00252 -0.00225 -0.00201
Cu3 -0.00463 -0.00027 -0.00008
Cu4 0.00164 -0.00888 0.00036
Cu5 0.00348 0.00074 -0.00040
Cu6 0.00246 -0.00062 0.00480
Cu7 0.00009 -0.00048 0.00031
Cu8 0.00602 -0.01140 -0.00429
Se1 -0.00296 -0.00528 -0.01866
Se2 0.00076 -0.00002 -0.00033
Se3 -0.01285 -0.00562 0.01356
Sr1 0.00451 0.00140 0.00363
Sr2 0.00171 -0.00157 0.00132
Sr3 -0.00050 0.00201 0.00086
Sr4 -0.02268 0.06649 -0.01431

Sr4 moved by -0.00001 -0.00446 0.01432; energy -100541.046426
O1 -0.00200 -0.00011 0.00220
O2 -0.00347 -0.00077 0.00680
O3 -0.00170 0.00064 -0.00464
O4 0.00000 -0.00116 -0.00555
O5 0.00106 -0.00122 -0.00135
O6 0.00401 -0.00148 -0.00472
O7 -0.00233 -0.00649 -0.00754
O8 -0.00043 0.00136 -0.00143
O9 -0.00150 0.00249 -0.00414
O10 0.00290 -0.00468 0.01238
O11 -0.00075 -0.00025 0.00833
O12 0.00226 0.00563 0.00398
O13 -0.00254 0.00067 -0.00365
O14 0.00058 0.00073 -0.00207
O15 0.00435 -0.00332 0.01014
O16 -0.00335 -0.00205 0.00662
O17 -0.00058 0.00110 -0.00249
O18 -0.01002 -0.00492 0.01072
O19 -0.00180 -0.00406 -0.00579
O20 0.00291 0.00655 -0.00971
O21 -0.00015 -0.00423 0.00510
O22 -0.00105 0.00216 -0.00048
O23 0.00008 0.00206 -0.00789
O24 0.00086 0.00246 -0.00351
Si1 -0.00757 -0.00308 0.02241
Si2 -0.00093 0.00358 0.00554
Si3 0.00012 -0.00273 -0.00194
Si4 0.00058 -0.02212 0.00886
Si5 0.00156 0.00590 -0.01904
Cu1 0.00403 0.00034 0.00431
Cu2 0.00255 0.00453 -0.00048
Cu3 -0.00062 -0.00124 -0.00277
Cu4 -0.00019 -0.00278 -0.00369
Cu5 -0.00299 0.00058 0.00411
Cu6 0.00299 -0.00171 0.00295
Cu7 0.00156 -0.00099 0.00299
Cu8 0.00336 -0.00609 -0.00620
Se1 0.01039 0.00832 0.00479
Se2 0.00240 -0.00012 0.00371
Se3 -0.00828 -0.00915 0.00641
Sr1 0.00258 -0.00111 0.00256
Sr2 -0.00058 0.00091 0.00833
Sr3 -0.00047 -0.00028 0.00790
Sr4 0.00221 0.03610 -0.05205

Sr4 moved by 0.00001 0.00446 -0.01432; energy -100541.046409
O1 -0.00062 -0.00048 -0.00296
O2 0.00160 -0.00148 -0.00878
O3 0.00128 0.00055 0.00412
O4 0.00016 0.00165 0.00576
O5 0.00051 -0.00123 0.00247
O6 -0.00489 0.00387 0.00552
O7 0.00304 0.00714 0.00790
O8 -0.00062 0.00324 0.00175
O9 0.00227 -0.00293 0.00401
O10 0.00036 0.00377 -0.01202
O11 -0.00090 -0.00005 -0.00684
O12 -0.00228 -0.00576 -0.00439
O13 -0.00004 0.00121 0.00222
O14 0.00006 0.00090 0.00325
O15 -0.00402 0.00181 -0.01201
O16 0.00217 0.00091 -0.00956
O17 0.00195 -0.00233 0.00345
O18 0.00800 0.00340 -0.01336
O19 0.00241 0.00520 0.00626
O20 -0.00164 -0.00571 0.00907
O21 -0.00007 0.00485 -0.00576
O22 0.00019 -0.00443 0.00090
O23 0.00095 -0.00106 0.01051
O24 -0.00110 -0.00228 0.00530
Si1 0.00465 -0.00234 -0.02385
Si2 0.00054 -0.00247 -0.00806
Si3 0.00079 0.00088 0.00102
Si4 -0.00519 0.02556 -0.00837
Si5 0.00335 -0.00760 0.02517
Cu1 -0.00329 0.00019 -0.00370
Cu2 0.00052 -0.00430 -0.00034
Cu3 -0.00033 0.00147 0.00359
Cu4 -0.00111 0.00303 0.00433
Cu5 0.00436 -0.00102 -0.00215
Cu6 -0.00321 0.00066 -0.00362
Cu7 -0.00017 0.00071 -0.00160
Cu8 -0.00359 0.00580 0.00643
Se1 -0.00912 -0.01398 -0.00856
Se2 -0.00055 0.00128 -0.00362
Se3 0.00821 0.01347 -0.00934
Sr1 -0.00069 0.00320 -0.00179
Sr2 0.00021 -0.00051 -0.00615
Sr3 -0.00098 0.00110 -0.00881
Sr4 -0.00314 -0.03589 0.05261
```

The force constants are Φ(iα, jβ) = −ΔF(jβ)/Δu(iα), with the forces at rest taken off. In the first cell the force on O1 changes by -0.48980 eV/Å along its shift, so its spring that way is 0.48980/0.015 = 32.653 eV/Å² from this one sense. The two senses are averaged, and symmetry supplies the other atoms.

An exact Φ is symmetric, and each row sums to zero over the atoms, since moving the whole crystal costs nothing. The raw one is asymmetric by 0.0015 eV/Å² in root mean square and 0.025 at most, and its sums miss zero by up to 0.00058. Both faults were taken out. That repair, weighted by the masses and applied to a mode's eigenvector, measures the mode's noise, which is taken as no less than the root-mean-square asymmetry divided by the mode's mean mass, weighted by the squared displacements. For the lowest mode its size is 0.000101 eV/Å²/amu, which is worth 521.47 × √0.000101 = 5.2 cm⁻¹. A mode whose frequency is under its own noise can't be told from zero.

Each site's own block of Φ gives the springs that hold it when all other atoms stand still, and the frequencies at which it would rattle alone:

| Site | Atoms | Principal springs (eV/Å²) | Lone frequencies (cm⁻¹) |
| --- | --- | --- | --- |
| O1 | 1 | 4.29 6.83 41.83 | 270 341 843 |
| O2 | 1 | 5.46 10.42 54.79 | 305 421 965 |
| O3 | 1 | 4.99 15.82 31.49 | 291 519 732 |
| O4 | 1 | 4.34 7.79 43.51 | 271 364 860 |
| O5 | 1 | 6.12 10.62 57.50 | 322 425 989 |
| O6 | 1 | 6.11 17.33 45.05 | 322 543 875 |
| O7 | 1 | 3.37 5.54 28.72 | 239 307 699 |
| O8 | 1 | 4.66 9.57 22.08 | 281 403 613 |
| O9 | 1 | 5.97 11.51 35.56 | 318 442 777 |
| O10 | 1 | 7.56 12.58 33.11 | 358 462 750 |
| O11 | 1 | 4.57 10.00 24.53 | 279 412 646 |
| O12 | 1 | 5.83 18.24 44.58 | 315 557 870 |
| O13 | 1 | 3.92 10.73 27.85 | 258 427 688 |
| O14 | 1 | 4.86 10.61 27.99 | 287 425 690 |
| O15 | 1 | 6.23 14.38 34.10 | 325 494 761 |
| O16 | 1 | 7.30 13.35 32.38 | 352 476 742 |
| O17 | 1 | 4.60 10.01 24.55 | 280 412 646 |
| O18 | 1 | 5.03 15.22 36.02 | 293 509 782 |
| O19 | 1 | 9.13 12.78 29.63 | 394 466 710 |
| O20 | 1 | 6.18 15.80 47.52 | 324 518 899 |
| O21 | 1 | 3.21 12.49 23.77 | 233 461 636 |
| O22 | 1 | 3.26 14.46 23.86 | 236 496 637 |
| O23 | 1 | 4.08 7.60 40.94 | 263 359 834 |
| O24 | 1 | 3.13 5.53 30.97 | 231 307 725 |
| Si1 | 1 | 39.86 42.01 54.29 | 621 638 725 |
| Si2 | 1 | 37.84 41.52 57.01 | 605 634 743 |
| Si3 | 1 | 38.38 46.02 55.54 | 610 668 733 |
| Si4 | 1 | 38.38 45.36 49.82 | 610 663 695 |
| Si5 | 1 | 41.52 42.39 48.08 | 634 641 682 |
| Cu1 | 1 | 2.85 4.11 25.05 | 110 133 327 |
| Cu2 | 1 | 1.66 2.59 16.33 | 84 105 264 |
| Cu3 | 1 | 2.81 3.81 23.28 | 110 128 316 |
| Cu4 | 1 | 2.25 3.20 15.91 | 98 117 261 |
| Cu5 | 1 | 2.47 4.45 23.02 | 103 138 314 |
| Cu6 | 1 | 1.83 3.45 19.40 | 89 121 288 |
| Cu7 | 1 | 2.61 3.68 17.42 | 106 126 273 |
| Cu8 | 1 | 2.31 4.55 19.97 | 99 140 292 |
| Se1 | 1 | 24.66 29.08 35.60 | 291 316 350 |
| Se2 | 1 | 28.63 31.11 32.14 | 314 327 333 |
| Se3 | 1 | 27.76 28.88 35.49 | 309 315 350 |
| Sr1 | 1 | 4.91 5.70 8.83 | 123 133 166 |
| Sr2 | 1 | 5.16 8.24 9.56 | 127 160 172 |
| Sr3 | 1 | 5.73 5.85 7.45 | 133 135 152 |
| Sr4 | 1 | 2.63 5.18 5.19 | 90 127 127 |

### The modes

Dividing Φ by the square roots of the two masses gives the dynamical matrix, whose eigenvalues are the squared frequencies. Three are the crystal's rigid translations, which leaves 129 optical modes. The matrix was first split by the point group's representations, so that each mode has a label however close two frequencies lie. By symmetry the optical modes are 129A, allowed in both Raman and infrared spectra.

For the highest mode the eigenvalue is 4.4684 eV/Å²/amu, and 521.47 × √4.4684 = 1102.3 cm⁻¹. These are transverse frequencies, without the field of a long polar wave. The number of atoms that take part is the inverse of the sum of the squares of their shares of the kinetic energy.

| Mode | cm⁻¹ | THz | Symmetry | Allowed in | Atoms taking part | Kinetic energy and motion |
| --- | --- | --- | --- | --- | --- | --- |
| 1 | 48.7 | 1.46 | A | Raman and infrared | 13.7 | Cu 37%, O 22%, Sr 20% |
| 2 | 54.8 | 1.64 | A | Raman and infrared | 10.0 | Cu 55%, O 19% |
| 3 | 57.4 | 1.72 | A | Raman and infrared | 6.5 | Sr 50%, Cu 27% |
| 4 | 63.2 | 1.89 | A | Raman and infrared | 12.0 | Cu 63%, O 16% |
| 5 | 66.7 | 2.00 | A | Raman and infrared | 16.4 | Cu 43%, Sr 25%, O 17% |
| 6 | 68.3 | 2.05 | A | Raman and infrared | 10.0 | Cu 28%, Sr 25%, O 24% |
| 7 | 69.4 | 2.08 | A | Raman and infrared | 15.4 | Cu 42%, Sr 24%, O 18% |
| 8 | 73.9 | 2.22 | A | Raman and infrared | 16.3 | Cu 49%, O 25% |
| 9 | 75.4 | 2.26 | A | Raman and infrared | 6.9 | Cu 74% |
| 10 | 75.6 | 2.27 | A | Raman and infrared | 9.4 | Cu 55%, O 16% |
| 11 | 78.1 | 2.34 | A | Raman and infrared | 11.4 | Cu 49%, O 24%, Sr 16% |
| 12 | 81.8 | 2.45 | A | Raman and infrared | 13.5 | Cu 58%, O 17% |
| 13 | 84.3 | 2.53 | A | Raman and infrared | 15.2 | Cu 54%, O 19% |
| 14 | 89.3 | 2.68 | A | Raman and infrared | 11.1 | Cu 62% |
| 15 | 90.2 | 2.70 | A | Raman and infrared | 6.4 | Cu 68%, Sr 17% |
| 16 | 94.5 | 2.83 | A | Raman and infrared | 14.8 | Cu 44%, Sr 23%, O 18% |
| 17 | 97.0 | 2.91 | A | Raman and infrared | 9.4 | Cu 56%, Sr 19% |
| 18 | 97.6 | 2.92 | A | Raman and infrared | 10.4 | Cu 60%, Sr 18% |
| 19 | 99.5 | 2.98 | A | Raman and infrared | 13.1 | Cu 47%, O 25% |
| 20 | 101.6 | 3.05 | A | Raman and infrared | 12.2 | Cu 50%, Sr 22%, O 16% |
| 21 | 105.0 | 3.15 | A | Raman and infrared | 13.2 | Cu 49%, Sr 22% |
| 22 | 108.4 | 3.25 | A | Raman and infrared | 15.2 | Cu 53%, Sr 21%, O 15% |
| 23 | 111.7 | 3.35 | A | Raman and infrared | 13.0 | Cu 39%, Sr 32%, O 19% |
| 24 | 113.3 | 3.40 | A | Raman and infrared | 15.5 | Sr 31%, Cu 29%, O 26% |
| 25 | 116.0 | 3.48 | A | Raman and infrared | 7.4 | Sr 47%, Cu 36% |
| 26 | 119.6 | 3.59 | A | Raman and infrared | 11.2 | Sr 44%, Cu 27% |
| 27 | 121.3 | 3.64 | A | Raman and infrared | 16.1 | Cu 48%, O 27% |
| 28 | 124.3 | 3.73 | A | Raman and infrared | 9.0 | Sr 40%, Cu 25%, O 18% |
| 29 | 127.4 | 3.82 | A | Raman and infrared | 11.7 | Cu 41%, Sr 33% |
| 30 | 130.0 | 3.90 | A | Raman and infrared | 20.0 | Cu 33%, Sr 26%, O 26% |
| 31 | 132.4 | 3.97 | A | Raman and infrared | 11.4 | Cu 54%, Sr 22%, O 16% |
| 32 | 134.6 | 4.04 | A | Raman and infrared | 21.8 | O 32%, Cu 30%, Sr 22% |
| 33 | 139.0 | 4.17 | A | Raman and infrared | 16.2 | Cu 40%, O 28%, Sr 20% |
| 34 | 141.4 | 4.24 | A | Raman and infrared | 19.0 | O 37%, Sr 23%, Cu 23% |
| 35 | 143.0 | 4.29 | A | Raman and infrared | 13.5 | Sr 35%, Cu 24%, O 20% |
| 36 | 145.5 | 4.36 | A | Raman and infrared | 17.9 | O 33%, Sr 24%, Cu 24% |
| 37 | 149.6 | 4.49 | A | Raman and infrared | 15.9 | Cu 40%, O 31%, Sr 15% |
| 38 | 155.3 | 4.66 | A | Raman and infrared | 15.2 | O 32%, Cu 28%, Sr 27% |
| 39 | 158.3 | 4.75 | A | Raman and infrared | 21.1 | O 39%, Cu 33% |
| 40 | 160.8 | 4.82 | A | Raman and infrared | 15.1 | O 47%, Sr 25% |
| 41 | 162.2 | 4.86 | A | Raman and infrared | 14.1 | O 50%, Cu 24% |
| 42 | 164.8 | 4.94 | A | Raman and infrared | 24.6 | O 54%, Cu 22% |
| 43 | 171.4 | 5.14 | A | Raman and infrared | 26.1 | O 45%, Cu 24% |
| 44 | 172.4 | 5.17 | A | Raman and infrared | 13.5 | O 36%, Sr 32%, Cu 15% |
| 45 | 176.4 | 5.29 | A | Raman and infrared | 17.4 | O 44%, Cu 24%, Sr 15% |
| 46 | 181.2 | 5.43 | A | Raman and infrared | 17.0 | O 60%, Cu 18% |
| 47 | 183.3 | 5.50 | A | Raman and infrared | 20.6 | O 57%, Cu 15% |
| 48 | 185.9 | 5.57 | A | Raman and infrared | 15.1 | O 41%, Sr 27%, Se 15% |
| 49 | 192.9 | 5.78 | A | Raman and infrared | 20.4 | O 44%, Sr 27% |
| 50 | 198.3 | 5.95 | A | Raman and infrared | 22.5 | O 55% |
| 51 | 202.9 | 6.08 | A | Raman and infrared | 18.0 | O 66% |
| 52 | 208.5 | 6.25 | A | Raman and infrared | 24.0 | O 68% |
| 53 | 213.7 | 6.41 | A | Raman and infrared | 21.2 | O 68%, Si 16% |
| 54 | 220.4 | 6.61 | A | Raman and infrared | 18.5 | O 71% |
| 55 | 224.3 | 6.72 | A | Raman and infrared | 15.5 | O 62% |
| 56 | 230.6 | 6.91 | A | Raman and infrared | 16.3 | O 71% |
| 57 | 237.3 | 7.12 | A | Raman and infrared | 13.9 | O 74% |
| 58 | 249.6 | 7.48 | A | Raman and infrared | 14.2 | O 62%, Cu 16%, Se 15% |
| 59 | 251.5 | 7.54 | A | Raman and infrared | 16.4 | O 61%, Se 18% |
| 60 | 258.9 | 7.76 | A | Raman and infrared | 23.0 | O 73% |
| 61 | 270.8 | 8.12 | A | Raman and infrared | 21.9 | O 67% |
| 62 | 281.8 | 8.45 | A | Raman and infrared | 16.2 | O 69% |
| 63 | 288.9 | 8.66 | A | Raman and infrared | 8.2 | O 73%, Cu 16% |
| 64 | 290.1 | 8.70 | A | Raman and infrared | 18.9 | O 67% |
| 65 | 292.5 | 8.77 | A | Raman and infrared | 22.0 | O 59%, Cu 18% |
| 66 | 304.8 | 9.14 | A | Raman and infrared | 14.3 | O 74% |
| 67 | 306.7 | 9.20 | A | Raman and infrared | 13.9 | O 68% |
| 68 | 321.8 | 9.65 | A | Raman and infrared | 9.6 | O 68%, Cu 17% |
| 69 | 329.5 | 9.88 | A | Raman and infrared | 12.6 | O 67%, Si 20% |
| 70 | 331.6 | 9.94 | A | Raman and infrared | 11.5 | O 72%, Si 19% |
| 71 | 343.9 | 10.31 | A | Raman and infrared | 16.3 | O 71%, Si 21% |
| 72 | 350.2 | 10.50 | A | Raman and infrared | 12.0 | O 68%, Si 28% |
| 73 | 361.7 | 10.84 | A | Raman and infrared | 14.4 | O 78%, Si 15% |
| 74 | 370.9 | 11.12 | A | Raman and infrared | 9.3 | O 72%, Se 20% |
| 75 | 374.8 | 11.24 | A | Raman and infrared | 17.8 | O 81% |
| 76 | 377.3 | 11.31 | A | Raman and infrared | 12.2 | O 84% |
| 77 | 381.1 | 11.43 | A | Raman and infrared | 21.0 | O 82% |
| 78 | 405.9 | 12.17 | A | Raman and infrared | 9.0 | O 85% |
| 79 | 412.0 | 12.35 | A | Raman and infrared | 12.1 | O 77%, Si 18% |
| 80 | 415.6 | 12.46 | A | Raman and infrared | 15.0 | O 80%, Si 18% |
| 81 | 424.1 | 12.71 | A | Raman and infrared | 18.9 | O 79% |
| 82 | 429.5 | 12.88 | A | Raman and infrared | 17.3 | O 80%, Si 15% |
| 83 | 435.1 | 13.05 | A | Raman and infrared | 8.3 | O 87% |
| 84 | 441.8 | 13.24 | A | Raman and infrared | 13.7 | O 76%, Si 20% |
| 85 | 447.6 | 13.42 | A | Raman and infrared | 4.8 | O 85% |
| 86 | 454.0 | 13.61 | A | Raman and infrared | 14.3 | O 78%, Si 19% |
| 87 | 465.8 | 13.96 | A | Raman and infrared | 12.3 | O 74%, Si 18% |
| 88 | 477.8 | 14.32 | A | Raman and infrared | 14.0 | O 71%, Si 25% |
| 89 | 482.9 | 14.48 | A | Raman and infrared | 7.0 | O 85% |
| 90 | 496.5 | 14.89 | A | Raman and infrared | 9.4 | O 83% |
| 91 | 499.3 | 14.97 | A | Raman and infrared | 8.9 | O 81% |
| 92 | 510.4 | 15.30 | A | Raman and infrared | 10.1 | O 83% |
| 93 | 518.5 | 15.54 | A | Raman and infrared | 5.5 | O 79% |
| 94 | 523.5 | 15.69 | A | Raman and infrared | 9.2 | O 82% |
| 95 | 536.4 | 16.08 | A | Raman and infrared | 7.8 | O 84% |
| 96 | 540.4 | 16.20 | A | Raman and infrared | 6.6 | O 88% |
| 97 | 548.4 | 16.44 | A | Raman and infrared | 11.3 | O 83% |
| 98 | 575.0 | 17.24 | A | Raman and infrared | 5.3 | O 73% |
| 99 | 578.6 | 17.35 | A | Raman and infrared | 8.2 | O 75%, Cu 16% |
| 100 | 584.6 | 17.53 | A | Raman and infrared | 12.0 | O 74% |
| 101 | 618.2 | 18.53 | A | Raman and infrared | 15.1 | O 67%, Si 27% |
| 102 | 638.9 | 19.16 | A | Raman and infrared | 3.4 | O 83%; stretches Se–O |
| 103 | 656.4 | 19.68 | A | Raman and infrared | 3.1 | O 84%; stretches Se–O |
| 104 | 672.5 | 20.16 | A | Raman and infrared | 14.5 | O 62%, Si 33% |
| 105 | 682.1 | 20.45 | A | Raman and infrared | 6.5 | O 76%; stretches Se–O |
| 106 | 686.0 | 20.57 | A | Raman and infrared | 14.8 | O 77%, Si 19% |
| 107 | 692.1 | 20.75 | A | Raman and infrared | 11.0 | O 80%; stretches Se–O |
| 108 | 699.4 | 20.97 | A | Raman and infrared | 4.9 | O 84%; stretches Se–O |
| 109 | 715.2 | 21.44 | A | Raman and infrared | 3.4 | O 84%; stretches Se–O |
| 110 | 723.4 | 21.69 | A | Raman and infrared | 11.2 | O 53%, Si 45% |
| 111 | 756.6 | 22.68 | A | Raman and infrared | 6.2 | O 79%; stretches Se–O |
| 112 | 767.9 | 23.02 | A | Raman and infrared | 6.6 | O 62%, Si 30%; stretches Se–O |
| 113 | 773.2 | 23.18 | A | Raman and infrared | 8.8 | O 72%, Si 21%; stretches Se–O |
| 114 | 792.1 | 23.75 | A | Raman and infrared | 2.0 | O 85%; stretches Se–O |
| 115 | 838.5 | 25.14 | A | Raman and infrared | 3.5 | O 67%, Si 33%; stretches Si–O |
| 116 | 858.5 | 25.74 | A | Raman and infrared | 3.6 | O 71%, Si 28%; stretches Si–O |
| 117 | 873.2 | 26.18 | A | Raman and infrared | 2.9 | O 63%, Si 37%; stretches Si–O |
| 118 | 901.2 | 27.02 | A | Raman and infrared | 6.0 | O 63%, Si 37%; stretches Si–O |
| 119 | 905.4 | 27.14 | A | Raman and infrared | 5.9 | O 61%, Si 39%; stretches Si–O |
| 120 | 933.4 | 27.98 | A | Raman and infrared | 7.6 | O 68%, Si 32%; stretches Si–O |
| 121 | 953.1 | 28.57 | A | Raman and infrared | 3.6 | O 57%, Si 43%; stretches Si–O |
| 122 | 958.0 | 28.72 | A | Raman and infrared | 6.1 | O 62%, Si 38%; stretches Si–O |
| 123 | 981.6 | 29.43 | A | Raman and infrared | 4.2 | O 77%, Si 23%; stretches Si–O |
| 124 | 1002.7 | 30.06 | A | Raman and infrared | 4.7 | O 77%, Si 23%; stretches Si–O |
| 125 | 1027.3 | 30.80 | A | Raman and infrared | 4.2 | O 63%, Si 37%; stretches Si–O |
| 126 | 1033.1 | 30.97 | A | Raman and infrared | 6.9 | O 63%, Si 37%; stretches Si–O |
| 127 | 1055.0 | 31.63 | A | Raman and infrared | 3.9 | O 60%, Si 40%; stretches Si–O |
| 128 | 1068.0 | 32.02 | A | Raman and infrared | 2.4 | O 78%, Si 22%; stretches Si–O |
| 129 | 1102.3 | 33.05 | A | Raman and infrared | 2.2 | O 79%, Si 21%; stretches Si–O |

The eigenvectors of the lowest and highest modes follow, weighted by mass and of unit length, with one partner of any degenerate set:

| Atom | 49 cm⁻¹ (A) | 55 cm⁻¹ (A) | 57 cm⁻¹ (A) | 1068 cm⁻¹ (A) | 1102 cm⁻¹ (A) |
| --- | --- | --- | --- | --- | --- |
| O1 | 0.037 0.034 -0.062 | -0.109 -0.054 -0.041 | -0.010 0.014 0.018 | 0.091 -0.039 0.006 | 0.006 -0.003 0.008 |
| O2 | 0.071 0.040 -0.065 | -0.066 -0.036 -0.037 | 0.027 0.007 0.049 | 0.100 -0.583 -0.520 | -0.037 0.210 0.195 |
| O3 | 0.028 0.039 -0.004 | -0.106 0.002 -0.017 | -0.020 0.042 -0.005 | -0.014 -0.017 0.025 | -0.039 -0.028 0.022 |
| O4 | 0.015 0.036 -0.028 | -0.098 0.003 -0.007 | -0.030 0.058 0.068 | 0.093 0.034 0.089 | -0.075 -0.058 -0.057 |
| O5 | -0.004 0.026 -0.028 | -0.096 -0.048 -0.039 | 0.008 0.055 0.028 | -0.102 0.141 -0.256 | -0.255 0.347 -0.682 |
| O6 | 0.023 0.037 -0.022 | -0.083 -0.038 0.023 | 0.013 0.056 0.032 | 0.069 -0.055 -0.019 | 0.049 -0.052 -0.029 |
| O7 | -0.101 0.033 0.029 | 0.070 -0.001 -0.044 | -0.041 0.035 0.124 | 0.001 0.001 0.002 | -0.007 -0.002 0.009 |
| O8 | -0.104 0.024 0.001 | 0.021 0.015 -0.011 | 0.138 -0.027 -0.071 | 0.000 0.003 0.006 | -0.003 0.002 0.006 |
| O9 | 0.025 0.008 0.030 | -0.101 -0.071 0.018 | -0.019 0.026 0.023 | -0.011 0.013 -0.014 | -0.024 0.011 -0.042 |
| O10 | 0.076 0.000 0.035 | -0.043 -0.055 0.041 | -0.011 -0.016 0.003 | 0.019 0.022 -0.032 | -0.012 -0.011 0.014 |
| O11 | 0.035 -0.058 0.057 | 0.083 0.026 -0.006 | -0.110 -0.128 -0.046 | -0.001 0.001 0.007 | 0.001 -0.003 0.015 |
| O12 | 0.050 0.037 -0.009 | -0.098 -0.016 -0.020 | -0.024 0.031 0.015 | 0.051 0.049 0.002 | -0.112 -0.105 0.034 |
| O13 | -0.067 -0.060 -0.107 | 0.016 0.108 0.016 | 0.005 0.023 0.023 | 0.004 0.003 0.009 | -0.003 -0.001 -0.002 |
| O14 | -0.094 0.008 -0.048 | 0.056 0.026 -0.047 | -0.019 0.076 0.023 | -0.006 -0.001 0.013 | 0.005 0.003 -0.001 |
| O15 | 0.059 0.002 0.001 | 0.035 -0.014 0.032 | -0.023 -0.032 0.052 | -0.026 0.062 0.012 | 0.001 -0.004 0.000 |
| O16 | 0.086 -0.047 -0.076 | 0.056 0.005 0.046 | 0.027 -0.055 0.044 | -0.013 -0.009 0.025 | -0.008 0.000 0.013 |
| O17 | -0.079 0.035 -0.014 | -0.012 0.042 -0.013 | 0.046 0.022 -0.041 | 0.001 -0.002 0.005 | 0.000 0.000 -0.002 |
| O18 | 0.077 -0.033 -0.029 | 0.077 -0.045 -0.047 | 0.017 0.005 0.035 | 0.021 0.025 0.070 | 0.014 0.002 0.008 |
| O19 | 0.038 0.028 0.000 | -0.103 -0.046 -0.034 | 0.000 0.037 -0.026 | -0.001 -0.006 -0.006 | 0.011 0.011 -0.014 |
| O20 | 0.047 0.026 0.014 | -0.082 -0.059 0.036 | -0.011 0.034 0.016 | 0.010 -0.012 -0.016 | 0.007 -0.055 -0.035 |
| O21 | 0.098 -0.060 0.109 | 0.078 -0.019 0.003 | -0.047 -0.061 0.018 | 0.001 -0.004 -0.002 | -0.006 0.001 0.012 |
| O22 | -0.070 -0.019 0.050 | 0.030 0.020 0.011 | -0.079 0.000 0.055 | 0.002 -0.002 0.004 | 0.001 0.000 0.007 |
| O23 | -0.004 0.055 0.019 | -0.044 -0.004 -0.006 | 0.026 0.047 -0.012 | 0.022 -0.017 0.055 | -0.009 0.006 -0.038 |
| O24 | -0.186 -0.005 0.066 | 0.003 0.045 -0.019 | -0.016 0.018 0.008 | 0.005 0.002 0.010 | 0.007 0.003 0.015 |
| Si1 | 0.036 0.053 0.001 | -0.113 -0.052 0.006 | 0.014 0.065 -0.011 | -0.061 0.033 -0.028 | -0.029 0.029 0.060 |
| Si2 | 0.020 0.049 -0.031 | -0.122 -0.020 -0.011 | 0.001 0.067 0.040 | -0.034 -0.062 0.004 | 0.175 -0.125 0.250 |
| Si3 | 0.050 0.040 -0.062 | -0.131 -0.047 -0.047 | -0.007 0.027 0.034 | -0.039 0.283 0.289 | 0.141 -0.115 0.193 |
| Si4 | 0.058 0.025 0.028 | -0.114 -0.062 0.013 | -0.027 0.030 0.029 | -0.036 -0.039 0.030 | 0.064 0.056 0.050 |
| Si5 | 0.103 -0.004 -0.049 | 0.057 -0.030 -0.003 | 0.007 -0.022 0.076 | -0.070 0.096 0.169 | 0.030 -0.058 -0.104 |
| Cu1 | 0.033 0.059 0.032 | -0.180 -0.034 -0.081 | 0.020 0.143 -0.096 | 0.004 0.003 0.001 | 0.000 -0.002 0.005 |
| Cu2 | 0.049 0.047 -0.001 | -0.485 -0.198 0.079 | -0.045 0.068 -0.072 | 0.002 0.000 -0.001 | -0.006 -0.003 0.004 |
| Cu3 | 0.013 -0.077 0.091 | 0.120 -0.056 0.079 | -0.150 -0.055 0.133 | -0.001 -0.007 -0.006 | -0.001 0.001 -0.001 |
| Cu4 | 0.326 -0.095 -0.053 | 0.184 0.038 0.035 | -0.108 -0.160 0.015 | 0.000 0.004 0.001 | 0.001 -0.001 -0.007 |
| Cu5 | -0.006 0.036 -0.101 | 0.191 0.023 -0.094 | 0.043 0.103 0.052 | 0.002 -0.004 -0.012 | 0.000 0.000 -0.001 |
| Cu6 | 0.046 -0.066 -0.176 | 0.108 0.156 0.065 | 0.052 0.039 0.062 | 0.001 0.000 -0.007 | 0.000 -0.001 -0.002 |
| Cu7 | -0.125 0.028 -0.032 | -0.073 0.126 -0.017 | 0.220 0.020 -0.128 | -0.002 0.002 -0.004 | 0.000 0.003 -0.002 |
| Cu8 | 0.225 -0.152 0.295 | 0.123 -0.123 0.184 | -0.071 -0.170 0.147 | 0.001 -0.001 0.003 | -0.001 0.001 -0.003 |
| Se1 | -0.194 0.031 0.172 | 0.128 0.049 -0.008 | 0.030 -0.186 -0.108 | 0.000 -0.001 -0.006 | 0.005 0.000 -0.010 |
| Se2 | -0.260 -0.004 -0.176 | 0.121 0.182 -0.022 | 0.037 0.036 0.035 | 0.000 -0.001 -0.008 | -0.001 0.000 0.005 |
| Se3 | -0.092 -0.061 -0.028 | 0.084 0.038 -0.065 | -0.106 0.004 0.077 | -0.004 0.003 -0.006 | 0.000 -0.001 -0.010 |
| Sr1 | 0.110 0.078 0.012 | -0.139 -0.123 0.003 | -0.039 0.042 0.140 | 0.002 -0.004 0.008 | -0.002 0.008 0.004 |
| Sr2 | -0.252 0.045 0.128 | 0.066 0.094 -0.095 | 0.257 0.145 -0.116 | -0.001 0.001 -0.006 | -0.003 0.002 -0.003 |
| Sr3 | -0.185 0.067 0.013 | 0.016 0.015 0.041 | -0.005 0.136 0.045 | -0.001 -0.003 -0.005 | -0.001 -0.004 0.001 |
| Sr4 | 0.192 -0.142 -0.072 | 0.211 0.025 0.023 | -0.069 -0.383 -0.450 | 0.000 -0.001 0.003 | 0.000 0.000 -0.003 |

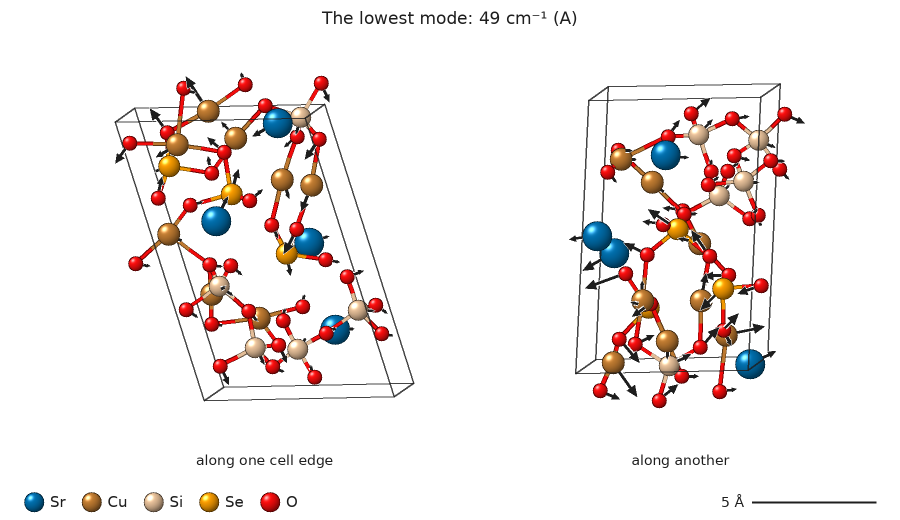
The lowest mode of polymorph S12 of Sr4Cu8Si5Se3O24, at 49 cm⁻¹ (A). Its kinetic energy and motion: Cu 37%, O 22%, Sr 20%. The arrows give the atoms' displacements, much enlarged and seen along two edges of the cell. Those under 15% of the largest are left out.

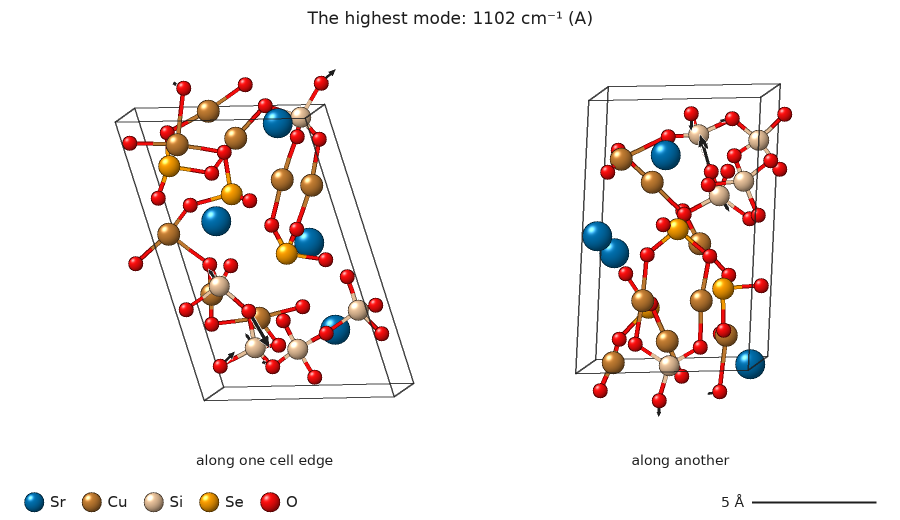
The highest mode of polymorph S12 of Sr4Cu8Si5Se3O24, at 1102 cm⁻¹ (A). Its kinetic energy and motion: O 79%, Si 21%; stretches Si–O. The arrows give the atoms' displacements, much enlarged and seen along two edges of the cell. Those under 15% of the largest are left out.

### Convergence and error bars

To test the settings, a mode was frozen in, by 0.03 Å for the atom that moves most, in both senses. The table has its normal coordinate Q in Å √amu, and the returned forces projected on it, in eV/(Å √amu). The frequency is 521.47 times the root of (F₋ − F₊)/2Q.

| Mode | k-mesh | Cutoff (eV) | Q | F₊ | F₋ | cm⁻¹ |
| --- | --- | --- | --- | --- | --- | --- |
| 158 cm⁻¹ (A) | 5×4×3 | 500 | 0.53892 | -0.049854 | 0.049555 | 158.37 |
| 158 cm⁻¹ (A) | 7×6×4 | 500 | 0.53892 | -0.049854 | 0.049555 | 158.37 |
| 158 cm⁻¹ (A) | 5×4×3 | 650 | 0.53892 | -0.050015 | 0.049361 | 158.34 |
| 1102 cm⁻¹ (A) | 5×4×3 | 500 | 0.14881 | -0.669680 | 0.665843 | 1104.66 |
| 1102 cm⁻¹ (A) | 7×6×4 | 500 | 0.14881 | -0.669680 | 0.665842 | 1104.66 |
| 1102 cm⁻¹ (A) | 5×4×3 | 650 | 0.14881 | -0.669903 | 0.665992 | 1104.82 |

So the mode at 158 cm⁻¹ (A) moves by 0.00 for the finer mesh, 0.03 for the higher cutoff, 0.09 for freezing the mode in place of single atoms and 0.14 for the noise in the force constants, which add in quadrature to ±0.2 cm⁻¹.

So the mode at 1102 cm⁻¹ (A) moves by 0.00 for the finer mesh, 0.15 for the higher cutoff, 2.34 for freezing the mode in place of single atoms and 0.11 for the noise in the force constants, which add in quadrature to ±2.4 cm⁻¹.

The error bars are numerical, and rounded up. They leave out the functional's own error, which is usually the larger, and all effects of temperature.

### Against the learned potential

The search for structures calculated the same modes in its learned interatomic potential, which is neither PET-MAD nor PET-OMat, and returned the frequencies in the last column.

| Place | DFT (cm⁻¹) | Potential (cm⁻¹) |
| --- | --- | --- |
| 1 | 49 | 48 |
| 2 | 55 | 53 |
| 3 | 57 | 57 |
| 4 | 63 | 62 |
| 5 | 67 | 63 |
| 6 | 68 | 66 |
| 7 | 69 | 70 |
| 8 | 74 | 72 |
| 9 | 75 | 73 |
| 10 | 76 | 75 |
| 11 | 78 | 79 |
| 12 | 82 | 81 |
| 13 | 84 | 82 |
| 14 | 89 | 87 |
| 15 | 90 | 90 |
| 16 | 94 | 93 |
| 17 | 97 | 97 |
| 18 | 98 | 98 |
| 19 | 100 | 100 |
| 20 | 102 | 101 |
| 21 | 105 | 104 |
| 22 | 108 | 107 |
| 23 | 112 | 110 |
| 24 | 113 | 111 |
| 25 | 116 | 114 |
| 26 | 120 | 119 |
| 27 | 121 | 121 |
| 28 | 124 | 123 |
| 29 | 127 | 124 |
| 30 | 130 | 126 |
| 31 | 132 | 129 |
| 32 | 135 | 130 |
| 33 | 139 | 132 |
| 34 | 141 | 140 |
| 35 | 143 | 141 |
| 36 | 146 | 144 |
| 37 | 150 | 148 |
| 38 | 155 | 152 |
| 39 | 158 | 153 |
| 40 | 161 | 158 |
| 41 | 162 | 161 |
| 42 | 165 | 162 |
| 43 | 171 | 168 |
| 44 | 172 | 169 |
| 45 | 176 | 172 |
| 46 | 181 | 176 |
| 47 | 183 | 183 |
| 48 | 186 | 183 |
| 49 | 193 | 189 |
| 50 | 198 | 195 |
| 51 | 203 | 199 |
| 52 | 209 | 208 |
| 53 | 214 | 211 |
| 54 | 220 | 216 |
| 55 | 224 | 225 |
| 56 | 231 | 229 |
| 57 | 237 | 235 |
| 58 | 250 | 251 |
| 59 | 251 | 252 |
| 60 | 259 | 260 |
| 61 | 271 | 271 |
| 62 | 282 | 283 |
| 63 | 289 | 291 |
| 64 | 290 | 293 |
| 65 | 293 | 297 |
| 66 | 305 | 309 |
| 67 | 307 | 313 |
| 68 | 322 | 330 |
| 69 | 329 | 335 |
| 70 | 332 | 342 |
| 71 | 344 | 350 |
| 72 | 350 | 359 |
| 73 | 362 | 369 |
| 74 | 371 | 384 |
| 75 | 375 | 385 |
| 76 | 377 | 390 |
| 77 | 381 | 393 |
| 78 | 406 | 407 |
| 79 | 412 | 422 |
| 80 | 416 | 425 |
| 81 | 424 | 432 |
| 82 | 429 | 439 |
| 83 | 435 | 445 |
| 84 | 442 | 452 |
| 85 | 448 | 458 |
| 86 | 454 | 463 |
| 87 | 466 | 474 |
| 88 | 478 | 490 |
| 89 | 483 | 491 |
| 90 | 497 | 513 |
| 91 | 499 | 515 |
| 92 | 510 | 522 |
| 93 | 519 | 526 |
| 94 | 523 | 536 |
| 95 | 536 | 547 |
| 96 | 540 | 551 |
| 97 | 548 | 562 |
| 98 | 575 | 577 |
| 99 | 579 | 588 |
| 100 | 585 | 596 |
| 101 | 618 | 637 |
| 102 | 639 | 685 |
| 103 | 656 | 697 |
| 104 | 673 | 707 |
| 105 | 682 | 713 |
| 106 | 686 | 728 |
| 107 | 692 | 739 |
| 108 | 699 | 745 |
| 109 | 715 | 753 |
| 110 | 723 | 766 |
| 111 | 757 | 782 |
| 112 | 768 | 817 |
| 113 | 773 | 824 |
| 114 | 792 | 830 |
| 115 | 838 | 859 |
| 116 | 858 | 879 |
| 117 | 873 | 891 |
| 118 | 901 | 914 |
| 119 | 905 | 919 |
| 120 | 933 | 945 |
| 121 | 953 | 962 |
| 122 | 958 | 974 |
| 123 | 982 | 996 |
| 124 | 1003 | 1017 |
| 125 | 1027 | 1039 |
| 126 | 1033 | 1044 |
| 127 | 1055 | 1064 |
| 128 | 1068 | 1086 |
| 129 | 1102 | 1122 |

Paired in order of frequency, the learned potential's 129 optical modes differ from DFT's by 15 cm⁻¹ in root mean square, and by 51 at most. Above 100 cm⁻¹ the potential is 1.5% higher at the median. Its lowest is 48 cm⁻¹ and its highest 1122. Each method is on its own relaxed cell.

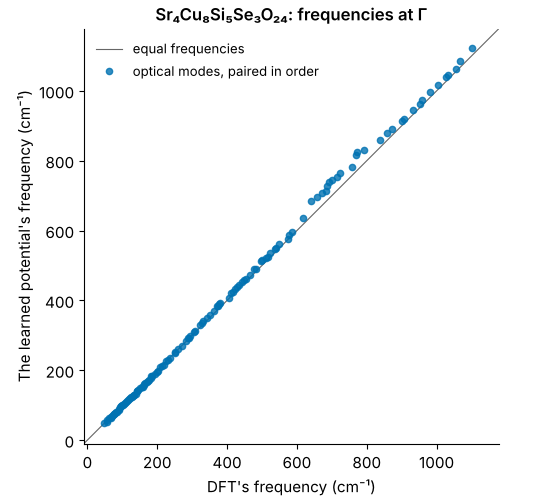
The optical frequencies at Γ of polymorph S12 of Sr4Cu8Si5Se3O24, in the learned potential against DFT, paired in order of frequency and not by symmetry. An imaginary frequency is drawn as negative.

```
Our DFT code, r²SCAN+rVV10, a relaxation of the cell and the atoms: 44 atoms (P1 at rest), 5×4×3 k-points, 500 eV, 12 s on one NVIDIA H100 GPU
Our DFT code, r²SCAN+rVV10, the forces and stress at rest: 44 atoms (P1 at rest), 5×4×3 k-points, 500 eV, 6 s on one NVIDIA H100 GPU
Our DFT code, r²SCAN+rVV10, the forces of a displaced cell: 44 atoms (P1 at rest), 5×4×3 k-points, 500 eV, 5 s (median of 264 runs) on one NVIDIA H100 GPU
Our DFT code, r²SCAN+rVV10, the forces of a frozen mode: 44 atoms (P1 at rest), 5×4×3 k-points, 500 eV, 5 s (median of 4 runs) on one NVIDIA H100 GPU
Our DFT code, r²SCAN+rVV10, the forces of a frozen mode: 44 atoms (P1 at rest), 7×6×4 k-points, 500 eV, 8 s (median of 4 runs) on one NVIDIA H100 GPU
Our DFT code, r²SCAN+rVV10, the forces of a frozen mode: 44 atoms (P1 at rest), 5×4×3 k-points, 650 eV, 6 s (median of 4 runs) on one NVIDIA H100 GPU
```

### Limits

Only Γ was calculated, so these modes say nothing of distortions that enlarge the cell. They are harmonic, at 0 K.

## Permittivity and Born charges: polymorph S12 of Sr4Cu8Si5Se3O24

### The electrons' response

A steady field polarises the electrons while the nuclei stay where they are. Density-functional perturbation theory gives that response, local fields included, here in r²SCAN in our DFT code, starting from a mesh of 4×4×3 k-points. The cell is the one that was relaxed for the vibrations, in r²SCAN+rVV10, and the axes are its Cartesian ones. The gap in this run is 1.97 eV.

It returned the following, as our script lays it out, with the sites numbered from 0 in the order O1, O2, O3, O4, O5, O6, O7, O8, O9, O10, O11, O12, O13, O14, O15, O16, O17, O18, O19, O20, O21, O22, O23, O24, Si1, Si2, Si3, Si4, Si5, Cu1, Cu2, Cu3, Cu4, Cu5, Cu6, Cu7, Cu8, Se1, Se2, Se3, Sr1, Sr2, Sr3, Sr4.

```
  ε∞ (high-frequency dielectric tensor):
        3.744052     0.041813    -0.013192
        0.041813     3.947780    -0.064055
       -0.013192    -0.064055     3.679803
  Born effective charges Z* (e; rows j = field, columns β = displacement):
    site 0:
         -2.271286     0.405745     0.149569
          0.289351    -2.005252     0.152255
          0.101128     0.173981    -1.719126
    site 1:
         -1.163320     0.104432     0.322117
          0.230614    -2.167127    -0.815546
          0.376875    -0.967047    -2.455085
    site 2:
         -2.039900    -0.110106    -0.185801
          0.177261    -1.582598     0.424601
         -0.356729     0.299273    -1.693408
    site 3:
         -2.043102    -0.128718    -0.221552
         -0.196503    -1.788549    -0.050125
         -0.173458    -0.101991    -2.025999
    site 4:
         -1.708529     0.156701    -0.302496
          0.104661    -1.695256     0.713348
         -0.386339     0.773559    -2.782317
    site 5:
         -2.370341     0.525646     0.304367
          0.357412    -1.873499    -0.479056
          0.212308    -0.499693    -1.556744
    site 6:
         -2.160995    -0.451274     0.158551
         -1.230561    -1.725964     0.101094
          0.528397     0.218840    -1.054594
    site 7:
         -1.107058    -0.316458     0.010364
          0.420648    -2.130026    -0.407884
          0.277223    -0.535722    -0.965703
    site 8:
         -1.662791     0.328170    -0.120577
          0.297008    -1.650216     0.188271
         -0.188638     0.171443    -2.057688
    site 9:
         -1.710250     0.027929     0.182365
          0.068836    -1.660980     0.115502
          0.351954    -0.028544    -2.031934
    site 10:
         -1.362455     0.131532     0.332250
          0.028641    -0.970486    -0.143000
         -0.079311     0.005290    -1.849540
    site 11:
         -2.275575    -0.740754     0.091020
         -0.776951    -1.721287     0.023731
          0.210010    -0.112162    -2.182443
    site 12:
         -1.777280    -0.193494    -0.416404
         -0.010241    -0.972869    -0.037142
         -0.267297    -0.050919    -1.062390
    site 13:
         -1.383450    -0.308559     0.234764
         -0.676754    -1.457399     0.550543
          0.159092     0.069296    -1.171247
    site 14:
         -1.449289    -0.088941    -0.147017
          0.144552    -2.072023     0.132639
          0.020997     0.067564    -1.769613
    site 15:
         -1.496369    -0.507907    -0.112740
         -0.238147    -1.809496     0.052458
          0.315398     0.142478    -1.578177
    site 16:
         -1.140284     0.298807    -0.063028
          0.484654    -1.621651     0.103992
         -0.454509     0.546306    -1.214389
    site 17:
         -1.978639     0.160216     0.012494
          0.138423    -1.845541     0.012205
         -0.172215     0.041479    -1.577400
    site 18:
         -1.355869    -0.477739     0.063704
         -0.355882    -1.669410     0.104808
         -0.060418     0.066219    -1.479876
    site 19:
         -1.814040     0.342038     0.206942
          0.400780    -2.288706    -0.719832
          0.274221    -0.816815    -1.764770
    site 20:
         -1.778748     0.033804     0.693690
         -0.096860    -1.436780     0.081955
          0.856894     0.176170    -1.453338
    site 21:
         -1.124791    -0.170724     0.070065
          0.317578    -2.438395     0.259225
         -0.101885    -0.014310    -1.167142
    site 22:
         -1.637484    -0.120803    -0.063046
         -0.159953    -1.875922     0.187484
         -0.072448     0.221957    -2.205605
    site 23:
         -1.640968     0.039761    -0.423822
         -0.375598    -1.663916    -0.885634
         -0.698660    -0.355977    -2.043987
    site 24:
          3.330129     0.013320    -0.156746
          0.288092     3.250356     0.238613
         -0.071474     0.368636     3.066666
    site 25:
          3.619209    -0.084933    -0.178498
          0.014087     2.983051    -0.112565
          0.133316    -0.305921     3.201051
    site 26:
          3.655922    -0.002023    -0.271361
         -0.010408     3.301688    -0.280595
         -0.071130     0.096295     3.736327
    site 27:
          3.406328    -0.034176     0.035841
         -0.354752     3.064060     0.008811
         -0.248906     0.072206     3.581412
    site 28:
          2.428276     0.105918    -0.025544
         -0.244179     3.365798     0.127341
         -0.217325     0.181966     3.396727
    site 29:
          0.975854     0.399518     0.397041
          0.372794     0.396152    -0.307122
          0.424904    -0.325789     0.787490
    site 30:
          0.932682     0.016147    -0.430925
         -0.071041     1.113205    -0.106055
         -0.444850    -0.163060     0.422540
    site 31:
          1.111259    -0.072479    -0.019510
         -0.026214     0.738081     0.399298
         -0.035560     0.312323     0.693688
    site 32:
          0.596056     0.009246     0.134731
         -0.086370     1.057694     0.035452
          0.018373     0.007607     1.216642
    site 33:
          1.100293     0.197591    -0.026269
          0.256185     0.799935     0.186248
         -0.070907     0.031301     0.793908
    site 34:
          0.685560     0.235647    -0.068078
          0.156847     0.879166     0.256593
         -0.051274     0.163611     0.934595
    site 35:
          0.639262    -0.033251     0.330169
         -0.117271     1.131651    -0.032213
          0.332362    -0.099835     0.796964
    site 36:
          0.995718    -0.304702    -0.080135
         -0.127536     0.870427     0.173513
         -0.085601     0.192761     0.946340
    site 37:
          1.902519     0.432260    -0.625386
          0.414798     2.782558     0.012804
         -0.717547     0.145416     2.403650
    site 38:
          2.228466     0.050536     0.311473
         -0.025210     2.398078    -0.455991
          0.396122    -0.324046     1.663200
    site 39:
          2.291001    -0.077606    -0.282257
          0.053422     3.377753     0.204880
         -0.201300     0.077657     2.585327
    site 40:
          2.379773     0.129573     0.071544
          0.240319     2.746169     0.099712
          0.058156     0.140505     2.940901
    site 41:
          2.701723    -0.112519     0.071444
         -0.080361     2.302379    -0.048300
          0.084504    -0.072501     2.587211
    site 42:
          2.628267     0.125889    -0.083705
         -0.037904     2.778586    -0.019734
          0.050879     0.110582     2.660774
    site 43:
          2.844517     0.066743     0.120388
          0.041730     2.786562    -0.046581
          0.044667    -0.100391     2.447101
  Z* charge neutrality: 0.01809185 e pre-enforcement
  ε∞ is read to err by 0.000390, Z* by 0.002042 e
```

This build chooses its own k-points for the field. Its relative estimates, times the values, put the error of ε∞ at 0.00039 and that of the charges at 0.00204 e.

The principal values of the electronic permittivity ε∞ are 3.665, 3.736 and 3.971, with a mean of 3.791. Their square roots, 1.914, 1.933 and 1.993, are the refractive indices well below the gap and above the vibrations.

### Born charges

A Born charge Z*(αβ) is the dipole along α that appears for each Å that the atom moves along β, which is also the force along β in a field along α. The charges have to sum to zero over the cell. Our DFT code's raw ones missed that by 0.018 e, which it took off itself. The printed tensors come to the following in e, for one atom of each site:

| Site | Atoms | Mean | Principal values of the symmetric part |
| --- | --- | --- | --- |
| O1 | 1 | -1.999 | -2.51 -1.95 -1.54 |
| O2 | 1 | -1.929 | -3.28 -1.44 -1.07 |
| O3 | 1 | -1.772 | -2.26 -1.81 -1.24 |
| O4 | 1 | -1.953 | -2.29 -1.86 -1.71 |
| O5 | 1 | -2.062 | -3.25 -1.63 -1.31 |
| O6 | 1 | -1.934 | -2.81 -1.79 -1.20 |
| O7 | 1 | -1.647 | -2.89 -1.12 -0.93 |
| O8 | 1 | -1.401 | -2.31 -1.14 -0.76 |
| O9 | 1 | -1.790 | -2.25 -1.77 -1.34 |
| O10 | 1 | -1.801 | -2.18 -1.69 -1.53 |
| O11 | 1 | -1.394 | -1.89 -1.34 -0.95 |
| O12 | 1 | -2.060 | -2.82 -2.18 -1.18 |
| O13 | 1 | -1.271 | -1.93 -0.96 -0.92 |
| O14 | 1 | -1.337 | -2.06 -1.05 -0.90 |
| O15 | 1 | -1.764 | -2.11 -1.75 -1.44 |
| O16 | 1 | -1.628 | -2.09 -1.54 -1.25 |
| O17 | 1 | -1.325 | -2.04 -1.04 -0.89 |
| O18 | 1 | -1.801 | -2.09 -1.75 -1.56 |
| O19 | 1 | -1.502 | -1.97 -1.47 -1.06 |
| O20 | 1 | -1.956 | -3.00 -1.65 -1.21 |
| O21 | 1 | -1.556 | -2.42 -1.44 -0.81 |
| O22 | 1 | -1.577 | -2.45 -1.16 -1.12 |
| O23 | 1 | -1.906 | -2.30 -1.88 -1.54 |
| O24 | 1 | -1.783 | -2.78 -1.48 -1.09 |
| Si1 | 1 | 3.216 | 2.78 3.37 3.50 |
| Si2 | 1 | 3.268 | 2.85 3.33 3.62 |
| Si3 | 1 | 3.565 | 3.28 3.54 3.88 |
| Si4 | 1 | 3.351 | 2.98 3.42 3.66 |
| Si5 | 1 | 3.064 | 2.41 3.23 3.55 |
| Cu1 | 1 | 0.720 | -0.07 0.90 1.32 |
| Cu2 | 1 | 0.823 | 0.15 1.11 1.21 |
| Cu3 | 1 | 0.848 | 0.36 1.03 1.15 |
| Cu4 | 1 | 0.957 | 0.58 1.06 1.23 |
| Cu5 | 1 | 0.898 | 0.60 0.87 1.22 |
| Cu6 | 1 | 0.833 | 0.50 0.86 1.14 |
| Cu7 | 1 | 0.856 | 0.38 0.99 1.20 |
| Cu8 | 1 | 0.937 | 0.67 0.89 1.26 |
| Se1 | 1 | 2.363 | 1.33 2.71 3.05 |
| Se2 | 1 | 2.097 | 1.37 2.30 2.62 |
| Se3 | 1 | 2.751 | 2.15 2.70 3.40 |
| Sr1 | 1 | 2.689 | 2.30 2.73 3.03 |
| Sr2 | 1 | 2.530 | 2.27 2.55 2.77 |
| Sr3 | 1 | 2.689 | 2.60 2.66 2.80 |
| Sr4 | 1 | 2.693 | 2.41 2.79 2.88 |

The mean Born charges are -1.71 on O (nominally -2), +3.29 on Si (nominally +4), +0.86 on Cu (nominally +1), +2.40 on Se (nominally +4) and +2.65 on Sr (nominally +2). A Born charge differs from the ion's own charge because electrons shift along the bonds as their lengths change. The nominal charges are only those assumed for the formula, and needn't be the ions' own.

### The lattice's part

In a slow field the ions move too, along the modes that were calculated for the vibrations at Γ. A mode with the mass-weighted eigenvector e has the dipole p(α) = Σ Z*(αβ) e(β)/√m, summed over the atoms, and adds 4π(e²/4πε₀) p(α) p(β)/(V ω²) to the permittivity, where e²/4πε₀ = 14.400 eV Å.

For the mode that adds most, at 158 cm⁻¹ (A), |p|² is 0.24704 e²/amu, ω² is 0.09213 eV/Å²/amu and V is 595.60 Å³. So it adds 4π × 14.400 × 0.24704/(595.60 × 0.09213) = 0.815 to the trace, or 0.272 to the mean. All the real modes that carry a dipole follow.

| cm⁻¹ | Symmetry | Dipole p (e/√amu) | Δε xx | yy | zz | yz | xz | xy | Mean |
| --- | --- | --- | --- | --- | --- | --- | --- | --- | --- |
| 48.7 | A | 0.0020 -0.0148 0.0275 | 0.000 | 0.008 | 0.026 | -0.014 | 0.002 | -0.001 | 0.011 |
| 54.8 | A | 0.0821 0.0442 0.0702 | 0.186 | 0.054 | 0.136 | 0.085 | 0.159 | 0.100 | 0.125 |
| 57.4 | A | 0.0859 -0.0571 -0.1472 | 0.185 | 0.082 | 0.545 | 0.211 | -0.318 | -0.123 | 0.271 |
| 63.2 | A | 0.0888 0.0707 -0.0052 | 0.163 | 0.103 | 0.001 | -0.008 | -0.010 | 0.130 | 0.089 |
| 66.7 | A | -0.0116 -0.0023 -0.0742 | 0.002 | 0.000 | 0.102 | 0.003 | 0.016 | 0.001 | 0.035 |
| 68.3 | A | -0.0791 -0.0089 -0.0643 | 0.111 | 0.001 | 0.073 | 0.010 | 0.090 | 0.012 | 0.062 |
| 69.4 | A | -0.0139 0.0193 -0.1680 | 0.003 | 0.006 | 0.484 | -0.055 | 0.040 | -0.005 | 0.164 |
| 73.9 | A | -0.0535 0.0323 0.1490 | 0.043 | 0.016 | 0.336 | 0.073 | -0.121 | -0.026 | 0.132 |
| 75.4 | A | 0.0140 0.0106 0.0619 | 0.003 | 0.002 | 0.056 | 0.010 | 0.013 | 0.002 | 0.020 |
| 75.6 | A | 0.0905 0.0288 -0.0725 | 0.118 | 0.012 | 0.076 | -0.030 | -0.095 | 0.038 | 0.069 |
| 78.1 | A | -0.1575 -0.0520 0.1285 | 0.336 | 0.037 | 0.224 | -0.091 | -0.274 | 0.111 | 0.199 |
| 81.8 | A | -0.0353 -0.0351 -0.0625 | 0.015 | 0.015 | 0.048 | 0.027 | 0.027 | 0.015 | 0.026 |
| 84.3 | A | 0.0498 0.0300 0.0021 | 0.029 | 0.010 | 0.000 | 0.001 | 0.001 | 0.017 | 0.013 |
| 89.3 | A | -0.0293 0.0825 0.1047 | 0.009 | 0.070 | 0.114 | 0.089 | -0.032 | -0.025 | 0.064 |
| 90.2 | A | -0.0111 -0.0186 -0.0654 | 0.001 | 0.004 | 0.043 | 0.012 | 0.007 | 0.002 | 0.016 |
| 94.5 | A | 0.0425 -0.0293 -0.1394 | 0.017 | 0.008 | 0.180 | 0.038 | -0.055 | -0.012 | 0.068 |
| 97.0 | A | -0.0493 -0.0095 -0.0499 | 0.021 | 0.001 | 0.022 | 0.004 | 0.022 | 0.004 | 0.015 |
| 97.6 | A | -0.0883 0.0058 0.0266 | 0.068 | 0.000 | 0.006 | 0.001 | -0.020 | -0.004 | 0.025 |
| 99.5 | A | -0.0755 -0.0411 -0.0049 | 0.048 | 0.014 | 0.000 | 0.002 | 0.003 | 0.026 | 0.021 |
| 101.6 | A | -0.0162 0.0336 0.0068 | 0.002 | 0.009 | 0.000 | 0.002 | -0.001 | -0.004 | 0.004 |
| 105.0 | A | 0.1016 -0.0554 -0.0269 | 0.077 | 0.023 | 0.005 | 0.011 | -0.020 | -0.042 | 0.035 |
| 108.4 | A | -0.0703 0.0803 0.0488 | 0.035 | 0.045 | 0.017 | 0.027 | -0.024 | -0.040 | 0.032 |
| 111.7 | A | -0.0082 0.1077 -0.2100 | 0.000 | 0.077 | 0.292 | -0.150 | 0.011 | -0.006 | 0.123 |
| 113.3 | A | -0.0253 -0.1082 0.0778 | 0.004 | 0.075 | 0.039 | -0.054 | -0.013 | 0.018 | 0.039 |
| 116.0 | A | -0.0955 -0.0035 0.1253 | 0.056 | 0.000 | 0.096 | -0.003 | -0.073 | 0.002 | 0.051 |
| 119.6 | A | -0.0702 0.0415 -0.0972 | 0.028 | 0.010 | 0.055 | -0.023 | 0.039 | -0.017 | 0.031 |
| 121.3 | A | 0.0534 -0.0568 0.1339 | 0.016 | 0.018 | 0.101 | -0.043 | 0.040 | -0.017 | 0.045 |
| 124.3 | A | -0.0528 -0.1013 -0.1252 | 0.015 | 0.055 | 0.084 | 0.068 | 0.035 | 0.029 | 0.051 |
| 127.4 | A | -0.0023 -0.0128 0.0541 | 0.000 | 0.001 | 0.015 | -0.004 | -0.001 | 0.000 | 0.005 |
| 130.0 | A | -0.0515 -0.1304 -0.0246 | 0.013 | 0.083 | 0.003 | 0.016 | 0.006 | 0.033 | 0.033 |
| 132.4 | A | -0.1412 0.1325 -0.0297 | 0.094 | 0.083 | 0.004 | -0.019 | 0.020 | -0.088 | 0.060 |
| 134.6 | A | 0.0355 0.0515 -0.1471 | 0.006 | 0.012 | 0.099 | -0.034 | -0.024 | 0.008 | 0.039 |
| 139.0 | A | 0.1867 -0.0290 -0.1192 | 0.149 | 0.004 | 0.061 | 0.015 | -0.095 | -0.023 | 0.071 |
| 141.4 | A | 0.1794 0.0663 0.1100 | 0.133 | 0.018 | 0.050 | 0.030 | 0.081 | 0.049 | 0.067 |
| 143.0 | A | -0.0418 -0.0282 -0.0930 | 0.007 | 0.003 | 0.035 | 0.011 | 0.016 | 0.005 | 0.015 |
| 145.5 | A | -0.2375 0.1438 -0.0242 | 0.220 | 0.081 | 0.002 | -0.014 | 0.022 | -0.133 | 0.101 |
| 149.6 | A | -0.0127 0.0578 -0.0062 | 0.001 | 0.012 | 0.000 | -0.001 | 0.000 | -0.003 | 0.004 |
| 155.3 | A | -0.4028 -0.1037 0.0599 | 0.556 | 0.037 | 0.012 | -0.021 | -0.083 | 0.143 | 0.202 |
| 158.3 | A | -0.4149 -0.1859 0.2007 | 0.568 | 0.114 | 0.133 | -0.123 | -0.275 | 0.254 | 0.272 |
| 160.8 | A | 0.0487 0.1438 -0.1345 | 0.008 | 0.066 | 0.058 | -0.062 | -0.021 | 0.022 | 0.044 |
| 162.2 | A | -0.0734 0.0544 -0.1178 | 0.017 | 0.009 | 0.044 | -0.020 | 0.027 | -0.013 | 0.023 |
| 164.8 | A | -0.0275 0.0843 -0.1923 | 0.002 | 0.022 | 0.113 | -0.049 | 0.016 | -0.007 | 0.045 |
| 171.4 | A | -0.1507 -0.2563 0.1156 | 0.064 | 0.185 | 0.038 | -0.083 | -0.049 | 0.109 | 0.095 |
| 172.4 | A | -0.0310 -0.2100 0.0967 | 0.003 | 0.123 | 0.026 | -0.056 | -0.008 | 0.018 | 0.050 |
| 176.4 | A | -0.2526 -0.0205 -0.0503 | 0.169 | 0.001 | 0.007 | 0.003 | 0.034 | 0.014 | 0.059 |
| 181.2 | A | 0.2441 -0.0202 -0.0549 | 0.150 | 0.001 | 0.008 | 0.003 | -0.034 | -0.012 | 0.053 |
| 183.3 | A | -0.0871 0.2138 0.0196 | 0.019 | 0.112 | 0.001 | 0.010 | -0.004 | -0.046 | 0.044 |
| 185.9 | A | -0.2767 0.0545 -0.1323 | 0.183 | 0.007 | 0.042 | -0.017 | 0.087 | -0.036 | 0.077 |
| 192.9 | A | 0.0959 0.1604 0.3187 | 0.020 | 0.057 | 0.226 | 0.114 | 0.068 | 0.034 | 0.101 |
| 198.3 | A | -0.0012 -0.2051 -0.0190 | 0.000 | 0.088 | 0.001 | 0.008 | 0.000 | 0.001 | 0.030 |
| 202.9 | A | 0.0943 -0.1877 0.1400 | 0.018 | 0.071 | 0.039 | -0.053 | 0.026 | -0.036 | 0.043 |
| 208.5 | A | -0.0017 0.1116 -0.2058 | 0.000 | 0.024 | 0.080 | -0.044 | 0.001 | 0.000 | 0.035 |
| 213.7 | A | 0.0690 -0.0778 0.0081 | 0.009 | 0.011 | 0.000 | -0.001 | 0.001 | -0.010 | 0.007 |
| 220.4 | A | -0.1457 -0.0173 0.1618 | 0.036 | 0.001 | 0.045 | -0.005 | -0.040 | 0.004 | 0.027 |
| 224.3 | A | -0.0931 -0.2956 0.2093 | 0.014 | 0.144 | 0.072 | -0.102 | -0.032 | 0.045 | 0.077 |
| 230.6 | A | 0.0830 -0.0362 -0.1063 | 0.011 | 0.002 | 0.018 | 0.006 | -0.014 | -0.005 | 0.010 |
| 237.3 | A | 0.0588 0.0075 -0.2759 | 0.005 | 0.000 | 0.112 | -0.003 | -0.024 | 0.001 | 0.039 |
| 249.6 | A | -0.0442 0.1049 -0.1271 | 0.003 | 0.015 | 0.021 | -0.018 | 0.007 | -0.006 | 0.013 |
| 251.5 | A | 0.0392 -0.0305 -0.0488 | 0.002 | 0.001 | 0.003 | 0.002 | -0.003 | -0.002 | 0.002 |
| 258.9 | A | -0.0751 -0.2847 0.0203 | 0.007 | 0.100 | 0.001 | -0.007 | -0.002 | 0.026 | 0.036 |
| 270.8 | A | -0.1813 0.0401 -0.0449 | 0.037 | 0.002 | 0.002 | -0.002 | 0.009 | -0.008 | 0.014 |
| 281.8 | A | -0.0394 -0.0532 -0.0747 | 0.002 | 0.003 | 0.006 | 0.004 | 0.003 | 0.002 | 0.003 |
| 288.9 | A | 0.0070 -0.0314 0.1809 | 0.000 | 0.001 | 0.032 | -0.006 | 0.001 | 0.000 | 0.011 |
| 290.1 | A | 0.0945 0.1948 0.0298 | 0.009 | 0.037 | 0.001 | 0.006 | 0.003 | 0.018 | 0.016 |
| 292.5 | A | 0.0151 0.0901 0.0943 | 0.000 | 0.008 | 0.009 | 0.008 | 0.001 | 0.001 | 0.006 |
| 304.8 | A | -0.2087 -0.3531 0.1617 | 0.039 | 0.111 | 0.023 | -0.051 | -0.030 | 0.066 | 0.058 |
| 306.7 | A | -0.0117 -0.0196 -0.1178 | 0.000 | 0.000 | 0.012 | 0.002 | 0.001 | 0.000 | 0.004 |
| 321.8 | A | 0.0706 -0.1073 -0.0448 | 0.004 | 0.009 | 0.002 | 0.004 | -0.003 | -0.006 | 0.005 |
| 329.5 | A | -0.1766 0.1272 0.0890 | 0.024 | 0.012 | 0.006 | 0.009 | -0.012 | -0.017 | 0.014 |
| 331.6 | A | -0.1580 0.1406 0.1311 | 0.019 | 0.015 | 0.013 | 0.014 | -0.016 | -0.017 | 0.016 |
| 343.9 | A | 0.1706 -0.1225 -0.0131 | 0.020 | 0.010 | 0.000 | 0.001 | -0.002 | -0.015 | 0.010 |
| 350.2 | A | -0.1466 0.0803 0.1900 | 0.014 | 0.004 | 0.024 | 0.010 | -0.019 | -0.008 | 0.014 |
| 361.7 | A | 0.1691 -0.0474 0.2614 | 0.018 | 0.001 | 0.043 | -0.008 | 0.028 | -0.005 | 0.021 |
| 370.9 | A | -0.5051 0.2328 0.0414 | 0.153 | 0.033 | 0.001 | 0.006 | -0.013 | -0.071 | 0.062 |
| 374.8 | A | 0.1375 0.1312 -0.2801 | 0.011 | 0.010 | 0.046 | -0.022 | -0.023 | 0.011 | 0.022 |
| 377.3 | A | -0.0268 0.0313 0.1142 | 0.000 | 0.001 | 0.008 | 0.002 | -0.002 | 0.000 | 0.003 |
| 381.1 | A | -0.2146 -0.0576 -0.0209 | 0.026 | 0.002 | 0.000 | 0.001 | 0.003 | 0.007 | 0.009 |
| 405.9 | A | -0.1742 -0.0151 -0.0814 | 0.015 | 0.000 | 0.003 | 0.001 | 0.007 | 0.001 | 0.006 |
| 412.0 | A | -0.2578 0.3669 0.2475 | 0.032 | 0.066 | 0.030 | 0.044 | -0.031 | -0.046 | 0.043 |
| 415.6 | A | 0.1894 0.5137 0.1162 | 0.017 | 0.126 | 0.006 | 0.029 | 0.011 | 0.047 | 0.050 |
| 424.1 | A | 0.0069 -0.1737 -0.0183 | 0.000 | 0.014 | 0.000 | 0.001 | 0.000 | -0.001 | 0.005 |
| 429.5 | A | -0.0965 -0.4464 0.3271 | 0.004 | 0.089 | 0.048 | -0.065 | -0.014 | 0.019 | 0.047 |
| 435.1 | A | 0.1715 0.1697 -0.0984 | 0.013 | 0.013 | 0.004 | -0.007 | -0.007 | 0.013 | 0.010 |
| 441.8 | A | -0.0464 -0.5018 0.2349 | 0.001 | 0.107 | 0.023 | -0.050 | -0.005 | 0.010 | 0.044 |
| 447.6 | A | -0.1510 0.0522 -0.1810 | 0.009 | 0.001 | 0.014 | -0.004 | 0.011 | -0.003 | 0.008 |
| 454.0 | A | -0.4730 0.0171 -0.0264 | 0.090 | 0.000 | 0.000 | 0.000 | 0.005 | -0.003 | 0.030 |
| 465.8 | A | 0.3743 -0.2725 -0.2260 | 0.053 | 0.028 | 0.019 | 0.023 | -0.032 | -0.039 | 0.034 |
| 477.8 | A | 0.3053 -0.2345 0.1363 | 0.034 | 0.020 | 0.007 | -0.012 | 0.015 | -0.026 | 0.020 |
| 482.9 | A | -0.0234 -0.0551 -0.1276 | 0.000 | 0.001 | 0.006 | 0.002 | 0.001 | 0.000 | 0.002 |
| 496.5 | A | -0.3100 0.3950 0.2267 | 0.032 | 0.052 | 0.017 | 0.030 | -0.024 | -0.041 | 0.034 |
| 499.3 | A | 0.0102 -0.0001 -0.1239 | 0.000 | 0.000 | 0.005 | 0.000 | 0.000 | 0.000 | 0.002 |
| 510.4 | A | 0.1739 -0.1952 0.1682 | 0.010 | 0.012 | 0.009 | -0.010 | 0.009 | -0.011 | 0.010 |
| 518.5 | A | -0.0874 0.5964 0.2653 | 0.002 | 0.109 | 0.022 | 0.049 | -0.007 | -0.016 | 0.044 |
| 523.5 | A | 0.0363 -0.0263 0.0332 | 0.000 | 0.000 | 0.000 | 0.000 | 0.000 | 0.000 | 0.000 |
| 536.4 | A | 0.0041 -0.1327 -0.0743 | 0.000 | 0.005 | 0.002 | 0.003 | 0.000 | 0.000 | 0.002 |
| 540.4 | A | 0.1533 0.4912 0.3588 | 0.007 | 0.068 | 0.036 | 0.050 | 0.016 | 0.021 | 0.037 |
| 548.4 | A | -0.0136 0.3385 -0.0435 | 0.000 | 0.031 | 0.001 | -0.004 | 0.000 | -0.001 | 0.011 |
| 575.0 | A | 0.0007 0.2331 0.3673 | 0.000 | 0.014 | 0.034 | 0.021 | 0.000 | 0.000 | 0.016 |
| 578.6 | A | -0.3234 0.0876 -0.7777 | 0.026 | 0.002 | 0.149 | -0.017 | 0.062 | -0.007 | 0.059 |
| 584.6 | A | -0.1707 0.0498 0.3997 | 0.007 | 0.001 | 0.039 | 0.005 | -0.016 | -0.002 | 0.015 |
| 618.2 | A | 0.2494 -0.0062 0.3342 | 0.013 | 0.000 | 0.024 | 0.000 | 0.018 | 0.000 | 0.013 |
| 638.9 | A | 0.0156 0.5254 0.1120 | 0.000 | 0.056 | 0.003 | 0.012 | 0.000 | 0.002 | 0.019 |
| 656.4 | A | -0.4300 -0.4653 0.2198 | 0.035 | 0.042 | 0.009 | -0.020 | -0.018 | 0.038 | 0.029 |
| 672.5 | A | -0.0044 -0.4221 0.2510 | 0.000 | 0.033 | 0.012 | -0.019 | 0.000 | 0.000 | 0.015 |
| 682.1 | A | -0.1280 -0.7234 0.1693 | 0.003 | 0.093 | 0.005 | -0.022 | -0.004 | 0.016 | 0.034 |
| 686.0 | A | 0.0107 0.2809 -0.1312 | 0.000 | 0.014 | 0.003 | -0.006 | 0.000 | 0.001 | 0.006 |
| 692.1 | A | 0.3090 0.2069 0.3655 | 0.016 | 0.007 | 0.023 | 0.013 | 0.019 | 0.011 | 0.016 |
| 699.4 | A | -0.4939 0.2143 0.7225 | 0.041 | 0.008 | 0.088 | 0.026 | -0.060 | -0.018 | 0.046 |
| 715.2 | A | -0.5359 -0.1247 0.0151 | 0.046 | 0.003 | 0.000 | 0.000 | -0.001 | 0.011 | 0.016 |
| 723.4 | A | 0.3203 0.2619 -0.0897 | 0.016 | 0.011 | 0.001 | -0.004 | -0.005 | 0.013 | 0.009 |
| 756.6 | A | 0.2228 -0.0796 -0.4910 | 0.007 | 0.001 | 0.035 | 0.006 | -0.016 | -0.003 | 0.014 |
| 767.9 | A | -0.1719 -0.4983 -0.4746 | 0.004 | 0.035 | 0.032 | 0.033 | 0.011 | 0.012 | 0.023 |
| 773.2 | A | -0.4346 0.0319 0.0907 | 0.026 | 0.000 | 0.001 | 0.000 | -0.005 | -0.002 | 0.009 |
| 792.1 | A | 0.2414 0.0321 0.4308 | 0.008 | 0.000 | 0.024 | 0.002 | 0.014 | 0.001 | 0.011 |
| 838.5 | A | 0.4205 0.6171 -0.0861 | 0.021 | 0.045 | 0.001 | -0.006 | -0.004 | 0.030 | 0.022 |
| 858.5 | A | 0.5573 0.1471 -0.6346 | 0.035 | 0.002 | 0.045 | -0.010 | -0.040 | 0.009 | 0.027 |
| 873.2 | A | 0.4134 -0.0109 -0.3068 | 0.019 | 0.000 | 0.010 | 0.000 | -0.014 | 0.000 | 0.010 |
| 901.2 | A | 0.1593 -0.7773 0.0875 | 0.003 | 0.061 | 0.001 | -0.007 | 0.001 | -0.013 | 0.022 |
| 905.4 | A | 0.7009 0.4524 -0.1816 | 0.050 | 0.021 | 0.003 | -0.008 | -0.013 | 0.032 | 0.024 |
| 933.4 | A | 0.1767 -0.9253 0.1437 | 0.003 | 0.081 | 0.002 | -0.013 | 0.002 | -0.016 | 0.029 |
| 953.1 | A | -0.4833 0.2044 -0.7349 | 0.021 | 0.004 | 0.049 | -0.014 | 0.032 | -0.009 | 0.025 |
| 958.0 | A | -0.1034 0.4772 0.4726 | 0.001 | 0.021 | 0.020 | 0.020 | -0.004 | -0.004 | 0.014 |
| 981.6 | A | -0.9374 -0.1581 0.0355 | 0.075 | 0.002 | 0.000 | 0.000 | -0.003 | 0.013 | 0.026 |
| 1002.7 | A | -0.3360 0.3001 -0.0141 | 0.009 | 0.007 | 0.000 | 0.000 | 0.000 | -0.008 | 0.006 |
| 1027.3 | A | -0.6075 0.1693 -0.5102 | 0.029 | 0.002 | 0.020 | -0.007 | 0.024 | -0.008 | 0.017 |
| 1033.1 | A | 0.3385 0.0687 -0.4482 | 0.009 | 0.000 | 0.016 | -0.002 | -0.012 | 0.002 | 0.008 |
| 1055.0 | A | 0.4417 0.4739 0.5350 | 0.014 | 0.017 | 0.021 | 0.019 | 0.018 | 0.016 | 0.017 |
| 1068.0 | A | -0.3828 0.4937 0.9119 | 0.011 | 0.018 | 0.060 | 0.033 | -0.025 | -0.014 | 0.030 |
| 1102.3 | A | 0.5531 -0.4156 0.7329 | 0.021 | 0.012 | 0.037 | -0.021 | 0.028 | -0.016 | 0.023 |

With ε∞, the static permittivity is:

```
 9.088   0.544  -0.979
 0.544   7.803  -0.308
-0.979  -0.308   9.454
```

Its principal values are 7.60, 8.34 and 10.40, with a mean of 8.78, of which the lattice gives 57%. It is the value at fixed cell shape, harmonic and at 0 K.

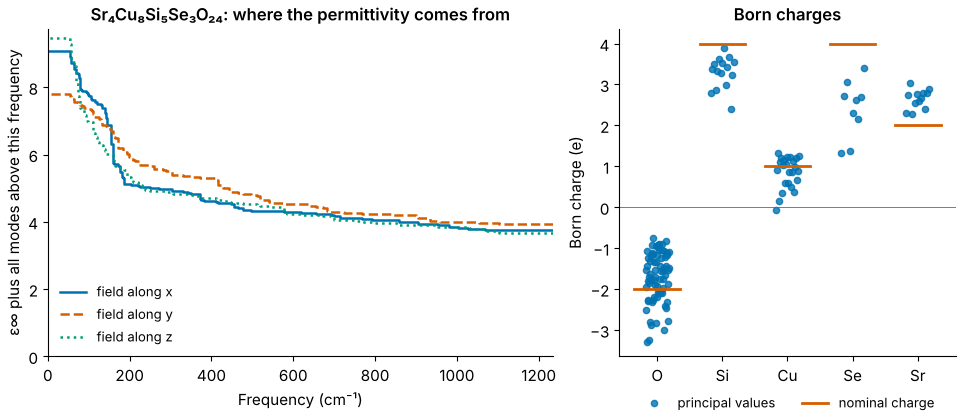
Left: the diagonal entries of the permittivity of polymorph S12 of Sr4Cu8Si5Se3O24, as ε∞ plus what each real polar mode adds, summed from the highest mode down, so that they reach the static values at zero frequency. Right: the three principal values of the Born charge of each site, by element.

### Longitudinal modes

A long longitudinal wave of polarisation carries its own field, which stiffens it. For a wave along the unit vector q, the dynamical matrix gains 4π(e²/4πε₀) (q·p)(q·p)′/(V q·ε∞·q) between any two polar modes. The table has the polar modes' frequencies in cm⁻¹, in order, without that field and for waves along each axis. A row needn't be one mode throughout, since the field mixes them.

| No field | q along x | q along y | q along z |
| --- | --- | --- | --- |
| 48.7 | 48.7 | 48.7 | 48.8 |
| 54.8 | 55.2 | 54.9 | 55.0 |
| 57.4 | 57.9 | 57.6 | 58.7 |
| 63.2 | 63.7 | 63.6 | 63.2 |
| 66.7 | 66.7 | 66.7 | 66.9 |
| 68.3 | 68.7 | 68.3 | 68.4 |
| 69.4 | 69.4 | 69.4 | 70.8 |
| 73.9 | 74.0 | 74.0 | 74.8 |
| 75.4 | 75.4 | 75.4 | 75.5 |
| 75.6 | 75.9 | 75.7 | 76.4 |
| 78.1 | 79.8 | 78.3 | 79.9 |
| 81.8 | 81.9 | 81.9 | 82.3 |
| 84.3 | 84.5 | 84.4 | 84.3 |
| 89.3 | 89.3 | 89.7 | 89.7 |
| 90.2 | 90.2 | 90.2 | 90.6 |
| 94.5 | 94.5 | 94.5 | 95.7 |
| 97.0 | 97.1 | 97.0 | 97.3 |
| 97.6 | 97.9 | 97.6 | 97.7 |
| 99.5 | 99.8 | 99.6 | 99.5 |
| 101.6 | 101.6 | 101.6 | 101.6 |
| 105.0 | 105.5 | 105.2 | 105.1 |
| 108.4 | 108.7 | 108.7 | 108.5 |
| 111.7 | 111.7 | 112.1 | 112.9 |
| 113.3 | 113.3 | 114.0 | 114.0 |
| 116.0 | 116.3 | 116.0 | 116.9 |
| 119.6 | 119.8 | 119.7 | 120.0 |
| 121.3 | 121.4 | 121.4 | 122.3 |
| 124.3 | 124.4 | 124.7 | 125.6 |
| 127.4 | 127.4 | 127.4 | 127.7 |
| 130.0 | 130.1 | 130.5 | 130.1 |
| 132.4 | 132.9 | 133.2 | 132.5 |
| 134.6 | 134.7 | 134.8 | 135.6 |
| 139.0 | 139.5 | 139.0 | 139.6 |
| 141.4 | 142.1 | 141.6 | 142.0 |
| 143.0 | 143.0 | 143.0 | 143.8 |
| 145.5 | 146.8 | 146.3 | 145.6 |
| 149.6 | 149.6 | 149.7 | 149.6 |
| 155.3 | 156.6 | 155.6 | 155.4 |
| 158.3 | 160.8 | 159.1 | 159.3 |
| 160.8 | 162.1 | 161.5 | 161.4 |
| 162.2 | 164.7 | 162.4 | 162.8 |
| 164.8 | 167.4 | 165.0 | 167.1 |
| 171.4 | 172.3 | 172.0 | 171.9 |
| 172.4 | 172.6 | 175.5 | 173.4 |
| 176.4 | 178.4 | 176.4 | 176.5 |
| 181.2 | 182.9 | 181.2 | 181.3 |
| 183.3 | 183.9 | 185.0 | 183.3 |
| 185.9 | 192.2 | 186.2 | 186.5 |
| 192.9 | 198.3 | 193.7 | 196.9 |
| 198.3 | 198.7 | 199.7 | 198.4 |
| 202.9 | 204.6 | 204.7 | 203.8 |
| 208.5 | 208.5 | 209.2 | 210.8 |
| 213.7 | 214.1 | 214.0 | 213.7 |
| 220.4 | 221.7 | 220.4 | 221.2 |
| 224.3 | 225.1 | 227.7 | 226.4 |
| 230.6 | 231.1 | 230.7 | 231.1 |
| 237.3 | 237.6 | 237.4 | 241.5 |
| 249.6 | 249.7 | 249.9 | 250.5 |
| 251.5 | 251.6 | 251.5 | 251.8 |
| 258.9 | 259.1 | 261.4 | 258.9 |
| 270.8 | 272.0 | 270.8 | 270.9 |
| 281.8 | 281.8 | 281.9 | 282.0 |
| 288.9 | 288.9 | 288.9 | 289.8 |
| 290.1 | 290.4 | 290.9 | 290.2 |
| 292.5 | 292.5 | 292.8 | 292.9 |
| 304.8 | 306.0 | 306.7 | 305.4 |
| 306.7 | 306.8 | 308.1 | 307.4 |
| 321.8 | 321.9 | 322.0 | 321.8 |
| 329.5 | 330.0 | 329.8 | 329.6 |
| 331.6 | 332.4 | 332.2 | 332.1 |
| 343.9 | 344.5 | 344.3 | 343.9 |
| 350.2 | 350.6 | 350.3 | 351.0 |
| 361.7 | 362.1 | 361.8 | 363.2 |
| 370.9 | 374.2 | 371.8 | 370.9 |
| 374.8 | 376.9 | 375.2 | 376.3 |
| 377.3 | 377.4 | 377.3 | 378.1 |
| 381.1 | 383.4 | 381.2 | 381.1 |
| 405.9 | 406.4 | 405.9 | 406.0 |
| 412.0 | 413.3 | 412.8 | 413.1 |
| 415.6 | 416.9 | 419.4 | 416.0 |
| 424.1 | 424.1 | 424.5 | 424.1 |
| 429.5 | 429.7 | 432.4 | 431.5 |
| 435.1 | 435.7 | 435.8 | 435.4 |
| 441.8 | 441.8 | 447.3 | 443.0 |
| 447.6 | 447.9 | 448.8 | 448.5 |
| 454.0 | 457.8 | 454.0 | 454.0 |
| 465.8 | 469.4 | 467.4 | 466.8 |
| 477.8 | 480.7 | 478.8 | 478.1 |
| 482.9 | 482.9 | 482.9 | 483.2 |
| 496.5 | 499.2 | 498.9 | 497.3 |
| 499.3 | 499.4 | 499.3 | 499.7 |
| 510.4 | 511.3 | 510.9 | 510.9 |
| 518.5 | 518.7 | 523.4 | 519.6 |
| 523.5 | 523.5 | 524.4 | 523.5 |
| 536.4 | 536.4 | 536.6 | 536.4 |
| 540.4 | 540.9 | 544.3 | 542.2 |
| 548.4 | 548.4 | 553.1 | 548.4 |
| 575.0 | 575.0 | 576.1 | 575.5 |
| 578.6 | 580.3 | 578.9 | 583.0 |
| 584.6 | 585.3 | 584.7 | 594.2 |
| 618.2 | 619.1 | 618.2 | 620.6 |
| 638.9 | 638.9 | 642.0 | 639.2 |
| 656.4 | 658.9 | 659.0 | 657.1 |
| 672.5 | 672.5 | 674.0 | 673.3 |
| 682.1 | 682.3 | 685.3 | 682.4 |
| 686.0 | 686.0 | 690.6 | 686.2 |
| 692.1 | 692.9 | 695.3 | 693.1 |
| 699.4 | 702.4 | 701.7 | 708.8 |
| 715.2 | 718.9 | 715.6 | 715.3 |
| 723.4 | 726.3 | 724.9 | 723.6 |
| 756.6 | 757.3 | 756.7 | 759.3 |
| 767.9 | 768.2 | 771.7 | 771.7 |
| 773.2 | 776.1 | 773.3 | 773.7 |
| 792.1 | 793.0 | 792.1 | 795.5 |
| 838.5 | 840.2 | 842.9 | 838.5 |
| 858.5 | 861.7 | 858.8 | 863.4 |
| 873.2 | 875.5 | 873.2 | 875.0 |
| 901.2 | 901.4 | 903.8 | 901.3 |
| 905.4 | 911.5 | 910.2 | 905.8 |
| 933.4 | 933.8 | 944.3 | 933.6 |
| 953.1 | 955.3 | 953.7 | 956.0 |
| 958.0 | 958.2 | 964.1 | 964.2 |
| 981.6 | 991.4 | 982.1 | 981.6 |
| 1002.7 | 1004.8 | 1004.2 | 1002.7 |
| 1027.3 | 1030.6 | 1027.7 | 1029.0 |
| 1033.1 | 1036.6 | 1033.1 | 1035.5 |
| 1055.0 | 1058.0 | 1057.4 | 1057.1 |
| 1068.0 | 1070.8 | 1071.8 | 1078.9 |
| 1102.3 | 1107.3 | 1104.9 | 1113.0 |

The Lyddane–Sachs–Teller relation checks the bookkeeping: the product of the squared frequencies with the field, over that without it, has to equal ε(0)/ε∞ along q. Along x the product is 2.427, and 9.088/3.744 = 2.427. Along y the product is 1.977, and 7.803/3.948 = 1.977. Along z the product is 2.569, and 9.454/3.680 = 2.569.

Over all directions the highest polar vibration reaches 1117 cm⁻¹, against 1102 without the field.

### Error bars

The mean of ε∞ is 3.79 ± 0.01. None of the tests changes it in these digits.

The mean static permittivity is 8.78 ± 0.02. Worked out again, it changes by 0.019 with every frequency raised by 0.06%, as the tests moved the first frozen mode, with its noise added in quadrature; by 0.005 with the Born charges raised by the program's estimate of their error. In quadrature those give 0.020.

The error bars are numerical, and rounded up. They leave out the functional's own error, which is usually the larger, and all effects of temperature.

```
Our DFT code, r²SCAN, ε∞ and the Born charges: 44 atoms (P1 at rest), 4×4×3 k-points, 500 eV, 8 s on one NVIDIA H100 GPU
```

### Limits

The static value is harmonic, at 0 K and fixed cell shape, and leaves out any conduction by ions or electrons. The gap in r²SCAN is 1.97 eV. Such functionals usually make gaps too narrow, which makes ε∞ too high.

## Raman spectrum: polymorph S12 of Sr4Cu8Si5Se3O24

### The Raman tensors

A vibration scatters light if it changes the polarisability. The modes are from r²SCAN+rVV10. Third-order perturbation theory in r²SCAN, in our DFT code, gives how a shift of each atom changes the cell's polarisability. It also gives an estimate of its own error.

It returned these slopes of the polarisability in Å², for a shift of each atom along each axis, and 0.332 Å² as its estimate of any one's error. They were then made to sum to zero over the atoms, and averaged over the symmetry.

| Atom | Shift | xx | yy | zz | yz | xz | xy |
| --- | --- | --- | --- | --- | --- | --- | --- |
| O1 | x | -6.8150 | -3.5315 | -4.6182 | 1.1025 | 0.6931 | -0.1658 |
| O1 | y | 0.2159 | 2.0077 | 0.8546 | -0.9320 | 1.0940 | -2.1121 |
| O1 | z | -0.4794 | -0.7559 | -2.4232 | 0.3521 | -2.1397 | 0.7493 |
| O2 | x | -0.2023 | -0.0483 | -0.9113 | -0.2996 | 0.5513 | -0.3699 |
| O2 | y | -1.8278 | -1.7306 | -1.1406 | 0.4883 | 0.5682 | -0.6469 |
| O2 | z | -1.2001 | -0.8415 | 0.2919 | 0.6697 | -1.4077 | 0.0069 |
| O3 | x | -2.7874 | -3.4195 | -0.9926 | 1.0623 | 0.0895 | 0.5570 |
| O3 | y | -3.0307 | -7.5062 | -6.6229 | 2.1558 | -2.7921 | 2.2016 |
| O3 | z | 4.4272 | 8.2545 | 5.5572 | -2.2062 | 2.3511 | -2.3788 |
| O4 | x | 3.6219 | 1.7229 | 2.6542 | -0.3103 | -0.4755 | 0.5043 |
| O4 | y | 0.6024 | -0.1958 | 0.8993 | -0.5843 | -0.6179 | 1.4233 |
| O4 | z | 0.9366 | -1.0456 | 2.5032 | 0.2243 | 0.0989 | 0.4355 |
| O5 | x | 0.7780 | 0.3667 | 1.7636 | -1.0879 | 0.9071 | 0.1099 |
| O5 | y | 0.8889 | 0.2486 | 1.5624 | -1.6375 | -0.0830 | -0.0379 |
| O5 | z | 0.4114 | -1.3919 | 0.1946 | 0.8561 | 0.2061 | 0.4308 |
| O6 | x | -2.7159 | -1.7675 | -0.2529 | -0.4407 | -0.0931 | 0.2278 |
| O6 | y | -0.1245 | -0.5674 | -0.2033 | -0.2290 | -0.0491 | -0.2329 |
| O6 | z | -0.9606 | -1.1264 | -1.2554 | 0.0495 | -0.0758 | -0.2689 |
| O7 | x | 29.5981 | 17.7062 | 6.5208 | -1.9897 | -2.1496 | 13.2520 |
| O7 | y | 13.3586 | 7.2145 | 3.1440 | -0.6546 | -1.3020 | 8.6012 |
| O7 | z | 2.3057 | -0.1531 | 1.3673 | 1.3785 | 1.0905 | 1.6725 |
| O8 | x | 3.6069 | 5.3868 | 1.9898 | -1.6525 | -1.8925 | -2.4584 |
| O8 | y | -8.2409 | -32.1386 | -11.2709 | 0.3070 | -2.4426 | 1.5554 |
| O8 | z | -1.7174 | -0.7484 | 3.5288 | -6.3391 | 0.4403 | -2.3489 |
| O9 | x | 2.8645 | -0.0140 | 1.9504 | -1.2049 | 0.6167 | 0.0140 |
| O9 | y | -0.2852 | -1.3809 | -1.2638 | -0.1570 | -0.5199 | 0.3174 |
| O9 | z | 1.7190 | 0.9283 | 4.7752 | -2.2839 | 0.5066 | -1.1961 |
| O10 | x | 3.1285 | 0.8812 | 1.5148 | -0.1412 | -0.4627 | 0.8329 |
| O10 | y | 3.7682 | 0.8134 | 4.1185 | -0.8254 | -0.9294 | -0.5865 |
| O10 | z | 0.2312 | -3.3655 | -4.3647 | 0.7214 | 1.1203 | 0.0083 |
| O11 | x | 2.5285 | 3.8610 | 2.4065 | -1.3578 | 1.1923 | 0.0645 |
| O11 | y | -4.7847 | -12.3179 | -7.8422 | 5.9757 | -0.7793 | 2.8770 |
| O11 | z | 11.2366 | 13.7801 | 11.5687 | -2.9430 | 0.0363 | 0.1729 |
| O12 | x | 0.0893 | -0.7169 | -1.4652 | 0.1682 | -2.1797 | 0.0091 |
| O12 | y | -0.1307 | -1.2797 | -1.1876 | -0.3743 | -0.5762 | 0.4262 |
| O12 | z | -0.8547 | -4.8058 | -8.3893 | 1.7350 | 0.2522 | 0.6910 |
| O13 | x | 6.6837 | 3.3743 | 3.7867 | 0.3489 | 2.9551 | 0.8866 |
| O13 | y | 3.1722 | 11.8852 | 7.2570 | 5.0670 | 1.3221 | -0.2562 |
| O13 | z | 4.2836 | 8.8274 | 18.8273 | 4.2913 | 3.4428 | 0.2167 |
| O14 | x | -6.9823 | -6.6952 | -6.4164 | 0.0007 | 2.5704 | -2.5063 |
| O14 | y | -1.4090 | -2.9242 | -0.6886 | 1.2267 | 1.1328 | -3.6279 |
| O14 | z | 4.6106 | 7.2462 | 18.9171 | -0.0532 | -2.6565 | 1.9173 |
| O15 | x | 2.4116 | 1.2231 | 1.1728 | 0.6143 | 0.3303 | -0.1049 |
| O15 | y | -0.3200 | -2.3280 | -1.8594 | 1.2784 | 0.3625 | -0.2400 |
| O15 | z | 0.3228 | 4.3711 | 0.5419 | -0.2354 | 0.4133 | -0.9565 |
| O16 | x | 2.9243 | 3.0487 | 1.4104 | 0.3875 | -0.3567 | 1.8581 |
| O16 | y | 3.9544 | 8.5970 | 2.8701 | 0.4980 | 1.5059 | 0.7928 |
| O16 | z | -1.7072 | -2.6905 | -0.9722 | -0.7892 | -0.1240 | -1.1294 |
| O17 | x | -3.7999 | -6.5795 | -4.8322 | 0.9188 | -0.3876 | 2.3530 |
| O17 | y | 3.3343 | 22.8232 | 10.3126 | 1.1701 | 0.9182 | -4.1129 |
| O17 | z | -0.3104 | 2.3086 | 0.5030 | 3.8833 | -0.5864 | -0.0790 |
| O18 | x | -3.3836 | -4.4848 | -1.6288 | 1.0993 | -0.4017 | -0.4035 |
| O18 | y | -2.5684 | 1.4618 | 0.3499 | -2.0417 | 1.3089 | -1.0230 |
| O18 | z | -1.1627 | -1.3931 | 0.2557 | 0.7562 | -1.4525 | 0.7130 |
| O19 | x | 1.0499 | 0.3085 | -1.3559 | 0.9981 | -1.6005 | 1.2620 |
| O19 | y | 0.9365 | 1.8981 | 0.8450 | 1.9055 | -0.3652 | 1.0011 |
| O19 | z | -3.9827 | -3.0262 | -5.9423 | 2.2519 | -1.1356 | 0.2220 |
| O20 | x | -2.2017 | -2.0569 | -0.7171 | -0.7294 | 0.4955 | 0.7493 |
| O20 | y | -0.2832 | -1.2299 | -0.3424 | 0.2661 | -0.6292 | -0.3114 |
| O20 | z | -0.9954 | -1.6756 | -2.0978 | -0.2162 | -0.4240 | -0.3142 |
| O21 | x | -12.6200 | -9.4108 | -5.3407 | -0.5855 | 6.5031 | 1.4881 |
| O21 | y | 4.2723 | -0.1484 | 0.7056 | 1.7794 | -2.1840 | -2.3545 |
| O21 | z | 10.1224 | 7.1535 | 6.1970 | 1.5774 | -5.4878 | -1.2460 |
| O22 | x | -2.1257 | -2.1134 | -1.3567 | -0.6463 | -0.0580 | 1.7777 |
| O22 | y | 4.1110 | 19.9689 | 3.5363 | 0.3975 | -1.8166 | -2.2780 |
| O22 | z | -0.9958 | -1.2073 | 0.7167 | 1.5917 | -0.8235 | -1.6071 |
| O23 | x | 0.7720 | 1.3552 | 1.6181 | -0.3907 | -0.2220 | 0.0621 |
| O23 | y | -1.0280 | -0.3372 | 0.2013 | 2.6696 | -0.4562 | 0.5446 |
| O23 | z | 0.8798 | 2.1211 | 4.2397 | -0.6674 | 0.1381 | 0.0319 |
| O24 | x | -11.5796 | -6.1245 | -3.5927 | -1.7830 | -0.9114 | -0.9118 |
| O24 | y | -3.2032 | -3.5101 | -2.0020 | -2.8160 | -0.6850 | -1.2751 |
| O24 | z | -9.4256 | -6.1412 | -4.9320 | -3.4824 | -2.2336 | -0.4814 |
| Si1 | x | -0.6618 | -0.6431 | -2.6706 | 0.0977 | 0.3433 | -0.4657 |
| Si1 | y | -0.2511 | -1.8607 | -1.7104 | -1.9062 | -0.3655 | 0.0075 |
| Si1 | z | 1.5687 | 0.3807 | 0.1105 | 0.3377 | -0.5892 | 0.1130 |
| Si2 | x | 0.5775 | 6.7082 | 0.1405 | -1.5274 | 1.7292 | -1.6746 |
| Si2 | y | 0.4195 | 5.3135 | -1.0115 | 3.1407 | 0.7739 | -2.2124 |
| Si2 | z | -3.0908 | 0.1551 | -0.1449 | -0.4380 | -0.1679 | -0.0883 |
| Si3 | x | 0.6285 | 0.4472 | 0.6218 | 0.2611 | -0.2320 | -0.5281 |
| Si3 | y | -1.6436 | -0.2610 | -1.8350 | 2.4199 | -0.0938 | 0.2644 |
| Si3 | z | 0.2047 | 2.1107 | 2.8412 | -0.5765 | 0.6161 | 0.3822 |
| Si4 | x | -1.1306 | 0.6194 | -0.0517 | -0.4826 | -0.4268 | -1.1106 |
| Si4 | y | -1.4935 | 1.9434 | -0.8373 | 1.5224 | 1.0720 | -0.4551 |
| Si4 | z | -0.1610 | 2.7277 | 1.0892 | 0.3485 | -0.4400 | 0.4428 |
| Si5 | x | -0.8253 | -0.5938 | -1.7523 | -1.1798 | -0.4529 | -1.2398 |
| Si5 | y | 1.1616 | -2.9431 | 1.0176 | -2.3548 | -1.5267 | 1.0491 |
| Si5 | z | 4.2317 | 0.9947 | 1.5641 | -0.1093 | 0.8620 | -0.4479 |
| Cu1 | x | 1.0133 | -1.3257 | 1.5116 | 1.2518 | -0.0734 | -0.0558 |
| Cu1 | y | 0.5536 | 0.4015 | 2.8805 | -1.9318 | 2.0554 | -1.0756 |
| Cu1 | z | 0.4834 | -0.8028 | 1.3197 | 0.7604 | 0.9631 | 0.6175 |
| Cu2 | x | -2.2431 | 2.2518 | -0.2049 | 0.7242 | 0.8919 | -0.6713 |
| Cu2 | y | 0.3269 | 1.6810 | 4.6247 | 0.6877 | 0.1935 | 1.1957 |
| Cu2 | z | 1.8315 | 1.4493 | -1.0997 | 2.6289 | 0.4288 | -0.1290 |
| Cu3 | x | 4.0056 | -2.1306 | -0.3838 | 1.4290 | 0.2416 | -1.3787 |
| Cu3 | y | -2.2275 | 3.6007 | 0.5792 | -2.8141 | 1.4186 | -1.4725 |
| Cu3 | z | -1.5422 | -6.4115 | 0.2256 | 0.5950 | 0.0876 | 3.0260 |
| Cu4 | x | 2.0130 | -0.6256 | 0.0133 | 1.3175 | 2.8858 | -0.5877 |
| Cu4 | y | 3.0837 | 0.7072 | 3.4114 | -3.7761 | 2.2233 | -2.0045 |
| Cu4 | z | 1.2321 | -0.8161 | 2.4830 | 0.7471 | -0.2247 | 0.7516 |
| Cu5 | x | -7.8786 | 0.1362 | 1.4584 | -1.1554 | 0.8367 | -3.3444 |
| Cu5 | y | -2.0874 | -3.1103 | -3.2302 | 2.8616 | -0.6881 | -0.4774 |
| Cu5 | z | -2.6245 | 0.5842 | -5.0930 | -0.4825 | 2.1233 | -2.1686 |
| Cu6 | x | 5.0605 | 2.5556 | 1.0619 | 0.8220 | 1.9695 | -1.6508 |
| Cu6 | y | -3.3363 | -4.2959 | -2.2354 | 1.7343 | -0.4549 | 3.8762 |
| Cu6 | z | -0.3784 | 0.0180 | -4.7839 | 0.7113 | -1.4099 | 0.0901 |
| Cu7 | x | -1.5216 | 2.0325 | -0.2843 | -0.0278 | 1.2356 | 1.8411 |
| Cu7 | y | 1.1197 | -0.4088 | 2.0399 | -1.2037 | 1.3074 | 0.6600 |
| Cu7 | z | 2.2974 | -2.8527 | -1.4857 | 0.2820 | -1.7452 | 1.6976 |
| Cu8 | x | -4.9536 | 1.5173 | 0.7041 | -0.9518 | -2.8397 | 0.3715 |
| Cu8 | y | -4.3911 | -1.1828 | -4.6015 | 0.4319 | 0.2463 | 1.7438 |
| Cu8 | z | -6.1775 | 0.1933 | 7.0670 | -3.2306 | 0.0711 | -0.2463 |
| Se1 | x | -32.1722 | -31.2557 | -9.5045 | 3.8793 | 0.9300 | -4.4726 |
| Se1 | y | 3.5164 | 40.3486 | 14.0152 | -4.4715 | 3.5814 | -16.1364 |
| Se1 | z | -6.0965 | -8.2562 | -15.7612 | 6.1509 | -1.7467 | 0.0087 |
| Se2 | x | 4.2576 | 9.0997 | 2.5692 | -3.0070 | -7.9313 | -2.7348 |
| Se2 | y | -4.9116 | -29.0270 | -14.9466 | -10.0382 | -3.4788 | 6.4668 |
| Se2 | z | -9.8696 | -19.3397 | -35.5381 | -8.6652 | 0.2873 | -1.8555 |
| Se3 | x | 30.9526 | 20.2290 | 11.0114 | 3.3704 | -5.6290 | -2.2747 |
| Se3 | y | -3.3670 | -20.6847 | -3.3843 | 2.3869 | 1.6139 | 7.3058 |
| Se3 | z | -1.3415 | 3.7821 | -3.3123 | -0.5122 | 9.2730 | 2.7029 |
| Sr1 | x | -0.1394 | 0.0678 | 0.5956 | -0.1639 | -0.1443 | 0.4024 |
| Sr1 | y | 1.3380 | -0.8277 | 1.6829 | -0.6295 | -0.2242 | 0.0208 |
| Sr1 | z | 1.4215 | 2.2413 | 3.2293 | 0.8093 | -0.1189 | 0.0192 |
| Sr2 | x | -0.0807 | 1.0920 | 1.3806 | 0.1469 | 0.5724 | -0.3499 |
| Sr2 | y | -0.4079 | 3.2692 | 0.7297 | 0.1913 | 0.7726 | 0.0200 |
| Sr2 | z | 0.4580 | 0.5468 | -3.1763 | -0.1656 | 0.1200 | -0.1876 |
| Sr3 | x | -0.5849 | -1.1206 | 0.8359 | 0.9417 | 1.4186 | 0.0162 |
| Sr3 | y | 0.5537 | -1.6703 | -0.6008 | -0.1854 | -0.2871 | -0.2564 |
| Sr3 | z | 1.5042 | 1.2861 | -1.9408 | -0.0664 | 0.3221 | -0.2319 |
| Sr4 | x | -1.1608 | -1.3336 | -0.3597 | 0.1727 | -1.0386 | 0.8204 |
| Sr4 | y | 0.6656 | -0.3162 | 1.1788 | -0.9983 | -0.1242 | 0.8350 |
| Sr4 | z | -1.6463 | -2.6135 | 2.7980 | -0.2472 | -0.2614 | 0.2414 |

Summing over the atoms with a mode's eigenvector, over the roots of the masses, gives its Raman tensor, in Å²/√amu. A degenerate mode has one for each partner.

| cm⁻¹ | Symmetry | xx | yy | zz | yz | xz | xy |
| --- | --- | --- | --- | --- | --- | --- | --- |
| 48.7 | A | -0.073 | 0.203 | 0.351 | 0.078 | 0.120 | -0.153 |
| 54.8 | A | 0.133 | -0.352 | 0.156 | -0.079 | -0.034 | 0.051 |
| 57.4 | A | -0.556 | -0.382 | 0.072 | 0.052 | -0.015 | 0.148 |
| 63.2 | A | -0.396 | -0.173 | 0.027 | -0.056 | -0.003 | -0.044 |
| 66.7 | A | -0.177 | 0.234 | -0.087 | 0.092 | 0.129 | 0.022 |
| 68.3 | A | 0.122 | -0.033 | -0.335 | 0.055 | -0.125 | 0.030 |
| 69.4 | A | 0.144 | -0.425 | -0.319 | 0.234 | -0.176 | 0.282 |
| 73.9 | A | -0.379 | 0.127 | 0.152 | -0.073 | 0.032 | -0.030 |
| 75.4 | A | -0.499 | 0.047 | 0.337 | -0.387 | 0.006 | 0.110 |
| 75.6 | A | 0.232 | 0.433 | -0.367 | -0.032 | 0.057 | -0.253 |
| 78.1 | A | 0.127 | 0.134 | -0.265 | 0.169 | -0.071 | -0.126 |
| 81.8 | A | 0.203 | 0.225 | 0.123 | -0.315 | -0.005 | -0.159 |
| 84.3 | A | 0.202 | 0.110 | 0.374 | 0.121 | -0.024 | -0.020 |
| 89.3 | A | -0.088 | -0.330 | -0.002 | 0.395 | -0.118 | 0.388 |
| 90.2 | A | -0.064 | 0.248 | -0.346 | 0.279 | 0.134 | -0.116 |
| 94.5 | A | 0.039 | -0.005 | 0.018 | -0.134 | 0.240 | -0.193 |
| 97.0 | A | 0.321 | -0.118 | -0.241 | -0.109 | -0.144 | -0.004 |
| 97.6 | A | 0.607 | 0.122 | -0.068 | -0.070 | -0.002 | -0.184 |
| 99.5 | A | 0.062 | 0.831 | 0.088 | -0.315 | 0.105 | -0.130 |
| 101.6 | A | 0.097 | -0.333 | -0.067 | 0.332 | -0.123 | -0.048 |
| 105.0 | A | -0.053 | -0.055 | 0.200 | -0.074 | -0.234 | 0.076 |
| 108.4 | A | -0.021 | -0.010 | 0.299 | -0.026 | -0.164 | 0.026 |
| 111.7 | A | 0.300 | 0.187 | 0.239 | 0.080 | -0.273 | 0.293 |
| 113.3 | A | 0.325 | 0.980 | 0.350 | -0.115 | -0.026 | -0.240 |
| 116.0 | A | -0.382 | 0.186 | 0.351 | -0.139 | 0.033 | -0.144 |
| 119.6 | A | 0.123 | -0.186 | 0.013 | -0.032 | -0.121 | -0.061 |
| 121.3 | A | -0.096 | -0.051 | -0.454 | 0.067 | -0.275 | 0.038 |
| 124.3 | A | -0.488 | -0.008 | 0.119 | -0.123 | -0.015 | -0.010 |
| 127.4 | A | -0.171 | -0.261 | 0.192 | -0.059 | -0.081 | 0.150 |
| 130.0 | A | 0.340 | 0.259 | 0.442 | 0.209 | 0.158 | 0.042 |
| 132.4 | A | -0.272 | 0.225 | 0.253 | -0.212 | 0.144 | -0.193 |
| 134.6 | A | -0.705 | 0.047 | 0.107 | -0.161 | -0.105 | 0.028 |
| 139.0 | A | 0.770 | 0.126 | 0.082 | 0.069 | 0.064 | -0.032 |
| 141.4 | A | 0.119 | -0.031 | 0.367 | -0.100 | 0.189 | 0.048 |
| 143.0 | A | 0.433 | -0.455 | -0.023 | 0.136 | 0.022 | 0.537 |
| 145.5 | A | 0.555 | 0.332 | -0.122 | 0.071 | 0.333 | -0.003 |
| 149.6 | A | 0.419 | -0.283 | -0.237 | -0.121 | 0.262 | -0.015 |
| 155.3 | A | 0.189 | -0.209 | -0.298 | -0.230 | -0.203 | 0.486 |
| 158.3 | A | 0.346 | 0.229 | 0.129 | 0.119 | -0.007 | -0.206 |
| 160.8 | A | 0.166 | -0.153 | -0.087 | 0.248 | -0.104 | -0.100 |
| 162.2 | A | -0.137 | -0.121 | 0.153 | 0.014 | 0.131 | -0.159 |
| 164.8 | A | 0.597 | 0.763 | 0.552 | -0.177 | 0.196 | -0.027 |
| 171.4 | A | 0.308 | 0.421 | -0.140 | 0.526 | -0.103 | 0.277 |
| 172.4 | A | 0.663 | 0.026 | 0.137 | -0.013 | -0.032 | -0.141 |
| 176.4 | A | -0.084 | -0.750 | -0.065 | -0.032 | -0.021 | 0.046 |
| 181.2 | A | 0.313 | 0.319 | 0.126 | -0.057 | 0.068 | -0.099 |
| 183.3 | A | -0.411 | -0.687 | 0.055 | -0.225 | -0.292 | 0.129 |
| 185.9 | A | -0.148 | -0.232 | -0.411 | 0.029 | -0.223 | -0.240 |
| 192.9 | A | 0.331 | 0.511 | 0.286 | -0.105 | 0.018 | -0.078 |
| 198.3 | A | 0.050 | -0.453 | -0.148 | -0.038 | -0.170 | 0.034 |
| 202.9 | A | -0.747 | -0.488 | -0.524 | -0.109 | 0.019 | -0.276 |
| 208.5 | A | 0.496 | 0.139 | -0.187 | 0.281 | -0.144 | 0.123 |
| 213.7 | A | -0.211 | -0.189 | 0.109 | 0.257 | -0.080 | 0.090 |
| 220.4 | A | 0.247 | 0.623 | 0.021 | -0.548 | -0.067 | -0.063 |
| 224.3 | A | 0.340 | -0.668 | -0.116 | 0.153 | -0.111 | 0.374 |
| 230.6 | A | -0.333 | 0.625 | 1.054 | -0.074 | 0.085 | -0.143 |
| 237.3 | A | -0.378 | 0.574 | 0.574 | -0.286 | 0.150 | -0.147 |
| 249.6 | A | 0.352 | -0.993 | -0.825 | -0.009 | -0.167 | 0.747 |
| 251.5 | A | -0.352 | -0.650 | -0.567 | -0.678 | 0.217 | 0.026 |
| 258.9 | A | -0.536 | 0.147 | -0.367 | -0.016 | -0.174 | 0.220 |
| 270.8 | A | -0.109 | -0.260 | 0.100 | 0.146 | -0.136 | -0.047 |
| 281.8 | A | 0.174 | -0.323 | 0.526 | -0.076 | 0.024 | 0.112 |
| 288.9 | A | 0.256 | 0.984 | 0.305 | 0.497 | -0.135 | -0.127 |
| 290.1 | A | -0.455 | -0.473 | -0.381 | -0.174 | 0.200 | -0.118 |
| 292.5 | A | -0.177 | 0.475 | 0.279 | 0.343 | 0.087 | -0.131 |
| 304.8 | A | -0.339 | -0.255 | -0.264 | -0.027 | 0.130 | -0.075 |
| 306.7 | A | -0.934 | -0.499 | -0.640 | -0.008 | -0.205 | -0.180 |
| 321.8 | A | -0.118 | 1.163 | 0.741 | -0.467 | 0.120 | 0.092 |
| 329.5 | A | 0.280 | 0.101 | -0.138 | -0.231 | 0.335 | -0.053 |
| 331.6 | A | -0.394 | -0.555 | -0.804 | 0.130 | -0.097 | 0.110 |
| 343.9 | A | 0.903 | 0.708 | 0.459 | -0.368 | 0.194 | -0.071 |
| 350.2 | A | -0.452 | -0.237 | 0.760 | -0.102 | 0.622 | 0.147 |
| 361.7 | A | -1.233 | -0.835 | -0.946 | 0.104 | -0.121 | -0.144 |
| 370.9 | A | -1.667 | -1.306 | -0.289 | -0.377 | 0.221 | 0.511 |
| 374.8 | A | 0.557 | 0.944 | 0.482 | 0.546 | -0.104 | 0.332 |
| 377.3 | A | -0.415 | -1.329 | -0.704 | 0.339 | -0.459 | -0.550 |
| 381.1 | A | 0.040 | 1.336 | 0.206 | -0.004 | 0.565 | -0.014 |
| 405.9 | A | 0.338 | 0.209 | 0.253 | -0.167 | -0.209 | -0.130 |
| 412.0 | A | 1.174 | 1.042 | 1.397 | -0.719 | 0.346 | 0.121 |
| 415.6 | A | 0.093 | 0.421 | 0.177 | -0.323 | -0.219 | 0.179 |
| 424.1 | A | -0.425 | -0.344 | -0.365 | 0.309 | -0.103 | 0.566 |
| 429.5 | A | -0.280 | 1.129 | 0.238 | 0.384 | 0.052 | -0.182 |
| 435.1 | A | -0.790 | 1.037 | -0.529 | 0.401 | 0.172 | 0.037 |
| 441.8 | A | -0.268 | -0.240 | -0.677 | 0.271 | 0.253 | 0.316 |
| 447.6 | A | -0.130 | -1.669 | -1.614 | 1.638 | -0.484 | 0.772 |
| 454.0 | A | 0.352 | 0.086 | 0.026 | 0.020 | 0.057 | 0.054 |
| 465.8 | A | -0.603 | 0.043 | 0.363 | 0.459 | 0.110 | 0.154 |
| 477.8 | A | 0.076 | -0.272 | 0.229 | -0.180 | 0.037 | 0.103 |
| 482.9 | A | -0.515 | 0.678 | 0.288 | -0.509 | 0.165 | 0.019 |
| 496.5 | A | 1.057 | 2.313 | -1.395 | -1.269 | 0.165 | -0.599 |
| 499.3 | A | 1.048 | 2.702 | 1.836 | -1.158 | 0.332 | -1.011 |
| 510.4 | A | -0.926 | -4.332 | -3.792 | 0.010 | 0.157 | 1.077 |
| 518.5 | A | -0.890 | -1.048 | -0.806 | -0.537 | 0.358 | 0.812 |
| 523.5 | A | 0.511 | -0.444 | -1.544 | -0.769 | -0.337 | -0.010 |
| 536.4 | A | -0.661 | -0.451 | -1.183 | 0.228 | -0.405 | 0.187 |
| 540.4 | A | -0.693 | -1.444 | -0.455 | 0.412 | -0.588 | 0.189 |
| 548.4 | A | -0.826 | -0.181 | -1.054 | 0.567 | -0.054 | 0.174 |
| 575.0 | A | 0.441 | 0.476 | -0.109 | -0.081 | -0.128 | -0.175 |
| 578.6 | A | -0.152 | -0.484 | -0.136 | 0.104 | 0.017 | -0.083 |
| 584.6 | A | -0.272 | -0.710 | -0.082 | 0.311 | 0.060 | -0.237 |
| 618.2 | A | 0.550 | 3.842 | 1.056 | 0.207 | -0.016 | 0.000 |
| 638.9 | A | 1.244 | 4.597 | 0.571 | 1.074 | -0.164 | -0.592 |
| 656.4 | A | -1.857 | 3.610 | -0.708 | 0.026 | 1.195 | -0.516 |
| 672.5 | A | 0.741 | 1.241 | 0.169 | -0.306 | -0.358 | -0.283 |
| 682.1 | A | 0.866 | 1.926 | -1.188 | 0.237 | -0.544 | -0.526 |
| 686.0 | A | -1.073 | 1.229 | 0.161 | -0.030 | 0.569 | -0.504 |
| 692.1 | A | -0.738 | 2.543 | 1.565 | -0.660 | 1.203 | -1.152 |
| 699.4 | A | -3.835 | -7.813 | -4.461 | 0.310 | 1.344 | 1.767 |
| 715.2 | A | 1.204 | 1.466 | 0.554 | 0.876 | 1.991 | 0.065 |
| 723.4 | A | -0.123 | 0.320 | -1.214 | 0.605 | -0.180 | 0.121 |
| 756.6 | A | -2.451 | 0.072 | 3.252 | 1.123 | 0.659 | -1.289 |
| 767.9 | A | 4.258 | 1.508 | 0.055 | -1.130 | -0.756 | 2.818 |
| 773.2 | A | 6.012 | 7.551 | 6.757 | 0.084 | -0.197 | 2.006 |
| 792.1 | A | 7.395 | 6.074 | 3.472 | 1.229 | 0.030 | 1.376 |
| 838.5 | A | 0.477 | 0.944 | 0.334 | -0.266 | 0.430 | -0.365 |
| 858.5 | A | -1.466 | -1.868 | -1.170 | -0.067 | -0.232 | -0.547 |
| 873.2 | A | 1.290 | 2.198 | 1.138 | -0.357 | 0.404 | -0.417 |
| 901.2 | A | -0.337 | 0.228 | -0.628 | 0.560 | 0.200 | -0.123 |
| 905.4 | A | -0.141 | -0.364 | -1.008 | -0.271 | 0.177 | -0.053 |
| 933.4 | A | 0.206 | 0.155 | 0.130 | -0.131 | -0.535 | 0.053 |
| 953.1 | A | -0.550 | -0.274 | 0.141 | 0.102 | -0.095 | -0.104 |
| 958.0 | A | -0.368 | 0.615 | 0.456 | 0.105 | -0.127 | 0.025 |
| 981.6 | A | -0.304 | -0.646 | -0.432 | -0.082 | -0.392 | 0.118 |
| 1002.7 | A | 0.518 | 0.753 | 0.502 | -0.463 | 0.181 | 0.019 |
| 1027.3 | A | -1.331 | -0.761 | -0.479 | 0.290 | 0.063 | 0.262 |
| 1033.1 | A | 0.518 | 1.205 | 0.839 | -0.322 | 0.235 | -0.407 |
| 1055.0 | A | -1.317 | 0.162 | -1.470 | 0.288 | 0.248 | -0.418 |
| 1068.0 | A | 0.401 | 0.353 | 0.568 | -0.259 | 0.022 | 0.223 |
| 1102.3 | A | -0.552 | 0.401 | -0.019 | -0.341 | -0.016 | -0.246 |

### The lines of a powder

A powder sees only a tensor's mean a and its anisotropy γ, summed in squares over any partners. The activity, here for each primitive cell, is 45a² + 7γ², and the depolarisation ratio is 3γ²/(45a² + 4γ²), which is 0.75 unless the mode keeps the whole symmetry. For the strongest line, at 773 cm⁻¹ (A), a² = 45.8737 and γ² = 13.9893 Å⁴/amu, so 45a² + 7γ² = 2162.24. A line's area is the activity times (ν₀ − ν)⁴ (n + 1)/ν, where ν₀ is the laser's 18,797 cm⁻¹ and n is the mode's occupation, here 0.025 at 300 K. These modes include polar ones. Light that is sent straight back makes a wave along its own path, whose field mixes those modes and moves some of their scattering to other frequencies. So the waves were found for 300 directions, and each one's scattering was shared among the modes that it is made of, with a weight of 1/(1 + (Δ/15 cm⁻¹)⁴) for its distance Δ from each. That usually lowers a polar line's activity, and mixing can raise it. The depolarisation ratios are those of the plain tensors. For this line the activity that is seen becomes 1837.48. As the share of the light that is sent straight back, this line's is 252 × 10⁻⁹ per cm and steradian.

| cm⁻¹ | Symmetry | a² | γ² | Activity (Å⁴/amu) | Activity seen | Depolarisation | Area (strongest = 100) | Kinetic energy and motion |
| --- | --- | --- | --- | --- | --- | --- | --- | --- |
| 48.7 | A | 0.0257 | 0.270 | 3.04 | 3.01 | 0.36 | 14.2 | Cu 37%, O 22%, Sr 20% |
| 54.8 | A | 0.0004 | 0.277 | 1.96 | 2.05 | 0.74 | 7.8 | Cu 55%, O 19% |
| 57.4 | A | 0.0832 | 0.391 | 6.48 | 6.40 | 0.22 | 22.3 | Sr 50%, Cu 27% |
| 63.2 | A | 0.0327 | 0.149 | 2.52 | 2.53 | 0.22 | 7.3 | Cu 63%, O 16% |
| 66.7 | A | 0.0001 | 0.217 | 1.52 | 1.96 | 0.75 | 5.1 | Cu 43%, Sr 25%, O 17% |
| 68.3 | A | 0.0067 | 0.220 | 1.84 | 1.87 | 0.56 | 4.7 | Cu 28%, Sr 25%, O 24% |
| 69.4 | A | 0.0401 | 0.770 | 7.19 | 6.60 | 0.47 | 16.1 | Cu 42%, Sr 24%, O 18% |
| 73.9 | A | 0.0011 | 0.291 | 2.09 | 2.39 | 0.72 | 5.2 | Cu 49%, O 25% |
| 75.4 | A | 0.0015 | 1.03 | 7.25 | 7.02 | 0.74 | 14.7 | Cu 74% |
| 75.6 | A | 0.0099 | 0.726 | 5.53 | 6.10 | 0.65 | 12.7 | Cu 55%, O 16% |
| 78.1 | A | 0 | 0.305 | 2.14 | 2.63 | 0.75 | 5.1 | Cu 49%, O 24%, Sr 16% |
| 81.8 | A | 0.0338 | 0.382 | 4.19 | 3.26 | 0.38 | 5.9 | Cu 58%, O 17% |
| 84.3 | A | 0.0521 | 0.101 | 3.05 | 2.95 | 0.11 | 5.0 | Cu 54%, O 19% |
| 89.3 | A | 0.0197 | 1.05 | 8.23 | 6.49 | 0.62 | 9.9 | Cu 62% |
| 90.2 | A | 0.0029 | 0.593 | 4.29 | 5.07 | 0.71 | 7.6 | Cu 68%, Sr 17% |
| 94.5 | A | 0.0003 | 0.340 | 2.40 | 3.46 | 0.74 | 4.8 | Cu 44%, Sr 23%, O 18% |
| 97.0 | A | 0.0002 | 0.360 | 2.53 | 2.88 | 0.75 | 3.8 | Cu 56%, Sr 19% |
| 97.6 | A | 0.0486 | 0.480 | 5.54 | 4.69 | 0.35 | 6.1 | Cu 60%, Sr 18% |
| 99.5 | A | 0.107 | 0.952 | 11.5 | 11.5 | 0.33 | 14.4 | Cu 47%, O 25% |
| 101.6 | A | 0.0102 | 0.524 | 4.13 | 4.16 | 0.61 | 5.0 | Cu 50%, Sr 22%, O 16% |
| 105.0 | A | 0.0009 | 0.264 | 1.89 | 2.23 | 0.72 | 2.5 | Cu 49%, Sr 22% |
| 108.4 | A | 0.0080 | 0.183 | 1.64 | 1.56 | 0.50 | 1.7 | Cu 53%, Sr 21%, O 15% |
| 111.7 | A | 0.0587 | 0.510 | 6.21 | 8.39 | 0.33 | 8.6 | Cu 39%, Sr 32%, O 19% |
| 113.3 | A | 0.304 | 0.628 | 18.1 | 14.7 | 0.12 | 14.7 | Sr 31%, Cu 29%, O 26% |
| 116.0 | A | 0.0027 | 0.567 | 4.09 | 5.10 | 0.71 | 4.9 | Sr 47%, Cu 36% |
| 119.6 | A | 0.0003 | 0.131 | 0.933 | 1.34 | 0.73 | 1.2 | Sr 44%, Cu 27% |
| 121.3 | A | 0.0402 | 0.390 | 4.54 | 4.90 | 0.35 | 4.3 | Cu 48%, O 27% |
| 124.3 | A | 0.0158 | 0.354 | 3.19 | 3.04 | 0.50 | 2.6 | Sr 40%, Cu 25%, O 18% |
| 127.4 | A | 0.0065 | 0.270 | 2.18 | 2.10 | 0.59 | 1.7 | Cu 41%, Sr 33% |
| 130.0 | A | 0.120 | 0.237 | 7.06 | 7.18 | 0.11 | 5.6 | Cu 33%, Sr 26%, O 26% |
| 132.4 | A | 0.0047 | 0.571 | 4.21 | 4.15 | 0.69 | 3.1 | Cu 54%, Sr 22%, O 16% |
| 134.6 | A | 0.0338 | 0.727 | 6.61 | 7.62 | 0.49 | 5.6 | O 32%, Cu 30%, Sr 22% |
| 139.0 | A | 0.107 | 0.475 | 8.12 | 7.34 | 0.21 | 5.1 | Cu 40%, O 28%, Sr 20% |
| 141.4 | A | 0.0231 | 0.265 | 2.90 | 3.97 | 0.38 | 2.7 | O 37%, Sr 23%, Cu 23% |
| 143.0 | A | 0.0002 | 1.51 | 10.6 | 9.36 | 0.75 | 6.2 | Sr 35%, Cu 24%, O 20% |
| 145.5 | A | 0.0651 | 0.705 | 7.86 | 6.86 | 0.37 | 4.4 | O 33%, Sr 24%, Cu 24% |
| 149.6 | A | 0.0011 | 0.713 | 5.04 | 5.39 | 0.74 | 3.3 | Cu 40%, O 31%, Sr 15% |
| 155.3 | A | 0.0112 | 1.19 | 8.84 | 8.98 | 0.68 | 5.2 | O 32%, Cu 28%, Sr 27% |
| 158.3 | A | 0.0550 | 0.206 | 3.92 | 5.45 | 0.19 | 3.0 | O 39%, Cu 33% |
| 160.8 | A | 0.0006 | 0.332 | 2.35 | 3.17 | 0.73 | 1.7 | O 47%, Sr 25% |
| 162.2 | A | 0.0012 | 0.208 | 1.51 | 2.95 | 0.70 | 1.6 | O 50%, Cu 24% |
| 164.8 | A | 0.406 | 0.249 | 20.0 | 17.6 | 0.04 | 9.2 | O 54%, Cu 22% |
| 171.4 | A | 0.0386 | 1.36 | 11.2 | 8.75 | 0.57 | 4.3 | O 45%, Cu 24% |
| 172.4 | A | 0.0758 | 0.411 | 6.29 | 6.67 | 0.24 | 3.2 | O 36%, Sr 32%, Cu 15% |
| 176.4 | A | 0.0897 | 0.468 | 7.31 | 5.65 | 0.24 | 2.6 | O 44%, Cu 24%, Sr 15% |
| 181.2 | A | 0.0641 | 0.0894 | 3.51 | 3.77 | 0.08 | 1.7 | O 60%, Cu 18% |
| 183.3 | A | 0.121 | 0.879 | 11.6 | 9.91 | 0.29 | 4.3 | O 57%, Cu 15% |
| 185.9 | A | 0.0697 | 0.379 | 5.79 | 7.84 | 0.24 | 3.3 | O 41%, Sr 27%, Se 15% |
| 192.9 | A | 0.142 | 0.0947 | 7.03 | 7.40 | 0.04 | 3.0 | O 44%, Sr 27% |
| 198.3 | A | 0.0337 | 0.287 | 3.53 | 4.45 | 0.32 | 1.7 | O 55% |
| 202.9 | A | 0.344 | 0.325 | 17.7 | 11.6 | 0.06 | 4.3 | O 66% |
| 208.5 | A | 0.0222 | 0.694 | 5.86 | 7.09 | 0.55 | 2.5 | O 68% |
| 213.7 | A | 0.0094 | 0.338 | 2.79 | 3.11 | 0.57 | 1.1 | O 68%, Si 16% |
| 220.4 | A | 0.0882 | 1.20 | 12.4 | 15.7 | 0.41 | 5.0 | O 71% |
| 224.3 | A | 0.0219 | 1.29 | 10.0 | 7.79 | 0.63 | 2.4 | O 62% |
| 230.6 | A | 0.202 | 1.61 | 20.3 | 17.0 | 0.31 | 5.1 | O 71% |
| 237.3 | A | 0.0659 | 1.28 | 12.0 | 15.2 | 0.48 | 4.3 | O 74% |
| 249.6 | A | 0.239 | 3.37 | 34.3 | 30.5 | 0.42 | 8.1 | O 62%, Cu 16%, Se 15% |
| 251.5 | A | 0.274 | 1.59 | 23.5 | 24.3 | 0.26 | 6.3 | O 61%, Se 18% |
| 258.9 | A | 0.0634 | 0.617 | 7.17 | 7.12 | 0.35 | 1.8 | O 73% |
| 270.8 | A | 0.0080 | 0.224 | 1.93 | 1.88 | 0.54 | 0.4 | O 67% |
| 281.8 | A | 0.0158 | 0.602 | 4.92 | 4.68 | 0.58 | 1.0 | O 69% |
| 288.9 | A | 0.265 | 1.34 | 21.3 | 18.9 | 0.23 | 4.0 | O 73%, Cu 16% |
| 290.1 | A | 0.190 | 0.260 | 10.4 | 12.9 | 0.08 | 2.7 | O 67% |
| 292.5 | A | 0.0370 | 0.764 | 7.01 | 8.01 | 0.49 | 1.7 | O 59%, Cu 18% |
| 304.8 | A | 0.0819 | 0.0756 | 4.21 | 6.54 | 0.06 | 1.3 | O 74% |
| 306.7 | A | 0.477 | 0.372 | 24.1 | 21.9 | 0.05 | 4.2 | O 68% |
| 321.8 | A | 0.354 | 2.00 | 30.0 | 28.7 | 0.25 | 5.1 | O 68%, Cu 17% |
| 329.5 | A | 0.0066 | 0.637 | 4.75 | 7.01 | 0.67 | 1.2 | O 67%, Si 20% |
| 331.6 | A | 0.341 | 0.243 | 17.1 | 14.5 | 0.04 | 2.5 | O 72%, Si 19% |
| 343.9 | A | 0.475 | 0.683 | 26.2 | 27.7 | 0.08 | 4.5 | O 71%, Si 21% |
| 350.2 | A | 0.0006 | 2.51 | 17.6 | 15.9 | 0.75 | 2.5 | O 68%, Si 28% |
| 361.7 | A | 1.01 | 0.265 | 47.3 | 47.3 | 0.02 | 7.1 | O 78%, Si 15% |
| 370.9 | A | 1.18 | 2.89 | 73.4 | 70.7 | 0.13 | 10.3 | O 72%, Se 20% |
| 374.8 | A | 0.437 | 1.44 | 29.7 | 33.6 | 0.17 | 4.8 | O 81% |
| 377.3 | A | 0.666 | 2.54 | 47.7 | 56.1 | 0.19 | 8.0 | O 84% |
| 381.1 | A | 0.278 | 2.45 | 29.7 | 25.8 | 0.33 | 3.6 | O 82% |
| 405.9 | A | 0.0713 | 0.278 | 5.15 | 5.44 | 0.19 | 0.7 | O 85% |
| 412.0 | A | 1.45 | 2.05 | 79.6 | 55.3 | 0.08 | 6.9 | O 77%, Si 18% |
| 415.6 | A | 0.0530 | 0.640 | 6.87 | 16.8 | 0.39 | 2.1 | O 80%, Si 18% |
| 424.1 | A | 0.143 | 1.29 | 15.4 | 18.1 | 0.33 | 2.2 | O 79% |
| 429.5 | A | 0.131 | 2.07 | 20.4 | 23.1 | 0.44 | 2.7 | O 80%, Si 15% |
| 435.1 | A | 0.0088 | 3.51 | 24.9 | 22.9 | 0.73 | 2.7 | O 87% |
| 441.8 | A | 0.156 | 0.893 | 13.3 | 16.7 | 0.25 | 1.9 | O 76%, Si 20% |
| 447.6 | A | 1.29 | 12.8 | 148 | 144 | 0.35 | 16.0 | O 85% |
| 454.0 | A | 0.0239 | 0.110 | 1.85 | 6.07 | 0.22 | 0.7 | O 78%, Si 19% |
| 465.8 | A | 0.0043 | 1.47 | 10.5 | 10.6 | 0.73 | 1.1 | O 74%, Si 18% |
| 477.8 | A | 0.0001 | 0.331 | 2.33 | 2.83 | 0.75 | 0.3 | O 71%, Si 25% |
| 482.9 | A | 0.0225 | 1.97 | 14.8 | 14.0 | 0.66 | 1.4 | O 85% |
| 496.5 | A | 0.434 | 16.7 | 136 | 165 | 0.58 | 16.0 | O 83% |
| 499.3 | A | 3.47 | 9.47 | 222 | 194 | 0.15 | 18.7 | O 81% |
| 510.4 | A | 9.10 | 13.6 | 505 | 498 | 0.09 | 46.4 | O 83% |
| 518.5 | A | 0.836 | 3.27 | 60.5 | 60.6 | 0.19 | 5.5 | O 79% |
| 523.5 | A | 0.242 | 5.29 | 47.9 | 46.4 | 0.49 | 4.2 | O 82% |
| 536.4 | A | 0.585 | 1.18 | 34.6 | 41.3 | 0.11 | 3.6 | O 84% |
| 540.4 | A | 0.746 | 2.45 | 50.7 | 42.6 | 0.17 | 3.7 | O 88% |
| 548.4 | A | 0.472 | 1.68 | 33.0 | 35.2 | 0.18 | 3.0 | O 83% |
| 575.0 | A | 0.0725 | 0.484 | 6.65 | 5.51 | 0.28 | 0.4 | O 73% |
| 578.6 | A | 0.0662 | 0.170 | 4.17 | 5.98 | 0.14 | 0.5 | O 75%, Cu 16% |
| 584.6 | A | 0.126 | 0.779 | 11.1 | 8.95 | 0.27 | 0.7 | O 74% |
| 618.2 | A | 3.30 | 9.56 | 215 | 203 | 0.15 | 14.7 | O 67%, Si 27% |
| 638.9 | A | 4.57 | 18.5 | 335 | 349 | 0.20 | 24.2 | O 83%; stretches Se–O |
| 656.4 | A | 0.121 | 30.0 | 216 | 234 | 0.72 | 15.7 | O 84%; stretches Se–O |
| 672.5 | A | 0.514 | 1.77 | 35.5 | 39.2 | 0.18 | 2.6 | O 62%, Si 33% |
| 682.1 | A | 0.286 | 9.40 | 78.7 | 117 | 0.56 | 7.5 | O 76%; stretches Se–O |
| 686.0 | A | 0.0111 | 5.72 | 40.5 | 62.7 | 0.73 | 4.0 | O 77%, Si 19% |
| 692.1 | A | 1.26 | 18.1 | 184 | 305 | 0.42 | 19.1 | O 80%; stretches Se–O |
| 699.4 | A | 28.8 | 28.8 | 1499 | 1134 | 0.06 | 70.1 | O 84%; stretches Se–O |
| 715.2 | A | 1.15 | 14.9 | 156 | 176 | 0.40 | 10.6 | O 84%; stretches Se–O |
| 723.4 | A | 0.115 | 3.11 | 26.9 | 39.2 | 0.53 | 2.3 | O 53%, Si 45% |
| 756.6 | A | 0.0847 | 34.6 | 246 | 317 | 0.73 | 17.7 | O 79%; stretches Se–O |
| 767.9 | A | 3.76 | 43.0 | 471 | 771 | 0.38 | 42.3 | O 62%, Si 30%; stretches Se–O |
| 773.2 | A | 45.9 | 14.0 | 2162 | 1837 | 0.02 | 100.0 | O 72%, Si 21%; stretches Se–O |
| 792.1 | A | 31.9 | 22.2 | 1590 | 1401 | 0.04 | 74.0 | O 85%; stretches Se–O |
| 838.5 | A | 0.342 | 1.47 | 25.7 | 26.1 | 0.21 | 1.3 | O 67%, Si 33%; stretches Si–O |
| 858.5 | A | 2.25 | 1.44 | 111 | 130 | 0.04 | 6.2 | O 71%, Si 28%; stretches Si–O |
| 873.2 | A | 2.38 | 2.38 | 124 | 98.4 | 0.06 | 4.6 | O 63%, Si 37%; stretches Si–O |
| 901.2 | A | 0.0604 | 1.67 | 14.4 | 15.1 | 0.53 | 0.7 | O 63%, Si 37%; stretches Si–O |
| 905.4 | A | 0.254 | 0.931 | 18.0 | 16.3 | 0.18 | 0.7 | O 61%, Si 39%; stretches Si–O |
| 933.4 | A | 0.0269 | 0.923 | 7.67 | 6.90 | 0.56 | 0.3 | O 68%, Si 32%; stretches Si–O |
| 953.1 | A | 0.0519 | 0.455 | 5.52 | 6.37 | 0.33 | 0.3 | O 57%, Si 43%; stretches Si–O |
| 958.0 | A | 0.0549 | 0.919 | 8.90 | 8.54 | 0.45 | 0.4 | O 62%, Si 38%; stretches Si–O |
| 981.6 | A | 0.212 | 0.614 | 13.8 | 11.3 | 0.15 | 0.5 | O 77%, Si 23%; stretches Si–O |
| 1002.7 | A | 0.349 | 0.803 | 21.3 | 21.4 | 0.13 | 0.8 | O 77%, Si 23%; stretches Si–O |
| 1027.3 | A | 0.734 | 1.04 | 40.3 | 42.8 | 0.08 | 1.6 | O 63%, Si 37%; stretches Si–O |
| 1033.1 | A | 0.730 | 1.33 | 42.1 | 43.2 | 0.10 | 1.6 | O 63%, Si 37%; stretches Si–O |
| 1055.0 | A | 0.765 | 3.40 | 58.2 | 51.9 | 0.21 | 1.9 | O 60%, Si 40%; stretches Si–O |
| 1068.0 | A | 0.194 | 0.390 | 11.5 | 9.98 | 0.11 | 0.4 | O 78%, Si 22%; stretches Si–O |
| 1102.3 | A | 0.0032 | 1.22 | 8.65 | 7.98 | 0.73 | 0.3 | O 79%, Si 21%; stretches Si–O |

The Raman tensors are static ones, which hold for a laser well below the crystal's electronic transitions. On its k-mesh, r²SCAN+rVV10 gives a gap of 1.94 eV and a smallest direct gap of 1.96 eV. The r²SCAN run for the field gives a gap of 1.97 eV on its own mesh. The laser's 2.33 eV is above every gap calculated here, so the crystal is likely to absorb the light and scatter it resonantly.

These gaps are only a guide to where absorption starts, since semilocal functionals tend to make gaps too small, a k-mesh can miss the band edges, and excitons are left out. The modes' frequencies and symmetries don't depend on the laser, but the strengths are those of scattering far from resonance, and a spectrum measured with this laser may have different ones.

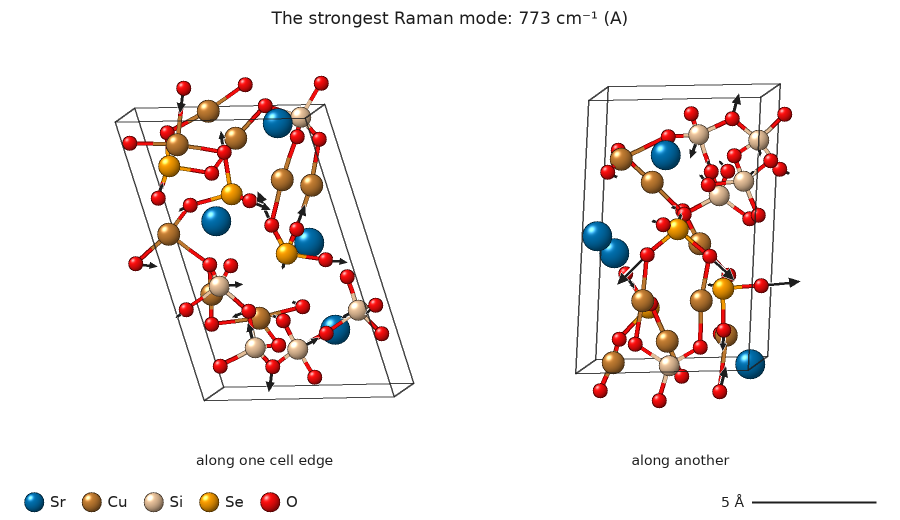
The strongest Raman mode of polymorph S12 of Sr4Cu8Si5Se3O24, at 773 cm⁻¹ (A). Its kinetic energy and motion: O 72%, Si 21%; stretches Se–O. The arrows give the atoms' displacements, much enlarged and seen along two edges of the cell. Those under 15% of the largest are left out.

With each line a Lorentzian of 6 cm⁻¹, an assumed width, the spectrum's peaks are as follows, in % of the tallest.

| cm⁻¹ | Height |
| --- | --- |
| 49 | 17.9 |
| 57 | 29.5 |
| 69 | 31.4 |
| 75 | 38.4 |
| 90 | 23.7 |
| 99 | 27.9 |
| 113 | 25.8 |
| 134 | 13.4 |
| 142 | 14.5 |
| 156 | 10.1 |
| 164 | 12.8 |
| 172 | 10.2 |
| 184 | 8.6 |
| 193 | 5.1 |
| 203 | 6.0 |
| 208 | 4.6 |
| 214 | 3.5 |
| 221 | 6.7 |
| 230 | 6.6 |
| 237 | 5.9 |
| 250 | 12.5 |
| 270 | 1.3 |
| 290 | 7.1 |
| 306 | 5.3 |
| 322 | 5.5 |
| 331 | 4.1 |
| 344 | 5.3 |
| 350 | 4.1 |
| 362 | 8.3 |
| 372 | 13.4 |
| 376 | 13.4 |
| 412 | 7.7 |
| 424 | 3.9 |
| 430 | 4.5 |
| 435 | 4.6 |
| 448 | 15.3 |
| 466 | 2.2 |
| 484 | 3.4 |
| 498 | 28.1 |
| 510 | 43.9 |
| 537 | 5.8 |
| 540 | 5.8 |
| 548 | 3.9 |
| 578 | 1.2 |
| 584 | 1.3 |
| 618 | 13.9 |
| 639 | 22.6 |
| 656 | 15.4 |
| 673 | 5.2 |
| 683 | 12.3 |
| 693 | 28.4 |
| 699 | 65.6 |
| 715 | 12.8 |
| 757 | 21.8 |
| 773 | 100.0 |
| 792 | 68.4 |
| 838 | 1.9 |
| 858 | 6.0 |
| 873 | 4.6 |
| 902 | 1.1 |
| 905 | 1.1 |
| 933 | 0.4 |
| 954 | 0.5 |
| 958 | 0.5 |
| 982 | 0.5 |
| 1003 | 0.9 |
| 1028 | 1.8 |
| 1033 | 1.9 |
| 1055 | 1.8 |
| 1068 | 0.5 |
| 1102 | 0.3 |

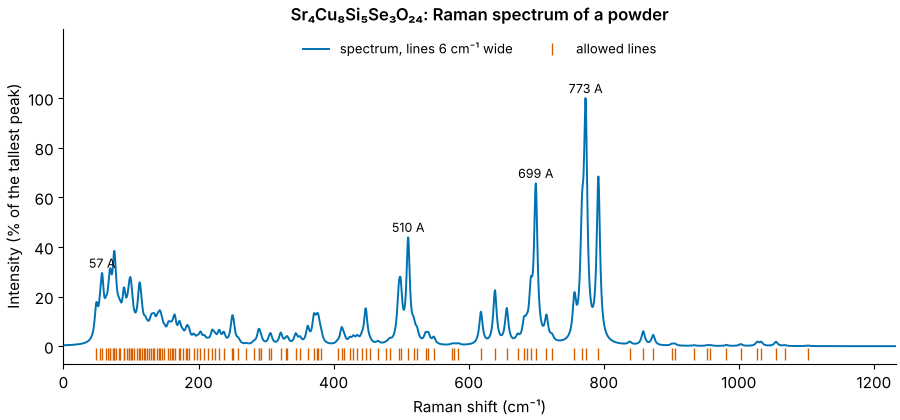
The Stokes Raman spectrum of a powder of polymorph S12 of Sr4Cu8Si5Se3O24, for a laser at 532 nm and 300 K, with resonance left out, with an assumed width of 6 cm⁻¹. The ticks mark every real line that symmetry allows.

### Error bars

The program's estimate of 0.332 Å² is 1% of the largest slope, 40.3 Å². An area goes as a slope's square, so the strongest lines' areas are within about 2%, and weak lines' less well.

The error bars are numerical, and rounded up. They leave out the functional's own error, which is usually the larger, and all effects of temperature.

```
Our DFT code, r²SCAN, the Raman tensors by third-order perturbation theory: 44 atoms (P1 at rest), 4×3×2 k-points, 500 eV, 25 s on one NVIDIA H100 GPU
```

### Limits

The polarisability is the static one. Widths are assumed, and overtones and longitudinal lines are left out.

## The vibrations under pressure: polymorph S12 of Sr4Cu8Si5Se3O24

The modes are from r²SCAN+rVV10, in our DFT code.

Pressure shortens bonds and usually raises their frequencies, and a mode that falls instead may point to a coming distortion. The elastic constants and the atoms' shifts under strain, from strained cells, gave the cell and the atoms for a small pressure of each sign. Each of those cells then had its force constants calculated as the relaxed one had, by displacements of 0.015 Å in r²SCAN+rVV10, in our DFT code.

### The squeezed cell

Its vectors, as rows in Å, are:

```
 7.0079   0.0078  -0.0033
-2.0300   7.4603   0.0182
-0.0160  -3.4855  11.2445
```

It returned this stress in GPa, positive in tension:

```
-0.6598   0.0030  -0.0014
 0.0030  -0.6542   0.0011
-0.0014   0.0011  -0.6600
```

So its pressure is +0.6556 GPa from the relaxed cell's 0.0024, at a volume -1.20% from it. The largest force left on an atom is 6.2 meV/Å. Its displaced cells returned these forces in eV/Å, with the shifts in Å:

```
at rest
O1 0.00110 0.00083 0.00053
O2 -0.00042 -0.00070 -0.00155
O3 0.00079 0.00028 -0.00295
O4 -0.00057 0.00004 -0.00039
O5 0.00042 -0.00159 -0.00222
O6 0.00179 0.00172 0.00022
O7 -0.00117 -0.00184 0.00197
O8 -0.00020 0.00363 0.00080
O9 0.00128 -0.00156 -0.00090
O10 -0.00195 -0.00179 0.00157
O11 0.00087 0.00111 -0.00087
O12 -0.00020 0.00138 0.00204
O13 -0.00409 0.00123 -0.00015
O14 0.00160 0.00221 0.00021
O15 -0.00143 0.00034 -0.00111
O16 -0.00415 -0.00027 -0.00174
O17 0.00199 -0.00179 0.00273
O18 0.00006 -0.00051 -0.00144
O19 -0.00184 0.00005 0.00596
O20 0.00428 0.00221 0.00289
O21 0.00069 -0.00005 -0.00321
O22 -0.00079 -0.00135 0.00034
O23 -0.00134 0.00112 -0.00370
O24 0.00009 0.00044 0.00057
Si1 -0.00025 -0.00388 -0.00152
Si2 -0.00025 -0.00059 -0.00021
Si3 0.00088 -0.00228 -0.00037
Si4 -0.00277 0.00318 -0.00185
Si5 0.00188 -0.00119 0.00364
Cu1 0.00211 -0.00021 0.00123
Cu2 -0.00062 0.00073 -0.00054
Cu3 -0.00120 0.00059 0.00042
Cu4 0.00074 0.00003 -0.00045
Cu5 0.00177 0.00016 0.00216
Cu6 0.00004 -0.00100 -0.00034
Cu7 0.00021 -0.00065 0.00021
Cu8 -0.00016 -0.00005 0.00087
Se1 0.00100 -0.00371 -0.00115
Se2 -0.00053 0.00308 0.00256
Se3 -0.00236 0.00161 -0.00091
Sr1 0.00007 0.00042 -0.00147
Sr2 -0.00101 0.00031 0.00108
Sr3 -0.00015 0.00083 -0.00136
Sr4 0.00379 -0.00253 -0.00161

O1 moved by 0.01500 0.00002 -0.00001
O1 -0.49043 0.25042 0.00003
O2 0.00584 -0.02331 -0.01200
O3 -0.00143 -0.00253 -0.00048
O4 0.00437 -0.00082 0.00172
O5 0.02566 -0.02719 0.02847
O6 0.00411 -0.00226 -0.00007
O7 -0.00083 -0.00174 0.00180
O8 0.00003 0.00359 0.00094
O9 0.02517 -0.01305 -0.00261
O10 0.00726 -0.00277 0.00145
O11 0.00149 0.00095 -0.00161
O12 0.05414 0.00748 -0.00437
O13 -0.00425 0.00131 -0.00056
O14 0.00128 0.00233 0.00026
O15 -0.00100 -0.00332 -0.00217
O16 -0.00237 -0.00122 -0.00467
O17 0.00111 -0.00120 0.00205
O18 -0.00151 -0.00166 -0.00448
O19 0.00263 0.01251 0.00364
O20 0.01129 0.00943 0.00670
O21 -0.00174 0.00331 0.00242
O22 -0.00136 -0.00175 0.00096
O23 -0.00004 0.00165 -0.00411
O24 -0.00001 0.00056 0.00194
Si1 -0.00568 -0.01039 -0.00113
Si2 -0.00595 0.01332 -0.01295
Si3 0.39273 -0.19963 0.00507
Si4 -0.02796 -0.01397 -0.01922
Si5 -0.00147 0.00599 0.01574
Cu1 0.00432 0.00082 0.00179
Cu2 -0.00438 0.00836 -0.00075
Cu3 -0.00030 0.00084 0.00133
Cu4 -0.00174 -0.00009 0.00429
Cu5 0.00177 0.00037 0.00250
Cu6 -0.00005 -0.00091 0.00043
Cu7 0.00013 -0.00018 0.00016
Cu8 -0.00421 0.00126 -0.00176
Se1 0.00063 -0.00333 -0.00111
Se2 0.00117 0.00161 0.00159
Se3 0.00101 0.00192 -0.00263
Sr1 0.01027 -0.01423 -0.00775
Sr2 -0.00135 0.00070 0.00133
Sr3 -0.00142 0.00010 0.00037
Sr4 0.00306 -0.00328 -0.00257

O1 moved by -0.01500 -0.00002 0.00001
O1 0.46279 -0.22654 -0.00033
O2 -0.00687 0.02182 0.00896
O3 0.00298 0.00307 -0.00540
O4 -0.00549 0.00090 -0.00249
O5 -0.02459 0.02364 -0.03249
O6 -0.00051 0.00569 0.00050
O7 -0.00149 -0.00194 0.00213
O8 -0.00043 0.00366 0.00066
O9 -0.02286 0.01012 0.00103
O10 -0.01123 -0.00064 0.00170
O11 0.00025 0.00128 -0.00015
O12 -0.05314 -0.00474 0.00809
O13 -0.00394 0.00116 0.00024
O14 0.00193 0.00209 0.00015
O15 -0.00185 0.00398 -0.00001
O16 -0.00594 0.00064 0.00119
O17 0.00288 -0.00237 0.00341
O18 0.00165 0.00063 0.00160
O19 -0.00633 -0.01251 0.00833
O20 -0.00280 -0.00493 -0.00089
O21 0.00315 -0.00342 -0.00887
O22 -0.00021 -0.00094 -0.00029
O23 -0.00261 0.00060 -0.00327
O24 0.00017 0.00032 -0.00080
Si1 0.00518 0.00257 -0.00192
Si2 0.00544 -0.01447 0.01252
Si3 -0.36125 0.17395 -0.00536
Si4 0.02231 0.02015 0.01540
Si5 0.00523 -0.00836 -0.00852
Cu1 -0.00011 -0.00121 0.00064
Cu2 0.00215 -0.00764 0.00029
Cu3 -0.00210 0.00034 -0.00049
Cu4 0.00320 0.00017 -0.00513
Cu5 0.00177 -0.00005 0.00183
Cu6 0.00013 -0.00109 -0.00110
Cu7 0.00030 -0.00110 0.00026
Cu8 0.00388 -0.00137 0.00355
Se1 0.00137 -0.00408 -0.00119
Se2 -0.00224 0.00455 0.00357
Se3 -0.00572 0.00130 0.00081
Sr1 -0.01002 0.01510 0.00477
Sr2 -0.00067 -0.00008 0.00083
Sr3 0.00111 0.00156 -0.00312
Sr4 0.00453 -0.00181 -0.00066

O1 moved by -0.00394 0.01447 0.00004
O1 0.34588 -0.30477 -0.00988
O2 -0.02961 0.04016 0.02133
O3 0.00136 0.00263 -0.00543
O4 -0.00307 0.00145 -0.00428
O5 -0.02348 0.00902 -0.02520
O6 0.00367 0.00977 0.00238
O7 -0.00087 -0.00168 0.00158
O8 -0.00013 0.00334 0.00007
O9 -0.00864 -0.00392 0.00133
O10 -0.01041 -0.00055 0.00073
O11 0.00061 0.00151 -0.00172
O12 -0.01119 -0.01120 0.00301
O13 -0.00357 0.00113 0.00026
O14 0.00137 0.00155 0.00019
O15 -0.00283 0.01239 -0.00291
O16 -0.00670 0.00075 0.00202
O17 0.00271 -0.00317 0.00536
O18 0.00051 0.00274 0.00300
O19 0.00015 0.00720 0.00467
O20 0.00854 0.00539 0.00417
O21 0.00198 -0.00249 -0.00229
O22 -0.00066 -0.00220 -0.00053
O23 0.00029 0.00341 -0.00385
O24 -0.00028 0.00040 0.00013
Si1 -0.00419 -0.01103 -0.00268
Si2 0.00351 -0.01497 0.00981
Si3 -0.27216 0.19852 -0.00400
Si4 0.00424 0.01376 0.00074
Si5 0.00986 -0.01705 -0.01599
Cu1 -0.00030 0.00055 0.00136
Cu2 0.00426 0.00094 -0.00213
Cu3 -0.00130 -0.00005 0.00055
Cu4 0.00215 0.00100 -0.00160
Cu5 0.00211 -0.00036 0.00182
Cu6 -0.00005 -0.00104 -0.00101
Cu7 0.00053 -0.00167 0.00037
Cu8 0.00226 0.00032 0.00381
Se1 0.00031 -0.00375 0.00056
Se2 -0.00212 0.00668 0.00178
Se3 -0.00228 0.00312 -0.00200
Sr1 -0.01484 0.05624 0.01582
Sr2 -0.00082 0.00013 0.00260
Sr3 0.00081 0.00193 -0.00163
Sr4 0.00241 -0.00612 -0.00240

O1 moved by 0.00394 -0.01447 -0.00004
O1 -0.36501 0.31026 0.00937
O2 0.02956 -0.04239 -0.02494
O3 0.00022 -0.00203 -0.00046
O4 0.00195 -0.00135 0.00349
O5 0.02452 -0.01191 0.02085
O6 0.00004 -0.00621 -0.00187
O7 -0.00147 -0.00201 0.00235
O8 -0.00027 0.00393 0.00153
O9 0.01109 0.00062 -0.00309
O10 0.00631 -0.00306 0.00238
O11 0.00115 0.00070 -0.00002
O12 0.01030 0.01401 0.00114
O13 -0.00461 0.00133 -0.00058
O14 0.00182 0.00286 0.00022
O15 0.00005 -0.01172 0.00053
O16 -0.00154 -0.00125 -0.00559
O17 0.00129 -0.00044 0.00015
O18 -0.00041 -0.00377 -0.00595
O19 -0.00383 -0.00701 0.00725
O20 0.00006 -0.00102 0.00160
O21 -0.00063 0.00245 -0.00406
O22 -0.00092 -0.00049 0.00121
O23 -0.00294 -0.00118 -0.00354
O24 0.00045 0.00048 0.00104
Si1 0.00358 0.00326 -0.00035
Si2 -0.00402 0.01367 -0.01021
Si3 0.29580 -0.21119 0.00360
Si4 -0.00962 -0.00715 -0.00440
Si5 -0.00611 0.01468 0.02352
Cu1 0.00455 -0.00096 0.00107
Cu2 -0.00563 0.00069 0.00105
Cu3 -0.00110 0.00126 0.00032
Cu4 -0.00068 -0.00096 0.00065
Cu5 0.00144 0.00067 0.00252
Cu6 0.00013 -0.00097 0.00033
Cu7 -0.00011 0.00037 0.00004
Cu8 -0.00258 -0.00038 -0.00204
Se1 0.00169 -0.00367 -0.00287
Se2 0.00101 -0.00046 0.00335
Se3 -0.00240 0.00011 0.00014
Sr1 0.01394 -0.05105 -0.01741
Sr2 -0.00119 0.00050 -0.00045
Sr3 -0.00111 -0.00025 -0.00109
Sr4 0.00518 0.00104 -0.00081

O1 moved by -0.00002 -0.00444 0.01433
O1 -0.06748 0.06580 -0.06032
O2 -0.00322 0.00527 -0.01198
O3 0.00091 -0.00169 0.00081
O4 0.00198 -0.00092 0.00582
O5 0.03138 -0.02227 0.01538
O6 0.00237 -0.00312 -0.00026
O7 -0.00226 -0.00245 0.00392
O8 -0.00060 0.00458 0.00270
O9 -0.00742 0.00631 -0.00444
O10 0.00207 -0.00516 -0.00428
O11 0.00109 0.00031 0.00192
O12 -0.01972 0.00189 -0.00829
O13 -0.00367 0.00160 0.00218
O14 0.00075 0.00217 0.00307
O15 -0.00148 -0.00346 -0.00238
O16 -0.00404 -0.00007 -0.00135
O17 0.00222 -0.00207 0.00419
O18 0.00050 -0.00118 -0.00160
O19 -0.00430 -0.00723 0.00493
O20 0.00417 0.00030 -0.00187
O21 -0.00061 0.00448 0.00494
O22 -0.00057 -0.00154 0.00310
O23 -0.00263 -0.00038 -0.00149
O24 0.00151 0.00131 0.00577
Si1 0.00114 0.00061 -0.00191
Si2 -0.00243 0.01108 -0.01230
Si3 0.06858 -0.05165 0.05410
Si4 -0.00103 0.00406 0.01550
Si5 0.00151 0.00095 0.00359
Cu1 0.00412 -0.00125 0.00188
Cu2 -0.00338 -0.00405 0.00418
Cu3 -0.00151 0.00160 0.00053
Cu4 -0.00061 -0.00055 -0.00181
Cu5 0.00151 0.00065 0.00099
Cu6 0.00011 -0.00142 -0.00158
Cu7 -0.00045 -0.00022 -0.00121
Cu8 -0.00372 0.00168 -0.00059
Se1 0.00274 -0.00373 -0.00599
Se2 0.00067 0.00184 -0.00285
Se3 0.00035 0.00117 -0.00906
Sr1 0.00020 -0.00152 0.00473
Sr2 -0.00146 0.00106 -0.00407
Sr3 -0.00070 -0.00032 -0.00573
Sr4 0.00340 -0.00250 0.00110

O1 moved by 0.00002 0.00444 -0.01433
O1 0.07208 -0.06514 0.06238
O2 0.00219 -0.00645 0.00906
O3 0.00066 0.00226 -0.00672
O4 -0.00310 0.00100 -0.00661
O5 -0.02983 0.01887 -0.01962
O6 0.00122 0.00653 0.00067
O7 -0.00006 -0.00122 0.00002
O8 0.00020 0.00267 -0.00109
O9 0.00994 -0.00941 0.00263
O10 -0.00605 0.00163 0.00747
O11 0.00066 0.00191 -0.00366
O12 0.01915 0.00084 0.01248
O13 -0.00451 0.00088 -0.00247
O14 0.00243 0.00225 -0.00265
O15 -0.00139 0.00427 0.00022
O16 -0.00427 -0.00047 -0.00210
O17 0.00176 -0.00150 0.00126
O18 -0.00036 0.00018 -0.00123
O19 0.00057 0.00726 0.00698
O20 0.00434 0.00407 0.00763
O21 0.00195 -0.00468 -0.01151
O22 -0.00101 -0.00115 -0.00245
O23 -0.00005 0.00261 -0.00592
O24 -0.00135 -0.00045 -0.00465
Si1 -0.00162 -0.00836 -0.00111
Si2 0.00191 -0.01223 0.01190
Si3 -0.06916 0.04874 -0.05620
Si4 -0.00440 0.00239 -0.01916
Si5 0.00232 -0.00343 0.00349
Cu1 0.00014 0.00082 0.00058
Cu2 0.00169 0.00533 -0.00515
Cu3 -0.00087 -0.00047 0.00033
Cu4 0.00210 0.00062 0.00087
Cu5 0.00204 -0.00035 0.00333
Cu6 -0.00003 -0.00059 0.00089
Cu7 0.00087 -0.00108 0.00164
Cu8 0.00342 -0.00181 0.00234
Se1 -0.00076 -0.00368 0.00369
Se2 -0.00170 0.00429 0.00795
Se3 -0.00510 0.00207 0.00729
Sr1 -0.00002 0.00200 -0.00775
Sr2 -0.00055 -0.00044 0.00625
Sr3 0.00039 0.00199 0.00304
Sr4 0.00418 -0.00255 -0.00435

O2 moved by 0.01500 0.00002 -0.00001
O1 0.00746 -0.02789 -0.01121
O2 -0.12477 0.05036 0.09406
O3 -0.00085 -0.00019 -0.00370
O4 -0.00014 0.00018 -0.00075
O5 -0.00591 0.00151 0.00384
O6 0.00399 0.00092 0.00326
O7 -0.00018 -0.00142 0.00170
O8 -0.00003 0.00372 0.00014
O9 0.00364 -0.00187 -0.00007
O10 0.00045 0.00081 0.00245
O11 0.00189 0.00099 -0.00192
O12 0.00710 0.02772 0.00746
O13 -0.00476 0.00129 -0.00068
O14 0.00145 0.00210 -0.00032
O15 -0.00029 -0.02455 -0.01443
O16 0.00579 -0.00203 -0.03052
O17 0.00163 -0.00154 0.00230
O18 -0.00561 0.01030 0.02025
O19 0.00390 0.00201 0.00326
O20 0.00456 0.00466 0.00516
O21 0.00219 -0.00140 0.00022
O22 -0.00093 -0.00191 0.00052
O23 0.00021 0.00248 -0.00439
O24 0.00013 0.00063 0.00080
Si1 -0.00544 -0.00671 -0.00113
Si2 0.00065 -0.00007 -0.00284
Si3 0.04542 0.00537 0.00211
Si4 -0.00962 -0.00170 -0.00767
Si5 0.07334 -0.04435 -0.07285
Cu1 0.00201 -0.00062 0.00187
Cu2 -0.00403 0.00081 0.00129
Cu3 0.00012 0.00215 0.00295
Cu4 0.00017 -0.00236 0.00145
Cu5 0.00255 -0.00051 0.00040
Cu6 0.00127 -0.00079 0.00396
Cu7 0.00054 -0.00075 0.00058
Cu8 -0.00168 0.00118 -0.00033
Se1 0.00044 -0.00371 0.00013
Se2 -0.00011 0.00323 0.00329
Se3 -0.00074 0.00312 -0.00406
Sr1 0.00311 0.00357 -0.00276
Sr2 -0.00164 0.00048 0.00230
Sr3 -0.00031 0.00050 -0.00075
Sr4 -0.00693 -0.00570 -0.00538

O2 moved by -0.01500 -0.00002 0.00001
O1 -0.00528 0.02983 0.01230
O2 0.12524 -0.04835 -0.09386
O3 0.00243 0.00077 -0.00220
O4 -0.00101 -0.00009 -0.00004
O5 0.00673 -0.00470 -0.00837
O6 -0.00042 0.00252 -0.00277
O7 -0.00213 -0.00226 0.00224
O8 -0.00037 0.00355 0.00147
O9 -0.00108 -0.00127 -0.00173
O10 -0.00437 -0.00441 0.00069
O11 -0.00014 0.00123 0.00017
O12 -0.00754 -0.02469 -0.00341
O13 -0.00342 0.00118 0.00037
O14 0.00175 0.00232 0.00072
O15 -0.00256 0.02484 0.01206
O16 -0.01393 0.00151 0.02647
O17 0.00236 -0.00205 0.00317
O18 0.00577 -0.01125 -0.02305
O19 -0.00768 -0.00194 0.00876
O20 0.00399 -0.00026 0.00062
O21 -0.00083 0.00134 -0.00671
O22 -0.00064 -0.00078 0.00014
O23 -0.00288 -0.00025 -0.00300
O24 0.00005 0.00024 0.00033
Si1 0.00495 -0.00100 -0.00195
Si2 -0.00112 -0.00120 0.00247
Si3 -0.04401 -0.01243 -0.00390
Si4 0.00410 0.00812 0.00399
Si5 -0.07056 0.04077 0.07847
Cu1 0.00223 0.00020 0.00052
Cu2 0.00277 0.00063 -0.00237
Cu3 -0.00251 -0.00097 -0.00210
Cu4 0.00130 0.00239 -0.00236
Cu5 0.00102 0.00081 0.00391
Cu6 -0.00119 -0.00121 -0.00462
Cu7 -0.00011 -0.00054 -0.00016
Cu8 0.00137 -0.00128 0.00207
Se1 0.00155 -0.00371 -0.00243
Se2 -0.00097 0.00293 0.00184
Se3 -0.00401 0.00012 0.00228
Sr1 -0.00298 -0.00269 -0.00018
Sr2 -0.00037 0.00014 -0.00014
Sr3 0.00000 0.00117 -0.00197
Sr4 0.01454 0.00072 0.00223

O2 moved by -0.00394 0.01447 0.00004
O1 -0.02276 0.04430 0.02072
O2 0.07794 -0.51529 -0.35597
O3 0.00054 -0.00205 -0.00032
O4 0.00152 -0.00174 0.00329
O5 0.00827 -0.00156 0.02180
O6 0.00000 0.00009 -0.00416
O7 -0.00019 -0.00119 0.00357
O8 -0.00046 0.00402 0.00227
O9 0.00161 0.00183 0.00070
O10 0.00251 0.00492 -0.00175
O11 -0.00181 0.00306 0.00068
O12 0.02730 0.03659 0.00626
O13 -0.00400 0.00145 0.00135
O14 0.00108 0.00257 0.00220
O15 -0.02655 0.04907 0.02825
O16 -0.00924 -0.00965 0.00794
O17 0.00247 -0.00193 0.00379
O18 0.00714 0.00376 0.02869
O19 -0.00227 -0.00168 0.00471
O20 0.00289 0.00792 0.00349
O21 0.00097 -0.00075 -0.00639
O22 0.00009 -0.00129 0.00061
O23 -0.00232 0.00129 -0.00249
O24 0.00071 0.00018 0.00138
Si1 0.00260 -0.00571 -0.00163
Si2 -0.00481 0.01305 -0.00773
Si3 -0.00223 0.28763 0.12918
Si4 -0.01128 -0.01041 -0.00484
Si5 -0.05581 0.11270 0.11993
Cu1 0.00318 0.00071 0.00090
Cu2 0.00383 0.00342 -0.00290
Cu3 -0.00284 -0.00417 -0.00419
Cu4 0.00093 0.00252 0.00436
Cu5 0.00289 -0.00188 -0.00098
Cu6 0.00041 -0.00096 -0.00218
Cu7 -0.00030 -0.00025 -0.00060
Cu8 0.00093 -0.00185 0.00400
Se1 0.00083 -0.00371 -0.00394
Se2 -0.00011 0.00253 -0.00100
Se3 -0.00521 0.00299 0.00021
Sr1 -0.00085 -0.01912 0.00734
Sr2 -0.00130 0.00032 -0.00131
Sr3 -0.00065 0.00006 -0.00489
Sr4 0.00436 -0.00178 -0.00038

O2 moved by 0.00394 -0.01447 -0.00004
O1 0.02427 -0.04157 -0.01911
O2 -0.08412 0.49322 0.34696
O3 0.00103 0.00260 -0.00557
O4 -0.00265 0.00183 -0.00405
O5 -0.00729 -0.00176 -0.02614
O6 0.00362 0.00338 0.00463
O7 -0.00212 -0.00248 0.00037
O8 0.00007 0.00323 -0.00066
O9 0.00093 -0.00495 -0.00246
O10 -0.00643 -0.00847 0.00486
O11 0.00357 -0.00084 -0.00246
O12 -0.02714 -0.03335 -0.00209
O13 -0.00417 0.00102 -0.00163
O14 0.00211 0.00185 -0.00177
O15 0.02457 -0.04956 -0.03122
O16 0.00065 0.00924 -0.01099
O17 0.00153 -0.00166 0.00171
O18 -0.00707 -0.00441 -0.03153
O19 -0.00137 0.00179 0.00719
O20 0.00566 -0.00347 0.00232
O21 0.00039 0.00062 -0.00005
O22 -0.00166 -0.00142 0.00004
O23 -0.00034 0.00096 -0.00489
O24 -0.00054 0.00069 -0.00024
Si1 -0.00312 -0.00211 -0.00144
Si2 0.00432 -0.01422 0.00731
Si3 0.00585 -0.26932 -0.11541
Si4 0.00574 0.01673 0.00113
Si5 0.06238 -0.11807 -0.12162
Cu1 0.00104 -0.00112 0.00154
Cu2 -0.00502 -0.00190 0.00179
Cu3 0.00047 0.00537 0.00510
Cu4 0.00053 -0.00240 -0.00522
Cu5 0.00066 0.00220 0.00526
Cu6 -0.00036 -0.00104 0.00142
Cu7 0.00072 -0.00104 0.00102
Cu8 -0.00122 0.00176 -0.00221
Se1 0.00116 -0.00371 0.00165
Se2 -0.00096 0.00364 0.00608
Se3 0.00046 0.00029 -0.00205
Sr1 0.00101 0.01990 -0.01036
Sr2 -0.00071 0.00030 0.00346
Sr3 0.00035 0.00161 0.00214
Sr4 0.00318 -0.00337 -0.00281

O2 moved by -0.00002 -0.00444 0.01433
O1 -0.00217 0.01010 -0.00904
O2 0.07241 -0.16790 -0.30833
O3 0.00159 -0.00143 0.00317
O4 0.00283 -0.00002 0.00589
O5 0.00856 0.01899 0.03077
O6 0.00719 -0.00253 0.00607
O7 -0.00052 -0.00097 0.00451
O8 -0.00062 0.00401 0.00290
O9 0.00151 -0.00048 -0.00254
O10 -0.00196 -0.00228 -0.00259
O11 0.00063 0.00137 -0.00029
O12 -0.00351 -0.00452 -0.01001
O13 -0.00329 0.00143 0.00259
O14 0.00112 0.00258 0.00322
O15 -0.00222 0.00405 -0.01146
O16 -0.02392 0.00398 0.02365
O17 0.00266 -0.00284 0.00480
O18 0.00650 0.02219 0.03117
O19 -0.00525 -0.00114 0.00496
O20 0.00558 -0.00025 -0.00012
O21 0.00090 -0.00172 -0.00255
O22 0.00027 -0.00253 0.00185
O23 -0.00152 -0.00190 -0.00051
O24 0.00122 0.00017 0.00405
Si1 -0.00357 0.00195 -0.00140
Si2 -0.00555 0.00849 -0.01701
Si3 0.00065 0.03219 0.06912
Si4 -0.00399 0.00317 0.00510
Si5 -0.05641 0.06500 0.18514
Cu1 0.00347 0.00164 0.00073
Cu2 -0.00050 -0.00034 -0.00024
Cu3 -0.00031 0.00030 0.00045
Cu4 0.00008 0.00287 0.00050
Cu5 0.00306 -0.00083 -0.00245
Cu6 -0.00114 -0.00076 -0.00605
Cu7 -0.00089 0.00041 -0.00187
Cu8 0.00007 0.00049 0.00314
Se1 0.00187 -0.00489 -0.00412
Se2 -0.00074 0.00219 -0.00158
Se3 -0.00477 0.00586 -0.00679
Sr1 -0.00008 0.00843 0.00132
Sr2 -0.00091 0.00048 -0.00528
Sr3 -0.00114 -0.00007 -0.00624
Sr4 0.00283 -0.00494 0.00538

O2 moved by 0.00002 0.00444 -0.01433
O1 0.00453 -0.00868 0.00982
O2 -0.07838 0.17594 0.31577
O3 0.00000 0.00200 -0.00905
O4 -0.00396 0.00011 -0.00667
O5 -0.00748 -0.02164 -0.03473
O6 -0.00348 0.00592 -0.00554
O7 -0.00183 -0.00273 -0.00058
O8 0.00022 0.00326 -0.00129
O9 0.00105 -0.00266 0.00071
O10 -0.00198 -0.00133 0.00574
O11 0.00111 0.00085 -0.00142
O12 0.00293 0.00696 0.01408
O13 -0.00489 0.00104 -0.00291
O14 0.00208 0.00184 -0.00282
O15 -0.00068 -0.00318 0.00951
O16 0.01629 -0.00465 -0.02767
O17 0.00131 -0.00073 0.00066
O18 -0.00666 -0.02385 -0.03470
O19 0.00151 0.00123 0.00695
O20 0.00298 0.00461 0.00585
O21 0.00045 0.00165 -0.00386
O22 -0.00185 -0.00015 -0.00116
O23 -0.00114 0.00412 -0.00691
O24 -0.00105 0.00071 -0.00291
Si1 0.00304 -0.00966 -0.00159
Si2 0.00505 -0.00969 0.01661
Si3 0.00093 -0.03756 -0.07110
Si4 -0.00146 0.00329 -0.00869
Si5 0.06487 -0.07540 -0.18654
Cu1 0.00081 -0.00204 0.00168
Cu2 -0.00080 0.00179 -0.00082
Cu3 -0.00211 0.00088 0.00035
Cu4 0.00140 -0.00286 -0.00146
Cu5 0.00047 0.00114 0.00681
Cu6 0.00123 -0.00125 0.00541
Cu7 0.00131 -0.00169 0.00229
Cu8 -0.00040 -0.00059 -0.00143
Se1 0.00014 -0.00252 0.00178
Se2 -0.00032 0.00395 0.00670
Se3 0.00008 -0.00269 0.00499
Sr1 0.00021 -0.00751 -0.00418
Sr2 -0.00110 0.00014 0.00745
Sr3 0.00082 0.00173 0.00354
Sr4 0.00476 -0.00010 -0.00867

O3 moved by 0.01500 0.00002 -0.00001
O1 -0.00109 0.00081 0.00065
O2 -0.00206 -0.00140 -0.00094
O3 -0.41672 -0.10988 0.06589
O4 0.03852 0.01797 -0.00153
O5 -0.00990 0.00519 -0.01796
O6 0.03228 -0.01197 -0.02406
O7 -0.00038 -0.00100 0.00350
O8 0.00401 0.00679 0.00764
O9 0.00231 -0.00093 -0.00159
O10 -0.00176 -0.00122 0.00220
O11 0.00060 0.00171 0.00068
O12 0.00072 0.00205 0.00117
O13 -0.00536 0.00054 -0.00269
O14 0.00405 -0.00256 -0.00040
O15 -0.00177 0.00009 -0.00096
O16 -0.00425 -0.00059 -0.00079
O17 0.00188 -0.00511 0.00173
O18 -0.00006 -0.00038 -0.00097
O19 0.00269 0.00294 0.00846
O20 0.00765 0.00093 0.00297
O21 0.00031 -0.00005 -0.00300
O22 -0.00116 -0.00104 -0.00082
O23 0.01367 0.00712 -0.00237
O24 -0.00037 0.00122 -0.00054
Si1 -0.02363 0.00140 -0.00604
Si2 0.26494 0.08937 -0.11819
Si3 0.00648 -0.00131 0.00446
Si4 -0.00485 0.00256 -0.00255
Si5 0.00260 -0.00144 0.00270
Cu1 0.09122 0.00828 0.08150
Cu2 -0.00057 -0.00079 0.00074
Cu3 -0.00075 0.00074 0.00044
Cu4 0.00062 0.00004 -0.00124
Cu5 0.00130 0.00000 0.00257
Cu6 -0.00127 0.00029 -0.00105
Cu7 0.00604 -0.00600 0.00392
Cu8 -0.00021 0.00008 0.00046
Se1 0.00366 -0.00652 -0.00520
Se2 0.00093 0.00767 0.00313
Se3 -0.00065 0.00093 -0.00024
Sr1 0.00390 0.00057 -0.00202
Sr2 -0.01559 0.00351 0.00494
Sr3 -0.00126 -0.00739 -0.00125
Sr4 0.00328 -0.00320 -0.00336

O3 moved by -0.01500 -0.00002 0.00001
O1 0.00332 0.00083 0.00041
O2 0.00121 0.00001 -0.00215
O3 0.40261 0.10182 -0.05249
O4 -0.03864 -0.01716 0.00065
O5 0.01051 -0.00851 0.01378
O6 -0.02829 0.01521 0.02380
O7 -0.00199 -0.00268 0.00047
O8 -0.00449 0.00045 -0.00600
O9 0.00025 -0.00220 -0.00023
O10 -0.00215 -0.00237 0.00093
O11 0.00114 0.00052 -0.00244
O12 -0.00115 0.00068 0.00295
O13 -0.00284 0.00195 0.00239
O14 -0.00083 0.00706 0.00084
O15 -0.00109 0.00059 -0.00128
O16 -0.00405 0.00004 -0.00271
O17 0.00207 0.00166 0.00373
O18 0.00019 -0.00064 -0.00190
O19 -0.00643 -0.00291 0.00313
O20 0.00093 0.00343 0.00278
O21 0.00105 -0.00004 -0.00342
O22 -0.00040 -0.00164 0.00152
O23 -0.01640 -0.00496 -0.00504
O24 0.00055 -0.00037 0.00173
Si1 0.02299 -0.00911 0.00301
Si2 -0.24662 -0.08168 0.10491
Si3 -0.00480 -0.00323 -0.00535
Si4 -0.00068 0.00385 -0.00113
Si5 0.00117 -0.00095 0.00459
Cu1 -0.09103 -0.00910 -0.08474
Cu2 -0.00069 0.00224 -0.00178
Cu3 -0.00164 0.00044 0.00040
Cu4 0.00085 0.00003 0.00033
Cu5 0.00224 0.00031 0.00174
Cu6 0.00136 -0.00232 0.00039
Cu7 -0.00546 0.00447 -0.00337
Cu8 -0.00011 -0.00018 0.00128
Se1 -0.00158 -0.00090 0.00287
Se2 -0.00203 -0.00154 0.00209
Se3 -0.00410 0.00230 -0.00159
Sr1 -0.00374 0.00030 -0.00094
Sr2 0.01353 -0.00287 -0.00285
Sr3 0.00095 0.00902 -0.00149
Sr4 0.00430 -0.00185 0.00015

O3 moved by -0.00394 0.01447 0.00004
O1 -0.00102 0.00241 -0.00100
O2 -0.00046 -0.00296 -0.00418
O3 0.00668 -0.08811 0.04171
O4 0.01059 -0.00563 0.00036
O5 0.01170 0.01245 -0.03312
O6 -0.02152 0.00235 0.01657
O7 -0.00167 -0.00241 0.00250
O8 -0.00493 0.00068 -0.00557
O9 0.00201 0.00002 -0.00067
O10 -0.00165 -0.00115 0.00131
O11 0.00116 0.00093 -0.00167
O12 0.00133 0.00399 -0.00222
O13 -0.00397 0.00199 0.00088
O14 0.00101 0.00736 -0.00049
O15 -0.00121 0.00031 -0.00105
O16 -0.00391 -0.00018 -0.00287
O17 -0.00422 0.01879 0.00556
O18 0.00005 -0.00062 -0.00215
O19 -0.00229 -0.00746 0.00784
O20 0.00263 0.00491 0.00425
O21 0.00131 -0.00019 -0.00399
O22 -0.00056 -0.00181 0.00052
O23 -0.00155 0.00126 -0.00379
O24 0.00030 0.00037 -0.00012
Si1 0.00835 -0.00709 -0.00287
Si2 0.00866 0.05250 -0.01152
Si3 0.00695 -0.00241 0.01232
Si4 -0.00364 -0.00062 -0.00138
Si5 0.00099 -0.00034 0.00518
Cu1 -0.01449 0.01392 -0.01251
Cu2 -0.00144 0.00272 -0.00113
Cu3 -0.00122 0.00046 0.00055
Cu4 0.00059 -0.00001 0.00090
Cu5 0.00184 0.00001 0.00194
Cu6 0.00131 -0.00308 0.00124
Cu7 -0.00097 0.00359 -0.00526
Cu8 -0.00006 -0.00010 0.00134
Se1 0.00033 -0.00040 -0.00093
Se2 0.00306 -0.00446 0.00184
Se3 -0.00331 0.00224 0.00047
Sr1 -0.00069 -0.00331 -0.00458
Sr2 0.00108 0.00367 -0.00080
Sr3 -0.00122 -0.00203 -0.00225
Sr4 0.00411 -0.00258 -0.00121

O3 moved by 0.00394 -0.01447 -0.00004
O1 0.00323 -0.00078 0.00205
O2 -0.00040 0.00155 0.00110
O3 -0.00486 0.09121 -0.04986
O4 -0.01188 0.00561 -0.00115
O5 -0.01063 -0.01562 0.02830
O6 0.02524 0.00123 -0.01637
O7 -0.00067 -0.00129 0.00142
O8 0.00456 0.00655 0.00721
O9 0.00054 -0.00316 -0.00114
O10 -0.00226 -0.00243 0.00183
O11 0.00060 0.00128 -0.00008
O12 -0.00174 -0.00123 0.00631
O13 -0.00416 0.00055 -0.00106
O14 0.00209 -0.00292 0.00099
O15 -0.00165 0.00038 -0.00117
O16 -0.00438 -0.00036 -0.00061
O17 0.00821 -0.02261 -0.00001
O18 0.00008 -0.00040 -0.00071
O19 -0.00150 0.00748 0.00395
O20 0.00592 -0.00049 0.00154
O21 0.00006 0.00009 -0.00243
O22 -0.00101 -0.00088 0.00017
O23 -0.00109 0.00103 -0.00363
O24 -0.00013 0.00050 0.00128
Si1 -0.00881 -0.00070 -0.00021
Si2 -0.01100 -0.05505 0.01235
Si3 -0.00521 -0.00212 -0.01313
Si4 -0.00191 0.00698 -0.00233
Si5 0.00278 -0.00206 0.00207
Cu1 0.01954 -0.01437 0.01591
Cu2 0.00021 -0.00127 0.00005
Cu3 -0.00118 0.00072 0.00028
Cu4 0.00088 0.00007 -0.00181
Cu5 0.00171 0.00031 0.00237
Cu6 -0.00121 0.00105 -0.00194
Cu7 0.00196 -0.00572 0.00648
Cu8 -0.00026 0.00001 0.00040
Se1 0.00164 -0.00697 -0.00136
Se2 -0.00412 0.01046 0.00299
Se3 -0.00143 0.00099 -0.00230
Sr1 0.00083 0.00414 0.00170
Sr2 -0.00303 -0.00304 0.00300
Sr3 0.00095 0.00373 -0.00045
Sr4 0.00348 -0.00248 -0.00203

O3 moved by -0.00002 -0.00444 0.01433
O1 0.00427 -0.00148 0.00418
O2 -0.00100 0.00242 0.00605
O3 0.08663 0.09704 -0.26173
O4 0.00312 0.00443 -0.01280
O5 -0.01625 -0.03398 0.03405
O6 -0.02153 0.01179 0.00481
O7 0.00064 -0.00096 0.00169
O8 0.00768 0.00917 0.01063
O9 -0.00038 -0.00298 -0.00182
O10 -0.00287 -0.00166 0.00445
O11 0.00138 0.00138 0.00348
O12 -0.00315 -0.00164 0.01080
O13 -0.00363 0.00059 -0.00212
O14 -0.00030 0.00403 -0.00003
O15 -0.00163 0.00093 0.00211
O16 -0.00499 -0.00066 0.00204
O17 0.00395 -0.00943 -0.00100
O18 0.00053 -0.00030 0.00202
O19 -0.00091 0.00310 0.00092
O20 0.00250 0.00404 0.00393
O21 -0.00089 -0.00069 -0.00054
O22 -0.00118 -0.00212 0.00303
O23 -0.00158 0.00395 -0.01046
O24 0.00004 -0.00007 0.00240
Si1 0.00697 -0.00971 0.00396
Si2 -0.13466 -0.06967 0.13278
Si3 -0.00752 0.00018 -0.02332
Si4 0.00133 0.00622 -0.00579
Si5 0.00332 -0.00287 -0.00437
Cu1 0.07738 0.00168 0.09696
Cu2 0.00007 0.00014 -0.00041
Cu3 -0.00101 -0.00012 -0.00102
Cu4 0.00086 0.00011 -0.00400
Cu5 0.00196 0.00000 0.00088
Cu6 -0.00133 0.00080 -0.00283
Cu7 -0.00256 -0.00354 0.00721
Cu8 -0.00023 -0.00016 -0.00100
Se1 -0.00081 -0.00851 -0.00466
Se2 -0.00108 -0.00101 0.00590
Se3 -0.00129 0.00318 -0.00561
Sr1 -0.00081 -0.00281 -0.00300
Sr2 0.00390 0.00041 0.00478
Sr3 0.00158 0.00148 0.00355
Sr4 0.00349 -0.00270 -0.00612

O3 moved by 0.00002 0.00444 -0.01433
O1 -0.00211 0.00315 -0.00314
O2 0.00015 -0.00386 -0.00918
O3 -0.08946 -0.09780 0.26140
O4 -0.00461 -0.00445 0.01203
O5 0.01776 0.03187 -0.03938
O6 0.02530 -0.00845 -0.00427
O7 -0.00294 -0.00272 0.00222
O8 -0.00795 -0.00191 -0.00889
O9 0.00297 -0.00015 0.00004
O10 -0.00104 -0.00191 -0.00130
O11 0.00039 0.00082 -0.00521
O12 0.00278 0.00443 -0.00680
O13 -0.00457 0.00196 0.00185
O14 0.00347 0.00042 0.00046
O15 -0.00122 -0.00025 -0.00433
O16 -0.00330 0.00010 -0.00554
O17 0.00002 0.00591 0.00646
O18 -0.00040 -0.00072 -0.00490
O19 -0.00304 -0.00312 0.01095
O20 0.00605 0.00039 0.00185
O21 0.00227 0.00059 -0.00589
O22 -0.00039 -0.00058 -0.00233
O23 -0.00109 -0.00171 0.00304
O24 0.00012 0.00092 -0.00125
Si1 -0.00742 0.00191 -0.00708
Si2 0.14251 0.07081 -0.13525
Si3 0.00938 -0.00472 0.02277
Si4 -0.00692 0.00009 0.00210
Si5 0.00044 0.00050 0.01168
Cu1 -0.07815 -0.00283 -0.09810
Cu2 -0.00130 0.00133 -0.00067
Cu3 -0.00138 0.00129 0.00185
Cu4 0.00061 -0.00004 0.00310
Cu5 0.00158 0.00031 0.00344
Cu6 0.00142 -0.00282 0.00216
Cu7 0.00355 0.00129 -0.00612
Cu8 -0.00009 0.00007 0.00274
Se1 0.00274 0.00113 0.00239
Se2 0.00006 0.00700 -0.00086
Se3 -0.00347 0.00008 0.00379
Sr1 0.00095 0.00364 0.00003
Sr2 -0.00585 0.00016 -0.00255
Sr3 -0.00188 0.00023 -0.00627
Sr4 0.00409 -0.00236 0.00290

O4 moved by 0.01500 0.00002 -0.00001
O1 0.00603 -0.00044 0.00280
O2 0.00001 0.00155 0.00269
O3 0.03893 0.02208 0.00790
O4 -0.36042 -0.13775 -0.24967
O5 0.01782 -0.00695 0.03236
O6 -0.00941 0.00729 0.00431
O7 -0.00627 -0.00013 0.00860
O8 -0.00374 0.00307 -0.00061
O9 -0.00155 0.00274 -0.00480
O10 -0.00218 -0.00152 0.00055
O11 0.00015 0.00010 -0.00092
O12 -0.00266 -0.00103 0.00425
O13 -0.00212 0.00029 -0.00113
O14 0.01029 0.00679 -0.00009
O15 -0.00152 0.00085 -0.00048
O16 -0.00440 -0.00009 -0.00125
O17 0.00304 0.00008 0.00169
O18 0.00064 -0.00028 -0.00041
O19 -0.00220 -0.00310 0.00530
O20 0.00154 0.00225 0.00244
O21 0.00036 -0.00014 -0.00238
O22 0.00199 -0.00083 0.00397
O23 0.00101 -0.00212 -0.00860
O24 0.00273 -0.00208 0.00383
Si1 0.00840 -0.00087 0.00448
Si2 0.28688 0.11564 0.18349
Si3 -0.00380 0.00121 -0.01475
Si4 0.00231 0.00468 0.00061
Si5 0.00212 -0.00250 0.00127
Cu1 -0.00274 -0.00098 -0.00306
Cu2 -0.00219 0.00049 0.00039
Cu3 -0.00158 0.00016 -0.00010
Cu4 0.00091 0.00035 -0.00071
Cu5 0.00143 -0.00038 0.00087
Cu6 0.00030 -0.00129 -0.00014
Cu7 0.00288 -0.00412 0.00258
Cu8 -0.00022 -0.00024 0.00081
Se1 0.00741 -0.00109 0.00119
Se2 -0.00975 0.00363 0.00854
Se3 -0.00432 0.00241 -0.00348
Sr1 -0.00162 -0.00126 -0.00261
Sr2 0.01513 -0.00956 0.01194
Sr3 0.00627 0.00515 -0.00014
Sr4 0.00413 -0.00209 -0.00154

O4 moved by -0.01500 -0.00002 0.00001
O1 -0.00384 0.00209 -0.00174
O2 -0.00086 -0.00297 -0.00581
O3 -0.03824 -0.02214 -0.01403
O4 0.37424 0.15000 0.26509
O5 -0.01697 0.00381 -0.03720
O6 0.01317 -0.00349 -0.00358
O7 0.00386 -0.00356 -0.00475
O8 0.00336 0.00423 0.00211
O9 0.00407 -0.00585 0.00301
O10 -0.00173 -0.00206 0.00260
O11 0.00161 0.00211 -0.00084
O12 0.00227 0.00381 -0.00018
O13 -0.00601 0.00219 0.00083
O14 -0.00698 -0.00227 0.00057
O15 -0.00133 -0.00017 -0.00173
O16 -0.00390 -0.00046 -0.00225
O17 0.00094 -0.00364 0.00377
O18 -0.00051 -0.00075 -0.00246
O19 -0.00154 0.00314 0.00656
O20 0.00697 0.00218 0.00334
O21 0.00101 0.00004 -0.00404
O22 -0.00352 -0.00186 -0.00324
O23 -0.00374 0.00425 0.00117
O24 -0.00253 0.00288 -0.00267
Si1 -0.00861 -0.00692 -0.00751
Si2 -0.30265 -0.12785 -0.20079
Si3 0.00556 -0.00577 0.01398
Si4 -0.00786 0.00168 -0.00433
Si5 0.00164 0.00012 0.00600
Cu1 0.00700 0.00054 0.00561
Cu2 0.00094 0.00098 -0.00140
Cu3 -0.00082 0.00101 0.00093
Cu4 0.00056 -0.00029 -0.00019
Cu5 0.00213 0.00069 0.00344
Cu6 -0.00022 -0.00072 -0.00054
Cu7 -0.00250 0.00285 -0.00220
Cu8 -0.00009 0.00014 0.00093
Se1 -0.00551 -0.00631 -0.00334
Se2 0.00864 0.00242 -0.00341
Se3 -0.00042 0.00084 0.00164
Sr1 0.00172 0.00208 -0.00033
Sr2 -0.01619 0.00940 -0.00886
Sr3 -0.00660 -0.00346 -0.00255
Sr4 0.00346 -0.00295 -0.00168

O4 moved by -0.00394 0.01447 0.00004
O1 -0.00101 0.00231 -0.00065
O2 -0.00041 -0.00303 -0.00323
O3 0.00773 -0.00643 -0.00163
O4 -0.04471 -0.14604 -0.04475
O5 -0.01648 -0.00746 -0.02784
O6 0.01218 0.02237 0.02808
O7 -0.00133 -0.00510 0.01050
O8 0.00399 0.00258 -0.00760
O9 0.00275 0.00219 -0.00785
O10 -0.00202 -0.00045 0.00074
O11 0.00065 -0.00033 -0.00036
O12 0.00002 0.00259 0.00041
O13 -0.00905 0.00380 0.00112
O14 0.00261 0.00001 0.00138
O15 -0.00107 0.00043 0.00005
O16 -0.00403 -0.00014 -0.00157
O17 0.00336 0.00012 0.00161
O18 0.00023 -0.00042 -0.00114
O19 -0.00440 -0.00053 0.00744
O20 0.00142 0.00744 0.00528
O21 0.00088 0.00020 -0.00302
O22 -0.00271 -0.00083 -0.00291
O23 -0.00943 0.01357 -0.00372
O24 0.00069 0.00527 0.00336
Si1 0.01453 -0.01488 -0.01045
Si2 0.04420 0.08760 0.05101
Si3 0.00309 -0.00300 0.00711
Si4 0.00032 -0.00136 0.00117
Si5 0.00110 -0.00038 0.00284
Cu1 0.00343 0.00076 -0.00008
Cu2 -0.00151 0.00190 0.00068
Cu3 -0.00109 0.00077 0.00045
Cu4 0.00052 0.00006 0.00040
Cu5 0.00125 0.00019 0.00158
Cu6 0.00040 -0.00209 -0.00113
Cu7 0.00017 -0.00177 0.00035
Cu8 -0.00014 -0.00005 0.00103
Se1 0.00258 0.00694 -0.00317
Se2 0.00477 0.00267 0.00488
Se3 -0.00329 -0.00047 -0.00067
Sr1 -0.00272 -0.00410 -0.00265
Sr2 -0.01427 0.01550 -0.00555
Sr3 0.00257 0.02246 0.00164
Sr4 0.00423 -0.00286 -0.00314

O4 moved by 0.00394 -0.01447 -0.00004
O1 0.00323 -0.00069 0.00173
O2 -0.00044 0.00164 0.00017
O3 -0.00591 0.00722 -0.00420
O4 0.04076 0.14213 0.04179
O5 0.01744 0.00410 0.02349
O6 -0.00885 -0.01904 -0.02817
O7 -0.00099 0.00136 -0.00654
O8 -0.00443 0.00469 0.00926
O9 -0.00015 -0.00535 0.00595
O10 -0.00189 -0.00313 0.00240
O11 0.00110 0.00254 -0.00137
O12 -0.00045 0.00015 0.00370
O13 0.00077 -0.00128 -0.00139
O14 0.00060 0.00438 -0.00097
O15 -0.00179 0.00025 -0.00226
O16 -0.00427 -0.00040 -0.00191
O17 0.00067 -0.00368 0.00383
O18 -0.00010 -0.00060 -0.00171
O19 0.00074 0.00068 0.00445
O20 0.00713 -0.00302 0.00047
O21 0.00047 -0.00029 -0.00336
O22 0.00117 -0.00184 0.00364
O23 0.00687 -0.01141 -0.00380
O24 -0.00048 -0.00436 -0.00211
Si1 -0.01498 0.00708 0.00759
Si2 -0.04363 -0.08661 -0.05019
Si3 -0.00136 -0.00155 -0.00803
Si4 -0.00584 0.00775 -0.00485
Si5 0.00267 -0.00202 0.00440
Cu1 0.00074 -0.00118 0.00254
Cu2 0.00024 -0.00042 -0.00174
Cu3 -0.00131 0.00041 0.00037
Cu4 0.00095 0.00001 -0.00132
Cu5 0.00230 0.00012 0.00274
Cu6 -0.00032 0.00007 0.00043
Cu7 0.00031 0.00045 0.00007
Cu8 -0.00018 -0.00004 0.00069
Se1 -0.00060 -0.01431 0.00092
Se2 -0.00578 0.00355 0.00029
Se3 -0.00146 0.00369 -0.00121
Sr1 0.00285 0.00494 -0.00029
Sr2 0.01316 -0.01530 0.00848
Sr3 -0.00232 -0.01848 -0.00390
Sr4 0.00335 -0.00219 -0.00011

O4 moved by -0.00002 -0.00444 0.01433
O1 0.00334 -0.00283 0.00589
O2 -0.00081 0.00334 0.00599
O3 -0.00537 0.00113 -0.01646
O4 -0.20065 -0.05068 -0.23864
O5 0.03541 -0.00571 0.03496
O6 0.00600 0.02273 0.00623
O7 -0.00168 0.00554 0.02128
O8 -0.00546 -0.00262 0.01280
O9 0.00102 -0.00920 0.00346
O10 -0.00250 -0.00249 0.00647
O11 0.00026 0.00184 0.00482
O12 -0.00205 -0.00013 0.00922
O13 -0.00474 0.00167 -0.00267
O14 0.00456 0.00497 -0.00242
O15 -0.00176 0.00076 0.00238
O16 -0.00485 -0.00102 0.00151
O17 0.00105 -0.00051 -0.00008
O18 0.00115 0.00003 0.00215
O19 -0.00337 0.00326 0.00591
O20 0.00317 0.00266 0.00387
O21 -0.00059 -0.00065 -0.00077
O22 0.00023 -0.00202 0.00444
O23 -0.00217 0.00014 -0.01149
O24 0.00114 -0.00240 0.00151
Si1 0.00984 -0.01006 0.00366
Si2 0.14233 0.05746 0.16354
Si3 -0.00137 -0.00048 -0.01996
Si4 -0.00328 0.00663 -0.01045
Si5 0.00295 -0.00244 -0.00392
Cu1 0.00167 -0.00191 0.00432
Cu2 0.00001 0.00088 -0.00096
Cu3 -0.00044 -0.00040 -0.00113
Cu4 0.00065 0.00032 -0.00463
Cu5 -0.00006 -0.00101 0.00103
Cu6 -0.00017 -0.00055 -0.00113
Cu7 0.00192 0.00060 0.00336
Cu8 -0.00042 -0.00004 -0.00155
Se1 0.01210 -0.00598 -0.01352
Se2 -0.00093 0.00269 0.00924
Se3 -0.00178 0.00352 -0.00486
Sr1 -0.00073 0.00042 -0.00318
Sr2 0.01271 -0.01039 0.01833
Sr3 -0.00004 -0.00366 0.00859
Sr4 0.00370 -0.00341 -0.00717

O4 moved by 0.00002 0.00444 -0.01433
O1 -0.00119 0.00451 -0.00486
O2 -0.00005 -0.00477 -0.00910
O3 0.00723 -0.00042 0.01067
O4 0.20469 0.05562 0.23800
O5 -0.03544 0.00261 -0.03997
O6 -0.00249 -0.01946 -0.00567
O7 -0.00054 -0.00896 -0.01694
O8 0.00494 0.00959 -0.01082
O9 0.00157 0.00619 -0.00530
O10 -0.00141 -0.00108 -0.00332
O11 0.00150 0.00039 -0.00650
O12 0.00165 0.00291 -0.00513
O13 -0.00342 0.00079 0.00234
O14 -0.00134 -0.00053 0.00281
O15 -0.00109 -0.00007 -0.00458
O16 -0.00344 0.00046 -0.00499
O17 0.00292 -0.00305 0.00554
O18 -0.00101 -0.00104 -0.00501
O19 -0.00031 -0.00320 0.00603
O20 0.00537 0.00179 0.00193
O21 0.00197 0.00055 -0.00565
O22 -0.00180 -0.00067 -0.00374
O23 -0.00051 0.00213 0.00408
O24 -0.00097 0.00323 -0.00039
Si1 -0.01027 0.00223 -0.00679
Si2 -0.14858 -0.06283 -0.16506
Si3 0.00313 -0.00408 0.01927
Si4 -0.00226 -0.00029 0.00673
Si5 0.00081 0.00006 0.01118
Cu1 0.00254 0.00152 -0.00191
Cu2 -0.00128 0.00059 -0.00008
Cu3 -0.00194 0.00157 0.00196
Cu4 0.00082 -0.00024 0.00368
Cu5 0.00358 0.00131 0.00330
Cu6 0.00025 -0.00145 0.00046
Cu7 -0.00145 -0.00189 -0.00289
Cu8 0.00009 -0.00006 0.00328
Se1 -0.01008 -0.00150 0.01113
Se2 -0.00016 0.00347 -0.00413
Se3 -0.00294 -0.00027 0.00305
Sr1 0.00085 0.00039 0.00021
Sr2 -0.01359 0.01034 -0.01553
Sr3 -0.00025 0.00528 -0.01124
Sr4 0.00389 -0.00166 0.00391

O5 moved by 0.01500 0.00002 -0.00001
O1 0.02598 -0.01701 0.02662
O2 -0.00668 0.00561 0.00882
O3 -0.00934 0.00918 -0.01807
O4 0.01695 -0.01295 0.03302
O5 -0.16810 0.10308 -0.20632
O6 0.00957 -0.02433 0.00270
O7 -0.00151 -0.00137 0.00445
O8 -0.00149 0.00255 0.00169
O9 0.01051 0.00524 -0.00425
O10 0.00003 -0.00135 -0.00057
O11 0.00064 0.00121 -0.00036
O12 -0.00575 0.01030 -0.01447
O13 -0.00534 0.00059 -0.00150
O14 0.00405 0.00237 -0.00191
O15 -0.00226 0.00058 -0.00106
O16 -0.00483 -0.00073 -0.00095
O17 0.00272 -0.00325 0.00225
O18 0.00051 0.00010 -0.00018
O19 0.00253 0.00060 0.00573
O20 0.00504 0.00147 0.00131
O21 0.00038 0.00055 -0.00153
O22 -0.00051 -0.00144 0.00125
O23 0.00417 0.00319 -0.00444
O24 0.00073 0.00047 0.00211
Si1 -0.01467 -0.00207 0.00028
Si2 0.06185 -0.05666 0.05854
Si3 0.07560 -0.02052 0.10508
Si4 -0.00384 -0.00292 0.00425
Si5 0.00395 -0.00334 0.00046
Cu1 0.00443 0.00011 0.00401
Cu2 -0.00418 -0.00093 0.00333
Cu3 -0.00097 0.00070 0.00007
Cu4 0.00022 0.00040 0.00037
Cu5 0.00145 -0.00001 0.00183
Cu6 -0.00004 -0.00112 -0.00052
Cu7 0.00183 -0.00136 0.00092
Cu8 -0.00231 0.00086 -0.00061
Se1 0.00351 -0.00308 -0.00441
Se2 0.00191 0.00331 0.00186
Se3 -0.00212 0.00193 -0.00291
Sr1 0.00008 0.00600 0.00146
Sr2 -0.00556 0.00249 -0.00127
Sr3 -0.00241 -0.00510 -0.00548
Sr4 0.00327 -0.00334 -0.00158

O5 moved by -0.01500 -0.00002 0.00001
O1 -0.02426 0.01916 -0.02626
O2 0.00595 -0.00700 -0.01187
O3 0.01108 -0.00855 0.01218
O4 -0.01786 0.01289 -0.03314
O5 0.16889 -0.10588 0.20289
O6 -0.00613 0.02753 -0.00224
O7 -0.00082 -0.00231 -0.00050
O8 0.00108 0.00470 -0.00008
O9 -0.00776 -0.00816 0.00242
O10 -0.00397 -0.00223 0.00369
O11 0.00111 0.00100 -0.00138
O12 0.00524 -0.00763 0.01868
O13 -0.00284 0.00190 0.00123
O14 -0.00086 0.00204 0.00233
O15 -0.00060 0.00012 -0.00117
O16 -0.00347 0.00019 -0.00254
O17 0.00126 -0.00032 0.00322
O18 -0.00037 -0.00110 -0.00267
O19 -0.00625 -0.00055 0.00619
O20 0.00350 0.00292 0.00446
O21 0.00100 -0.00065 -0.00491
O22 -0.00106 -0.00125 -0.00058
O23 -0.00686 -0.00096 -0.00294
O24 -0.00055 0.00040 -0.00097
Si1 0.01423 -0.00565 -0.00335
Si2 -0.06345 0.05426 -0.05763
Si3 -0.07278 0.01638 -0.10831
Si4 -0.00157 0.00935 -0.00783
Si5 -0.00013 0.00091 0.00677
Cu1 -0.00015 -0.00044 -0.00166
Cu2 0.00285 0.00240 -0.00441
Cu3 -0.00142 0.00047 0.00077
Cu4 0.00125 -0.00033 -0.00130
Cu5 0.00209 0.00032 0.00250
Cu6 0.00012 -0.00089 -0.00017
Cu7 -0.00139 0.00005 -0.00049
Cu8 0.00201 -0.00096 0.00237
Se1 -0.00150 -0.00433 0.00209
Se2 -0.00297 0.00293 0.00338
Se3 -0.00262 0.00130 0.00111
Sr1 0.00005 -0.00520 -0.00440
Sr2 0.00353 -0.00187 0.00343
Sr3 0.00209 0.00675 0.00273
Sr4 0.00431 -0.00171 -0.00164

O5 moved by -0.00394 0.01447 0.00004
O1 -0.03016 0.00931 -0.02621
O2 0.00423 -0.00132 0.01673
O3 0.00988 0.01374 -0.02706
O4 -0.01021 -0.00372 -0.01536
O5 0.14222 -0.30189 0.28588
O6 -0.02677 0.04583 -0.00432
O7 -0.00083 -0.00234 0.00003
O8 -0.00007 0.00273 -0.00132
O9 0.00724 0.00065 0.00054
O10 -0.00145 0.00122 0.00164
O11 0.00050 0.00185 -0.00359
O12 0.01350 0.00656 -0.02839
O13 -0.00326 0.00225 0.00075
O14 -0.00095 0.00184 0.00343
O15 -0.00162 0.00232 -0.00031
O16 -0.00496 -0.00148 -0.00162
O17 0.00105 0.00272 0.00337
O18 0.00023 0.00061 0.00003
O19 -0.00387 0.00008 0.00876
O20 0.00208 0.01544 0.00709
O21 0.00176 -0.00093 -0.00546
O22 -0.00095 -0.00143 -0.00144
O23 -0.00393 0.00583 -0.00474
O24 -0.00057 0.00074 -0.00175
Si1 0.01878 -0.01562 -0.01056
Si2 -0.07794 0.19129 -0.14708
Si3 -0.03346 0.04858 -0.05940
Si4 -0.01233 -0.00937 -0.00098
Si5 0.00504 -0.00427 -0.00026
Cu1 0.00455 0.00117 -0.00062
Cu2 0.00228 0.00494 -0.00329
Cu3 -0.00116 0.00018 0.00092
Cu4 0.00059 0.00071 0.00356
Cu5 0.00201 0.00013 0.00240
Cu6 0.00036 -0.00115 0.00042
Cu7 0.00238 -0.00415 0.00286
Cu8 0.00132 -0.00053 0.00306
Se1 -0.00090 -0.00218 0.00309
Se2 -0.00312 0.00176 0.00218
Se3 -0.00301 0.00160 0.00217
Sr1 -0.00058 -0.01183 -0.00553
Sr2 -0.00044 0.00000 0.00588
Sr3 -0.00126 0.00152 -0.00353
Sr4 0.00381 -0.00338 -0.00199

O5 moved by 0.00394 -0.01447 -0.00004
O1 0.03198 -0.00780 0.02686
O2 -0.00513 0.00014 -0.01962
O3 -0.00858 -0.01324 0.02153
O4 0.00915 0.00393 0.01474
O5 -0.14803 0.31212 -0.30638
O6 0.03124 -0.04392 0.00497
O7 -0.00151 -0.00135 0.00392
O8 -0.00033 0.00453 0.00293
O9 -0.00463 -0.00382 -0.00236
O10 -0.00247 -0.00482 0.00148
O11 0.00126 0.00036 0.00187
O12 -0.01381 -0.00418 0.03233
O13 -0.00491 0.00024 -0.00103
O14 0.00410 0.00257 -0.00294
O15 -0.00126 -0.00160 -0.00192
O16 -0.00336 0.00094 -0.00183
O17 0.00292 -0.00629 0.00210
O18 -0.00009 -0.00160 -0.00284
O19 0.00028 0.00007 0.00314
O20 0.00660 -0.01097 -0.00146
O21 -0.00040 0.00083 -0.00096
O22 -0.00062 -0.00126 0.00213
O23 0.00139 -0.00357 -0.00262
O24 0.00075 0.00014 0.00292
Si1 -0.01963 0.00782 0.00755
Si2 0.08319 -0.20334 0.16146
Si3 0.03574 -0.05403 0.05929
Si4 0.00670 0.01585 -0.00250
Si5 -0.00118 0.00178 0.00738
Cu1 -0.00028 -0.00156 0.00312
Cu2 -0.00355 -0.00348 0.00222
Cu3 -0.00124 0.00100 -0.00008
Cu4 0.00088 -0.00064 -0.00449
Cu5 0.00154 0.00017 0.00191
Cu6 -0.00028 -0.00086 -0.00112
Cu7 -0.00196 0.00286 -0.00245
Cu8 -0.00164 0.00043 -0.00131
Se1 0.00290 -0.00523 -0.00543
Se2 0.00202 0.00435 0.00300
Se3 -0.00171 0.00163 -0.00401
Sr1 0.00081 0.01271 0.00268
Sr2 -0.00157 0.00063 -0.00374
Sr3 0.00093 0.00015 0.00079
Sr4 0.00376 -0.00169 -0.00123

O5 moved by -0.00002 -0.00444 0.01433
O1 0.03740 -0.01517 0.01934
O2 0.00439 0.02408 0.03252
O3 -0.01661 -0.03975 0.03211
O4 0.03468 -0.01434 0.03424
O5 -0.22479 0.33346 -0.69878
O6 0.01544 -0.01978 -0.01004
O7 -0.00319 -0.00180 0.00674
O8 -0.00075 0.00513 0.00527
O9 -0.00136 -0.00304 -0.00895
O10 -0.00455 -0.00586 0.00041
O11 0.00129 -0.00009 0.00640
O12 -0.02529 -0.03384 0.05845
O13 -0.00326 0.00168 0.00144
O14 0.00044 0.00349 0.00463
O15 -0.00301 0.00257 0.00092
O16 -0.00640 0.00126 0.00461
O17 0.00122 -0.00102 0.00311
O18 0.00169 0.00163 0.00633
O19 -0.00061 0.00039 0.00121
O20 0.00603 -0.00957 -0.00506
O21 -0.00153 0.00008 0.00148
O22 -0.00016 -0.00172 0.00461
O23 -0.00101 -0.00195 -0.00693
O24 0.00192 0.00056 0.00650
Si1 -0.00971 0.00514 0.01094
Si2 0.08839 -0.19634 0.22036
Si3 0.09375 -0.05079 0.30288
Si4 0.01433 0.02389 0.01359
Si5 0.00892 -0.01041 -0.01363
Cu1 0.00507 -0.00140 0.00616
Cu2 -0.00608 -0.00260 0.00339
Cu3 -0.00133 0.00023 -0.00167
Cu4 0.00154 -0.00027 -0.00948
Cu5 0.00179 -0.00021 -0.00066
Cu6 -0.00022 -0.00123 -0.00367
Cu7 -0.00362 0.00463 -0.00373
Cu8 -0.00143 0.00035 -0.00219
Se1 0.00483 -0.00546 -0.01169
Se2 -0.00333 0.00095 0.00338
Se3 -0.00198 0.00254 -0.00966
Sr1 -0.00027 0.00918 0.00733
Sr2 -0.00292 0.00352 -0.00632
Sr3 -0.00255 -0.00585 -0.00243
Sr4 0.00285 -0.00225 -0.00345

O5 moved by 0.00002 0.00444 -0.01433
O1 -0.03586 0.01694 -0.01848
O2 -0.00542 -0.02579 -0.03583
O3 0.01764 0.03919 -0.03726
O4 -0.03498 0.01410 -0.03445
O5 0.22956 -0.32099 0.71105
O6 -0.01206 0.02362 0.01026
O7 0.00089 -0.00186 -0.00281
O8 0.00036 0.00210 -0.00366
O9 0.00382 -0.00016 0.00723
O10 0.00068 0.00234 0.00278
O11 0.00046 0.00231 -0.00816
O12 0.02566 0.03750 -0.05625
O13 -0.00493 0.00077 -0.00178
O14 0.00278 0.00093 -0.00424
O15 0.00016 -0.00189 -0.00313
O16 -0.00189 -0.00182 -0.00812
O17 0.00276 -0.00255 0.00236
O18 -0.00157 -0.00265 -0.00921
O19 -0.00308 -0.00030 0.01074
O20 0.00249 0.01407 0.01093
O21 0.00291 -0.00018 -0.00791
O22 -0.00142 -0.00097 -0.00393
O23 -0.00167 0.00421 -0.00052
O24 -0.00176 0.00031 -0.00537
Si1 0.00935 -0.01295 -0.01402
Si2 -0.07971 0.17641 -0.20548
Si3 -0.10506 0.04972 -0.33435
Si4 -0.02002 -0.01764 -0.01761
Si5 -0.00514 0.00803 0.02093
Cu1 -0.00073 0.00098 -0.00362
Cu2 0.00487 0.00408 -0.00449
Cu3 -0.00106 0.00094 0.00252
Cu4 -0.00008 0.00037 0.00867
Cu5 0.00175 0.00052 0.00499
Cu6 0.00029 -0.00077 0.00300
Cu7 0.00400 -0.00589 0.00414
Cu8 0.00111 -0.00046 0.00395
Se1 -0.00286 -0.00193 0.00935
Se2 0.00222 0.00528 0.00176
Se3 -0.00274 0.00070 0.00786
Sr1 0.00040 -0.00838 -0.01032
Sr2 0.00091 -0.00289 0.00851
Sr3 0.00225 0.00748 -0.00024
Sr4 0.00474 -0.00282 0.00020

O6 moved by 0.01500 0.00002 -0.00001
O1 0.00343 0.00332 0.00191
O2 0.00180 -0.00198 0.00361
O3 0.03089 -0.01547 -0.03195
O4 -0.01193 0.00765 0.00631
O5 0.00842 -0.02941 0.00358
O6 -0.49802 0.21043 0.07453
O7 -0.00175 -0.00201 0.00274
O8 -0.00110 0.00289 0.00023
O9 0.00479 -0.00352 -0.00118
O10 0.00262 -0.00324 -0.00042
O11 0.00047 0.00089 -0.00164
O12 -0.00223 -0.00387 0.00208
O13 -0.00606 0.00067 -0.00045
O14 0.00327 0.00241 -0.00124
O15 -0.00332 0.00073 -0.00011
O16 -0.00474 -0.00035 -0.00178
O17 0.00282 0.00204 -0.00003
O18 0.00076 0.00004 -0.00115
O19 0.03887 0.00893 -0.00525
O20 0.02149 -0.02587 -0.01197
O21 0.00117 0.00045 -0.00345
O22 -0.00036 -0.00094 0.00004
O23 0.03140 -0.01034 0.01418
O24 0.00116 0.00062 0.00198
Si1 0.31090 -0.10427 -0.01141
Si2 0.06991 -0.05045 -0.03387
Si3 -0.00224 0.00364 -0.01262
Si4 -0.01120 0.01374 0.00408
Si5 0.00291 -0.00263 0.00053
Cu1 -0.00548 -0.00572 -0.00597
Cu2 -0.00112 -0.00329 -0.00084
Cu3 -0.00122 0.00052 0.00048
Cu4 0.00076 0.00019 -0.00012
Cu5 0.00148 0.00007 0.00245
Cu6 0.00031 -0.00117 -0.00017
Cu7 0.00259 -0.00333 0.00355
Cu8 -0.00058 0.00021 0.00110
Se1 0.00262 -0.00284 -0.00035
Se2 0.00114 0.00448 0.00503
Se3 -0.00341 0.00105 -0.00081
Sr1 0.01135 0.00689 0.00200
Sr2 -0.00404 -0.00404 -0.00266
Sr3 -0.00213 0.00535 -0.00410
Sr4 0.00363 -0.00246 0.00314

O6 moved by -0.01500 -0.00002 0.00001
O1 -0.00118 -0.00171 -0.00085
O2 -0.00262 0.00060 -0.00675
O3 -0.02968 0.01639 0.02685
O4 0.01064 -0.00799 -0.00743
O5 -0.00728 0.02634 -0.00792
O6 0.47169 -0.19539 -0.07287
O7 -0.00057 -0.00167 0.00115
O8 0.00070 0.00436 0.00136
O9 -0.00219 0.00035 -0.00059
O10 -0.00650 -0.00036 0.00354
O11 0.00128 0.00133 -0.00013
O12 0.00182 0.00658 0.00199
O13 -0.00212 0.00179 0.00015
O14 -0.00009 0.00202 0.00166
O15 0.00046 -0.00003 -0.00211
O16 -0.00355 -0.00020 -0.00173
O17 0.00118 -0.00563 0.00551
O18 -0.00063 -0.00105 -0.00174
O19 -0.04141 -0.00858 0.01669
O20 -0.01271 0.02973 0.01750
O21 0.00021 -0.00053 -0.00299
O22 -0.00121 -0.00175 0.00063
O23 -0.03351 0.01218 -0.02110
O24 -0.00099 0.00025 -0.00085
Si1 -0.28286 0.08421 0.00621
Si2 -0.07045 0.05127 0.03467
Si3 0.00392 -0.00816 0.01174
Si4 0.00558 -0.00730 -0.00775
Si5 0.00085 0.00026 0.00676
Cu1 0.00964 0.00525 0.00834
Cu2 -0.00012 0.00468 -0.00024
Cu3 -0.00118 0.00066 0.00036
Cu4 0.00071 -0.00013 -0.00078
Cu5 0.00207 0.00025 0.00189
Cu6 -0.00022 -0.00084 -0.00050
Cu7 -0.00217 0.00205 -0.00314
Cu8 0.00025 -0.00030 0.00064
Se1 -0.00066 -0.00458 -0.00190
Se2 -0.00220 0.00165 0.00009
Se3 -0.00133 0.00218 -0.00098
Sr1 -0.01145 -0.00658 -0.00529
Sr2 0.00210 0.00458 0.00481
Sr3 0.00182 -0.00356 0.00136
Sr4 0.00396 -0.00259 -0.00630

O6 moved by -0.00394 0.01447 0.00004
O1 -0.00341 0.00713 -0.00259
O2 -0.00178 -0.00226 -0.00776
O3 -0.02043 0.00140 0.01420
O4 0.00769 0.02016 0.02624
O5 -0.02714 0.04453 -0.01399
O6 0.32395 -0.40086 -0.17830
O7 -0.00133 -0.00138 0.00480
O8 -0.00017 0.00307 0.00239
O9 -0.00189 0.00623 -0.00312
O10 -0.00453 0.00085 0.00620
O11 0.00087 0.00118 0.00122
O12 0.00276 0.01013 0.00104
O13 -0.00440 0.00259 -0.00051
O14 0.00185 0.00457 0.00046
O15 -0.00016 -0.00133 0.00294
O16 -0.00381 -0.00112 -0.00139
O17 0.00335 0.00440 -0.00150
O18 0.00025 -0.00156 -0.00119
O19 -0.00875 -0.01244 0.00688
O20 -0.03874 0.04625 0.02897
O21 0.00045 -0.00042 -0.00309
O22 -0.00084 -0.00153 0.00125
O23 -0.03251 -0.00053 -0.01937
O24 0.00000 0.00033 0.00027
Si1 -0.15066 0.09895 0.00907
Si2 -0.06960 0.18912 0.10820
Si3 0.00805 -0.01000 0.02472
Si4 0.00948 -0.01597 -0.00715
Si5 -0.00041 0.00378 0.00502
Cu1 0.00720 0.00365 0.00289
Cu2 0.00050 0.00224 -0.00006
Cu3 -0.00110 -0.00017 -0.00035
Cu4 0.00065 -0.00008 -0.00103
Cu5 0.00148 -0.00002 0.00167
Cu6 -0.00005 -0.00096 -0.00053
Cu7 -0.00149 0.00305 -0.00043
Cu8 0.00042 -0.00119 0.00031
Se1 0.00270 -0.00325 -0.00615
Se2 0.00234 -0.00633 0.00292
Se3 -0.00224 0.00206 -0.00141
Sr1 -0.00005 0.00896 0.00199
Sr2 -0.00283 0.00656 0.00065
Sr3 -0.00043 -0.00925 0.00048
Sr4 0.00474 -0.00053 -0.00492

O6 moved by 0.00394 -0.01447 -0.00004
O1 0.00550 -0.00546 0.00359
O2 0.00092 0.00078 0.00462
O3 0.02180 -0.00095 -0.01981
O4 -0.00864 -0.01998 -0.02655
O5 0.02714 -0.04626 0.00941
O6 -0.32306 0.39077 0.16693
O7 -0.00100 -0.00230 -0.00086
O8 -0.00022 0.00418 -0.00077
O9 0.00452 -0.00938 0.00135
O10 0.00067 -0.00442 -0.00311
O11 0.00088 0.00104 -0.00297
O12 -0.00314 -0.00741 0.00295
O13 -0.00378 -0.00011 0.00020
O14 0.00133 -0.00015 -0.00003
O15 -0.00269 0.00204 -0.00513
O16 -0.00448 0.00056 -0.00210
O17 0.00058 -0.00797 0.00700
O18 -0.00012 0.00054 -0.00168
O19 0.00453 0.01254 0.00517
O20 0.04833 -0.04280 -0.02398
O21 0.00092 0.00032 -0.00334
O22 -0.00073 -0.00117 -0.00058
O23 0.03000 0.00302 0.01208
O24 0.00017 0.00054 0.00087
Si1 0.16063 -0.10817 -0.01283
Si2 0.06184 -0.17571 -0.09607
Si3 -0.00618 0.00554 -0.02514
Si4 -0.01514 0.02234 0.00346
Si5 0.00417 -0.00615 0.00224
Cu1 -0.00290 -0.00405 -0.00037
Cu2 -0.00176 -0.00071 -0.00101
Cu3 -0.00129 0.00134 0.00119
Cu4 0.00082 0.00015 0.00014
Cu5 0.00206 0.00033 0.00265
Cu6 0.00013 -0.00105 -0.00015
Cu7 0.00192 -0.00433 0.00084
Cu8 -0.00074 0.00110 0.00144
Se1 -0.00071 -0.00415 0.00383
Se2 -0.00337 0.01247 0.00216
Se3 -0.00248 0.00118 -0.00039
Sr1 -0.00017 -0.00850 -0.00522
Sr2 0.00081 -0.00591 0.00154
Sr3 0.00011 0.01087 -0.00322
Sr4 0.00284 -0.00457 0.00166

O6 moved by -0.00002 -0.00444 0.01433
O1 0.00200 0.00072 0.00153
O2 0.00264 -0.00367 0.00458
O3 -0.01827 0.01139 0.00190
O4 0.00165 0.02225 0.00583
O5 0.01044 -0.01711 -0.01043
O6 0.01416 -0.04575 -0.14073
O7 -0.00170 -0.00183 0.00405
O8 -0.00072 0.00485 0.00239
O9 0.00060 -0.00128 -0.00403
O10 -0.00232 -0.00081 0.00297
O11 0.00067 0.00138 0.00214
O12 -0.00162 0.00105 0.00385
O13 -0.00420 0.00087 0.00032
O14 0.00186 0.00186 0.00096
O15 -0.00051 0.00267 0.00504
O16 -0.00498 -0.00120 0.00146
O17 0.00091 -0.00698 0.00361
O18 0.00093 -0.00061 0.00182
O19 -0.02777 -0.00130 0.00133
O20 -0.00664 0.01554 0.00131
O21 -0.00056 -0.00046 -0.00103
O22 -0.00065 -0.00122 0.00218
O23 0.02551 -0.00523 -0.00408
O24 0.00097 0.00067 0.00392
Si1 0.02246 -0.02098 0.04602
Si2 -0.01956 0.04228 0.08300
Si3 -0.00154 0.00268 -0.00290
Si4 0.00140 0.00180 -0.00312
Si5 0.00152 -0.00104 -0.00588
Cu1 0.00399 -0.00205 0.00930
Cu2 -0.00172 0.00190 -0.00012
Cu3 -0.00107 -0.00071 -0.00109
Cu4 0.00078 0.00031 -0.00218
Cu5 0.00176 -0.00004 0.00086
Cu6 -0.00010 -0.00093 -0.00202
Cu7 -0.00097 -0.00043 -0.00002
Cu8 -0.00020 -0.00040 -0.00014
Se1 0.00247 -0.00447 -0.00556
Se2 -0.00178 0.00588 0.00372
Se3 -0.00199 0.00172 -0.00539
Sr1 0.00008 0.00048 0.00455
Sr2 -0.00229 -0.00049 -0.00306
Sr3 -0.00050 0.00140 -0.00088
Sr4 0.00486 -0.00270 -0.00603

O6 moved by 0.00002 0.00444 -0.01433
O1 0.00020 0.00094 -0.00046
O2 -0.00360 0.00235 -0.00778
O3 0.01949 -0.01064 -0.00774
O4 -0.00268 -0.02185 -0.00665
O5 -0.00964 0.01402 0.00608
O6 -0.00782 0.04702 0.14205
O7 -0.00062 -0.00185 -0.00014
O8 0.00032 0.00242 -0.00078
O9 0.00194 -0.00184 0.00223
O10 -0.00160 -0.00276 0.00019
O11 0.00109 0.00084 -0.00389
O12 0.00122 0.00174 0.00025
O13 -0.00398 0.00160 -0.00063
O14 0.00133 0.00255 -0.00053
O15 -0.00236 -0.00204 -0.00733
O16 -0.00331 0.00065 -0.00496
O17 0.00302 0.00329 0.00189
O18 -0.00081 -0.00042 -0.00471
O19 0.02426 0.00140 0.01067
O20 0.01511 -0.01113 0.00457
O21 0.00193 0.00037 -0.00539
O22 -0.00093 -0.00147 -0.00150
O23 -0.02781 0.00735 -0.00330
O24 -0.00081 0.00020 -0.00278
Si1 -0.02534 0.01409 -0.04933
Si2 0.01864 -0.04253 -0.08429
Si3 0.00330 -0.00730 0.00206
Si4 -0.00688 0.00450 -0.00062
Si5 0.00226 -0.00133 0.01322
Cu1 0.00028 0.00163 -0.00682
Cu2 0.00045 -0.00045 -0.00095
Cu3 -0.00132 0.00190 0.00193
Cu4 0.00069 -0.00025 0.00127
Cu5 0.00179 0.00035 0.00347
Cu6 0.00017 -0.00108 0.00134
Cu7 0.00142 -0.00087 0.00042
Cu8 -0.00012 0.00030 0.00187
Se1 -0.00049 -0.00296 0.00327
Se2 0.00068 0.00030 0.00138
Se3 -0.00272 0.00151 0.00358
Sr1 0.00008 0.00040 -0.00742
Sr2 0.00027 0.00111 0.00524
Sr3 0.00021 0.00027 -0.00183
Sr4 0.00271 -0.00234 0.00280

O7 moved by 0.01500 0.00002 -0.00001
O1 0.00143 0.00123 -0.00050
O2 0.00055 0.00054 -0.00049
O3 0.00160 -0.00002 -0.00120
O4 -0.00560 -0.00145 -0.00137
O5 0.00008 -0.00133 -0.00427
O6 0.00121 0.00141 -0.00044
O7 -0.31207 -0.16417 0.03330
O8 -0.02167 0.01706 0.00844
O9 0.00114 -0.00178 -0.00328
O10 -0.00249 -0.00283 -0.00072
O11 0.00057 0.00874 -0.02662
O12 0.00013 0.00162 -0.00279
O13 -0.00022 0.00221 0.00299
O14 0.02259 0.00820 -0.01400
O15 0.00070 -0.00148 -0.00149
O16 -0.00209 0.00276 -0.00010
O17 0.00209 0.00053 0.00278
O18 0.00760 0.00619 0.01044
O19 -0.00172 0.00032 0.00514
O20 0.00451 0.00119 0.00108
O21 -0.00087 0.00168 -0.00212
O22 0.00539 0.00109 0.00169
O23 -0.00248 0.00121 -0.00726
O24 0.00211 0.00466 0.00466
Si1 0.00047 -0.00409 0.00137
Si2 0.00117 0.00051 -0.00079
Si3 -0.00074 -0.00461 0.00211
Si4 -0.00177 0.00416 0.00222
Si5 -0.00406 -0.00164 0.00032
Cu1 0.00158 -0.00062 0.00144
Cu2 -0.00101 0.00063 -0.00024
Cu3 -0.00513 0.00235 0.00043
Cu4 0.00265 -0.00240 0.00188
Cu5 -0.00029 -0.00241 0.00119
Cu6 -0.00128 -0.00556 -0.00067
Cu7 -0.00150 -0.00136 -0.00213
Cu8 0.00043 -0.00043 0.00122
Se1 0.30287 0.12801 -0.01409
Se2 -0.00312 -0.00125 0.00100
Se3 -0.00379 -0.00434 -0.00483
Sr1 0.00021 0.00062 0.00012
Sr2 -0.00052 0.00938 0.00405
Sr3 0.00350 -0.00433 0.00500
Sr4 0.00780 -0.00018 -0.00348

O7 moved by -0.01500 -0.00002 0.00001
O1 0.00077 0.00042 0.00156
O2 -0.00140 -0.00197 -0.00264
O3 -0.00001 0.00058 -0.00476
O4 0.00454 0.00167 0.00082
O5 0.00078 -0.00187 -0.00015
O6 0.00239 0.00207 0.00089
O7 0.33114 0.17710 -0.03262
O8 0.02195 -0.01025 -0.00701
O9 0.00143 -0.00135 0.00152
O10 -0.00141 -0.00072 0.00389
O11 0.00144 -0.00675 0.02556
O12 -0.00054 0.00113 0.00694
O13 -0.00793 0.00028 -0.00325
O14 -0.01898 -0.00367 0.01408
O15 -0.00358 0.00219 -0.00074
O16 -0.00623 -0.00336 -0.00349
O17 0.00189 -0.00412 0.00269
O18 -0.00747 -0.00716 -0.01325
O19 -0.00197 -0.00022 0.00678
O20 0.00404 0.00323 0.00471
O21 0.00222 -0.00184 -0.00428
O22 -0.00708 -0.00405 -0.00090
O23 -0.00019 0.00098 -0.00017
O24 -0.00201 -0.00389 -0.00357
Si1 -0.00095 -0.00369 -0.00441
Si2 -0.00180 -0.00173 0.00037
Si3 0.00252 0.00010 -0.00286
Si4 -0.00379 0.00219 -0.00598
Si5 0.00787 -0.00075 0.00709
Cu1 0.00266 0.00019 0.00103
Cu2 -0.00023 0.00084 -0.00084
Cu3 0.00285 -0.00121 0.00034
Cu4 -0.00122 0.00259 -0.00282
Cu5 0.00483 0.00309 0.00323
Cu6 0.00137 0.00368 0.00002
Cu7 0.00197 0.00014 0.00262
Cu8 -0.00076 0.00035 0.00050
Se1 -0.32489 -0.15188 0.01432
Se2 0.00203 0.00739 0.00409
Se3 -0.00091 0.00784 0.00301
Sr1 -0.00008 0.00021 -0.00307
Sr2 -0.00128 -0.00896 -0.00193
Sr3 -0.00372 0.00606 -0.00776
Sr4 -0.00025 -0.00490 0.00040

O7 moved by -0.00394 0.01447 0.00004
O1 0.00112 0.00092 0.00023
O2 -0.00028 -0.00028 -0.00071
O3 0.00140 0.00003 -0.00263
O4 0.00243 -0.00228 0.00644
O5 0.00097 -0.00204 -0.00177
O6 0.00178 0.00224 0.00054
O7 -0.08025 -0.11132 0.02094
O8 0.02978 0.02246 0.00711
O9 0.00133 -0.00202 -0.00302
O10 -0.00181 -0.00229 0.00080
O11 0.01689 0.00110 -0.01190
O12 -0.00025 0.00163 0.00150
O13 -0.01022 0.00153 -0.00270
O14 0.00112 -0.00055 0.00019
O15 -0.00053 -0.00106 -0.00136
O16 -0.00440 0.00094 -0.00066
O17 0.00165 -0.00130 0.00274
O18 0.00356 0.00070 0.00230
O19 -0.00179 0.00012 0.00632
O20 0.00432 0.00236 0.00291
O21 0.00031 0.00132 -0.00230
O22 -0.00292 0.00116 0.00035
O23 -0.00166 0.00449 -0.00195
O24 0.00349 0.00947 0.00208
Si1 -0.00002 -0.00391 -0.00193
Si2 -0.00219 -0.00084 -0.00124
Si3 0.00065 -0.00291 -0.00037
Si4 -0.00223 0.00292 -0.00035
Si5 0.00059 -0.00059 0.00198
Cu1 0.00207 -0.00023 0.00112
Cu2 -0.00079 0.00086 -0.00049
Cu3 -0.00262 0.00184 -0.00003
Cu4 0.00087 -0.00250 0.00083
Cu5 -0.00203 0.00045 0.00098
Cu6 0.00110 -0.00273 -0.00179
Cu7 -0.00214 -0.00103 -0.00397
Cu8 0.00016 -0.00052 0.00121
Se1 0.04053 0.07630 -0.01255
Se2 0.00287 0.00448 0.00336
Se3 -0.00560 -0.00370 -0.00431
Sr1 -0.00006 0.00026 -0.00083
Sr2 0.00001 0.00222 -0.00017
Sr3 -0.00212 0.00363 0.00032
Sr4 0.00490 -0.00135 -0.00727

O7 moved by 0.00394 -0.01447 -0.00004
O1 0.00109 0.00074 0.00080
O2 -0.00057 -0.00113 -0.00240
O3 0.00019 0.00054 -0.00327
O4 -0.00359 0.00244 -0.00716
O5 -0.00013 -0.00114 -0.00269
O6 0.00180 0.00122 -0.00011
O7 0.07938 0.10769 -0.01610
O8 -0.03104 -0.01612 -0.00561
O9 0.00123 -0.00111 0.00117
O10 -0.00210 -0.00130 0.00230
O11 -0.01527 0.00132 0.01004
O12 -0.00016 0.00114 0.00252
O13 0.00191 0.00094 0.00229
O14 0.00203 0.00494 0.00028
O15 -0.00231 0.00172 -0.00088
O16 -0.00392 -0.00147 -0.00279
O17 0.00232 -0.00228 0.00270
O18 -0.00340 -0.00174 -0.00514
O19 -0.00189 -0.00002 0.00559
O20 0.00423 0.00204 0.00284
O21 0.00104 -0.00139 -0.00410
O22 0.00142 -0.00379 0.00036
O23 -0.00104 -0.00226 -0.00552
O24 -0.00322 -0.00844 -0.00088
Si1 -0.00045 -0.00386 -0.00106
Si2 0.00166 -0.00034 0.00082
Si3 0.00109 -0.00167 -0.00033
Si4 -0.00331 0.00344 -0.00330
Si5 0.00318 -0.00178 0.00529
Cu1 0.00215 -0.00020 0.00135
Cu2 -0.00046 0.00060 -0.00058
Cu3 0.00019 -0.00064 0.00087
Cu4 0.00064 0.00256 -0.00176
Cu5 0.00520 -0.00015 0.00325
Cu6 -0.00095 0.00070 0.00108
Cu7 0.00260 -0.00024 0.00447
Cu8 -0.00047 0.00042 0.00053
Se1 -0.03908 -0.08301 0.01036
Se2 -0.00388 0.00172 0.00173
Se3 0.00082 0.00687 0.00241
Sr1 0.00019 0.00058 -0.00209
Sr2 -0.00165 -0.00211 0.00199
Sr3 0.00182 -0.00175 -0.00332
Sr4 0.00268 -0.00364 0.00402

O7 moved by -0.00002 -0.00444 0.01433
O1 0.00092 0.00034 0.00251
O2 -0.00081 0.00057 0.00111
O3 0.00198 0.00131 -0.00314
O4 0.00527 0.01088 0.01965
O5 0.00263 -0.00277 0.00217
O6 0.00259 0.00458 0.00319
O7 0.08151 0.07261 -0.09162
O8 -0.00395 -0.00267 -0.00778
O9 0.00126 -0.00178 0.00350
O10 -0.00211 -0.00232 0.00473
O11 -0.04140 -0.02394 0.01832
O12 -0.00017 0.00110 0.00579
O13 -0.00039 0.00014 0.00020
O14 -0.00767 0.00023 0.00450
O15 -0.00259 0.00189 0.00115
O16 -0.00366 -0.00020 -0.00220
O17 0.00159 -0.00282 0.00310
O18 0.00400 0.00277 0.00035
O19 -0.00210 0.00018 0.00806
O20 0.00395 0.00322 0.00525
O21 0.00170 0.00007 -0.00446
O22 -0.00149 -0.00300 -0.00277
O23 -0.00045 -0.00099 -0.00154
O24 -0.00287 -0.00311 -0.00506
Si1 0.00056 -0.00520 -0.00576
Si2 -0.00813 -0.00392 -0.00456
Si3 0.00130 -0.00180 -0.00529
Si4 -0.00327 0.00362 -0.00768
Si5 0.00156 -0.00252 0.00195
Cu1 0.00209 0.00029 0.00054
Cu2 0.00030 0.00081 -0.00130
Cu3 0.00259 -0.00046 0.00052
Cu4 -0.00173 0.00347 -0.00166
Cu5 0.00736 0.00112 0.00532
Cu6 -0.00108 0.00064 0.00167
Cu7 0.00165 -0.00044 0.00237
Cu8 -0.00082 0.00070 -0.00024
Se1 -0.04433 -0.05215 0.04840
Se2 -0.00113 0.00351 -0.00057
Se3 -0.00017 0.00358 0.00443
Sr1 0.00004 0.00029 -0.00464
Sr2 -0.00014 -0.00312 0.00768
Sr3 0.00111 0.00305 0.00260
Sr4 0.00452 -0.00775 -0.00879

O7 moved by 0.00002 0.00444 -0.01433
O1 0.00129 0.00132 -0.00148
O2 -0.00004 -0.00198 -0.00423
O3 -0.00041 -0.00076 -0.00272
O4 -0.00647 -0.01108 -0.02090
O5 -0.00182 -0.00042 -0.00664
O6 0.00097 -0.00117 -0.00278
O7 -0.08288 -0.07669 0.09765
O8 0.00354 0.01015 0.00940
O9 0.00131 -0.00136 -0.00536
O10 -0.00180 -0.00127 -0.00162
O11 0.04203 0.02528 -0.01929
O12 -0.00022 0.00165 -0.00175
O13 -0.00787 0.00238 -0.00048
O14 0.01105 0.00418 -0.00416
O15 -0.00027 -0.00120 -0.00338
O16 -0.00462 -0.00032 -0.00130
O17 0.00241 -0.00075 0.00238
O18 -0.00381 -0.00376 -0.00322
O19 -0.00157 -0.00008 0.00386
O20 0.00460 0.00119 0.00052
O21 -0.00034 -0.00014 -0.00196
O22 -0.00007 0.00034 0.00341
O23 -0.00225 0.00329 -0.00585
O24 0.00306 0.00404 0.00626
Si1 -0.00106 -0.00255 0.00274
Si2 0.00771 0.00278 0.00413
Si3 0.00046 -0.00276 0.00459
Si4 -0.00226 0.00274 0.00403
Si5 0.00219 0.00012 0.00534
Cu1 0.00213 -0.00071 0.00192
Cu2 -0.00157 0.00066 0.00024
Cu3 -0.00496 0.00165 0.00033
Cu4 0.00316 -0.00335 0.00080
Cu5 -0.00411 -0.00080 -0.00117
Cu6 0.00119 -0.00269 -0.00237
Cu7 -0.00125 -0.00084 -0.00200
Cu8 0.00050 -0.00079 0.00199
Se1 0.04658 0.04525 -0.05182
Se2 0.00010 0.00266 0.00566
Se3 -0.00458 -0.00040 -0.00626
Sr1 0.00010 0.00055 0.00172
Sr2 -0.00184 0.00375 -0.00558
Sr3 -0.00139 -0.00079 -0.00619
Sr4 0.00308 0.00266 0.00554

O8 moved by 0.01500 0.00002 -0.00001
O1 0.00134 0.00097 0.00014
O2 -0.00025 -0.00093 -0.00207
O3 0.00506 -0.00347 0.00403
O4 -0.00416 0.00345 -0.00477
O5 -0.00086 -0.00180 -0.00289
O6 0.00089 0.00151 -0.00041
O7 -0.02285 0.02391 0.00594
O8 -0.13312 0.02235 -0.01802
O9 0.00124 -0.00151 -0.00178
O10 -0.00204 -0.00187 0.00043
O11 -0.01023 0.00458 -0.00864
O12 0.00009 0.00143 0.00079
O13 -0.00334 0.00035 0.00289
O14 0.00336 0.00454 0.00059
O15 -0.00127 0.00000 -0.00152
O16 -0.00460 -0.00152 -0.00160
O17 0.00013 -0.00691 0.00025
O18 0.00017 -0.00056 -0.00154
O19 -0.00160 0.00056 0.00508
O20 0.00420 0.00163 0.00167
O21 0.00077 0.00015 -0.00228
O22 0.00432 -0.00007 0.00220
O23 -0.00114 -0.00051 -0.00751
O24 0.00519 -0.00113 0.00305
Si1 0.00062 -0.00408 0.00168
Si2 0.00482 0.00054 0.00155
Si3 0.00039 -0.00255 0.00031
Si4 -0.00272 0.00345 -0.00007
Si5 0.00184 -0.00080 0.00433
Cu1 0.00098 -0.00137 0.00129
Cu2 -0.00091 0.00058 -0.00038
Cu3 -0.00251 0.00081 0.00064
Cu4 0.00208 0.00013 -0.00357
Cu5 0.00147 -0.00013 0.00107
Cu6 0.00097 0.00107 -0.00119
Cu7 0.04613 0.04099 0.04766
Cu8 0.00029 -0.00026 0.00123
Se1 0.09398 -0.09116 -0.01411
Se2 -0.00466 0.00278 0.00125
Se3 -0.00553 0.00006 -0.00442
Sr1 0.00006 0.00048 -0.00067
Sr2 0.01705 0.00480 -0.00812
Sr3 0.00007 0.00090 -0.00140
Sr4 0.00426 -0.00137 -0.00115

O8 moved by -0.01500 -0.00002 0.00001
O1 0.00087 0.00069 0.00089
O2 -0.00059 -0.00048 -0.00105
O3 -0.00345 0.00408 -0.01001
O4 0.00295 -0.00337 0.00404
O5 0.00171 -0.00137 -0.00159
O6 0.00269 0.00194 0.00082
O7 0.02080 -0.02726 -0.00201
O8 0.13060 -0.01465 0.02303
O9 0.00132 -0.00162 -0.00004
O10 -0.00187 -0.00172 0.00268
O11 0.01213 -0.00260 0.00666
O12 -0.00049 0.00133 0.00324
O13 -0.00485 0.00212 -0.00321
O14 -0.00014 -0.00004 -0.00018
O15 -0.00156 0.00067 -0.00073
O16 -0.00369 0.00098 -0.00188
O17 0.00392 0.00323 0.00517
O18 -0.00004 -0.00048 -0.00134
O19 -0.00209 -0.00046 0.00682
O20 0.00435 0.00277 0.00407
O21 0.00059 -0.00026 -0.00409
O22 -0.00594 -0.00261 -0.00139
O23 -0.00153 0.00270 0.00002
O24 -0.00493 0.00194 -0.00185
Si1 -0.00109 -0.00368 -0.00464
Si2 -0.00537 -0.00174 -0.00196
Si3 0.00135 -0.00202 -0.00100
Si4 -0.00283 0.00293 -0.00358
Si5 0.00190 -0.00158 0.00297
Cu1 0.00325 0.00093 0.00119
Cu2 -0.00034 0.00088 -0.00069
Cu3 0.00010 0.00035 0.00014
Cu4 -0.00062 0.00001 0.00255
Cu5 0.00206 0.00042 0.00322
Cu6 -0.00084 -0.00300 0.00047
Cu7 -0.04643 -0.04401 -0.04949
Cu8 -0.00060 0.00016 0.00050
Se1 -0.09131 0.08443 0.01208
Se2 0.00356 0.00335 0.00385
Se3 0.00071 0.00327 0.00254
Sr1 0.00008 0.00037 -0.00224
Sr2 -0.01730 -0.00376 0.00938
Sr3 -0.00038 0.00081 -0.00133
Sr4 0.00334 -0.00365 -0.00206

O8 moved by -0.00394 0.01447 0.00004
O1 0.00101 0.00048 0.00150
O2 -0.00040 -0.00020 -0.00088
O3 0.00280 -0.00096 0.00030
O4 -0.00022 -0.00214 -0.00578
O5 -0.00028 -0.00275 -0.00085
O6 0.00130 0.00104 0.00139
O7 0.01827 0.01489 0.00150
O8 0.05618 -0.27179 -0.09969
O9 0.00164 -0.00153 0.00025
O10 -0.00153 -0.00163 0.00411
O11 -0.00075 0.00400 0.03233
O12 -0.00060 0.00078 0.00511
O13 -0.00703 0.01011 0.00061
O14 0.00331 0.00294 -0.00197
O15 -0.00246 0.00315 -0.00031
O16 -0.00159 0.00557 -0.00524
O17 0.00767 0.00140 0.01034
O18 0.00249 0.00190 -0.00091
O19 -0.00156 -0.00008 0.00749
O20 0.00390 0.00329 0.00472
O21 0.00226 -0.00039 -0.00469
O22 -0.00211 -0.00505 -0.00176
O23 -0.00281 0.00173 -0.00066
O24 -0.00222 0.00294 -0.00257
Si1 -0.00042 -0.00407 -0.00527
Si2 0.00236 0.00403 -0.00241
Si3 0.00181 -0.00095 -0.00220
Si4 -0.00249 0.00317 -0.00535
Si5 -0.00123 -0.00465 0.00480
Cu1 0.00179 -0.00008 0.00047
Cu2 -0.00053 0.00093 -0.00076
Cu3 0.00208 -0.00021 0.00080
Cu4 -0.00208 0.00126 0.00253
Cu5 -0.00353 -0.00168 0.00203
Cu6 -0.00218 -0.00188 0.00004
Cu7 0.00829 0.02302 0.01990
Cu8 -0.00033 0.00114 0.00044
Se1 -0.08344 0.21436 0.03768
Se2 0.00020 -0.00249 0.00340
Se3 -0.00334 0.00332 0.00314
Sr1 -0.00015 -0.00003 -0.00410
Sr2 0.00227 0.00876 0.00215
Sr3 -0.00067 -0.00398 0.00239
Sr4 0.00431 -0.00767 -0.00407

O8 moved by 0.00394 -0.01447 -0.00004
O1 0.00120 0.00117 -0.00044
O2 -0.00046 -0.00116 -0.00217
O3 -0.00112 0.00130 -0.00594
O4 -0.00096 0.00207 0.00493
O5 0.00111 -0.00048 -0.00353
O6 0.00225 0.00242 -0.00093
O7 -0.01953 -0.01746 0.00236
O8 -0.04941 0.25448 0.09420
O9 0.00091 -0.00162 -0.00205
O10 -0.00236 -0.00198 -0.00091
O11 0.00253 -0.00219 -0.03274
O12 0.00020 0.00194 -0.00111
O13 -0.00127 -0.00761 -0.00114
O14 -0.00008 0.00151 0.00229
O15 -0.00043 -0.00243 -0.00187
O16 -0.00671 -0.00610 0.00192
O17 -0.00380 -0.00518 -0.00517
O18 -0.00230 -0.00285 -0.00190
O19 -0.00211 0.00019 0.00446
O20 0.00465 0.00113 0.00108
O21 -0.00089 0.00031 -0.00171
O22 0.00052 0.00228 0.00239
O23 0.00015 0.00055 -0.00674
O24 0.00251 -0.00201 0.00372
Si1 -0.00006 -0.00372 0.00220
Si2 -0.00272 -0.00513 0.00188
Si3 -0.00010 -0.00363 0.00143
Si4 -0.00302 0.00326 0.00161
Si5 0.00498 0.00218 0.00243
Cu1 0.00239 -0.00036 0.00196
Cu2 -0.00072 0.00054 -0.00033
Cu3 -0.00433 0.00140 -0.00001
Cu4 0.00346 -0.00091 -0.00349
Cu5 0.00687 0.00193 0.00226
Cu6 0.00234 0.00010 -0.00086
Cu7 -0.00823 -0.02400 -0.01982
Cu8 0.00004 -0.00122 0.00127
Se1 0.07775 -0.19806 -0.03348
Se2 -0.00119 0.00867 0.00185
Se3 -0.00146 -0.00010 -0.00497
Sr1 0.00029 0.00087 0.00111
Sr2 -0.00447 -0.00812 0.00021
Sr3 0.00033 0.00556 -0.00494
Sr4 0.00325 0.00247 0.00068

O8 moved by -0.00002 -0.00444 0.01433
O1 0.00126 0.00024 0.00192
O2 -0.00108 0.00045 0.00077
O3 0.00631 -0.00363 0.00381
O4 -0.00160 -0.00816 0.01048
O5 0.00158 -0.00308 0.00125
O6 0.00147 0.00335 0.00192
O7 0.00222 -0.00061 -0.00424
O8 -0.02479 -0.01722 -0.10378
O9 0.00115 -0.00247 0.00054
O10 -0.00202 -0.00209 0.00348
O11 -0.01429 0.04075 0.01598
O12 -0.00025 0.00090 0.00133
O13 -0.00432 0.00184 0.00016
O14 0.00093 0.00113 -0.00026
O15 -0.00317 0.00042 0.00135
O16 -0.00628 -0.00774 0.00079
O17 0.00327 -0.00347 -0.00156
O18 -0.00040 -0.00039 -0.00158
O19 -0.00173 0.00047 0.00738
O20 0.00415 0.00292 0.00441
O21 0.00173 -0.00013 -0.00417
O22 -0.00175 -0.00149 -0.00194
O23 -0.00162 0.00220 -0.00223
O24 -0.00047 0.00040 -0.00212
Si1 0.00012 -0.00518 -0.00426
Si2 -0.00350 -0.00275 -0.00564
Si3 0.00016 -0.00248 -0.00418
Si4 -0.00208 0.00423 -0.00516
Si5 0.00534 -0.00163 0.00138
Cu1 0.00116 -0.00074 0.00025
Cu2 -0.00014 0.00096 -0.00110
Cu3 0.00168 0.00044 -0.00021
Cu4 0.00405 0.00184 -0.00346
Cu5 0.00182 0.00018 0.00299
Cu6 0.00112 -0.00386 0.00013
Cu7 0.03071 0.03448 0.04566
Cu8 -0.00042 0.00046 0.00068
Se1 0.01102 -0.03071 0.03172
Se2 -0.00089 0.00332 0.00116
Se3 -0.00280 0.00227 0.00233
Sr1 0.00007 0.00000 -0.00349
Sr2 -0.01012 -0.00336 0.01115
Sr3 0.00044 0.00262 0.00001
Sr4 0.00196 -0.00465 -0.00364

O8 moved by 0.00002 0.00444 -0.01433
O1 0.00097 0.00143 -0.00091
O2 0.00024 -0.00183 -0.00390
O3 -0.00485 0.00421 -0.00984
O4 0.00062 0.00856 -0.01174
O5 -0.00076 -0.00005 -0.00580
O6 0.00212 0.00006 -0.00152
O7 -0.00450 -0.00313 0.00815
O8 0.02507 0.02645 0.10596
O9 0.00139 -0.00065 -0.00239
O10 -0.00190 -0.00153 -0.00037
O11 0.01586 -0.03788 -0.01680
O12 -0.00012 0.00182 0.00245
O13 -0.00385 0.00058 -0.00049
O14 0.00226 0.00329 0.00069
O15 0.00030 0.00026 -0.00356
O16 -0.00204 0.00705 -0.00417
O17 0.00070 -0.00025 0.00698
O18 0.00053 -0.00063 -0.00129
O19 -0.00195 -0.00038 0.00453
O20 0.00441 0.00145 0.00133
O21 -0.00040 0.00005 -0.00222
O22 0.00016 -0.00121 0.00266
O23 -0.00105 0.00003 -0.00518
O24 0.00069 0.00046 0.00331
Si1 -0.00063 -0.00254 0.00126
Si2 0.00311 0.00164 0.00539
Si3 0.00150 -0.00216 0.00358
Si4 -0.00339 0.00221 0.00156
Si5 -0.00156 -0.00080 0.00591
Cu1 0.00308 0.00031 0.00224
Cu2 -0.00112 0.00050 0.00004
Cu3 -0.00403 0.00075 0.00102
Cu4 -0.00252 -0.00163 0.00258
Cu5 0.00173 0.00013 0.00133
Cu6 -0.00105 0.00188 -0.00087
Cu7 -0.03153 -0.03732 -0.04567
Cu8 0.00015 -0.00054 0.00108
Se1 -0.00879 0.02217 -0.03426
Se2 -0.00019 0.00282 0.00394
Se3 -0.00196 0.00098 -0.00420
Sr1 0.00006 0.00086 0.00058
Sr2 0.00839 0.00402 -0.00904
Sr3 -0.00075 -0.00101 -0.00276
Sr4 0.00561 -0.00041 0.00040

O9 moved by 0.01500 0.00002 -0.00001
O1 0.02518 -0.00290 -0.00974
O2 0.00193 0.00027 -0.00101
O3 0.00181 0.00133 -0.00436
O4 -0.00336 0.00081 -0.00046
O5 0.00948 0.00695 -0.00222
O6 0.00529 -0.00060 -0.00118
O7 -0.00131 -0.00182 0.00194
O8 -0.00024 0.00400 0.00079
O9 -0.23446 0.11329 -0.15996
O10 -0.01412 0.00281 -0.00031
O11 0.00109 0.00077 0.00011
O12 0.01699 0.00987 0.02058
O13 -0.00238 0.00089 0.00046
O14 0.00119 0.00157 0.00088
O15 0.00047 0.00093 -0.00247
O16 -0.00427 0.00093 -0.00121
O17 0.00654 -0.00109 0.00809
O18 0.00015 -0.00054 -0.00108
O19 -0.00467 -0.00043 0.00387
O20 0.03065 -0.02996 0.01284
O21 0.00092 -0.00035 -0.00405
O22 -0.00076 -0.00136 0.00021
O23 -0.00264 -0.00356 -0.00778
O24 -0.00019 0.00014 -0.00024
Si1 0.00127 0.01656 0.00863
Si2 0.00105 -0.00476 0.00501
Si3 -0.02026 -0.00376 -0.00276
Si4 0.15884 -0.06070 0.13977
Si5 0.00189 -0.00227 0.00350
Cu1 0.00348 -0.00043 0.00181
Cu2 0.01541 -0.04582 -0.00508
Cu3 -0.00151 0.00054 0.00041
Cu4 0.00143 -0.00038 -0.00313
Cu5 0.00195 0.00020 0.00200
Cu6 0.00005 -0.00115 -0.00059
Cu7 0.00030 -0.00181 -0.00006
Cu8 0.00121 -0.00089 0.00147
Se1 0.00097 -0.00403 -0.00175
Se2 -0.00475 0.00681 0.00105
Se3 -0.00261 0.00158 -0.00037
Sr1 -0.00162 -0.00172 0.00028
Sr2 -0.00062 0.00127 0.00149
Sr3 0.00573 -0.00026 -0.00234
Sr4 0.00447 -0.00090 -0.00305

O9 moved by -0.01500 -0.00002 0.00001
O1 -0.02283 0.00444 0.01063
O2 -0.00278 -0.00172 -0.00212
O3 -0.00025 -0.00077 -0.00151
O4 0.00225 -0.00069 -0.00032
O5 -0.00879 -0.01033 -0.00218
O6 -0.00169 0.00411 0.00167
O7 -0.00102 -0.00185 0.00199
O8 -0.00016 0.00327 0.00082
O9 0.24137 -0.11991 0.16965
O10 0.01028 -0.00660 0.00397
O11 0.00067 0.00145 -0.00185
O12 -0.01748 -0.00717 -0.01696
O13 -0.00580 0.00158 -0.00076
O14 0.00200 0.00285 -0.00045
O15 -0.00333 -0.00025 0.00017
O16 -0.00402 -0.00148 -0.00230
O17 -0.00252 -0.00243 -0.00253
O18 -0.00004 -0.00049 -0.00180
O19 0.00091 0.00050 0.00804
O20 -0.02269 0.03516 -0.00739
O21 0.00044 0.00025 -0.00239
O22 -0.00082 -0.00133 0.00048
O23 0.00002 0.00579 0.00041
O24 0.00036 0.00073 0.00138
Si1 -0.00189 -0.02446 -0.01181
Si2 -0.00161 0.00359 -0.00551
Si3 0.02206 -0.00074 0.00206
Si4 -0.16894 0.07108 -0.15401
Si5 0.00190 -0.00011 0.00383
Cu1 0.00076 0.00002 0.00066
Cu2 -0.01653 0.04611 0.00371
Cu3 -0.00087 0.00064 0.00044
Cu4 0.00002 0.00044 0.00226
Cu5 0.00160 0.00011 0.00232
Cu6 0.00003 -0.00085 -0.00009
Cu7 0.00012 0.00051 0.00047
Cu8 -0.00149 0.00075 0.00030
Se1 0.00102 -0.00338 -0.00057
Se2 0.00366 -0.00063 0.00402
Se3 -0.00211 0.00164 -0.00144
Sr1 0.00246 0.00305 -0.00339
Sr2 -0.00139 -0.00064 0.00067
Sr3 -0.00598 0.00191 -0.00038
Sr4 0.00307 -0.00412 -0.00018

O9 moved by -0.00394 0.01447 0.00004
O1 -0.01629 -0.00349 0.00942
O2 -0.00133 0.00236 0.00042
O3 0.00113 0.00177 -0.00346
O4 0.00427 0.00474 -0.00659
O5 0.00448 0.00017 -0.00245
O6 -0.00101 0.00964 0.00313
O7 -0.00134 -0.00236 0.00161
O8 -0.00014 0.00360 -0.00008
O9 0.17569 -0.22447 0.13244
O10 0.00099 -0.00142 -0.03357
O11 0.00035 0.00081 -0.00246
O12 0.00206 -0.00698 0.00668
O13 -0.00437 0.00059 -0.00014
O14 0.00144 0.00151 -0.00016
O15 -0.00229 0.00194 -0.00369
O16 -0.00420 0.00059 -0.00166
O17 0.00355 -0.00363 0.00393
O18 0.00040 0.00058 -0.00207
O19 -0.00652 0.00915 0.00870
O20 -0.02862 0.02603 -0.00828
O21 0.00033 0.00044 -0.00211
O22 -0.00087 -0.00143 0.00023
O23 -0.00270 0.01067 0.00111
O24 0.00019 0.00064 0.00130
Si1 -0.00128 -0.03152 -0.00752
Si2 -0.00377 -0.00803 -0.00145
Si3 0.00467 -0.00624 -0.00126
Si4 -0.10093 0.10558 -0.11510
Si5 0.00229 -0.00470 0.00267
Cu1 -0.00006 -0.00073 0.00243
Cu2 -0.02286 0.10082 0.01254
Cu3 -0.00107 0.00125 0.00064
Cu4 0.00078 0.00025 -0.00094
Cu5 0.00164 0.00021 0.00245
Cu6 0.00001 -0.00103 -0.00047
Cu7 0.00040 -0.00142 0.00011
Cu8 -0.00349 0.00424 0.00230
Se1 0.00076 -0.00350 0.00112
Se2 -0.00016 0.00647 0.00348
Se3 -0.00197 0.00164 -0.00146
Sr1 -0.00260 0.00581 -0.00170
Sr2 -0.00032 -0.00192 0.00154
Sr3 -0.00191 0.00877 -0.00174
Sr4 0.00466 -0.00739 0.00011

O9 moved by 0.00394 -0.01447 -0.00004
O1 0.01866 0.00521 -0.00848
O2 0.00049 -0.00374 -0.00353
O3 0.00046 -0.00119 -0.00243
O4 -0.00545 -0.00465 0.00585
O5 -0.00363 -0.00329 -0.00201
O6 0.00457 -0.00616 -0.00268
O7 -0.00099 -0.00132 0.00232
O8 -0.00026 0.00366 0.00170
O9 -0.17420 0.23106 -0.12595
O10 -0.00475 -0.00238 0.03636
O11 0.00141 0.00141 0.00072
O12 -0.00233 0.00981 -0.00248
O13 -0.00381 0.00188 -0.00015
O14 0.00175 0.00292 0.00059
O15 -0.00057 -0.00126 0.00146
O16 -0.00410 -0.00112 -0.00183
O17 0.00043 0.00005 0.00155
O18 -0.00027 -0.00160 -0.00080
O19 0.00297 -0.00933 0.00314
O20 0.03627 -0.02138 0.01375
O21 0.00105 -0.00054 -0.00433
O22 -0.00071 -0.00126 0.00045
O23 -0.00005 -0.00834 -0.00839
O24 -0.00002 0.00022 -0.00016
Si1 0.00091 0.02365 0.00441
Si2 0.00327 0.00679 0.00106
Si3 -0.00300 0.00162 0.00057
Si4 0.09240 -0.09989 0.10636
Si5 0.00148 0.00230 0.00461
Cu1 0.00429 0.00026 0.00004
Cu2 0.02594 -0.10827 -0.01618
Cu3 -0.00133 -0.00007 0.00020
Cu4 0.00070 -0.00019 0.00000
Cu5 0.00190 0.00010 0.00188
Cu6 0.00007 -0.00098 -0.00021
Cu7 0.00002 0.00013 0.00031
Cu8 0.00315 -0.00434 -0.00053
Se1 0.00124 -0.00392 -0.00344
Se2 -0.00092 -0.00033 0.00161
Se3 -0.00275 0.00159 -0.00035
Sr1 0.00286 -0.00487 -0.00125
Sr2 -0.00169 0.00254 0.00059
Sr3 0.00164 -0.00712 -0.00105
Sr4 0.00291 0.00234 -0.00331

O9 moved by -0.00002 -0.00444 0.01433
O1 0.00264 0.00417 -0.00432
O2 0.00044 0.00008 -0.00325
O3 -0.00007 -0.00020 -0.00362
O4 -0.00559 -0.00940 0.00347
O5 -0.00475 -0.00222 -0.01009
O6 0.00209 -0.00279 -0.00443
O7 -0.00340 -0.00441 0.00568
O8 -0.00104 0.00451 0.00283
O9 -0.18146 0.13980 -0.36246
O10 0.00306 -0.02833 0.05162
O11 0.00169 0.00068 0.00493
O12 0.01625 0.01107 0.00830
O13 -0.00522 0.00054 0.00134
O14 0.00292 0.00109 0.00185
O15 -0.00151 -0.00106 -0.00025
O16 -0.00405 -0.00007 0.00016
O17 0.00830 -0.00025 0.00581
O18 -0.00075 -0.00197 0.00130
O19 -0.00128 -0.00570 -0.00192
O20 0.01595 -0.00870 -0.00435
O21 -0.00147 -0.00054 -0.00082
O22 -0.00066 -0.00016 0.00347
O23 -0.00438 0.00474 -0.00740
O24 0.00281 0.00378 0.00781
Si1 0.00292 0.00616 0.01036
Si2 0.00483 0.00473 0.00583
Si3 -0.00585 -0.01007 0.01259
Si4 0.15527 -0.10469 0.26610
Si5 0.00218 0.00097 0.00178
Cu1 0.00311 -0.00157 0.00239
Cu2 -0.00495 0.00152 0.01174
Cu3 -0.00091 0.00021 -0.00076
Cu4 0.00047 -0.00079 -0.00390
Cu5 0.00176 0.00020 0.00012
Cu6 0.00028 -0.00165 -0.00228
Cu7 0.00017 -0.00165 -0.00070
Cu8 0.00303 -0.00573 0.00028
Se1 0.00439 -0.00274 -0.00764
Se2 -0.00363 0.00691 0.00299
Se3 -0.00307 0.00013 -0.00734
Sr1 0.00224 -0.00112 0.01058
Sr2 -0.00224 0.00143 -0.00253
Sr3 -0.00149 -0.00064 0.00932
Sr4 0.00092 0.00370 -0.00461

O9 moved by 0.00002 0.00444 -0.01433
O1 -0.00067 -0.00254 0.00550
O2 -0.00131 -0.00145 0.00020
O3 0.00161 0.00076 -0.00233
O4 0.00438 0.00931 -0.00424
O5 0.00562 -0.00092 0.00560
O6 0.00151 0.00623 0.00481
O7 0.00106 0.00070 -0.00173
O8 0.00065 0.00273 -0.00122
O9 0.20274 -0.15283 0.37839
O10 -0.00708 0.02583 -0.05007
O11 0.00004 0.00153 -0.00667
O12 -0.01692 -0.00842 -0.00419
O13 -0.00300 0.00192 -0.00166
O14 0.00030 0.00332 -0.00144
O15 -0.00134 0.00174 -0.00191
O16 -0.00425 -0.00047 -0.00363
O17 -0.00425 -0.00325 -0.00032
O18 0.00090 0.00097 -0.00417
O19 -0.00248 0.00571 0.01381
O20 -0.00746 0.01300 0.01025
O21 0.00283 0.00045 -0.00557
O22 -0.00091 -0.00252 -0.00280
O23 0.00172 -0.00249 -0.00009
O24 -0.00262 -0.00286 -0.00660
Si1 -0.00344 -0.01390 -0.01333
Si2 -0.00530 -0.00591 -0.00609
Si3 0.00768 0.00544 -0.01338
Si4 -0.17850 0.11884 -0.28822
Si5 0.00157 -0.00337 0.00543
Cu1 0.00113 0.00114 0.00009
Cu2 0.00354 0.00104 -0.01250
Cu3 -0.00149 0.00096 0.00158
Cu4 0.00100 0.00087 0.00297
Cu5 0.00178 0.00011 0.00420
Cu6 -0.00020 -0.00036 0.00159
Cu7 0.00026 0.00035 0.00114
Cu8 -0.00339 0.00571 0.00144
Se1 -0.00237 -0.00465 0.00533
Se2 0.00252 -0.00074 0.00218
Se3 -0.00166 0.00310 0.00549
Sr1 -0.00199 0.00210 -0.01361
Sr2 0.00021 -0.00080 0.00473
Sr3 0.00089 0.00248 -0.01033
Sr4 0.00670 -0.00883 0.00135

O10 moved by 0.01500 0.00002 -0.00001
O1 0.01036 -0.00537 0.00289
O2 0.00197 0.00457 0.00010
O3 0.00098 0.00066 -0.00379
O4 -0.00079 -0.00007 -0.00101
O5 0.00243 -0.00051 -0.00460
O6 0.00637 0.00033 -0.00058
O7 -0.00170 -0.00184 0.00180
O8 -0.00028 0.00403 0.00086
O9 -0.01088 -0.00176 0.00399
O10 -0.24941 -0.07010 0.15418
O11 0.00431 0.00177 0.00503
O12 0.02218 0.03216 -0.00435
O13 -0.00370 0.00124 -0.00032
O14 0.00162 0.00199 -0.00024
O15 0.00494 0.00518 -0.00086
O16 -0.00307 0.00080 -0.00140
O17 0.00214 -0.00213 0.00372
O18 -0.00040 0.00240 -0.00313
O19 -0.00368 -0.00511 0.00421
O20 0.03108 -0.00531 -0.03006
O21 -0.00334 -0.00055 -0.00237
O22 -0.00032 -0.00371 -0.00227
O23 -0.00319 -0.00110 -0.00804
O24 -0.00067 -0.00031 -0.00090
Si1 0.00041 0.01336 0.00919
Si2 -0.00013 -0.00107 0.00153
Si3 -0.01553 -0.00772 0.00432
Si4 0.15380 0.08057 -0.11615
Si5 0.00070 -0.00808 0.00371
Cu1 0.00287 0.00021 0.00156
Cu2 0.00128 0.00195 -0.00146
Cu3 -0.00168 0.00115 -0.00190
Cu4 0.00287 -0.00095 -0.00324
Cu5 0.00214 0.00006 0.00287
Cu6 -0.00008 -0.00110 -0.00035
Cu7 0.00010 -0.00097 0.00043
Cu8 0.02726 -0.03414 -0.02062
Se1 0.00100 -0.00344 -0.00178
Se2 -0.00149 0.00358 0.00284
Se3 -0.00211 0.00458 -0.00057
Sr1 0.00764 -0.00015 0.00429
Sr2 -0.00036 0.00064 0.00292
Sr3 0.00069 0.00043 0.00031
Sr4 0.01369 -0.00616 -0.00081

O10 moved by -0.01500 -0.00002 0.00001
O1 -0.00815 0.00693 -0.00182
O2 -0.00284 -0.00601 -0.00322
O3 0.00059 -0.00009 -0.00210
O4 -0.00033 0.00018 0.00023
O5 -0.00158 -0.00268 0.00020
O6 -0.00276 0.00323 0.00106
O7 -0.00063 -0.00184 0.00214
O8 -0.00011 0.00323 0.00074
O9 0.01351 -0.00108 -0.00626
O10 0.24970 0.07383 -0.15998
O11 -0.00257 0.00045 -0.00683
O12 -0.02285 -0.03003 0.00857
O13 -0.00448 0.00123 0.00001
O14 0.00157 0.00242 0.00066
O15 -0.00771 -0.00444 -0.00144
O16 -0.00520 -0.00132 -0.00211
O17 0.00184 -0.00147 0.00178
O18 0.00052 -0.00339 0.00020
O19 0.00005 0.00523 0.00771
O20 -0.02308 0.00980 0.03661
O21 0.00466 0.00031 -0.00411
O22 -0.00125 0.00102 0.00294
O23 0.00056 0.00336 0.00068
O24 0.00084 0.00118 0.00205
Si1 -0.00104 -0.02128 -0.01229
Si2 -0.00037 -0.00014 -0.00200
Si3 0.01731 0.00317 -0.00507
Si4 -0.16400 -0.08064 0.12111
Si5 0.00308 0.00563 0.00365
Cu1 0.00136 -0.00063 0.00090
Cu2 -0.00248 -0.00050 0.00033
Cu3 -0.00073 0.00004 0.00276
Cu4 -0.00140 0.00104 0.00237
Cu5 0.00140 0.00026 0.00146
Cu6 0.00016 -0.00091 -0.00033
Cu7 0.00032 -0.00033 -0.00002
Cu8 -0.02744 0.03313 0.02163
Se1 0.00099 -0.00397 -0.00055
Se2 0.00043 0.00260 0.00226
Se3 -0.00264 -0.00136 -0.00122
Sr1 -0.00635 0.00116 -0.00634
Sr2 -0.00165 -0.00002 -0.00077
Sr3 -0.00101 0.00125 -0.00299
Sr4 -0.00622 0.00147 -0.00263

O10 moved by -0.00394 0.01447 0.00004
O1 -0.00234 0.00343 -0.00320
O2 0.00147 0.00530 -0.00017
O3 0.00130 0.00097 -0.00235
O4 -0.00025 0.00149 -0.00051
O5 0.00032 0.00127 -0.00476
O6 -0.00080 0.00434 0.00211
O7 -0.00205 -0.00262 0.00124
O8 -0.00025 0.00369 0.00056
O9 0.00895 0.00038 -0.02882
O10 -0.00537 -0.22258 0.06139
O11 0.00000 -0.00294 -0.00227
O12 0.02056 0.01350 -0.00468
O13 -0.00393 0.00117 -0.00013
O14 0.00137 0.00208 0.00020
O15 -0.00273 -0.00217 -0.00358
O16 -0.00563 0.00389 -0.00280
O17 0.00137 -0.00224 0.00293
O18 0.00524 0.00254 -0.00771
O19 -0.00366 0.00830 0.01305
O20 -0.01417 -0.00367 0.02269
O21 -0.00059 -0.00087 -0.00150
O22 -0.00119 0.00070 0.00205
O23 -0.00002 0.00090 -0.00026
O24 0.00059 0.00102 0.00170
Si1 0.00178 -0.01075 -0.01179
Si2 -0.00023 -0.00437 -0.00092
Si3 -0.00238 -0.01161 0.00206
Si4 0.04758 0.11451 -0.07920
Si5 -0.00260 -0.00447 0.00446
Cu1 0.00070 -0.00086 0.00015
Cu2 -0.00151 -0.00268 -0.00166
Cu3 -0.00162 0.00174 0.00227
Cu4 0.00083 0.00065 -0.00208
Cu5 0.00127 0.00125 0.00365
Cu6 -0.00019 -0.00133 -0.00020
Cu7 0.00021 -0.00059 -0.00008
Cu8 -0.03400 0.08205 0.04464
Se1 0.00270 -0.00372 -0.00049
Se2 -0.00013 0.00328 0.00254
Se3 -0.00300 -0.00094 -0.00020
Sr1 -0.00201 0.00885 -0.00410
Sr2 -0.00097 0.00008 -0.00022
Sr3 -0.00100 0.00189 0.00060
Sr4 -0.00363 0.00915 -0.00465

O10 moved by 0.00394 -0.01447 -0.00004
O1 0.00457 -0.00177 0.00432
O2 -0.00229 -0.00666 -0.00290
O3 0.00028 -0.00041 -0.00356
O4 -0.00089 -0.00139 -0.00030
O5 0.00055 -0.00445 0.00032
O6 0.00439 -0.00094 -0.00170
O7 -0.00029 -0.00107 0.00268
O8 -0.00015 0.00357 0.00104
O9 -0.00650 -0.00319 0.02728
O10 0.00097 0.22135 -0.05384
O11 0.00175 0.00514 0.00056
O12 -0.02128 -0.01072 0.00884
O13 -0.00426 0.00130 -0.00018
O14 0.00183 0.00234 0.00021
O15 -0.00013 0.00282 0.00140
O16 -0.00272 -0.00440 -0.00070
O17 0.00260 -0.00133 0.00252
O18 -0.00505 -0.00354 0.00477
O19 -0.00010 -0.00810 -0.00099
O20 0.02272 0.00790 -0.01697
O21 0.00214 0.00072 -0.00514
O22 -0.00038 -0.00337 -0.00139
O23 -0.00266 0.00130 -0.00716
O24 -0.00043 -0.00015 -0.00060
Si1 -0.00220 0.00318 0.00879
Si2 -0.00029 0.00320 0.00053
Si3 0.00407 0.00700 -0.00281
Si4 -0.05451 -0.10713 0.07630
Si5 0.00634 0.00210 0.00279
Cu1 0.00352 0.00043 0.00229
Cu2 0.00030 0.00411 0.00055
Cu3 -0.00080 -0.00055 -0.00141
Cu4 0.00067 -0.00059 0.00117
Cu5 0.00227 -0.00093 0.00070
Cu6 0.00027 -0.00068 -0.00046
Cu7 0.00022 -0.00070 0.00051
Cu8 0.03674 -0.08728 -0.04739
Se1 -0.00068 -0.00367 -0.00181
Se2 -0.00093 0.00286 0.00259
Se3 -0.00175 0.00410 -0.00156
Sr1 0.00214 -0.00794 0.00109
Sr2 -0.00104 0.00054 0.00240
Sr3 0.00069 -0.00022 -0.00326
Sr4 0.01029 -0.01280 0.00048

O10 moved by -0.00002 -0.00444 0.01433
O1 0.00127 -0.00028 -0.00469
O2 -0.00036 -0.00599 -0.00721
O3 0.00122 -0.00006 -0.00022
O4 -0.00164 -0.00150 0.00426
O5 -0.00176 -0.00302 -0.00261
O6 0.00031 0.00513 0.00235
O7 -0.00305 -0.00296 0.00496
O8 -0.00125 0.00576 0.00348
O9 -0.00211 -0.03796 0.04806
O10 0.17704 0.17641 -0.32789
O11 0.00541 0.00181 0.01023
O12 -0.00755 -0.00612 -0.00588
O13 -0.00379 0.00101 0.00219
O14 0.00158 0.00174 0.00267
O15 -0.00242 -0.00145 -0.00694
O16 -0.00257 -0.00158 -0.00226
O17 0.00403 -0.00297 0.00562
O18 -0.00488 -0.00548 0.00222
O19 -0.00063 0.00204 0.00310
O20 -0.01363 0.00811 0.01221
O21 -0.00105 -0.00112 -0.00582
O22 -0.00026 0.00012 0.00406
O23 -0.00099 0.00346 0.00066
O24 0.00201 0.00177 0.00427
Si1 -0.00091 -0.01470 -0.00811
Si2 0.00173 -0.00003 -0.00399
Si3 0.00404 0.00442 0.00289
Si4 -0.15269 -0.13517 0.22854
Si5 0.00399 0.00366 0.01022
Cu1 0.00135 -0.00006 0.00095
Cu2 -0.00607 0.00516 0.00437
Cu3 -0.00245 0.00016 0.00169
Cu4 0.00090 0.00040 0.00199
Cu5 0.00228 0.00005 -0.00029
Cu6 0.00038 -0.00135 -0.00170
Cu7 -0.00044 -0.00085 -0.00157
Cu8 -0.00567 0.01347 0.02590
Se1 0.00396 -0.00334 -0.00985
Se2 -0.00219 0.00511 -0.00058
Se3 -0.00365 -0.00067 -0.00502
Sr1 0.00307 -0.00347 0.01419
Sr2 -0.00131 0.00017 -0.00452
Sr3 0.00060 0.00025 -0.01207
Sr4 0.00814 -0.01006 0.01012

O10 moved by 0.00002 0.00444 -0.01433
O1 0.00091 0.00197 0.00567
O2 -0.00049 0.00461 0.00411
O3 0.00035 0.00062 -0.00568
O4 0.00048 0.00156 -0.00502
O5 0.00257 -0.00015 -0.00189
O6 0.00327 -0.00167 -0.00192
O7 0.00072 -0.00073 -0.00102
O8 0.00086 0.00149 -0.00187
O9 0.00460 0.03365 -0.04820
O10 -0.16585 -0.16903 0.31724
O11 -0.00379 0.00037 -0.01206
O12 0.00729 0.00908 0.00976
O13 -0.00440 0.00146 -0.00248
O14 0.00161 0.00267 -0.00224
O15 -0.00042 0.00211 0.00472
O16 -0.00573 0.00106 -0.00123
O17 -0.00002 -0.00060 -0.00014
O18 0.00509 0.00456 -0.00518
O19 -0.00302 -0.00196 0.00880
O20 0.02183 -0.00367 -0.00642
O21 0.00243 0.00086 -0.00058
O22 -0.00132 -0.00279 -0.00337
O23 -0.00169 -0.00121 -0.00805
O24 -0.00182 -0.00088 -0.00308
Si1 0.00042 0.00691 0.00507
Si2 -0.00220 -0.00113 0.00359
Si3 -0.00232 -0.00903 -0.00354
Si4 0.13256 0.13077 -0.21997
Si5 -0.00026 -0.00605 -0.00297
Cu1 0.00287 -0.00037 0.00151
Cu2 0.00473 -0.00362 -0.00537
Cu3 0.00004 0.00102 -0.00084
Cu4 0.00057 -0.00031 -0.00292
Cu5 0.00125 0.00027 0.00463
Cu6 -0.00030 -0.00067 0.00101
Cu7 0.00086 -0.00044 0.00199
Cu8 0.00544 -0.01354 -0.02395
Se1 -0.00195 -0.00407 0.00752
Se2 0.00111 0.00105 0.00568
Se3 -0.00107 0.00387 0.00319
Sr1 -0.00255 0.00439 -0.01687
Sr2 -0.00071 0.00046 0.00665
Sr3 -0.00090 0.00140 0.00927
Sr4 -0.00103 0.00573 -0.01356

O11 moved by 0.01500 0.00002 -0.00001
O1 0.00172 0.00071 0.00072
O2 0.00059 -0.00322 -0.00258
O3 0.00052 0.00050 -0.00236
O4 -0.00130 -0.00039 -0.00117
O5 0.00019 -0.00206 -0.00191
O6 0.00138 0.00161 -0.00003
O7 -0.00156 0.01501 -0.03677
O8 -0.01143 -0.00106 -0.01637
O9 0.00150 -0.00206 -0.00018
O10 0.00149 -0.00176 0.00646
O11 -0.07025 0.00657 0.00308
O12 -0.00073 0.00030 0.00431
O13 -0.00370 -0.00055 0.00089
O14 0.00288 0.00213 0.00011
O15 0.00291 -0.00940 -0.01014
O16 -0.00714 0.00321 -0.00031
O17 0.00204 -0.00187 0.00280
O18 0.00332 -0.00199 -0.00142
O19 -0.00182 0.00020 0.00664
O20 0.00357 0.00262 0.00309
O21 0.00412 0.00134 -0.00553
O22 0.00659 0.00868 0.00723
O23 -0.00145 0.00138 -0.00363
O24 0.00073 0.00293 0.00192
Si1 0.00041 -0.00402 -0.00165
Si2 0.00045 -0.00031 -0.00057
Si3 0.00187 -0.00055 -0.00011
Si4 -0.00106 0.00429 -0.00389
Si5 -0.00107 0.00466 0.00182
Cu1 0.00182 -0.00018 0.00109
Cu2 -0.00077 0.00081 -0.00047
Cu3 0.00688 0.00194 -0.00313
Cu4 0.00910 -0.01268 -0.00213
Cu5 -0.00102 0.00011 0.00170
Cu6 0.00025 -0.00027 -0.00026
Cu7 0.00212 -0.00041 0.00079
Cu8 -0.00170 -0.00094 0.00321
Se1 0.05095 -0.00835 0.04666
Se2 -0.00152 0.00341 0.00188
Se3 -0.00260 -0.00656 0.00144
Sr1 -0.00130 -0.00066 0.00004
Sr2 -0.00356 0.00170 0.00095
Sr3 0.00008 -0.00061 -0.00014
Sr4 0.00650 -0.00421 -0.00206

O11 moved by -0.01500 -0.00002 0.00001
O1 0.00048 0.00094 0.00034
O2 -0.00145 0.00180 -0.00052
O3 0.00106 0.00006 -0.00352
O4 0.00017 0.00047 0.00040
O5 0.00065 -0.00115 -0.00249
O6 0.00220 0.00184 0.00048
O7 -0.00066 -0.01827 0.04033
O8 0.01092 0.00836 0.01806
O9 0.00108 -0.00107 -0.00159
O10 -0.00539 -0.00179 -0.00318
O11 0.07350 -0.00470 -0.00663
O12 0.00032 0.00244 -0.00015
O13 -0.00448 0.00303 -0.00116
O14 0.00030 0.00228 0.00033
O15 -0.00583 0.01023 0.00810
O16 -0.00122 -0.00384 -0.00324
O17 0.00196 -0.00172 0.00268
O18 -0.00317 0.00097 -0.00149
O19 -0.00186 -0.00010 0.00530
O20 0.00497 0.00181 0.00272
O21 -0.00276 -0.00146 -0.00089
O22 -0.00845 -0.01161 -0.00677
O23 -0.00123 0.00086 -0.00375
O24 -0.00057 -0.00210 -0.00083
Si1 -0.00091 -0.00375 -0.00143
Si2 -0.00095 -0.00085 0.00012
Si3 -0.00008 -0.00397 -0.00066
Si4 -0.00450 0.00206 0.00013
Si5 0.00484 -0.00705 0.00551
Cu1 0.00240 -0.00024 0.00137
Cu2 -0.00048 0.00066 -0.00061
Cu3 -0.01023 -0.00070 0.00416
Cu4 -0.00781 0.01305 0.00128
Cu5 0.00454 0.00021 0.00264
Cu6 -0.00017 -0.00172 -0.00040
Cu7 -0.00174 -0.00088 -0.00036
Cu8 0.00136 0.00090 -0.00152
Se1 -0.04879 0.00057 -0.04722
Se2 0.00044 0.00274 0.00322
Se3 -0.00215 0.00991 -0.00325
Sr1 0.00143 0.00150 -0.00302
Sr2 0.00159 -0.00110 0.00123
Sr3 -0.00040 0.00230 -0.00261
Sr4 0.00108 -0.00088 -0.00113

O11 moved by -0.00394 0.01447 0.00004
O1 0.00078 0.00122 -0.00022
O2 -0.00081 0.00190 -0.00042
O3 0.00143 0.00019 -0.00283
O4 -0.00132 -0.00154 0.00000
O5 0.00058 -0.00069 -0.00327
O6 0.00169 0.00177 0.00057
O7 0.00648 -0.00438 -0.01217
O8 0.00633 0.00856 0.04608
O9 0.00089 -0.00183 -0.00163
O10 -0.00218 -0.00568 -0.00013
O11 0.02416 -0.14126 0.02108
O12 0.00010 0.00296 -0.00634
O13 -0.00466 0.00335 -0.00050
O14 0.00206 0.00244 -0.00050
O15 -0.00782 0.00541 0.00570
O16 -0.00710 -0.00226 -0.00635
O17 0.00228 -0.00109 0.00272
O18 0.00110 0.00077 -0.00272
O19 -0.00170 0.00015 0.00762
O20 0.00475 0.00116 0.00281
O21 -0.00140 0.00297 -0.00300
O22 -0.00064 -0.00386 0.00014
O23 -0.00159 0.00113 -0.00322
O24 0.00108 0.00083 0.00159
Si1 -0.00010 -0.00319 -0.00231
Si2 -0.00033 -0.00083 -0.00051
Si3 -0.00128 -0.00543 -0.00010
Si4 -0.00214 0.00538 0.00016
Si5 0.00359 -0.00571 0.00478
Cu1 0.00191 -0.00036 0.00104
Cu2 -0.00069 0.00033 -0.00042
Cu3 -0.00467 -0.00049 0.00090
Cu4 -0.01062 0.07928 -0.00344
Cu5 0.00039 -0.00005 0.00235
Cu6 -0.00028 -0.00268 -0.00055
Cu7 -0.00351 -0.00272 -0.00132
Cu8 0.00026 -0.00001 -0.00008
Se1 -0.00890 0.04802 -0.04791
Se2 -0.00025 0.00231 0.00363
Se3 -0.00378 0.00242 -0.00126
Sr1 0.00091 0.00171 -0.00233
Sr2 0.00021 0.00256 0.00062
Sr3 -0.00015 -0.00064 -0.00005
Sr4 0.00495 0.00792 0.00179

O11 moved by 0.00394 -0.01447 -0.00004
O1 0.00143 0.00044 0.00125
O2 -0.00003 -0.00326 -0.00269
O3 0.00013 0.00035 -0.00310
O4 0.00022 0.00163 -0.00085
O5 0.00026 -0.00247 -0.00122
O6 0.00190 0.00167 -0.00014
O7 -0.00855 0.00049 0.01600
O8 -0.00646 -0.00194 -0.04500
O9 0.00166 -0.00131 -0.00019
O10 -0.00169 0.00205 0.00329
O11 -0.02487 0.15241 -0.02482
O12 -0.00047 -0.00027 0.01027
O13 -0.00352 -0.00089 0.00025
O14 0.00114 0.00199 0.00092
O15 0.00482 -0.00472 -0.00778
O16 -0.00123 0.00152 0.00301
O17 0.00172 -0.00250 0.00274
O18 -0.00093 -0.00181 -0.00018
O19 -0.00198 -0.00005 0.00434
O20 0.00381 0.00322 0.00296
O21 0.00281 -0.00306 -0.00343
O22 -0.00092 0.00120 0.00060
O23 -0.00108 0.00109 -0.00418
O24 -0.00089 0.00005 -0.00042
Si1 -0.00039 -0.00455 -0.00073
Si2 -0.00015 -0.00034 0.00015
Si3 0.00296 0.00080 -0.00057
Si4 -0.00336 0.00109 -0.00384
Si5 0.00024 0.00327 0.00250
Cu1 0.00232 -0.00006 0.00142
Cu2 -0.00056 0.00113 -0.00065
Cu3 0.00235 0.00165 -0.00014
Cu4 0.01393 -0.08750 0.00387
Cu5 0.00313 0.00038 0.00197
Cu6 0.00035 0.00069 -0.00018
Cu7 0.00394 0.00147 0.00177
Cu8 -0.00060 -0.00004 0.00180
Se1 0.01071 -0.05558 0.04643
Se2 -0.00083 0.00382 0.00149
Se3 -0.00099 0.00078 -0.00058
Sr1 -0.00077 -0.00084 -0.00061
Sr2 -0.00224 -0.00192 0.00153
Sr3 -0.00017 0.00228 -0.00267
Sr4 0.00286 -0.01235 -0.00465

O11 moved by -0.00002 -0.00444 0.01433
O1 0.00045 -0.00032 0.00318
O2 -0.00138 -0.00003 -0.00089
O3 0.00209 -0.00013 0.00114
O4 -0.00027 0.00102 0.00526
O5 0.00087 -0.00440 0.00451
O6 0.00114 0.00357 0.00369
O7 -0.02773 -0.01977 0.02232
O8 -0.00846 0.03219 0.01392
O9 0.00232 -0.00277 0.00463
O10 0.00363 -0.00047 0.01294
O11 0.00362 0.06877 -0.34521
O12 -0.00121 -0.00369 0.01624
O13 -0.00241 -0.00041 0.00340
O14 0.00022 0.00128 0.00179
O15 -0.00898 0.01020 0.00243
O16 -0.00099 0.00574 -0.00865
O17 0.00395 -0.00303 0.00488
O18 -0.00074 0.00067 -0.00660
O19 -0.00159 0.00058 0.00870
O20 0.00324 0.00483 0.00755
O21 0.00504 -0.00059 -0.00762
O22 -0.00244 -0.00151 -0.00661
O23 -0.00128 0.00096 0.00045
O24 -0.00306 -0.00171 -0.00525
Si1 0.00016 -0.00641 -0.00837
Si2 -0.00177 -0.00025 -0.00829
Si3 0.00489 0.00252 -0.00713
Si4 -0.00368 0.00427 -0.01410
Si5 0.00315 -0.00730 0.00948
Cu1 0.00111 0.00040 -0.00031
Cu2 -0.00006 0.00126 -0.00119
Cu3 0.00933 -0.00172 0.00070
Cu4 0.00010 -0.03043 0.01997
Cu5 0.00582 0.00144 0.00559
Cu6 0.00049 -0.00043 0.00282
Cu7 -0.00380 -0.00090 -0.00198
Cu8 -0.00133 0.00251 0.00071
Se1 0.01892 -0.05347 0.27140
Se2 -0.00358 0.00307 -0.00206
Se3 -0.00231 0.00264 0.00780
Sr1 -0.00058 -0.00032 -0.00713
Sr2 0.00461 -0.00326 -0.00055
Sr3 0.00024 0.00509 -0.00732
Sr4 0.00228 -0.00967 0.00371

O11 moved by 0.00002 0.00444 -0.01433
O1 0.00174 0.00198 -0.00218
O2 0.00055 -0.00142 -0.00228
O3 -0.00055 0.00064 -0.00713
O4 -0.00079 -0.00098 -0.00623
O5 -0.00006 0.00124 -0.00905
O6 0.00246 -0.00016 -0.00332
O7 0.02665 0.01682 -0.01924
O8 0.00829 -0.02572 -0.01244
O9 0.00024 -0.00035 -0.00649
O10 -0.00731 -0.00307 -0.00971
O11 -0.00198 -0.07005 0.37417
O12 0.00084 0.00628 -0.01205
O13 -0.00582 0.00298 -0.00373
O14 0.00303 0.00318 -0.00142
O15 0.00616 -0.00955 -0.00481
O16 -0.00726 -0.00638 0.00505
O17 0.00002 -0.00053 0.00055
O18 0.00088 -0.00170 0.00379
O19 -0.00209 -0.00048 0.00317
O20 0.00533 -0.00043 -0.00182
O21 -0.00369 0.00052 0.00124
O22 0.00097 -0.00106 0.00745
O23 -0.00139 0.00128 -0.00790
O24 0.00329 0.00264 0.00653
Si1 -0.00067 -0.00134 0.00542
Si2 0.00132 -0.00087 0.00806
Si3 -0.00311 -0.00706 0.00651
Si4 -0.00192 0.00211 0.01046
Si5 0.00052 0.00499 -0.00222
Cu1 0.00314 -0.00083 0.00280
Cu2 -0.00121 0.00020 0.00014
Cu3 -0.01178 0.00286 0.00019
Cu4 0.00166 0.02943 -0.02034
Cu5 -0.00241 -0.00118 -0.00134
Cu6 -0.00043 -0.00161 -0.00359
Cu7 0.00429 -0.00032 0.00251
Cu8 0.00092 -0.00262 0.00104
Se1 -0.01874 0.05087 -0.30407
Se2 0.00257 0.00303 0.00727
Se3 -0.00241 0.00049 -0.00976
Sr1 0.00072 0.00117 0.00430
Sr2 -0.00673 0.00399 0.00269
Sr3 -0.00057 -0.00356 0.00469
Sr4 0.00534 0.00457 -0.00693

O12 moved by 0.01500 0.00002 -0.00001
O1 0.05400 0.00423 -0.01836
O2 0.00688 0.02927 0.00449
O3 0.00173 0.00215 -0.00550
O4 -0.00305 -0.00038 -0.00247
O5 -0.00496 0.01122 -0.02513
O6 -0.00023 0.00423 -0.00050
O7 -0.00084 -0.00180 0.00201
O8 0.00009 0.00330 0.00062
O9 0.01853 0.00546 0.01889
O10 0.02074 0.02651 0.00246
O11 0.00036 0.00125 -0.00188
O12 -0.38641 -0.27916 0.02059
O13 -0.00424 0.00105 -0.00036
O14 0.00205 0.00206 -0.00022
O15 -0.00216 0.00370 0.00154
O16 -0.00696 -0.00181 0.00050
O17 0.00307 -0.00178 0.00298
O18 0.00176 0.00147 0.00164
O19 -0.00105 0.00161 0.00561
O20 -0.00484 -0.00338 0.00062
O21 0.00143 0.00020 -0.00261
O22 -0.00032 -0.00231 -0.00140
O23 -0.00189 0.00249 -0.00428
O24 -0.00031 0.00029 0.00019
Si1 0.00153 -0.00636 -0.00179
Si2 0.00446 -0.00723 0.00762
Si3 0.18080 0.08597 -0.07443
Si4 0.12432 0.12330 0.07787
Si5 0.00731 -0.00966 -0.01172
Cu1 0.00067 -0.00082 0.00174
Cu2 -0.00785 -0.00113 0.00630
Cu3 -0.00260 0.00044 0.00002
Cu4 0.00089 0.00154 -0.00305
Cu5 0.00174 -0.00007 0.00199
Cu6 -0.00006 -0.00096 -0.00059
Cu7 0.00051 -0.00115 0.00056
Cu8 0.00120 0.00396 -0.00284
Se1 0.00014 -0.00345 -0.00063
Se2 -0.00168 0.00445 0.00408
Se3 -0.00235 0.00290 -0.00135
Sr1 -0.00800 0.00394 -0.00035
Sr2 -0.00100 0.00017 0.00185
Sr3 0.00110 0.00119 -0.00410
Sr4 0.00547 -0.00692 -0.00063

O12 moved by -0.01500 -0.00002 0.00001
O1 -0.05328 -0.00274 0.02001
O2 -0.00774 -0.03118 -0.00752
O3 -0.00014 -0.00156 -0.00043
O4 0.00189 0.00046 0.00168
O5 0.00605 -0.01424 0.02045
O6 0.00385 -0.00081 0.00091
O7 -0.00152 -0.00189 0.00193
O8 -0.00049 0.00397 0.00097
O9 -0.01595 -0.00835 -0.02019
O10 -0.02430 -0.02914 0.00069
O11 0.00141 0.00093 0.00020
O12 0.39631 0.28573 -0.03026
O13 -0.00394 0.00142 0.00006
O14 0.00115 0.00236 0.00063
O15 -0.00065 -0.00301 -0.00377
O16 -0.00132 0.00137 -0.00397
O17 0.00092 -0.00180 0.00250
O18 -0.00162 -0.00249 -0.00455
O19 -0.00268 -0.00161 0.00634
O20 0.01341 0.00721 0.00478
O21 -0.00003 -0.00031 -0.00387
O22 -0.00125 -0.00038 0.00204
O23 -0.00081 -0.00028 -0.00316
O24 0.00047 0.00058 0.00093
Si1 -0.00196 -0.00123 -0.00117
Si2 -0.00490 0.00598 -0.00796
Si3 -0.19154 -0.10136 0.08202
Si4 -0.12685 -0.11001 -0.07687
Si5 -0.00362 0.00730 0.01911
Cu1 0.00355 0.00040 0.00071
Cu2 0.00665 0.00269 -0.00745
Cu3 0.00018 0.00072 0.00084
Cu4 0.00052 -0.00148 0.00216
Cu5 0.00180 0.00038 0.00235
Cu6 0.00013 -0.00106 -0.00010
Cu7 -0.00009 -0.00015 -0.00013
Cu8 -0.00157 -0.00408 0.00467
Se1 0.00188 -0.00400 -0.00167
Se2 0.00059 0.00170 0.00103
Se3 -0.00238 0.00033 -0.00041
Sr1 0.00807 -0.00317 -0.00265
Sr2 -0.00100 0.00045 0.00032
Sr3 -0.00140 0.00047 0.00138
Sr4 0.00216 0.00187 -0.00259

O12 moved by -0.00394 0.01447 0.00004
O1 -0.00699 -0.01109 0.00264
O2 0.02261 0.03289 0.00404
O3 0.00120 0.00260 -0.00448
O4 -0.00226 0.00075 -0.00119
O5 0.01040 0.00296 -0.02975
O6 -0.00275 0.00850 0.00236
O7 -0.00104 -0.00155 0.00178
O8 -0.00023 0.00316 0.00021
O9 0.00500 -0.00960 0.00190
O10 0.02233 0.01125 -0.00006
O11 -0.00001 0.00238 -0.00522
O12 -0.17168 -0.29313 -0.05627
O13 -0.00419 0.00097 0.00008
O14 0.00187 0.00213 0.00013
O15 -0.00407 0.00629 -0.00216
O16 -0.00538 0.00700 0.00405
O17 0.00237 -0.00241 0.00343
O18 0.00158 0.00236 0.00159
O19 0.00085 0.00618 0.00604
O20 0.00435 0.05085 0.03959
O21 0.00090 -0.00019 -0.00308
O22 -0.00064 -0.00177 0.00014
O23 0.00102 0.00441 0.00124
O24 0.00027 0.00035 0.00105
Si1 -0.00169 -0.02150 -0.01075
Si2 0.00481 -0.00997 0.00476
Si3 0.04502 0.08220 -0.02696
Si4 0.06765 0.14567 0.07059
Si5 0.00595 -0.01431 -0.00923
Cu1 0.00056 -0.00146 0.00166
Cu2 -0.00106 0.00274 -0.00175
Cu3 -0.00049 0.00028 0.00077
Cu4 0.00206 -0.00147 -0.00036
Cu5 0.00176 -0.00021 0.00194
Cu6 0.00002 -0.00085 -0.00204
Cu7 0.00043 -0.00102 0.00018
Cu8 -0.00294 0.00192 0.00412
Se1 0.00152 -0.00450 0.00155
Se2 -0.00093 0.00475 0.00274
Se3 -0.00291 0.00270 -0.00165
Sr1 0.00217 -0.00296 -0.00269
Sr2 -0.00109 -0.00037 0.00056
Sr3 -0.00037 0.00200 -0.00300
Sr4 0.00401 -0.00894 0.00151

O12 moved by 0.00394 -0.01447 -0.00004
O1 0.00939 0.01273 -0.00165
O2 -0.02409 -0.03494 -0.00717
O3 0.00038 -0.00200 -0.00144
O4 0.00111 -0.00065 0.00039
O5 -0.00967 -0.00580 0.02528
O6 0.00628 -0.00497 -0.00189
O7 -0.00130 -0.00214 0.00215
O8 -0.00017 0.00410 0.00139
O9 -0.00250 0.00633 -0.00377
O10 -0.02580 -0.01465 0.00317
O11 0.00177 -0.00018 0.00342
O12 0.16694 0.29056 0.05485
O13 -0.00399 0.00150 -0.00039
O14 0.00133 0.00229 0.00027
O15 0.00121 -0.00563 -0.00008
O16 -0.00290 -0.00762 -0.00769
O17 0.00161 -0.00117 0.00204
O18 -0.00147 -0.00339 -0.00450
O19 -0.00448 -0.00603 0.00591
O20 0.00415 -0.04528 -0.03276
O21 0.00047 0.00011 -0.00334
O22 -0.00094 -0.00091 0.00054
O23 -0.00365 -0.00214 -0.00856
O24 -0.00010 0.00053 0.00009
Si1 0.00117 0.01364 0.00766
Si2 -0.00524 0.00868 -0.00514
Si3 -0.04443 -0.08602 0.02638
Si4 -0.06733 -0.13560 -0.06996
Si5 -0.00220 0.01196 0.01659
Cu1 0.00364 0.00102 0.00079
Cu2 -0.00026 -0.00130 0.00065
Cu3 -0.00189 0.00091 0.00008
Cu4 -0.00064 0.00159 -0.00035
Cu5 0.00179 0.00052 0.00240
Cu6 0.00006 -0.00116 0.00138
Cu7 -0.00001 -0.00028 0.00024
Cu8 0.00253 -0.00200 -0.00234
Se1 0.00049 -0.00293 -0.00385
Se2 -0.00014 0.00141 0.00239
Se3 -0.00181 0.00052 -0.00015
Sr1 -0.00198 0.00388 -0.00027
Sr2 -0.00092 0.00099 0.00159
Sr3 0.00005 -0.00032 0.00030
Sr4 0.00355 0.00387 -0.00469

O12 moved by -0.00002 -0.00444 0.01433
O1 -0.00668 0.00357 -0.00923
O2 -0.00299 -0.00800 -0.01409
O3 -0.00028 -0.00509 0.00518
O4 0.00229 -0.00121 0.00688
O5 -0.01839 -0.03901 0.05567
O6 0.00342 -0.00152 0.00111
O7 -0.00585 -0.00370 0.00522
O8 -0.00136 0.00649 0.00136
O9 0.01681 0.00978 0.00588
O10 -0.01729 -0.01631 -0.00839
O11 0.00331 -0.00687 0.01217
O12 0.11151 0.06845 -0.23517
O13 -0.00332 0.00143 0.00261
O14 0.00112 0.00208 0.00301
O15 -0.00020 -0.00118 -0.00556
O16 -0.00244 0.01290 0.00009
O17 0.00334 -0.00214 0.00509
O18 0.00053 -0.00165 -0.00393
O19 -0.00099 -0.00016 0.00464
O20 0.00561 0.01637 0.00076
O21 -0.00034 0.00036 -0.00323
O22 -0.00010 -0.00049 0.00206
O23 -0.00166 0.00092 -0.00083
O24 0.00102 0.00100 0.00361
Si1 -0.00190 -0.00455 -0.00462
Si2 -0.01028 0.01563 -0.01719
Si3 -0.10617 -0.08229 0.10670
Si4 0.03076 0.03746 0.08238
Si5 -0.00464 0.00165 0.01471
Cu1 0.00317 0.00134 0.00035
Cu2 -0.00089 0.00166 0.00123
Cu3 -0.00226 0.00117 0.00069
Cu4 -0.00033 0.00004 0.00175
Cu5 0.00196 0.00056 0.00160
Cu6 0.00001 -0.00199 -0.00299
Cu7 -0.00100 0.00003 -0.00180
Cu8 -0.00157 -0.00157 0.00239
Se1 0.00605 -0.00808 -0.00796
Se2 -0.00117 0.00247 -0.00204
Se3 -0.00341 0.00039 -0.00309
Sr1 0.00081 -0.00113 0.00385
Sr2 -0.00046 0.00043 -0.00423
Sr3 -0.00029 0.00022 -0.00852
Sr4 0.00454 0.00055 0.00185

O12 moved by 0.00002 0.00444 -0.01433
O1 0.00899 -0.00183 0.01017
O2 0.00216 0.00661 0.01097
O3 0.00181 0.00557 -0.01100
O4 -0.00338 0.00129 -0.00766
O5 0.01844 0.03475 -0.05831
O6 0.00023 0.00489 -0.00072
O7 0.00359 0.00004 -0.00131
O8 0.00102 0.00063 0.00037
O9 -0.01393 -0.01276 -0.00757
O10 0.01351 0.01289 0.01162
O11 -0.00161 0.00930 -0.01420
O12 -0.10489 -0.06129 0.23969
O13 -0.00487 0.00104 -0.00292
O14 0.00207 0.00234 -0.00259
O15 -0.00267 0.00188 0.00338
O16 -0.00585 -0.01362 -0.00363
O17 0.00064 -0.00143 0.00037
O18 -0.00041 0.00064 0.00108
O19 -0.00269 0.00025 0.00728
O20 0.00293 -0.01214 0.00473
O21 0.00171 -0.00046 -0.00321
O22 -0.00148 -0.00221 -0.00137
O23 -0.00103 0.00130 -0.00661
O24 -0.00083 -0.00012 -0.00244
Si1 0.00138 -0.00310 0.00166
Si2 0.00965 -0.01665 0.01671
Si3 0.10097 0.07384 -0.10660
Si4 -0.03618 -0.03076 -0.08768
Si5 0.00844 -0.00406 -0.00750
Cu1 0.00109 -0.00175 0.00212
Cu2 -0.00041 -0.00018 -0.00231
Cu3 -0.00011 0.00000 0.00015
Cu4 0.00200 -0.00013 -0.00368
Cu5 0.00158 -0.00026 0.00271
Cu6 0.00006 -0.00003 0.00231
Cu7 0.00141 -0.00132 0.00222
Cu8 0.00121 0.00145 -0.00060
Se1 -0.00416 0.00086 0.00564
Se2 0.00013 0.00366 0.00714
Se3 -0.00132 0.00284 0.00125
Sr1 -0.00067 0.00201 -0.00676
Sr2 -0.00156 0.00021 0.00639
Sr3 -0.00002 0.00142 0.00582
Sr4 0.00303 -0.00561 -0.00513

O13 moved by 0.01500 0.00002 -0.00001
O1 0.00095 0.00132 0.00111
O2 -0.00109 -0.00081 -0.00075
O3 -0.00046 0.00004 -0.00251
O4 0.00135 -0.00455 -0.00251
O5 -0.00085 -0.00107 -0.00118
O6 -0.00018 0.00087 -0.00017
O7 0.00271 -0.00716 0.00432
O8 0.00055 0.00083 -0.00031
O9 0.00298 -0.00139 -0.00205
O10 -0.00157 -0.00151 0.00197
O11 0.00126 0.00062 0.00076
O12 -0.00036 0.00123 0.00280
O13 -0.28299 -0.06141 -0.10698
O14 0.03756 0.02368 0.00517
O15 -0.00203 -0.00005 -0.00050
O16 -0.01027 -0.00084 0.00139
O17 0.02973 -0.01473 0.02413
O18 0.00070 -0.00094 -0.00322
O19 -0.00166 0.00103 0.00505
O20 0.00377 0.00213 0.00241
O21 0.00065 0.00019 -0.00245
O22 -0.00099 0.00010 0.00025
O23 0.00072 0.00659 -0.00820
O24 0.00587 0.00367 0.00431
Si1 0.00187 -0.00507 0.00203
Si2 0.00443 0.00236 0.00173
Si3 0.00146 -0.00233 -0.00143
Si4 -0.00299 0.00337 -0.00191
Si5 0.00399 0.00026 0.00373
Cu1 0.00129 -0.00052 0.00143
Cu2 -0.00069 0.00101 -0.00013
Cu3 -0.00061 0.00038 0.00028
Cu4 0.00067 -0.00010 -0.00099
Cu5 -0.00006 0.00128 0.00579
Cu6 0.02841 -0.00898 -0.03500
Cu7 0.00312 -0.00148 0.00427
Cu8 -0.00026 -0.00021 0.00054
Se1 0.00165 0.00197 -0.00395
Se2 0.16622 0.06698 0.11800
Se3 -0.00372 0.00067 -0.00311
Sr1 0.00051 0.00062 -0.00555
Sr2 -0.00435 -0.00609 0.00146
Sr3 0.00969 0.00060 -0.00713
Sr4 0.00302 -0.00254 -0.00294

O13 moved by -0.01500 -0.00002 0.00001
O1 0.00126 0.00033 -0.00008
O2 0.00024 -0.00061 -0.00236
O3 0.00205 0.00053 -0.00335
O4 -0.00254 0.00456 0.00169
O5 0.00165 -0.00210 -0.00324
O6 0.00375 0.00258 0.00059
O7 -0.00501 0.00332 -0.00027
O8 -0.00096 0.00637 0.00190
O9 -0.00043 -0.00175 0.00016
O10 -0.00234 -0.00206 0.00115
O11 0.00047 0.00159 -0.00251
O12 -0.00005 0.00153 0.00127
O13 0.28343 0.07023 0.12002
O14 -0.03544 -0.02023 -0.00491
O15 -0.00083 0.00074 -0.00174
O16 0.00201 0.00029 -0.00477
O17 -0.02630 0.01153 -0.01960
O18 -0.00055 -0.00009 0.00030
O19 -0.00201 -0.00093 0.00685
O20 0.00477 0.00228 0.00336
O21 0.00071 -0.00028 -0.00396
O22 -0.00056 -0.00278 0.00045
O23 -0.00343 -0.00428 0.00073
O24 -0.00558 -0.00273 -0.00307
Si1 -0.00235 -0.00269 -0.00503
Si2 -0.00485 -0.00353 -0.00213
Si3 0.00029 -0.00221 0.00068
Si4 -0.00253 0.00299 -0.00174
Si5 -0.00020 -0.00264 0.00359
Cu1 0.00292 0.00009 0.00104
Cu2 -0.00057 0.00048 -0.00093
Cu3 -0.00178 0.00080 0.00055
Cu4 0.00080 0.00016 0.00008
Cu5 0.00356 -0.00101 -0.00157
Cu6 -0.02767 0.00698 0.03414
Cu7 -0.00275 0.00006 -0.00395
Cu8 -0.00006 0.00011 0.00120
Se1 0.00044 -0.00919 0.00159
Se2 -0.17692 -0.06645 -0.12416
Se3 -0.00104 0.00256 0.00126
Sr1 -0.00040 0.00022 0.00266
Sr2 0.00234 0.00676 0.00067
Sr3 -0.00812 0.00101 0.00367
Sr4 0.00456 -0.00252 -0.00029

O13 moved by -0.00394 0.01447 0.00004
O1 0.00122 0.00062 0.00070
O2 -0.00020 -0.00045 -0.00149
O3 0.00043 0.00083 -0.00355
O4 -0.00197 0.00348 0.00129
O5 0.00009 -0.00090 -0.00175
O6 0.00176 0.00314 0.00032
O7 -0.00122 0.00008 0.00040
O8 -0.00121 0.01301 0.00444
O9 0.00049 -0.00234 -0.00154
O10 -0.00205 -0.00193 0.00122
O11 -0.00094 0.00289 -0.00246
O12 -0.00034 0.00111 0.00195
O13 0.00608 -0.06984 -0.04658
O14 0.01202 -0.00007 0.00020
O15 -0.00134 0.00033 -0.00136
O16 -0.00441 -0.00345 -0.00540
O17 -0.02045 -0.01444 -0.02358
O18 -0.00003 -0.00043 -0.00053
O19 -0.00183 0.00077 0.00509
O20 0.00434 0.00190 0.00232
O21 0.00026 0.00009 -0.00290
O22 -0.00072 -0.00041 0.00041
O23 0.00102 0.00394 -0.00679
O24 0.00137 0.00084 0.00166
Si1 0.00038 -0.00518 0.00102
Si2 -0.00175 -0.00385 -0.00151
Si3 0.00088 -0.00240 -0.00115
Si4 -0.00283 0.00366 -0.00136
Si5 0.00133 -0.00175 0.00382
Cu1 0.00175 -0.00048 0.00192
Cu2 -0.00034 0.00105 -0.00001
Cu3 -0.00162 0.00069 0.00046
Cu4 0.00095 0.00026 -0.00055
Cu5 0.00062 -0.00035 0.00385
Cu6 -0.00892 0.01539 0.03858
Cu7 -0.00177 0.00166 -0.00310
Cu8 -0.00020 -0.00009 0.00086
Se1 0.00353 -0.00531 -0.00271
Se2 0.02093 0.05592 0.03997
Se3 -0.00157 0.00090 -0.00232
Sr1 -0.00035 0.00061 0.00042
Sr2 -0.00123 -0.00301 0.00104
Sr3 -0.00617 0.00583 0.00014
Sr4 0.00397 -0.00232 -0.00145

O13 moved by 0.00394 -0.01447 -0.00004
O1 0.00099 0.00104 0.00033
O2 -0.00065 -0.00097 -0.00161
O3 0.00115 -0.00037 -0.00227
O4 0.00090 -0.00349 -0.00211
O5 0.00072 -0.00229 -0.00266
O6 0.00182 0.00030 0.00011
O7 -0.00107 -0.00376 0.00353
O8 0.00090 -0.00570 -0.00276
O9 0.00205 -0.00078 -0.00028
O10 -0.00186 -0.00165 0.00192
O11 0.00272 -0.00068 0.00079
O12 -0.00006 0.00165 0.00213
O13 -0.01531 0.07227 0.04487
O14 -0.00882 0.00462 0.00026
O15 -0.00152 0.00034 -0.00086
O16 -0.00390 0.00284 0.00204
O17 0.02410 0.01106 0.02881
O18 0.00015 -0.00059 -0.00237
O19 -0.00185 -0.00068 0.00683
O20 0.00421 0.00253 0.00346
O21 0.00112 -0.00018 -0.00354
O22 -0.00086 -0.00228 0.00027
O23 -0.00366 -0.00170 -0.00063
O24 -0.00115 0.00005 -0.00052
Si1 -0.00088 -0.00258 -0.00408
Si2 0.00132 0.00275 0.00112
Si3 0.00086 -0.00214 0.00042
Si4 -0.00271 0.00269 -0.00233
Si5 0.00247 -0.00060 0.00347
Cu1 0.00247 0.00007 0.00055
Cu2 -0.00089 0.00043 -0.00104
Cu3 -0.00076 0.00049 0.00037
Cu4 0.00052 -0.00021 -0.00036
Cu5 0.00293 0.00066 0.00048
Cu6 0.00912 -0.01770 -0.03851
Cu7 0.00232 -0.00308 0.00338
Cu8 -0.00012 0.00000 0.00088
Se1 -0.00155 -0.00228 0.00052
Se2 -0.02117 -0.04937 -0.03427
Se3 -0.00318 0.00235 0.00053
Sr1 0.00049 0.00020 -0.00336
Sr2 -0.00082 0.00363 0.00112
Sr3 0.00586 -0.00413 -0.00287
Sr4 0.00360 -0.00274 -0.00178

O13 moved by -0.00002 -0.00444 0.01433
O1 0.00071 0.00116 0.00281
O2 -0.00094 0.00054 0.00150
O3 -0.00139 0.00039 -0.00464
O4 -0.00123 0.00034 -0.00291
O5 -0.00069 -0.00133 -0.00067
O6 0.00168 0.00094 0.00056
O7 0.00156 -0.00366 0.00212
O8 0.00300 0.00264 0.00065
O9 0.00195 -0.00118 0.00091
O10 -0.00211 -0.00179 0.00395
O11 0.00239 0.00050 0.00305
O12 -0.00035 0.00165 0.00481
O13 -0.08820 -0.04542 -0.23587
O14 -0.00654 -0.00192 -0.02875
O15 -0.00135 0.00005 0.00096
O16 -0.00781 0.00343 -0.00165
O17 0.02262 -0.01226 0.00672
O18 -0.00063 0.00064 0.00304
O19 -0.00174 -0.00006 0.00745
O20 0.00389 0.00278 0.00450
O21 0.00057 -0.00015 -0.00266
O22 -0.00150 -0.00161 0.00041
O23 -0.00292 -0.00255 -0.00269
O24 0.00312 0.00150 -0.00025
Si1 -0.00099 -0.00341 -0.00446
Si2 0.00200 0.00003 0.00160
Si3 0.00201 -0.00329 -0.00442
Si4 -0.00281 0.00315 -0.00607
Si5 0.00126 -0.00048 -0.00034
Cu1 0.00225 0.00095 0.00147
Cu2 0.00016 0.00143 0.00017
Cu3 -0.00092 0.00039 -0.00036
Cu4 0.00046 0.00065 -0.00111
Cu5 0.00056 -0.00219 0.00524
Cu6 -0.01631 0.01437 0.08714
Cu7 0.00025 0.00359 0.00288
Cu8 -0.00031 0.00002 -0.00015
Se1 -0.00034 -0.00575 -0.00314
Se2 0.10170 0.04710 0.15652
Se3 -0.00197 0.00146 -0.00135
Sr1 0.00017 0.00129 -0.00664
Sr2 -0.00240 0.00079 0.00514
Sr3 -0.01301 -0.00185 0.00898
Sr4 0.00416 -0.00288 -0.00448

O13 moved by 0.00002 0.00444 -0.01433
O1 0.00151 0.00049 -0.00183
O2 0.00009 -0.00198 -0.00466
O3 0.00303 0.00011 -0.00118
O4 0.00009 -0.00025 0.00218
O5 0.00153 -0.00186 -0.00377
O6 0.00192 0.00253 -0.00012
O7 -0.00382 -0.00002 0.00187
O8 -0.00335 0.00461 0.00099
O9 0.00058 -0.00194 -0.00275
O10 -0.00179 -0.00178 -0.00085
O11 -0.00063 0.00174 -0.00475
O12 -0.00005 0.00111 -0.00076
O13 0.08882 0.04870 0.23369
O14 0.00963 0.00637 0.03002
O15 -0.00149 0.00065 -0.00324
O16 -0.00048 -0.00384 -0.00158
O17 -0.01942 0.00892 -0.00137
O18 0.00075 -0.00164 -0.00590
O19 -0.00195 0.00015 0.00445
O20 0.00467 0.00165 0.00125
O21 0.00080 0.00005 -0.00379
O22 -0.00006 -0.00109 0.00028
O23 0.00029 0.00485 -0.00468
O24 -0.00292 -0.00063 0.00144
Si1 0.00049 -0.00438 0.00143
Si2 -0.00254 -0.00119 -0.00206
Si3 -0.00028 -0.00123 0.00375
Si4 -0.00274 0.00321 0.00246
Si5 0.00249 -0.00189 0.00775
Cu1 0.00198 -0.00136 0.00100
Cu2 -0.00139 0.00006 -0.00122
Cu3 -0.00147 0.00077 0.00122
Cu4 0.00101 -0.00056 0.00024
Cu5 0.00305 0.00245 -0.00108
Cu6 0.01451 -0.01365 -0.08188
Cu7 0.00022 -0.00507 -0.00258
Cu8 -0.00002 -0.00011 0.00191
Se1 0.00234 -0.00180 0.00077
Se2 -0.10931 -0.04461 -0.15661
Se3 -0.00278 0.00180 -0.00046
Sr1 -0.00004 -0.00049 0.00379
Sr2 0.00041 -0.00014 -0.00303
Sr3 0.01286 0.00349 -0.01170
Sr4 0.00346 -0.00220 0.00133

O14 moved by 0.01500 0.00002 -0.00001
O1 0.00077 0.00051 -0.00047
O2 -0.00057 -0.00128 -0.00225
O3 0.00321 0.00039 -0.00488
O4 0.00803 0.00337 0.00374
O5 0.00288 -0.00355 -0.00406
O6 0.00346 0.00245 0.00071
O7 0.01944 0.00332 -0.00607
O8 0.00156 0.00585 0.00081
O9 0.00088 -0.00185 0.00036
O10 -0.00192 -0.00201 0.00147
O11 0.00216 0.00193 -0.00207
O12 0.00025 0.00178 0.00166
O13 0.03301 0.02242 -0.00217
O14 -0.21502 -0.10796 0.13247
O15 -0.00155 -0.00009 -0.00167
O16 -0.00454 0.00007 -0.00111
O17 -0.01477 0.00636 0.00677
O18 -0.00613 -0.00025 -0.00133
O19 -0.00194 -0.00005 0.00614
O20 0.00495 0.00243 0.00303
O21 0.00098 0.00026 -0.00390
O22 -0.00209 0.00035 -0.00110
O23 -0.00022 0.00075 -0.00106
O24 -0.00036 0.00015 -0.00097
Si1 -0.00161 -0.00430 -0.00295
Si2 -0.00666 -0.00148 -0.00310
Si3 0.00100 -0.00235 0.00185
Si4 -0.00380 0.00317 -0.00208
Si5 0.00285 -0.00012 0.00310
Cu1 0.00300 0.00027 0.00133
Cu2 -0.00004 0.00069 -0.00083
Cu3 -0.00115 0.00072 0.00095
Cu4 0.00078 -0.00047 -0.00027
Cu5 0.01805 -0.00057 -0.00635
Cu6 0.00134 -0.00327 -0.00396
Cu7 -0.00037 -0.00327 0.00040
Cu8 -0.00020 -0.00008 0.00116
Se1 -0.00445 -0.00637 -0.00209
Se2 0.15410 0.07469 -0.11233
Se3 -0.00112 0.00114 0.00083
Sr1 0.00046 -0.00006 0.00095
Sr2 0.00397 0.00390 0.00060
Sr3 -0.00207 0.00459 0.00000
Sr4 0.00349 -0.00217 -0.00126

O14 moved by -0.01500 -0.00002 0.00001
O1 0.00142 0.00115 0.00149
O2 -0.00027 -0.00014 -0.00088
O3 -0.00166 0.00016 -0.00102
O4 -0.00925 -0.00338 -0.00457
O5 -0.00204 0.00033 -0.00040
O6 0.00011 0.00099 -0.00029
O7 -0.02215 -0.00708 0.01026
O8 -0.00195 0.00138 0.00081
O9 0.00170 -0.00130 -0.00221
O10 -0.00198 -0.00156 0.00165
O11 -0.00042 0.00027 0.00035
O12 -0.00065 0.00097 0.00241
O13 -0.03998 -0.01905 0.00180
O14 0.21175 0.10578 -0.12200
O15 -0.00131 0.00077 -0.00057
O16 -0.00376 -0.00064 -0.00243
O17 0.01837 -0.00994 -0.00102
O18 0.00634 -0.00072 -0.00151
O19 -0.00173 0.00016 0.00577
O20 0.00362 0.00199 0.00272
O21 0.00040 -0.00035 -0.00252
O22 0.00051 -0.00298 0.00176
O23 -0.00245 0.00159 -0.00639
O24 0.00059 0.00075 0.00220
Si1 0.00113 -0.00350 -0.00003
Si2 0.00620 0.00035 0.00269
Si3 0.00076 -0.00218 -0.00254
Si4 -0.00176 0.00320 -0.00157
Si5 0.00094 -0.00225 0.00425
Cu1 0.00121 -0.00071 0.00113
Cu2 -0.00121 0.00078 -0.00023
Cu3 -0.00123 0.00046 -0.00011
Cu4 0.00069 0.00055 -0.00063
Cu5 -0.01470 0.00049 0.00999
Cu6 -0.00121 0.00125 0.00315
Cu7 0.00078 0.00193 -0.00001
Cu8 -0.00012 -0.00002 0.00059
Se1 0.00645 -0.00102 -0.00024
Se2 -0.14806 -0.06243 0.10812
Se3 -0.00363 0.00206 -0.00269
Sr1 -0.00031 0.00088 -0.00385
Sr2 -0.00606 -0.00362 0.00156
Sr3 0.00084 -0.00246 -0.00303
Sr4 0.00409 -0.00290 -0.00196

O14 moved by -0.00394 0.01447 0.00004
O1 0.00131 0.00029 0.00056
O2 -0.00049 -0.00022 -0.00089
O3 -0.00444 0.00407 0.00053
O4 0.00152 -0.00183 0.00098
O5 -0.00009 -0.00138 -0.00051
O6 0.00154 0.00395 0.00048
O7 -0.00095 -0.00438 0.00176
O8 0.00153 0.00435 0.00013
O9 0.00078 -0.00237 -0.00263
O10 -0.00217 -0.00192 0.00107
O11 0.00047 0.00110 -0.00144
O12 -0.00047 0.00115 0.00198
O13 0.00747 -0.00087 -0.00279
O14 -0.04467 -0.13679 0.02398
O15 -0.00103 0.00020 -0.00133
O16 -0.00418 0.00000 -0.00111
O17 0.01995 0.02325 -0.03183
O18 0.00035 -0.00433 0.00290
O19 -0.00135 0.00026 0.00598
O20 0.00455 0.00250 0.00296
O21 0.00098 0.00080 -0.00336
O22 -0.00205 0.00258 -0.00305
O23 -0.00107 0.00497 -0.00229
O24 -0.00102 0.00417 0.00197
Si1 -0.00173 -0.00477 -0.00140
Si2 0.00235 -0.00147 -0.00221
Si3 0.00080 -0.00207 -0.00156
Si4 -0.00210 0.00320 -0.00099
Si5 0.00118 -0.00160 0.00290
Cu1 0.00143 -0.00004 0.00070
Cu2 -0.00073 0.00106 -0.00028
Cu3 -0.00135 0.00151 0.00063
Cu4 0.00070 -0.00026 -0.00044
Cu5 -0.00262 0.02271 0.03426
Cu6 0.00134 -0.00086 -0.00093
Cu7 0.00137 -0.00520 -0.00205
Cu8 -0.00029 -0.00003 0.00112
Se1 0.00243 -0.00294 -0.00022
Se2 0.01863 0.06879 -0.01790
Se3 -0.00226 -0.00280 -0.00187
Sr1 -0.00013 0.00038 0.00165
Sr2 0.00486 0.01994 0.00030
Sr3 -0.00428 0.00738 -0.00401
Sr4 0.00389 -0.00250 -0.00176

O14 moved by 0.00394 -0.01447 -0.00004
O1 0.00090 0.00137 0.00049
O2 -0.00035 -0.00119 -0.00221
O3 0.00613 -0.00361 -0.00651
O4 -0.00269 0.00194 -0.00178
O5 0.00090 -0.00176 -0.00389
O6 0.00206 -0.00049 -0.00006
O7 -0.00142 0.00072 0.00217
O8 -0.00197 0.00289 0.00150
O9 0.00179 -0.00077 0.00083
O10 -0.00174 -0.00166 0.00207
O11 0.00129 0.00112 -0.00029
O12 0.00006 0.00160 0.00211
O13 -0.01575 0.00315 0.00249
O14 0.04847 0.14374 -0.02259
O15 -0.00182 0.00049 -0.00089
O16 -0.00411 -0.00056 -0.00243
O17 -0.01562 -0.02604 0.03644
O18 -0.00023 0.00336 -0.00572
O19 -0.00233 -0.00016 0.00594
O20 0.00400 0.00191 0.00281
O21 0.00038 -0.00091 -0.00305
O22 0.00051 -0.00537 0.00381
O23 -0.00161 -0.00276 -0.00514
O24 0.00121 -0.00333 -0.00080
Si1 0.00124 -0.00299 -0.00162
Si2 -0.00285 0.00023 0.00185
Si3 0.00094 -0.00248 0.00080
Si4 -0.00345 0.00317 -0.00271
Si5 0.00257 -0.00081 0.00440
Cu1 0.00279 -0.00039 0.00179
Cu2 -0.00052 0.00041 -0.00079
Cu3 -0.00105 -0.00034 0.00020
Cu4 0.00077 0.00033 -0.00047
Cu5 0.00631 -0.02335 -0.02998
Cu6 -0.00126 -0.00111 0.00026
Cu7 -0.00096 0.00395 0.00238
Cu8 -0.00003 -0.00007 0.00061
Se1 -0.00043 -0.00447 -0.00210
Se2 -0.01953 -0.06363 0.02307
Se3 -0.00249 0.00609 0.00003
Sr1 0.00026 0.00048 -0.00460
Sr2 -0.00761 -0.02064 0.00197
Sr3 0.00353 -0.00552 0.00107
Sr4 0.00371 -0.00257 -0.00146

O14 moved by -0.00002 -0.00444 0.01433
O1 0.00111 0.00101 0.00340
O2 -0.00088 0.00099 0.00183
O3 0.00160 -0.00177 -0.00437
O4 -0.00218 0.00143 -0.00339
O5 -0.00164 0.00104 0.00258
O6 0.00037 0.00086 0.00079
O7 -0.01635 -0.00513 0.00592
O8 -0.00052 0.00123 -0.00007
O9 0.00211 -0.00150 0.00108
O10 -0.00231 -0.00186 0.00410
O11 0.00078 0.00031 0.00077
O12 -0.00056 0.00123 0.00479
O13 -0.00590 0.00158 -0.02751
O14 0.14943 0.10530 -0.27740
O15 -0.00144 0.00042 0.00124
O16 -0.00349 -0.00011 0.00246
O17 0.00052 -0.02831 0.01460
O18 0.00078 -0.00117 -0.00155
O19 -0.00185 0.00048 0.00683
O20 0.00348 0.00238 0.00403
O21 -0.00005 -0.00085 -0.00182
O22 0.00072 -0.00860 0.00396
O23 -0.00142 -0.00079 -0.00641
O24 -0.00040 -0.00003 -0.00159
Si1 0.00169 -0.00441 -0.00176
Si2 0.00254 -0.00137 0.00210
Si3 0.00059 -0.00274 -0.00654
Si4 -0.00260 0.00375 -0.00596
Si5 0.00124 -0.00157 -0.00037
Cu1 0.00147 0.00002 0.00184
Cu2 -0.00019 0.00100 -0.00009
Cu3 -0.00110 -0.00082 0.00060
Cu4 0.00069 -0.00011 -0.00156
Cu5 -0.00796 0.02455 0.09937
Cu6 -0.00207 -0.00027 0.00143
Cu7 0.00106 0.00354 0.00230
Cu8 0.00015 -0.00001 -0.00050
Se1 0.00021 -0.00041 -0.00003
Se2 -0.12324 -0.08638 0.17294
Se3 -0.00254 0.00531 -0.00080
Sr1 -0.00016 0.00112 -0.00824
Sr2 -0.00152 -0.00189 0.00710
Sr3 0.00589 -0.00525 0.00793
Sr4 0.00395 -0.00222 -0.00407

O14 moved by 0.00002 0.00444 -0.01433
O1 0.00108 0.00064 -0.00245
O2 0.00005 -0.00245 -0.00504
O3 -0.00006 0.00239 -0.00148
O4 0.00116 -0.00134 0.00271
O5 0.00251 -0.00435 -0.00716
O6 0.00325 0.00262 -0.00037
O7 0.01402 0.00156 -0.00188
O8 0.00010 0.00606 0.00171
O9 0.00045 -0.00163 -0.00293
O10 -0.00158 -0.00172 -0.00105
O11 0.00095 0.00192 -0.00253
O12 0.00017 0.00153 -0.00080
O13 -0.00240 0.00105 0.02851
O14 -0.15710 -0.11175 0.28001
O15 -0.00142 0.00026 -0.00357
O16 -0.00484 -0.00046 -0.00601
O17 0.00350 0.02610 -0.00927
O18 -0.00075 0.00032 -0.00109
O19 -0.00183 -0.00038 0.00506
O20 0.00512 0.00206 0.00167
O21 0.00143 0.00076 -0.00463
O22 -0.00227 0.00585 -0.00323
O23 -0.00122 0.00306 -0.00095
O24 0.00056 0.00090 0.00281
Si1 -0.00224 -0.00341 -0.00126
Si2 -0.00314 0.00027 -0.00258
Si3 0.00117 -0.00179 0.00600
Si4 -0.00300 0.00262 0.00241
Si5 0.00249 -0.00075 0.00787
Cu1 0.00277 -0.00046 0.00062
Cu2 -0.00108 0.00046 -0.00100
Cu3 -0.00127 0.00199 0.00025
Cu4 0.00078 0.00018 0.00070
Cu5 0.00999 -0.02206 -0.08737
Cu6 0.00217 -0.00189 -0.00236
Cu7 -0.00064 -0.00495 -0.00206
Cu8 -0.00048 -0.00009 0.00228
Se1 0.00179 -0.00712 -0.00227
Se2 0.13507 0.09974 -0.17878
Se3 -0.00223 -0.00205 -0.00102
Sr1 0.00034 -0.00033 0.00551
Sr2 -0.00053 0.00238 -0.00508
Sr3 -0.00650 0.00710 -0.01085
Sr4 0.00364 -0.00284 0.00093

O15 moved by 0.01500 0.00002 -0.00001
O1 0.00152 -0.00053 0.00004
O2 0.00075 -0.02673 -0.01042
O3 0.00044 0.00042 -0.00312
O4 -0.00067 0.00039 -0.00063
O5 -0.00042 -0.00200 -0.00400
O6 -0.00010 0.00252 0.00143
O7 0.00097 -0.00034 0.00122
O8 -0.00005 0.00261 -0.00133
O9 0.00319 -0.00194 -0.00110
O10 0.00436 -0.00147 0.00066
O11 0.00522 -0.00429 -0.01050
O12 -0.00095 -0.00156 0.00242
O13 -0.00469 0.00117 -0.00010
O14 0.00148 0.00259 0.00031
O15 -0.17305 0.13582 -0.07070
O16 -0.01088 0.01729 -0.01255
O17 0.00162 -0.00168 0.00161
O18 0.02428 -0.01887 0.02351
O19 0.00022 0.00160 0.00793
O20 0.01001 -0.00175 0.01082
O21 0.00318 0.00055 -0.00429
O22 -0.00500 -0.00047 0.00141
O23 -0.00077 0.00176 -0.00216
O24 0.00081 0.00027 0.00091
Si1 -0.00099 -0.00737 -0.00704
Si2 0.00079 -0.00190 0.00033
Si3 0.00387 0.00636 0.00453
Si4 -0.00961 0.00719 0.00010
Si5 0.12717 -0.12787 0.05176
Cu1 0.00148 -0.00059 0.00118
Cu2 -0.00112 0.00004 -0.00020
Cu3 0.01959 0.01940 0.02237
Cu4 -0.00049 -0.00029 -0.00179
Cu5 0.00298 -0.00231 -0.00072
Cu6 0.00029 0.00000 0.00089
Cu7 0.00064 -0.00034 0.00042
Cu8 -0.00009 0.00095 0.00095
Se1 0.00137 -0.00545 0.00541
Se2 0.00039 0.00283 0.00258
Se3 -0.00551 0.00490 -0.00175
Sr1 0.01052 0.00297 -0.01073
Sr2 -0.00193 0.00018 0.00057
Sr3 -0.00066 0.00075 -0.00183
Sr4 -0.01018 -0.00480 0.00159

O15 moved by -0.01500 -0.00002 0.00001
O1 0.00068 0.00219 0.00099
O2 -0.00153 0.02549 0.00735
O3 0.00113 0.00015 -0.00277
O4 -0.00048 -0.00031 -0.00015
O5 0.00125 -0.00119 -0.00044
O6 0.00367 0.00093 -0.00099
O7 -0.00330 -0.00335 0.00271
O8 -0.00034 0.00462 0.00293
O9 -0.00061 -0.00120 -0.00069
O10 -0.00829 -0.00222 0.00250
O11 -0.00351 0.00639 0.00862
O12 0.00054 0.00430 0.00165
O13 -0.00349 0.00130 -0.00020
O14 0.00172 0.00183 0.00010
O15 0.16959 -0.14155 0.07053
O16 0.00251 -0.01809 0.00918
O17 0.00237 -0.00190 0.00386
O18 -0.02451 0.01829 -0.02711
O19 -0.00389 -0.00148 0.00404
O20 -0.00141 0.00611 -0.00491
O21 -0.00180 -0.00056 -0.00214
O22 0.00339 -0.00225 -0.00086
O23 -0.00190 0.00048 -0.00522
O24 -0.00064 0.00060 0.00024
Si1 0.00051 -0.00041 0.00394
Si2 -0.00129 0.00072 -0.00075
Si3 -0.00207 -0.01086 -0.00522
Si4 0.00404 -0.00077 -0.00383
Si5 -0.12370 0.13118 -0.04674
Cu1 0.00273 0.00016 0.00127
Cu2 -0.00014 0.00141 -0.00087
Cu3 -0.02130 -0.01771 -0.02093
Cu4 0.00195 0.00039 0.00090
Cu5 0.00054 0.00266 0.00510
Cu6 -0.00021 -0.00202 -0.00161
Cu7 -0.00022 -0.00095 0.00000
Cu8 -0.00026 -0.00105 0.00081
Se1 0.00065 -0.00196 -0.00770
Se2 -0.00146 0.00333 0.00253
Se3 0.00080 -0.00175 -0.00005
Sr1 -0.01040 -0.00227 0.00812
Sr2 -0.00008 0.00044 0.00158
Sr3 0.00035 0.00092 -0.00090
Sr4 0.01841 -0.00007 -0.00492

O15 moved by -0.00394 0.01447 0.00004
O1 -0.00259 0.01232 0.00022
O2 -0.02508 0.04962 0.01792
O3 0.00064 0.00014 -0.00233
O4 -0.00005 0.00017 0.00017
O5 0.00088 0.00053 0.00117
O6 0.00267 -0.00008 0.00178
O7 -0.00349 -0.00411 0.00314
O8 -0.00056 0.00660 0.00229
O9 0.00136 0.00030 -0.00171
O10 0.00104 -0.00311 -0.00039
O11 -0.00973 0.00499 0.01235
O12 0.00327 0.00902 0.00251
O13 -0.00432 0.00115 -0.00050
O14 0.00121 0.00186 0.00018
O15 0.18682 -0.46658 0.08120
O16 0.00247 0.03633 -0.03255
O17 0.00141 -0.00128 0.00150
O18 -0.01545 -0.00071 -0.02091
O19 -0.00225 -0.00097 0.00695
O20 -0.00026 0.00224 -0.00454
O21 0.00133 0.00433 -0.00282
O22 -0.00208 -0.00129 0.00120
O23 -0.00162 -0.00020 -0.00452
O24 0.00009 0.00099 0.00031
Si1 -0.00114 0.00249 0.00025
Si2 -0.00096 -0.00012 -0.00274
Si3 0.00035 -0.02816 -0.01226
Si4 -0.00201 -0.00238 -0.00030
Si5 -0.15370 0.31171 -0.09721
Cu1 0.00263 0.00002 0.00046
Cu2 -0.00052 -0.00008 -0.00048
Cu3 0.01587 0.06167 0.05366
Cu4 -0.00007 -0.00785 -0.00155
Cu5 0.00087 0.00288 0.00569
Cu6 -0.00012 -0.00003 0.00521
Cu7 0.00006 -0.00054 0.00003
Cu8 -0.00156 -0.00124 0.00134
Se1 0.00092 -0.00198 -0.01003
Se2 0.00023 0.00215 0.00292
Se3 -0.00016 -0.00600 0.00020
Sr1 0.00133 0.00808 -0.00483
Sr2 -0.00105 0.00028 0.00041
Sr3 -0.00033 0.00080 -0.00074
Sr4 0.00367 0.00605 -0.00266

O15 moved by 0.00394 -0.01447 -0.00004
O1 0.00470 -0.01058 0.00091
O2 0.02334 -0.04979 -0.02051
O3 0.00094 0.00041 -0.00356
O4 -0.00109 -0.00010 -0.00095
O5 -0.00001 -0.00372 -0.00553
O6 0.00093 0.00349 -0.00139
O7 0.00117 0.00043 0.00079
O8 0.00016 0.00066 -0.00068
O9 0.00122 -0.00340 -0.00009
O10 -0.00491 -0.00044 0.00351
O11 0.01155 -0.00276 -0.01416
O12 -0.00359 -0.00619 0.00158
O13 -0.00387 0.00132 0.00019
O14 0.00198 0.00257 0.00023
O15 -0.17193 0.44137 -0.06690
O16 -0.01055 -0.03622 0.02833
O17 0.00257 -0.00229 0.00395
O18 0.01538 -0.00041 0.01791
O19 -0.00146 0.00104 0.00497
O20 0.00882 0.00226 0.01038
O21 0.00005 -0.00441 -0.00361
O22 0.00038 -0.00141 -0.00079
O23 -0.00106 0.00243 -0.00288
O24 0.00009 -0.00011 0.00084
Si1 0.00069 -0.01024 -0.00324
Si2 0.00043 -0.00099 0.00230
Si3 0.00135 0.02340 0.01139
Si4 -0.00360 0.00866 -0.00343
Si5 0.14166 -0.28797 0.09186
Cu1 0.00161 -0.00044 0.00199
Cu2 -0.00071 0.00155 -0.00061
Cu3 -0.01935 -0.06261 -0.05603
Cu4 0.00154 0.00787 0.00065
Cu5 0.00269 -0.00258 -0.00135
Cu6 0.00020 -0.00195 -0.00584
Cu7 0.00036 -0.00075 0.00039
Cu8 0.00126 0.00115 0.00041
Se1 0.00107 -0.00543 0.00768
Se2 -0.00128 0.00400 0.00220
Se3 -0.00457 0.00924 -0.00201
Sr1 -0.00122 -0.00717 0.00187
Sr2 -0.00096 0.00034 0.00175
Sr3 0.00002 0.00086 -0.00198
Sr4 0.00395 -0.01108 -0.00058

O15 moved by -0.00002 -0.00444 0.01433
O1 0.00117 -0.00464 -0.00126
O2 -0.00571 0.01198 -0.00928
O3 0.00101 0.00041 0.00014
O4 -0.00012 0.00127 0.00335
O5 0.00040 -0.00141 -0.00085
O6 0.00264 0.00648 0.00717
O7 -0.00099 -0.00162 0.00384
O8 -0.00048 0.00348 0.00320
O9 -0.00018 -0.00503 -0.00071
O10 -0.00312 -0.00378 -0.00437
O11 -0.00497 0.00466 0.00082
O12 0.00134 -0.00107 -0.00272
O13 -0.00338 0.00117 0.00204
O14 0.00119 0.00191 0.00252
O15 -0.10641 0.18019 -0.23186
O16 -0.00716 -0.03876 0.01021
O17 0.00359 -0.00430 0.00787
O18 0.02017 -0.01283 0.00370
O19 -0.00008 0.00155 0.00592
O20 0.01552 -0.00225 0.01099
O21 0.00109 -0.00093 -0.00455
O22 -0.00091 0.00086 -0.00428
O23 -0.00005 0.00151 0.00091
O24 0.00119 0.00035 0.00324
Si1 -0.00641 -0.00856 -0.00973
Si2 0.00144 -0.00454 -0.00648
Si3 -0.00321 -0.00081 0.00012
Si4 -0.00738 0.00963 0.00416
Si5 0.09089 -0.17931 0.12368
Cu1 0.00139 0.00008 0.00046
Cu2 -0.00043 0.00127 -0.00030
Cu3 0.01688 0.04466 0.06683
Cu4 0.00125 0.00446 0.00301
Cu5 0.00309 -0.00202 0.00205
Cu6 0.00073 -0.00205 -0.00376
Cu7 -0.00048 -0.00069 -0.00162
Cu8 -0.00054 0.00088 0.00399
Se1 0.00114 -0.00346 -0.00498
Se2 -0.00215 0.00601 -0.00098
Se3 -0.00490 0.00537 -0.00272
Sr1 -0.00761 -0.00389 0.02134
Sr2 -0.00108 0.00002 -0.00345
Sr3 -0.00033 0.00117 -0.00653
Sr4 0.00194 -0.00742 0.00888

O15 moved by 0.00002 0.00444 -0.01433
O1 0.00107 0.00612 0.00228
O2 0.00501 -0.01381 0.00595
O3 0.00056 0.00016 -0.00602
O4 -0.00102 -0.00118 -0.00411
O5 0.00043 -0.00179 -0.00363
O6 0.00097 -0.00297 -0.00666
O7 -0.00135 -0.00208 0.00012
O8 0.00008 0.00380 -0.00157
O9 0.00269 0.00183 -0.00110
O10 -0.00081 0.00021 0.00743
O11 0.00666 -0.00242 -0.00250
O12 -0.00175 0.00378 0.00677
O13 -0.00480 0.00129 -0.00232
O14 0.00199 0.00249 -0.00207
O15 0.11081 -0.18608 0.22933
O16 -0.00100 0.03910 -0.01376
O17 0.00041 0.00069 -0.00233
O18 -0.02049 0.01196 -0.00655
O19 -0.00359 -0.00144 0.00599
O20 -0.00676 0.00659 -0.00507
O21 0.00029 0.00086 -0.00187
O22 -0.00071 -0.00369 0.00490
O23 -0.00262 0.00074 -0.00827
O24 -0.00101 0.00051 -0.00208
Si1 0.00585 0.00076 0.00666
Si2 -0.00193 0.00331 0.00605
Si3 0.00494 -0.00352 -0.00072
Si4 0.00183 -0.00323 -0.00774
Si5 -0.09273 0.18601 -0.11722
Cu1 0.00283 -0.00051 0.00201
Cu2 -0.00082 0.00021 -0.00076
Cu3 -0.01975 -0.04559 -0.06685
Cu4 0.00022 -0.00443 -0.00391
Cu5 0.00043 0.00235 0.00225
Cu6 -0.00065 0.00006 0.00307
Cu7 0.00090 -0.00061 0.00203
Cu8 0.00022 -0.00097 -0.00221
Se1 0.00087 -0.00394 0.00259
Se2 0.00106 0.00020 0.00605
Se3 0.00017 -0.00218 0.00086
Sr1 0.00663 0.00393 -0.02229
Sr2 -0.00093 0.00060 0.00557
Sr3 0.00003 0.00050 0.00377
Sr4 0.00576 0.00237 -0.01210

O16 moved by 0.01500 0.00002 -0.00001
O1 0.00289 -0.00134 -0.00003
O2 0.00937 -0.00313 -0.02310
O3 0.00069 0.00050 -0.00376
O4 -0.00082 0.00010 -0.00111
O5 -0.00025 -0.00259 -0.00488
O6 0.00119 0.00191 -0.00059
O7 0.00090 -0.00154 0.00256
O8 -0.00066 0.00614 -0.00062
O9 0.00116 -0.00165 -0.00082
O10 -0.00088 -0.00305 0.00287
O11 -0.00213 -0.00272 0.00118
O12 -0.00301 -0.00069 0.00313
O13 -0.01023 -0.00073 -0.00465
O14 0.00121 0.00207 0.00089
O15 -0.00802 0.00540 -0.00289
O16 -0.24216 -0.12516 0.11574
O17 0.00155 -0.00177 0.00228
O18 0.03321 0.02044 -0.00032
O19 -0.00119 0.00017 0.00690
O20 0.00365 0.00213 0.00277
O21 0.01601 0.00483 -0.00673
O22 0.00051 -0.00082 -0.00010
O23 -0.00135 0.00136 -0.00410
O24 0.00201 0.00022 0.00003
Si1 0.00067 -0.00387 -0.00139
Si2 0.00023 -0.00126 0.00195
Si3 0.00226 0.01111 0.00575
Si4 -0.00128 0.00402 -0.00256
Si5 0.17499 0.09504 -0.08540
Cu1 0.00174 -0.00054 0.00153
Cu2 -0.00098 0.00059 -0.00044
Cu3 -0.00052 -0.00059 -0.00024
Cu4 0.00961 -0.00672 -0.00387
Cu5 0.00365 0.00042 -0.00040
Cu6 0.01406 -0.00158 -0.00190
Cu7 0.00048 -0.00119 0.00090
Cu8 0.00039 -0.00042 0.00089
Se1 0.00102 -0.00453 -0.00183
Se2 0.00158 0.00396 0.00169
Se3 -0.00738 0.00517 0.00239
Sr1 -0.00062 -0.00137 0.00000
Sr2 -0.00150 -0.00040 0.00159
Sr3 -0.00048 0.00110 -0.00089
Sr4 -0.00154 0.00100 -0.00245

O16 moved by -0.01500 -0.00002 0.00001
O1 -0.00069 0.00303 0.00109
O2 -0.01037 0.00168 0.02047
O3 0.00089 0.00006 -0.00212
O4 -0.00032 -0.00002 0.00034
O5 0.00111 -0.00057 0.00046
O6 0.00239 0.00154 0.00104
O7 -0.00325 -0.00217 0.00136
O8 0.00026 0.00106 0.00227
O9 0.00140 -0.00148 -0.00098
O10 -0.00301 -0.00062 0.00030
O11 0.00377 0.00498 -0.00301
O12 0.00263 0.00341 0.00081
O13 0.00206 0.00312 0.00423
O14 0.00199 0.00236 -0.00042
O15 0.00533 -0.00458 0.00059
O16 0.24225 0.13545 -0.12883
O17 0.00244 -0.00180 0.00320
O18 -0.03402 -0.02223 -0.00266
O19 -0.00250 -0.00007 0.00506
O20 0.00489 0.00227 0.00300
O21 -0.01431 -0.00473 0.00029
O22 -0.00210 -0.00180 0.00075
O23 -0.00133 0.00087 -0.00328
O24 -0.00186 0.00065 0.00108
Si1 -0.00115 -0.00387 -0.00167
Si2 -0.00073 0.00009 -0.00239
Si3 -0.00056 -0.01581 -0.00652
Si4 -0.00422 0.00239 -0.00114
Si5 -0.17976 -0.10661 0.10087
Cu1 0.00248 0.00012 0.00091
Cu2 -0.00026 0.00087 -0.00064
Cu3 -0.00189 0.00178 0.00106
Cu4 -0.00769 0.00578 0.00303
Cu5 -0.00014 -0.00007 0.00482
Cu6 -0.01412 -0.00006 0.00223
Cu7 -0.00006 -0.00011 -0.00047
Cu8 -0.00071 0.00031 0.00084
Se1 0.00100 -0.00284 -0.00043
Se2 -0.00264 0.00219 0.00338
Se3 0.00262 -0.00202 -0.00413
Sr1 0.00074 0.00222 -0.00294
Sr2 -0.00050 0.00101 0.00058
Sr3 0.00017 0.00058 -0.00183
Sr4 0.00975 -0.00635 -0.00061

O16 moved by -0.00394 0.01447 0.00004
O1 -0.00027 0.00215 0.00111
O2 -0.00473 -0.01002 0.00546
O3 0.00051 0.00023 -0.00311
O4 -0.00033 0.00021 -0.00088
O5 0.00015 -0.00267 -0.00037
O6 0.00188 0.00083 -0.00076
O7 0.00125 0.00009 0.00250
O8 -0.00130 0.00851 -0.00464
O9 0.00248 -0.00038 -0.00035
O10 -0.00122 0.00294 0.00128
O11 0.00507 0.00127 0.00436
O12 -0.00101 0.00882 0.01737
O13 -0.00300 -0.00160 0.00358
O14 0.00204 0.00262 0.00035
O15 0.01714 0.03955 -0.02683
O16 -0.06475 -0.25440 0.04062
O17 0.00219 -0.00217 0.00242
O18 0.00642 -0.00609 -0.00012
O19 -0.00243 -0.00044 0.00462
O20 0.00288 0.00491 0.00252
O21 0.00467 -0.00188 -0.00394
O22 -0.00148 0.00073 0.00042
O23 -0.00155 0.00102 -0.00436
O24 -0.00250 -0.00021 -0.00203
Si1 0.00035 -0.00374 0.00011
Si2 -0.00073 0.00073 -0.00001
Si3 0.00651 -0.00103 -0.00449
Si4 -0.00657 -0.00375 -0.00378
Si5 0.05110 0.10110 -0.04124
Cu1 0.00248 -0.00005 0.00134
Cu2 -0.00060 0.00099 -0.00062
Cu3 -0.00068 -0.00223 -0.00468
Cu4 -0.01476 0.10843 -0.01073
Cu5 0.00330 0.00029 0.00339
Cu6 -0.00393 0.01284 0.02151
Cu7 0.00026 0.00066 0.00011
Cu8 -0.00131 -0.00013 0.00113
Se1 0.00108 -0.00894 -0.00313
Se2 -0.00117 0.00257 0.00213
Se3 -0.00081 -0.00044 -0.00074
Sr1 -0.00218 -0.00178 0.00243
Sr2 -0.00159 -0.00076 0.00168
Sr3 -0.00028 0.00119 -0.00133
Sr4 0.00743 0.00003 -0.00229

O16 moved by 0.00394 -0.01447 -0.00004
O1 0.00248 -0.00053 -0.00006
O2 0.00398 0.00853 -0.00867
O3 0.00106 0.00034 -0.00279
O4 -0.00082 -0.00012 0.00010
O5 0.00068 -0.00054 -0.00408
O6 0.00170 0.00263 0.00120
O7 -0.00356 -0.00377 0.00143
O8 0.00089 -0.00118 0.00613
O9 0.00009 -0.00276 -0.00144
O10 -0.00269 -0.00653 0.00188
O11 -0.00329 0.00122 -0.00616
O12 0.00057 -0.00601 -0.01308
O13 -0.00515 0.00400 -0.00405
O14 0.00115 0.00179 0.00008
O15 -0.02036 -0.03964 0.02548
O16 0.05819 0.24316 -0.04608
O17 0.00180 -0.00141 0.00306
O18 -0.00611 0.00528 -0.00276
O19 -0.00124 0.00054 0.00731
O20 0.00567 -0.00048 0.00327
O21 -0.00327 0.00174 -0.00248
O22 -0.00009 -0.00340 0.00025
O23 -0.00112 0.00123 -0.00303
O24 0.00264 0.00106 0.00314
Si1 -0.00085 -0.00404 -0.00317
Si2 0.00023 -0.00191 -0.00040
Si3 -0.00473 -0.00335 0.00381
Si4 0.00101 0.01011 0.00008
Si5 -0.04911 -0.10291 0.04941
Cu1 0.00174 -0.00038 0.00112
Cu2 -0.00065 0.00047 -0.00045
Cu3 -0.00170 0.00340 0.00556
Cu4 0.01611 -0.09845 0.00921
Cu5 0.00028 0.00006 0.00093
Cu6 0.00381 -0.01410 -0.02144
Cu7 0.00017 -0.00195 0.00033
Cu8 0.00098 0.00003 0.00061
Se1 0.00096 0.00144 0.00092
Se2 0.00012 0.00359 0.00297
Se3 -0.00393 0.00367 -0.00110
Sr1 0.00232 0.00262 -0.00539
Sr2 -0.00042 0.00137 0.00049
Sr3 -0.00004 0.00048 -0.00140
Sr4 0.00050 -0.00535 -0.00077

O16 moved by -0.00002 -0.00444 0.01433
O1 -0.00143 0.00362 0.00169
O2 -0.02748 0.00427 0.02454
O3 0.00180 -0.00059 0.00069
O4 -0.00014 0.00028 0.00317
O5 0.00132 -0.00087 0.00390
O6 0.00180 0.00232 0.00390
O7 -0.00044 -0.00096 0.00177
O8 0.00031 -0.00151 0.00397
O9 0.00144 -0.00170 0.00088
O10 -0.00193 -0.00409 0.00074
O11 0.00120 -0.00272 -0.01081
O12 0.00241 0.00569 0.00106
O13 -0.00094 -0.00071 -0.00196
O14 0.00212 0.00290 0.00459
O15 -0.01711 -0.04570 0.00887
O16 0.15569 0.16649 -0.27550
O17 0.00345 -0.00254 0.00526
O18 -0.00150 -0.00030 -0.01957
O19 -0.00177 -0.00023 0.00846
O20 0.00542 0.00234 0.00523
O21 -0.00125 -0.00010 -0.00724
O22 0.00028 -0.00227 -0.00123
O23 -0.00128 0.00022 -0.00004
O24 -0.00086 -0.00097 0.00100
Si1 -0.00108 -0.00320 -0.00695
Si2 -0.00032 -0.00002 -0.00736
Si3 0.00011 -0.02075 -0.01141
Si4 -0.00555 0.00299 -0.00315
Si5 -0.10241 -0.10101 0.13364
Cu1 0.00165 0.00039 -0.00056
Cu2 0.00009 0.00050 -0.00083
Cu3 -0.00140 0.00462 0.00771
Cu4 0.00344 -0.04113 0.01058
Cu5 0.00054 0.00292 0.00670
Cu6 -0.01372 0.02426 0.10752
Cu7 -0.00037 -0.00112 0.00009
Cu8 0.00085 0.00082 0.00242
Se1 0.00113 -0.00127 0.00282
Se2 -0.00110 0.00374 -0.00054
Se3 -0.00311 0.00341 0.00321
Sr1 0.00219 0.00368 -0.00747
Sr2 -0.00022 -0.00021 -0.00205
Sr3 -0.00038 0.00094 -0.00540
Sr4 -0.00144 -0.00243 0.00762

O16 moved by 0.00002 0.00444 -0.01433
O1 0.00362 -0.00193 -0.00065
O2 0.02592 -0.00562 -0.02714
O3 -0.00023 0.00116 -0.00658
O4 -0.00099 -0.00019 -0.00393
O5 -0.00047 -0.00229 -0.00833
O6 0.00180 0.00112 -0.00346
O7 -0.00186 -0.00271 0.00217
O8 -0.00071 0.00889 -0.00235
O9 0.00111 -0.00143 -0.00270
O10 -0.00198 0.00051 0.00237
O11 0.00047 0.00513 0.00909
O12 -0.00279 -0.00287 0.00290
O13 -0.00718 0.00302 0.00149
O14 0.00106 0.00149 -0.00421
O15 0.01400 0.04536 -0.01097
O16 -0.15508 -0.15795 0.27691
O17 0.00053 -0.00104 0.00019
O18 0.00189 -0.00052 0.01666
O19 -0.00191 0.00032 0.00347
O20 0.00314 0.00206 0.00054
O21 0.00259 -0.00001 0.00086
O22 -0.00185 -0.00042 0.00191
O23 -0.00139 0.00201 -0.00735
O24 0.00108 0.00185 0.00016
Si1 0.00057 -0.00454 0.00389
Si2 -0.00019 -0.00116 0.00693
Si3 0.00159 0.01602 0.01065
Si4 0.00001 0.00339 -0.00051
Si5 0.09710 0.09233 -0.12268
Cu1 0.00258 -0.00081 0.00301
Cu2 -0.00134 0.00096 -0.00024
Cu3 -0.00098 -0.00341 -0.00682
Cu4 -0.00181 0.04130 -0.01101
Cu5 0.00309 -0.00258 -0.00235
Cu6 0.01440 -0.02845 -0.11764
Cu7 0.00079 -0.00017 0.00032
Cu8 -0.00115 -0.00093 -0.00067
Se1 0.00089 -0.00620 -0.00514
Se2 0.00003 0.00242 0.00564
Se3 -0.00165 -0.00014 -0.00505
Sr1 -0.00204 -0.00281 0.00453
Sr2 -0.00180 0.00083 0.00419
Sr3 0.00006 0.00072 0.00266
Sr4 0.00908 -0.00271 -0.01077

O17 moved by 0.01500 0.00002 -0.00001
O1 0.00022 0.00132 0.00091
O2 -0.00079 -0.00033 -0.00073
O3 0.00070 -0.00613 -0.00289
O4 0.00048 0.00169 -0.00085
O5 0.00114 -0.00234 -0.00326
O6 0.00259 0.00339 -0.00038
O7 -0.00106 -0.00217 0.00146
O8 -0.00207 0.00903 0.00386
O9 0.00579 0.00124 0.00650
O10 -0.00180 -0.00239 0.00349
O11 0.00091 0.00140 0.00128
O12 0.00086 0.00206 0.00366
O13 0.02425 -0.01461 0.01750
O14 -0.01500 0.01630 0.00296
O15 -0.00180 -0.00037 0.00033
O16 -0.00460 -0.00019 -0.00020
O17 -0.15013 0.09777 -0.05440
O18 -0.00006 -0.00059 -0.00045
O19 -0.00175 0.00025 0.00651
O20 0.00561 0.00177 0.00299
O21 0.00093 -0.00014 -0.00387
O22 -0.00121 -0.00218 0.00010
O23 0.00262 -0.00054 -0.00319
O24 0.00113 -0.00052 -0.00420
Si1 -0.00286 -0.00425 -0.00214
Si2 -0.00069 0.00054 -0.00111
Si3 0.00137 -0.00318 0.00014
Si4 -0.00603 0.00499 -0.00607
Si5 0.00238 -0.00036 0.00158
Cu1 0.00243 0.00009 0.00035
Cu2 0.00024 -0.00025 -0.00130
Cu3 -0.00090 0.00052 0.00016
Cu4 0.00060 -0.00019 -0.00108
Cu5 0.00167 0.00125 0.00239
Cu6 0.00059 -0.00267 -0.00305
Cu7 0.02280 0.01521 0.01839
Cu8 -0.00018 -0.00004 0.00039
Se1 0.00019 -0.00281 -0.00187
Se2 0.11110 -0.11468 0.01684
Se3 -0.00053 0.00256 0.00207
Sr1 0.00465 0.00146 -0.00605
Sr2 -0.00213 0.00179 0.00263
Sr3 -0.00510 -0.00115 0.00356
Sr4 0.00341 -0.00256 -0.00295

O17 moved by -0.01500 -0.00002 0.00001
O1 0.00199 0.00034 0.00013
O2 -0.00006 -0.00109 -0.00238
O3 0.00089 0.00676 -0.00300
O4 -0.00162 -0.00168 0.00006
O5 -0.00032 -0.00082 -0.00118
O6 0.00095 0.00005 0.00080
O7 -0.00126 -0.00154 0.00251
O8 0.00174 -0.00180 -0.00219
O9 -0.00327 -0.00442 -0.00842
O10 -0.00210 -0.00118 -0.00037
O11 0.00083 0.00081 -0.00302
O12 -0.00128 0.00070 0.00041
O13 -0.03177 0.01641 -0.01696
O14 0.01815 -0.01162 -0.00246
O15 -0.00106 0.00105 -0.00255
O16 -0.00370 -0.00034 -0.00330
O17 0.15363 -0.09493 0.05775
O18 0.00019 -0.00043 -0.00243
O19 -0.00194 -0.00015 0.00540
O20 0.00294 0.00265 0.00276
O21 0.00044 0.00005 -0.00254
O22 -0.00037 -0.00048 0.00058
O23 -0.00534 0.00285 -0.00423
O24 -0.00095 0.00143 0.00544
Si1 0.00241 -0.00355 -0.00084
Si2 0.00021 -0.00168 0.00074
Si3 0.00039 -0.00137 -0.00087
Si4 0.00051 0.00137 0.00243
Si5 0.00139 -0.00201 0.00572
Cu1 0.00179 -0.00054 0.00214
Cu2 -0.00150 0.00173 0.00024
Cu3 -0.00149 0.00065 0.00068
Cu4 0.00087 0.00025 0.00018
Cu5 0.00185 -0.00095 0.00192
Cu6 -0.00043 0.00056 0.00233
Cu7 -0.02302 -0.01648 -0.01809
Cu8 -0.00014 -0.00006 0.00136
Se1 0.00184 -0.00456 -0.00046
Se2 -0.11075 0.11523 -0.01062
Se3 -0.00424 0.00065 -0.00393
Sr1 -0.00455 -0.00062 0.00314
Sr2 0.00011 -0.00121 -0.00050
Sr3 0.00389 0.00246 -0.00612
Sr4 0.00417 -0.00250 -0.00027

O17 moved by -0.00394 0.01447 0.00004
O1 0.00189 -0.00048 -0.00023
O2 -0.00009 -0.00088 -0.00285
O3 -0.00247 0.02180 -0.00452
O4 0.00096 0.00195 0.00173
O5 -0.00118 0.00270 0.00003
O6 0.00528 0.00846 -0.00262
O7 0.00100 -0.00070 0.00142
O8 -0.00451 0.00412 -0.00095
O9 0.00080 -0.00394 -0.00181
O10 -0.00230 -0.00217 -0.00028
O11 0.00080 0.00172 -0.00248
O12 -0.00046 0.00061 0.00108
O13 -0.02394 -0.01045 -0.02005
O14 0.01352 0.02495 -0.01915
O15 -0.00123 0.00105 -0.00381
O16 -0.00402 -0.00067 -0.00301
O17 0.12738 -0.31826 0.03793
O18 -0.00002 -0.00062 -0.00327
O19 -0.00096 0.00048 0.00470
O20 0.00543 0.00084 0.00142
O21 0.00062 0.00028 -0.00293
O22 -0.00084 0.00093 -0.00033
O23 -0.00237 0.00204 -0.00326
O24 -0.00298 0.00020 0.00541
Si1 -0.00483 -0.00367 0.00164
Si2 -0.00101 -0.00980 -0.00098
Si3 -0.00035 -0.00159 -0.00123
Si4 -0.00241 0.00457 0.00050
Si5 0.00268 -0.00159 0.00721
Cu1 0.00241 -0.00121 0.00311
Cu2 -0.00070 0.00108 0.00031
Cu3 -0.00118 0.00083 0.00104
Cu4 0.00089 0.00006 0.00031
Cu5 0.00055 -0.00031 0.00518
Cu6 -0.00114 0.00144 0.00226
Cu7 0.01421 0.03637 0.02832
Cu8 -0.00027 -0.00003 0.00154
Se1 0.00110 -0.00739 0.00057
Se2 -0.12621 0.24179 -0.02646
Se3 -0.00374 -0.00011 -0.00391
Sr1 -0.00061 0.00344 0.00741
Sr2 -0.00192 -0.00661 -0.00212
Sr3 0.00865 0.01140 -0.00736
Sr4 0.00359 -0.00264 0.00045

O17 moved by 0.00394 -0.01447 -0.00004
O1 0.00029 0.00218 0.00130
O2 -0.00077 -0.00054 -0.00026
O3 0.00406 -0.02123 -0.00126
O4 -0.00208 -0.00192 -0.00254
O5 0.00204 -0.00593 -0.00462
O6 -0.00166 -0.00504 0.00298
O7 -0.00343 -0.00307 0.00254
O8 0.00429 0.00302 0.00270
O9 0.00186 0.00087 0.00010
O10 -0.00159 -0.00141 0.00345
O11 0.00096 0.00050 0.00074
O12 0.00008 0.00219 0.00301
O13 0.01599 0.01382 0.02047
O14 -0.01086 -0.02122 0.02060
O15 -0.00163 -0.00039 0.00164
O16 -0.00428 0.00012 -0.00045
O17 -0.13919 0.33715 -0.04082
O18 0.00015 -0.00039 0.00040
O19 -0.00272 -0.00039 0.00722
O20 0.00310 0.00356 0.00436
O21 0.00075 -0.00038 -0.00349
O22 -0.00071 -0.00366 0.00103
O23 -0.00036 0.00019 -0.00419
O24 0.00317 0.00068 -0.00425
Si1 0.00438 -0.00403 -0.00465
Si2 0.00046 0.00885 0.00063
Si3 0.00214 -0.00301 0.00056
Si4 -0.00317 0.00178 -0.00424
Si5 0.00107 -0.00076 0.00004
Cu1 0.00184 0.00077 -0.00060
Cu2 -0.00056 0.00035 -0.00141
Cu3 -0.00122 0.00034 -0.00021
Cu4 0.00058 0.00000 -0.00122
Cu5 0.00305 0.00052 -0.00101
Cu6 0.00129 -0.00350 -0.00310
Cu7 -0.01320 -0.03492 -0.02594
Cu8 -0.00004 -0.00007 0.00019
Se1 0.00088 0.00009 -0.00292
Se2 0.14033 -0.26110 0.03620
Se3 -0.00101 0.00334 0.00211
Sr1 0.00077 -0.00253 -0.01045
Sr2 -0.00002 0.00736 0.00427
Sr3 -0.00906 -0.00977 0.00475
Sr4 0.00400 -0.00241 -0.00369

O17 moved by -0.00002 -0.00444 0.01433
O1 0.00028 0.00356 0.00292
O2 -0.00091 0.00022 0.00112
O3 0.00082 -0.00324 -0.00539
O4 -0.00212 -0.00204 -0.00423
O5 0.00037 -0.00233 -0.00228
O6 -0.00195 -0.00533 0.00044
O7 -0.00180 -0.00213 0.00255
O8 -0.00102 0.01010 -0.00095
O9 0.00612 0.00146 0.00263
O10 -0.00095 -0.00118 0.00499
O11 0.00095 0.00090 0.00160
O12 0.00002 0.00230 0.00478
O13 0.02102 -0.01416 0.00252
O14 0.00294 -0.03935 0.00798
O15 -0.00252 -0.00132 0.00419
O16 -0.00458 -0.00059 0.00089
O17 -0.08155 0.11668 -0.12359
O18 0.00022 -0.00069 0.00161
O19 -0.00275 -0.00013 0.00639
O20 0.00228 0.00226 0.00398
O21 -0.00019 -0.00025 -0.00136
O22 -0.00063 -0.00204 0.00147
O23 -0.00141 0.00127 -0.00729
O24 -0.00013 0.00182 0.00281
Si1 0.00527 -0.00290 -0.00045
Si2 0.00126 0.00396 0.00462
Si3 0.00253 -0.00394 -0.00224
Si4 -0.00364 0.00247 -0.00635
Si5 0.00119 0.00024 -0.00222
Cu1 0.00207 -0.00028 0.00115
Cu2 -0.00046 -0.00009 -0.00096
Cu3 -0.00133 0.00007 -0.00083
Cu4 0.00063 -0.00012 -0.00200
Cu5 0.00364 -0.00041 -0.00180
Cu6 0.00052 -0.00325 -0.00288
Cu7 0.01463 0.01721 0.04212
Cu8 0.00000 -0.00050 -0.00063
Se1 0.00254 -0.00224 -0.00311
Se2 0.04117 -0.07557 0.07002
Se3 -0.00253 0.00085 -0.00420
Sr1 0.00072 0.00001 -0.00589
Sr2 -0.00027 0.00370 0.00462
Sr3 -0.00436 -0.00320 0.00813
Sr4 0.00391 -0.00181 -0.00492

O17 moved by 0.00002 0.00444 -0.01433
O1 0.00193 -0.00197 -0.00190
O2 0.00007 -0.00164 -0.00425
O3 0.00072 0.00390 -0.00046
O4 0.00097 0.00215 0.00347
O5 0.00044 -0.00082 -0.00209
O6 0.00561 0.00894 -0.00004
O7 -0.00051 -0.00152 0.00139
O8 0.00069 -0.00276 0.00261
O9 -0.00362 -0.00465 -0.00446
O10 -0.00299 -0.00241 -0.00189
O11 0.00079 0.00132 -0.00337
O12 -0.00043 0.00044 -0.00072
O13 -0.02849 0.01636 -0.00269
O14 0.00018 0.04269 -0.00733
O15 -0.00031 0.00204 -0.00651
O16 -0.00370 0.00006 -0.00443
O17 0.08257 -0.11759 0.13012
O18 -0.00010 -0.00031 -0.00453
O19 -0.00092 0.00023 0.00553
O20 0.00632 0.00216 0.00178
O21 0.00158 0.00015 -0.00509
O22 -0.00093 -0.00065 -0.00079
O23 -0.00126 0.00097 -0.00007
O24 0.00031 -0.00095 -0.00168
Si1 -0.00584 -0.00489 -0.00261
Si2 -0.00172 -0.00522 -0.00509
Si3 -0.00082 -0.00058 0.00149
Si4 -0.00190 0.00392 0.00269
Si5 0.00258 -0.00266 0.00959
Cu1 0.00216 -0.00016 0.00132
Cu2 -0.00079 0.00157 -0.00011
Cu3 -0.00106 0.00111 0.00168
Cu4 0.00084 0.00019 0.00110
Cu5 -0.00009 0.00065 0.00607
Cu6 -0.00040 0.00120 0.00218
Cu7 -0.01389 -0.01744 -0.04148
Cu8 -0.00032 0.00041 0.00240
Se1 -0.00052 -0.00519 0.00081
Se2 -0.04033 0.07908 -0.06559
Se3 -0.00221 0.00240 0.00242
Sr1 -0.00058 0.00092 0.00221
Sr2 -0.00175 -0.00308 -0.00249
Sr3 0.00404 0.00488 -0.01094
Sr4 0.00368 -0.00327 0.00173

O18 moved by 0.01500 0.00002 -0.00001
O1 -0.00047 0.00087 0.00098
O2 -0.00617 0.00501 0.00703
O3 0.00066 0.00023 -0.00247
O4 0.00000 0.00036 0.00084
O5 0.00086 -0.00132 -0.00043
O6 0.00248 0.00211 0.00126
O7 0.00635 0.00376 0.00774
O8 -0.00010 0.00613 0.00109
O9 0.00138 -0.00119 -0.00164
O10 -0.00239 0.00341 -0.00203
O11 0.00409 0.00302 -0.00113
O12 0.00148 0.00341 0.00317
O13 -0.00348 0.00132 -0.00081
O14 -0.00462 0.00082 0.00051
O15 0.02307 -0.00922 0.01757
O16 0.02989 0.01570 0.00139
O17 0.00187 -0.00192 0.00287
O18 -0.40096 -0.05886 -0.15756
O19 -0.00181 -0.00029 0.00375
O20 0.00628 0.00229 0.00357
O21 0.00736 -0.01497 -0.00429
O22 0.00067 -0.00626 0.00187
O23 -0.00097 0.00138 -0.00319
O24 -0.00002 -0.00146 0.00183
Si1 -0.00224 -0.00486 -0.00194
Si2 -0.00085 -0.00060 -0.00189
Si3 0.00116 -0.00733 -0.00353
Si4 -0.00662 0.00101 -0.00013
Si5 0.29839 0.06057 0.18007
Cu1 0.00256 0.00004 0.00124
Cu2 -0.00035 0.00111 -0.00062
Cu3 0.00017 -0.00407 0.00376
Cu4 0.00032 -0.00509 -0.00015
Cu5 0.02151 -0.00974 -0.03861
Cu6 0.00178 0.00011 0.00171
Cu7 0.00029 -0.00092 0.00006
Cu8 0.00094 0.00092 0.00206
Se1 -0.00380 -0.00686 -0.00090
Se2 -0.00037 0.00362 0.00380
Se3 -0.00037 0.01549 -0.00849
Sr1 0.00323 0.00220 -0.00434
Sr2 -0.00115 0.00033 -0.00048
Sr3 -0.00033 0.00080 -0.00282
Sr4 0.02029 -0.00106 -0.01073

O18 moved by -0.01500 -0.00002 0.00001
O1 0.00269 0.00078 0.00006
O2 0.00521 -0.00655 -0.01033
O3 0.00091 0.00034 -0.00341
O4 -0.00115 -0.00028 -0.00162
O5 -0.00003 -0.00188 -0.00402
O6 0.00109 0.00135 -0.00080
O7 -0.00871 -0.00752 -0.00395
O8 -0.00031 0.00110 0.00050
O9 0.00119 -0.00195 -0.00014
O10 -0.00146 -0.00704 0.00519
O11 -0.00240 -0.00086 -0.00066
O12 -0.00190 -0.00066 0.00092
O13 -0.00473 0.00116 0.00058
O14 0.00784 0.00362 -0.00021
O15 -0.02569 0.00953 -0.01923
O16 -0.03735 -0.01555 -0.00487
O17 0.00212 -0.00168 0.00262
O18 0.38438 0.05210 0.13596
O19 -0.00185 0.00040 0.00825
O20 0.00228 0.00211 0.00224
O21 -0.00603 0.01525 -0.00212
O22 -0.00216 0.00359 -0.00119
O23 -0.00170 0.00085 -0.00417
O24 0.00023 0.00242 -0.00074
Si1 0.00176 -0.00289 -0.00118
Si2 0.00036 -0.00058 0.00146
Si3 0.00060 0.00288 0.00282
Si4 0.00106 0.00540 -0.00359
Si5 -0.27548 -0.05744 -0.15623
Cu1 0.00165 -0.00047 0.00121
Cu2 -0.00090 0.00034 -0.00046
Cu3 -0.00253 0.00532 -0.00285
Cu4 0.00118 0.00508 -0.00074
Cu5 -0.01892 0.01019 0.04356
Cu6 -0.00162 -0.00206 -0.00230
Cu7 0.00013 -0.00036 0.00036
Cu8 -0.00128 -0.00102 -0.00032
Se1 0.00588 -0.00052 -0.00136
Se2 -0.00071 0.00254 0.00124
Se3 -0.00462 -0.01259 0.00678
Sr1 -0.00307 -0.00134 0.00138
Sr2 -0.00089 0.00028 0.00260
Sr3 0.00002 0.00086 0.00008
Sr4 -0.01508 -0.00421 0.00862

O18 moved by -0.00394 0.01447 0.00004
O1 0.00041 0.00376 0.00063
O2 0.01154 0.00458 0.02169
O3 0.00095 0.00022 -0.00289
O4 -0.00050 0.00011 -0.00013
O5 0.00088 -0.00041 -0.00014
O6 0.00214 0.00072 -0.00043
O7 0.00334 -0.00033 0.00467
O8 -0.00026 0.00533 0.00158
O9 0.00123 -0.00058 -0.00185
O10 0.00094 0.00065 -0.00134
O11 -0.00140 0.00152 0.00065
O12 0.00126 0.00424 0.00164
O13 -0.00467 0.00118 0.00119
O14 0.00348 -0.00114 -0.00190
O15 -0.02553 -0.00217 -0.01981
O16 0.00755 -0.00453 -0.00250
O17 0.00195 -0.00189 0.00247
O18 0.05064 -0.08901 -0.05114
O19 -0.00249 -0.00049 0.00615
O20 0.00351 0.00247 0.00106
O21 -0.00664 0.01306 -0.00300
O22 -0.00756 0.01498 -0.00207
O23 -0.00163 0.00066 -0.00447
O24 -0.00235 -0.00064 -0.00117
Si1 0.00059 -0.00219 0.00027
Si2 -0.00110 0.00037 -0.00081
Si3 0.00119 -0.01259 -0.00353
Si4 -0.00344 0.00073 -0.00070
Si5 -0.02713 0.03912 -0.01048
Cu1 0.00233 -0.00013 0.00109
Cu2 -0.00042 0.00045 -0.00068
Cu3 -0.00192 0.00581 -0.00284
Cu4 0.00084 -0.00219 -0.00051
Cu5 -0.01486 0.02268 0.06022
Cu6 0.00039 -0.00073 0.00214
Cu7 -0.00015 -0.00062 0.00008
Cu8 -0.00066 -0.00294 -0.00076
Se1 0.00088 -0.00578 -0.00255
Se2 -0.00051 0.00253 0.00119
Se3 0.00709 -0.00133 0.00602
Sr1 -0.00144 -0.00047 0.00283
Sr2 0.00014 -0.00085 0.00203
Sr3 -0.00010 0.00171 -0.00085
Sr4 0.00146 0.00414 -0.00108

O18 moved by 0.00394 -0.01447 -0.00004
O1 0.00181 -0.00213 0.00042
O2 -0.01235 -0.00626 -0.02476
O3 0.00063 0.00035 -0.00303
O4 -0.00066 -0.00002 -0.00067
O5 -0.00005 -0.00279 -0.00434
O6 0.00145 0.00274 0.00085
O7 -0.00564 -0.00332 -0.00073
O8 -0.00012 0.00193 0.00003
O9 0.00133 -0.00255 0.00004
O10 -0.00487 -0.00420 0.00452
O11 0.00316 0.00075 -0.00240
O12 -0.00168 -0.00151 0.00244
O13 -0.00352 0.00129 -0.00148
O14 -0.00025 0.00566 0.00213
O15 0.02302 0.00296 0.01805
O16 -0.01597 0.00384 -0.00100
O17 0.00204 -0.00168 0.00299
O18 -0.04801 0.08733 0.05100
O19 -0.00119 0.00059 0.00576
O20 0.00504 0.00194 0.00471
O21 0.00768 -0.01283 -0.00334
O22 0.00579 -0.01730 0.00266
O23 -0.00105 0.00158 -0.00295
O24 0.00241 0.00144 0.00223
Si1 -0.00109 -0.00558 -0.00329
Si2 0.00061 -0.00155 0.00043
Si3 0.00054 0.00819 0.00287
Si4 -0.00210 0.00563 -0.00298
Si5 0.02847 -0.04182 0.01590
Cu1 0.00189 -0.00030 0.00138
Cu2 -0.00082 0.00102 -0.00040
Cu3 -0.00058 -0.00465 0.00360
Cu4 0.00063 0.00230 -0.00042
Cu5 0.01841 -0.02194 -0.05694
Cu6 -0.00033 -0.00128 -0.00284
Cu7 0.00056 -0.00067 0.00036
Cu8 0.00033 0.00278 0.00245
Se1 0.00110 -0.00168 0.00025
Se2 -0.00061 0.00360 0.00392
Se3 -0.01144 0.00472 -0.00787
Sr1 0.00159 0.00128 -0.00574
Sr2 -0.00212 0.00145 0.00019
Sr3 -0.00020 -0.00003 -0.00185
Sr4 0.00615 -0.00927 -0.00219

O18 moved by -0.00002 -0.00444 0.01433
O1 -0.00147 0.00357 0.00139
O2 0.01724 0.03283 0.03484
O3 0.00120 -0.00030 0.00027
O4 0.00034 0.00053 0.00318
O5 0.00143 -0.00025 0.00531
O6 0.00191 0.00231 0.00369
O7 0.00812 0.00397 0.00454
O8 -0.00028 0.00337 0.00055
O9 0.00164 -0.00244 0.00203
O10 -0.00442 -0.00963 0.00444
O11 0.00134 -0.00040 -0.00689
O12 0.00217 0.00417 0.00075
O13 -0.00563 0.00169 0.00409
O14 0.00166 0.00756 0.00171
O15 0.02853 -0.01083 0.00445
O16 -0.00952 0.00135 -0.01939
O17 0.00296 -0.00331 0.00539
O18 -0.12772 -0.05627 -0.30856
O19 -0.00214 0.00037 0.00880
O20 0.00498 0.00221 0.00599
O21 0.00497 0.00126 -0.01026
O22 0.00512 -0.00725 0.00095
O23 -0.00106 0.00034 0.00039
O24 0.00118 -0.00104 0.00072
Si1 -0.00104 -0.00385 -0.00727
Si2 -0.00078 0.00035 -0.00726
Si3 0.00172 -0.02090 -0.00947
Si4 -0.00296 0.00548 -0.00508
Si5 0.12148 0.00996 0.14051
Cu1 0.00170 0.00044 -0.00060
Cu2 -0.00009 0.00052 -0.00082
Cu3 -0.00065 0.00464 0.00542
Cu4 0.00069 0.00095 0.00251
Cu5 -0.03254 0.03073 0.12983
Cu6 0.00022 -0.00024 0.00384
Cu7 -0.00042 -0.00004 -0.00129
Cu8 -0.00076 0.00169 0.00342
Se1 0.00062 -0.00584 0.00446
Se2 -0.00082 0.00394 -0.00401
Se3 -0.01321 -0.00037 0.00541
Sr1 0.00028 0.00462 -0.00866
Sr2 -0.00201 0.00008 -0.00342
Sr3 -0.00057 0.00041 -0.00662
Sr4 -0.00338 -0.00636 0.01070

O18 moved by 0.00002 0.00444 -0.01433
O1 0.00366 -0.00190 -0.00035
O2 -0.01772 -0.03360 -0.03738
O3 0.00038 0.00086 -0.00616
O4 -0.00148 -0.00045 -0.00395
O5 -0.00059 -0.00292 -0.00973
O6 0.00168 0.00114 -0.00326
O7 -0.01053 -0.00770 -0.00064
O8 -0.00011 0.00389 0.00107
O9 0.00093 -0.00070 -0.00382
O10 0.00045 0.00594 -0.00126
O11 0.00040 0.00262 0.00516
O12 -0.00256 -0.00138 0.00332
O13 -0.00251 0.00078 -0.00442
O14 0.00161 -0.00334 -0.00167
O15 -0.03079 0.01134 -0.00663
O16 0.00098 -0.00196 0.01589
O17 0.00102 -0.00027 0.00007
O18 0.11850 0.05652 0.31184
O19 -0.00154 -0.00027 0.00313
O20 0.00357 0.00220 -0.00022
O21 -0.00360 -0.00144 0.00391
O22 -0.00680 0.00472 -0.00029
O23 -0.00161 0.00189 -0.00778
O24 -0.00100 0.00196 0.00043
Si1 0.00055 -0.00390 0.00422
Si2 0.00027 -0.00151 0.00684
Si3 0.00006 0.01632 0.00875
Si4 -0.00258 0.00088 0.00138
Si5 -0.11123 -0.01013 -0.13160
Cu1 0.00253 -0.00086 0.00305
Cu2 -0.00117 0.00094 -0.00026
Cu3 -0.00181 -0.00328 -0.00461
Cu4 0.00078 -0.00084 -0.00341
Cu5 0.03865 -0.03420 -0.13345
Cu6 -0.00021 -0.00180 -0.00455
Cu7 0.00084 -0.00125 0.00172
Cu8 0.00043 -0.00177 -0.00166
Se1 0.00136 -0.00159 -0.00680
Se2 -0.00030 0.00217 0.00920
Se3 0.00867 0.00356 -0.00730
Sr1 -0.00018 -0.00374 0.00569
Sr2 0.00001 0.00053 0.00559
Sr3 0.00026 0.00126 0.00390
Sr4 0.01070 0.00127 -0.01397

O19 moved by 0.01500 0.00002 -0.00001
O1 0.00554 0.00413 -0.00098
O2 0.00542 0.00044 -0.00479
O3 0.00538 0.00112 -0.00137
O4 -0.00088 -0.00268 -0.00282
O5 0.00482 -0.00252 -0.00123
O6 0.04132 0.00565 -0.02533
O7 -0.00104 -0.00175 0.00172
O8 0.00005 0.00398 0.00103
O9 -0.00155 -0.00721 -0.00202
O10 -0.00383 -0.00414 0.00209
O11 0.00090 0.00126 -0.00056
O12 0.00062 0.00438 0.00386
O13 -0.00391 0.00130 -0.00003
O14 0.00149 0.00269 0.00035
O15 0.00063 0.00047 0.00076
O16 -0.00348 -0.00071 -0.00182
O17 0.00208 -0.00086 0.00207
O18 0.00008 -0.00118 -0.00197
O19 -0.23231 -0.11614 0.04343
O20 0.00152 0.02731 0.00208
O21 0.00080 -0.00012 -0.00373
O22 -0.00084 -0.00128 0.00033
O23 -0.01569 -0.00186 -0.00515
O24 0.00000 0.00031 0.00016
Si1 0.12086 0.07725 -0.06430
Si2 -0.01343 0.01584 0.01183
Si3 -0.00489 -0.00541 -0.00229
Si4 0.00702 -0.00320 -0.00915
Si5 -0.00132 0.00211 0.00550
Cu1 0.07902 0.00697 0.05449
Cu2 0.00430 -0.00263 0.00046
Cu3 -0.00122 0.00012 0.00007
Cu4 0.00082 -0.00003 -0.00067
Cu5 0.00186 0.00024 0.00222
Cu6 0.00005 -0.00096 -0.00041
Cu7 -0.00050 -0.00042 0.00058
Cu8 -0.00023 -0.00054 0.00133
Se1 0.00052 -0.00403 -0.00130
Se2 -0.00015 0.00098 0.00248
Se3 -0.00245 0.00157 -0.00051
Sr1 -0.00698 -0.00028 -0.00337
Sr2 0.00019 0.00073 0.00065
Sr3 0.00020 0.00078 -0.00032
Sr4 0.00922 -0.00167 -0.00340

O19 moved by -0.01500 -0.00002 0.00001
O1 -0.00344 -0.00246 0.00208
O2 -0.00617 -0.00179 0.00159
O3 -0.00374 -0.00052 -0.00414
O4 -0.00022 0.00282 0.00207
O5 -0.00397 -0.00060 -0.00323
O6 -0.03895 -0.00253 0.02650
O7 -0.00129 -0.00193 0.00222
O8 -0.00044 0.00328 0.00058
O9 0.00401 0.00411 0.00025
O10 -0.00010 0.00056 0.00105
O11 0.00086 0.00097 -0.00118
O12 -0.00101 -0.00159 0.00023
O13 -0.00426 0.00118 -0.00028
O14 0.00170 0.00173 0.00008
O15 -0.00349 0.00018 -0.00302
O16 -0.00479 0.00016 -0.00169
O17 0.00190 -0.00274 0.00341
O18 0.00003 0.00016 -0.00092
O19 0.22813 0.12287 -0.04181
O20 0.00717 -0.02307 0.00369
O21 0.00057 0.00002 -0.00270
O22 -0.00073 -0.00141 0.00035
O23 0.01317 0.00417 -0.00241
O24 0.00016 0.00056 0.00097
Si1 -0.12425 -0.09094 0.06637
Si2 0.01294 -0.01725 -0.01236
Si3 0.00668 0.00071 0.00160
Si4 -0.01258 0.00956 0.00544
Si5 0.00509 -0.00447 0.00187
Cu1 -0.07118 -0.00666 -0.04761
Cu2 -0.00484 0.00308 -0.00172
Cu3 -0.00118 0.00107 0.00078
Cu4 0.00065 0.00009 -0.00024
Cu5 0.00168 0.00007 0.00211
Cu6 0.00003 -0.00105 -0.00027
Cu7 0.00091 -0.00084 -0.00018
Cu8 -0.00009 0.00045 0.00040
Se1 0.00147 -0.00339 -0.00103
Se2 -0.00093 0.00516 0.00263
Se3 -0.00227 0.00166 -0.00130
Sr1 0.00714 0.00125 0.00045
Sr2 -0.00220 -0.00006 0.00152
Sr3 -0.00050 0.00084 -0.00238
Sr4 -0.00165 -0.00337 0.00022

O19 moved by -0.00394 0.01447 0.00004
O1 0.01202 0.01040 -0.00319
O2 -0.00005 -0.00222 -0.00228
O3 0.00248 -0.00666 -0.00221
O4 -0.00352 -0.00068 0.00307
O5 -0.00019 -0.00121 -0.00208
O6 -0.00020 -0.00952 0.00243
O7 -0.00094 -0.00172 0.00221
O8 0.00023 0.00353 0.00118
O9 0.00153 0.00918 -0.00354
O10 -0.00644 0.00561 0.00550
O11 0.00102 0.00121 -0.00038
O12 0.00113 0.00711 0.00338
O13 -0.00320 0.00220 0.00001
O14 0.00153 0.00227 0.00066
O15 -0.00047 -0.00029 -0.00028
O16 -0.00420 -0.00062 -0.00214
O17 0.00216 -0.00154 0.00288
O18 -0.00028 -0.00097 -0.00117
O19 -0.05318 -0.27285 0.08156
O20 0.02299 0.04329 0.00223
O21 0.00156 -0.00036 -0.00471
O22 -0.00085 -0.00129 -0.00014
O23 0.00456 0.00444 -0.02589
O24 -0.00061 0.00032 -0.00115
Si1 0.04726 0.11928 -0.06243
Si2 0.00235 0.00132 -0.00071
Si3 -0.00463 -0.00073 -0.00023
Si4 0.01261 -0.01650 -0.00541
Si5 0.00215 0.00056 0.00443
Cu1 -0.00631 0.01125 -0.00667
Cu2 -0.03264 0.09738 0.01539
Cu3 -0.00139 0.00028 0.00040
Cu4 0.00087 -0.00018 -0.00044
Cu5 0.00187 0.00011 0.00211
Cu6 -0.00002 -0.00094 -0.00006
Cu7 -0.00016 -0.00020 0.00005
Cu8 0.00123 -0.00129 0.00054
Se1 0.00097 -0.00376 -0.00203
Se2 -0.00143 0.00123 0.00150
Se3 -0.00288 0.00178 0.00059
Sr1 -0.00070 -0.00228 -0.00120
Sr2 -0.00105 0.00385 0.00273
Sr3 0.00185 -0.00400 -0.00091
Sr4 0.00294 0.00321 -0.00363

O19 moved by 0.00394 -0.01447 -0.00004
O1 -0.00973 -0.00866 0.00417
O2 -0.00081 0.00080 -0.00080
O3 -0.00080 0.00717 -0.00360
O4 0.00232 0.00074 -0.00384
O5 0.00101 -0.00204 -0.00233
O6 0.00400 0.01300 -0.00214
O7 -0.00139 -0.00196 0.00172
O8 -0.00063 0.00372 0.00043
O9 0.00100 -0.01205 0.00176
O10 0.00258 -0.00931 -0.00248
O11 0.00073 0.00101 -0.00138
O12 -0.00154 -0.00438 0.00069
O13 -0.00499 0.00028 -0.00032
O14 0.00167 0.00215 -0.00025
O15 -0.00238 0.00099 -0.00194
O16 -0.00410 0.00007 -0.00135
O17 0.00183 -0.00202 0.00259
O18 0.00040 -0.00005 -0.00171
O19 0.05561 0.26468 -0.07395
O20 -0.01523 -0.03963 0.00351
O21 -0.00018 0.00027 -0.00173
O22 -0.00072 -0.00140 0.00081
O23 -0.00736 -0.00206 0.01889
O24 0.00078 0.00055 0.00227
Si1 -0.05130 -0.12886 0.06266
Si2 -0.00284 -0.00232 0.00037
Si3 0.00640 -0.00375 -0.00054
Si4 -0.01815 0.02301 0.00178
Si5 0.00162 -0.00296 0.00285
Cu1 0.00942 -0.01148 0.00825
Cu2 0.03052 -0.08589 -0.01480
Cu3 -0.00101 0.00090 0.00044
Cu4 0.00060 0.00025 -0.00046
Cu5 0.00168 0.00020 0.00222
Cu6 0.00010 -0.00107 -0.00061
Cu7 0.00059 -0.00109 0.00038
Cu8 -0.00157 0.00121 0.00121
Se1 0.00103 -0.00365 -0.00026
Se2 0.00036 0.00493 0.00362
Se3 -0.00185 0.00146 -0.00238
Sr1 0.00078 0.00310 -0.00177
Sr2 -0.00097 -0.00321 -0.00056
Sr3 -0.00215 0.00565 -0.00183
Sr4 0.00466 -0.00827 0.00040

O19 moved by -0.00002 -0.00444 0.01433
O1 -0.00486 -0.00423 0.00019
O2 -0.00361 -0.00225 -0.00265
O3 0.00255 0.00498 -0.00750
O4 -0.00026 0.00181 -0.00094
O5 0.00001 0.00107 -0.00626
O6 -0.01131 0.00286 -0.00378
O7 -0.00203 -0.00174 0.00405
O8 -0.00118 0.00489 0.00248
O9 -0.00059 -0.00215 -0.00713
O10 -0.00210 0.00261 -0.00049
O11 0.00146 0.00283 0.00226
O12 -0.00102 -0.00064 0.00018
O13 -0.00525 -0.00017 0.00093
O14 0.00181 0.00222 0.00095
O15 -0.00004 0.00199 -0.00108
O16 -0.00331 -0.00122 0.00053
O17 0.00246 -0.00304 0.00282
O18 -0.00196 -0.00071 0.00123
O19 0.07723 0.18628 -0.24904
O20 0.00102 -0.00359 -0.00854
O21 -0.00188 -0.00212 0.00043
O22 -0.00044 -0.00170 0.00254
O23 -0.01254 -0.02529 0.02902
O24 0.00201 0.00088 0.00569
Si1 -0.11105 -0.15224 0.16477
Si2 0.00093 -0.00781 0.00059
Si3 0.00445 -0.00163 0.00608
Si4 -0.00764 0.00592 0.00603
Si5 0.00209 -0.00166 0.00097
Cu1 0.06358 0.00023 0.07369
Cu2 0.00781 -0.00514 0.00586
Cu3 -0.00112 0.00005 -0.00043
Cu4 0.00067 0.00040 -0.00105
Cu5 0.00191 -0.00012 0.00072
Cu6 0.00022 -0.00118 -0.00206
Cu7 0.00010 -0.00076 -0.00079
Cu8 -0.00008 -0.00016 0.00063
Se1 0.00179 -0.00439 -0.00520
Se2 0.00037 0.00499 0.00342
Se3 -0.00127 0.00181 -0.00683
Sr1 0.00168 0.00240 0.00374
Sr2 -0.00153 -0.00478 -0.00603
Sr3 -0.00296 0.00703 -0.00402
Sr4 0.00391 -0.00654 -0.00600

O19 moved by 0.00002 0.00444 -0.01433
O1 0.00703 0.00592 0.00091
O2 0.00283 0.00088 -0.00043
O3 -0.00077 -0.00439 0.00156
O4 -0.00089 -0.00171 0.00009
O5 0.00081 -0.00429 0.00183
O6 0.01494 0.00061 0.00399
O7 -0.00031 -0.00195 -0.00013
O8 0.00078 0.00236 -0.00089
O9 0.00311 -0.00102 0.00543
O10 -0.00182 -0.00620 0.00372
O11 0.00027 -0.00065 -0.00403
O12 0.00063 0.00343 0.00396
O13 -0.00296 0.00262 -0.00126
O14 0.00139 0.00220 -0.00056
O15 -0.00284 -0.00134 -0.00112
O16 -0.00500 0.00069 -0.00404
O17 0.00152 -0.00053 0.00262
O18 0.00213 -0.00031 -0.00412
O19 -0.07506 -0.17549 0.25192
O20 0.00754 0.00820 0.01421
O21 0.00327 0.00207 -0.00688
O22 -0.00113 -0.00098 -0.00187
O23 0.00961 0.02649 -0.03518
O24 -0.00183 -0.00001 -0.00454
Si1 0.10131 0.13462 -0.16150
Si2 -0.00136 0.00669 -0.00090
Si3 -0.00271 -0.00301 -0.00690
Si4 0.00210 0.00043 -0.00983
Si5 0.00169 -0.00071 0.00630
Cu1 -0.05619 0.00006 -0.06862
Cu2 -0.00874 0.00595 -0.00714
Cu3 -0.00127 0.00113 0.00126
Cu4 0.00080 -0.00034 0.00012
Cu5 0.00162 0.00043 0.00362
Cu6 -0.00014 -0.00082 0.00138
Cu7 0.00035 -0.00054 0.00123
Cu8 -0.00023 0.00005 0.00108
Se1 0.00022 -0.00302 0.00293
Se2 -0.00141 0.00120 0.00175
Se3 -0.00347 0.00140 0.00504
Sr1 -0.00152 -0.00157 -0.00672
Sr2 -0.00050 0.00533 0.00816
Sr3 0.00261 -0.00528 0.00134
Sr4 0.00360 0.00140 0.00215

O20 moved by 0.01500 0.00002 -0.00001
O1 0.00813 0.00708 0.00239
O2 -0.00014 -0.00206 -0.00061
O3 0.00413 -0.00050 -0.00504
O4 -0.00328 -0.00365 -0.00268
O5 0.00119 -0.00372 -0.00102
O6 0.01884 -0.03839 -0.02352
O7 -0.00092 -0.00173 0.00166
O8 -0.00027 0.00322 0.00053
O9 0.02822 -0.02829 0.00333
O10 0.02540 -0.01362 -0.02094
O11 0.00017 0.00141 -0.00188
O12 -0.00938 -0.00093 0.00273
O13 -0.00459 0.00117 -0.00059
O14 0.00226 0.00267 -0.00050
O15 0.00429 -0.00281 0.00951
O16 -0.00476 -0.00188 -0.00105
O17 0.00332 -0.00022 0.00113
O18 0.00206 -0.00076 -0.00078
O19 -0.00477 0.01906 0.00842
O20 -0.28317 0.13553 0.06361
O21 0.00124 0.00026 -0.00339
O22 -0.00060 -0.00153 -0.00046
O23 -0.01117 0.00704 0.00563
O24 0.00018 0.00032 0.00033
Si1 0.05921 0.02896 0.02032
Si2 -0.00416 0.01058 0.00920
Si3 0.00460 -0.00374 -0.00588
Si4 0.18177 -0.10889 -0.06519
Si5 -0.00019 0.00245 0.00130
Cu1 0.00036 -0.00053 0.00044
Cu2 -0.00520 0.00192 0.00235
Cu3 -0.00155 -0.00066 -0.00098
Cu4 0.00099 0.00044 0.00025
Cu5 0.00164 -0.00003 0.00228
Cu6 0.00009 -0.00094 -0.00022
Cu7 0.00028 -0.00055 0.00119
Cu8 -0.00216 0.00379 0.00269
Se1 0.00079 -0.00361 -0.00006
Se2 -0.00112 0.00103 0.00491
Se3 -0.00282 0.00218 -0.00030
Sr1 -0.01635 -0.00613 -0.00607
Sr2 -0.00096 -0.00032 0.00129
Sr3 0.00086 0.00121 -0.00450
Sr4 0.00752 -0.00484 0.00015

O20 moved by -0.01500 -0.00002 0.00001
O1 -0.00596 -0.00554 -0.00136
O2 -0.00071 0.00065 -0.00249
O3 -0.00258 0.00106 -0.00086
O4 0.00215 0.00372 0.00191
O5 -0.00035 0.00053 -0.00340
O6 -0.01538 0.04233 0.02419
O7 -0.00140 -0.00195 0.00227
O8 -0.00012 0.00403 0.00107
O9 -0.02511 0.02441 -0.00491
O10 -0.02879 0.00980 0.02337
O11 0.00158 0.00081 0.00012
O12 0.00887 0.00376 0.00137
O13 -0.00358 0.00130 0.00028
O14 0.00093 0.00174 0.00093
O15 -0.00713 0.00354 -0.01185
O16 -0.00353 0.00134 -0.00244
O17 0.00066 -0.00337 0.00438
O18 -0.00194 -0.00025 -0.00210
O19 0.00087 -0.01910 0.00344
O20 0.28461 -0.11807 -0.04999
O21 0.00014 -0.00037 -0.00305
O22 -0.00097 -0.00116 0.00112
O23 0.00829 -0.00498 -0.01325
O24 -0.00003 0.00056 0.00078
Si1 -0.06095 -0.03848 -0.02465
Si2 0.00364 -0.01168 -0.00959
Si3 -0.00290 -0.00079 0.00516
Si4 -0.17836 0.10448 0.05550
Si5 0.00395 -0.00486 0.00598
Cu1 0.00392 0.00014 0.00204
Cu2 0.00393 -0.00035 -0.00341
Cu3 -0.00086 0.00184 0.00183
Cu4 0.00048 -0.00038 -0.00116
Cu5 0.00190 0.00034 0.00205
Cu6 -0.00002 -0.00107 -0.00046
Cu7 0.00015 -0.00076 -0.00077
Cu8 0.00182 -0.00383 -0.00093
Se1 0.00120 -0.00380 -0.00223
Se2 0.00004 0.00517 0.00017
Se3 -0.00190 0.00105 -0.00148
Sr1 0.01552 0.00703 0.00313
Sr2 -0.00106 0.00098 0.00093
Sr3 -0.00113 0.00039 0.00178
Sr4 0.00011 -0.00022 -0.00345

O20 moved by -0.00394 0.01447 0.00004
O1 0.00616 0.00429 -0.00031
O2 0.00186 0.00597 -0.00231
O3 -0.00134 0.00285 0.00022
O4 0.00019 0.00626 0.00231
O5 -0.00053 0.01198 -0.01044
O6 -0.03001 0.05007 0.03189
O7 -0.00221 -0.00198 0.00305
O8 -0.00073 0.00467 0.00192
O9 -0.03675 0.02042 -0.00821
O10 -0.01653 -0.00632 0.01102
O11 0.00145 0.00010 0.00177
O12 -0.00287 0.04812 0.03019
O13 -0.00403 0.00092 0.00043
O14 0.00163 0.00244 0.00068
O15 -0.00669 0.00009 -0.00869
O16 -0.00406 0.00281 -0.00096
O17 0.00123 -0.00368 0.00276
O18 -0.00037 -0.00016 -0.00151
O19 0.02348 0.04340 0.01432
O20 0.19251 -0.51478 -0.26711
O21 -0.00010 0.00044 -0.00235
O22 -0.00049 -0.00107 0.00192
O23 0.00876 0.00037 0.01203
O24 0.00097 0.00035 0.00283
Si1 0.00766 0.21390 0.12485
Si2 0.00750 -0.02348 -0.00667
Si3 -0.01653 -0.02085 0.00989
Si4 -0.14135 0.15627 0.05948
Si5 0.00294 -0.00535 0.00426
Cu1 -0.00170 -0.00119 -0.00132
Cu2 0.00140 -0.01033 -0.00217
Cu3 -0.00153 0.00173 0.00055
Cu4 0.00138 -0.00108 -0.00620
Cu5 0.00176 0.00026 0.00169
Cu6 -0.00003 -0.00110 -0.00136
Cu7 -0.00015 0.00003 -0.00132
Cu8 0.00102 -0.00200 -0.00066
Se1 0.00242 -0.00467 -0.00379
Se2 -0.00077 0.00358 0.00326
Se3 -0.00252 0.00100 -0.00322
Sr1 0.00816 0.01443 0.00330
Sr2 -0.00102 -0.00168 -0.00364
Sr3 -0.00078 0.00344 0.00309
Sr4 0.00058 -0.00046 0.00453

O20 moved by 0.00394 -0.01447 -0.00004
O1 -0.00400 -0.00259 0.00134
O2 -0.00273 -0.00743 -0.00083
O3 0.00284 -0.00229 -0.00605
O4 -0.00129 -0.00615 -0.00303
O5 0.00132 -0.01522 0.00603
O6 0.03277 -0.04557 -0.03059
O7 -0.00011 -0.00170 0.00089
O8 0.00034 0.00259 -0.00030
O9 0.04010 -0.02373 0.00661
O10 0.01241 0.00303 -0.00773
O11 0.00030 0.00212 -0.00351
O12 0.00264 -0.04649 -0.02720
O13 -0.00415 0.00156 -0.00073
O14 0.00156 0.00198 -0.00025
O15 0.00386 0.00050 0.00646
O16 -0.00423 -0.00338 -0.00255
O17 0.00277 0.00011 0.00271
O18 0.00050 -0.00087 -0.00136
O19 -0.02654 -0.04268 -0.00226
O20 -0.20236 0.51415 0.26757
O21 0.00147 -0.00054 -0.00408
O22 -0.00109 -0.00162 -0.00124
O23 -0.01149 0.00148 -0.01971
O24 -0.00080 0.00053 -0.00169
Si1 -0.00499 -0.20667 -0.11503
Si2 -0.00799 0.02224 0.00615
Si3 0.01847 0.01634 -0.01061
Si4 0.15050 -0.16012 -0.07074
Si5 0.00083 0.00305 0.00307
Cu1 0.00594 0.00081 0.00374
Cu2 -0.00264 0.01181 0.00111
Cu3 -0.00087 -0.00056 0.00028
Cu4 0.00007 0.00114 0.00537
Cu5 0.00178 0.00005 0.00263
Cu6 0.00011 -0.00090 0.00068
Cu7 0.00057 -0.00131 0.00173
Cu8 -0.00134 0.00186 0.00239
Se1 -0.00043 -0.00274 0.00146
Se2 -0.00031 0.00255 0.00185
Se3 -0.00220 0.00222 0.00142
Sr1 -0.00808 -0.01354 -0.00619
Sr2 -0.00099 0.00234 0.00581
Sr3 0.00049 -0.00185 -0.00582
Sr4 0.00701 -0.00451 -0.00779

O20 moved by -0.00002 -0.00444 0.01433
O1 0.00258 0.00152 -0.00341
O2 0.00102 -0.00146 -0.00401
O3 0.00125 0.00092 -0.00228
O4 -0.00101 0.00070 0.00064
O5 -0.00087 -0.00177 -0.00661
O6 -0.00408 0.01273 -0.00219
O7 -0.00260 -0.00225 0.00388
O8 -0.00118 0.00483 0.00248
O9 0.02060 -0.01444 -0.00884
O10 -0.03136 0.01149 0.01313
O11 0.00093 0.00136 0.00308
O12 -0.00063 0.02227 0.00217
O13 -0.00452 0.00064 0.00111
O14 0.00168 0.00221 0.00134
O15 0.00715 -0.00465 0.00665
O16 -0.00423 -0.00149 0.00018
O17 0.00223 -0.00276 0.00352
O18 0.00067 -0.00223 0.00113
O19 -0.01005 -0.01559 -0.00841
O20 0.02161 -0.10073 -0.17423
O21 -0.00037 -0.00080 -0.00165
O22 -0.00030 -0.00085 0.00277
O23 0.01510 0.03073 0.02684
O24 0.00184 0.00094 0.00478
Si1 0.00900 0.05045 0.09482
Si2 0.00156 -0.00276 -0.00289
Si3 -0.00392 -0.00483 0.01027
Si4 -0.02733 0.00778 0.05779
Si5 0.00032 0.00435 0.00213
Cu1 0.00128 -0.00361 0.00472
Cu2 -0.00255 0.00363 0.00051
Cu3 -0.00147 -0.00071 -0.00137
Cu4 0.00087 -0.00032 -0.00242
Cu5 0.00186 0.00009 0.00086
Cu6 0.00026 -0.00127 -0.00182
Cu7 0.00018 -0.00085 -0.00085
Cu8 0.00070 -0.00349 -0.00104
Se1 0.00252 -0.00383 -0.00565
Se2 0.00017 0.00532 0.00112
Se3 -0.00280 0.00088 -0.00515
Sr1 0.00182 -0.00020 0.00884
Sr2 -0.00131 -0.00272 -0.00427
Sr3 -0.00330 0.00535 -0.00752
Sr4 0.00667 0.00545 -0.01017

O20 moved by 0.00002 0.00444 -0.01433
O1 -0.00040 0.00013 0.00448
O2 -0.00187 0.00008 0.00093
O3 0.00034 -0.00035 -0.00363
O4 -0.00013 -0.00062 -0.00144
O5 0.00172 -0.00145 0.00216
O6 0.00768 -0.00929 0.00250
O7 0.00027 -0.00143 0.00005
O8 0.00078 0.00242 -0.00088
O9 -0.01795 0.01130 0.00699
O10 0.02793 -0.01518 -0.01009
O11 0.00082 0.00086 -0.00483
O12 0.00023 -0.01960 0.00201
O13 -0.00366 0.00182 -0.00142
O14 0.00152 0.00221 -0.00092
O15 -0.01021 0.00541 -0.00902
O16 -0.00406 0.00096 -0.00367
O17 0.00174 -0.00082 0.00195
O18 -0.00054 0.00122 -0.00401
O19 0.00638 0.01557 0.02037
O20 -0.01256 0.10281 0.17951
O21 0.00174 0.00071 -0.00478
O22 -0.00127 -0.00184 -0.00209
O23 -0.01737 -0.02788 -0.03360
O24 -0.00167 -0.00006 -0.00363
Si1 -0.00957 -0.05680 -0.09876
Si2 -0.00209 0.00164 0.00252
Si3 0.00564 0.00023 -0.01097
Si4 0.02061 -0.00077 -0.06050
Si5 0.00345 -0.00678 0.00513
Cu1 0.00293 0.00317 -0.00223
Cu2 0.00133 -0.00214 -0.00161
Cu3 -0.00092 0.00190 0.00222
Cu4 0.00060 0.00038 0.00149
Cu5 0.00168 0.00022 0.00347
Cu6 -0.00018 -0.00074 0.00113
Cu7 0.00025 -0.00045 0.00128
Cu8 -0.00101 0.00340 0.00278
Se1 -0.00052 -0.00359 0.00335
Se2 -0.00122 0.00085 0.00398
Se3 -0.00193 0.00235 0.00334
Sr1 -0.00163 0.00104 -0.01178
Sr2 -0.00070 0.00333 0.00644
Sr3 0.00294 -0.00365 0.00478
Sr4 0.00087 -0.01058 0.00699

O21 moved by 0.01500 0.00002 -0.00001
O1 -0.00137 0.00151 -0.00065
O2 0.00107 0.00000 -0.00109
O3 0.00041 0.00083 -0.00444
O4 -0.00090 0.00017 -0.00170
O5 0.00010 -0.00055 -0.00424
O6 0.00227 0.00161 -0.00113
O7 -0.00271 -0.00263 0.00280
O8 -0.00010 0.00533 0.00243
O9 0.00153 -0.00186 -0.00325
O10 -0.00597 -0.00418 -0.00096
O11 0.00430 -0.00013 0.00336
O12 0.00052 0.00180 0.00110
O13 -0.00413 0.00078 -0.00042
O14 0.00189 0.00260 -0.00045
O15 0.00107 0.00165 -0.00027
O16 0.01085 0.00786 -0.00115
O17 0.00224 -0.00179 0.00180
O18 0.00680 -0.00621 0.00135
O19 -0.00173 0.00099 0.00354
O20 0.00482 0.00155 0.00157
O21 -0.18397 -0.00317 0.15576
O22 -0.00951 0.01652 -0.00013
O23 -0.00137 0.00164 -0.00693
O24 -0.02593 -0.00211 -0.00607
Si1 -0.00123 -0.00445 0.00210
Si2 -0.00052 -0.00151 0.00227
Si3 0.00066 -0.00471 0.00072
Si4 -0.00516 0.00304 0.00176
Si5 -0.00606 -0.00543 0.00263
Cu1 0.00271 -0.00068 0.00229
Cu2 -0.00121 0.00080 0.00010
Cu3 -0.00373 0.00220 -0.00230
Cu4 -0.00194 0.00142 -0.00104
Cu5 0.00199 -0.00050 0.00173
Cu6 -0.00046 -0.00209 -0.00349
Cu7 0.00080 -0.00092 -0.00159
Cu8 0.01837 -0.01723 -0.01442
Se1 0.00145 -0.00499 -0.00473
Se2 -0.00109 0.00329 0.00372
Se3 0.18403 0.01207 -0.13373
Sr1 0.00107 0.00146 -0.00003
Sr2 0.00201 -0.00182 0.00358
Sr3 0.00002 0.00346 0.00243
Sr4 0.00813 -0.00559 -0.00287

O21 moved by -0.01500 -0.00002 0.00001
O1 0.00352 0.00014 0.00162
O2 -0.00194 -0.00141 -0.00199
O3 0.00116 -0.00026 -0.00147
O4 -0.00025 -0.00009 0.00090
O5 0.00072 -0.00263 -0.00023
O6 0.00132 0.00184 0.00155
O7 0.00037 -0.00104 0.00115
O8 -0.00028 0.00202 -0.00083
O9 0.00104 -0.00127 0.00144
O10 0.00203 0.00082 0.00424
O11 -0.00259 0.00237 -0.00503
O12 -0.00094 0.00096 0.00298
O13 -0.00406 0.00168 0.00011
O14 0.00131 0.00182 0.00086
O15 -0.00391 -0.00104 -0.00195
O16 -0.01947 -0.00862 -0.00228
O17 0.00175 -0.00179 0.00366
O18 -0.00657 0.00497 -0.00418
O19 -0.00195 -0.00089 0.00836
O20 0.00372 0.00286 0.00419
O21 0.17752 0.00212 -0.15136
O22 0.00763 -0.01886 0.00093
O23 -0.00131 0.00060 -0.00050
O24 0.02543 0.00288 0.00707
Si1 0.00074 -0.00331 -0.00511
Si2 0.00002 0.00033 -0.00265
Si3 0.00119 0.00013 -0.00142
Si4 -0.00036 0.00333 -0.00544
Si5 0.00981 0.00308 0.00458
Cu1 0.00152 0.00025 0.00018
Cu2 -0.00006 0.00066 -0.00118
Cu3 0.00135 -0.00101 0.00308
Cu4 0.00354 -0.00146 0.00004
Cu5 0.00155 0.00084 0.00261
Cu6 0.00052 0.00010 0.00280
Cu7 -0.00041 -0.00037 0.00205
Cu8 -0.01849 0.01705 0.01630
Se1 0.00058 -0.00251 0.00234
Se2 0.00002 0.00286 0.00140
Se3 -0.17988 -0.00771 0.12088
Sr1 -0.00094 -0.00060 -0.00287
Sr2 -0.00402 0.00241 -0.00139
Sr3 -0.00033 -0.00177 -0.00512
Sr4 -0.00056 0.00046 -0.00034

O21 moved by -0.00394 0.01447 0.00004
O1 0.00502 -0.00095 0.00500
O2 -0.00212 -0.00192 -0.00368
O3 0.00088 -0.00001 -0.00324
O4 -0.00057 0.00023 -0.00058
O5 0.00109 -0.00259 -0.00177
O6 0.00214 0.00152 0.00009
O7 0.00093 0.00018 0.00242
O8 -0.00001 0.00290 0.00018
O9 0.00093 -0.00108 -0.00065
O10 -0.00136 -0.00205 0.00109
O11 0.00131 0.00479 -0.00150
O12 -0.00013 0.00119 0.00267
O13 -0.00385 0.00155 -0.00013
O14 0.00181 0.00305 -0.00015
O15 -0.00154 0.00452 -0.00081
O16 -0.00351 -0.00294 -0.00212
O17 0.00183 -0.00148 0.00288
O18 -0.01601 0.00968 0.00191
O19 -0.00194 -0.00053 0.00441
O20 0.00443 0.00295 0.00266
O21 0.04782 -0.18576 -0.05307
O22 0.02765 0.00227 -0.02789
O23 -0.00115 0.00093 -0.00356
O24 -0.00164 -0.00616 0.01039
Si1 -0.00073 -0.00431 -0.00112
Si2 -0.00033 0.00012 -0.00014
Si3 -0.00069 0.00248 0.00118
Si4 -0.00288 0.00211 -0.00176
Si5 0.00920 -0.00259 0.00723
Cu1 0.00242 -0.00003 0.00142
Cu2 0.00003 0.00132 -0.00075
Cu3 0.00119 0.00206 -0.00017
Cu4 0.00003 0.00044 -0.00068
Cu5 0.00274 -0.00229 -0.00013
Cu6 -0.00091 -0.00075 -0.00051
Cu7 -0.00010 -0.00027 0.00123
Cu8 -0.03893 0.10822 0.04888
Se1 -0.00295 -0.00474 0.00048
Se2 -0.00075 0.00252 0.00275
Se3 -0.03306 0.05805 0.01202
Sr1 0.00027 -0.00091 -0.00190
Sr2 -0.00006 0.00152 0.00372
Sr3 -0.00019 -0.00076 -0.00256
Sr4 0.00369 0.00753 -0.00374

O21 moved by 0.00394 -0.01447 -0.00004
O1 -0.00279 0.00259 -0.00392
O2 0.00130 0.00054 0.00061
O3 0.00070 0.00057 -0.00265
O4 -0.00057 -0.00014 -0.00020
O5 -0.00024 -0.00059 -0.00266
O6 0.00144 0.00194 0.00036
O7 -0.00328 -0.00387 0.00150
O8 -0.00037 0.00436 0.00140
O9 0.00164 -0.00207 -0.00114
O10 -0.00263 -0.00156 0.00230
O11 0.00043 -0.00262 -0.00026
O12 -0.00024 0.00157 0.00140
O13 -0.00432 0.00092 -0.00018
O14 0.00139 0.00138 0.00055
O15 -0.00129 -0.00381 -0.00136
O16 -0.00476 0.00250 -0.00139
O17 0.00215 -0.00209 0.00260
O18 0.01669 -0.01119 -0.00485
O19 -0.00174 0.00063 0.00756
O20 0.00411 0.00146 0.00314
O21 -0.04313 0.17858 0.04042
O22 -0.02884 -0.00445 0.02789
O23 -0.00152 0.00129 -0.00380
O24 0.00178 0.00721 -0.00910
Si1 0.00023 -0.00345 -0.00197
Si2 -0.00017 -0.00130 -0.00030
Si3 0.00244 -0.00709 -0.00192
Si4 -0.00269 0.00437 -0.00191
Si5 -0.00554 0.00010 0.00001
Cu1 0.00180 -0.00039 0.00103
Cu2 -0.00127 0.00014 -0.00033
Cu3 -0.00364 -0.00089 0.00102
Cu4 0.00145 -0.00041 -0.00027
Cu5 0.00080 0.00262 0.00455
Cu6 0.00097 -0.00126 -0.00015
Cu7 0.00050 -0.00101 -0.00077
Cu8 0.03599 -0.10014 -0.04238
Se1 0.00497 -0.00268 -0.00276
Se2 -0.00032 0.00363 0.00237
Se3 0.02722 -0.05496 -0.01257
Sr1 -0.00013 0.00178 -0.00107
Sr2 -0.00196 -0.00085 -0.00156
Sr3 -0.00013 0.00239 -0.00019
Sr4 0.00359 -0.01373 0.00093

O21 moved by -0.00002 -0.00444 0.01433
O1 0.00552 0.00369 0.00825
O2 0.00332 -0.00264 -0.00097
O3 0.00099 -0.00040 -0.00028
O4 0.00024 0.00035 0.00233
O5 0.00186 -0.00317 0.00195
O6 0.00142 0.00185 0.00256
O7 -0.00066 -0.00123 0.00089
O8 0.00061 0.00249 -0.00050
O9 0.00058 -0.00081 0.00185
O10 -0.00102 0.00059 -0.00002
O11 -0.00176 -0.00033 -0.00556
O12 0.00033 0.00170 0.00200
O13 -0.00344 0.00169 0.00059
O14 0.00086 0.00159 0.00167
O15 -0.00264 -0.00095 -0.00259
O16 -0.00892 -0.00173 -0.00627
O17 0.00139 -0.00179 0.00466
O18 0.00346 -0.00333 -0.00983
O19 -0.00231 -0.00147 0.00981
O20 0.00402 0.00284 0.00488
O21 0.14214 0.05011 -0.21218
O22 -0.01637 -0.02923 0.01328
O23 -0.00089 0.00001 0.00152
O24 -0.00971 0.00785 0.03067
Si1 0.00079 -0.00251 -0.00721
Si2 -0.00030 0.00047 -0.00498
Si3 -0.00566 -0.00159 -0.00501
Si4 -0.00159 0.00338 -0.00543
Si5 0.00049 0.00241 0.00812
Cu1 0.00136 0.00064 -0.00062
Cu2 0.00138 0.00075 -0.00173
Cu3 0.00039 0.00209 0.00494
Cu4 0.00349 -0.00129 0.00157
Cu5 0.00171 0.00104 0.00444
Cu6 -0.00131 -0.00084 0.00242
Cu7 0.00053 -0.00031 0.00030
Cu8 -0.00902 0.00124 0.02056
Se1 0.00168 -0.00279 0.00215
Se2 0.00005 0.00284 0.00026
Se3 -0.10925 -0.02820 0.14265
Sr1 -0.00036 -0.00123 -0.00383
Sr2 -0.00539 0.00452 -0.00513
Sr3 -0.00076 -0.00342 -0.00739
Sr4 0.00274 -0.00487 0.00519

O21 moved by 0.00002 0.00444 -0.01433
O1 -0.00328 -0.00194 -0.00713
O2 -0.00411 0.00120 -0.00214
O3 0.00059 0.00096 -0.00561
O4 -0.00140 -0.00027 -0.00311
O5 -0.00102 -0.00001 -0.00639
O6 0.00215 0.00159 -0.00213
O7 -0.00168 -0.00246 0.00307
O8 -0.00100 0.00479 0.00211
O9 0.00199 -0.00231 -0.00368
O10 -0.00294 -0.00404 0.00317
O11 0.00351 0.00250 0.00385
O12 -0.00073 0.00107 0.00207
O13 -0.00474 0.00078 -0.00089
O14 0.00235 0.00283 -0.00126
O15 -0.00025 0.00158 0.00033
O16 0.00065 0.00121 0.00272
O17 0.00261 -0.00180 0.00080
O18 -0.00338 0.00236 0.00694
O19 -0.00137 0.00156 0.00214
O20 0.00453 0.00157 0.00089
O21 -0.15301 -0.05036 0.21731
O22 0.01544 0.02752 -0.01300
O23 -0.00180 0.00222 -0.00893
O24 0.01053 -0.00727 -0.03092
Si1 -0.00127 -0.00523 0.00417
Si2 -0.00019 -0.00164 0.00457
Si3 0.00739 -0.00298 0.00428
Si4 -0.00397 0.00298 0.00175
Si5 0.00326 -0.00473 -0.00077
Cu1 0.00286 -0.00107 0.00308
Cu2 -0.00263 0.00070 0.00062
Cu3 -0.00275 -0.00100 -0.00424
Cu4 -0.00206 0.00134 -0.00248
Cu5 0.00182 -0.00072 -0.00012
Cu6 0.00138 -0.00116 -0.00311
Cu7 -0.00015 -0.00097 0.00015
Cu8 0.00896 -0.00221 -0.01906
Se1 0.00032 -0.00465 -0.00453
Se2 -0.00113 0.00332 0.00486
Se3 0.11543 0.03208 -0.15397
Sr1 0.00049 0.00208 0.00092
Sr2 0.00342 -0.00393 0.00730
Sr3 0.00045 0.00513 0.00469
Sr4 0.00471 -0.00062 -0.00833

O22 moved by 0.01500 0.00002 -0.00001
O1 0.00052 0.00081 0.00074
O2 -0.00058 0.00016 -0.00019
O3 0.00040 0.00041 -0.00333
O4 0.00218 -0.00120 0.00027
O5 0.00069 -0.00169 -0.00160
O6 0.00222 0.00178 0.00038
O7 0.00509 -0.00235 0.00106
O8 0.00496 0.00365 -0.00020
O9 0.00131 -0.00164 -0.00079
O10 -0.00149 -0.00208 0.00204
O11 0.00845 0.00338 -0.00189
O12 0.00027 0.00167 0.00285
O13 -0.00431 0.00126 -0.00090
O14 0.00032 0.00056 0.00121
O15 -0.00563 -0.00202 -0.00190
O16 -0.00284 -0.00063 -0.00074
O17 0.00157 -0.00196 0.00283
O18 0.00148 -0.00701 0.00278
O19 -0.00189 -0.00004 0.00629
O20 0.00446 0.00257 0.00350
O21 -0.00783 0.02689 -0.01148
O22 -0.07517 -0.00863 -0.05997
O23 -0.00119 0.00290 -0.00156
O24 -0.01151 0.02503 -0.00155
Si1 -0.00104 -0.00369 -0.00296
Si2 -0.00131 -0.00114 -0.00046
Si3 0.00125 -0.00280 -0.00143
Si4 -0.00374 0.00314 -0.00228
Si5 -0.00201 -0.00034 0.00019
Cu1 0.00243 0.00009 0.00114
Cu2 -0.00053 0.00075 -0.00039
Cu3 0.01521 0.02519 0.03714
Cu4 0.00067 0.00039 -0.00128
Cu5 0.00150 0.00059 0.00374
Cu6 -0.00072 -0.00076 -0.00017
Cu7 0.00073 -0.00100 -0.00006
Cu8 -0.00148 -0.00029 0.00263
Se1 -0.00283 -0.00475 0.00176
Se2 0.00113 0.00367 0.00201
Se3 0.05814 -0.05956 0.01417
Sr1 0.00021 0.00059 -0.00155
Sr2 0.00686 0.00218 0.01394
Sr3 -0.00032 0.00047 -0.00110
Sr4 0.00434 -0.00453 -0.00290

O22 moved by -0.01500 -0.00002 0.00001
O1 0.00167 0.00085 0.00029
O2 -0.00028 -0.00157 -0.00293
O3 0.00116 0.00015 -0.00258
O4 -0.00334 0.00131 -0.00108
O5 0.00014 -0.00149 -0.00286
O6 0.00137 0.00167 0.00004
O7 -0.00739 -0.00126 0.00287
O8 -0.00530 0.00360 0.00177
O9 0.00125 -0.00149 -0.00102
O10 -0.00241 -0.00149 0.00111
O11 -0.00660 -0.00102 0.00029
O12 -0.00067 0.00110 0.00123
O13 -0.00388 0.00122 0.00060
O14 0.00291 0.00390 -0.00085
O15 0.00275 0.00282 -0.00020
O16 -0.00545 0.00010 -0.00275
O17 0.00241 -0.00160 0.00263
O18 -0.00136 0.00603 -0.00564
O19 -0.00179 0.00014 0.00562
O20 0.00409 0.00185 0.00226
O21 0.00933 -0.02706 0.00519
O22 0.07489 0.00470 0.06193
O23 -0.00147 -0.00070 -0.00587
O24 0.01175 -0.02423 0.00258
Si1 0.00055 -0.00407 -0.00005
Si2 0.00083 -0.00002 0.00008
Si3 0.00052 -0.00176 0.00073
Si4 -0.00182 0.00322 -0.00139
Si5 0.00582 -0.00205 0.00714
Cu1 0.00179 -0.00052 0.00133
Cu2 -0.00072 0.00071 -0.00068
Cu3 -0.01820 -0.02409 -0.03655
Cu4 0.00081 -0.00032 0.00035
Cu5 0.00205 -0.00037 0.00060
Cu6 0.00078 -0.00123 -0.00052
Cu7 -0.00029 -0.00028 0.00050
Cu8 0.00118 0.00024 -0.00102
Se1 0.00489 -0.00272 -0.00409
Se2 -0.00222 0.00247 0.00312
Se3 -0.06374 0.06397 -0.01631
Sr1 -0.00007 0.00026 -0.00137
Sr2 -0.00919 -0.00153 -0.01251
Sr3 0.00000 0.00115 -0.00165
Sr4 0.00323 -0.00060 -0.00033

O22 moved by -0.00394 0.01447 0.00004
O1 0.00086 -0.00011 -0.00003
O2 -0.00093 -0.00101 -0.00312
O3 0.00117 -0.00013 -0.00373
O4 -0.00077 0.00098 -0.00103
O5 0.00026 -0.00168 -0.00279
O6 0.00207 0.00164 0.00028
O7 -0.00039 0.00144 0.00150
O8 -0.00033 0.00029 -0.00011
O9 0.00126 -0.00164 0.00022
O10 -0.00436 -0.00031 0.00336
O11 0.00864 0.00063 -0.00074
O12 -0.00125 0.00063 0.00248
O13 -0.00266 0.00254 0.00019
O14 0.00353 0.00710 -0.00607
O15 0.00061 0.00131 0.00165
O16 -0.00401 0.00199 -0.00226
O17 0.00129 0.00033 0.00264
O18 -0.00502 0.01587 -0.00391
O19 -0.00176 0.00014 0.00554
O20 0.00405 0.00234 0.00329
O21 0.01968 0.00092 -0.02684
O22 0.01132 -0.32811 -0.00316
O23 -0.00079 -0.00083 -0.00381
O24 0.01349 0.02172 0.02420
Si1 -0.00051 -0.00440 -0.00166
Si2 -0.00040 -0.00029 0.00032
Si3 0.00172 -0.00053 0.00101
Si4 -0.00192 0.00344 -0.00330
Si5 0.00753 -0.00546 0.00902
Cu1 0.00235 -0.00016 0.00141
Cu2 -0.00079 0.00085 -0.00062
Cu3 0.00637 0.04268 0.04560
Cu4 -0.00036 0.00217 -0.00035
Cu5 0.00313 -0.00459 -0.00179
Cu6 -0.00190 -0.00189 -0.00105
Cu7 0.00024 0.00043 0.00134
Cu8 0.00246 0.00628 0.00053
Se1 -0.00237 -0.00107 0.00003
Se2 -0.00352 -0.00003 0.00482
Se3 -0.06002 0.24278 -0.03895
Sr1 0.00021 0.00040 -0.00209
Sr2 -0.00028 0.00648 0.00385
Sr3 0.00035 -0.00447 -0.00585
Sr4 0.00176 -0.00863 -0.00003

O22 moved by 0.00394 -0.01447 -0.00004
O1 0.00134 0.00180 0.00107
O2 0.00008 -0.00039 0.00004
O3 0.00039 0.00070 -0.00215
O4 -0.00033 -0.00095 0.00027
O5 0.00058 -0.00151 -0.00165
O6 0.00151 0.00182 0.00016
O7 -0.00207 -0.00516 0.00244
O8 -0.00010 0.00696 0.00173
O9 0.00130 -0.00149 -0.00206
O10 0.00047 -0.00328 -0.00023
O11 -0.00702 0.00151 -0.00094
O12 0.00087 0.00216 0.00159
O13 -0.00555 -0.00008 -0.00050
O14 -0.00034 -0.00261 0.00632
O15 -0.00331 -0.00054 -0.00355
O16 -0.00427 -0.00259 -0.00121
O17 0.00271 -0.00390 0.00281
O18 0.00525 -0.01725 0.00119
O19 -0.00192 -0.00004 0.00639
O20 0.00451 0.00207 0.00247
O21 -0.01893 -0.00092 0.02105
O22 -0.01572 0.35314 -0.00295
O23 -0.00190 0.00310 -0.00360
O24 -0.01397 -0.02210 -0.02398
Si1 0.00002 -0.00335 -0.00138
Si2 -0.00010 -0.00089 -0.00075
Si3 0.00004 -0.00409 -0.00175
Si4 -0.00365 0.00293 -0.00034
Si5 -0.00383 0.00318 -0.00179
Cu1 0.00187 -0.00026 0.00105
Cu2 -0.00046 0.00061 -0.00045
Cu3 -0.00802 -0.04069 -0.04305
Cu4 0.00186 -0.00217 -0.00056
Cu5 0.00045 0.00471 0.00617
Cu6 0.00201 -0.00008 0.00037
Cu7 0.00020 -0.00176 -0.00095
Cu8 -0.00270 -0.00657 0.00112
Se1 0.00448 -0.00620 -0.00247
Se2 0.00241 0.00620 0.00031
Se3 0.05832 -0.26648 0.04201
Sr1 -0.00008 0.00046 -0.00081
Sr2 -0.00160 -0.00590 -0.00147
Sr3 -0.00066 0.00623 0.00324
Sr4 0.00585 0.00369 -0.00324

O22 moved by -0.00002 -0.00444 0.01433
O1 0.00181 0.00042 0.00322
O2 -0.00008 -0.00035 0.00041
O3 -0.00040 0.00026 -0.00007
O4 0.00269 -0.00244 0.00311
O5 0.00132 -0.00309 0.00167
O6 0.00139 0.00257 0.00227
O7 -0.00069 -0.00245 -0.00078
O8 0.00113 0.00308 -0.00159
O9 0.00116 -0.00169 0.00182
O10 -0.00373 -0.00121 0.00500
O11 0.00451 0.00266 -0.00731
O12 -0.00155 0.00095 0.00334
O13 -0.00461 0.00088 -0.00011
O14 -0.00024 -0.00286 0.00439
O15 -0.00061 0.00167 -0.00602
O16 -0.00471 -0.00096 -0.00325
O17 0.00202 -0.00315 0.00365
O18 0.00299 -0.00699 -0.00099
O19 -0.00187 -0.00045 0.00811
O20 0.00358 0.00348 0.00554
O21 -0.00520 -0.03086 0.00953
O22 -0.05724 0.08899 -0.18303
O23 -0.00151 0.00355 0.00108
O24 -0.00794 0.02773 -0.01257
Si1 -0.00039 -0.00417 -0.00663
Si2 -0.00041 -0.00049 -0.00466
Si3 -0.00044 -0.00142 -0.00468
Si4 -0.00006 0.00313 -0.00730
Si5 -0.00027 -0.00120 0.00215
Cu1 0.00151 0.00051 -0.00020
Cu2 0.00010 0.00112 -0.00142
Cu3 0.02097 0.05110 0.08957
Cu4 0.00320 -0.00098 0.00123
Cu5 0.00172 0.00346 0.00461
Cu6 0.00061 -0.00069 0.00166
Cu7 0.00088 -0.00122 0.00022
Cu8 -0.00346 -0.00049 0.00215
Se1 0.00208 -0.00402 0.00760
Se2 0.00184 0.00529 -0.00075
Se3 0.02703 -0.13414 0.06982
Sr1 -0.00056 -0.00072 -0.00478
Sr2 0.00867 0.00156 0.01826
Sr3 -0.00026 0.00199 -0.00225
Sr4 0.00501 0.00166 -0.00203

O22 moved by 0.00002 0.00444 -0.01433
O1 0.00038 0.00124 -0.00220
O2 -0.00078 -0.00105 -0.00355
O3 0.00201 0.00030 -0.00589
O4 -0.00389 0.00258 -0.00394
O5 -0.00049 -0.00008 -0.00616
O6 0.00220 0.00087 -0.00186
O7 -0.00162 -0.00120 0.00476
O8 -0.00153 0.00420 0.00326
O9 0.00141 -0.00144 -0.00364
O10 -0.00015 -0.00238 -0.00188
O11 -0.00283 -0.00047 0.00563
O12 0.00116 0.00182 0.00072
O13 -0.00357 0.00160 -0.00018
O14 0.00345 0.00740 -0.00409
O15 -0.00225 -0.00074 0.00382
O16 -0.00361 0.00042 -0.00025
O17 0.00196 -0.00041 0.00181
O18 -0.00286 0.00600 -0.00191
O19 -0.00181 0.00055 0.00379
O20 0.00498 0.00092 0.00020
O21 0.00619 0.02966 -0.01561
O22 0.05545 -0.08960 0.18271
O23 -0.00116 -0.00136 -0.00854
O24 0.00782 -0.02677 0.01379
Si1 -0.00010 -0.00358 0.00365
Si2 -0.00010 -0.00069 0.00431
Si3 0.00220 -0.00315 0.00401
Si4 -0.00552 0.00323 0.00367
Si5 0.00413 -0.00117 0.00523
Cu1 0.00272 -0.00094 0.00269
Cu2 -0.00135 0.00034 0.00035
Cu3 -0.02199 -0.04695 -0.08615
Cu4 -0.00171 0.00103 -0.00215
Cu5 0.00187 -0.00330 -0.00029
Cu6 -0.00053 -0.00131 -0.00236
Cu7 -0.00051 -0.00004 0.00023
Cu8 0.00315 0.00035 -0.00042
Se1 -0.00013 -0.00338 -0.01007
Se2 -0.00295 0.00082 0.00589
Se3 -0.03112 0.13319 -0.07221
Sr1 0.00072 0.00159 0.00188
Sr2 -0.01176 -0.00107 -0.01737
Sr3 -0.00005 -0.00036 -0.00050
Sr4 0.00254 -0.00668 -0.00119

O23 moved by 0.01500 0.00002 -0.00001
O1 0.00238 0.00285 -0.00020
O2 0.00111 -0.00131 -0.00195
O3 0.01590 0.00419 -0.00196
O4 0.00184 -0.00771 -0.00366
O5 0.00593 -0.00281 -0.00227
O6 0.03393 -0.02164 0.02053
O7 -0.00230 -0.00247 0.00271
O8 0.00000 0.00216 0.00006
O9 -0.00007 -0.00330 -0.00464
O10 -0.00384 -0.00093 0.00221
O11 0.00077 0.00082 -0.00090
O12 -0.00074 0.00367 0.00242
O13 -0.00200 0.00423 -0.00088
O14 0.00269 0.00279 0.00029
O15 -0.00085 0.00020 0.00019
O16 -0.00415 -0.00050 -0.00175
O17 0.00598 -0.00179 0.00269
O18 0.00043 -0.00071 -0.00121
O19 -0.01630 0.00228 -0.00490
O20 -0.00535 0.01002 0.02234
O21 0.00065 0.00014 -0.00268
O22 -0.00066 -0.00073 0.00034
O23 -0.15152 0.05272 -0.19501
O24 0.00152 0.00071 0.00475
Si1 0.12196 -0.03760 0.14030
Si2 -0.01764 0.01500 0.01262
Si3 -0.00272 -0.00392 0.00068
Si4 0.00769 -0.00431 -0.00103
Si5 0.00131 -0.00030 0.00298
Cu1 0.00235 -0.00250 0.00521
Cu2 -0.00043 -0.00030 -0.00043
Cu3 -0.00137 0.00031 0.00014
Cu4 0.00083 -0.00002 -0.00051
Cu5 0.00157 0.00010 0.00187
Cu6 0.00011 -0.00092 0.00016
Cu7 -0.00250 0.00045 -0.00014
Cu8 -0.00004 -0.00051 0.00086
Se1 0.00153 -0.00209 -0.00086
Se2 -0.00381 -0.00084 0.00140
Se3 -0.00407 0.00056 -0.00230
Sr1 -0.00671 -0.00243 -0.00213
Sr2 0.00432 0.00149 0.00525
Sr3 0.00785 -0.00384 0.00106
Sr4 0.00441 -0.00120 -0.00169

O23 moved by -0.01500 -0.00002 0.00001
O1 -0.00019 -0.00119 0.00124
O2 -0.00197 -0.00010 -0.00117
O3 -0.01418 -0.00352 -0.00389
O4 -0.00292 0.00784 0.00289
O5 -0.00511 -0.00032 -0.00220
O6 -0.03102 0.02557 -0.02074
O7 -0.00002 -0.00122 0.00123
O8 -0.00039 0.00512 0.00156
O9 0.00260 0.00014 0.00281
O10 -0.00009 -0.00264 0.00094
O11 0.00098 0.00141 -0.00083
O12 0.00034 -0.00087 0.00167
O13 -0.00616 -0.00177 0.00061
O14 0.00048 0.00161 0.00014
O15 -0.00199 0.00047 -0.00241
O16 -0.00414 -0.00005 -0.00173
O17 -0.00198 -0.00187 0.00280
O18 -0.00030 -0.00031 -0.00165
O19 0.01257 -0.00230 0.01700
O20 0.01410 -0.00557 -0.01649
O21 0.00071 -0.00023 -0.00374
O22 -0.00094 -0.00195 0.00033
O23 0.14837 -0.05201 0.19351
O24 -0.00136 0.00017 -0.00358
Si1 -0.12179 0.03124 -0.14870
Si2 0.01715 -0.01631 -0.01309
Si3 0.00448 -0.00067 -0.00137
Si4 -0.01313 0.01058 -0.00272
Si5 0.00246 -0.00207 0.00430
Cu1 0.00198 0.00216 -0.00280
Cu2 -0.00081 0.00181 -0.00063
Cu3 -0.00102 0.00086 0.00070
Cu4 0.00064 0.00008 -0.00041
Cu5 0.00198 0.00021 0.00245
Cu6 -0.00003 -0.00109 -0.00085
Cu7 0.00293 -0.00175 0.00051
Cu8 -0.00028 0.00042 0.00088
Se1 0.00046 -0.00533 -0.00147
Se2 0.00274 0.00705 0.00367
Se3 -0.00065 0.00266 0.00048
Sr1 0.00683 0.00331 -0.00074
Sr2 -0.00637 -0.00103 -0.00327
Sr3 -0.00816 0.00532 -0.00369
Sr4 0.00317 -0.00386 -0.00159

O23 moved by -0.00394 0.01447 0.00004
O1 0.00127 0.00272 -0.00003
O2 0.00048 -0.00001 -0.00430
O3 0.00264 0.00094 0.00015
O4 -0.00438 0.01374 0.00304
O5 0.00094 0.00396 -0.00372
O6 -0.01763 0.00306 -0.01315
O7 -0.00079 0.00171 0.00070
O8 -0.00181 0.00418 0.00215
O9 -0.00288 0.00711 0.00621
O10 -0.00364 -0.00278 0.00354
O11 0.00115 0.00128 -0.00097
O12 0.00126 0.00446 0.00291
O13 0.00057 0.00469 -0.00236
O14 0.00094 0.00581 -0.00060
O15 -0.00095 -0.00078 -0.00139
O16 -0.00391 -0.00025 -0.00263
O17 -0.00066 -0.00131 0.00303
O18 0.00023 -0.00085 -0.00237
O19 -0.00091 0.00183 -0.01661
O20 0.01263 0.00127 0.02789
O21 0.00118 -0.00014 -0.00445
O22 0.00094 -0.00300 0.00239
O23 0.08803 -0.13963 0.13057
O24 -0.00192 -0.00300 -0.00525
Si1 -0.07856 0.08354 -0.13347
Si2 0.00478 -0.01076 -0.00448
Si3 -0.00113 -0.00757 0.00261
Si4 0.00119 -0.00275 -0.01138
Si5 0.00131 0.00007 0.00646
Cu1 0.00529 0.00107 0.00015
Cu2 0.00081 -0.00361 -0.00142
Cu3 -0.00120 0.00039 0.00040
Cu4 0.00076 -0.00011 -0.00075
Cu5 0.00173 -0.00015 0.00266
Cu6 -0.00042 -0.00020 0.00090
Cu7 0.00012 0.00167 -0.00013
Cu8 0.00002 -0.00035 0.00086
Se1 0.00085 -0.00624 -0.00218
Se2 -0.00333 -0.00258 -0.00008
Se3 -0.00152 0.00433 0.00132
Sr1 0.00117 0.00497 -0.00217
Sr2 -0.00290 0.02235 0.01924
Sr3 -0.00591 0.01174 -0.00391
Sr4 0.00415 -0.00080 0.00063

O23 moved by 0.00394 -0.01447 -0.00004
O1 0.00094 -0.00108 0.00110
O2 -0.00134 -0.00139 0.00123
O3 -0.00112 -0.00041 -0.00609
O4 0.00307 -0.01363 -0.00385
O5 -0.00015 -0.00719 -0.00076
O6 0.02106 0.00014 0.01337
O7 -0.00158 -0.00544 0.00330
O8 0.00140 0.00306 -0.00055
O9 0.00547 -0.01034 -0.00816
O10 -0.00031 -0.00076 -0.00037
O11 0.00059 0.00094 -0.00074
O12 -0.00169 -0.00165 0.00121
O13 -0.00880 -0.00222 0.00207
O14 0.00233 -0.00141 0.00101
O15 -0.00190 0.00145 -0.00080
O16 -0.00439 -0.00030 -0.00083
O17 0.00470 -0.00225 0.00242
O18 -0.00009 -0.00017 -0.00047
O19 -0.00264 -0.00189 0.02828
O20 -0.00414 0.00337 -0.02190
O21 0.00017 0.00004 -0.00194
O22 -0.00248 0.00031 -0.00167
O23 -0.09129 0.14507 -0.13768
O24 0.00210 0.00390 0.00645
Si1 0.07784 -0.09305 0.12832
Si2 -0.00516 0.00972 0.00423
Si3 0.00290 0.00301 -0.00336
Si4 -0.00651 0.00893 0.00767
Si5 0.00245 -0.00246 0.00077
Cu1 -0.00106 -0.00148 0.00228
Cu2 -0.00209 0.00513 0.00034
Cu3 -0.00119 0.00078 0.00042
Cu4 0.00071 0.00017 -0.00017
Cu5 0.00180 0.00046 0.00164
Cu6 0.00050 -0.00181 -0.00160
Cu7 0.00030 -0.00298 0.00057
Cu8 -0.00033 0.00025 0.00086
Se1 0.00121 -0.00113 -0.00016
Se2 0.00225 0.00874 0.00528
Se3 -0.00321 -0.00109 -0.00317
Sr1 -0.00109 -0.00415 -0.00076
Sr2 0.00100 -0.02102 -0.01590
Sr3 0.00633 -0.01192 0.00205
Sr4 0.00344 -0.00425 -0.00392

O23 moved by -0.00002 -0.00444 0.01433
O1 0.00055 -0.00019 0.00290
O2 -0.00149 0.00014 0.00286
O3 0.00019 0.00002 -0.01067
O4 -0.00430 -0.00479 -0.00937
O5 -0.00093 -0.00446 -0.00534
O6 0.02188 -0.00779 -0.00111
O7 -0.00459 -0.00204 0.00472
O8 -0.00332 0.00561 0.00255
O9 -0.00126 -0.00042 -0.00530
O10 -0.00545 0.00072 0.00598
O11 0.00085 0.00156 0.00349
O12 -0.00115 0.00495 0.00611
O13 -0.00999 -0.00431 0.00027
O14 0.00428 0.00317 -0.00164
O15 -0.00016 0.00027 0.00335
O16 -0.00461 -0.00104 0.00195
O17 0.00298 -0.00131 -0.00079
O18 0.00046 -0.00103 0.00273
O19 -0.00214 -0.02286 0.03830
O20 0.01137 0.01983 0.02938
O21 -0.00255 -0.00076 0.00214
O22 0.00073 -0.00043 0.00466
O23 -0.19348 0.11979 -0.50080
O24 0.00729 0.00109 0.01573
Si1 0.16081 -0.10128 0.39316
Si2 0.00032 0.00955 0.01617
Si3 0.00164 -0.00265 -0.00278
Si4 0.01059 -0.00918 -0.00856
Si5 0.00168 -0.00114 -0.00436
Cu1 -0.00151 -0.00513 0.00638
Cu2 -0.00007 0.00724 0.00038
Cu3 -0.00139 -0.00056 -0.00177
Cu4 0.00093 0.00017 -0.00331
Cu5 0.00145 -0.00034 0.00024
Cu6 0.00077 -0.00134 -0.00314
Cu7 0.00156 -0.00228 0.00182
Cu8 0.00029 -0.00100 -0.00146
Se1 0.00445 -0.00437 -0.00446
Se2 0.00198 0.00699 0.01108
Se3 -0.00362 -0.00051 -0.01101
Sr1 -0.00286 -0.00242 -0.00123
Sr2 0.00045 0.00882 0.02156
Sr3 0.00308 -0.00403 0.01043
Sr4 0.00426 -0.00224 -0.01126

O23 moved by 0.00002 0.00444 -0.01433
O1 0.00166 0.00184 -0.00183
O2 0.00064 -0.00154 -0.00592
O3 0.00127 0.00051 0.00473
O4 0.00316 0.00476 0.00855
O5 0.00175 0.00122 0.00093
O6 -0.01840 0.01118 0.00168
O7 0.00224 -0.00163 -0.00078
O8 0.00292 0.00165 -0.00095
O9 0.00380 -0.00263 0.00357
O10 0.00156 -0.00431 -0.00282
O11 0.00089 0.00066 -0.00523
O12 0.00074 -0.00221 -0.00201
O13 0.00175 0.00672 -0.00058
O14 -0.00105 0.00126 0.00203
O15 -0.00270 0.00041 -0.00555
O16 -0.00369 0.00049 -0.00543
O17 0.00100 -0.00223 0.00623
O18 -0.00032 0.00001 -0.00560
O19 -0.00143 0.02385 -0.02749
O20 -0.00312 -0.01572 -0.02389
O21 0.00390 0.00068 -0.00854
O22 -0.00232 -0.00224 -0.00400
O23 0.20956 -0.12609 0.52770
O24 -0.00703 -0.00023 -0.01439
Si1 -0.18013 0.10168 -0.43006
Si2 -0.00080 -0.01066 -0.01659
Si3 0.00012 -0.00186 0.00197
Si4 -0.01619 0.01559 0.00479
Si5 0.00209 -0.00125 0.01161
Cu1 0.00574 0.00482 -0.00406
Cu2 -0.00118 -0.00587 -0.00150
Cu3 -0.00100 0.00174 0.00260
Cu4 0.00054 -0.00011 0.00240
Cu5 0.00209 0.00064 0.00408
Cu6 -0.00068 -0.00067 0.00245
Cu7 -0.00112 0.00098 -0.00138
Cu8 -0.00061 0.00089 0.00319
Se1 -0.00244 -0.00304 0.00217
Se2 -0.00305 -0.00087 -0.00591
Se3 -0.00111 0.00370 0.00919
Sr1 0.00302 0.00324 -0.00177
Sr2 -0.00236 -0.00747 -0.01878
Sr3 -0.00305 0.00490 -0.01287
Sr4 0.00333 -0.00280 0.00806

O24 moved by 0.01500 0.00002 -0.00001
O1 0.00100 0.00043 0.00189
O2 -0.00039 -0.00005 -0.00015
O3 0.00033 0.00038 -0.00296
O4 0.00206 0.00137 0.00112
O5 0.00106 -0.00210 -0.00045
O6 0.00287 0.00193 0.00121
O7 0.00091 0.00222 0.00012
O8 0.00484 0.00261 -0.00012
O9 0.00100 -0.00154 0.00195
O10 -0.00270 -0.00148 0.00367
O11 0.00152 0.00232 -0.00381
O12 -0.00059 0.00147 0.00304
O13 0.00160 0.00406 0.00387
O14 0.00112 0.00093 -0.00070
O15 -0.00070 0.00053 0.00010
O16 -0.00221 -0.00242 -0.00339
O17 0.00303 -0.00469 0.00159
O18 -0.00007 -0.00303 -0.00108
O19 -0.00192 -0.00069 0.00774
O20 0.00438 0.00314 0.00501
O21 -0.02520 -0.00884 -0.01656
O22 -0.01250 0.00973 -0.00458
O23 0.00011 -0.00059 0.00324
O24 -0.13626 -0.06233 -0.15750
Si1 -0.00200 -0.00348 -0.00592
Si2 -0.00181 -0.00154 -0.00145
Si3 0.00061 -0.00229 -0.00312
Si4 -0.00219 0.00301 -0.00549
Si5 0.00000 -0.00199 0.00107
Cu1 0.00262 0.00067 0.00064
Cu2 -0.00004 0.00093 -0.00093
Cu3 -0.00330 0.00181 -0.00024
Cu4 0.00242 0.00065 0.00025
Cu5 0.00307 -0.00189 0.00380
Cu6 -0.00676 -0.00271 0.00292
Cu7 0.00079 0.00037 -0.00036
Cu8 -0.00012 0.00042 -0.00053
Se1 -0.00394 -0.00538 0.00329
Se2 -0.00302 0.00368 -0.00035
Se3 0.16374 0.06643 0.17101
Sr1 0.00009 0.00016 -0.00350
Sr2 0.00045 0.00403 0.00185
Sr3 0.00196 -0.00386 -0.00575
Sr4 0.00416 -0.00241 -0.00044

O24 moved by -0.01500 -0.00002 0.00001
O1 0.00118 0.00124 -0.00085
O2 -0.00047 -0.00136 -0.00293
O3 0.00123 0.00019 -0.00294
O4 -0.00319 -0.00127 -0.00190
O5 -0.00022 -0.00108 -0.00399
O6 0.00072 0.00152 -0.00078
O7 -0.00320 -0.00588 0.00381
O8 -0.00528 0.00474 0.00174
O9 0.00156 -0.00159 -0.00375
O10 -0.00119 -0.00211 -0.00053
O11 0.00022 -0.00009 0.00209
O12 0.00020 0.00131 0.00105
O13 -0.00985 -0.00165 -0.00425
O14 0.00206 0.00349 0.00111
O15 -0.00215 0.00014 -0.00232
O16 -0.00608 0.00184 -0.00005
O17 0.00093 0.00112 0.00386
O18 0.00018 0.00198 -0.00180
O19 -0.00176 0.00079 0.00418
O20 0.00417 0.00127 0.00076
O21 0.02615 0.00863 0.01013
O22 0.01072 -0.01245 0.00500
O23 -0.00277 0.00283 -0.01068
O24 0.13456 0.05999 0.15120
Si1 0.00150 -0.00428 0.00289
Si2 0.00131 0.00036 0.00104
Si3 0.00116 -0.00229 0.00237
Si4 -0.00338 0.00335 0.00181
Si5 0.00375 -0.00032 0.00619
Cu1 0.00161 -0.00110 0.00182
Cu2 -0.00121 0.00053 -0.00015
Cu3 0.00090 -0.00066 0.00107
Cu4 -0.00104 -0.00064 -0.00122
Cu5 0.00053 0.00216 0.00054
Cu6 0.00704 0.00078 -0.00363
Cu7 -0.00033 -0.00165 0.00078
Cu8 -0.00021 -0.00053 0.00224
Se1 0.00592 -0.00207 -0.00562
Se2 0.00197 0.00244 0.00544
Se3 -0.16586 -0.05998 -0.16485
Sr1 0.00005 0.00069 0.00057
Sr2 -0.00252 -0.00332 0.00024
Sr3 -0.00231 0.00557 0.00308
Sr4 0.00341 -0.00265 -0.00280

O24 moved by -0.00394 0.01447 0.00004
O1 0.00123 0.00092 0.00104
O2 -0.00024 -0.00108 -0.00226
O3 0.00167 0.00040 -0.00341
O4 -0.00370 0.00387 -0.00237
O5 0.00028 -0.00115 -0.00248
O6 0.00170 0.00160 0.00017
O7 0.00236 0.00709 0.00198
O8 -0.00304 0.00596 0.00165
O9 0.00107 -0.00145 0.00173
O10 -0.00247 -0.00149 0.00247
O11 0.00313 0.00184 -0.00194
O12 -0.00023 0.00124 0.00230
O13 -0.00251 0.00173 0.00024
O14 0.00147 0.00622 0.00108
O15 -0.00177 0.00081 -0.00134
O16 -0.00486 -0.00038 -0.00294
O17 0.00077 -0.00150 0.00427
O18 -0.00173 -0.00139 -0.00346
O19 -0.00194 0.00009 0.00590
O20 0.00414 0.00183 0.00279
O21 0.00513 -0.00514 0.00565
O22 0.02635 0.02462 0.03838
O23 -0.00145 -0.00183 -0.00590
O24 -0.02333 -0.11929 -0.07620
Si1 0.00031 -0.00378 -0.00079
Si2 -0.00026 -0.00054 0.00025
Si3 0.00051 -0.00188 -0.00035
Si4 -0.00303 0.00373 -0.00334
Si5 0.00319 -0.00216 0.00558
Cu1 0.00203 -0.00049 0.00152
Cu2 -0.00035 0.00050 -0.00078
Cu3 -0.00225 0.00030 -0.00346
Cu4 0.00081 0.00058 -0.00076
Cu5 0.00322 -0.00155 0.00279
Cu6 -0.00065 0.00020 0.00001
Cu7 0.00022 0.00056 -0.00005
Cu8 0.00065 -0.00049 -0.00032
Se1 -0.00407 -0.00885 0.00004
Se2 -0.00031 0.00189 0.00246
Se3 -0.00251 0.06192 0.02560
Sr1 0.00013 0.00059 -0.00232
Sr2 -0.00285 0.01719 -0.00293
Sr3 -0.00022 0.01127 0.00890
Sr4 0.00341 -0.00251 0.00057

O24 moved by 0.00394 -0.01447 -0.00004
O1 0.00095 0.00074 -0.00004
O2 -0.00061 -0.00032 -0.00086
O3 -0.00009 0.00016 -0.00251
O4 0.00246 -0.00379 0.00152
O5 0.00054 -0.00203 -0.00202
O6 0.00189 0.00183 0.00024
O7 -0.00481 -0.01096 0.00200
O8 0.00258 0.00127 -0.00003
O9 0.00150 -0.00169 -0.00359
O10 -0.00143 -0.00210 0.00064
O11 -0.00138 0.00036 0.00027
O12 -0.00016 0.00153 0.00176
O13 -0.00569 0.00074 -0.00055
O14 0.00181 -0.00180 -0.00072
O15 -0.00107 -0.00010 -0.00087
O16 -0.00342 -0.00011 -0.00055
O17 0.00322 -0.00205 0.00118
O18 0.00194 0.00039 0.00073
O19 -0.00174 0.00001 0.00600
O20 0.00442 0.00257 0.00295
O21 -0.00353 0.00494 -0.01223
O22 -0.02726 -0.02625 -0.03680
O23 -0.00123 0.00406 -0.00155
O24 0.02408 0.11928 0.07917
Si1 -0.00080 -0.00397 -0.00218
Si2 -0.00021 -0.00061 -0.00061
Si3 0.00127 -0.00269 -0.00031
Si4 -0.00253 0.00263 -0.00028
Si5 0.00052 -0.00027 0.00172
Cu1 0.00220 0.00005 0.00096
Cu2 -0.00091 0.00097 -0.00029
Cu3 -0.00015 0.00085 0.00420
Cu4 0.00060 -0.00053 -0.00017
Cu5 0.00023 0.00195 0.00150
Cu6 0.00075 -0.00223 -0.00073
Cu7 0.00018 -0.00186 0.00048
Cu8 -0.00099 0.00046 0.00205
Se1 0.00618 0.00148 -0.00244
Se2 -0.00080 0.00424 0.00272
Se3 -0.00282 -0.05990 -0.02842
Sr1 0.00001 0.00027 -0.00057
Sr2 0.00034 -0.01500 0.00430
Sr3 -0.00022 -0.00991 -0.01225
Sr4 0.00418 -0.00260 -0.00381

O24 moved by -0.00002 -0.00444 0.01433
O1 0.00238 0.00074 0.00542
O2 -0.00025 0.00020 0.00228
O3 -0.00051 -0.00075 -0.00130
O4 0.00325 0.00229 0.00213
O5 0.00188 -0.00360 0.00304
O6 0.00308 0.00181 0.00351
O7 0.00149 -0.00236 -0.00273
O8 0.00260 0.00053 -0.00284
O9 0.00060 -0.00111 0.00539
O10 -0.00313 -0.00115 0.00500
O11 0.00143 0.00214 -0.00575
O12 -0.00051 0.00179 0.00500
O13 -0.00153 0.00289 -0.00080
O14 0.00017 0.00206 -0.00188
O15 -0.00105 0.00000 0.00145
O16 -0.00456 -0.00275 -0.00167
O17 -0.00229 0.00187 0.00567
O18 0.00190 -0.00136 -0.00110
O19 -0.00219 -0.00171 0.01037
O20 0.00409 0.00440 0.00760
O21 -0.00479 0.01042 0.02909
O22 -0.01018 0.01331 -0.01694
O23 0.00253 -0.00256 0.00990
O24 -0.13339 -0.07819 -0.27439
Si1 -0.00189 -0.00295 -0.01151
Si2 -0.00168 0.00031 -0.00503
Si3 -0.00119 -0.00186 -0.00736
Si4 -0.00129 0.00255 -0.01004
Si5 0.00077 -0.00105 -0.00052
Cu1 0.00244 0.00176 -0.00117
Cu2 0.00101 0.00114 -0.00180
Cu3 -0.00214 0.00113 -0.00046
Cu4 0.00416 0.00024 0.00071
Cu5 0.00303 -0.00180 0.00507
Cu6 -0.00119 -0.00093 0.00361
Cu7 0.00416 -0.00054 -0.00045
Cu8 0.00125 -0.00556 0.00020
Se1 -0.00339 -0.00241 0.00645
Se2 0.00082 -0.00044 0.00105
Se3 0.12974 0.05948 0.22887
Sr1 -0.00009 -0.00075 -0.00704
Sr2 -0.00123 -0.00115 0.01066
Sr3 0.00063 0.00106 0.00747
Sr4 0.00504 0.00284 -0.00516

O24 moved by 0.00002 0.00444 -0.01433
O1 -0.00017 0.00094 -0.00439
O2 -0.00059 -0.00163 -0.00541
O3 0.00212 0.00133 -0.00461
O4 -0.00442 -0.00224 -0.00292
O5 -0.00105 0.00043 -0.00751
O6 0.00049 0.00164 -0.00310
O7 -0.00383 -0.00126 0.00670
O8 -0.00297 0.00673 0.00447
O9 0.00197 -0.00202 -0.00723
O10 -0.00076 -0.00241 -0.00190
O11 0.00031 0.00007 0.00402
O12 0.00011 0.00098 -0.00095
O13 -0.00666 -0.00042 0.00052
O14 0.00303 0.00238 0.00233
O15 -0.00180 0.00068 -0.00370
O16 -0.00369 0.00221 -0.00184
O17 0.00634 -0.00549 -0.00022
O18 -0.00171 0.00038 -0.00179
O19 -0.00149 0.00182 0.00153
O20 0.00446 -0.00001 -0.00187
O21 0.00621 -0.00984 -0.03410
O22 0.00836 -0.01594 0.01725
O23 -0.00529 0.00484 -0.01751
O24 0.12510 0.07153 0.26396
Si1 0.00141 -0.00482 0.00853
Si2 0.00118 -0.00148 0.00463
Si3 0.00294 -0.00271 0.00666
Si4 -0.00426 0.00381 0.00641
Si5 0.00296 -0.00131 0.00784
Cu1 0.00177 -0.00220 0.00366
Cu2 -0.00227 0.00032 0.00073
Cu3 -0.00024 0.00001 0.00128
Cu4 -0.00277 -0.00020 -0.00163
Cu5 0.00053 0.00207 -0.00075
Cu6 0.00122 -0.00108 -0.00430
Cu7 -0.00386 -0.00076 0.00089
Cu8 -0.00156 0.00528 0.00155
Se1 0.00538 -0.00502 -0.00881
Se2 -0.00190 0.00662 0.00406
Se3 -0.12532 -0.04953 -0.21914
Sr1 0.00023 0.00160 0.00414
Sr2 -0.00103 0.00247 -0.00876
Sr3 -0.00100 0.00010 -0.01071
Sr4 0.00256 -0.00787 0.00195

Si1 moved by 0.01500 0.00002 -0.00001
O1 -0.00433 -0.00467 0.00027
O2 -0.00563 0.00084 -0.00451
O3 -0.02258 0.00279 0.00537
O4 0.00788 0.01756 0.01554
O5 -0.01408 0.01436 -0.00724
O6 0.28384 -0.07267 0.00167
O7 -0.00046 -0.00142 0.00295
O8 0.00065 0.00368 0.00122
O9 0.00295 -0.00230 0.00224
O10 -0.00115 0.00048 0.00155
O11 0.00153 0.00144 -0.00034
O12 0.00154 0.00028 -0.00002
O13 -0.00201 0.00244 -0.00055
O14 0.00024 0.00031 0.00166
O15 -0.00220 -0.00079 -0.00786
O16 -0.00325 0.00059 -0.00234
O17 -0.00064 -0.00725 0.00681
O18 -0.00193 -0.00018 -0.00216
O19 0.12219 0.08824 -0.08166
O20 0.06465 0.02627 0.02052
O21 -0.00030 -0.00081 -0.00237
O22 -0.00158 -0.00183 0.00004
O23 0.12004 -0.04768 0.16224
O24 -0.00165 0.00054 -0.00111
Si1 -0.67464 0.00700 -0.08863
Si2 0.05234 -0.07067 -0.04837
Si3 0.01022 -0.00586 0.00705
Si4 -0.01467 -0.00755 -0.01240
Si5 0.00404 -0.00387 0.00909
Cu1 0.04476 0.02464 0.01116
Cu2 0.00228 0.01611 0.00057
Cu3 -0.00098 0.00183 0.00129
Cu4 0.00049 -0.00002 -0.00031
Cu5 0.00184 0.00022 0.00212
Cu6 -0.00038 -0.00083 -0.00019
Cu7 0.00088 -0.00037 -0.00355
Cu8 0.00047 0.00046 0.00042
Se1 0.00102 -0.00386 -0.00323
Se2 -0.00241 0.00883 -0.00061
Se3 -0.00058 0.00204 -0.00099
Sr1 0.03321 0.02083 0.01189
Sr2 -0.00415 0.00749 0.00769
Sr3 0.00211 -0.01100 0.00420
Sr4 0.00042 -0.00562 -0.00912

Si1 moved by -0.01500 -0.00002 0.00001
O1 0.00654 0.00636 0.00080
O2 0.00478 -0.00227 0.00146
O3 0.02402 -0.00226 -0.01117
O4 -0.00912 -0.01755 -0.01641
O5 0.01486 -0.01757 0.00284
O6 -0.30992 0.08863 0.00079
O7 -0.00188 -0.00226 0.00099
O8 -0.00106 0.00358 0.00039
O9 -0.00026 -0.00084 -0.00399
O10 -0.00262 -0.00405 0.00156
O11 0.00021 0.00078 -0.00142
O12 -0.00195 0.00232 0.00404
O13 -0.00622 0.00000 0.00024
O14 0.00297 0.00413 -0.00126
O15 -0.00070 0.00148 0.00569
O16 -0.00506 -0.00114 -0.00115
O17 0.00462 0.00375 -0.00141
O18 0.00207 -0.00084 -0.00070
O19 -0.12289 -0.08141 0.08810
O20 -0.05552 -0.01969 -0.01335
O21 0.00168 0.00073 -0.00406
O22 0.00001 -0.00085 0.00064
O23 -0.12376 0.04854 -0.16399
O24 0.00184 0.00034 0.00228
Si1 0.70219 -0.03530 0.08209
Si2 -0.05330 0.07000 0.04809
Si3 -0.00838 0.00144 -0.00786
Si4 0.00865 0.01412 0.00880
Si5 -0.00026 0.00148 -0.00186
Cu1 -0.04006 -0.02468 -0.00871
Cu2 -0.00357 -0.01476 -0.00173
Cu3 -0.00141 -0.00066 -0.00045
Cu4 0.00098 0.00009 -0.00058
Cu5 0.00170 0.00009 0.00221
Cu6 0.00047 -0.00118 -0.00049
Cu7 -0.00040 -0.00092 0.00397
Cu8 -0.00079 -0.00056 0.00132
Se1 0.00099 -0.00356 0.00095
Se2 0.00141 -0.00270 0.00578
Se3 -0.00416 0.00119 -0.00082
Sr1 -0.03338 -0.02030 -0.01508
Sr2 0.00207 -0.00694 -0.00559
Sr3 -0.00250 0.01271 -0.00693
Sr4 0.00712 0.00055 0.00598

Si1 moved by -0.00394 0.01447 0.00004
O1 -0.00378 -0.00660 0.00240
O2 -0.00180 -0.00365 0.00430
O3 0.01197 -0.00213 -0.01146
O4 0.00022 -0.01475 -0.01398
O5 0.00600 -0.01702 0.00479
O6 -0.17230 0.10236 0.00703
O7 -0.00153 -0.00201 0.00032
O8 -0.00061 0.00339 -0.00072
O9 0.02067 -0.02357 0.00165
O10 0.01459 -0.00481 -0.01005
O11 0.00057 0.00167 -0.00340
O12 -0.00309 -0.01670 -0.00385
O13 -0.00578 -0.00070 -0.00007
O14 0.00156 0.00172 -0.00099
O15 -0.00462 0.00609 -0.00239
O16 -0.00439 -0.00035 -0.00088
O17 0.00233 -0.00028 0.00269
O18 -0.00036 0.00085 -0.00080
O19 0.04882 0.12489 -0.07268
O20 0.01946 0.20766 0.11462
O21 0.00040 -0.00042 -0.00225
O22 -0.00040 -0.00169 -0.00004
O23 -0.06628 0.09376 -0.12270
O24 0.00092 0.00060 0.00201
Si1 0.20616 -0.58881 0.03859
Si2 -0.04576 0.04844 0.02594
Si3 0.00617 0.01727 -0.00776
Si4 -0.05409 0.07351 0.03834
Si5 0.00310 -0.00629 -0.00221
Cu1 0.01103 -0.00321 0.01629
Cu2 0.00211 0.02042 -0.00313
Cu3 -0.00083 0.00065 0.00105
Cu4 0.00055 0.00094 0.00155
Cu5 0.00184 0.00005 0.00251
Cu6 0.00032 -0.00123 -0.00046
Cu7 0.00126 -0.00324 0.00277
Cu8 -0.00139 0.00282 0.00179
Se1 -0.00012 -0.00340 0.00338
Se2 0.00226 0.00847 0.00269
Se3 -0.00252 0.00187 -0.00156
Sr1 0.00863 -0.01386 -0.00489
Sr2 0.00221 -0.00611 0.00725
Sr3 -0.00622 0.01580 -0.01213
Sr4 0.00270 -0.01240 -0.00357

Si1 moved by 0.00394 -0.01447 -0.00004
O1 0.00585 0.00821 -0.00129
O2 0.00097 0.00229 -0.00741
O3 -0.01039 0.00281 0.00571
O4 -0.00120 0.01483 0.01310
O5 -0.00510 0.01393 -0.00921
O6 0.16528 -0.09762 -0.00616
O7 -0.00079 -0.00166 0.00358
O8 0.00021 0.00389 0.00233
O9 -0.01820 0.02048 -0.00333
O10 -0.01850 0.00119 0.01325
O11 0.00118 0.00054 0.00165
O12 0.00275 0.01927 0.00788
O13 -0.00239 0.00315 -0.00024
O14 0.00162 0.00270 0.00140
O15 0.00175 -0.00543 0.00014
O16 -0.00390 -0.00019 -0.00262
O17 0.00163 -0.00334 0.00278
O18 0.00049 -0.00186 -0.00209
O19 -0.04842 -0.12296 0.08085
O20 -0.01395 -0.21857 -0.12152
O21 0.00097 0.00034 -0.00417
O22 -0.00117 -0.00099 0.00072
O23 0.06378 -0.08995 0.11687
O24 -0.00075 0.00026 -0.00085
Si1 -0.19654 0.59275 -0.02680
Si2 0.04451 -0.04989 -0.02629
Si3 -0.00438 -0.02189 0.00696
Si4 0.04844 -0.06764 -0.04295
Si5 0.00067 0.00390 0.00952
Cu1 -0.00714 0.00247 -0.01389
Cu2 -0.00326 -0.01905 0.00206
Cu3 -0.00156 0.00053 -0.00021
Cu4 0.00092 -0.00088 -0.00246
Cu5 0.00170 0.00026 0.00181
Cu6 -0.00025 -0.00077 -0.00022
Cu7 -0.00083 0.00196 -0.00239
Cu8 0.00107 -0.00292 -0.00007
Se1 0.00209 -0.00404 -0.00566
Se2 -0.00333 -0.00229 0.00242
Se3 -0.00220 0.00136 -0.00026
Sr1 -0.00832 0.01495 0.00201
Sr2 -0.00418 0.00664 -0.00509
Sr3 0.00598 -0.01411 0.00962
Sr4 0.00486 0.00735 0.00044

Si1 moved by -0.00002 -0.00444 0.01433
O1 0.00341 0.00250 -0.00077
O2 0.00083 0.00007 -0.00303
O3 -0.00504 -0.00165 0.00383
O4 0.00429 -0.00423 0.00546
O5 0.00163 -0.00664 0.00588
O6 0.02235 -0.01451 0.04855
O7 0.00165 -0.00149 -0.00175
O8 0.00288 0.00082 -0.00241
O9 0.00499 0.00194 0.00895
O10 0.00319 -0.00840 -0.00376
O11 0.00081 0.00012 -0.00728
O12 0.00027 -0.00226 -0.00204
O13 -0.00035 0.00520 -0.00201
O14 0.00033 0.00225 0.00013
O15 -0.00559 -0.00099 -0.00825
O16 -0.00401 0.00133 -0.00686
O17 0.00149 0.00113 0.00442
O18 -0.00001 0.00072 -0.00680
O19 -0.08444 -0.11925 0.17179
O20 0.01565 0.05867 0.10122
O21 0.00429 0.00150 -0.00883
O22 -0.00223 -0.00170 -0.00482
O23 0.15692 -0.12032 0.42019
O24 -0.00424 -0.00006 -0.00988
Si1 -0.10387 0.18805 -0.74269
Si2 -0.00950 0.00311 -0.01298
Si3 -0.00084 0.00053 -0.00616
Si4 -0.01749 0.02405 0.00241
Si5 0.00409 -0.00434 0.01298
Cu1 0.00344 0.01618 -0.02931
Cu2 -0.00306 -0.01811 0.00125
Cu3 -0.00129 0.00255 0.00333
Cu4 0.00067 -0.00026 0.00279
Cu5 0.00189 0.00063 0.00467
Cu6 -0.00045 -0.00050 0.00327
Cu7 -0.00159 0.00073 0.00140
Cu8 -0.00097 0.00122 0.00345
Se1 -0.00249 -0.00229 0.00568
Se2 -0.00375 -0.00523 -0.00216
Se3 -0.00219 0.00217 0.00989
Sr1 0.00565 0.00344 -0.01083
Sr2 0.00429 0.01713 0.02337
Sr3 0.00872 -0.02019 0.00615
Sr4 -0.00032 -0.00364 0.02156

Si1 moved by 0.00002 0.00444 -0.01433
O1 -0.00120 -0.00085 0.00177
O2 -0.00165 -0.00152 -0.00013
O3 0.00665 0.00225 -0.00956
O4 -0.00537 0.00433 -0.00613
O5 -0.00084 0.00352 -0.01036
O6 -0.01583 0.01678 -0.04797
O7 -0.00398 -0.00219 0.00571
O8 -0.00327 0.00641 0.00402
O9 -0.00238 -0.00514 -0.01071
O10 -0.00709 0.00487 0.00682
O11 0.00095 0.00211 0.00555
O12 -0.00065 0.00492 0.00601
O13 -0.00778 -0.00268 0.00172
O14 0.00288 0.00218 0.00031
O15 0.00283 0.00172 0.00608
O16 -0.00427 -0.00191 0.00338
O17 0.00252 -0.00472 0.00108
O18 0.00013 -0.00175 0.00394
O19 0.09019 0.12932 -0.16642
O20 -0.00714 -0.05519 -0.09441
O21 -0.00293 -0.00161 0.00242
O22 0.00066 -0.00099 0.00550
O23 -0.14041 0.11427 -0.39319
O24 0.00442 0.00093 0.01105
Si1 0.07136 -0.19533 0.71049
Si2 0.00912 -0.00443 0.01235
Si3 0.00260 -0.00500 0.00551
Si4 0.01186 -0.01766 -0.00585
Si5 -0.00038 0.00204 -0.00569
Cu1 0.00047 -0.01677 0.03175
Cu2 0.00188 0.01966 -0.00232
Cu3 -0.00110 -0.00140 -0.00251
Cu4 0.00080 0.00033 -0.00368
Cu5 0.00165 -0.00033 -0.00035
Cu6 0.00053 -0.00151 -0.00395
Cu7 0.00200 -0.00199 -0.00103
Cu8 0.00065 -0.00132 -0.00170
Se1 0.00449 -0.00510 -0.00802
Se2 0.00263 0.01131 0.00720
Se3 -0.00253 0.00105 -0.01172
Sr1 -0.00544 -0.00256 0.00805
Sr2 -0.00618 -0.01641 -0.02109
Sr3 -0.00891 0.02176 -0.00882
Sr4 0.00804 -0.00142 -0.02513

Si2 moved by 0.01500 0.00002 -0.00001
O1 -0.00468 0.00315 -0.00101
O2 0.00044 -0.00518 -0.00851
O3 0.24696 0.07590 -0.11642
O4 0.30183 0.13098 0.19987
O5 0.06371 -0.06741 0.06461
O6 0.07185 -0.04771 -0.03519
O7 0.00034 -0.00338 -0.00675
O8 0.00489 0.00763 -0.00141
O9 0.00266 -0.00490 0.00340
O10 -0.00183 -0.00173 0.00366
O11 0.00158 0.00120 -0.00242
O12 0.00450 0.00790 -0.00640
O13 0.00054 0.00092 0.00212
O14 -0.00484 0.00314 0.00346
O15 -0.00039 -0.00011 0.00051
O16 -0.00366 -0.00064 -0.00192
O17 0.00152 -0.00267 0.00401
O18 -0.00054 -0.00156 -0.00231
O19 -0.01494 -0.00079 0.00682
O20 0.00047 0.00911 0.00692
O21 0.00041 -0.00020 -0.00331
O22 -0.00187 -0.00179 0.00004
O23 -0.01865 0.00161 -0.00302
O24 -0.00148 -0.00002 -0.00106
Si1 0.05235 -0.03650 -0.02136
Si2 -0.76220 -0.07500 -0.12694
Si3 0.01182 -0.01243 0.02947
Si4 -0.00793 -0.00273 -0.00670
Si5 -0.00025 0.00232 0.00545
Cu1 0.04235 0.01175 0.01600
Cu2 0.00474 0.00277 -0.00468
Cu3 -0.00151 0.00040 0.00027
Cu4 0.00065 -0.00024 0.00089
Cu5 0.00328 0.00093 0.00216
Cu6 -0.00030 -0.00063 -0.00069
Cu7 -0.01228 0.01201 -0.01105
Cu8 0.00016 -0.00035 0.00079
Se1 -0.01048 -0.00553 0.00859
Se2 0.00432 -0.01302 -0.01102
Se3 -0.00129 0.00185 -0.00088
Sr1 -0.00519 -0.00057 0.00008
Sr2 0.02442 -0.00540 0.01225
Sr3 0.00416 0.01864 0.00376
Sr4 0.00438 -0.00169 -0.00212

Si2 moved by -0.01500 -0.00002 0.00001
O1 0.00667 -0.00152 0.00206
O2 -0.00134 0.00373 0.00530
O3 -0.26462 -0.08457 0.12392
O4 -0.28770 -0.11991 -0.18357
O5 -0.06162 0.06506 -0.06956
O6 -0.06851 0.04963 0.03476
O7 -0.00263 -0.00025 0.01079
O8 -0.00529 -0.00043 0.00299
O9 0.00000 0.00170 -0.00518
O10 -0.00207 -0.00184 -0.00049
O11 0.00018 0.00100 0.00073
O12 -0.00482 -0.00507 0.01038
O13 -0.00874 0.00159 -0.00243
O14 0.00802 0.00126 -0.00304
O15 -0.00246 0.00078 -0.00275
O16 -0.00462 0.00009 -0.00157
O17 0.00242 -0.00088 0.00144
O18 0.00066 0.00053 -0.00057
O19 0.01139 0.00099 0.00503
O20 0.00826 -0.00476 -0.00118
O21 0.00095 0.00011 -0.00310
O22 0.00028 -0.00090 0.00064
O23 0.01612 0.00079 -0.00439
O24 0.00164 0.00088 0.00221
Si1 -0.05323 0.02815 0.01800
Si2 0.76484 0.07340 0.09772
Si3 -0.00978 0.00784 -0.03009
Si4 0.00221 0.00907 0.00294
Si5 0.00401 -0.00469 0.00187
Cu1 -0.03857 -0.01240 -0.01354
Cu2 -0.00605 -0.00130 0.00367
Cu3 -0.00087 0.00078 0.00056
Cu4 0.00082 0.00031 -0.00180
Cu5 0.00025 -0.00063 0.00216
Cu6 0.00038 -0.00138 0.00001
Cu7 0.01278 -0.01325 0.01144
Cu8 -0.00048 0.00026 0.00093
Se1 0.01247 -0.00183 -0.01110
Se2 -0.00530 0.01918 0.01619
Se3 -0.00343 0.00139 -0.00095
Sr1 0.00546 0.00147 -0.00302
Sr2 -0.02635 0.00604 -0.00988
Sr3 -0.00450 -0.01701 -0.00641
Sr4 0.00319 -0.00339 -0.00117

Si2 moved by -0.00394 0.01447 0.00004
O1 0.01595 -0.01042 0.00935
O2 -0.00012 0.01420 0.01367
O3 0.01664 0.05613 -0.01908
O4 0.03905 0.08503 0.04663
O5 -0.07273 0.20432 -0.15863
O6 -0.06225 0.17597 0.09850
O7 -0.00047 -0.00137 0.00091
O8 -0.00044 0.00741 0.00069
O9 -0.00309 -0.00919 0.00074
O10 -0.00242 -0.00571 0.00035
O11 0.00096 0.00091 -0.00023
O12 -0.00773 -0.01138 0.01702
O13 -0.00247 -0.00118 -0.00090
O14 0.00242 0.00090 -0.00183
O15 -0.00297 0.00055 -0.00551
O16 -0.00492 0.00096 -0.00081
O17 0.00319 -0.01056 0.00423
O18 0.00021 0.00072 -0.00001
O19 0.01757 0.00645 0.00035
O20 0.01614 -0.01964 -0.00659
O21 -0.00012 0.00046 -0.00200
O22 -0.00104 -0.00108 0.00056
O23 0.01831 -0.00518 0.00451
O24 -0.00041 0.00033 0.00182
Si1 -0.08193 0.03517 0.01655
Si2 0.12803 -0.57716 0.02804
Si3 -0.02164 0.00929 -0.06338
Si4 -0.00116 0.02400 -0.00332
Si5 0.00608 -0.00724 0.00178
Cu1 -0.00469 -0.00841 0.00509
Cu2 -0.00029 -0.00374 -0.00055
Cu3 -0.00135 0.00151 0.00060
Cu4 0.00105 -0.00017 -0.00296
Cu5 0.00202 0.00028 0.00208
Cu6 -0.00066 -0.00008 -0.00099
Cu7 0.00178 0.00331 -0.00989
Cu8 -0.00084 0.00052 0.00006
Se1 0.00068 -0.00779 0.00156
Se2 -0.01380 0.01962 0.01182
Se3 -0.00105 0.00141 -0.00316
Sr1 0.01082 0.02216 0.01029
Sr2 -0.00210 -0.00489 -0.00396
Sr3 0.00754 0.01624 0.00492
Sr4 0.00224 -0.00264 0.00165

Si2 moved by 0.00394 -0.01447 -0.00004
O1 -0.01383 0.01215 -0.00837
O2 -0.00072 -0.01561 -0.01677
O3 -0.01326 -0.05422 0.01174
O4 -0.04164 -0.08725 -0.04918
O5 0.06764 -0.19594 0.13908
O6 0.07341 -0.18770 -0.11091
O7 -0.00185 -0.00229 0.00306
O8 0.00004 -0.00023 0.00097
O9 0.00562 0.00610 -0.00250
O10 -0.00147 0.00213 0.00277
O11 0.00080 0.00131 -0.00154
O12 0.00740 0.01416 -0.01304
O13 -0.00573 0.00370 0.00061
O14 0.00083 0.00358 0.00221
O15 0.00011 0.00013 0.00326
O16 -0.00337 -0.00151 -0.00272
O17 0.00080 0.00706 0.00121
O18 -0.00008 -0.00173 -0.00289
O19 -0.02132 -0.00640 0.01158
O20 -0.00747 0.02386 0.01233
O21 0.00151 -0.00056 -0.00446
O22 -0.00052 -0.00162 0.00013
O23 -0.02112 0.00734 -0.01186
O24 0.00060 0.00052 -0.00070
Si1 0.08184 -0.04320 -0.02019
Si2 -0.13122 0.58048 0.00377
Si3 0.02327 -0.01365 0.06235
Si4 -0.00441 -0.01763 -0.00040
Si5 -0.00230 0.00485 0.00557
Cu1 0.00924 0.00809 -0.00255
Cu2 -0.00099 0.00518 -0.00048
Cu3 -0.00105 -0.00033 0.00025
Cu4 0.00042 0.00024 0.00207
Cu5 0.00151 0.00002 0.00224
Cu6 0.00075 -0.00194 0.00033
Cu7 -0.00131 -0.00439 0.01014
Cu8 0.00052 -0.00061 0.00169
Se1 0.00132 0.00039 -0.00396
Se2 0.01270 -0.01360 -0.00658
Se3 -0.00372 0.00184 0.00140
Sr1 -0.01069 -0.02134 -0.01333
Sr2 0.00011 0.00557 0.00605
Sr3 -0.00773 -0.01452 -0.00758
Sr4 0.00534 -0.00243 -0.00483

Si2 moved by -0.00002 -0.00444 0.01433
O1 -0.01526 0.01072 -0.01221
O2 -0.00309 -0.01299 -0.02496
O3 -0.13563 -0.06539 0.13388
O4 0.14920 0.06512 0.16523
O5 0.06808 -0.18616 0.20047
O6 -0.01596 0.04141 0.08339
O7 -0.00208 -0.00304 -0.00168
O8 0.00112 0.00040 -0.00501
O9 0.00754 0.00116 0.00424
O10 -0.00013 -0.00085 -0.00213
O11 0.00046 0.00074 -0.00927
O12 0.00919 0.01168 -0.01673
O13 -0.00313 0.00123 0.00152
O14 -0.00087 -0.00021 0.00208
O15 -0.00053 -0.00201 -0.00692
O16 -0.00188 0.00016 -0.00894
O17 0.00077 -0.00005 0.00672
O18 -0.00153 -0.00182 -0.00919
O19 0.00484 0.00076 0.00910
O20 0.01003 0.00434 0.00149
O21 0.00331 0.00054 -0.00814
O22 -0.00086 -0.00092 -0.00404
O23 0.00638 0.00197 0.00988
O24 -0.00080 0.00062 -0.00446
Si1 -0.02574 0.00019 -0.01408
Si2 -0.07885 0.15695 -0.62770
Si3 0.03112 -0.02719 0.07958
Si4 -0.01641 -0.00875 0.00386
Si5 -0.00236 0.00502 0.02264
Cu1 -0.00168 0.00981 -0.01859
Cu2 -0.00018 0.00075 -0.00196
Cu3 -0.00164 0.00184 0.00312
Cu4 0.00047 -0.00025 0.00639
Cu5 0.00201 0.00069 0.00474
Cu6 0.00103 -0.00180 0.00309
Cu7 0.00237 -0.01633 0.01036
Cu8 0.00058 0.00016 0.00418
Se1 -0.00143 0.00270 0.01743
Se2 -0.00104 0.00576 -0.00771
Se3 -0.00410 0.00014 0.00816
Sr1 0.00601 0.00138 -0.00317
Sr2 0.00797 -0.00481 0.00943
Sr3 -0.00135 0.00864 -0.00856
Sr4 0.00405 -0.00228 0.00445

Si2 moved by 0.00002 0.00444 -0.01433
O1 0.01732 -0.00907 0.01311
O2 0.00231 0.01160 0.02191
O3 0.12824 0.06372 -0.13769
O4 -0.14472 -0.06072 -0.16509
O5 -0.07645 0.20199 -0.22057
O6 0.01959 -0.03869 -0.08244
O7 -0.00030 -0.00069 0.00564
O8 -0.00154 0.00670 0.00660
O9 -0.00498 -0.00430 -0.00608
O10 -0.00378 -0.00274 0.00521
O11 0.00130 0.00143 0.00749
O12 -0.00956 -0.00902 0.02071
O13 -0.00506 0.00128 -0.00174
O14 0.00409 0.00466 -0.00158
O15 -0.00233 0.00272 0.00465
O16 -0.00642 -0.00069 0.00543
O17 0.00319 -0.00351 -0.00120
O18 0.00166 0.00082 0.00631
O19 -0.00850 -0.00066 0.00266
O20 -0.00134 -0.00008 0.00415
O21 -0.00193 -0.00063 0.00170
O22 -0.00068 -0.00177 0.00472
O23 -0.00898 0.00021 -0.01719
O24 0.00101 0.00026 0.00564
Si1 0.02491 -0.00774 0.01118
Si2 0.09102 -0.17916 0.63984
Si3 -0.02994 0.02340 -0.08072
Si4 0.01082 0.01524 -0.00746
Si5 0.00615 -0.00748 -0.01539
Cu1 0.00627 -0.01015 0.02123
Cu2 -0.00117 0.00068 0.00096
Cu3 -0.00076 -0.00066 -0.00227
Cu4 0.00100 0.00033 -0.00726
Cu5 0.00154 -0.00038 -0.00043
Cu6 -0.00093 -0.00025 -0.00376
Cu7 -0.00186 0.01498 -0.01001
Cu8 -0.00090 -0.00025 -0.00240
Se1 0.00342 -0.00987 -0.01962
Se2 0.00006 0.00024 0.01266
Se3 -0.00068 0.00309 -0.00995
Sr1 -0.00581 -0.00047 0.00035
Sr2 -0.00986 0.00547 -0.00742
Sr3 0.00100 -0.00706 0.00572
Sr4 0.00354 -0.00278 -0.00761

Si3 moved by 0.01500 0.00002 -0.00001
O1 0.36295 -0.17999 0.01348
O2 0.04438 0.00908 0.00174
O3 0.00638 0.00808 -0.00931
O4 -0.00518 0.00107 -0.00242
O5 0.07403 -0.01736 0.09740
O6 -0.00122 0.00822 -0.00029
O7 -0.00279 -0.00251 0.00219
O8 -0.00068 0.00448 0.00037
O9 -0.01990 -0.00338 -0.00857
O10 -0.01835 -0.00955 0.00249
O11 0.00186 -0.00084 0.00272
O12 0.19238 0.10417 -0.08031
O13 -0.00350 0.00141 0.00110
O14 0.00170 0.00217 -0.00010
O15 0.00159 0.00059 -0.00531
O16 -0.00269 0.00595 -0.00064
O17 0.00247 -0.00294 0.00413
O18 0.00032 -0.00014 -0.00052
O19 -0.00764 -0.00721 0.00744
O20 0.00807 -0.01494 -0.00744
O21 0.00041 -0.00173 -0.01054
O22 -0.00043 -0.00037 -0.00074
O23 -0.00491 -0.00194 -0.00388
O24 -0.00019 -0.00003 -0.00173
Si1 0.00897 0.00409 -0.00079
Si2 0.01046 -0.02092 0.02542
Si3 -0.75668 0.07778 -0.02946
Si4 0.05468 0.06443 0.02149
Si5 -0.00050 -0.00988 0.00503
Cu1 0.00250 0.00095 -0.00117
Cu2 0.02673 0.00789 -0.01234
Cu3 -0.00214 -0.00021 0.00194
Cu4 0.00535 -0.00140 -0.01840
Cu5 0.00213 0.00002 0.00256
Cu6 0.00033 -0.00135 -0.00153
Cu7 0.00033 -0.00169 0.00036
Cu8 0.01183 -0.00474 0.00708
Se1 0.00206 -0.00512 -0.00148
Se2 -0.00178 0.00423 -0.00005
Se3 -0.00626 0.00112 0.00566
Sr1 0.00431 -0.02221 -0.00669
Sr2 0.00046 -0.00041 0.00084
Sr3 0.00141 0.00279 0.00067
Sr4 0.00675 0.00235 -0.00040

Si3 moved by -0.01500 -0.00002 0.00001
O1 -0.39106 0.20342 -0.01305
O2 -0.04505 -0.00727 -0.00317
O3 -0.00487 -0.00760 0.00347
O4 0.00416 -0.00100 0.00164
O5 -0.07434 0.01429 -0.10026
O6 0.00493 -0.00481 0.00073
O7 0.00047 -0.00117 0.00173
O8 0.00029 0.00276 0.00123
O9 0.02243 0.00015 0.00678
O10 0.01449 0.00610 0.00072
O11 -0.00010 0.00305 -0.00447
O12 -0.17995 -0.09069 0.07611
O13 -0.00467 0.00107 -0.00141
O14 0.00147 0.00225 0.00052
O15 -0.00436 0.00004 0.00305
O16 -0.00552 -0.00647 -0.00292
O17 0.00150 -0.00062 0.00134
O18 -0.00024 -0.00093 -0.00248
O19 0.00392 0.00737 0.00447
O20 0.00053 0.01929 0.01318
O21 0.00095 0.00162 0.00415
O22 -0.00116 -0.00233 0.00141
O23 0.00229 0.00421 -0.00356
O24 0.00035 0.00090 0.00287
Si1 -0.00960 -0.01195 -0.00220
Si2 -0.01115 0.01978 -0.02578
Si3 0.77668 -0.11892 0.03466
Si4 -0.05983 -0.05729 -0.02547
Si5 0.00408 0.00762 0.00239
Cu1 0.00181 -0.00125 0.00353
Cu2 -0.02815 -0.00646 0.01129
Cu3 -0.00024 0.00137 -0.00105
Cu4 -0.00388 0.00148 0.01745
Cu5 0.00141 0.00029 0.00179
Cu6 -0.00025 -0.00066 0.00085
Cu7 0.00009 0.00040 0.00007
Cu8 -0.01215 0.00467 -0.00529
Se1 -0.00008 -0.00227 -0.00082
Se2 0.00075 0.00190 0.00512
Se3 0.00159 0.00211 -0.00749
Sr1 -0.00418 0.02314 0.00368
Sr2 -0.00248 0.00104 0.00137
Sr3 -0.00174 -0.00114 -0.00334
Sr4 0.00085 -0.00747 -0.00288

Si3 moved by -0.00394 0.01447 0.00004
O1 -0.28918 0.21102 -0.00564
O2 -0.00463 0.26622 0.11309
O3 0.00022 -0.00171 0.00123
O4 0.00404 -0.00008 0.00203
O5 -0.03709 0.04966 -0.06449
O6 0.00827 -0.00622 0.00342
O7 -0.00300 -0.00290 0.00199
O8 -0.00033 0.00466 0.00114
O9 0.00537 -0.00534 -0.00798
O10 -0.00287 -0.01038 0.00483
O11 0.00227 -0.00105 0.00218
O12 0.04119 0.08403 -0.02248
O13 -0.00430 0.00105 -0.00157
O14 0.00149 0.00240 -0.00015
O15 0.00618 -0.02327 -0.00587
O16 0.00846 0.00281 -0.01911
O17 0.00099 -0.00099 0.00080
O18 -0.00493 -0.01231 -0.02418
O19 -0.00331 0.00261 0.00650
O20 0.00176 -0.01228 -0.00283
O21 -0.00158 0.00454 0.00067
O22 -0.00139 0.00005 0.00199
O23 -0.00196 -0.00378 -0.00586
O24 0.00015 0.00096 0.00171
Si1 -0.00617 0.01267 0.00689
Si2 -0.01287 0.01370 -0.02952
Si3 0.30968 -0.69054 -0.03163
Si4 0.02698 0.02616 0.00117
Si5 -0.02485 0.05472 0.07190
Cu1 0.00682 0.00223 -0.00198
Cu2 -0.01781 -0.00942 0.00745
Cu3 -0.00208 0.00440 -0.00006
Cu4 0.00059 -0.00560 -0.00717
Cu5 0.00100 0.00181 0.00465
Cu6 0.00014 -0.00134 0.00252
Cu7 -0.00026 0.00044 -0.00033
Cu8 -0.00501 0.00192 -0.00697
Se1 0.00247 -0.00407 -0.00364
Se2 -0.00003 0.00062 0.00636
Se3 0.00105 -0.00284 -0.00146
Sr1 -0.01111 0.04139 0.00041
Sr2 -0.00069 0.00070 -0.00031
Sr3 -0.00138 -0.00022 0.00156
Sr4 0.00772 0.00357 -0.00129

Si3 moved by 0.00394 -0.01447 -0.00004
O1 0.26939 -0.20127 0.00641
O2 0.00204 -0.29112 -0.13085
O3 0.00131 0.00215 -0.00706
O4 -0.00509 0.00008 -0.00272
O5 0.03714 -0.05159 0.05865
O6 -0.00469 0.00956 -0.00311
O7 0.00068 -0.00078 0.00195
O8 -0.00007 0.00259 0.00048
O9 -0.00282 0.00235 0.00627
O10 -0.00103 0.00698 -0.00165
O11 -0.00053 0.00328 -0.00393
O12 -0.04100 -0.08221 0.02610
O13 -0.00387 0.00143 0.00127
O14 0.00170 0.00202 0.00057
O15 -0.00895 0.02393 0.00376
O16 -0.01678 -0.00338 0.01573
O17 0.00300 -0.00255 0.00465
O18 0.00507 0.01128 0.02125
O19 -0.00042 -0.00262 0.00542
O20 0.00657 0.01662 0.00857
O21 0.00296 -0.00464 -0.00714
O22 -0.00019 -0.00273 -0.00132
O23 -0.00074 0.00602 -0.00160
O24 0.00001 -0.00009 -0.00058
Si1 0.00576 -0.02029 -0.00981
Si2 0.01228 -0.01446 0.02928
Si3 -0.28385 0.70156 0.04792
Si4 -0.03207 -0.02020 -0.00493
Si5 0.02846 -0.05767 -0.06525
Cu1 -0.00250 -0.00257 0.00435
Cu2 0.01656 0.01092 -0.00858
Cu3 -0.00032 -0.00325 0.00090
Cu4 0.00085 0.00567 0.00637
Cu5 0.00254 -0.00150 -0.00033
Cu6 -0.00006 -0.00067 -0.00323
Cu7 0.00067 -0.00172 0.00076
Cu8 0.00470 -0.00206 0.00876
Se1 -0.00048 -0.00333 0.00131
Se2 -0.00102 0.00548 -0.00128
Se3 -0.00577 0.00605 -0.00033
Sr1 0.01090 -0.04042 -0.00328
Sr2 -0.00134 -0.00006 0.00249
Sr3 0.00106 0.00184 -0.00429
Sr4 -0.00009 -0.00862 -0.00197

Si3 moved by -0.00002 -0.00444 0.01433
O1 0.06213 -0.05018 0.05639
O2 -0.00022 0.03527 0.06963
O3 0.00512 0.01414 -0.02245
O4 -0.01527 0.00374 -0.01934
O5 0.11480 -0.04942 0.33356
O6 -0.01166 0.02518 0.00344
O7 0.00190 -0.00082 -0.00280
O8 0.00051 0.00160 -0.00364
O9 -0.00054 -0.00179 0.01448
O10 0.00420 0.00520 0.00483
O11 0.00064 0.00224 -0.00882
O12 -0.09905 -0.07705 0.10739
O13 -0.00508 0.00024 -0.00422
O14 0.00371 0.00156 -0.00610
O15 0.00073 -0.00295 -0.00217
O16 -0.00223 -0.00419 -0.00837
O17 0.00275 -0.00267 0.00112
O18 -0.00147 -0.00091 -0.00499
O19 -0.00279 -0.00055 0.01209
O20 -0.00057 0.01678 0.01882
O21 0.00242 0.00052 -0.00790
O22 -0.00166 -0.00075 -0.00410
O23 0.00016 0.00614 -0.00439
O24 -0.00254 -0.00040 -0.00683
Si1 0.00794 -0.01497 -0.01169
Si2 0.03156 -0.05792 0.07045
Si3 -0.07051 0.15733 -0.62044
Si4 -0.02001 -0.02080 -0.04239
Si5 -0.00151 0.01826 0.02516
Cu1 -0.00796 -0.00768 0.00296
Cu2 0.00602 0.00392 -0.00473
Cu3 -0.00015 0.00038 0.00296
Cu4 -0.00320 0.00036 0.01501
Cu5 0.00184 0.00017 0.00494
Cu6 0.00009 -0.00017 0.00420
Cu7 0.00286 -0.00345 0.00399
Cu8 -0.00118 -0.00086 0.00163
Se1 -0.00274 -0.00247 0.00988
Se2 -0.00447 0.01022 0.01296
Se3 -0.00160 0.00126 0.01135
Sr1 -0.00064 -0.00564 -0.01483
Sr2 -0.00067 -0.00163 0.01086
Sr3 0.00382 0.00549 0.00475
Sr4 0.00453 -0.00271 -0.00265

Si3 moved by 0.00002 0.00444 -0.01433
O1 -0.05734 0.04997 -0.05395
O2 -0.00055 -0.03544 -0.07089
O3 -0.00362 -0.01360 0.01652
O4 0.01426 -0.00375 0.01872
O5 -0.10058 0.04262 -0.30632
O6 0.01515 -0.02162 -0.00298
O7 -0.00424 -0.00287 0.00674
O8 -0.00090 0.00562 0.00527
O9 0.00309 -0.00131 -0.01616
O10 -0.00802 -0.00865 -0.00173
O11 0.00113 -0.00005 0.00709
O12 0.10591 0.08381 -0.10444
O13 -0.00310 0.00223 0.00394
O14 -0.00053 0.00284 0.00655
O15 -0.00349 0.00348 -0.00019
O16 -0.00598 0.00371 0.00473
O17 0.00124 -0.00089 0.00436
O18 0.00158 -0.00014 0.00194
O19 -0.00091 0.00060 -0.00009
O20 0.00912 -0.01226 -0.01299
O21 -0.00105 -0.00059 0.00145
O22 0.00010 -0.00194 0.00476
O23 -0.00275 -0.00382 -0.00298
O24 0.00271 0.00127 0.00798
Si1 -0.00845 0.00712 0.00850
Si2 -0.03151 0.05670 -0.07001
Si3 0.04821 -0.16135 0.58503
Si4 0.01432 0.02692 0.03860
Si5 0.00521 -0.02072 -0.01740
Cu1 0.01220 0.00730 -0.00062
Cu2 -0.00714 -0.00240 0.00359
Cu3 -0.00225 0.00080 -0.00207
Cu4 0.00463 -0.00034 -0.01592
Cu5 0.00170 0.00015 -0.00060
Cu6 -0.00002 -0.00185 -0.00488
Cu7 -0.00243 0.00215 -0.00356
Cu8 0.00084 0.00078 0.00017
Se1 0.00474 -0.00491 -0.01223
Se2 0.00344 -0.00406 -0.00790
Se3 -0.00313 0.00195 -0.01318
Sr1 0.00081 0.00646 0.01184
Sr2 -0.00136 0.00226 -0.00869
Sr3 -0.00414 -0.00386 -0.00750
Sr4 0.00310 -0.00234 -0.00050

Si4 moved by 0.01500 0.00002 -0.00001
O1 -0.02403 0.00125 0.00237
O2 -0.00733 -0.01145 -0.00619
O3 -0.00130 -0.00119 0.00091
O4 0.00450 0.00460 0.00051
O5 -0.00075 -0.01175 0.01258
O6 -0.00666 0.01223 0.00780
O7 -0.00015 -0.00101 0.00171
O8 -0.00014 0.00391 0.00159
O9 0.16749 -0.05931 0.16156
O10 0.15929 0.09814 -0.12196
O11 0.00259 0.00222 -0.00144
O12 0.12392 0.10221 0.06714
O13 -0.00433 0.00111 -0.00022
O14 0.00058 0.00263 0.00055
O15 -0.00823 -0.00073 -0.00623
O16 -0.00267 -0.00382 -0.00576
O17 -0.00127 -0.00227 0.00166
O18 -0.00376 -0.00224 -0.00219
O19 0.00794 0.01860 0.00663
O20 0.17949 -0.09425 -0.05059
O21 -0.00172 -0.00081 -0.00220
O22 -0.00175 -0.00071 0.00340
O23 0.00907 0.00790 0.01242
O24 0.00069 0.00035 0.00212
Si1 -0.01191 -0.06001 -0.03428
Si2 -0.00530 -0.00025 -0.01435
Si3 0.05817 0.04355 -0.00407
Si4 -0.71274 -0.04079 -0.04900
Si5 0.00540 0.00399 0.01099
Cu1 0.00194 -0.00104 0.00076
Cu2 0.01435 -0.01720 -0.00427
Cu3 0.00208 0.00112 0.00186
Cu4 -0.00392 0.00117 0.01242
Cu5 0.00200 0.00030 0.00176
Cu6 0.00003 -0.00078 0.00065
Cu7 0.00013 0.00014 -0.00047
Cu8 0.01339 -0.01170 -0.01451
Se1 0.00023 -0.00316 -0.00186
Se2 0.00342 0.00211 0.00066
Se3 -0.00055 0.00003 -0.00293
Sr1 0.05684 0.01470 0.00426
Sr2 -0.00131 -0.00125 -0.00133
Sr3 -0.00584 0.00389 0.00570
Sr4 -0.00789 -0.00041 0.00185

Si4 moved by -0.01500 -0.00002 0.00001
O1 0.02626 0.00057 -0.00129
O2 0.00638 0.00992 0.00311
O3 0.00286 0.00176 -0.00682
O4 -0.00566 -0.00454 -0.00129
O5 0.00150 0.00869 -0.01707
O6 0.01012 -0.00864 -0.00731
O7 -0.00217 -0.00268 0.00223
O8 -0.00025 0.00333 0.00004
O9 -0.16028 0.05235 -0.15288
O10 -0.15847 -0.09517 0.11663
O11 -0.00086 0.00001 -0.00030
O12 -0.12727 -0.10595 -0.06787
O13 -0.00387 0.00136 -0.00009
O14 0.00262 0.00179 -0.00013
O15 0.00541 0.00133 0.00407
O16 -0.00562 0.00323 0.00224
O17 0.00526 -0.00129 0.00379
O18 0.00392 0.00124 -0.00071
O19 -0.01161 -0.01856 0.00528
O20 -0.18063 0.10957 0.06239
O21 0.00309 0.00069 -0.00422
O22 0.00017 -0.00197 -0.00271
O23 -0.01174 -0.00565 -0.01983
O24 -0.00051 0.00054 -0.00094
Si1 0.01133 0.05228 0.03125
Si2 0.00487 -0.00096 0.01399
Si3 -0.05634 -0.04887 0.00308
Si4 0.71031 0.04025 0.04191
Si5 -0.00168 -0.00628 -0.00370
Cu1 0.00228 0.00059 0.00171
Cu2 -0.01576 0.01865 0.00323
Cu3 -0.00447 0.00005 -0.00102
Cu4 0.00538 -0.00109 -0.01320
Cu5 0.00154 0.00002 0.00257
Cu6 0.00005 -0.00123 -0.00133
Cu7 0.00030 -0.00143 0.00090
Cu8 -0.01383 0.01164 0.01621
Se1 0.00176 -0.00422 -0.00047
Se2 -0.00449 0.00405 0.00448
Se3 -0.00415 0.00317 0.00109
Sr1 -0.05609 -0.01341 -0.00701
Sr2 -0.00072 0.00188 0.00349
Sr3 0.00553 -0.00224 -0.00848
Sr4 0.01553 -0.00475 -0.00501

Si4 moved by -0.00394 0.01447 0.00004
O1 -0.00887 0.00666 0.00281
O2 -0.00339 -0.01283 -0.00497
O3 0.00069 -0.00330 -0.00212
O4 -0.00043 -0.00532 0.00154
O5 -0.00514 -0.01317 0.01050
O6 0.01416 -0.01728 -0.00816
O7 -0.00047 -0.00206 0.00247
O8 0.00005 0.00356 0.00162
O9 -0.10354 0.09903 -0.12506
O10 0.03417 0.10450 -0.06034
O11 0.00148 0.00327 0.00108
O12 0.07632 0.14332 0.06998
O13 -0.00385 0.00180 -0.00001
O14 0.00185 0.00210 0.00068
O15 0.00426 -0.00388 0.00537
O16 -0.00373 -0.00608 -0.00299
O17 0.00460 0.00021 0.00288
O18 -0.00104 -0.00307 0.00013
O19 -0.01055 -0.02631 0.00188
O20 -0.15368 0.16453 0.06622
O21 0.00119 -0.00104 -0.00365
O22 -0.00058 -0.00127 -0.00045
O23 -0.01123 -0.00841 -0.02292
O24 -0.00024 0.00097 -0.00032
Si1 -0.00812 0.07872 0.04948
Si2 -0.00463 0.01858 -0.00262
Si3 0.04458 0.02496 -0.01159
Si4 0.15456 -0.57466 0.03186
Si5 0.00081 0.01038 0.00519
Cu1 0.00600 0.00342 0.00127
Cu2 -0.01357 0.01923 -0.00169
Cu3 -0.00187 -0.00144 -0.00046
Cu4 -0.00112 0.00048 0.01167
Cu5 0.00192 -0.00005 0.00147
Cu6 0.00026 -0.00081 0.00046
Cu7 -0.00006 -0.00060 0.00063
Cu8 -0.00097 -0.00986 0.00185
Se1 0.00042 -0.00196 -0.00354
Se2 -0.00228 0.00093 0.00214
Se3 -0.00254 0.00182 -0.00018
Sr1 -0.01280 -0.01018 0.00240
Sr2 -0.00123 0.00309 0.00337
Sr3 0.00378 -0.00497 -0.00727
Sr4 0.00484 0.01700 -0.02065

Si4 moved by 0.00394 -0.01447 -0.00004
O1 0.01095 -0.00509 -0.00165
O2 0.00250 0.01127 0.00191
O3 0.00083 0.00387 -0.00381
O4 -0.00068 0.00539 -0.00237
O5 0.00604 0.00997 -0.01490
O6 -0.01061 0.02097 0.00867
O7 -0.00185 -0.00163 0.00146
O8 -0.00043 0.00368 -0.00001
O9 0.10928 -0.10120 0.12909
O10 -0.03698 -0.10864 0.06247
O11 0.00024 -0.00103 -0.00286
O12 -0.08298 -0.14455 -0.07049
O13 -0.00434 0.00066 -0.00030
O14 0.00134 0.00230 -0.00027
O15 -0.00703 0.00455 -0.00759
O16 -0.00455 0.00549 -0.00052
O17 -0.00058 -0.00379 0.00264
O18 0.00116 0.00206 -0.00302
O19 0.00689 0.02633 0.00996
O20 0.14742 -0.14937 -0.05293
O21 0.00019 0.00090 -0.00279
O22 -0.00101 -0.00141 0.00114
O23 0.00860 0.01071 0.01545
O24 0.00042 -0.00008 0.00148
Si1 0.00686 -0.08621 -0.05185
Si2 0.00416 -0.01978 0.00222
Si3 -0.04284 -0.02918 0.01047
Si4 -0.14213 0.57289 -0.04368
Si5 0.00294 -0.01272 0.00211
Cu1 -0.00173 -0.00388 0.00124
Cu2 0.01232 -0.01755 0.00044
Cu3 -0.00051 0.00260 0.00131
Cu4 0.00255 -0.00037 -0.01244
Cu5 0.00162 0.00037 0.00286
Cu6 -0.00019 -0.00120 -0.00114
Cu7 0.00049 -0.00072 -0.00020
Cu8 0.00037 0.00996 0.00026
Se1 0.00156 -0.00542 0.00125
Se2 0.00121 0.00531 0.00297
Se3 -0.00216 0.00138 -0.00164
Sr1 0.01277 0.01089 -0.00532
Sr2 -0.00079 -0.00246 -0.00117
Sr3 -0.00408 0.00664 0.00444
Sr4 0.00277 -0.02190 0.01710

Si4 moved by -0.00002 -0.00444 0.01433
O1 -0.01041 -0.00301 0.01640
O2 -0.00455 -0.00068 0.00539
O3 0.00031 0.00181 -0.00738
O4 0.00131 0.00499 -0.00853
O5 0.00809 0.00520 0.00905
O6 0.00429 0.00311 -0.00016
O7 0.00245 0.00069 -0.00323
O8 0.00140 0.00065 -0.00378
O9 0.17035 -0.10381 0.28988
O10 -0.13176 -0.14524 0.21460
O11 -0.00137 0.00185 -0.01319
O12 0.03905 0.03795 0.08845
O13 -0.00422 0.00154 -0.00430
O14 0.00135 0.00300 -0.00390
O15 -0.00069 0.00376 0.00388
O16 -0.00506 -0.00031 -0.00304
O17 -0.00260 -0.00111 -0.00133
O18 0.00236 0.00201 -0.00462
O19 -0.00691 0.00115 0.01336
O20 -0.02126 0.01042 0.06282
O21 0.00416 0.00130 -0.00645
O22 -0.00120 -0.00298 -0.00565
O23 0.00169 -0.00573 -0.00860
O24 -0.00336 -0.00217 -0.00829
Si1 -0.00715 0.01283 0.00116
Si2 -0.00307 -0.00933 0.00655
Si3 0.00528 -0.00500 -0.03455
Si4 -0.05143 0.20876 -0.67478
Si5 0.00098 -0.00608 0.00231
Cu1 0.00273 -0.00022 0.00089
Cu2 0.02156 -0.01848 -0.00853
Cu3 -0.00140 0.00039 0.00204
Cu4 0.00153 0.00454 0.00747
Cu5 0.00135 -0.00010 0.00512
Cu6 -0.00034 -0.00002 0.00249
Cu7 0.00117 -0.00022 0.00294
Cu8 -0.02047 0.01613 0.01745
Se1 -0.00356 -0.00462 0.01216
Se2 0.00166 0.00035 0.00759
Se3 -0.00161 0.00428 0.00800
Sr1 -0.00087 0.00746 -0.02486
Sr2 -0.00006 0.00002 0.01067
Sr3 0.00037 0.00148 0.02756
Sr4 0.00989 -0.02657 0.00689

Si4 moved by 0.00002 0.00444 -0.01433
O1 0.01246 0.00464 -0.01533
O2 0.00365 -0.00086 -0.00849
O3 0.00129 -0.00122 0.00149
O4 -0.00248 -0.00483 0.00775
O5 -0.00708 -0.00815 -0.01338
O6 -0.00080 0.00051 0.00071
O7 -0.00479 -0.00438 0.00717
O8 -0.00180 0.00662 0.00542
O9 -0.14964 0.09279 -0.27277
O10 0.14271 0.15278 -0.22400
O11 0.00315 0.00037 0.01159
O12 -0.03927 -0.03551 -0.08324
O13 -0.00394 0.00094 0.00403
O14 0.00183 0.00142 0.00434
O15 -0.00210 -0.00308 -0.00616
O16 -0.00322 -0.00024 -0.00051
O17 0.00659 -0.00246 0.00685
O18 -0.00225 -0.00303 0.00170
O19 0.00326 -0.00101 -0.00146
O20 0.03122 -0.00708 -0.05823
O21 -0.00280 -0.00145 -0.00001
O22 -0.00037 0.00030 0.00632
O23 -0.00432 0.00789 0.00132
O24 0.00352 0.00303 0.00941
Si1 0.00668 -0.02068 -0.00458
Si2 0.00260 0.00792 -0.00689
Si3 -0.00335 0.00076 0.03338
Si4 0.01070 -0.20478 0.66504
Si5 0.00276 0.00372 0.00509
Cu1 0.00148 -0.00020 0.00155
Cu2 -0.02266 0.01998 0.00746
Cu3 -0.00104 0.00079 -0.00118
Cu4 -0.00004 -0.00453 -0.00833
Cu5 0.00220 0.00042 -0.00080
Cu6 0.00042 -0.00199 -0.00317
Cu7 -0.00075 -0.00107 -0.00253
Cu8 0.02040 -0.01631 -0.01572
Se1 0.00555 -0.00276 -0.01459
Se2 -0.00278 0.00582 -0.00255
Se3 -0.00310 -0.00107 -0.00980
Sr1 0.00090 -0.00667 0.02187
Sr2 -0.00193 0.00060 -0.00853
Sr3 -0.00057 0.00019 -0.03005
Sr4 -0.00229 0.02188 -0.01019

Si5 moved by 0.01500 0.00002 -0.00001
O1 -0.00229 0.00820 0.00239
O2 0.07191 -0.04174 -0.07708
O3 0.00150 -0.00046 -0.00167
O4 -0.00033 -0.00071 0.00050
O5 0.00248 0.00219 0.00635
O6 0.00284 -0.00037 -0.00081
O7 -0.00714 -0.00481 0.00071
O8 -0.00022 0.00040 0.00342
O9 0.00127 -0.00115 -0.00046
O10 -0.00315 -0.00669 0.00223
O11 -0.00208 0.00206 0.00081
O12 0.00529 0.00712 -0.00305
O13 -0.00198 0.00120 -0.00084
O14 0.00257 0.00175 -0.00064
O15 0.12425 -0.12083 0.05915
O16 0.17774 0.10493 -0.07910
O17 0.00248 -0.00082 0.00231
O18 0.27717 0.04569 0.12782
O19 -0.00505 -0.00055 0.00594
O20 0.00222 0.00275 0.00140
O21 -0.00728 0.00537 -0.00291
O22 -0.00471 0.00346 -0.00048
O23 -0.00190 0.00038 -0.00415
O24 -0.00179 0.00133 -0.00031
Si1 0.00187 -0.00205 0.00142
Si2 -0.00239 0.00320 -0.00352
Si3 -0.00140 -0.03051 -0.01262
Si4 0.00074 0.00302 -0.00279
Si5 -0.69408 0.01890 -0.02505
Cu1 0.00287 0.00032 0.00010
Cu2 0.00005 0.00055 -0.00105
Cu3 -0.00890 -0.00666 -0.01109
Cu4 0.00400 0.01619 0.00089
Cu5 -0.00208 0.01024 0.02528
Cu6 -0.00100 -0.00250 -0.02138
Cu7 -0.00044 -0.00045 -0.00017
Cu8 -0.00020 -0.00050 0.00128
Se1 0.00375 -0.00096 -0.00479
Se2 -0.00229 0.00123 0.00369
Se3 0.00835 -0.01820 0.01004
Sr1 -0.00705 0.00272 0.00020
Sr2 0.00077 0.00080 0.00160
Sr3 0.00027 0.00101 -0.00054
Sr4 0.06334 -0.00504 -0.00305

Si5 moved by -0.01500 -0.00002 0.00001
O1 0.00441 -0.00650 -0.00132
O2 -0.07198 0.04104 0.07525
O3 0.00007 0.00101 -0.00423
O4 -0.00080 0.00079 -0.00128
O5 -0.00160 -0.00533 -0.01070
O6 0.00078 0.00380 0.00124
O7 0.00479 0.00111 0.00322
O8 -0.00018 0.00687 -0.00181
O9 0.00129 -0.00197 -0.00137
O10 -0.00076 0.00325 0.00086
O11 0.00383 0.00022 -0.00249
O12 -0.00561 -0.00429 0.00710
O13 -0.00617 0.00124 0.00045
O14 0.00066 0.00266 0.00094
O15 -0.12660 0.11608 -0.05941
O16 -0.17703 -0.09628 0.06733
O17 0.00150 -0.00275 0.00315
O18 -0.29671 -0.05233 -0.14726
O19 0.00136 0.00064 0.00590
O20 0.00635 0.00169 0.00435
O21 0.00861 -0.00558 -0.00339
O22 0.00312 -0.00617 0.00115
O23 -0.00076 0.00186 -0.00327
O24 0.00196 -0.00042 0.00145
Si1 -0.00241 -0.00572 -0.00440
Si2 0.00187 -0.00433 0.00307
Si3 0.00315 0.02586 0.01187
Si4 -0.00634 0.00327 -0.00085
Si5 0.70682 -0.02031 0.05431
Cu1 0.00138 -0.00073 0.00236
Cu2 -0.00129 0.00093 -0.00003
Cu3 0.00646 0.00805 0.01201
Cu4 -0.00247 -0.01613 -0.00186
Cu5 0.00559 -0.00990 -0.02096
Cu6 0.00103 0.00056 0.02069
Cu7 0.00086 -0.00084 0.00060
Cu8 -0.00010 0.00042 0.00046
Se1 -0.00176 -0.00644 0.00241
Se2 0.00122 0.00490 0.00144
Se3 -0.01294 0.02136 -0.01199
Sr1 0.00724 -0.00182 -0.00317
Sr2 -0.00278 -0.00016 0.00056
Sr3 -0.00058 0.00064 -0.00217
Sr4 -0.05545 -0.00025 -0.00025

Si5 moved by -0.00394 0.01447 0.00004
O1 0.00893 -0.01507 -0.00211
O2 -0.06208 0.11569 0.12636
O3 0.00036 0.00127 -0.00474
O4 -0.00190 0.00071 -0.00175
O5 -0.00214 -0.00610 -0.01487
O6 0.00012 0.00685 0.00204
O7 -0.00007 -0.00061 0.00111
O8 0.00019 0.00118 -0.00131
O9 0.00024 -0.00546 -0.00002
O10 -0.00823 -0.00561 0.00471
O11 0.00727 -0.00207 -0.00836
O12 -0.00982 -0.01550 0.00149
O13 -0.00324 0.00104 0.00065
O14 0.00236 0.00220 -0.00006
O15 -0.15167 0.28389 -0.11235
O16 0.04716 0.10145 -0.04043
O17 0.00266 -0.00223 0.00424
O18 -0.01660 0.04279 -0.00860
O19 0.00217 0.00283 0.00630
O20 0.00837 -0.00120 0.00790
O21 -0.00133 -0.00390 -0.00042
O22 0.00105 -0.00669 -0.00076
O23 -0.00033 0.00281 -0.00306
O24 -0.00021 -0.00094 0.00059
Si1 -0.00338 -0.01014 -0.00729
Si2 0.00369 -0.00670 0.00539
Si3 -0.00706 0.05903 0.03962
Si4 0.00124 0.01614 -0.00250
Si5 0.19642 -0.61613 0.01543
Cu1 0.00031 -0.00132 0.00317
Cu2 -0.00170 0.00140 0.00003
Cu3 -0.00580 0.03566 0.02327
Cu4 0.00515 0.01395 -0.00666
Cu5 0.00275 -0.00013 0.00302
Cu6 -0.00088 -0.00122 -0.01188
Cu7 0.00038 -0.00107 0.00072
Cu8 0.00285 0.00499 0.00018
Se1 0.00003 -0.00517 0.00739
Se2 -0.00220 0.00438 0.00335
Se3 -0.00786 0.01450 -0.00842
Sr1 0.00841 0.00907 -0.02455
Sr2 -0.00057 0.00062 0.00290
Sr3 0.00059 0.00102 -0.00099
Sr4 -0.01561 -0.01621 0.00128

Si5 moved by 0.00394 -0.01447 -0.00004
O1 -0.00677 0.01681 0.00310
O2 0.05837 -0.11445 -0.12084
O3 0.00122 -0.00072 -0.00112
O4 0.00077 -0.00063 0.00100
O5 0.00304 0.00301 0.01055
O6 0.00348 -0.00341 -0.00158
O7 -0.00232 -0.00312 0.00283
O8 -0.00058 0.00609 0.00296
O9 0.00232 0.00233 -0.00181
O10 0.00436 0.00197 -0.00161
O11 -0.00559 0.00428 0.00671
O12 0.00945 0.01829 0.00257
O13 -0.00494 0.00142 -0.00098
O14 0.00082 0.00220 0.00045
O15 0.16513 -0.31009 0.12341
O16 -0.05340 -0.10262 0.03594
O17 0.00132 -0.00134 0.00123
O18 0.01957 -0.04341 0.00775
O19 -0.00587 -0.00274 0.00565
O20 0.00022 0.00558 -0.00211
O21 0.00272 0.00390 -0.00598
O22 -0.00265 0.00400 0.00137
O23 -0.00234 -0.00059 -0.00431
O24 0.00042 0.00183 0.00060
Si1 0.00288 0.00241 0.00423
Si2 -0.00422 0.00556 -0.00588
Si3 0.00871 -0.06372 -0.03975
Si4 -0.00681 -0.00974 -0.00111
Si5 -0.21116 0.63852 -0.03206
Cu1 0.00393 0.00091 -0.00075
Cu2 0.00045 0.00005 -0.00110
Cu3 0.00356 -0.03489 -0.02258
Cu4 -0.00371 -0.01400 0.00575
Cu5 0.00088 0.00054 0.00160
Cu6 0.00094 -0.00084 0.01140
Cu7 0.00003 -0.00023 -0.00031
Cu8 -0.00316 -0.00508 0.00159
Se1 0.00200 -0.00219 -0.00982
Se2 0.00114 0.00176 0.00176
Se3 0.00309 -0.01136 0.00650
Sr1 -0.00826 -0.00819 0.02171
Sr2 -0.00144 0.00002 -0.00079
Sr3 -0.00091 0.00063 -0.00175
Sr4 0.02330 0.01123 -0.00447

Si5 moved by -0.00002 -0.00444 0.01433
O1 0.01054 -0.01123 -0.00381
O2 -0.06260 0.07067 0.18798
O3 -0.00004 0.00134 -0.01012
O4 -0.00244 -0.00148 -0.00803
O5 -0.00194 -0.00507 -0.01769
O6 -0.00078 0.00090 -0.00967
O7 -0.00424 -0.00448 -0.00017
O8 0.00034 0.00599 -0.00062
O9 0.00144 -0.00140 -0.00333
O10 0.00012 0.00061 0.00743
O11 -0.00262 0.00264 0.00732
O12 -0.01240 -0.01072 0.00852
O13 -0.00445 0.00150 -0.00435
O14 0.00073 0.00137 -0.00406
O15 0.08679 -0.16638 0.12628
O16 -0.11824 -0.10576 0.12079
O17 -0.00024 0.00130 -0.00267
O18 0.13929 0.01138 0.13488
O19 -0.00109 0.00050 0.00360
O20 0.00094 0.00321 -0.00002
O21 0.00106 0.00403 0.00136
O22 -0.00436 0.00433 0.00052
O23 -0.00224 0.00332 -0.01101
O24 -0.00212 0.00203 -0.00318
Si1 0.00582 -0.00653 0.00798
Si2 0.00042 -0.00043 0.01693
Si3 0.00461 0.04948 0.03093
Si4 0.00271 0.00264 -0.00190
Si5 -0.04292 0.20244 -0.62036
Cu1 0.00195 -0.00185 0.00524
Cu2 -0.00271 0.00091 0.00030
Cu3 -0.00572 -0.00957 -0.01689
Cu4 -0.00188 -0.01763 -0.00575
Cu5 0.00755 0.00920 0.01901
Cu6 -0.00806 -0.00491 0.02246
Cu7 0.00162 -0.00206 0.00322
Cu8 -0.00231 -0.00260 -0.00418
Se1 0.00038 -0.00096 -0.00474
Se2 0.00139 0.00170 0.00936
Se3 0.01160 -0.01541 0.00456
Sr1 -0.00498 -0.02120 0.02092
Sr2 -0.00088 0.00092 0.00919
Sr3 0.00047 0.00123 0.00743
Sr4 0.00947 0.00608 -0.02366

Si5 moved by 0.00002 0.00444 -0.01433
O1 -0.00841 0.01299 0.00492
O2 0.05701 -0.06441 -0.18205
O3 0.00162 -0.00080 0.00422
O4 0.00130 0.00155 0.00724
O5 0.00283 0.00187 0.01334
O6 0.00432 0.00253 0.01002
O7 0.00195 0.00083 0.00406
O8 -0.00073 0.00124 0.00219
O9 0.00113 -0.00172 0.00156
O10 -0.00400 -0.00417 -0.00423
O11 0.00436 -0.00043 -0.00913
O12 0.01201 0.01347 -0.00442
O13 -0.00372 0.00097 0.00402
O14 0.00246 0.00306 0.00445
O15 -0.08418 0.15800 -0.12730
O16 0.11944 0.11206 -0.12788
O17 0.00422 -0.00486 0.00813
O18 -0.14598 -0.01474 -0.13917
O19 -0.00261 -0.00041 0.00835
O20 0.00757 0.00124 0.00583
O21 0.00038 -0.00407 -0.00784
O22 0.00279 -0.00707 0.00007
O23 -0.00044 -0.00108 0.00362
O24 0.00228 -0.00120 0.00427
Si1 -0.00623 -0.00126 -0.01104
Si2 -0.00094 -0.00066 -0.01731
Si3 -0.00301 -0.05380 -0.03158
Si4 -0.00827 0.00369 -0.00185
Si5 0.04332 -0.20804 0.62188
Cu1 0.00229 0.00143 -0.00280
Cu2 0.00148 0.00056 -0.00139
Cu3 0.00332 0.01108 0.01791
Cu4 0.00344 0.01762 0.00492
Cu5 -0.00405 -0.00901 -0.01456
Cu6 0.00824 0.00292 -0.02322
Cu7 -0.00120 0.00078 -0.00278
Cu8 0.00201 0.00250 0.00591
Se1 0.00162 -0.00645 0.00251
Se2 -0.00245 0.00444 -0.00431
Se3 -0.01643 0.01871 -0.00624
Sr1 0.00505 0.02159 -0.02356
Sr2 -0.00113 -0.00031 -0.00701
Sr3 -0.00078 0.00043 -0.01016
Sr4 -0.00189 -0.01108 0.02038

Cu1 moved by 0.01500 0.00002 -0.00001
O1 0.00334 -0.00110 0.00202
O2 -0.00055 0.00037 0.00023
O3 0.09409 0.00743 0.08402
O4 -0.00543 0.00014 -0.00084
O5 0.00275 0.00166 0.00172
O6 -0.00568 0.00488 0.00313
O7 -0.00170 -0.00203 0.00189
O8 -0.00132 0.00302 -0.00039
O9 0.00263 -0.00343 -0.00046
O10 -0.00119 -0.00304 0.00039
O11 0.00059 0.00082 -0.00202
O12 -0.00165 -0.00062 0.00252
O13 -0.00490 0.00063 -0.00021
O14 0.00249 0.00175 -0.00061
O15 -0.00206 0.00070 -0.00176
O16 -0.00453 0.00001 -0.00214
O17 0.00232 -0.00141 0.00281
O18 0.00053 -0.00015 -0.00175
O19 0.07134 0.01186 0.06977
O20 0.00250 -0.00224 0.00065
O21 0.00128 0.00044 -0.00385
O22 -0.00047 -0.00101 -0.00019
O23 -0.00126 0.00425 -0.00625
O24 0.00059 0.00048 0.00094
Si1 0.04181 0.01681 0.00645
Si2 0.04055 0.00323 -0.00297
Si3 0.00124 0.00276 -0.00947
Si4 -0.00294 0.00714 0.00003
Si5 0.00264 -0.00288 0.00291
Cu1 -0.24530 -0.03275 -0.15114
Cu2 0.00321 -0.01608 0.00259
Cu3 -0.00130 0.00080 0.00072
Cu4 0.00081 0.00006 -0.00006
Cu5 0.00163 0.00017 0.00257
Cu6 0.00024 -0.00119 -0.00001
Cu7 0.00342 -0.00485 0.00345
Cu8 -0.00044 0.00013 0.00124
Se1 0.00196 -0.00291 0.00069
Se2 -0.00095 0.00736 0.00482
Se3 -0.00310 0.00111 -0.00010
Sr1 0.00103 -0.00192 -0.00350
Sr2 -0.00070 -0.00312 -0.00686
Sr3 -0.00127 0.00472 -0.00336
Sr4 0.00377 -0.00199 0.00234

Cu1 moved by -0.01500 -0.00002 0.00001
O1 -0.00109 0.00273 -0.00096
O2 -0.00033 -0.00178 -0.00323
O3 -0.08816 -0.00652 -0.08332
O4 0.00431 0.00000 0.00005
O5 -0.00182 -0.00458 -0.00627
O6 0.00945 -0.00146 -0.00269
O7 -0.00062 -0.00165 0.00205
O8 0.00095 0.00425 0.00202
O9 -0.00009 0.00034 -0.00136
O10 -0.00271 -0.00054 0.00276
O11 0.00116 0.00140 0.00028
O12 0.00123 0.00336 0.00158
O13 -0.00328 0.00183 -0.00011
O14 0.00070 0.00266 0.00102
O15 -0.00081 -0.00001 -0.00046
O16 -0.00378 -0.00056 -0.00133
O17 0.00168 -0.00217 0.00266
O18 -0.00039 -0.00086 -0.00110
O19 -0.07886 -0.01241 -0.06333
O20 0.00605 0.00663 0.00515
O21 0.00009 -0.00053 -0.00258
O22 -0.00111 -0.00168 0.00087
O23 -0.00161 -0.00245 -0.00072
O24 -0.00042 0.00039 0.00021
Si1 -0.04301 -0.02505 -0.00982
Si2 -0.04038 -0.00434 0.00285
Si3 0.00056 -0.00714 0.00858
Si4 -0.00260 -0.00077 -0.00372
Si5 0.00115 0.00046 0.00431
Cu1 0.24912 0.03270 0.15236
Cu2 -0.00466 0.01797 -0.00390
Cu3 -0.00110 0.00038 0.00012
Cu4 0.00066 0.00000 -0.00086
Cu5 0.00191 0.00014 0.00176
Cu6 -0.00016 -0.00081 -0.00068
Cu7 -0.00300 0.00359 -0.00303
Cu8 0.00012 -0.00022 0.00050
Se1 0.00003 -0.00452 -0.00301
Se2 -0.00012 -0.00119 0.00031
Se3 -0.00162 0.00212 -0.00172
Sr1 -0.00088 0.00270 0.00055
Sr2 -0.00132 0.00374 0.00913
Sr3 0.00097 -0.00306 0.00065
Sr4 0.00379 -0.00306 -0.00554

Cu1 moved by -0.00394 0.01447 0.00004
O1 0.00149 0.00236 -0.00059
O2 -0.00079 -0.00017 0.00011
O3 -0.01466 0.01490 -0.01746
O4 0.00001 0.00084 -0.00178
O5 0.00001 -0.00098 -0.00404
O6 -0.00152 0.00329 -0.00164
O7 -0.00141 -0.00191 0.00245
O8 -0.00100 0.00364 0.00055
O9 0.00071 -0.00163 -0.00255
O10 -0.00175 -0.00202 0.00187
O11 0.00098 0.00104 0.00001
O12 -0.00041 0.00050 0.00306
O13 -0.00417 0.00103 0.00092
O14 0.00184 0.00264 0.00077
O15 -0.00163 0.00037 -0.00061
O16 -0.00436 -0.00027 -0.00101
O17 0.00221 -0.00279 0.00237
O18 0.00019 -0.00045 -0.00066
O19 -0.01487 0.00986 -0.00712
O20 0.00442 0.00225 -0.00028
O21 0.00008 -0.00012 -0.00217
O22 -0.00058 -0.00131 0.00125
O23 -0.00356 0.00092 -0.00778
O24 0.00080 0.00038 0.00246
Si1 0.01253 -0.00552 0.01396
Si2 0.00067 -0.00680 0.00914
Si3 0.00188 -0.00090 -0.00478
Si4 -0.00354 0.00562 -0.00130
Si5 0.00219 -0.00172 0.00188
Cu1 0.03552 -0.04078 0.02379
Cu2 -0.00937 0.01201 -0.00550
Cu3 -0.00114 0.00043 0.00006
Cu4 0.00072 0.00006 -0.00106
Cu5 0.00177 0.00009 0.00167
Cu6 0.00023 -0.00121 -0.00087
Cu7 -0.00066 -0.00044 -0.00086
Cu8 -0.00021 0.00010 0.00028
Se1 0.00111 -0.00362 -0.00231
Se2 -0.00045 0.00547 0.00353
Se3 -0.00253 0.00160 -0.00276
Sr1 -0.00319 0.00479 0.00242
Sr2 -0.00066 -0.00253 -0.00113
Sr3 -0.00056 0.00364 -0.00184
Sr4 0.00368 -0.00265 -0.00249

Cu1 moved by 0.00394 -0.01447 -0.00004
O1 0.00070 -0.00070 0.00164
O2 -0.00006 -0.00121 -0.00319
O3 0.01606 -0.01428 0.01125
O4 -0.00106 -0.00067 0.00097
O5 0.00067 -0.00222 -0.00045
O6 0.00513 0.00014 0.00209
O7 -0.00091 -0.00177 0.00148
O8 0.00063 0.00364 0.00109
O9 0.00185 -0.00152 0.00075
O10 -0.00216 -0.00159 0.00128
O11 0.00077 0.00118 -0.00175
O12 0.00001 0.00226 0.00105
O13 -0.00401 0.00144 -0.00122
O14 0.00136 0.00179 -0.00035
O15 -0.00124 0.00030 -0.00162
O16 -0.00393 -0.00027 -0.00248
O17 0.00177 -0.00079 0.00309
O18 -0.00006 -0.00057 -0.00222
O19 0.01121 -0.01007 0.01914
O20 0.00414 0.00209 0.00606
O21 0.00129 0.00003 -0.00425
O22 -0.00100 -0.00138 -0.00057
O23 0.00101 0.00133 0.00038
O24 -0.00064 0.00049 -0.00131
Si1 -0.01285 -0.00181 -0.01725
Si2 -0.00148 0.00535 -0.00934
Si3 -0.00005 -0.00369 0.00394
Si4 -0.00205 0.00083 -0.00242
Si5 0.00158 -0.00066 0.00541
Cu1 -0.03056 0.03995 -0.02029
Cu2 0.00741 -0.01001 0.00385
Cu3 -0.00125 0.00075 0.00077
Cu4 0.00075 0.00001 0.00014
Cu5 0.00177 0.00022 0.00266
Cu6 -0.00016 -0.00079 0.00018
Cu7 0.00106 -0.00079 0.00126
Cu8 -0.00011 -0.00018 0.00144
Se1 0.00089 -0.00382 -0.00002
Se2 -0.00062 0.00067 0.00161
Se3 -0.00219 0.00163 0.00094
Sr1 0.00345 -0.00400 -0.00544
Sr2 -0.00130 0.00314 0.00323
Sr3 0.00025 -0.00199 -0.00086
Sr4 0.00389 -0.00240 -0.00069

Cu1 moved by -0.00002 -0.00444 0.01433
O1 0.00136 0.00084 0.00148
O2 0.00035 -0.00109 -0.00271
O3 0.08052 0.00309 0.09656
O4 -0.00444 -0.00260 0.00240
O5 0.00294 -0.00322 0.00251
O6 -0.00341 0.00072 0.00851
O7 -0.00085 -0.00186 0.00112
O8 0.00019 0.00296 -0.00022
O9 0.00188 -0.00006 0.00113
O10 -0.00176 -0.00260 0.00100
O11 0.00073 0.00093 -0.00266
O12 0.00047 0.00237 0.00099
O13 -0.00381 0.00208 -0.00002
O14 0.00155 0.00161 0.00056
O15 -0.00137 -0.00047 -0.00223
O16 -0.00376 -0.00010 -0.00365
O17 0.00104 0.00009 0.00325
O18 0.00001 -0.00069 -0.00350
O19 0.04273 0.00120 0.07612
O20 0.00362 -0.00020 0.00669
O21 0.00183 0.00041 -0.00518
O22 -0.00097 -0.00123 -0.00129
O23 0.00318 0.00091 0.00296
O24 -0.00074 0.00058 -0.00242
Si1 0.00195 0.01268 -0.03218
Si2 0.01010 0.00855 -0.02018
Si3 -0.00165 -0.00678 0.00228
Si4 -0.00298 0.00203 -0.00254
Si5 0.00067 0.00071 0.00872
Cu1 -0.13342 -0.00274 -0.16849
Cu2 0.00774 -0.01662 0.00369
Cu3 -0.00126 0.00095 0.00110
Cu4 0.00074 -0.00012 0.00065
Cu5 0.00171 0.00028 0.00300
Cu6 0.00013 -0.00103 0.00069
Cu7 0.00253 -0.00337 0.00333
Cu8 -0.00017 -0.00010 0.00173
Se1 0.00082 -0.00309 0.00119
Se2 -0.00011 0.00286 0.00096
Se3 -0.00250 0.00146 0.00263
Sr1 -0.00119 0.00164 -0.00373
Sr2 -0.00917 0.00308 0.01431
Sr3 0.00034 -0.00257 -0.00138
Sr4 0.00442 -0.00150 0.00285

Cu1 moved by 0.00002 0.00444 -0.01433
O1 0.00087 0.00087 -0.00046
O2 -0.00119 -0.00031 -0.00038
O3 -0.07297 -0.00144 -0.09850
O4 0.00337 0.00273 -0.00322
O5 -0.00231 -0.00008 -0.00703
O6 0.00698 0.00273 -0.00810
O7 -0.00148 -0.00182 0.00282
O8 -0.00059 0.00431 0.00186
O9 0.00066 -0.00306 -0.00294
O10 -0.00214 -0.00099 0.00215
O11 0.00102 0.00129 0.00093
O12 -0.00089 0.00037 0.00311
O13 -0.00436 0.00040 -0.00029
O14 0.00165 0.00282 -0.00013
O15 -0.00150 0.00116 0.00001
O16 -0.00455 -0.00044 0.00018
O17 0.00294 -0.00366 0.00222
O18 0.00013 -0.00032 0.00066
O19 -0.05060 -0.00212 -0.06712
O20 0.00493 0.00456 -0.00089
O21 -0.00046 -0.00050 -0.00124
O22 -0.00061 -0.00146 0.00197
O23 -0.00586 0.00139 -0.01044
O24 0.00091 0.00029 0.00356
Si1 -0.00225 -0.02019 0.02891
Si2 -0.01082 -0.00988 0.02006
Si3 0.00348 0.00239 -0.00313
Si4 -0.00256 0.00437 -0.00116
Si5 0.00314 -0.00315 -0.00153
Cu1 0.13653 0.00159 0.17001
Cu2 -0.00939 0.01848 -0.00486
Cu3 -0.00113 0.00023 -0.00027
Cu4 0.00073 0.00019 -0.00157
Cu5 0.00184 0.00003 0.00132
Cu6 -0.00006 -0.00097 -0.00137
Cu7 -0.00211 0.00211 -0.00291
Cu8 -0.00015 0.00001 0.00001
Se1 0.00118 -0.00434 -0.00353
Se2 -0.00095 0.00323 0.00416
Se3 -0.00222 0.00178 -0.00445
Sr1 0.00131 -0.00079 0.00083
Sr2 0.00697 -0.00240 -0.01187
Sr3 -0.00064 0.00420 -0.00132
Sr4 0.00314 -0.00356 -0.00607

Cu2 moved by 0.01500 0.00002 -0.00001
O1 -0.00190 0.00537 -0.00094
O2 -0.00382 0.00299 -0.00027
O3 0.00087 -0.00055 -0.00249
O4 -0.00210 -0.00129 -0.00018
O5 -0.00307 0.00051 -0.00732
O6 0.00125 0.00280 -0.00058
O7 -0.00155 -0.00212 0.00285
O8 -0.00048 0.00365 0.00132
O9 0.01680 -0.02150 -0.01159
O10 -0.00006 -0.00220 -0.00424
O11 0.00073 0.00100 -0.00031
O12 -0.00756 -0.00103 0.00100
O13 -0.00415 0.00150 0.00075
O14 0.00218 0.00226 0.00068
O15 -0.00192 0.00031 -0.00092
O16 -0.00451 -0.00034 -0.00102
O17 0.00287 -0.00163 0.00297
O18 0.00034 -0.00023 -0.00079
O19 0.00217 -0.03117 0.00509
O20 -0.00038 0.00304 0.00109
O21 0.00011 0.00047 -0.00095
O22 -0.00069 -0.00150 0.00105
O23 -0.00116 0.00267 -0.00259
O24 0.00067 0.00088 0.00243
Si1 0.00281 -0.00033 -0.00310
Si2 0.00506 0.00117 0.00092
Si3 0.02843 -0.01273 0.00334
Si4 0.01238 -0.00604 0.01854
Si5 0.00255 -0.00213 0.00115
Cu1 0.00613 -0.00801 0.00788
Cu2 -0.04792 0.05822 -0.00141
Cu3 -0.00116 0.00087 -0.00005
Cu4 0.00048 0.00008 -0.00063
Cu5 0.00173 0.00016 0.00165
Cu6 0.00007 -0.00113 -0.00089
Cu7 0.00032 -0.00065 -0.00007
Cu8 -0.00250 0.00223 -0.00170
Se1 0.00184 -0.00351 -0.00244
Se2 -0.00139 0.00316 0.00276
Se3 -0.00175 0.00171 -0.00337
Sr1 -0.00376 0.00667 0.00156
Sr2 -0.00185 0.00099 -0.00100
Sr3 0.00040 -0.00098 -0.00738
Sr4 0.00347 -0.00364 -0.00082

Cu2 moved by -0.01500 -0.00002 0.00001
O1 0.00463 -0.00314 0.00176
O2 0.00299 -0.00434 -0.00284
O3 0.00075 0.00113 -0.00340
O4 0.00103 0.00137 -0.00070
O5 0.00397 -0.00364 0.00287
O6 0.00226 0.00072 0.00105
O7 -0.00078 -0.00157 0.00107
O8 0.00008 0.00361 0.00028
O9 -0.01508 0.02001 0.01013
O10 -0.00383 -0.00138 0.00731
O11 0.00102 0.00122 -0.00145
O12 0.00695 0.00373 0.00301
O13 -0.00403 0.00096 -0.00105
O14 0.00101 0.00215 -0.00028
O15 -0.00094 0.00039 -0.00131
O16 -0.00379 -0.00020 -0.00247
O17 0.00113 -0.00196 0.00251
O18 -0.00021 -0.00079 -0.00209
O19 -0.00703 0.03155 0.00721
O20 0.00874 0.00135 0.00464
O21 0.00127 -0.00055 -0.00547
O22 -0.00088 -0.00120 -0.00038
O23 -0.00154 -0.00041 -0.00473
O24 -0.00050 -0.00001 -0.00128
Si1 -0.00307 -0.00755 -0.00014
Si2 -0.00574 -0.00248 -0.00126
Si3 -0.02650 0.00799 -0.00410
Si4 -0.01774 0.01266 -0.02197
Si5 0.00122 -0.00027 0.00611
Cu1 -0.00173 0.00725 -0.00529
Cu2 0.04790 -0.05895 -0.00021
Cu3 -0.00124 0.00032 0.00089
Cu4 0.00099 -0.00002 -0.00028
Cu5 0.00182 0.00015 0.00268
Cu6 0.00001 -0.00087 0.00020
Cu7 0.00010 -0.00065 0.00050
Cu8 0.00216 -0.00230 0.00342
Se1 0.00015 -0.00390 0.00017
Se2 0.00030 0.00302 0.00235
Se3 -0.00298 0.00152 0.00156
Sr1 0.00381 -0.00582 -0.00447
Sr2 -0.00014 -0.00040 0.00318
Sr3 -0.00070 0.00271 0.00460
Sr4 0.00413 -0.00142 -0.00235

Cu2 moved by -0.00394 0.01447 0.00004
O1 0.00970 0.00179 -0.00315
O2 0.00056 0.00100 -0.00214
O3 -0.00065 0.00209 -0.00315
O4 -0.00039 0.00148 0.00001
O5 -0.00025 0.00162 -0.00307
O6 -0.00193 0.00188 0.00174
O7 -0.00116 -0.00167 0.00183
O8 -0.00027 0.00378 0.00095
O9 -0.04991 0.10074 0.03227
O10 -0.00127 -0.00471 0.00657
O11 0.00098 0.00076 -0.00061
O12 -0.00021 0.00353 0.00368
O13 -0.00383 0.00154 0.00041
O14 0.00140 0.00251 0.00044
O15 -0.00196 -0.00064 -0.00093
O16 -0.00419 -0.00003 -0.00210
O17 0.00081 -0.00172 0.00188
O18 0.00036 -0.00076 -0.00187
O19 -0.00566 0.09406 0.02804
O20 0.00655 -0.00877 0.00293
O21 0.00091 0.00043 -0.00360
O22 -0.00079 -0.00119 0.00057
O23 -0.00239 -0.00394 0.00120
O24 0.00012 0.00013 0.00044
Si1 0.01381 0.01879 -0.01277
Si2 0.00026 -0.00499 -0.00164
Si3 0.00061 -0.00782 -0.00073
Si4 -0.02418 0.01944 -0.02248
Si5 0.00152 -0.00032 0.00466
Cu1 -0.01494 0.00803 -0.01584
Cu2 0.07084 -0.23537 -0.02119
Cu3 -0.00123 0.00067 0.00039
Cu4 0.00063 -0.00019 -0.00101
Cu5 0.00180 0.00022 0.00224
Cu6 0.00007 -0.00100 -0.00034
Cu7 0.00008 -0.00023 0.00003
Cu8 -0.00057 -0.00109 0.00089
Se1 0.00103 -0.00394 -0.00144
Se2 -0.00015 0.00136 0.00192
Se3 -0.00241 0.00130 -0.00076
Sr1 0.00489 0.00917 -0.00248
Sr2 -0.00087 -0.00046 0.00014
Sr3 -0.00151 0.00241 0.00451
Sr4 0.00379 0.00012 0.00355

Cu2 moved by 0.00394 -0.01447 -0.00004
O1 -0.00744 -0.00043 0.00420
O2 -0.00140 -0.00244 -0.00097
O3 0.00230 -0.00155 -0.00270
O4 -0.00074 -0.00141 -0.00082
O5 0.00110 -0.00484 -0.00135
O6 0.00550 0.00157 -0.00131
O7 -0.00116 -0.00201 0.00210
O8 -0.00013 0.00348 0.00066
O9 0.04752 -0.09502 -0.03116
O10 -0.00265 0.00124 -0.00345
O11 0.00076 0.00147 -0.00115
O12 -0.00037 -0.00076 0.00034
O13 -0.00437 0.00092 -0.00074
O14 0.00180 0.00191 -0.00005
O15 -0.00090 0.00132 -0.00128
O16 -0.00410 -0.00052 -0.00139
O17 0.00318 -0.00185 0.00360
O18 -0.00023 -0.00025 -0.00100
O19 0.00246 -0.10415 -0.01762
O20 0.00192 0.01322 0.00284
O21 0.00046 -0.00052 -0.00283
O22 -0.00078 -0.00151 0.00009
O23 -0.00026 0.00619 -0.00860
O24 0.00005 0.00074 0.00070
Si1 -0.01438 -0.02694 0.00980
Si2 -0.00082 0.00382 0.00130
Si3 0.00121 0.00329 -0.00003
Si4 0.01840 -0.01291 0.01861
Si5 0.00225 -0.00206 0.00262
Cu1 0.02001 -0.00910 0.01905
Cu2 -0.06805 0.23920 0.01816
Cu3 -0.00117 0.00050 0.00044
Cu4 0.00083 0.00026 0.00011
Cu5 0.00175 0.00009 0.00209
Cu6 0.00001 -0.00100 -0.00034
Cu7 0.00035 -0.00106 0.00040
Cu8 0.00024 0.00101 0.00084
Se1 0.00097 -0.00348 -0.00086
Se2 -0.00092 0.00483 0.00323
Se3 -0.00231 0.00193 -0.00105
Sr1 -0.00471 -0.00828 -0.00049
Sr2 -0.00115 0.00108 0.00203
Sr3 0.00119 -0.00073 -0.00720
Sr4 0.00380 -0.00522 -0.00684

Cu2 moved by -0.00002 -0.00444 0.01433
O1 -0.00157 -0.00154 0.00584
O2 0.00130 -0.00338 -0.00176
O3 0.00245 -0.00046 -0.00286
O4 0.00042 0.00117 -0.00058
O5 0.00464 -0.00451 0.00191
O6 0.00265 0.00203 0.00037
O7 -0.00085 -0.00175 0.00119
O8 -0.00001 0.00341 0.00009
O9 0.01064 -0.01701 0.00656
O10 -0.00317 -0.00213 0.00490
O11 0.00092 0.00136 -0.00164
O12 0.00688 0.00149 0.00355
O13 -0.00379 0.00172 0.00049
O14 0.00132 0.00228 0.00061
O15 -0.00091 0.00079 -0.00092
O16 -0.00401 -0.00040 -0.00202
O17 0.00156 -0.00118 0.00276
O18 -0.00012 -0.00061 -0.00170
O19 0.00002 -0.01261 0.01034
O20 0.00661 0.00463 0.00380
O21 0.00127 -0.00027 -0.00448
O22 -0.00066 -0.00142 -0.00070
O23 -0.00094 0.00170 -0.00456
O24 -0.00035 0.00015 -0.00091
Si1 -0.00361 -0.01352 0.00303
Si2 -0.00495 -0.00056 -0.00172
Si3 -0.01257 0.00516 -0.00326
Si4 -0.00095 -0.00308 -0.00564
Si5 0.00146 -0.00096 0.00452
Cu1 0.01041 -0.00621 0.00919
Cu2 -0.01880 0.04962 -0.03028
Cu3 -0.00139 0.00041 0.00074
Cu4 0.00107 0.00020 -0.00007
Cu5 0.00191 0.00008 0.00237
Cu6 0.00017 -0.00099 -0.00012
Cu7 0.00039 -0.00094 0.00059
Cu8 0.00213 0.00076 0.00010
Se1 0.00018 -0.00358 0.00042
Se2 -0.00069 0.00214 0.00102
Se3 -0.00344 0.00191 0.00154
Sr1 0.00080 -0.00582 -0.00426
Sr2 0.00001 0.00010 0.00272
Sr3 -0.00063 0.00323 0.00149
Sr4 0.00417 -0.00144 -0.00269

Cu2 moved by 0.00002 0.00444 -0.01433
O1 0.00414 0.00327 -0.00491
O2 -0.00215 0.00197 -0.00135
O3 -0.00085 0.00104 -0.00302
O4 -0.00143 -0.00102 -0.00029
O5 -0.00376 0.00128 -0.00629
O6 0.00087 0.00151 0.00011
O7 -0.00148 -0.00194 0.00273
O8 -0.00039 0.00385 0.00150
O9 -0.00818 0.01357 -0.00809
O10 -0.00073 -0.00135 -0.00188
O11 0.00083 0.00086 -0.00013
O12 -0.00740 0.00123 0.00048
O13 -0.00440 0.00074 -0.00079
O14 0.00187 0.00213 -0.00018
O15 -0.00195 -0.00011 -0.00133
O16 -0.00428 -0.00015 -0.00149
O17 0.00245 -0.00241 0.00273
O18 0.00026 -0.00041 -0.00119
O19 -0.00378 0.01259 0.00174
O20 0.00177 -0.00023 0.00195
O21 0.00010 0.00019 -0.00197
O22 -0.00092 -0.00126 0.00137
O23 -0.00175 0.00053 -0.00274
O24 0.00052 0.00072 0.00206
Si1 0.00332 0.00565 -0.00630
Si2 0.00426 -0.00072 0.00119
Si3 0.01434 -0.00969 0.00247
Si4 -0.00437 0.00933 0.00233
Si5 0.00231 -0.00143 0.00279
Cu1 -0.00588 0.00537 -0.00666
Cu2 0.01705 -0.04717 0.02882
Cu3 -0.00100 0.00078 0.00010
Cu4 0.00040 -0.00014 -0.00082
Cu5 0.00164 0.00023 0.00196
Cu6 -0.00009 -0.00102 -0.00056
Cu7 0.00004 -0.00036 -0.00017
Cu8 -0.00249 -0.00089 0.00171
Se1 0.00181 -0.00383 -0.00268
Se2 -0.00040 0.00405 0.00407
Se3 -0.00127 0.00131 -0.00335
Sr1 -0.00072 0.00658 0.00133
Sr2 -0.00199 0.00048 -0.00055
Sr3 0.00030 -0.00145 -0.00425
Sr4 0.00342 -0.00363 -0.00048

Cu3 moved by 0.01500 0.00002 -0.00001
O1 0.00199 0.00097 0.00023
O2 0.00084 -0.00199 -0.00102
O3 0.00124 0.00038 -0.00272
O4 -0.00096 0.00006 0.00039
O5 0.00065 -0.00148 -0.00233
O6 0.00178 0.00182 0.00039
O7 -0.00516 -0.00439 0.00515
O8 -0.00152 0.00659 0.00474
O9 0.00096 -0.00152 -0.00060
O10 -0.00239 -0.00234 0.00005
O11 0.00996 -0.00030 0.00979
O12 -0.00156 0.00175 0.00101
O13 -0.00350 0.00095 0.00005
O14 0.00164 0.00207 0.00025
O15 0.01863 0.02440 0.02563
O16 -0.00346 0.00049 -0.00179
O17 0.00229 -0.00169 0.00263
O18 0.00140 -0.00092 -0.00096
O19 -0.00185 -0.00015 0.00598
O20 0.00396 0.00176 0.00245
O21 -0.00185 0.00177 -0.00097
O22 0.01602 0.01031 0.02633
O23 -0.00151 0.00106 -0.00393
O24 -0.00204 -0.00131 -0.00096
Si1 -0.00005 -0.00344 -0.00149
Si2 -0.00057 -0.00084 -0.00075
Si3 -0.00009 -0.00349 0.00036
Si4 0.00046 0.00335 -0.00192
Si5 -0.00557 -0.00832 -0.00309
Cu1 0.00201 -0.00019 0.00117
Cu2 -0.00058 0.00071 -0.00075
Cu3 -0.06548 -0.04336 -0.03445
Cu4 0.00383 -0.00509 0.00176
Cu5 0.00425 -0.00090 0.00496
Cu6 -0.00033 -0.00179 -0.00009
Cu7 -0.00067 -0.00105 -0.00029
Cu8 0.01287 0.00611 -0.00597
Se1 0.00734 0.00005 -0.02756
Se2 -0.00148 0.00277 0.00261
Se3 -0.00198 0.01185 -0.00277
Sr1 -0.00086 0.00030 -0.00309
Sr2 0.00167 -0.00035 0.00255
Sr3 0.00028 0.00186 -0.00117
Sr4 0.00938 0.00352 0.00017

Cu3 moved by -0.01500 -0.00002 0.00001
O1 0.00019 0.00070 0.00081
O2 -0.00179 0.00073 -0.00206
O3 0.00034 0.00018 -0.00318
O4 -0.00019 0.00004 -0.00117
O5 0.00020 -0.00169 -0.00212
O6 0.00182 0.00164 0.00007
O7 0.00280 0.00071 -0.00116
O8 0.00109 0.00068 -0.00307
O9 0.00160 -0.00161 -0.00124
O10 -0.00145 -0.00125 0.00299
O11 -0.00717 0.00238 -0.01149
O12 0.00122 0.00105 0.00304
O13 -0.00468 0.00151 -0.00035
O14 0.00156 0.00236 0.00017
O15 -0.02223 -0.02316 -0.02755
O16 -0.00483 -0.00093 -0.00179
O17 0.00170 -0.00190 0.00284
O18 -0.00129 -0.00028 -0.00199
O19 -0.00181 0.00025 0.00595
O20 0.00465 0.00262 0.00330
O21 0.00322 -0.00185 -0.00538
O22 -0.01739 -0.01361 -0.02611
O23 -0.00116 0.00117 -0.00348
O24 0.00216 0.00200 0.00205
Si1 -0.00048 -0.00431 -0.00156
Si2 0.00007 -0.00036 0.00032
Si3 0.00180 -0.00115 -0.00111
Si4 -0.00609 0.00298 -0.00166
Si5 0.00978 0.00547 0.01068
Cu1 0.00221 -0.00024 0.00129
Cu2 -0.00066 0.00075 -0.00032
Cu3 0.06309 0.04535 0.03548
Cu4 -0.00234 0.00505 -0.00266
Cu5 -0.00074 0.00128 -0.00072
Cu6 0.00042 -0.00022 -0.00057
Cu7 0.00107 -0.00025 0.00071
Cu8 -0.01398 -0.00686 0.00812
Se1 -0.00533 -0.00742 0.02478
Se2 0.00040 0.00340 0.00250
Se3 -0.00276 -0.00809 0.00076
Sr1 0.00110 0.00062 0.00008
Sr2 -0.00361 0.00094 -0.00035
Sr3 -0.00059 -0.00017 -0.00154
Sr4 -0.00190 -0.00851 -0.00336

Cu3 moved by -0.00394 0.01447 0.00004
O1 0.00110 0.00023 0.00143
O2 0.00069 -0.00465 -0.00333
O3 0.00082 0.00017 -0.00376
O4 -0.00089 0.00012 -0.00158
O5 0.00047 -0.00199 -0.00268
O6 0.00173 0.00093 -0.00138
O7 0.00160 0.00054 0.00062
O8 0.00036 0.00212 -0.00061
O9 0.00132 -0.00093 -0.00117
O10 -0.00126 -0.00037 0.00189
O11 -0.00007 0.00076 -0.00618
O12 0.00003 0.00095 0.00279
O13 -0.00446 0.00135 -0.00039
O14 0.00171 0.00321 -0.00092
O15 0.01184 0.06245 0.06057
O16 -0.00546 -0.00354 0.00133
O17 0.00185 -0.00159 0.00231
O18 -0.00500 0.00361 0.00360
O19 -0.00229 -0.00033 0.00528
O20 0.00317 0.00313 0.00192
O21 0.00282 0.00133 -0.00159
O22 0.01796 0.04320 0.05667
O23 -0.00155 0.00086 -0.00490
O24 0.00175 0.00080 0.00146
Si1 0.00089 -0.00360 0.00059
Si2 -0.00035 0.00033 0.00147
Si3 0.00038 0.00159 0.00035
Si4 -0.00313 0.00125 -0.00257
Si5 -0.00311 0.03424 0.00553
Cu1 0.00234 -0.00033 0.00158
Cu2 -0.00038 0.00089 -0.00061
Cu3 -0.02674 -0.16550 -0.13054
Cu4 0.00071 0.00296 -0.00149
Cu5 0.00111 -0.00079 -0.00070
Cu6 0.00058 -0.00097 -0.00102
Cu7 0.00048 -0.00024 0.00071
Cu8 0.00280 0.00091 -0.00182
Se1 -0.00299 -0.00740 0.00867
Se2 -0.00021 0.00274 0.00298
Se3 -0.00406 0.02644 0.00372
Sr1 -0.00138 -0.00284 0.00225
Sr2 -0.00026 0.00024 0.00346
Sr3 -0.00042 0.00048 -0.00095
Sr4 0.00551 -0.00275 -0.00302

Cu3 moved by 0.00394 -0.01447 -0.00004
O1 0.00109 0.00149 -0.00045
O2 -0.00165 0.00336 0.00024
O3 0.00076 0.00040 -0.00215
O4 -0.00026 -0.00002 0.00079
O5 0.00036 -0.00118 -0.00177
O6 0.00186 0.00253 0.00183
O7 -0.00392 -0.00422 0.00334
O8 -0.00077 0.00515 0.00222
O9 0.00125 -0.00220 -0.00065
O10 -0.00257 -0.00325 0.00118
O11 0.00188 0.00150 0.00449
O12 -0.00042 0.00184 0.00129
O13 -0.00374 0.00111 0.00007
O14 0.00148 0.00122 0.00134
O15 -0.01330 -0.05906 -0.05860
O16 -0.00282 0.00313 -0.00487
O17 0.00214 -0.00200 0.00317
O18 0.00476 -0.00451 -0.00660
O19 -0.00138 0.00043 0.00665
O20 0.00541 0.00126 0.00384
O21 -0.00160 -0.00149 -0.00475
O22 -0.02097 -0.04678 -0.05893
O23 -0.00112 0.00137 -0.00251
O24 -0.00174 -0.00014 -0.00048
Si1 -0.00141 -0.00415 -0.00364
Si2 -0.00014 -0.00153 -0.00188
Si3 0.00141 -0.00625 -0.00109
Si4 -0.00245 0.00511 -0.00108
Si5 0.00718 -0.03617 0.00218
Cu1 0.00188 -0.00010 0.00088
Cu2 -0.00088 0.00057 -0.00045
Cu3 0.02507 0.16402 0.13026
Cu4 0.00072 -0.00291 0.00057
Cu5 0.00225 0.00131 0.00479
Cu6 -0.00048 -0.00104 0.00035
Cu7 -0.00006 -0.00104 -0.00028
Cu8 -0.00323 -0.00105 0.00360
Se1 0.00491 -0.00004 -0.01090
Se2 -0.00085 0.00343 0.00214
Se3 -0.00056 -0.02308 -0.00575
Sr1 0.00157 0.00375 -0.00521
Sr2 -0.00171 0.00034 -0.00126
Sr3 0.00010 0.00121 -0.00175
Sr4 0.00195 -0.00231 -0.00020

Cu3 moved by -0.00002 -0.00444 0.01433
O1 0.00189 0.00137 0.00046
O2 0.00148 -0.00325 -0.00221
O3 0.00076 0.00046 -0.00412
O4 -0.00094 -0.00007 -0.00168
O5 0.00004 -0.00106 -0.00405
O6 0.00187 0.00122 -0.00104
O7 -0.00161 -0.00277 0.00209
O8 -0.00003 0.00429 0.00045
O9 0.00129 -0.00155 -0.00196
O10 -0.00432 -0.00099 0.00319
O11 -0.00299 0.00090 0.00005
O12 -0.00053 0.00172 0.00223
O13 -0.00416 0.00124 -0.00089
O14 0.00206 0.00227 0.00081
O15 0.01403 0.04092 0.06453
O16 -0.00440 -0.00454 0.00293
O17 0.00176 -0.00131 0.00179
O18 0.00464 -0.00412 0.00123
O19 -0.00203 0.00007 0.00529
O20 0.00331 0.00171 0.00134
O21 -0.00238 -0.00185 0.00038
O22 0.02636 0.03536 0.08344
O23 -0.00152 0.00112 -0.00553
O24 -0.00093 -0.00359 -0.00172
Si1 0.00020 -0.00315 0.00102
Si2 -0.00032 -0.00073 0.00207
Si3 0.00258 -0.00353 0.00185
Si4 -0.00158 0.00326 -0.00013
Si5 -0.00688 0.00813 -0.00754
Cu1 0.00234 -0.00046 0.00173
Cu2 -0.00116 0.00053 -0.00021
Cu3 -0.02075 -0.08259 -0.15161
Cu4 -0.00021 0.00059 -0.00193
Cu5 0.00195 -0.00034 0.00132
Cu6 -0.00024 -0.00078 -0.00159
Cu7 0.00029 -0.00067 0.00066
Cu8 -0.00495 -0.00463 0.00193
Se1 -0.00560 -0.00504 0.00363
Se2 -0.00047 0.00268 0.00418
Se3 -0.00358 0.01871 -0.00883
Sr1 -0.00256 0.00054 0.00549
Sr2 0.00044 0.00012 0.00419
Sr3 0.00011 0.00118 0.00086
Sr4 0.00674 -0.00138 -0.00409

Cu3 moved by 0.00002 0.00444 -0.01433
O1 0.00030 0.00031 0.00057
O2 -0.00241 0.00195 -0.00087
O3 0.00081 0.00011 -0.00179
O4 -0.00021 0.00016 0.00087
O5 0.00078 -0.00211 -0.00041
O6 0.00172 0.00223 0.00148
O7 -0.00066 -0.00086 0.00185
O8 -0.00037 0.00290 0.00116
O9 0.00128 -0.00158 0.00014
O10 0.00045 -0.00262 -0.00011
O11 0.00477 0.00131 -0.00171
O12 0.00016 0.00105 0.00184
O13 -0.00403 0.00123 0.00058
O14 0.00113 0.00216 -0.00044
O15 -0.01627 -0.03739 -0.06543
O16 -0.00387 0.00403 -0.00645
O17 0.00222 -0.00227 0.00368
O18 -0.00446 0.00300 -0.00415
O19 -0.00164 0.00003 0.00664
O20 0.00526 0.00268 0.00442
O21 0.00369 0.00191 -0.00667
O22 -0.02941 -0.04159 -0.08577
O23 -0.00115 0.00111 -0.00188
O24 0.00104 0.00434 0.00283
Si1 -0.00072 -0.00459 -0.00405
Si2 -0.00017 -0.00046 -0.00246
Si3 -0.00076 -0.00114 -0.00257
Si4 -0.00401 0.00312 -0.00351
Si5 0.01084 -0.01085 0.01499
Cu1 0.00189 0.00003 0.00073
Cu2 -0.00010 0.00092 -0.00085
Cu3 0.01962 0.08462 0.15403
Cu4 0.00164 -0.00050 0.00099
Cu5 0.00141 0.00080 0.00287
Cu6 0.00032 -0.00124 0.00092
Cu7 0.00013 -0.00062 -0.00023
Cu8 0.00423 0.00424 -0.00013
Se1 0.00757 -0.00238 -0.00592
Se2 -0.00059 0.00348 0.00094
Se3 -0.00103 -0.01519 0.00687
Sr1 0.00269 0.00039 -0.00832
Sr2 -0.00244 0.00049 -0.00200
Sr3 -0.00042 0.00049 -0.00356
Sr4 0.00077 -0.00372 0.00086

Cu4 moved by 0.01500 0.00002 -0.00001
O1 -0.00140 0.00163 -0.00065
O2 -0.00102 -0.00067 -0.00220
O3 0.00067 0.00010 -0.00287
O4 -0.00040 -0.00013 -0.00052
O5 -0.00010 -0.00190 -0.00144
O6 0.00182 0.00164 0.00024
O7 0.00075 -0.00120 -0.00040
O8 0.00122 0.00108 0.00345
O9 0.00199 -0.00133 -0.00110
O10 0.00020 -0.00113 0.00194
O11 0.00928 -0.00898 -0.00504
O12 0.00002 0.00282 0.00123
O13 -0.00416 0.00145 -0.00037
O14 0.00164 0.00219 0.00016
O15 -0.00267 -0.00088 -0.00090
O16 0.00424 -0.01366 -0.00330
O17 0.00186 -0.00167 0.00267
O18 -0.00041 -0.00052 -0.00150
O19 -0.00175 0.00021 0.00594
O20 0.00453 0.00297 0.00327
O21 -0.00215 -0.00152 -0.00072
O22 -0.00089 -0.00255 0.00253
O23 -0.00124 0.00117 -0.00347
O24 0.00182 0.00101 0.00439
Si1 -0.00050 -0.00414 -0.00168
Si2 -0.00034 -0.00028 -0.00041
Si3 0.00555 -0.00114 -0.00415
Si4 -0.00747 -0.00004 -0.00205
Si5 0.00525 0.00435 0.00250
Cu1 0.00218 -0.00021 0.00124
Cu2 -0.00088 0.00056 -0.00024
Cu3 0.00191 0.00142 -0.00027
Cu4 -0.03629 0.01911 -0.00895
Cu5 0.00153 -0.00001 0.00204
Cu6 -0.00061 -0.00170 0.00023
Cu7 0.00030 -0.00061 0.00054
Cu8 0.01307 0.00473 0.00685
Se1 -0.00144 -0.00560 0.01193
Se2 -0.00032 0.00294 0.00260
Se3 0.00229 0.00332 -0.00798
Sr1 0.00076 0.00115 -0.00072
Sr2 -0.00138 0.00111 0.00043
Sr3 -0.00021 0.00025 -0.00140
Sr4 0.00271 -0.00536 -0.00191

Cu4 moved by -0.01500 -0.00002 0.00001
O1 0.00355 0.00004 0.00169
O2 0.00012 -0.00078 -0.00086
O3 0.00090 0.00047 -0.00303
O4 -0.00075 0.00022 -0.00024
O5 0.00093 -0.00131 -0.00296
O6 0.00177 0.00181 0.00020
O7 -0.00310 -0.00249 0.00431
O8 -0.00150 0.00610 -0.00188
O9 0.00058 -0.00179 -0.00069
O10 -0.00407 -0.00246 0.00117
O11 -0.00762 0.01160 0.00304
O12 -0.00036 -0.00008 0.00276
O13 -0.00403 0.00104 0.00008
O14 0.00156 0.00223 0.00026
O15 -0.00023 0.00147 -0.00126
O16 -0.01307 0.01338 -0.00032
O17 0.00212 -0.00191 0.00281
O18 0.00047 -0.00050 -0.00140
O19 -0.00192 -0.00011 0.00599
O20 0.00402 0.00147 0.00252
O21 0.00333 0.00144 -0.00560
O22 -0.00076 -0.00021 -0.00189
O23 -0.00143 0.00106 -0.00392
O24 -0.00165 -0.00012 -0.00323
Si1 0.00000 -0.00363 -0.00138
Si2 -0.00017 -0.00089 -0.00004
Si3 -0.00368 -0.00339 0.00335
Si4 0.00182 0.00630 -0.00171
Si5 -0.00124 -0.00664 0.00469
Cu1 0.00204 -0.00021 0.00122
Cu2 -0.00037 0.00091 -0.00083
Cu3 -0.00425 -0.00026 0.00114
Cu4 0.03703 -0.01973 0.00750
Cu5 0.00201 0.00033 0.00228
Cu6 0.00067 -0.00030 -0.00082
Cu7 0.00013 -0.00068 -0.00009
Cu8 -0.01226 -0.00437 -0.00450
Se1 0.00354 -0.00206 -0.01381
Se2 -0.00075 0.00322 0.00251
Se3 -0.00685 0.00000 0.00607
Sr1 -0.00060 -0.00030 -0.00222
Sr2 -0.00066 -0.00047 0.00172
Sr3 -0.00010 0.00140 -0.00134
Sr4 0.00482 0.00023 -0.00132

Cu4 moved by -0.00394 0.01447 0.00004
O1 0.00163 0.00157 0.00052
O2 -0.00258 0.00110 0.00210
O3 0.00082 0.00030 -0.00292
O4 -0.00031 0.00020 -0.00005
O5 0.00090 -0.00073 -0.00252
O6 0.00194 0.00167 0.00046
O7 -0.00405 -0.00519 0.00504
O8 -0.00046 0.00540 0.00203
O9 0.00069 -0.00151 -0.00166
O10 -0.00348 -0.00160 0.00194
O11 -0.01484 0.08833 -0.00619
O12 0.00124 -0.00016 0.00199
O13 -0.00420 0.00137 0.00055
O14 0.00110 0.00179 -0.00006
O15 -0.00142 -0.00733 0.00088
O16 -0.01265 0.10006 -0.01116
O17 0.00181 -0.00185 0.00258
O18 -0.00472 -0.00408 -0.00162
O19 -0.00192 -0.00023 0.00627
O20 0.00461 0.00099 0.00211
O21 0.00280 0.00115 -0.00491
O22 -0.00045 0.00124 -0.00054
O23 -0.00141 0.00095 -0.00368
O24 0.00026 0.00101 0.00004
Si1 -0.00024 -0.00291 -0.00148
Si2 -0.00050 -0.00095 -0.00052
Si3 -0.00173 -0.00861 -0.00087
Si4 -0.00045 0.00472 0.00306
Si5 0.01656 0.01552 -0.00819
Cu1 0.00212 -0.00018 0.00108
Cu2 -0.00051 0.00056 -0.00051
Cu3 -0.00693 0.00198 0.00164
Cu4 0.03048 -0.22177 0.04056
Cu5 0.00295 0.00115 0.00261
Cu6 -0.00004 0.00134 0.01047
Cu7 -0.00021 -0.00095 -0.00051
Cu8 0.00148 -0.00210 -0.00016
Se1 -0.00552 0.01720 -0.04012
Se2 -0.00054 0.00298 0.00247
Se3 -0.00391 -0.00158 0.00374
Sr1 0.00031 0.00111 -0.00165
Sr2 0.00027 0.00006 0.00053
Sr3 -0.00011 0.00139 -0.00139
Sr4 0.00122 0.00659 -0.00198

Cu4 moved by 0.00394 -0.01447 -0.00004
O1 0.00056 0.00009 0.00051
O2 0.00171 -0.00255 -0.00518
O3 0.00075 0.00027 -0.00299
O4 -0.00083 -0.00011 -0.00074
O5 -0.00007 -0.00246 -0.00192
O6 0.00165 0.00177 -0.00004
O7 0.00176 0.00151 -0.00111
O8 0.00015 0.00188 -0.00073
O9 0.00187 -0.00161 -0.00015
O10 -0.00042 -0.00196 0.00120
O11 0.01468 -0.07711 0.00263
O12 -0.00157 0.00287 0.00211
O13 -0.00398 0.00108 -0.00090
O14 0.00209 0.00263 0.00047
O15 -0.00142 0.00797 -0.00309
O16 0.00420 -0.11064 0.00833
O17 0.00217 -0.00173 0.00288
O18 0.00485 0.00306 -0.00124
O19 -0.00176 0.00032 0.00565
O20 0.00395 0.00342 0.00365
O21 -0.00141 -0.00123 -0.00148
O22 -0.00116 -0.00391 0.00123
O23 -0.00126 0.00129 -0.00373
O24 -0.00007 -0.00013 0.00114
Si1 -0.00026 -0.00484 -0.00154
Si2 -0.00001 -0.00022 0.00012
Si3 0.00354 0.00406 0.00013
Si4 -0.00513 0.00157 -0.00670
Si5 -0.01288 -0.01807 0.01553
Cu1 0.00211 -0.00024 0.00138
Cu2 -0.00074 0.00090 -0.00057
Cu3 0.00447 -0.00078 -0.00080
Cu4 -0.02680 0.22290 -0.03919
Cu5 0.00061 -0.00083 0.00171
Cu6 0.00012 -0.00345 -0.01141
Cu7 0.00065 -0.00032 0.00097
Cu8 -0.00184 0.00199 0.00188
Se1 0.00735 -0.02427 0.03716
Se2 -0.00051 0.00318 0.00266
Se3 -0.00081 0.00479 -0.00566
Sr1 -0.00016 -0.00026 -0.00126
Sr2 -0.00230 0.00055 0.00162
Sr3 -0.00021 0.00027 -0.00133
Sr4 0.00639 -0.01163 -0.00124

Cu4 moved by -0.00002 -0.00444 0.01433
O1 0.00568 0.00065 -0.00067
O2 0.00210 0.00399 0.00005
O3 0.00003 0.00144 -0.00617
O4 -0.00092 0.00079 -0.00439
O5 0.00112 0.00241 -0.00999
O6 0.00207 0.00126 -0.00174
O7 0.00181 0.00100 0.00052
O8 -0.00302 0.00541 -0.00245
O9 -0.00119 -0.00277 -0.00446
O10 -0.00436 -0.00426 0.00318
O11 0.00276 -0.02622 0.01938
O12 -0.00324 0.00118 0.00508
O13 -0.00456 0.00097 -0.00111
O14 0.00192 0.00241 -0.00083
O15 -0.00263 0.00131 0.00134
O16 -0.00560 -0.04284 0.00833
O17 0.00145 -0.00118 0.00142
O18 0.00181 0.00060 0.00160
O19 -0.00203 0.00007 0.00528
O20 0.00483 -0.00305 -0.00059
O21 -0.00024 -0.00062 -0.00099
O22 -0.00168 -0.00216 0.00207
O23 -0.00137 0.00087 -0.00668
O24 0.00059 0.00012 0.00156
Si1 -0.00010 -0.00214 0.00234
Si2 0.00112 -0.00267 0.00607
Si3 -0.01595 -0.01190 0.01207
Si4 0.00922 0.01832 0.00938
Si5 -0.00148 -0.01256 0.00009
Cu1 0.00249 -0.00072 0.00223
Cu2 -0.00080 0.00020 -0.00039
Cu3 0.00243 -0.00034 -0.00149
Cu4 -0.01243 0.10282 -0.06664
Cu5 0.00123 -0.00024 0.00161
Cu6 -0.00003 0.00334 -0.00225
Cu7 0.00257 0.00099 0.00435
Cu8 0.00619 0.00146 0.00104
Se1 0.01075 -0.04165 0.02091
Se2 0.00023 0.00324 0.00466
Se3 0.00012 0.00406 -0.00475
Sr1 0.00014 0.00151 -0.00031
Sr2 -0.00450 -0.00004 0.00503
Sr3 -0.00023 0.00031 0.00194
Sr4 0.00370 -0.00538 -0.00567

Cu4 moved by 0.00002 0.00444 -0.01433
O1 -0.00340 0.00100 0.00174
O2 -0.00294 -0.00534 -0.00303
O3 0.00154 -0.00088 0.00026
O4 -0.00023 -0.00072 0.00363
O5 -0.00025 -0.00556 0.00550
O6 0.00152 0.00220 0.00218
O7 -0.00414 -0.00474 0.00330
O8 0.00287 0.00169 0.00352
O9 0.00372 -0.00039 0.00265
O10 0.00041 0.00065 0.00002
O11 -0.00167 0.03096 -0.02176
O12 0.00263 0.00185 -0.00008
O13 -0.00362 0.00155 0.00079
O14 0.00127 0.00201 0.00122
O15 -0.00027 -0.00070 -0.00344
O16 -0.00279 0.04104 -0.01277
O17 0.00253 -0.00239 0.00405
O18 -0.00176 -0.00164 -0.00446
O19 -0.00165 0.00002 0.00666
O20 0.00372 0.00740 0.00635
O21 0.00163 0.00057 -0.00548
O22 0.00008 -0.00054 -0.00143
O23 -0.00130 0.00136 -0.00072
O24 -0.00043 0.00077 -0.00043
Si1 -0.00039 -0.00560 -0.00539
Si2 -0.00162 0.00147 -0.00648
Si3 0.01743 0.00718 -0.01269
Si4 -0.01458 -0.01171 -0.01296
Si5 0.00545 0.01019 0.00689
Cu1 0.00173 0.00029 0.00023
Cu2 -0.00044 0.00126 -0.00070
Cu3 -0.00479 0.00153 0.00233
Cu4 0.01497 -0.10513 0.06665
Cu5 0.00233 0.00056 0.00273
Cu6 0.00011 -0.00552 0.00176
Cu7 -0.00218 -0.00232 -0.00399
Cu8 -0.00649 -0.00154 0.00064
Se1 -0.00911 0.03536 -0.02296
Se2 -0.00131 0.00291 0.00048
Se3 -0.00487 -0.00082 0.00302
Sr1 0.00000 -0.00065 -0.00267
Sr2 0.00255 0.00068 -0.00289
Sr3 -0.00007 0.00136 -0.00464
Sr4 0.00381 0.00032 0.00236

Cu5 moved by 0.01500 0.00002 -0.00001
O1 0.00109 0.00119 0.00035
O2 0.00039 0.00070 0.00029
O3 0.00033 0.00022 -0.00276
O4 -0.00092 -0.00059 -0.00248
O5 0.00011 -0.00144 -0.00215
O6 0.00151 0.00135 0.00008
O7 -0.00441 -0.00657 0.00635
O8 -0.00048 -0.00186 -0.00084
O9 0.00145 -0.00165 -0.00094
O10 -0.00159 -0.00222 0.00198
O11 -0.00187 -0.00108 0.00275
O12 -0.00023 0.00136 0.00221
O13 -0.00584 -0.00040 -0.00185
O14 0.01801 0.00218 -0.00945
O15 -0.00017 -0.00031 0.00010
O16 -0.00222 0.00181 -0.00258
O17 0.00190 -0.00307 0.00428
O18 0.02065 -0.01200 -0.04194
O19 -0.00175 0.00017 0.00615
O20 0.00415 0.00216 0.00296
O21 0.00089 0.00103 -0.00295
O22 -0.00108 -0.00001 0.00068
O23 -0.00154 0.00103 -0.00405
O24 0.00132 0.00232 0.00246
Si1 -0.00018 -0.00378 -0.00137
Si2 0.00125 0.00010 0.00024
Si3 0.00124 -0.00301 -0.00050
Si4 -0.00254 0.00340 -0.00222
Si5 -0.00229 -0.00135 0.00960
Cu1 0.00197 -0.00025 0.00115
Cu2 -0.00067 0.00074 -0.00039
Cu3 0.00130 0.00068 0.00077
Cu4 0.00049 0.00119 -0.00067
Cu5 -0.06956 0.00239 0.05056
Cu6 0.01473 0.01016 0.00090
Cu7 0.00046 0.00028 0.00081
Cu8 -0.00080 -0.00016 0.00093
Se1 0.02029 0.00874 -0.00438
Se2 0.00547 0.00458 -0.01242
Se3 -0.00467 -0.00478 -0.00338
Sr1 -0.00014 0.00060 -0.00171
Sr2 -0.00451 0.00255 0.00404
Sr3 0.00128 -0.00177 0.00542
Sr4 0.00715 -0.00459 -0.00606

Cu5 moved by -0.01500 -0.00002 0.00001
O1 0.00110 0.00049 0.00068
O2 -0.00114 -0.00202 -0.00328
O3 0.00126 0.00034 -0.00313
O4 -0.00022 0.00068 0.00173
O5 0.00075 -0.00175 -0.00229
O6 0.00209 0.00210 0.00035
O7 0.00070 0.00233 -0.00290
O8 0.00010 0.00906 0.00246
O9 0.00111 -0.00148 -0.00086
O10 -0.00232 -0.00139 0.00115
O11 0.00369 0.00329 -0.00450
O12 -0.00017 0.00141 0.00183
O13 -0.00222 0.00297 0.00182
O14 -0.01472 0.00246 0.00936
O15 -0.00261 0.00092 -0.00231
O16 -0.00601 -0.00235 -0.00120
O17 0.00207 -0.00043 0.00120
O18 -0.01977 0.01128 0.03974
O19 -0.00193 -0.00008 0.00577
O20 0.00441 0.00225 0.00281
O21 0.00046 -0.00110 -0.00349
O22 -0.00052 -0.00263 0.00001
O23 -0.00113 0.00120 -0.00333
O24 -0.00120 -0.00145 -0.00133
Si1 -0.00032 -0.00397 -0.00168
Si2 -0.00178 -0.00126 -0.00067
Si3 0.00051 -0.00161 -0.00022
Si4 -0.00300 0.00297 -0.00146
Si5 0.00537 -0.00117 -0.00247
Cu1 0.00226 -0.00017 0.00131
Cu2 -0.00058 0.00072 -0.00068
Cu3 -0.00368 0.00050 0.00014
Cu4 0.00098 -0.00110 -0.00022
Cu5 0.07334 -0.00248 -0.04578
Cu6 -0.01367 -0.01139 -0.00154
Cu7 -0.00006 -0.00157 -0.00041
Cu8 0.00048 0.00007 0.00082
Se1 -0.01855 -0.01622 0.00204
Se2 -0.00700 0.00128 0.01736
Se3 0.00006 0.00789 0.00164
Sr1 0.00027 0.00025 -0.00121
Sr2 0.00258 -0.00184 -0.00189
Sr3 -0.00154 0.00345 -0.00825
Sr4 0.00058 -0.00046 0.00288

Cu5 moved by -0.00394 0.01447 0.00004
O1 0.00130 0.00028 0.00092
O2 -0.00123 -0.00324 -0.00366
O3 0.00076 0.00010 -0.00321
O4 -0.00101 0.00009 -0.00106
O5 0.00034 -0.00170 -0.00264
O6 0.00179 0.00163 -0.00001
O7 -0.00316 -0.00113 0.00163
O8 -0.00038 0.00316 0.00068
O9 0.00128 -0.00148 -0.00083
O10 -0.00214 -0.00063 0.00167
O11 0.00155 0.00144 -0.00055
O12 -0.00040 0.00097 0.00226
O13 -0.00248 0.00152 -0.00196
O14 -0.00322 0.02554 0.03312
O15 -0.00414 0.00255 -0.00300
O16 -0.00439 -0.00065 0.00122
O17 0.00305 -0.00153 0.00176
O18 -0.01499 0.02217 0.04933
O19 -0.00179 -0.00001 0.00563
O20 0.00414 0.00227 0.00282
O21 -0.00001 -0.00296 -0.00323
O22 -0.00028 -0.00609 0.00221
O23 -0.00134 0.00082 -0.00420
O24 -0.00221 -0.00232 -0.00261
Si1 -0.00020 -0.00399 -0.00110
Si2 0.00010 -0.00041 0.00032
Si3 0.00066 -0.00050 0.00020
Si4 -0.00270 0.00295 -0.00205
Si5 0.01247 0.00110 0.01197
Cu1 0.00216 -0.00026 0.00136
Cu2 -0.00061 0.00080 -0.00063
Cu3 -0.00283 -0.00083 -0.00056
Cu4 0.00063 0.00068 -0.00051
Cu5 0.02305 -0.06743 -0.09380
Cu6 0.00304 0.00303 -0.00211
Cu7 -0.00018 -0.00094 0.00067
Cu8 0.00044 0.00038 0.00034
Se1 0.00096 -0.00132 -0.00126
Se2 -0.00625 0.00046 0.00775
Se3 -0.00213 0.02108 0.00211
Sr1 0.00018 -0.00012 -0.00144
Sr2 0.00147 0.00811 0.00740
Sr3 -0.00208 -0.00009 -0.00492
Sr4 0.00074 -0.00351 -0.00006

Cu5 moved by 0.00394 -0.01447 -0.00004
O1 0.00089 0.00139 0.00011
O2 0.00045 0.00191 0.00066
O3 0.00081 0.00045 -0.00268
O4 -0.00014 -0.00003 0.00026
O5 0.00050 -0.00150 -0.00181
O6 0.00180 0.00182 0.00044
O7 0.00080 -0.00262 0.00236
O8 -0.00001 0.00404 0.00092
O9 0.00129 -0.00165 -0.00098
O10 -0.00176 -0.00298 0.00147
O11 0.00018 0.00075 -0.00116
O12 0.00001 0.00181 0.00181
O13 -0.00565 0.00102 0.00187
O14 0.00646 -0.02030 -0.03347
O15 0.00131 -0.00195 0.00076
O16 -0.00386 0.00009 -0.00483
O17 0.00089 -0.00199 0.00372
O18 0.01506 -0.02336 -0.05044
O19 -0.00190 0.00010 0.00630
O20 0.00442 0.00214 0.00296
O21 0.00139 0.00288 -0.00324
O22 -0.00137 0.00366 -0.00164
O23 -0.00133 0.00141 -0.00319
O24 0.00235 0.00321 0.00369
Si1 -0.00029 -0.00377 -0.00195
Si2 -0.00060 -0.00073 -0.00074
Si3 0.00111 -0.00412 -0.00092
Si4 -0.00285 0.00341 -0.00163
Si5 -0.00909 -0.00355 -0.00479
Cu1 0.00206 -0.00016 0.00110
Cu2 -0.00064 0.00067 -0.00044
Cu3 0.00057 0.00190 0.00160
Cu4 0.00083 -0.00061 -0.00040
Cu5 -0.01948 0.06740 0.09703
Cu6 -0.00278 -0.00500 0.00140
Cu7 0.00058 -0.00038 -0.00025
Cu8 -0.00078 -0.00047 0.00141
Se1 0.00120 -0.00595 -0.00110
Se2 0.00495 0.00546 -0.00262
Se3 -0.00250 -0.01797 -0.00370
Sr1 -0.00005 0.00097 -0.00148
Sr2 -0.00357 -0.00753 -0.00540
Sr3 0.00178 0.00167 0.00216
Sr4 0.00695 -0.00157 -0.00320

Cu5 moved by -0.00002 -0.00444 0.01433
O1 0.00136 0.00072 -0.00084
O2 -0.00189 -0.00353 -0.00674
O3 0.00123 0.00023 -0.00419
O4 -0.00163 -0.00083 -0.00143
O5 0.00015 -0.00142 -0.00488
O6 0.00209 0.00138 -0.00113
O7 -0.00136 -0.00314 0.00452
O8 -0.00115 0.00382 0.00168
O9 0.00111 -0.00134 -0.00289
O10 -0.00125 -0.00046 -0.00045
O11 0.00044 0.00123 0.00223
O12 -0.00030 0.00125 0.00131
O13 -0.00086 0.00394 0.00464
O14 -0.00520 0.02340 0.08890
O15 -0.00345 0.00245 0.00020
O16 -0.00670 0.00022 0.00199
O17 0.00186 0.00140 -0.00003
O18 -0.03755 0.04263 0.13693
O19 -0.00181 0.00002 0.00459
O20 0.00445 0.00176 0.00147
O21 0.00047 -0.00167 -0.00172
O22 0.00059 -0.00351 0.00105
O23 -0.00159 0.00165 -0.00529
O24 0.00223 0.00217 0.00463
Si1 -0.00031 -0.00353 0.00095
Si2 -0.00049 -0.00077 0.00214
Si3 0.00128 -0.00022 0.00305
Si4 -0.00321 0.00243 0.00097
Si5 0.02105 0.00480 0.01960
Cu1 0.00250 -0.00058 0.00191
Cu2 -0.00111 0.00066 -0.00034
Cu3 0.00190 -0.00108 -0.00058
Cu4 0.00067 0.00017 -0.00084
Cu5 0.04724 -0.06154 -0.27306
Cu6 -0.00101 -0.00484 -0.00458
Cu7 0.00056 -0.00128 -0.00054
Cu8 -0.00035 -0.00041 0.00134
Se1 0.00321 -0.00210 -0.00516
Se2 -0.02350 -0.00769 0.03215
Se3 -0.00467 0.00209 -0.00922
Sr1 0.00011 0.00016 0.00170
Sr2 0.00064 0.00623 -0.00034
Sr3 0.00642 -0.00240 0.00504
Sr4 -0.00216 -0.00245 0.00127

Cu5 moved by 0.00002 0.00444 -0.01433
O1 0.00084 0.00094 0.00188
O2 0.00107 0.00218 0.00369
O3 0.00035 0.00032 -0.00170
O4 0.00050 0.00091 0.00066
O5 0.00070 -0.00178 0.00043
O6 0.00150 0.00207 0.00157
O7 -0.00106 -0.00062 -0.00058
O8 0.00075 0.00344 -0.00007
O9 0.00145 -0.00179 0.00108
O10 -0.00266 -0.00311 0.00358
O11 0.00129 0.00097 -0.00397
O12 -0.00009 0.00153 0.00276
O13 -0.00722 -0.00142 -0.00480
O14 0.01015 -0.02155 -0.09735
O15 0.00065 -0.00172 -0.00224
O16 -0.00156 -0.00073 -0.00564
O17 0.00207 -0.00494 0.00555
O18 0.03513 -0.03939 -0.13165
O19 -0.00187 0.00007 0.00734
O20 0.00412 0.00266 0.00431
O21 0.00091 0.00158 -0.00472
O22 -0.00214 0.00078 -0.00043
O23 -0.00108 0.00059 -0.00209
O24 -0.00207 -0.00133 -0.00347
Si1 -0.00019 -0.00424 -0.00400
Si2 -0.00003 -0.00039 -0.00258
Si3 0.00047 -0.00435 -0.00376
Si4 -0.00235 0.00393 -0.00464
Si5 -0.01717 -0.00714 -0.01207
Cu1 0.00173 0.00016 0.00055
Cu2 -0.00013 0.00081 -0.00074
Cu3 -0.00417 0.00206 0.00159
Cu4 0.00080 -0.00009 -0.00005
Cu5 -0.04353 0.06022 0.27832
Cu6 0.00117 0.00291 0.00399
Cu7 -0.00016 -0.00001 0.00096
Cu8 0.00003 0.00032 0.00041
Se1 -0.00108 -0.00525 0.00285
Se2 0.02271 0.01368 -0.02788
Se3 -0.00006 0.00117 0.00744
Sr1 0.00003 0.00069 -0.00462
Sr2 -0.00267 -0.00565 0.00248
Sr3 -0.00688 0.00411 -0.00791
Sr4 0.00974 -0.00261 -0.00447

Cu6 moved by 0.01500 0.00002 -0.00001
O1 0.00100 0.00071 0.00056
O2 0.00075 0.00003 -0.00254
O3 -0.00052 0.00123 -0.00408
O4 -0.00031 0.00048 -0.00047
O5 0.00034 -0.00129 -0.00238
O6 0.00206 0.00171 0.00007
O7 -0.00247 -0.00113 0.00100
O8 0.00071 0.00153 0.00128
O9 0.00129 -0.00160 -0.00066
O10 -0.00207 -0.00205 0.00184
O11 0.00109 0.00084 -0.00048
O12 -0.00029 0.00135 0.00201
O13 0.02389 -0.00059 -0.01717
O14 0.00281 0.00388 -0.00139
O15 -0.00120 0.00018 -0.00042
O16 0.01011 -0.00047 -0.01651
O17 0.00249 -0.00288 0.00286
O18 0.00172 0.00029 -0.00102
O19 -0.00183 -0.00002 0.00613
O20 0.00433 0.00216 0.00310
O21 0.00020 -0.00117 -0.00500
O22 -0.00153 -0.00358 0.00024
O23 -0.00126 0.00066 -0.00307
O24 -0.00691 -0.00220 -0.00151
Si1 -0.00067 -0.00370 -0.00198
Si2 -0.00059 -0.00140 0.00055
Si3 0.00118 -0.00212 -0.00027
Si4 -0.00279 0.00340 -0.00217
Si5 0.00113 -0.00224 -0.00529
Cu1 0.00231 0.00005 0.00141
Cu2 -0.00059 0.00077 -0.00039
Cu3 -0.00156 0.00104 0.00028
Cu4 0.00009 -0.00030 -0.00062
Cu5 0.01551 0.00672 0.00316
Cu6 -0.05125 -0.00153 0.03454
Cu7 0.00193 0.00075 -0.00083
Cu8 -0.00033 0.00067 0.00102
Se1 -0.00129 -0.00438 -0.00072
Se2 -0.00919 0.00260 0.00963
Se3 0.00451 0.00342 0.00288
Sr1 0.00013 0.00075 -0.00184
Sr2 -0.00083 0.00292 0.00069
Sr3 0.00193 -0.00073 -0.00373
Sr4 0.00599 -0.00471 0.00127

Cu6 moved by -0.01500 -0.00002 0.00001
O1 0.00119 0.00095 0.00048
O2 -0.00170 -0.00145 -0.00053
O3 0.00211 -0.00067 -0.00180
O4 -0.00082 -0.00040 -0.00030
O5 0.00050 -0.00190 -0.00204
O6 0.00153 0.00175 0.00037
O7 0.00019 -0.00252 0.00295
O8 -0.00110 0.00571 0.00032
O9 0.00127 -0.00153 -0.00114
O10 -0.00183 -0.00152 0.00129
O11 0.00067 0.00139 -0.00128
O12 -0.00010 0.00144 0.00209
O13 -0.03219 0.00277 0.01607
O14 0.00027 0.00047 0.00199
O15 -0.00170 0.00039 -0.00181
O16 -0.01805 -0.00021 0.01299
O17 0.00147 -0.00063 0.00259
O18 -0.00168 -0.00138 -0.00199
O19 -0.00185 0.00011 0.00580
O20 0.00422 0.00227 0.00268
O21 0.00118 0.00105 -0.00149
O22 -0.00004 0.00087 0.00042
O23 -0.00140 0.00159 -0.00431
O24 0.00689 0.00299 0.00264
Si1 0.00017 -0.00406 -0.00107
Si2 0.00008 0.00025 -0.00099
Si3 0.00061 -0.00247 -0.00049
Si4 -0.00278 0.00294 -0.00153
Si5 0.00315 0.00014 0.01255
Cu1 0.00191 -0.00047 0.00105
Cu2 -0.00066 0.00069 -0.00069
Cu3 -0.00082 0.00015 0.00059
Cu4 0.00137 0.00021 -0.00033
Cu5 -0.01289 -0.00706 0.00114
Cu6 0.05167 0.00065 -0.03468
Cu7 -0.00153 -0.00208 0.00124
Cu8 0.00000 -0.00075 0.00074
Se1 0.00323 -0.00310 -0.00158
Se2 0.00855 0.00372 -0.00428
Se3 -0.00915 -0.00011 -0.00458
Sr1 0.00001 0.00010 -0.00109
Sr2 -0.00120 -0.00229 0.00142
Sr3 -0.00228 0.00238 0.00093
Sr4 0.00152 -0.00036 -0.00440

Cu6 moved by -0.00394 0.01447 0.00004
O1 0.00121 0.00085 0.00008
O2 -0.00058 -0.00080 -0.00099
O3 0.00241 -0.00170 -0.00134
O4 -0.00091 -0.00124 -0.00026
O5 0.00033 -0.00185 -0.00247
O6 0.00156 0.00173 0.00033
O7 -0.00528 -0.00497 0.00299
O8 0.00158 0.00367 -0.00243
O9 0.00113 -0.00162 -0.00164
O10 -0.00202 -0.00207 0.00104
O11 0.00153 -0.00035 -0.00084
O12 -0.00012 0.00157 0.00108
O13 -0.01920 0.01605 0.02227
O14 -0.00096 0.00126 0.00139
O15 -0.00053 0.00155 -0.00197
O16 -0.00850 0.01254 0.03326
O17 0.00029 0.00061 0.00110
O18 0.00066 -0.00019 -0.00065
O19 -0.00180 0.00014 0.00576
O20 0.00433 0.00214 0.00253
O21 -0.00025 0.00022 -0.00259
O22 -0.00036 -0.00159 0.00042
O23 -0.00127 0.00208 -0.00395
O24 0.00024 0.00189 0.00144
Si1 0.00004 -0.00411 -0.00094
Si2 0.00020 0.00067 -0.00088
Si3 0.00046 -0.00278 0.00033
Si4 -0.00255 0.00337 -0.00067
Si5 0.00079 -0.00136 0.00181
Cu1 0.00188 -0.00054 0.00107
Cu2 -0.00076 0.00069 -0.00057
Cu3 -0.00185 0.00032 0.00063
Cu4 0.00022 0.00231 0.00483
Cu5 0.00837 0.00520 0.00012
Cu6 0.01236 -0.04753 -0.06912
Cu7 -0.00186 -0.00166 -0.00146
Cu8 0.00039 0.00006 0.00114
Se1 0.00100 0.00607 -0.00221
Se2 0.01053 0.00731 0.01644
Se3 -0.00444 0.00091 -0.00115
Sr1 0.00003 0.00024 -0.00074
Sr2 0.00053 0.00241 0.00015
Sr3 -0.00196 0.00036 0.00023
Sr4 0.00311 -0.00185 -0.00359

Cu6 moved by 0.00394 -0.01447 -0.00004
O1 0.00099 0.00082 0.00095
O2 -0.00035 -0.00059 -0.00204
O3 -0.00081 0.00224 -0.00452
O4 -0.00023 0.00130 -0.00050
O5 0.00051 -0.00134 -0.00196
O6 0.00202 0.00172 0.00011
O7 0.00294 0.00126 0.00094
O8 -0.00187 0.00347 0.00390
O9 0.00143 -0.00151 -0.00017
O10 -0.00189 -0.00152 0.00209
O11 0.00024 0.00250 -0.00092
O12 -0.00027 0.00121 0.00295
O13 0.01110 -0.01378 -0.02405
O14 0.00409 0.00310 -0.00084
O15 -0.00234 -0.00098 -0.00024
O16 0.00036 -0.01401 -0.03639
O17 0.00369 -0.00409 0.00441
O18 -0.00055 -0.00088 -0.00234
O19 -0.00188 -0.00004 0.00617
O20 0.00423 0.00228 0.00324
O21 0.00162 -0.00028 -0.00382
O22 -0.00120 -0.00108 0.00025
O23 -0.00140 0.00017 -0.00344
O24 -0.00004 -0.00100 -0.00028
Si1 -0.00053 -0.00365 -0.00211
Si2 -0.00069 -0.00182 0.00043
Si3 0.00128 -0.00184 -0.00107
Si4 -0.00300 0.00299 -0.00300
Si5 0.00331 -0.00075 0.00533
Cu1 0.00234 0.00011 0.00138
Cu2 -0.00049 0.00078 -0.00051
Cu3 -0.00054 0.00090 0.00021
Cu4 0.00124 -0.00228 -0.00557
Cu5 -0.00495 -0.00487 0.00423
Cu6 -0.01277 0.04632 0.06977
Cu7 0.00219 0.00045 0.00169
Cu8 -0.00070 -0.00016 0.00061
Se1 0.00092 -0.01331 -0.00005
Se2 -0.01137 -0.00110 -0.01139
Se3 -0.00032 0.00226 -0.00067
Sr1 0.00012 0.00060 -0.00219
Sr2 -0.00251 -0.00179 0.00197
Sr3 0.00162 0.00132 -0.00297
Sr4 0.00444 -0.00314 0.00041

Cu6 moved by -0.00002 -0.00444 0.01433
O1 0.00181 0.00037 -0.00073
O2 0.00358 -0.00139 -0.00755
O3 -0.00028 0.00218 -0.00539
O4 -0.00029 -0.00033 -0.00143
O5 0.00029 -0.00082 -0.00525
O6 0.00200 0.00158 -0.00153
O7 -0.00013 -0.00246 0.00328
O8 -0.00160 0.00405 0.00232
O9 0.00108 -0.00173 -0.00269
O10 -0.00193 -0.00156 0.00039
O11 0.00073 0.00139 0.00223
O12 -0.00045 -0.00042 -0.00088
O13 -0.03380 0.02420 0.08433
O14 -0.00118 0.00081 0.00153
O15 -0.00055 0.00576 -0.00251
O16 -0.00620 0.01733 0.11266
O17 -0.00012 -0.00044 0.00128
O18 0.00162 0.00229 0.00338
O19 -0.00193 0.00028 0.00437
O20 0.00437 0.00126 0.00120
O21 -0.00197 -0.00102 -0.00081
O22 -0.00068 -0.00175 0.00213
O23 -0.00089 0.00224 -0.00603
O24 0.00375 0.00142 0.00481
Si1 -0.00016 -0.00391 0.00191
Si2 -0.00070 -0.00164 0.00312
Si3 -0.00016 0.00037 0.00475
Si4 -0.00189 0.00415 0.00099
Si5 -0.01779 -0.01808 0.02267
Cu1 0.00249 -0.00056 0.00216
Cu2 -0.00110 0.00060 -0.00036
Cu3 -0.00073 0.00002 -0.00108
Cu4 0.00144 0.01033 -0.00064
Cu5 -0.00027 -0.00337 -0.00207
Cu6 0.03297 -0.04524 -0.24385
Cu7 0.00357 -0.00407 0.00190
Cu8 0.00020 0.00010 0.00101
Se1 0.00116 -0.00500 -0.00533
Se2 0.01433 0.01566 0.02891
Se3 -0.00387 0.00288 -0.00728
Sr1 -0.00011 0.00017 0.00148
Sr2 -0.00201 -0.00065 0.00058
Sr3 -0.00346 0.00148 0.00088
Sr4 0.00887 -0.00648 0.00112

Cu6 moved by 0.00002 0.00444 -0.01433
O1 0.00040 0.00129 0.00176
O2 -0.00448 -0.00002 0.00446
O3 0.00187 -0.00165 -0.00047
O4 -0.00084 0.00040 0.00066
O5 0.00056 -0.00238 0.00080
O6 0.00159 0.00187 0.00197
O7 -0.00223 -0.00123 0.00065
O8 0.00119 0.00332 -0.00068
O9 0.00147 -0.00139 0.00088
O10 -0.00197 -0.00203 0.00274
O11 0.00102 0.00082 -0.00398
O12 0.00005 0.00318 0.00493
O13 0.02763 -0.02493 -0.09120
O14 0.00428 0.00356 -0.00091
O15 -0.00232 -0.00509 0.00031
O16 -0.00271 -0.01554 -0.10639
O17 0.00407 -0.00310 0.00415
O18 -0.00156 -0.00331 -0.00627
O19 -0.00176 -0.00019 0.00756
O20 0.00419 0.00315 0.00457
O21 0.00338 0.00095 -0.00562
O22 -0.00088 -0.00094 -0.00145
O23 -0.00179 -0.00001 -0.00134
O24 -0.00356 -0.00054 -0.00367
Si1 -0.00035 -0.00384 -0.00497
Si2 0.00018 0.00049 -0.00355
Si3 0.00191 -0.00494 -0.00546
Si4 -0.00365 0.00222 -0.00466
Si5 0.02144 0.01561 -0.01497
Cu1 0.00174 0.00014 0.00030
Cu2 -0.00014 0.00086 -0.00072
Cu3 -0.00165 0.00115 0.00192
Cu4 0.00004 -0.01024 -0.00027
Cu5 0.00380 0.00366 0.00629
Cu6 -0.03387 0.04430 0.24030
Cu7 -0.00330 0.00302 -0.00172
Cu8 -0.00051 -0.00019 0.00074
Se1 0.00089 -0.00243 0.00308
Se2 -0.01541 -0.00988 -0.02449
Se3 -0.00091 0.00036 0.00546
Sr1 0.00025 0.00067 -0.00439
Sr2 0.00001 0.00129 0.00155
Sr3 0.00318 0.00016 -0.00364
Sr4 -0.00123 0.00139 -0.00427

Cu7 moved by 0.01500 0.00002 -0.00001
O1 0.00102 0.00113 -0.00008
O2 -0.00010 -0.00114 -0.00284
O3 0.00648 0.00046 -0.00620
O4 0.00214 0.00071 0.00157
O5 0.00203 0.00110 -0.00538
O6 0.00418 0.00061 -0.00138
O7 -0.00287 -0.00471 0.00257
O8 0.04672 0.02571 0.04123
O9 0.00137 -0.00134 -0.00089
O10 -0.00207 -0.00182 0.00088
O11 0.00279 -0.00221 -0.00611
O12 0.00010 0.00169 0.00087
O13 -0.00114 0.00001 -0.00045
O14 0.00101 0.00325 0.00144
O15 -0.00100 0.00031 -0.00185
O16 -0.00388 -0.00015 -0.00232
O17 0.02528 0.01835 0.02391
O18 0.00015 -0.00084 -0.00220
O19 -0.00254 -0.00054 0.00566
O20 0.00434 0.00186 0.00275
O21 0.00130 -0.00019 -0.00291
O22 -0.00028 -0.00120 0.00111
O23 -0.00406 0.00028 -0.00253
O24 0.00065 0.00060 0.00476
Si1 0.00038 -0.00262 -0.00304
Si2 -0.01281 -0.00242 0.00147
Si3 0.00100 -0.00273 0.00227
Si4 -0.00285 0.00287 -0.00093
Si5 0.00124 -0.00119 0.00513
Cu1 0.00533 -0.00022 0.00366
Cu2 -0.00051 0.00063 -0.00039
Cu3 -0.00205 0.00063 0.00052
Cu4 0.00082 -0.00039 0.00188
Cu5 0.00202 -0.00017 0.00243
Cu6 0.00181 -0.00269 0.00280
Cu7 -0.07147 -0.05019 -0.05676
Cu8 0.00004 -0.00013 0.00117
Se1 -0.00672 0.01386 0.00079
Se2 -0.00695 -0.00218 -0.00425
Se3 -0.00635 0.00112 -0.00556
Sr1 -0.00031 0.00114 -0.00038
Sr2 0.00919 0.00106 -0.00044
Sr3 0.00240 0.00353 -0.00149
Sr4 0.00418 -0.00180 -0.00050

Cu7 moved by -0.01500 -0.00002 0.00001
O1 0.00118 0.00052 0.00112
O2 -0.00075 -0.00027 -0.00028
O3 -0.00502 0.00032 0.00017
O4 -0.00324 -0.00059 -0.00237
O5 -0.00118 -0.00428 0.00091
O6 -0.00057 0.00283 0.00181
O7 0.00059 0.00115 0.00136
O8 -0.04589 -0.01648 -0.03719
O9 0.00118 -0.00178 -0.00092
O10 -0.00184 -0.00176 0.00226
O11 -0.00107 0.00444 0.00441
O12 -0.00050 0.00107 0.00320
O13 -0.00701 0.00264 0.00032
O14 0.00217 0.00117 -0.00099
O15 -0.00186 0.00038 -0.00038
O16 -0.00442 -0.00040 -0.00119
O17 -0.02052 -0.02245 -0.01865
O18 -0.00002 -0.00016 -0.00068
O19 -0.00114 0.00062 0.00628
O20 0.00422 0.00256 0.00304
O21 0.00008 0.00010 -0.00354
O22 -0.00130 -0.00152 -0.00044
O23 0.00137 0.00194 -0.00481
O24 -0.00047 0.00027 -0.00374
Si1 -0.00090 -0.00512 -0.00006
Si2 0.01221 0.00117 -0.00175
Si3 0.00076 -0.00182 -0.00297
Si4 -0.00269 0.00348 -0.00275
Si5 0.00253 -0.00119 0.00218
Cu1 -0.00108 -0.00017 -0.00118
Cu2 -0.00074 0.00084 -0.00068
Cu3 -0.00032 0.00055 0.00032
Cu4 0.00065 0.00047 -0.00282
Cu5 0.00150 0.00048 0.00188
Cu6 -0.00165 0.00058 -0.00338
Cu7 0.07000 0.04714 0.05505
Cu8 -0.00036 0.00004 0.00058
Se1 0.00882 -0.02154 -0.00321
Se2 0.00560 0.00842 0.00914
Se3 0.00170 0.00216 0.00386
Sr1 0.00044 -0.00030 -0.00251
Sr2 -0.01118 -0.00030 0.00261
Sr3 -0.00269 -0.00193 -0.00126
Sr4 0.00340 -0.00328 -0.00273

Cu7 moved by -0.00394 0.01447 0.00004
O1 0.00157 -0.00015 0.00083
O2 -0.00060 -0.00023 -0.00006
O3 -0.00611 0.00386 -0.00399
O4 -0.00464 -0.00211 -0.00029
O5 -0.00068 -0.00600 0.00277
O6 -0.00142 0.00501 0.00177
O7 -0.00140 -0.00162 0.00183
O8 0.02944 0.03250 0.03835
O9 0.00013 -0.00270 -0.00226
O10 -0.00223 -0.00181 0.00153
O11 0.00057 -0.00003 -0.00038
O12 -0.00076 0.00080 0.00286
O13 -0.00540 0.00373 0.00512
O14 -0.00076 -0.00334 0.00257
O15 -0.00124 0.00054 -0.00092
O16 -0.00473 0.00086 -0.00175
O17 0.01086 0.03084 0.02558
O18 -0.00022 -0.00047 -0.00065
O19 -0.00146 0.00070 0.00608
O20 0.00437 0.00300 0.00293
O21 0.00027 0.00029 -0.00287
O22 -0.00128 -0.00038 -0.00013
O23 0.00043 0.00395 -0.00483
O24 0.00092 0.00186 0.00005
Si1 -0.00017 -0.00673 -0.00053
Si2 0.01525 0.00705 -0.01425
Si3 -0.00017 -0.00135 -0.00362
Si4 -0.00199 0.00353 -0.00156
Si5 0.00222 -0.00157 0.00174
Cu1 -0.00280 -0.00113 -0.00247
Cu2 -0.00065 0.00117 -0.00074
Cu3 -0.00135 0.00087 0.00046
Cu4 0.00076 -0.00015 0.00049
Cu5 0.00258 0.00020 0.00144
Cu6 0.00103 -0.00139 -0.00478
Cu7 -0.02826 -0.12996 -0.07032
Cu8 -0.00013 -0.00006 0.00068
Se1 0.00391 0.01365 0.00774
Se2 -0.00869 0.04723 0.01188
Se3 -0.00079 -0.00033 -0.00097
Sr1 0.00005 -0.00137 0.00143
Sr2 -0.00230 0.00063 0.00253
Sr3 0.00229 0.00303 -0.00066
Sr4 0.00358 -0.00242 -0.00267

Cu7 moved by 0.00394 -0.01447 -0.00004
O1 0.00064 0.00181 0.00021
O2 -0.00024 -0.00119 -0.00307
O3 0.00701 -0.00264 -0.00282
O4 0.00348 0.00227 -0.00051
O5 0.00151 0.00279 -0.00720
O6 0.00501 -0.00154 -0.00135
O7 -0.00086 -0.00194 0.00211
O8 -0.02845 -0.02569 -0.03541
O9 0.00242 -0.00043 0.00044
O10 -0.00168 -0.00177 0.00160
O11 0.00113 0.00230 -0.00128
O12 0.00036 0.00196 0.00120
O13 -0.00238 -0.00127 -0.00517
O14 0.00394 0.00775 -0.00211
O15 -0.00161 0.00016 -0.00132
O16 -0.00355 -0.00140 -0.00181
O17 -0.00776 -0.03807 -0.02323
O18 0.00037 -0.00054 -0.00224
O19 -0.00223 -0.00061 0.00584
O20 0.00419 0.00142 0.00284
O21 0.00113 -0.00039 -0.00356
O22 -0.00031 -0.00230 0.00085
O23 -0.00311 -0.00172 -0.00256
O24 -0.00074 -0.00099 0.00114
Si1 -0.00036 -0.00102 -0.00250
Si2 -0.01563 -0.00823 0.01371
Si3 0.00192 -0.00320 0.00290
Si4 -0.00355 0.00284 -0.00212
Si5 0.00151 -0.00084 0.00560
Cu1 0.00701 0.00071 0.00492
Cu2 -0.00060 0.00029 -0.00033
Cu3 -0.00103 0.00030 0.00037
Cu4 0.00072 0.00024 -0.00145
Cu5 0.00093 0.00010 0.00289
Cu6 -0.00077 -0.00089 0.00441
Cu7 0.02855 0.13291 0.07365
Cu8 -0.00019 -0.00003 0.00107
Se1 -0.00175 -0.02126 -0.01000
Se2 0.00718 -0.04165 -0.00754
Se3 -0.00400 0.00359 -0.00089
Sr1 0.00009 0.00221 -0.00433
Sr2 0.00023 -0.00001 -0.00036
Sr3 -0.00254 -0.00136 -0.00208
Sr4 0.00401 -0.00266 -0.00054

Cu7 moved by -0.00002 -0.00444 0.01433
O1 0.00092 0.00126 -0.00091
O2 -0.00004 -0.00152 -0.00422
O3 0.00555 -0.00508 0.00233
O4 0.00274 0.00143 0.00277
O5 0.00129 0.00234 -0.00657
O6 0.00578 0.00106 -0.00033
O7 -0.00319 -0.00642 0.00265
O8 0.03437 0.02613 0.04253
O9 0.00136 -0.00140 -0.00147
O10 -0.00164 -0.00201 -0.00021
O11 0.00133 0.00039 -0.00320
O12 0.00027 0.00160 -0.00011
O13 0.00005 -0.00144 0.00049
O14 0.00253 0.00166 0.00097
O15 -0.00132 0.00017 -0.00298
O16 -0.00333 -0.00057 -0.00179
O17 0.01457 0.01660 0.04490
O18 0.00001 -0.00066 -0.00318
O19 -0.00154 -0.00017 0.00492
O20 0.00518 0.00075 0.00143
O21 -0.00100 0.00038 -0.00310
O22 -0.00095 -0.00059 0.00076
O23 -0.00197 -0.00011 -0.00199
O24 -0.00074 -0.00044 -0.00042
Si1 -0.00390 -0.00155 0.00000
Si2 -0.01464 -0.01550 0.01009
Si3 0.00133 -0.00303 0.00405
Si4 -0.00366 0.00332 0.00080
Si5 0.00145 -0.00068 0.00725
Cu1 0.00644 -0.00013 0.00521
Cu2 -0.00090 0.00035 -0.00019
Cu3 -0.00155 0.00086 0.00095
Cu4 0.00103 -0.00052 0.00302
Cu5 0.00207 0.00079 0.00178
Cu6 -0.00126 -0.00275 0.00216
Cu7 -0.03922 -0.04251 -0.10442
Cu8 -0.00012 -0.00023 0.00161
Se1 -0.00493 0.01170 0.00205
Se2 -0.00930 0.01237 -0.00288
Se3 -0.00045 0.00173 0.00167
Sr1 0.00053 0.00285 0.00243
Sr2 0.00254 0.00087 -0.00488
Sr3 0.00033 0.00094 -0.00508
Sr4 0.00397 -0.00224 0.00105

Cu7 moved by 0.00002 0.00444 -0.01433
O1 0.00129 0.00040 0.00195
O2 -0.00081 0.00010 0.00110
O3 -0.00453 0.00667 -0.00888
O4 -0.00388 -0.00131 -0.00357
O5 -0.00045 -0.00555 0.00210
O6 -0.00220 0.00240 0.00064
O7 0.00089 0.00280 0.00127
O8 -0.03312 -0.01692 -0.03989
O9 0.00119 -0.00173 -0.00035
O10 -0.00226 -0.00156 0.00335
O11 0.00037 0.00188 0.00156
O12 -0.00068 0.00117 0.00419
O13 -0.00825 0.00417 -0.00056
O14 0.00059 0.00271 -0.00043
O15 -0.00154 0.00052 0.00075
O16 -0.00495 0.00001 -0.00168
O17 -0.01083 -0.02188 -0.03988
O18 0.00013 -0.00035 0.00029
O19 -0.00215 0.00026 0.00700
O20 0.00337 0.00368 0.00434
O21 0.00232 -0.00047 -0.00330
O22 -0.00063 -0.00210 -0.00006
O23 -0.00070 0.00236 -0.00542
O24 0.00096 0.00129 0.00154
Si1 0.00345 -0.00624 -0.00304
Si2 0.01424 0.01461 -0.01061
Si3 0.00043 -0.00152 -0.00476
Si4 -0.00188 0.00303 -0.00449
Si5 0.00230 -0.00171 0.00006
Cu1 -0.00225 -0.00027 -0.00277
Cu2 -0.00035 0.00112 -0.00088
Cu3 -0.00083 0.00031 -0.00012
Cu4 0.00044 0.00061 -0.00393
Cu5 0.00145 -0.00048 0.00251
Cu6 0.00154 0.00048 -0.00264
Cu7 0.03859 0.03989 0.10480
Cu8 -0.00021 0.00014 0.00013
Se1 0.00706 -0.01941 -0.00438
Se2 0.00814 -0.00627 0.00772
Se3 -0.00425 0.00155 -0.00344
Sr1 -0.00040 -0.00205 -0.00536
Sr2 -0.00460 -0.00024 0.00705
Sr3 -0.00061 0.00072 0.00234
Sr4 0.00362 -0.00283 -0.00427

Cu8 moved by 0.01500 0.00002 -0.00001
O1 -0.00296 0.00227 -0.00280
O2 -0.00194 0.00001 -0.00109
O3 0.00074 0.00038 -0.00300
O4 -0.00064 0.00005 -0.00065
O5 -0.00176 -0.00063 -0.00329
O6 0.00137 0.00222 0.00032
O7 -0.00058 -0.00136 0.00144
O8 0.00024 0.00357 0.00050
O9 0.00264 -0.00468 0.00153
O10 0.02513 -0.03009 -0.01259
O11 -0.00065 0.00112 -0.00202
O12 0.00110 -0.00110 -0.00016
O13 -0.00419 0.00117 -0.00032
O14 0.00156 0.00207 0.00049
O15 -0.00134 -0.00113 -0.00198
O16 -0.00359 -0.00128 -0.00101
O17 0.00198 -0.00192 0.00287
O18 0.00122 -0.00074 -0.00213
O19 -0.00192 0.00150 0.00649
O20 0.00223 0.00287 0.00403
O21 0.01894 -0.03416 -0.02336
O22 -0.00212 0.00109 -0.00246
O23 -0.00122 0.00133 -0.00316
O24 0.00015 0.00130 0.00222
Si1 0.00040 -0.00500 -0.00273
Si2 0.00007 -0.00122 0.00038
Si3 0.01288 -0.00411 -0.00193
Si4 0.01093 0.00643 -0.02217
Si5 0.00177 0.00191 0.00233
Cu1 0.00183 -0.00034 0.00118
Cu2 -0.00296 -0.00033 0.00157
Cu3 0.01259 0.00768 -0.00249
Cu4 0.01280 0.00494 0.00746
Cu5 0.00113 0.00062 0.00211
Cu6 -0.00012 -0.00049 0.00018
Cu7 0.00041 -0.00056 0.00028
Cu8 -0.09860 0.06005 0.06275
Se1 0.00163 -0.00410 0.00064
Se2 -0.00038 0.00341 0.00277
Se3 0.01023 -0.01013 -0.01254
Sr1 -0.00257 0.00469 0.00186
Sr2 -0.00191 0.00054 0.00044
Sr3 -0.00022 0.00052 -0.00213
Sr4 0.00570 -0.00835 0.00015

Cu8 moved by -0.01500 -0.00002 0.00001
O1 0.00513 -0.00056 0.00380
O2 0.00111 -0.00138 -0.00200
O3 0.00084 0.00020 -0.00290
O4 -0.00051 0.00004 -0.00012
O5 0.00257 -0.00252 -0.00121
O6 0.00220 0.00125 0.00011
O7 -0.00178 -0.00235 0.00250
O8 -0.00064 0.00370 0.00114
O9 -0.00006 0.00147 -0.00328
O10 -0.02955 0.02806 0.01699
O11 0.00242 0.00105 0.00032
O12 -0.00168 0.00379 0.00428
O13 -0.00399 0.00130 0.00002
O14 0.00164 0.00235 -0.00008
O15 -0.00151 0.00174 -0.00028
O16 -0.00470 0.00080 -0.00246
O17 0.00202 -0.00167 0.00260
O18 -0.00100 -0.00032 -0.00075
O19 -0.00177 -0.00136 0.00545
O20 0.00620 0.00152 0.00182
O21 -0.01794 0.03308 0.01627
O22 0.00055 -0.00356 0.00303
O23 -0.00145 0.00091 -0.00423
O24 0.00006 -0.00041 -0.00124
Si1 -0.00087 -0.00281 -0.00035
Si2 -0.00057 0.00002 -0.00078
Si3 -0.01109 -0.00058 0.00125
Si4 -0.01625 0.00035 0.01867
Si5 0.00189 -0.00431 0.00492
Cu1 0.00239 -0.00009 0.00128
Cu2 0.00168 0.00178 -0.00260
Cu3 -0.01426 -0.00591 0.00289
Cu4 -0.01254 -0.00535 -0.00906
Cu5 0.00241 -0.00030 0.00223
Cu6 0.00021 -0.00153 -0.00088
Cu7 0.00001 -0.00073 0.00014
Cu8 0.10011 -0.06099 -0.06090
Se1 0.00040 -0.00329 -0.00304
Se2 -0.00070 0.00275 0.00235
Se3 -0.01537 0.01309 0.01107
Sr1 0.00260 -0.00380 -0.00476
Sr2 -0.00008 0.00006 0.00172
Sr3 -0.00009 0.00116 -0.00059
Sr4 0.00197 0.00333 -0.00335

Cu8 moved by -0.00394 0.01447 0.00004
O1 0.00345 0.00115 0.00340
O2 0.00116 -0.00236 -0.00157
O3 0.00092 0.00024 -0.00307
O4 -0.00073 -0.00001 -0.00034
O5 0.00186 -0.00208 -0.00162
O6 0.00215 0.00052 -0.00050
O7 -0.00170 -0.00255 0.00269
O8 -0.00052 0.00478 0.00175
O9 0.00014 0.00333 -0.00607
O10 -0.04343 0.08431 0.04505
O11 0.00039 0.00087 0.00197
O12 0.00334 0.00505 0.00203
O13 -0.00422 0.00116 -0.00008
O14 0.00158 0.00226 0.00017
O15 -0.00047 -0.00022 -0.00022
O16 -0.00465 -0.00020 -0.00110
O17 0.00201 -0.00173 0.00224
O18 0.00073 -0.00307 -0.00029
O19 -0.00229 -0.00170 0.00530
O20 0.00846 0.00110 -0.00117
O21 -0.01948 0.10418 0.03205
O22 -0.00071 0.00448 0.00259
O23 -0.00181 0.00064 -0.00494
O24 0.00050 -0.00013 -0.00554
Si1 0.00007 -0.00060 0.00101
Si2 -0.00063 0.00006 0.00000
Si3 -0.00680 -0.00107 -0.00053
Si4 -0.01767 -0.01061 0.01596
Si5 0.00145 0.00291 0.00290
Cu1 0.00236 0.00000 0.00125
Cu2 0.00216 0.00054 -0.00040
Cu3 0.00156 0.00147 -0.00255
Cu4 0.00186 -0.00216 -0.00134
Cu5 0.00183 0.00043 0.00194
Cu6 0.00077 -0.00084 -0.00024
Cu7 0.00008 -0.00071 0.00000
Cu8 0.08478 -0.19681 -0.11432
Se1 0.00114 -0.00356 -0.00513
Se2 -0.00052 0.00270 0.00245
Se3 -0.02577 -0.00217 0.02604
Sr1 0.00527 -0.00040 0.00295
Sr2 -0.00024 -0.00077 0.00174
Sr3 -0.00007 0.00174 0.00020
Sr4 0.00170 0.00983 -0.00467

Cu8 moved by 0.00394 -0.01447 -0.00004
O1 -0.00119 0.00051 -0.00228
O2 -0.00202 0.00096 -0.00153
O3 0.00065 0.00033 -0.00284
O4 -0.00041 0.00010 -0.00045
O5 -0.00102 -0.00111 -0.00283
O6 0.00144 0.00293 0.00093
O7 -0.00064 -0.00114 0.00126
O8 0.00012 0.00250 -0.00013
O9 0.00244 -0.00647 0.00422
O10 0.03616 -0.08264 -0.03714
O11 0.00135 0.00135 -0.00369
O12 -0.00367 -0.00228 0.00203
O13 -0.00397 0.00131 -0.00023
O14 0.00161 0.00216 0.00024
O15 -0.00236 0.00089 -0.00198
O16 -0.00366 -0.00039 -0.00238
O17 0.00198 -0.00185 0.00322
O18 -0.00057 0.00204 -0.00254
O19 -0.00139 0.00180 0.00664
O20 0.00006 0.00330 0.00695
O21 0.02364 -0.11287 -0.04379
O22 -0.00090 -0.00701 -0.00194
O23 -0.00086 0.00160 -0.00247
O24 -0.00038 0.00101 0.00654
Si1 -0.00057 -0.00717 -0.00405
Si2 0.00013 -0.00123 -0.00041
Si3 0.00855 -0.00348 -0.00016
Si4 0.01202 0.01702 -0.01952
Si5 0.00232 -0.00529 0.00435
Cu1 0.00187 -0.00043 0.00121
Cu2 -0.00342 0.00091 -0.00068
Cu3 -0.00386 -0.00033 0.00331
Cu4 -0.00029 0.00225 0.00047
Cu5 0.00172 -0.00012 0.00239
Cu6 -0.00069 -0.00116 -0.00044
Cu7 0.00034 -0.00059 0.00043
Cu8 -0.08497 0.20014 0.11679
Se1 0.00085 -0.00387 0.00277
Se2 -0.00055 0.00346 0.00267
Se3 0.02136 0.00519 -0.02807
Sr1 -0.00510 0.00124 -0.00584
Sr2 -0.00175 0.00137 0.00043
Sr3 -0.00024 -0.00006 -0.00290
Sr4 0.00585 -0.01485 0.00142

Cu8 moved by -0.00002 -0.00444 0.01433
O1 -0.00184 0.00282 -0.00088
O2 -0.00194 0.00252 0.00157
O3 0.00035 0.00066 -0.00467
O4 -0.00057 0.00022 -0.00276
O5 -0.00129 0.00027 -0.00485
O6 0.00193 0.00158 -0.00072
O7 -0.00071 -0.00124 0.00082
O8 0.00021 0.00299 0.00024
O9 0.00210 -0.00129 0.00049
O10 -0.01248 0.01534 0.02760
O11 0.00344 0.00083 -0.00188
O12 -0.00505 0.00263 0.00438
O13 -0.00436 0.00117 -0.00122
O14 0.00188 0.00253 -0.00110
O15 -0.00166 0.00107 0.00191
O16 -0.00401 0.00005 -0.00037
O17 0.00153 -0.00125 0.00153
O18 0.00095 -0.00100 0.00041
O19 -0.00125 0.00029 0.00586
O20 0.00482 0.00146 0.00187
O21 -0.00883 0.01032 0.01929
O22 0.00101 -0.00301 0.00120
O23 -0.00120 0.00126 -0.00568
O24 -0.00138 -0.00096 0.00109
Si1 -0.00083 -0.00405 0.00059
Si2 -0.00022 -0.00158 0.00271
Si3 0.00825 -0.00872 -0.00138
Si4 -0.01395 0.00411 0.00983
Si5 0.00240 -0.00328 -0.00126
Cu1 0.00241 -0.00075 0.00194
Cu2 -0.00378 0.00023 -0.00175
Cu3 -0.00969 -0.00466 0.00112
Cu4 0.00476 0.00073 -0.00049
Cu5 0.00186 -0.00047 0.00255
Cu6 -0.00003 -0.00079 -0.00018
Cu7 0.00052 -0.00075 0.00097
Cu8 0.04125 -0.04239 -0.07778
Se1 0.00023 -0.00407 0.00240
Se2 -0.00023 0.00278 0.00447
Se3 -0.01121 0.01779 0.00813
Sr1 0.00355 0.00716 0.00310
Sr2 -0.00029 0.00022 0.00519
Sr3 -0.00020 0.00101 0.00151
Sr4 0.00359 -0.00176 -0.00584

Cu8 moved by 0.00002 0.00444 -0.01433
O1 0.00400 -0.00116 0.00189
O2 0.00108 -0.00390 -0.00465
O3 0.00122 -0.00009 -0.00123
O4 -0.00056 -0.00013 0.00197
O5 0.00209 -0.00344 0.00039
O6 0.00165 0.00191 0.00117
O7 -0.00162 -0.00246 0.00312
O8 -0.00061 0.00430 0.00136
O9 0.00050 -0.00190 -0.00208
O10 0.00806 -0.01811 -0.02422
O11 -0.00163 0.00133 0.00019
O12 0.00450 0.00004 -0.00034
O13 -0.00382 0.00130 0.00092
O14 0.00132 0.00188 0.00151
O15 -0.00120 -0.00044 -0.00417
O16 -0.00428 -0.00058 -0.00311
O17 0.00246 -0.00233 0.00394
O18 -0.00076 -0.00004 -0.00330
O19 -0.00243 -0.00013 0.00611
O20 0.00361 0.00296 0.00402
O21 0.01042 -0.01076 -0.02577
O22 -0.00264 0.00053 -0.00055
O23 -0.00146 0.00099 -0.00169
O24 0.00155 0.00189 -0.00002
Si1 0.00034 -0.00379 -0.00370
Si2 -0.00028 0.00038 -0.00313
Si3 -0.00634 0.00409 0.00060
Si4 0.00850 0.00261 -0.01377
Si5 0.00134 0.00090 0.00854
Cu1 0.00181 0.00032 0.00052
Cu2 0.00244 0.00123 0.00068
Cu3 0.00762 0.00604 -0.00035
Cu4 -0.00334 -0.00071 -0.00039
Cu5 0.00168 0.00080 0.00179
Cu6 0.00012 -0.00121 -0.00049
Cu7 -0.00010 -0.00054 -0.00055
Cu8 -0.04131 0.04179 0.07913
Se1 0.00178 -0.00336 -0.00476
Se2 -0.00084 0.00339 0.00065
Se3 0.00641 -0.01511 -0.00954
Sr1 -0.00347 -0.00623 -0.00605
Sr2 -0.00173 0.00038 -0.00306
Sr3 -0.00011 0.00068 -0.00424
Sr4 0.00405 -0.00332 0.00266

Se1 moved by 0.01500 0.00002 -0.00001
O1 0.00073 0.00001 0.00209
O2 -0.00099 -0.00104 -0.00078
O3 0.00336 0.00030 -0.00482
O4 0.00603 0.00345 0.01223
O5 0.00291 -0.00288 0.00139
O6 0.00343 0.00392 0.00244
O7 0.32544 0.13348 -0.00705
O8 0.09278 -0.05580 -0.00685
O9 0.00126 -0.00182 0.00256
O10 -0.00191 -0.00005 0.00523
O11 0.05097 0.00445 0.01943
O12 -0.00107 0.00164 0.00747
O13 -0.00353 0.00404 -0.00072
O14 -0.00391 0.00218 -0.00059
O15 -0.00112 0.00038 -0.00096
O16 -0.00417 -0.00024 -0.00161
O17 0.00114 -0.00195 0.00428
O18 -0.00479 -0.00196 -0.00233
O19 -0.00231 -0.00012 0.00674
O20 0.00407 0.00362 0.00492
O21 0.00115 -0.00400 -0.00376
O22 -0.00479 -0.00594 0.00005
O23 -0.00078 0.00107 -0.00009
O24 -0.00482 -0.00619 -0.00606
Si1 -0.00024 -0.00500 -0.00553
Si2 -0.01169 -0.00401 -0.00372
Si3 0.00197 -0.00044 -0.00369
Si4 -0.00356 0.00241 -0.00688
Si5 0.00470 -0.00145 0.00299
Cu1 0.00308 0.00017 0.00117
Cu2 0.00022 0.00099 -0.00130
Cu3 0.00531 -0.00173 -0.00724
Cu4 -0.00182 -0.00699 0.00746
Cu5 0.02110 0.00532 0.00598
Cu6 -0.00216 -0.00157 -0.00040
Cu7 -0.00739 0.00035 -0.00567
Cu8 0.00043 0.00029 0.00016
Se1 -0.50630 -0.07653 -0.00376
Se2 0.00483 0.00033 0.00444
Se3 0.00250 0.01656 0.00399
Sr1 -0.00002 -0.00012 -0.00341
Sr2 0.02819 -0.01832 -0.01270
Sr3 0.00126 0.01290 -0.01444
Sr4 0.00050 0.00029 0.00930

Se1 moved by -0.01500 -0.00002 0.00001
O1 0.00146 0.00165 -0.00107
O2 0.00013 -0.00040 -0.00239
O3 -0.00187 0.00022 -0.00113
O4 -0.00690 -0.00333 -0.01312
O5 -0.00210 -0.00029 -0.00587
O6 0.00015 -0.00050 -0.00204
O7 -0.30238 -0.12047 0.00894
O8 -0.09246 0.06014 0.00815
O9 0.00131 -0.00130 -0.00437
O10 -0.00192 -0.00354 -0.00205
O11 -0.04872 -0.00242 -0.02181
O12 0.00067 0.00107 -0.00338
O13 -0.00475 -0.00156 0.00035
O14 0.00700 0.00218 0.00107
O15 -0.00183 0.00033 -0.00126
O16 -0.00419 -0.00036 -0.00190
O17 0.00279 -0.00171 0.00115
O18 0.00490 0.00090 -0.00064
O19 -0.00136 0.00021 0.00519
O20 0.00448 0.00079 0.00086
O21 0.00027 0.00397 -0.00271
O22 0.00291 0.00325 0.00061
O23 -0.00187 0.00117 -0.00728
O24 0.00504 0.00710 0.00726
Si1 -0.00027 -0.00273 0.00249
Si2 0.01128 0.00289 0.00353
Si3 -0.00017 -0.00410 0.00301
Si4 -0.00202 0.00397 0.00316
Si5 -0.00082 -0.00090 0.00444
Cu1 0.00116 -0.00059 0.00131
Cu2 -0.00148 0.00047 0.00024
Cu3 -0.00739 0.00298 0.00800
Cu4 0.00315 0.00765 -0.00867
Cu5 -0.01777 -0.00500 -0.00177
Cu6 0.00236 -0.00044 -0.00033
Cu7 0.00812 -0.00135 0.00635
Cu8 -0.00079 -0.00036 0.00159
Se1 0.48133 0.05534 0.00535
Se2 -0.00577 0.00590 0.00065
Se3 -0.00720 -0.01358 -0.00580
Sr1 0.00015 0.00098 0.00050
Sr2 -0.02991 0.01855 0.01434
Sr3 -0.00165 -0.01125 0.01163
Sr4 0.00693 -0.00554 -0.01258

Se1 moved by -0.00394 0.01447 0.00004
O1 0.00157 0.00111 0.00008
O2 -0.00026 -0.00058 -0.00298
O3 -0.00261 0.00270 -0.00650
O4 0.00027 0.01036 -0.00262
O5 0.00034 0.00046 -0.00448
O6 0.00219 0.00179 -0.00095
O7 0.05255 0.08102 -0.00906
O8 -0.10548 0.18932 0.02971
O9 0.00096 -0.00137 -0.00083
O10 -0.00169 -0.00224 0.00102
O11 -0.01644 0.05059 -0.04255
O12 0.00030 0.00055 -0.00427
O13 0.00111 0.00058 -0.00216
O14 0.00053 0.00232 0.00378
O15 -0.00322 0.00165 -0.00051
O16 -0.00493 -0.00561 -0.00095
O17 0.00303 -0.00529 0.00268
O18 -0.00164 -0.00295 -0.00422
O19 -0.00202 -0.00004 0.00503
O20 0.00442 0.00087 0.00193
O21 -0.00067 -0.00036 -0.00253
O22 -0.00084 0.00205 0.00087
O23 0.00008 -0.00100 -0.00598
O24 -0.00018 -0.00340 0.00193
Si1 -0.00041 -0.00329 0.00106
Si2 0.00112 -0.00419 0.00579
Si3 -0.00082 -0.00355 0.00158
Si4 -0.00201 0.00533 -0.00086
Si5 0.00373 -0.00201 0.00640
Cu1 0.00264 -0.00001 0.00199
Cu2 -0.00067 0.00048 -0.00025
Cu3 0.00085 -0.00151 0.00017
Cu4 -0.00040 0.02250 -0.03504
Cu5 0.00847 0.00430 0.00444
Cu6 0.00008 0.00854 0.00131
Cu7 0.01943 0.02122 0.02438
Cu8 -0.00068 -0.00006 0.00070
Se1 0.06203 -0.38534 0.03749
Se2 -0.00701 0.00637 -0.00507
Se3 0.00234 0.00718 -0.00455
Sr1 0.00026 0.00121 -0.00097
Sr2 -0.02329 -0.00748 0.00906
Sr3 0.00389 0.00903 -0.01112
Sr4 0.00306 -0.00123 0.00703

Se1 moved by 0.00394 -0.01447 -0.00004
O1 0.00066 0.00055 0.00095
O2 -0.00056 -0.00075 -0.00014
O3 0.00421 -0.00238 0.00072
O4 -0.00136 -0.01047 0.00161
O5 0.00046 -0.00363 -0.00002
O6 0.00137 0.00161 0.00136
O7 -0.05210 -0.08509 0.01247
O8 0.11333 -0.20745 -0.03425
O9 0.00158 -0.00177 -0.00099
O10 -0.00219 -0.00142 0.00220
O11 0.01829 -0.04888 0.04087
O12 -0.00069 0.00209 0.00807
O13 -0.00932 0.00215 0.00158
O14 0.00283 0.00221 -0.00347
O15 0.00030 -0.00084 -0.00167
O16 -0.00331 0.00525 -0.00252
O17 0.00091 0.00166 0.00270
O18 0.00193 0.00206 0.00140
O19 -0.00165 0.00014 0.00692
O20 0.00413 0.00350 0.00384
O21 0.00197 0.00025 -0.00385
O22 -0.00092 -0.00496 -0.00010
O23 -0.00276 0.00323 -0.00142
O24 0.00039 0.00429 -0.00076
Si1 -0.00009 -0.00445 -0.00410
Si2 -0.00140 0.00315 -0.00606
Si3 0.00248 -0.00108 -0.00222
Si4 -0.00343 0.00119 -0.00284
Si5 -0.00010 -0.00063 0.00095
Cu1 0.00157 -0.00043 0.00047
Cu2 -0.00059 0.00098 -0.00081
Cu3 -0.00291 0.00263 0.00049
Cu4 0.00173 -0.02188 0.03436
Cu5 -0.00540 -0.00415 -0.00019
Cu6 0.00014 -0.01078 -0.00199
Cu7 -0.01880 -0.02248 -0.02396
Cu8 0.00041 0.00003 0.00100
Se1 -0.07150 0.40424 -0.03251
Se2 0.00591 -0.00034 0.01015
Se3 -0.00717 -0.00370 0.00267
Sr1 -0.00012 -0.00035 -0.00201
Sr2 0.02148 0.00841 -0.00696
Sr3 -0.00418 -0.00759 0.00853
Sr4 0.00450 -0.00414 -0.01051

Se1 moved by -0.00002 -0.00444 0.01433
O1 0.00103 0.00253 -0.00380
O2 0.00081 -0.00310 -0.00487
O3 -0.00223 -0.00131 -0.00557
O4 0.00087 -0.00477 -0.01360
O5 -0.00285 0.00130 -0.01134
O6 0.00229 -0.00318 -0.00550
O7 -0.05603 -0.05278 0.05211
O8 0.01304 -0.02046 0.03473
O9 0.00080 0.00050 -0.00708
O10 -0.00262 -0.00132 -0.00712
O11 0.04848 -0.05236 0.30312
O12 0.00023 0.00439 -0.00257
O13 -0.00839 -0.00100 -0.00224
O14 0.00156 0.00290 0.00044
O15 0.00539 -0.00712 -0.00728
O16 -0.00457 -0.00081 0.00137
O17 0.00104 0.00084 0.00108
O18 0.00128 -0.00094 0.00482
O19 -0.00188 -0.00081 0.00182
O20 0.00529 0.00016 -0.00224
O21 -0.00240 0.00105 0.00025
O22 0.00226 -0.00014 0.00977
O23 -0.00153 0.00086 -0.00696
O24 0.00488 0.00455 0.00914
Si1 -0.00219 -0.00006 0.00614
Si2 0.00957 0.00597 0.01839
Si3 0.00094 -0.00467 0.00965
Si4 -0.00357 0.00007 0.01092
Si5 -0.00244 0.00662 0.00151
Cu1 0.00365 -0.00097 0.00318
Cu2 -0.00193 0.00016 0.00080
Cu3 -0.02747 0.00431 0.00672
Cu4 0.01365 -0.04104 0.02078
Cu5 -0.00517 -0.00253 -0.00320
Cu6 0.00064 -0.00490 -0.00541
Cu7 -0.00303 0.00193 -0.00043
Cu8 0.00173 -0.00352 0.00348
Se1 0.01515 0.15936 -0.42895
Se2 0.00726 0.00165 0.01066
Se3 -0.00617 -0.00701 -0.01010
Sr1 0.00027 0.00114 0.00635
Sr2 -0.01250 0.01155 -0.00287
Sr3 -0.00616 -0.01226 0.00665
Sr4 0.01103 0.01524 0.00725

Se1 moved by 0.00002 0.00444 -0.01433
O1 0.00118 -0.00087 0.00482
O2 -0.00164 0.00175 0.00179
O3 0.00382 0.00191 -0.00051
O4 -0.00188 0.00499 0.01271
O5 0.00374 -0.00445 0.00684
O6 0.00132 0.00668 0.00592
O7 0.05442 0.04919 -0.04667
O8 -0.01377 0.02830 -0.03255
O9 0.00174 -0.00365 0.00520
O10 -0.00128 -0.00231 0.01018
O11 -0.04414 0.04916 -0.27331
O12 -0.00059 -0.00169 0.00639
O13 0.00021 0.00361 0.00188
O14 0.00173 0.00156 -0.00013
O15 -0.00817 0.00775 0.00503
O16 -0.00374 0.00026 -0.00473
O17 0.00291 -0.00440 0.00430
O18 -0.00105 -0.00003 -0.00748
O19 -0.00181 0.00092 0.01006
O20 0.00328 0.00419 0.00794
O21 0.00362 -0.00113 -0.00652
O22 -0.00394 -0.00269 -0.00889
O23 -0.00115 0.00138 -0.00056
O24 -0.00461 -0.00363 -0.00787
Si1 0.00172 -0.00772 -0.00906
Si2 -0.01037 -0.00734 -0.01892
Si3 0.00071 -0.00001 -0.01027
Si4 -0.00195 0.00637 -0.01447
Si5 0.00608 -0.00902 0.00563
Cu1 0.00059 0.00053 -0.00068
Cu2 0.00068 0.00130 -0.00186
Cu3 0.02475 -0.00310 -0.00590
Cu4 -0.01211 0.04126 -0.02147
Cu5 0.00841 0.00272 0.00744
Cu6 -0.00056 0.00284 0.00460
Cu7 0.00361 -0.00311 0.00120
Cu8 -0.00202 0.00340 -0.00176
Se1 -0.01550 -0.16251 0.39285
Se2 -0.00838 0.00450 -0.00558
Se3 0.00140 0.01033 0.00799
Sr1 -0.00012 -0.00027 -0.00920
Sr2 0.01026 -0.01085 0.00539
Sr3 0.00594 0.01401 -0.00920
Sr4 -0.00335 -0.02011 -0.01055

Se2 moved by 0.01500 0.00002 -0.00001
O1 0.00282 -0.00034 0.00137
O2 0.00001 -0.00016 -0.00162
O3 0.00230 0.00440 -0.00226
O4 -0.00975 0.00306 0.00014
O5 0.00285 -0.00363 -0.00580
O6 0.00348 0.00516 -0.00001
O7 -0.00371 0.00098 0.00219
O8 -0.00430 0.00324 0.00032
O9 -0.00294 -0.00229 -0.00434
O10 -0.00292 -0.00163 -0.00013
O11 -0.00011 0.00116 -0.00409
O12 -0.00133 0.00067 0.00113
O13 0.17243 0.07274 0.13812
O14 0.14876 0.06048 -0.11056
O15 -0.00051 0.00138 -0.00249
O16 -0.00205 -0.00036 -0.00234
O17 0.11187 -0.10578 0.01186
O18 0.00024 -0.00040 -0.00167
O19 -0.00146 -0.00079 0.00664
O20 0.00371 0.00181 0.00348
O21 0.00014 -0.00042 -0.00272
O22 0.00090 -0.00398 0.00204
O23 -0.00461 -0.00270 -0.00222
O24 -0.00240 -0.00001 0.00186
Si1 -0.00217 -0.00150 -0.00415
Si2 0.00449 -0.01304 -0.00465
Si3 -0.00042 -0.00209 -0.00444
Si4 0.00117 0.00245 0.00027
Si5 0.00013 -0.00339 0.00501
Cu1 0.00172 -0.00024 0.00167
Cu2 -0.00146 0.00091 -0.00063
Cu3 -0.00214 0.00066 0.00051
Cu4 0.00095 0.00007 0.00037
Cu5 0.00802 -0.00401 -0.02350
Cu6 -0.00879 0.00779 0.01773
Cu7 -0.00608 -0.01070 -0.01214
Cu8 0.00001 0.00001 0.00121
Se1 0.00628 -0.00896 0.00540
Se2 -0.48128 -0.01166 -0.01035
Se3 -0.00314 0.00256 -0.00224
Sr1 -0.00189 -0.00064 0.00750
Sr2 0.00745 0.01418 -0.00047
Sr3 0.05924 -0.00282 -0.00609
Sr4 0.00449 -0.00216 0.00007

Se2 moved by -0.01500 -0.00002 0.00001
O1 -0.00059 0.00197 -0.00039
O2 -0.00085 -0.00128 -0.00153
O3 -0.00066 -0.00382 -0.00361
O4 0.00865 -0.00286 -0.00086
O5 -0.00203 0.00035 0.00124
O6 0.00015 -0.00165 0.00045
O7 0.00145 -0.00461 0.00175
O8 0.00392 0.00405 0.00132
O9 0.00545 -0.00082 0.00256
O10 -0.00099 -0.00195 0.00324
O11 0.00186 0.00108 0.00233
O12 0.00094 0.00210 0.00293
O13 -0.17074 -0.06385 -0.12575
O14 -0.15341 -0.06216 0.12179
O15 -0.00235 -0.00069 0.00021
O16 -0.00627 -0.00017 -0.00111
O17 -0.10995 0.10912 -0.00695
O18 -0.00011 -0.00060 -0.00120
O19 -0.00223 0.00086 0.00528
O20 0.00488 0.00261 0.00227
O21 0.00124 0.00033 -0.00372
O22 -0.00246 0.00127 -0.00136
O23 0.00193 0.00488 -0.00513
O24 0.00259 0.00085 -0.00071
Si1 0.00164 -0.00628 0.00107
Si2 -0.00513 0.01175 0.00416
Si3 0.00212 -0.00244 0.00373
Si4 -0.00675 0.00393 -0.00392
Si5 0.00365 0.00104 0.00238
Cu1 0.00254 -0.00019 0.00080
Cu2 0.00024 0.00058 -0.00042
Cu3 -0.00025 0.00052 0.00034
Cu4 0.00052 -0.00001 -0.00126
Cu5 -0.00446 0.00409 0.02742
Cu6 0.00897 -0.00999 -0.01889
Cu7 0.00646 0.00901 0.01222
Cu8 -0.00032 -0.00011 0.00055
Se1 -0.00433 0.00156 -0.00771
Se2 0.48052 0.01122 -0.00646
Se3 -0.00160 0.00069 0.00046
Sr1 0.00207 0.00143 -0.01027
Sr2 -0.00943 -0.01359 0.00263
Sr3 -0.05995 0.00469 0.00338
Sr4 0.00309 -0.00290 -0.00325

Se2 moved by -0.00394 0.01447 0.00004
O1 -0.00077 0.00428 -0.00001
O2 -0.00039 -0.00138 -0.00258
O3 0.00486 -0.00730 -0.00892
O4 0.00239 -0.00111 -0.00102
O5 -0.00006 -0.00238 -0.00384
O6 0.00267 -0.00820 0.00033
O7 -0.00476 -0.00240 0.00244
O8 0.00067 -0.00196 -0.00055
O9 0.00598 0.00300 0.00522
O10 -0.00122 -0.00150 0.00416
O11 0.00146 0.00042 -0.00022
O12 0.00143 0.00359 0.00231
O13 0.01512 0.05352 0.03393
O14 0.02721 0.07082 -0.03641
O15 -0.00190 -0.00092 0.00187
O16 -0.00386 -0.00051 -0.00099
O17 -0.14658 0.26090 -0.01166
O18 0.00054 -0.00092 -0.00059
O19 -0.00394 -0.00212 0.00696
O20 0.00245 0.00232 0.00496
O21 0.00105 -0.00045 -0.00376
O22 -0.00063 -0.00365 0.00122
O23 -0.00426 -0.00453 -0.00220
O24 0.00139 -0.00042 -0.00365
Si1 0.00583 0.00232 -0.00706
Si2 -0.01685 0.01518 0.00746
Si3 0.00229 -0.00441 0.00725
Si4 -0.00477 0.00095 -0.00589
Si5 0.00056 0.00021 0.00215
Cu1 0.00630 0.00330 0.00202
Cu2 -0.00032 -0.00101 -0.00200
Cu3 -0.00125 0.00014 -0.00014
Cu4 0.00054 -0.00012 -0.00053
Cu5 0.00175 -0.00087 -0.00272
Cu6 0.00195 0.00058 0.00884
Cu7 -0.00346 0.04502 0.02588
Cu8 0.00012 -0.00035 0.00039
Se1 -0.00308 0.00044 -0.00350
Se2 0.12426 -0.42401 -0.00210
Se3 -0.00212 0.00346 0.00211
Sr1 0.00005 0.00300 -0.02186
Sr2 0.00527 0.01164 0.00000
Sr3 -0.02000 -0.01274 0.00525
Sr4 0.00409 -0.00188 -0.00255

Se2 moved by 0.00394 -0.01447 -0.00004
O1 0.00298 -0.00268 0.00098
O2 -0.00046 -0.00004 -0.00048
O3 -0.00326 0.00733 0.00336
O4 -0.00364 0.00099 0.00016
O5 0.00086 -0.00094 -0.00054
O6 0.00079 0.01165 0.00017
O7 0.00223 -0.00143 0.00157
O8 -0.00094 0.00913 0.00220
O9 -0.00339 -0.00611 -0.00704
O10 -0.00268 -0.00208 -0.00102
O11 0.00030 0.00176 -0.00151
O12 -0.00182 -0.00084 0.00179
O13 -0.02391 -0.05094 -0.03389
O14 -0.02495 -0.06548 0.03734
O15 -0.00095 0.00161 -0.00407
O16 -0.00446 0.00000 -0.00247
O17 0.13444 -0.23797 0.01280
O18 -0.00042 -0.00007 -0.00223
O19 0.00029 0.00226 0.00499
O20 0.00613 0.00218 0.00079
O21 0.00035 0.00035 -0.00269
O22 -0.00091 0.00089 -0.00055
O23 0.00162 0.00690 -0.00525
O24 -0.00110 0.00136 0.00479
Si1 -0.00626 -0.01023 0.00401
Si2 0.01684 -0.01608 -0.00802
Si3 -0.00062 -0.00004 -0.00805
Si4 -0.00080 0.00543 0.00223
Si5 0.00318 -0.00261 0.00507
Cu1 -0.00216 -0.00377 0.00043
Cu2 -0.00090 0.00250 0.00094
Cu3 -0.00114 0.00104 0.00097
Cu4 0.00093 0.00018 -0.00036
Cu5 0.00192 0.00108 0.00662
Cu6 -0.00166 -0.00288 -0.00998
Cu7 0.00357 -0.04619 -0.02598
Cu8 -0.00043 0.00026 0.00135
Se1 0.00509 -0.00753 0.00118
Se2 -0.10774 0.40342 0.01169
Se3 -0.00269 -0.00024 -0.00384
Sr1 0.00015 -0.00233 0.01887
Sr2 -0.00730 -0.01079 0.00223
Sr3 0.01944 0.01415 -0.00787
Sr4 0.00351 -0.00319 -0.00071

Se2 moved by -0.00002 -0.00444 0.01433
O1 0.00059 -0.00116 -0.00518
O2 0.00024 -0.00388 -0.00646
O3 -0.00003 0.00161 0.00213
O4 0.00502 0.00388 0.00765
O5 -0.00037 -0.00185 -0.00088
O6 0.00375 0.00550 0.00165
O7 -0.00130 -0.00146 -0.00111
O8 -0.00138 0.00586 0.00007
O9 -0.00125 -0.00236 -0.00201
O10 -0.00181 -0.00183 -0.00226
O11 0.00011 0.00221 -0.00520
O12 0.00085 0.00133 -0.00243
O13 0.09498 0.04979 0.15964
O14 -0.13086 -0.07671 0.18744
O15 -0.00134 0.00102 -0.00538
O16 -0.00523 -0.00084 -0.00524
O17 0.04785 -0.09496 0.06552
O18 0.00113 -0.00136 -0.00856
O19 -0.00130 -0.00028 0.00606
O20 0.00716 0.00353 0.00111
O21 0.00173 0.00061 -0.00524
O22 -0.00149 0.00170 -0.00273
O23 -0.00124 0.00027 0.00328
O24 -0.00283 -0.00013 0.00010
Si1 -0.00502 -0.00671 -0.00443
Si2 -0.00859 0.00128 -0.01059
Si3 -0.00191 0.00146 0.00911
Si4 -0.00432 0.00302 0.00413
Si5 0.00349 -0.00037 0.01129
Cu1 0.00303 0.00025 -0.00012
Cu2 -0.00044 0.00070 -0.00174
Cu3 -0.00104 0.00114 0.00234
Cu4 0.00082 0.00001 0.00159
Cu5 -0.01309 0.00183 0.03583
Cu6 0.00694 0.01330 0.02658
Cu7 -0.00464 -0.00621 -0.00985
Cu8 -0.00006 -0.00002 0.00291
Se1 0.00373 -0.01161 0.00493
Se2 0.00597 0.12415 -0.45389
Se3 -0.00234 -0.00017 0.00050
Sr1 0.00341 -0.00718 0.01598
Sr2 -0.00692 -0.01548 -0.00115
Sr3 0.00492 0.01268 -0.01767
Sr4 0.00306 -0.00256 0.00225

Se2 moved by 0.00002 0.00444 -0.01433
O1 0.00162 0.00283 0.00610
O2 -0.00106 0.00241 0.00321
O3 0.00171 -0.00132 -0.00802
O4 -0.00606 -0.00390 -0.00838
O5 0.00120 -0.00141 -0.00372
O6 -0.00012 -0.00205 -0.00131
O7 -0.00090 -0.00212 0.00518
O8 0.00093 0.00153 0.00166
O9 0.00377 -0.00076 0.00004
O10 -0.00207 -0.00174 0.00528
O11 0.00159 0.00002 0.00346
O12 -0.00125 0.00142 0.00640
O13 -0.09627 -0.04268 -0.15371
O14 0.12046 0.07389 -0.17533
O15 -0.00153 -0.00033 0.00302
O16 -0.00308 0.00025 0.00168
O17 -0.04642 0.09528 -0.05908
O18 -0.00099 0.00039 0.00574
O19 -0.00239 0.00038 0.00577
O20 0.00142 0.00087 0.00453
O21 -0.00036 -0.00069 -0.00120
O22 -0.00006 -0.00431 0.00344
O23 -0.00141 0.00208 -0.01071
O24 0.00306 0.00101 0.00128
Si1 0.00449 -0.00110 0.00156
Si2 0.00790 -0.00235 0.01039
Si3 0.00370 -0.00601 -0.00965
Si4 -0.00125 0.00335 -0.00759
Si5 0.00023 -0.00198 -0.00372
Cu1 0.00125 -0.00066 0.00268
Cu2 -0.00080 0.00083 0.00076
Cu3 -0.00133 0.00003 -0.00149
Cu4 0.00065 0.00009 -0.00245
Cu5 0.01632 -0.00183 -0.03197
Cu6 -0.00670 -0.01521 -0.02771
Cu7 0.00499 0.00438 0.00979
Cu8 -0.00027 -0.00008 -0.00112
Se1 -0.00155 0.00409 -0.00731
Se2 0.00207 -0.11866 0.44126
Se3 -0.00246 0.00340 -0.00242
Sr1 -0.00331 0.00809 -0.01879
Sr2 0.00490 0.01608 0.00307
Sr3 -0.00519 -0.01099 0.01469
Sr4 0.00455 -0.00252 -0.00533

Se3 moved by 0.01500 0.00002 -0.00001
O1 0.00446 0.00182 0.00369
O2 0.00124 -0.00318 -0.00483
O3 0.00254 -0.00023 -0.00195
O4 -0.00254 -0.00145 -0.00025
O5 0.00067 -0.00220 -0.00201
O6 0.00075 0.00156 0.00055
O7 -0.00266 -0.00559 0.00313
O8 -0.00325 0.00182 -0.00023
O9 0.00103 -0.00122 -0.00155
O10 -0.00171 -0.00236 0.00004
O11 0.00067 -0.00039 -0.00127
O12 -0.00018 0.00082 0.00075
O13 -0.00544 0.00171 0.00042
O14 0.00288 0.00269 0.00014
O15 -0.00454 0.00177 -0.00331
O16 -0.00905 0.00001 -0.00244
O17 0.00387 -0.00269 0.00227
O18 0.00233 0.00961 -0.00967
O19 -0.00193 -0.00051 0.00694
O20 0.00382 0.00190 0.00233
O21 0.17716 0.01808 -0.10878
O22 0.06021 -0.04559 0.01703
O23 -0.00306 0.00154 -0.00493
O24 0.16270 0.04352 0.14359
Si1 0.00156 -0.00356 -0.00123
Si2 0.00082 0.00111 -0.00149
Si3 -0.00308 0.00015 0.00117
Si4 -0.00098 0.00348 -0.00093
Si5 0.01237 -0.00403 0.01746
Cu1 0.00137 -0.00060 0.00097
Cu2 -0.00001 0.00085 -0.00164
Cu3 -0.00089 -0.00126 -0.00161
Cu4 0.00519 -0.00034 0.00206
Cu5 -0.00065 -0.00021 -0.00034
Cu6 0.00687 -0.00131 -0.00198
Cu7 -0.00395 -0.00006 0.00251
Cu8 0.01268 -0.02111 -0.01480
Se1 0.00586 0.00258 -0.00321
Se2 -0.00133 0.00314 0.00267
Se3 -0.43772 -0.00307 -0.04828
Sr1 -0.00051 -0.00109 -0.00100
Sr2 0.00629 -0.01312 0.01330
Sr3 0.00072 0.00558 0.00282
Sr4 0.00541 0.01143 -0.00614

Se3 moved by -0.01500 -0.00002 0.00001
O1 -0.00227 -0.00013 -0.00264
O2 -0.00204 0.00178 0.00177
O3 -0.00091 0.00078 -0.00394
O4 0.00135 0.00150 -0.00054
O5 0.00017 -0.00098 -0.00244
O6 0.00283 0.00188 -0.00012
O7 0.00023 0.00186 0.00083
O8 0.00298 0.00546 0.00179
O9 0.00153 -0.00190 -0.00029
O10 -0.00224 -0.00120 0.00310
O11 0.00114 0.00262 -0.00044
O12 -0.00020 0.00195 0.00328
O13 -0.00276 0.00078 -0.00072
O14 0.00038 0.00178 0.00018
O15 0.00176 -0.00107 0.00112
O16 0.00095 -0.00050 -0.00106
O17 0.00015 -0.00088 0.00316
O18 -0.00192 -0.01076 0.00692
O19 -0.00175 0.00061 0.00498
O20 0.00474 0.00249 0.00342
O21 -0.18674 -0.01912 0.11460
O22 -0.06162 0.04329 -0.01608
O23 0.00036 0.00071 -0.00255
O24 -0.16692 -0.04596 -0.15144
Si1 -0.00203 -0.00420 -0.00178
Si2 -0.00131 -0.00225 0.00106
Si3 0.00478 -0.00476 -0.00193
Si4 -0.00458 0.00290 -0.00268
Si5 -0.00888 0.00157 -0.01013
Cu1 0.00285 0.00016 0.00150
Cu2 -0.00124 0.00061 0.00056
Cu3 -0.00170 0.00209 0.00205
Cu4 -0.00396 0.00041 -0.00296
Cu5 0.00410 0.00064 0.00475
Cu6 -0.00679 -0.00076 0.00126
Cu7 0.00409 -0.00119 -0.00180
Cu8 -0.01293 0.02073 0.01654
Se1 -0.00385 -0.00995 0.00084
Se2 0.00020 0.00297 0.00250
Se3 0.44821 0.01066 0.04290
Sr1 0.00066 0.00195 -0.00192
Sr2 -0.00805 0.01378 -0.01116
Sr3 -0.00103 -0.00383 -0.00546
Sr4 0.00226 -0.01651 0.00295

Se3 moved by -0.00394 0.01447 0.00004
O1 0.00052 0.00218 -0.00027
O2 0.00059 0.00161 0.00409
O3 -0.00032 0.00087 -0.00152
O4 0.00069 -0.00146 0.00089
O5 0.00065 -0.00136 -0.00136
O6 0.00152 0.00205 0.00029
O7 -0.00661 -0.00775 0.00157
O8 -0.00091 0.00547 0.00214
O9 0.00132 -0.00163 -0.00227
O10 0.00085 -0.00334 -0.00087
O11 -0.00707 0.00019 -0.00005
O12 0.00105 0.00296 0.00156
O13 -0.00469 0.00012 -0.00078
O14 0.00083 -0.00248 0.00251
O15 0.00258 -0.00675 0.00120
O16 0.00052 -0.00155 -0.00010
O17 0.00246 -0.00306 0.00159
O18 0.01292 -0.00283 -0.00090
O19 -0.00186 0.00034 0.00594
O20 0.00494 0.00181 0.00211
O21 -0.03772 0.05425 0.01403
O22 -0.07865 0.26290 -0.06807
O23 -0.00192 0.00347 -0.00483
O24 0.01803 0.06687 0.04148
Si1 -0.00029 -0.00359 -0.00085
Si2 -0.00031 -0.00119 -0.00137
Si3 0.00143 -0.00746 -0.00251
Si4 -0.00477 0.00290 0.00063
Si5 -0.01968 0.00744 -0.01458
Cu1 0.00182 -0.00027 0.00111
Cu2 -0.00070 0.00041 -0.00003
Cu3 0.00832 0.02855 0.02647
Cu4 0.00111 -0.00265 0.00046
Cu5 -0.00375 0.01808 0.00875
Cu6 0.00003 -0.00110 0.00126
Cu7 0.00070 -0.00290 -0.00087
Cu8 -0.01471 -0.00146 0.01952
Se1 0.01425 0.00399 -0.00652
Se2 0.00057 0.00520 0.00137
Se3 0.10971 -0.43344 -0.00424
Sr1 0.00027 0.00158 0.00001
Sr2 -0.01658 0.00147 -0.02369
Sr3 0.00086 0.00761 0.00565
Sr4 0.01202 0.00396 -0.00895

Se3 moved by 0.00394 -0.01447 -0.00004
O1 0.00170 -0.00048 0.00135
O2 -0.00143 -0.00316 -0.00733
O3 0.00190 -0.00029 -0.00439
O4 -0.00183 0.00152 -0.00168
O5 0.00018 -0.00182 -0.00312
O6 0.00206 0.00139 0.00010
O7 0.00439 0.00409 0.00243
O8 0.00056 0.00192 -0.00051
O9 0.00124 -0.00149 0.00041
O10 -0.00474 -0.00018 0.00399
O11 0.00869 0.00208 -0.00162
O12 -0.00142 -0.00018 0.00249
O13 -0.00356 0.00231 0.00048
O14 0.00235 0.00690 -0.00210
O15 -0.00551 0.00749 -0.00342
O16 -0.00906 0.00081 -0.00338
O17 0.00158 -0.00059 0.00385
O18 -0.01304 0.00115 -0.00176
O19 -0.00182 -0.00025 0.00596
O20 0.00360 0.00259 0.00362
O21 0.03946 -0.05415 -0.02097
O22 0.07317 -0.23738 0.06320
O23 -0.00078 -0.00119 -0.00267
O24 -0.01803 -0.06460 -0.04029
Si1 -0.00017 -0.00416 -0.00211
Si2 -0.00019 0.00000 0.00100
Si3 0.00028 0.00297 0.00178
Si4 -0.00080 0.00345 -0.00424
Si5 0.02407 -0.00956 0.02236
Cu1 0.00240 -0.00017 0.00137
Cu2 -0.00054 0.00106 -0.00105
Cu3 -0.01067 -0.02699 -0.02568
Cu4 0.00033 0.00266 -0.00144
Cu5 0.00728 -0.01785 -0.00453
Cu6 0.00019 -0.00082 -0.00198
Cu7 -0.00039 0.00160 0.00137
Cu8 0.01445 0.00096 -0.01780
Se1 -0.01229 -0.01153 0.00410
Se2 -0.00163 0.00103 0.00371
Se3 -0.11050 0.40721 0.00825
Sr1 -0.00014 -0.00076 -0.00286
Sr2 0.01442 -0.00105 0.02555
Sr3 -0.00120 -0.00572 -0.00824
Sr4 -0.00458 -0.00883 0.00576

Se3 moved by -0.00002 -0.00444 0.01433
O1 -0.00065 -0.00116 -0.00815
O2 -0.00394 -0.00094 -0.00886
O3 0.00161 0.00170 -0.00770
O4 -0.00324 0.00022 -0.00489
O5 -0.00161 0.00094 -0.01050
O6 0.00204 0.00116 -0.00448
O7 -0.00308 -0.00407 0.00600
O8 -0.00297 0.00637 0.00471
O9 0.00180 -0.00197 -0.00698
O10 -0.00256 -0.00044 -0.00139
O11 0.00556 0.00178 0.00781
O12 -0.00104 0.00008 -0.00015
O13 -0.00590 -0.00044 -0.00108
O14 0.00341 0.00313 -0.00057
O15 -0.00324 0.00334 -0.00312
O16 -0.00213 0.00106 0.00228
O17 0.00457 -0.00352 -0.00089
O18 -0.01152 0.00413 0.00700
O19 -0.00145 0.00159 0.00043
O20 0.00467 0.00022 -0.00174
O21 -0.12968 -0.03988 0.14707
O22 0.03155 -0.10790 0.07910
O23 -0.00235 0.00226 -0.01279
O24 0.13660 0.04302 0.21601
Si1 -0.00046 -0.00469 0.00886
Si2 -0.00027 -0.00281 0.00864
Si3 0.00735 0.00027 0.01283
Si4 -0.00423 0.00343 0.00630
Si5 0.01845 -0.00813 0.01225
Cu1 0.00304 -0.00179 0.00433
Cu2 -0.00301 0.00032 0.00168
Cu3 -0.00589 -0.00367 -0.01412
Cu4 -0.00646 0.00372 -0.00399
Cu5 0.00126 -0.00310 -0.00733
Cu6 0.00309 -0.00019 -0.00684
Cu7 -0.00420 -0.00127 0.00261
Cu8 -0.00803 0.02565 0.01251
Se1 0.00118 -0.00890 -0.00911
Se2 -0.00211 0.00500 0.00518
Se3 -0.03200 0.11532 -0.47515
Sr1 0.00053 0.00198 0.00543
Sr2 0.01868 -0.02015 0.02224
Sr3 0.00172 0.01073 0.01287
Sr4 -0.00514 -0.02239 0.00367

Se3 moved by 0.00002 0.00444 -0.01433
O1 0.00284 0.00278 0.00916
O2 0.00302 -0.00049 0.00571
O3 -0.00007 -0.00114 0.00179
O4 0.00211 -0.00016 0.00409
O5 0.00244 -0.00413 0.00603
O6 0.00155 0.00228 0.00490
O7 0.00079 0.00040 -0.00207
O8 0.00272 0.00095 -0.00310
O9 0.00077 -0.00117 0.00516
O10 -0.00141 -0.00304 0.00461
O11 -0.00379 0.00045 -0.00951
O12 0.00062 0.00267 0.00424
O13 -0.00230 0.00292 0.00075
O14 -0.00021 0.00129 0.00092
O15 0.00036 -0.00255 0.00097
O16 -0.00624 -0.00165 -0.00573
O17 -0.00060 -0.00005 0.00631
O18 0.01140 -0.00518 -0.00982
O19 -0.00222 -0.00149 0.01148
O20 0.00387 0.00420 0.00752
O21 0.11968 0.03883 -0.14381
O22 -0.03431 0.11042 -0.07814
O23 -0.00031 -0.00001 0.00541
O24 -0.14658 -0.04919 -0.22684
Si1 -0.00005 -0.00308 -0.01191
Si2 -0.00022 0.00164 -0.00902
Si3 -0.00552 -0.00476 -0.01349
Si4 -0.00132 0.00295 -0.00999
Si5 -0.01430 0.00569 -0.00485
Cu1 0.00119 0.00137 -0.00187
Cu2 0.00175 0.00114 -0.00276
Cu3 0.00340 0.00460 0.01466
Cu4 0.00796 -0.00364 0.00304
Cu5 0.00230 0.00336 0.01161
Cu6 -0.00295 -0.00181 0.00616
Cu7 0.00447 -0.00002 -0.00203
Cu8 0.00773 -0.02588 -0.01094
Se1 0.00076 0.00145 0.00680
Se2 0.00103 0.00111 -0.00005
Se3 0.05063 -0.10915 0.47563
Sr1 -0.00040 -0.00114 -0.00836
Sr2 -0.02107 0.02115 -0.02027
Sr3 -0.00206 -0.00913 -0.01558
Sr4 0.01252 0.01718 -0.00687

Sr1 moved by 0.01500 0.00002 -0.00001
O1 0.01118 -0.01130 -0.00309
O2 0.00264 -0.00085 -0.00175
O3 0.00461 0.00054 -0.00379
O4 -0.00223 -0.00329 -0.00225
O5 0.00047 -0.00231 -0.00278
O6 0.01347 0.00515 0.00138
O7 -0.00102 -0.00193 0.00191
O8 -0.00021 0.00340 0.00074
O9 -0.00110 -0.00507 0.00027
O10 0.00446 -0.00213 0.00413
O11 -0.00048 0.00161 -0.00138
O12 -0.00819 0.00141 0.00281
O13 -0.00362 0.00093 -0.00012
O14 0.00197 0.00210 -0.00007
O15 0.00909 0.00461 -0.00747
O16 -0.00482 -0.00278 -0.00032
O17 0.00659 -0.00128 0.00362
O18 0.00320 -0.00123 -0.00141
O19 -0.00891 -0.00272 0.00677
O20 -0.01121 0.00630 0.00594
O21 0.00169 0.00043 -0.00351
O22 -0.00065 -0.00116 -0.00027
O23 -0.00811 0.00042 -0.00705
O24 0.00010 0.00050 0.00043
Si1 0.03316 0.01419 0.01003
Si2 -0.00560 0.00909 0.00898
Si3 0.00496 -0.01254 -0.00430
Si4 0.05344 0.00499 -0.00217
Si5 -0.00527 0.00549 0.00050
Cu1 0.00308 -0.00334 -0.00102
Cu2 -0.00436 0.00470 0.00145
Cu3 -0.00218 -0.00120 -0.00287
Cu4 0.00142 0.00046 -0.00025
Cu5 0.00157 0.00022 0.00222
Cu6 0.00010 -0.00103 -0.00054
Cu7 -0.00016 -0.00078 0.00065
Cu8 -0.00271 0.00459 0.00598
Se1 0.00091 -0.00354 -0.00091
Se2 -0.00256 0.00255 0.00584
Se3 -0.00295 0.00166 -0.00040
Sr1 -0.09445 -0.01432 -0.01065
Sr2 -0.00052 0.00049 0.00102
Sr3 0.00257 0.00140 -0.00590
Sr4 0.01061 -0.00440 -0.00039

Sr1 moved by -0.01500 -0.00002 0.00001
O1 -0.00910 0.01286 0.00415
O2 -0.00346 -0.00054 -0.00138
O3 -0.00303 0.00004 -0.00211
O4 0.00111 0.00340 0.00148
O5 0.00043 -0.00087 -0.00164
O6 -0.00934 -0.00119 -0.00062
O7 -0.00131 -0.00175 0.00203
O8 -0.00018 0.00387 0.00087
O9 0.00298 0.00169 -0.00203
O10 -0.00953 -0.00165 -0.00160
O11 0.00225 0.00061 -0.00034
O12 0.00787 0.00149 0.00133
O13 -0.00453 0.00154 -0.00017
O14 0.00120 0.00229 0.00051
O15 -0.01183 -0.00377 0.00482
O16 -0.00345 0.00227 -0.00319
O17 -0.00262 -0.00235 0.00192
O18 -0.00310 0.00020 -0.00147
O19 0.00520 0.00266 0.00511
O20 0.02068 -0.00186 -0.00014
O21 -0.00033 -0.00053 -0.00292
O22 -0.00093 -0.00153 0.00095
O23 0.00544 0.00173 -0.00045
O24 0.00006 0.00037 0.00071
Si1 -0.03344 -0.02142 -0.01273
Si2 0.00507 -0.01029 -0.00939
Si3 -0.00350 0.00786 0.00353
Si4 -0.05951 0.00077 -0.00182
Si5 0.00903 -0.00795 0.00692
Cu1 0.00117 0.00301 0.00355
Cu2 0.00321 -0.00320 -0.00257
Cu3 -0.00022 0.00239 0.00374
Cu4 0.00006 -0.00040 -0.00067
Cu5 0.00198 0.00009 0.00210
Cu6 -0.00002 -0.00097 -0.00015
Cu7 0.00058 -0.00053 -0.00024
Cu8 0.00246 -0.00473 -0.00425
Se1 0.00108 -0.00388 -0.00141
Se2 0.00141 0.00372 -0.00079
Se3 -0.00177 0.00156 -0.00140
Sr1 0.09533 0.01522 0.00828
Sr2 -0.00149 0.00015 0.00116
Sr3 -0.00287 0.00023 0.00328
Sr4 -0.00305 -0.00058 -0.00295

Sr1 moved by -0.00394 0.01447 0.00004
O1 -0.01525 0.05150 0.01441
O2 0.00180 -0.01936 0.00083
O3 -0.00009 -0.00346 -0.00716
O4 -0.00175 -0.00403 -0.00144
O5 0.00579 -0.01219 0.00342
O6 0.00555 0.01169 0.00347
O7 -0.00100 -0.00192 0.00181
O8 -0.00014 0.00325 0.00025
O9 -0.00055 0.00390 -0.00131
O10 -0.00444 0.00645 -0.00060
O11 0.00019 0.00196 -0.00121
O12 0.00524 -0.00114 -0.00048
O13 -0.00401 0.00156 0.00081
O14 0.00105 0.00205 0.00095
O15 -0.00168 0.00754 -0.00082
O16 -0.00570 -0.00226 0.00033
O17 0.00179 0.00131 0.00310
O18 0.00094 -0.00071 0.00265
O19 -0.00069 -0.00211 0.00685
O20 0.00219 0.01338 0.00528
O21 0.00142 -0.00124 -0.00512
O22 -0.00066 -0.00138 -0.00067
O23 -0.00231 0.00513 -0.00451
O24 -0.00018 0.00051 -0.00056
Si1 0.01079 -0.01766 -0.00428
Si2 0.00023 0.01833 0.00504
Si3 -0.02198 0.03518 0.00526
Si4 -0.00387 -0.00407 0.00319
Si5 0.00601 0.00617 -0.01435
Cu1 -0.00044 0.00448 0.00430
Cu2 0.00631 0.01004 -0.00408
Cu3 -0.00109 -0.00225 0.00037
Cu4 0.00126 0.00079 0.00085
Cu5 0.00199 -0.00036 0.00173
Cu6 0.00033 -0.00109 -0.00057
Cu7 0.00101 -0.00223 0.00208
Cu8 0.00459 -0.00093 0.00640
Se1 0.00048 -0.00312 -0.00029
Se2 -0.00104 0.00569 -0.00523
Se3 -0.00366 0.00238 0.00078
Sr1 0.01001 -0.11022 -0.01785
Sr2 -0.00146 0.00062 0.00390
Sr3 0.00056 0.00006 -0.00327
Sr4 0.00247 -0.00226 -0.00427

Sr1 moved by 0.00394 -0.01447 -0.00004
O1 0.01854 -0.05445 -0.01481
O2 -0.00268 0.01791 -0.00382
O3 0.00165 0.00405 0.00121
O4 0.00059 0.00413 0.00064
O5 -0.00506 0.00908 -0.00798
O6 -0.00146 -0.00765 -0.00265
O7 -0.00133 -0.00176 0.00212
O8 -0.00026 0.00400 0.00135
O9 0.00300 -0.00730 -0.00043
O10 0.00049 -0.01013 0.00368
O11 0.00156 0.00025 -0.00056
O12 -0.00585 0.00380 0.00459
O13 -0.00414 0.00089 -0.00112
O14 0.00214 0.00233 -0.00053
O15 -0.00118 -0.00687 -0.00142
O16 -0.00261 0.00175 -0.00379
O17 0.00223 -0.00496 0.00245
O18 -0.00082 -0.00026 -0.00550
O19 -0.00292 0.00226 0.00504
O20 0.00654 -0.00899 0.00050
O21 -0.00005 0.00115 -0.00127
O22 -0.00091 -0.00131 0.00135
O23 -0.00032 -0.00284 -0.00288
O24 0.00035 0.00037 0.00172
Si1 -0.01150 0.00970 0.00120
Si2 -0.00057 -0.01956 -0.00532
Si3 0.02412 -0.04006 -0.00611
Si4 -0.00139 0.01072 -0.00686
Si5 -0.00210 -0.00873 0.02138
Cu1 0.00453 -0.00477 -0.00169
Cu2 -0.00772 -0.00862 0.00307
Cu3 -0.00130 0.00347 0.00052
Cu4 0.00021 -0.00073 -0.00178
Cu5 0.00155 0.00067 0.00259
Cu6 -0.00026 -0.00092 -0.00012
Cu7 -0.00059 0.00089 -0.00167
Cu8 -0.00498 0.00093 -0.00467
Se1 0.00151 -0.00429 -0.00200
Se2 -0.00012 0.00064 0.01039
Se3 -0.00104 0.00086 -0.00262
Sr1 -0.01154 0.11560 0.01595
Sr2 -0.00056 0.00000 -0.00172
Sr3 -0.00084 0.00162 0.00052
Sr4 0.00507 -0.00287 0.00103

Sr1 moved by -0.00002 -0.00444 0.01433
O1 -0.00059 0.00049 0.00717
O2 -0.00256 0.01334 0.00303
O3 0.00023 -0.00184 -0.00408
O4 -0.00116 0.00012 -0.00203
O5 0.00157 -0.00160 0.00391
O6 0.00325 0.00303 0.00660
O7 0.00030 -0.00076 -0.00083
O8 0.00053 0.00139 -0.00179
O9 0.00363 -0.00289 0.01138
O10 0.00304 -0.00561 0.01696
O11 0.00264 0.00037 -0.00659
O12 -0.00012 0.00121 0.00775
O13 -0.00809 0.00198 -0.00543
O14 0.00403 0.00600 -0.00572
O15 -0.01065 -0.00759 0.01826
O16 -0.00222 0.00481 -0.00718
O17 -0.00274 0.00483 0.00133
O18 -0.00319 0.00310 -0.00875
O19 -0.00342 0.00072 0.01077
O20 0.00190 0.00193 0.01329
O21 0.00175 0.00025 -0.00500
O22 -0.00092 -0.00200 -0.00284
O23 -0.00113 -0.00094 -0.00313
O24 -0.00178 -0.00098 -0.00509
Si1 0.00642 -0.00106 -0.01110
Si2 0.00156 0.00487 -0.00064
Si3 0.00255 -0.01235 -0.01495
Si4 -0.00159 0.01069 -0.02502
Si5 0.00292 -0.02631 0.02452
Cu1 0.00086 0.00200 -0.00077
Cu2 0.00043 -0.00262 -0.00247
Cu3 -0.00263 0.00486 0.00856
Cu4 0.00123 -0.00023 0.00032
Cu5 0.00148 0.00025 0.00543
Cu6 -0.00042 -0.00036 0.00287
Cu7 0.00100 0.00298 0.00447
Cu8 0.00172 0.00503 0.00497
Se1 -0.00070 -0.00391 0.00632
Se2 0.00834 -0.01565 0.01665
Se3 -0.00148 0.00290 0.00591
Sr1 -0.00471 0.01682 -0.07831
Sr2 -0.00105 -0.00017 0.00565
Sr3 -0.00393 -0.00131 0.00515
Sr4 0.00371 -0.00577 0.00042

Sr1 moved by 0.00002 0.00444 -0.01433
O1 0.00270 0.00140 -0.00611
O2 0.00178 -0.01496 -0.00630
O3 0.00135 0.00239 -0.00174
O4 0.00003 -0.00001 0.00133
O5 -0.00072 -0.00161 -0.00830
O6 0.00031 0.00048 -0.00615
O7 -0.00262 -0.00291 0.00477
O8 -0.00093 0.00586 0.00341
O9 -0.00131 -0.00047 -0.01305
O10 -0.00750 0.00189 -0.01421
O11 -0.00092 0.00186 0.00484
O12 -0.00024 0.00150 -0.00374
O13 -0.00012 0.00050 0.00511
O14 -0.00082 -0.00156 0.00614
O15 0.00891 0.00916 -0.02259
O16 -0.00608 -0.00537 0.00368
O17 0.00668 -0.00846 0.00504
O18 0.00335 -0.00417 0.00594
O19 -0.00024 -0.00061 0.00114
O20 0.00674 0.00250 -0.00752
O21 -0.00035 -0.00033 -0.00146
O22 -0.00065 -0.00069 0.00352
O23 -0.00152 0.00315 -0.00417
O24 0.00196 0.00184 0.00624
Si1 -0.00706 -0.00676 0.00787
Si2 -0.00200 -0.00611 0.00006
Si3 -0.00098 0.00804 0.01429
Si4 -0.00383 -0.00419 0.02147
Si5 0.00095 0.02438 -0.01752
Cu1 0.00336 -0.00242 0.00317
Cu2 -0.00165 0.00414 0.00137
Cu3 0.00030 -0.00371 -0.00786
Cu4 0.00023 0.00030 -0.00120
Cu5 0.00206 0.00005 -0.00112
Cu6 0.00050 -0.00164 -0.00355
Cu7 -0.00060 -0.00423 -0.00403
Cu8 -0.00209 -0.00518 -0.00320
Se1 0.00270 -0.00350 -0.00866
Se2 -0.00931 0.02158 -0.01134
Se3 -0.00327 0.00032 -0.00770
Sr1 0.00444 -0.01689 0.07717
Sr2 -0.00098 0.00078 -0.00355
Sr3 0.00356 0.00294 -0.00791
Sr4 0.00386 0.00071 -0.00360

Sr2 moved by 0.01500 0.00002 -0.00001
O1 0.00076 0.00093 0.00008
O2 -0.00106 -0.00118 -0.00160
O3 -0.01374 -0.00154 0.00161
O4 0.01458 -0.00953 0.00985
O5 -0.00413 -0.00225 -0.00441
O6 -0.00132 -0.00095 -0.00195
O7 -0.00088 -0.00080 0.00320
O8 0.01603 0.01160 -0.00593
O9 0.00167 -0.00076 -0.00193
O10 -0.00131 -0.00158 0.00131
O11 -0.00169 0.00166 0.00520
O12 -0.00021 0.00129 0.00259
O13 -0.00743 0.00012 -0.00197
O14 0.00666 0.01024 0.00209
O15 -0.00235 0.00004 -0.00129
O16 -0.00464 -0.00102 -0.00116
O17 0.00088 -0.00306 0.00310
O18 -0.00007 0.00062 -0.00214
O19 -0.00065 0.00036 0.00548
O20 0.00431 0.00219 0.00253
O21 0.00369 0.00177 -0.00724
O22 0.00742 0.00152 0.01231
O23 0.00401 0.00061 -0.00239
O24 0.00165 -0.00085 0.00017
Si1 -0.00326 -0.00147 0.00482
Si2 0.02509 0.00518 0.01080
Si3 0.00234 -0.00154 0.00021
Si4 -0.00308 0.00288 -0.00095
Si5 0.00365 -0.00026 0.00407
Cu1 0.00237 0.00019 -0.00713
Cu2 -0.00148 0.00064 0.00048
Cu3 0.00144 0.00205 0.00239
Cu4 0.00037 0.00126 -0.00374
Cu5 -0.00178 0.00178 0.00439
Cu6 0.00023 0.00062 -0.00089
Cu7 0.01035 0.00076 0.00441
Cu8 -0.00108 0.00048 0.00179
Se1 0.02986 -0.01879 -0.01755
Se2 0.00786 0.01191 -0.00086
Se3 0.00476 -0.01261 0.01551
Sr1 0.00055 0.00009 -0.00161
Sr2 -0.10026 0.01172 -0.02861
Sr3 -0.00321 -0.00964 -0.00240
Sr4 0.00306 -0.00465 -0.00265

Sr2 moved by -0.01500 -0.00002 0.00001
O1 0.00145 0.00073 0.00097
O2 0.00022 -0.00023 -0.00151
O3 0.01538 0.00213 -0.00741
O4 -0.01674 0.01040 -0.01152
O5 0.00496 -0.00096 0.00000
O6 0.00483 0.00447 0.00242
O7 -0.00166 -0.00274 0.00083
O8 -0.01832 -0.00479 0.00836
O9 0.00090 -0.00239 0.00012
O10 -0.00260 -0.00200 0.00181
O11 0.00345 0.00055 -0.00700
O12 -0.00020 0.00146 0.00148
O13 -0.00073 0.00236 0.00168
O14 -0.00336 -0.00544 -0.00173
O15 -0.00050 0.00064 -0.00095
O16 -0.00364 0.00048 -0.00235
O17 0.00311 -0.00046 0.00235
O18 0.00020 -0.00165 -0.00073
O19 -0.00304 -0.00022 0.00639
O20 0.00422 0.00220 0.00318
O21 -0.00233 -0.00185 0.00084
O22 -0.00863 -0.00417 -0.01084
O23 -0.00667 0.00172 -0.00500
O24 -0.00133 0.00158 0.00115
Si1 0.00295 -0.00635 -0.00765
Si2 -0.02565 -0.00628 -0.01147
Si3 -0.00060 -0.00301 -0.00095
Si4 -0.00248 0.00350 -0.00271
Si5 0.00010 -0.00212 0.00322
Cu1 0.00176 -0.00067 0.00949
Cu2 0.00023 0.00082 -0.00156
Cu3 -0.00384 -0.00088 -0.00155
Cu4 0.00110 -0.00121 0.00288
Cu5 0.00530 -0.00152 -0.00010
Cu6 -0.00014 -0.00265 0.00022
Cu7 -0.01002 -0.00215 -0.00400
Cu8 0.00076 -0.00058 -0.00005
Se1 -0.02824 0.01174 0.01562
Se2 -0.00902 -0.00574 0.00605
Se3 -0.00958 0.01567 -0.01728
Sr1 -0.00042 0.00075 -0.00133
Sr2 0.10139 -0.01217 0.02949
Sr3 0.00290 0.01141 -0.00033
Sr4 0.00453 -0.00039 -0.00056

Sr2 moved by -0.00394 0.01447 0.00004
O1 0.00157 0.00072 0.00136
O2 -0.00009 -0.00053 -0.00138
O3 0.00772 0.00495 -0.00271
O4 -0.01432 0.01585 -0.01004
O5 0.00371 -0.00115 0.00165
O6 -0.00155 0.00754 0.00156
O7 0.00742 0.00280 -0.00021
O8 -0.00061 0.01110 0.00194
O9 0.00211 -0.00376 -0.00011
O10 -0.00180 -0.00199 0.00144
O11 0.00291 0.00359 -0.00533
O12 -0.00033 0.00069 0.00178
O13 -0.00938 -0.00346 -0.00075
O14 0.00427 0.02220 0.00412
O15 -0.00131 0.00035 -0.00139
O16 -0.00469 -0.00133 -0.00283
O17 0.00373 -0.00804 0.00402
O18 0.00013 -0.00195 -0.00185
O19 -0.00178 0.00362 0.00210
O20 0.00363 0.00002 -0.00079
O21 -0.00215 0.00008 0.00228
O22 -0.00106 0.00454 0.00075
O23 -0.00158 0.02285 0.01045
O24 0.00349 0.01695 0.00451
Si1 0.00757 -0.00901 0.01246
Si2 -0.01244 -0.00882 -0.01040
Si3 -0.00021 -0.00228 -0.00240
Si4 -0.00422 0.00563 -0.00162
Si5 0.00188 -0.00101 0.00432
Cu1 -0.00131 -0.00407 0.00509
Cu2 0.00027 0.00017 -0.00117
Cu3 -0.00251 -0.00003 -0.00036
Cu4 0.00159 -0.00032 0.00003
Cu5 0.00486 0.00816 0.01024
Cu6 0.00249 0.00136 -0.00030
Cu7 -0.00179 -0.00050 -0.00018
Cu8 0.00031 -0.00119 0.00024
Se1 -0.02455 -0.01262 0.01055
Se2 0.01064 0.01568 -0.00788
Se3 -0.01711 0.00315 -0.02658
Sr1 0.00011 0.00088 -0.00180
Sr2 0.03706 -0.12106 0.00102
Sr3 -0.00658 0.03047 -0.00177
Sr4 0.00388 -0.00021 -0.00009

Sr2 moved by 0.00394 -0.01447 -0.00004
O1 0.00063 0.00094 -0.00031
O2 -0.00076 -0.00088 -0.00174
O3 -0.00609 -0.00440 -0.00322
O4 0.01219 -0.01521 0.00845
O5 -0.00288 -0.00201 -0.00612
O6 0.00518 -0.00408 -0.00111
O7 -0.01007 -0.00584 0.00444
O8 0.00020 -0.00373 -0.00033
O9 0.00046 0.00063 -0.00166
O10 -0.00211 -0.00159 0.00172
O11 -0.00112 -0.00134 0.00358
O12 -0.00007 0.00208 0.00231
O13 0.00125 0.00595 0.00046
O14 -0.00033 -0.01623 -0.00378
O15 -0.00155 0.00034 -0.00083
O16 -0.00360 0.00077 -0.00068
O17 0.00023 0.00448 0.00144
O18 0.00001 0.00092 -0.00103
O19 -0.00191 -0.00352 0.00984
O20 0.00491 0.00438 0.00654
O21 0.00351 -0.00022 -0.00873
O22 -0.00047 -0.00734 -0.00006
O23 -0.00119 -0.02149 -0.01909
O24 -0.00278 -0.01778 -0.00269
Si1 -0.00805 0.00126 -0.01550
Si2 0.01187 0.00762 0.00998
Si3 0.00197 -0.00228 0.00167
Si4 -0.00134 0.00074 -0.00209
Si5 0.00189 -0.00138 0.00299
Cu1 0.00550 0.00366 -0.00254
Cu2 -0.00151 0.00130 0.00010
Cu3 0.00011 0.00117 0.00117
Cu4 -0.00012 0.00040 -0.00097
Cu5 -0.00125 -0.00776 -0.00579
Cu6 -0.00242 -0.00334 -0.00036
Cu7 0.00225 -0.00073 0.00062
Cu8 -0.00063 0.00110 0.00148
Se1 0.02631 0.00495 -0.01279
Se2 -0.01167 -0.00945 0.01294
Se3 0.01258 0.00026 0.02510
Sr1 0.00003 -0.00002 -0.00116
Sr2 -0.03907 0.12136 0.00196
Sr3 0.00621 -0.02882 -0.00113
Sr4 0.00370 -0.00486 -0.00312

Sr2 moved by -0.00002 -0.00444 0.01433
O1 0.00121 0.00243 -0.00437
O2 0.00069 -0.00275 -0.00860
O3 0.00362 -0.00187 -0.00004
O4 0.01160 -0.00785 0.01686
O5 -0.00247 0.00249 -0.00939
O6 -0.00048 -0.00123 -0.00461
O7 -0.00108 -0.00352 0.00917
O8 -0.01009 -0.00067 0.01075
O9 0.00139 -0.00039 -0.00451
O10 -0.00029 -0.00255 -0.00420
O11 0.00033 -0.00018 -0.00173
O12 0.00057 0.00130 -0.00333
O13 -0.00179 0.00283 0.00430
O14 0.00009 -0.00518 0.00464
O15 -0.00187 -0.00042 -0.00577
O16 -0.00346 0.00084 -0.00435
O17 0.00304 -0.00250 0.00499
O18 -0.00142 0.00037 -0.00559
O19 -0.00237 0.00048 0.00055
O20 0.00464 -0.00174 -0.00278
O21 0.00365 0.00305 -0.00977
O22 0.01185 0.00270 0.01963
O23 0.00231 0.01241 0.01719
O24 -0.00007 -0.00851 0.00833
Si1 0.00395 0.00514 0.01833
Si2 0.01190 -0.00062 0.00982
Si3 0.00086 -0.00381 0.00954
Si4 -0.00463 0.00406 0.00811
Si5 0.00224 0.00062 0.01210
Cu1 -0.00441 -0.00334 0.01239
Cu2 -0.00282 -0.00057 0.00075
Cu3 0.00039 0.00336 0.00444
Cu4 -0.00011 -0.00067 0.00340
Cu5 0.00394 0.00466 0.00027
Cu6 -0.00108 -0.00286 -0.00111
Cu7 -0.00145 0.00027 -0.00565
Cu8 -0.00084 0.00074 0.00527
Se1 -0.00645 0.00467 -0.00626
Se2 -0.00615 -0.00301 0.00351
Se3 0.01353 -0.01909 0.02049
Sr1 -0.00004 0.00306 0.00411
Sr2 -0.03236 0.02920 -0.11992
Sr3 0.00066 -0.00782 -0.01210
Sr4 0.00327 -0.00353 0.00512

Sr2 moved by 0.00002 0.00444 -0.01433
O1 0.00097 -0.00078 0.00541
O2 -0.00155 0.00134 0.00550
O3 -0.00198 0.00244 -0.00595
O4 -0.01387 0.00861 -0.01832
O5 0.00331 -0.00569 0.00489
O6 0.00408 0.00470 0.00503
O7 -0.00137 -0.00009 -0.00516
O8 0.00917 0.00789 -0.00907
O9 0.00119 -0.00277 0.00269
O10 -0.00361 -0.00103 0.00734
O11 0.00141 0.00239 0.00008
O12 -0.00097 0.00146 0.00741
O13 -0.00636 -0.00034 -0.00458
O14 0.00323 0.00982 -0.00422
O15 -0.00099 0.00110 0.00355
O16 -0.00483 -0.00138 0.00088
O17 0.00093 -0.00103 0.00044
O18 0.00155 -0.00137 0.00274
O19 -0.00130 -0.00034 0.01135
O20 0.00391 0.00615 0.00850
O21 -0.00233 -0.00312 0.00335
O22 -0.01232 -0.00524 -0.01766
O23 -0.00506 -0.01097 -0.02536
O24 0.00054 0.00870 -0.00688
Si1 -0.00446 -0.01317 -0.02141
Si2 -0.01257 -0.00053 -0.01020
Si3 0.00093 -0.00074 -0.01026
Si4 -0.00096 0.00231 -0.01179
Si5 0.00153 -0.00300 -0.00484
Cu1 0.00881 0.00289 -0.01016
Cu2 0.00158 0.00204 -0.00182
Cu3 -0.00275 -0.00219 -0.00359
Cu4 0.00158 0.00074 -0.00431
Cu5 -0.00041 -0.00440 0.00396
Cu6 0.00115 0.00084 0.00040
Cu7 0.00190 -0.00152 0.00609
Cu8 0.00052 -0.00082 -0.00351
Se1 0.00857 -0.01207 0.00375
Se2 0.00504 0.00915 0.00172
Se3 -0.01785 0.02195 -0.02209
Sr1 0.00019 -0.00222 -0.00703
Sr2 0.03014 -0.02772 0.12205
Sr3 -0.00100 0.00958 0.00944
Sr4 0.00431 -0.00156 -0.00838

Sr3 moved by 0.01500 0.00002 -0.00001
O1 -0.00016 0.00149 0.00016
O2 -0.00058 -0.00127 -0.00275
O3 -0.00034 -0.00116 -0.00157
O4 0.00588 0.00431 0.00104
O5 -0.00185 -0.00332 -0.00528
O6 -0.00021 0.00088 -0.00043
O7 0.00242 -0.00291 0.00296
O8 0.00001 0.00313 0.00129
O9 0.00713 -0.00180 -0.00224
O10 -0.00110 -0.00242 0.00214
O11 0.00110 0.00118 -0.00042
O12 0.00104 0.00150 0.00193
O13 0.00380 -0.00250 -0.01445
O14 0.00058 -0.00246 0.00545
O15 -0.00194 0.00002 -0.00140
O16 -0.00447 -0.00049 -0.00206
O17 -0.00204 0.00636 0.00070
O18 -0.00010 -0.00050 -0.00188
O19 -0.00148 0.00223 0.00371
O20 0.00525 0.00183 -0.00049
O21 0.00086 -0.00002 -0.00383
O22 -0.00094 -0.00084 0.00038
O23 0.00665 -0.00289 -0.00183
O24 0.00223 0.00097 0.00155
Si1 0.00209 -0.00956 0.00596
Si2 0.00420 0.00852 0.00142
Si3 0.00246 -0.00312 0.00353
Si4 -0.00842 0.00569 -0.00053
Si5 0.00230 -0.00030 0.00459
Cu1 0.00098 -0.00095 0.00152
Cu2 -0.00010 -0.00050 -0.00139
Cu3 -0.00076 0.00043 0.00065
Cu4 0.00068 0.00007 -0.00052
Cu5 0.00316 -0.00149 0.00865
Cu6 0.00213 -0.00226 -0.00419
Cu7 0.00276 0.00260 0.00170
Cu8 -0.00023 0.00002 0.00085
Se1 0.00255 0.00092 -0.00608
Se2 0.05923 -0.00131 0.00659
Se3 -0.00151 0.00290 0.00144
Sr1 0.00278 0.00190 -0.00496
Sr2 -0.00409 -0.00713 -0.00039
Sr3 -0.09544 0.00514 -0.00012
Sr4 0.00348 -0.00286 -0.00143

Sr3 moved by -0.01500 -0.00002 0.00001
O1 0.00238 0.00018 0.00089
O2 -0.00027 -0.00015 -0.00036
O3 0.00188 0.00171 -0.00430
O4 -0.00699 -0.00427 -0.00183
O5 0.00265 0.00016 0.00085
O6 0.00373 0.00254 0.00083
O7 -0.00478 -0.00078 0.00099
O8 -0.00043 0.00407 0.00032
O9 -0.00458 -0.00133 0.00039
O10 -0.00280 -0.00113 0.00096
O11 0.00062 0.00103 -0.00133
O12 -0.00147 0.00125 0.00213
O13 -0.01401 0.00505 0.01499
O14 0.00347 0.00644 -0.00474
O15 -0.00092 0.00066 -0.00083
O16 -0.00382 -0.00007 -0.00146
O17 0.00699 -0.00959 0.00459
O18 0.00025 -0.00051 -0.00101
O19 -0.00218 -0.00211 0.00817
O20 0.00326 0.00258 0.00625
O21 0.00050 -0.00006 -0.00257
O22 -0.00062 -0.00180 0.00030
O23 -0.00935 0.00541 -0.00567
O24 -0.00204 -0.00020 -0.00051
Si1 -0.00251 0.00182 -0.00891
Si2 -0.00448 -0.00968 -0.00179
Si3 -0.00069 -0.00142 -0.00428
Si4 0.00296 0.00064 -0.00304
Si5 0.00145 -0.00208 0.00273
Cu1 0.00321 0.00050 0.00095
Cu2 -0.00120 0.00199 0.00035
Cu3 -0.00163 0.00074 0.00019
Cu4 0.00080 0.00000 -0.00037
Cu5 0.00035 0.00177 -0.00425
Cu6 -0.00208 0.00029 0.00356
Cu7 -0.00233 -0.00380 -0.00127
Cu8 -0.00010 -0.00011 0.00090
Se1 -0.00039 -0.00829 0.00377
Se2 -0.05998 0.00718 -0.00158
Se3 -0.00327 0.00029 -0.00333
Sr1 -0.00266 -0.00105 0.00196
Sr2 0.00203 0.00770 0.00249
Sr3 0.09493 -0.00334 -0.00334
Sr4 0.00412 -0.00220 -0.00178

Sr3 moved by -0.00394 0.01447 0.00004
O1 0.00074 0.00155 -0.00028
O2 -0.00070 -0.00142 -0.00242
O3 -0.00684 -0.00437 -0.00424
O4 0.00164 0.01930 0.00123
O5 -0.00470 -0.00203 -0.00839
O6 0.00663 -0.00694 -0.00179
O7 -0.00712 -0.00040 0.00421
O8 -0.00019 -0.00101 0.00102
O9 -0.00132 0.00614 0.00019
O10 -0.00257 -0.00065 0.00109
O11 -0.00059 -0.00076 0.00280
O12 -0.00021 0.00260 0.00183
O13 -0.00667 0.00712 0.00258
O14 0.00562 0.01056 -0.00493
O15 -0.00137 0.00038 -0.00072
O16 -0.00381 0.00020 -0.00143
O17 0.00149 0.00621 0.00230
O18 0.00008 0.00035 -0.00149
O19 -0.00194 -0.00538 0.01128
O20 0.00440 0.00510 0.00921
O21 0.00317 -0.00093 -0.00764
O22 -0.00107 -0.00691 -0.00019
O23 -0.00826 0.01384 -0.00582
O24 -0.00500 0.00989 0.00405
Si1 -0.01238 0.00954 -0.02114
Si2 0.01571 0.01699 0.01345
Si3 0.00237 -0.00256 0.00317
Si4 0.00176 -0.00254 -0.00295
Si5 0.00195 -0.00118 0.00388
Cu1 0.00617 0.00385 -0.00108
Cu2 -0.00257 0.00218 0.00239
Cu3 -0.00034 0.00054 0.00068
Cu4 0.00019 0.00044 -0.00083
Cu5 -0.00111 -0.00096 -0.00329
Cu6 -0.00202 -0.00158 0.00105
Cu7 0.00218 0.00139 0.00082
Cu8 -0.00045 0.00075 0.00130
Se1 0.01222 0.00659 -0.00950
Se2 -0.01977 -0.01013 0.00894
Se3 0.00195 0.00918 0.01101
Sr1 -0.00011 -0.00062 -0.00287
Sr2 -0.01036 0.02915 0.00108
Sr3 0.02941 -0.10936 -0.00574
Sr4 0.00380 -0.00408 -0.00287

Sr3 moved by 0.00394 -0.01447 -0.00004
O1 0.00147 0.00009 0.00133
O2 -0.00015 0.00002 -0.00067
O3 0.00842 0.00495 -0.00166
O4 -0.00327 -0.02166 -0.00243
O5 0.00558 -0.00123 0.00403
O6 -0.00301 0.01040 0.00224
O7 0.00476 -0.00362 0.00000
O8 -0.00017 0.00825 0.00055
O9 0.00387 -0.00929 -0.00213
O10 -0.00135 -0.00289 0.00202
O11 0.00233 0.00297 -0.00453
O12 -0.00023 0.00016 0.00225
O13 -0.00158 -0.00472 -0.00286
O14 -0.00193 -0.00654 0.00560
O15 -0.00147 0.00031 -0.00149
O16 -0.00448 -0.00075 -0.00205
O17 0.00261 -0.00981 0.00315
O18 0.00005 -0.00137 -0.00137
O19 -0.00172 0.00545 0.00069
O20 0.00415 -0.00059 -0.00333
O21 -0.00180 0.00084 0.00123
O22 -0.00051 0.00424 0.00084
O23 0.00481 -0.00959 -0.00239
O24 0.00526 -0.00854 -0.00222
Si1 0.01174 -0.01717 0.01780
Si2 -0.01641 -0.01832 -0.01402
Si3 -0.00060 -0.00197 -0.00394
Si4 -0.00718 0.00880 -0.00063
Si5 0.00182 -0.00121 0.00337
Cu1 -0.00192 -0.00421 0.00352
Cu2 0.00131 -0.00065 -0.00348
Cu3 -0.00206 0.00065 0.00015
Cu4 0.00127 -0.00037 -0.00008
Cu5 0.00464 0.00130 0.00761
Cu6 0.00210 -0.00046 -0.00177
Cu7 -0.00175 -0.00275 -0.00041
Cu8 0.00013 -0.00084 0.00044
Se1 -0.01023 -0.01394 0.00728
Se2 0.01875 0.01650 -0.00380
Se3 -0.00668 -0.00592 -0.01276
Sr1 0.00020 0.00141 -0.00004
Sr2 0.00842 -0.02850 0.00133
Sr3 -0.02899 0.11158 0.00302
Sr4 0.00379 -0.00098 -0.00039

Sr3 moved by -0.00002 -0.00444 0.01433
O1 0.00297 0.00076 -0.00352
O2 0.00026 -0.00375 -0.00711
O3 0.00331 0.00094 0.00196
O4 -0.00071 -0.00359 0.00977
O5 -0.00174 -0.00450 -0.00221
O6 -0.00214 0.00554 0.00166
O7 0.00646 0.00086 0.00719
O8 -0.00025 0.00873 0.00322
O9 0.00081 -0.00460 0.00761
O10 -0.00028 0.00029 -0.00826
O11 0.00248 0.00331 -0.00752
O12 -0.00291 -0.00131 -0.00578
O13 -0.00929 -0.00020 0.01058
O14 0.00214 -0.00228 0.01020
O15 -0.00185 0.00086 -0.00620
O16 -0.00378 -0.00024 -0.00579
O17 0.00720 -0.00964 0.01107
O18 -0.00132 -0.00065 -0.00661
O19 -0.00085 0.00225 0.00205
O20 0.00118 0.00493 -0.00377
O21 0.00350 0.00004 -0.00787
O22 -0.00041 -0.00406 -0.00173
O23 0.00212 -0.00406 0.00743
O24 -0.00269 0.00717 0.01185
Si1 0.00854 -0.01671 0.00849
Si2 -0.00061 0.00082 -0.00926
Si3 0.00220 0.00126 0.00543
Si4 0.00310 0.00068 0.02581
Si5 0.00262 -0.00069 0.01247
Cu1 -0.00094 -0.00240 0.00157
Cu2 -0.00579 0.00461 0.00279
Cu3 -0.00132 0.00105 0.00266
Cu4 0.00088 -0.00014 0.00294
Cu5 0.00916 -0.00112 0.00929
Cu6 -0.00173 0.00024 0.00208
Cu7 -0.00072 -0.00087 -0.00361
Cu8 -0.00080 0.00102 0.00402
Se1 -0.01508 -0.02047 0.00569
Se2 -0.00408 0.01283 -0.01422
Se3 0.00018 0.00714 0.01192
Sr1 -0.00446 -0.00245 0.00481
Sr2 0.00114 -0.00851 -0.00976
Sr3 0.00011 0.03040 -0.08809
Sr4 0.00339 -0.00346 0.00672

Sr3 moved by 0.00002 0.00444 -0.01433
O1 -0.00079 0.00091 0.00457
O2 -0.00111 0.00234 0.00399
O3 -0.00179 -0.00040 -0.00789
O4 -0.00045 0.00362 -0.01059
O5 0.00258 0.00137 -0.00233
O6 0.00572 -0.00216 -0.00132
O7 -0.00879 -0.00521 -0.00231
O8 -0.00015 -0.00142 -0.00157
O9 0.00205 0.00132 -0.01118
O10 -0.00365 -0.00385 0.01144
O11 -0.00073 -0.00108 0.00580
O12 0.00253 0.00411 0.00988
O13 0.00090 0.00268 -0.01089
O14 0.00131 0.00652 -0.00967
O15 -0.00100 -0.00019 0.00398
O16 -0.00452 -0.00032 0.00230
O17 -0.00316 0.00609 -0.00566
O18 0.00144 -0.00038 0.00373
O19 -0.00283 -0.00218 0.00984
O20 0.00743 -0.00060 0.00960
O21 -0.00216 -0.00014 0.00150
O22 -0.00114 0.00143 0.00244
O23 -0.00512 0.00714 -0.01517
O24 0.00296 -0.00568 -0.01000
Si1 -0.00915 0.00922 -0.01145
Si2 0.00025 -0.00191 0.00905
Si3 -0.00046 -0.00586 -0.00612
Si4 -0.00867 0.00565 -0.02988
Si5 0.00116 -0.00167 -0.00518
Cu1 0.00518 0.00197 0.00091
Cu2 0.00458 -0.00319 -0.00390
Cu3 -0.00107 0.00012 -0.00183
Cu4 0.00059 0.00020 -0.00386
Cu5 -0.00545 0.00140 -0.00490
Cu6 0.00181 -0.00225 -0.00280
Cu7 0.00112 -0.00044 0.00401
Cu8 0.00048 -0.00113 -0.00229
Se1 0.01693 0.01284 -0.00795
Se2 0.00294 -0.00663 0.01947
Se3 -0.00493 -0.00385 -0.01378
Sr1 0.00466 0.00334 -0.00777
Sr2 -0.00314 0.00907 0.01183
Sr3 -0.00055 -0.02922 0.08583
Sr4 0.00419 -0.00158 -0.00994

Sr4 moved by 0.01500 0.00002 -0.00001
O1 0.00039 -0.00081 -0.00041
O2 -0.01118 -0.00311 -0.00338
O3 0.00028 0.00047 -0.00320
O4 -0.00024 0.00059 -0.00032
O5 -0.00011 -0.00171 -0.00327
O6 0.00161 0.00266 0.00163
O7 0.00288 0.00040 0.00339
O8 0.00027 0.00428 -0.00090
O9 0.00198 -0.00047 -0.00356
O10 0.00815 -0.00657 0.00511
O11 0.00355 0.00291 -0.00194
O12 0.00142 0.00202 0.00304
O13 -0.00486 0.00122 0.00021
O14 0.00130 0.00222 0.00037
O15 -0.01607 -0.00368 -0.00435
O16 -0.01010 0.00190 -0.00664
O17 0.00162 -0.00211 0.00276
O18 0.01905 0.00201 -0.00859
O19 0.00361 0.00066 0.00638
O20 0.00795 -0.00014 0.00524
O21 0.00506 0.00125 -0.00390
O22 -0.00021 -0.00330 0.00101
O23 -0.00072 0.00165 -0.00301
O24 0.00048 0.00014 0.00178
Si1 -0.00353 -0.00588 -0.00659
Si2 0.00035 -0.00203 -0.00038
Si3 0.00383 0.00267 0.00196
Si4 -0.01445 0.00117 0.00379
Si5 0.06122 -0.00509 0.00838
Cu1 0.00208 -0.00033 0.00185
Cu2 -0.00097 0.00061 -0.00018
Cu3 0.00445 0.00392 0.00457
Cu4 -0.00032 -0.00289 -0.00143
Cu5 0.00507 -0.00216 -0.00482
Cu6 0.00227 -0.00108 0.00487
Cu7 0.00060 -0.00076 0.00036
Cu8 0.00169 -0.00169 0.00014
Se1 -0.00217 -0.00532 0.00594
Se2 0.00016 0.00357 0.00193
Se3 -0.00088 0.01070 -0.00734
Sr1 0.00688 0.00090 -0.00133
Sr2 -0.00175 0.00020 0.00049
Sr3 -0.00048 0.00075 -0.00181
Sr4 -0.08016 0.00027 0.00216

Sr4 moved by -0.01500 -0.00002 0.00001
O1 0.00186 0.00246 0.00143
O2 0.01030 0.00150 0.00012
O3 0.00130 0.00010 -0.00269
O4 -0.00091 -0.00050 -0.00046
O5 0.00094 -0.00149 -0.00122
O6 0.00194 0.00078 -0.00121
O7 -0.00518 -0.00410 0.00050
O8 -0.00066 0.00294 0.00249
O9 0.00059 -0.00266 0.00179
O10 -0.01177 0.00241 -0.00170
O11 -0.00186 -0.00075 0.00013
O12 -0.00188 0.00067 0.00103
O13 -0.00333 0.00125 -0.00051
O14 0.00190 0.00220 0.00004
O15 0.01252 0.00435 0.00220
O16 0.00119 -0.00224 0.00310
O17 0.00237 -0.00148 0.00271
O18 -0.01633 -0.00280 0.00466
O19 -0.00727 -0.00053 0.00568
O20 0.00054 0.00452 0.00057
O21 -0.00362 -0.00123 -0.00260
O22 -0.00133 0.00064 -0.00036
O23 -0.00196 0.00057 -0.00434
O24 -0.00028 0.00074 -0.00065
Si1 0.00316 -0.00183 0.00345
Si2 -0.00084 0.00085 -0.00001
Si3 -0.00207 -0.00703 -0.00256
Si4 0.00896 0.00536 -0.00757
Si5 -0.05758 0.00298 -0.00122
Cu1 0.00210 -0.00010 0.00059
Cu2 -0.00030 0.00081 -0.00090
Cu3 -0.00684 -0.00282 -0.00379
Cu4 0.00179 0.00302 0.00052
Cu5 -0.00149 0.00245 0.00907
Cu6 -0.00220 -0.00090 -0.00563
Cu7 -0.00018 -0.00053 0.00006
Cu8 -0.00203 0.00156 0.00162
Se1 0.00425 -0.00205 -0.00812
Se2 -0.00123 0.00258 0.00318
Se3 -0.00404 -0.00741 0.00557
Sr1 -0.00678 -0.00013 -0.00150
Sr2 -0.00027 0.00041 0.00165
Sr3 0.00016 0.00091 -0.00092
Sr4 0.08636 -0.00546 -0.00418

Sr4 moved by -0.00394 0.01447 0.00004
O1 0.00058 -0.00251 -0.00038
O2 -0.00069 -0.00009 -0.00352
O3 0.00027 0.00001 -0.00314
O4 -0.00024 -0.00032 -0.00138
O5 -0.00022 -0.00261 -0.00201
O6 0.00190 0.00351 0.00029
O7 0.00003 -0.00071 -0.00315
O8 0.00079 -0.00131 -0.00238
O9 0.00266 -0.00629 0.00474
O10 -0.00781 0.00859 -0.00376
O11 -0.00158 0.00993 -0.00498
O12 -0.00484 -0.00631 0.00254
O13 -0.00390 0.00144 -0.00054
O14 0.00203 0.00233 0.00051
O15 -0.00001 0.00933 -0.00272
O16 0.00068 0.00301 0.00074
O17 0.00206 -0.00183 0.00342
O18 -0.00311 0.00602 -0.00135
O19 -0.00245 0.00588 0.00379
O20 0.00111 0.00418 0.01077
O21 -0.00325 0.01012 -0.00235
O22 -0.00282 -0.00750 0.00230
O23 -0.00022 0.00304 -0.00295
O24 0.00011 0.00060 0.00571
Si1 -0.00232 -0.01398 -0.00465
Si2 0.00041 -0.00010 0.00014
Si3 0.00482 0.00377 0.00115
Si4 0.00234 0.02366 -0.02141
Si5 -0.01608 -0.01456 0.00654
Cu1 0.00263 -0.00017 0.00211
Cu2 -0.00162 0.00312 0.00121
Cu3 0.00313 0.00108 0.00094
Cu4 -0.00172 0.00917 -0.00052
Cu5 -0.00110 -0.00073 0.00363
Cu6 -0.00265 -0.00090 -0.00568
Cu7 0.00082 -0.00030 0.00058
Cu8 -0.00626 0.01116 0.00518
Se1 0.00469 -0.00105 0.01553
Se2 -0.00036 0.00369 0.00295
Se3 0.01074 0.00932 -0.01612
Sr1 -0.00354 0.00012 -0.00482
Sr2 -0.00287 0.00211 0.00078
Sr3 -0.00039 -0.00078 -0.00268
Sr4 0.02826 -0.07315 0.01491

Sr4 moved by 0.00394 -0.01447 -0.00004
O1 0.00161 0.00418 0.00141
O2 -0.00011 -0.00121 0.00045
O3 0.00131 0.00056 -0.00275
O4 -0.00090 0.00041 0.00060
O5 0.00107 -0.00056 -0.00245
O6 0.00167 -0.00006 0.00016
O7 -0.00238 -0.00305 0.00707
O8 -0.00118 0.00857 0.00398
O9 -0.00010 0.00318 -0.00657
O10 0.00483 -0.01372 0.00777
O11 0.00307 -0.00854 0.00281
O12 0.00449 0.00915 0.00152
O13 -0.00428 0.00102 0.00023
O14 0.00116 0.00208 -0.00010
O15 -0.00293 -0.00867 0.00048
O16 -0.00937 -0.00319 -0.00441
O17 0.00192 -0.00175 0.00205
O18 0.00319 -0.00695 -0.00158
O19 -0.00122 -0.00574 0.00832
O20 0.00751 0.00013 -0.00503
O21 0.00489 -0.00888 -0.00449
O22 0.00125 0.00483 -0.00162
O23 -0.00246 -0.00083 -0.00441
O24 0.00007 0.00030 -0.00451
Si1 0.00188 0.00633 0.00149
Si2 -0.00091 -0.00110 -0.00057
Si3 -0.00310 -0.00844 -0.00187
Si4 -0.00794 -0.01749 0.01807
Si5 0.01970 0.01203 0.00073
Cu1 0.00157 -0.00026 0.00033
Cu2 0.00036 -0.00170 -0.00228
Cu3 -0.00552 0.00015 -0.00008
Cu4 0.00314 -0.00913 -0.00043
Cu5 0.00463 0.00108 0.00075
Cu6 0.00270 -0.00112 0.00497
Cu7 -0.00040 -0.00099 -0.00015
Cu8 0.00601 -0.01128 -0.00343
Se1 -0.00268 -0.00632 -0.01791
Se2 -0.00071 0.00246 0.00218
Se3 -0.01534 -0.00609 0.01417
Sr1 0.00373 0.00078 0.00189
Sr2 0.00086 -0.00148 0.00135
Sr3 0.00007 0.00245 -0.00004
Sr4 -0.02118 0.06888 -0.01812

Sr4 moved by -0.00002 -0.00444 0.01433
O1 0.00040 0.00095 0.00329
O2 -0.00309 -0.00046 0.00633
O3 -0.00070 0.00031 -0.00741
O4 -0.00063 -0.00136 -0.00610
O5 0.00070 -0.00164 -0.00413
O6 0.00631 -0.00093 -0.00497
O7 -0.00369 -0.00842 -0.00565
O8 -0.00009 0.00284 -0.00082
O9 -0.00060 0.00114 -0.00498
O10 0.00026 -0.00753 0.01436
O11 0.00089 0.00112 0.00662
O12 0.00204 0.00705 0.00635
O13 -0.00535 0.00100 -0.00303
O14 0.00182 0.00212 -0.00242
O15 0.00238 -0.00233 0.01012
O16 -0.00620 -0.00230 0.00669
O17 0.00071 -0.00004 -0.00028
O18 -0.00946 -0.00467 0.01077
O19 -0.00381 -0.00420 0.00213
O20 0.00669 0.00841 -0.00632
O21 0.00045 -0.00542 0.00239
O22 -0.00144 0.00197 -0.00038
O23 -0.00179 0.00273 -0.01297
O24 0.00113 0.00286 -0.00390
Si1 -0.00657 -0.00457 0.02213
Si2 -0.00096 0.00246 0.00670
Si3 0.00060 -0.00392 -0.00192
Si4 -0.00003 -0.02098 0.00679
Si5 0.00120 0.00573 -0.01892
Cu1 0.00573 -0.00009 0.00543
Cu2 0.00045 0.00537 -0.00055
Cu3 -0.00128 -0.00075 -0.00283
Cu4 0.00128 -0.00296 -0.00452
Cu5 -0.00188 0.00100 0.00529
Cu6 0.00334 -0.00226 0.00316
Cu7 0.00106 -0.00151 0.00252
Cu8 0.00325 -0.00591 -0.00544
Se1 0.01053 0.00705 0.00571
Se2 0.00095 0.00235 0.00614
Se3 -0.01076 -0.00988 0.00696
Sr1 0.00185 -0.00182 0.00083
Sr2 -0.00137 0.00099 0.00836
Sr3 0.00012 0.00012 0.00705
Sr4 0.00555 0.03637 -0.05860

Sr4 moved by 0.00002 0.00444 -0.01433
O1 0.00179 0.00072 -0.00220
O2 0.00224 -0.00090 -0.00935
O3 0.00226 0.00025 0.00149
O4 -0.00050 0.00144 0.00530
O5 0.00015 -0.00156 -0.00028
O6 -0.00267 0.00435 0.00537
O7 0.00142 0.00482 0.00956
O8 -0.00028 0.00437 0.00237
O9 0.00312 -0.00424 0.00320
O10 -0.00374 0.00321 -0.01087
O11 0.00080 0.00097 -0.00849
O12 -0.00243 -0.00421 -0.00221
O13 -0.00282 0.00148 0.00273
O14 0.00137 0.00230 0.00283
O15 -0.00530 0.00295 -0.01227
O16 -0.00229 0.00196 -0.01030
O17 0.00327 -0.00353 0.00574
O18 0.00996 0.00368 -0.01368
O19 0.00016 0.00437 0.01047
O20 0.00191 -0.00389 0.01200
O21 0.00107 0.00592 -0.00894
O22 -0.00014 -0.00465 0.00100
O23 -0.00089 -0.00051 0.00552
O24 -0.00104 -0.00206 0.00501
Si1 0.00600 -0.00313 -0.02480
Si2 0.00045 -0.00360 -0.00708
Si3 0.00114 -0.00070 0.00111
Si4 -0.00539 0.02692 -0.01044
Si5 0.00266 -0.00815 0.02615
Cu1 -0.00149 -0.00032 -0.00293
Cu2 -0.00167 -0.00385 -0.00052
Cu3 -0.00107 0.00196 0.00369
Cu4 0.00017 0.00303 0.00359
Cu5 0.00545 -0.00070 -0.00093
Cu6 -0.00336 0.00029 -0.00387
Cu7 -0.00063 0.00022 -0.00208
Cu8 -0.00356 0.00580 0.00716
Se1 -0.00864 -0.01461 -0.00786
Se2 -0.00202 0.00379 -0.00102
Se3 0.00617 0.01328 -0.00867
Sr1 -0.00171 0.00265 -0.00381
Sr2 -0.00064 -0.00035 -0.00617
Sr3 -0.00042 0.00152 -0.00976
Sr4 0.00114 -0.04128 0.05426
```

### The stretched cell

Its vectors, as rows in Å, are:

```
 7.0923  -0.0026   0.0002
-2.0656   7.4989  -0.0159
-0.0053  -3.5522  11.3423
```

It returned this stress in GPa, positive in tension:

```
 0.6217   0.0026  -0.0009
 0.0026   0.6275   0.0011
-0.0009   0.0011   0.6217
```

So its pressure is -0.6260 GPa from the relaxed cell's 0.0024, at a volume +1.20% from it. The largest force left on an atom is 5.8 meV/Å. Its displaced cells returned these forces in eV/Å, with the shifts in Å:

```
at rest
O1 0.00084 0.00098 0.00008
O2 -0.00048 -0.00064 -0.00166
O3 0.00067 0.00024 -0.00257
O4 -0.00065 -0.00003 -0.00058
O5 0.00041 -0.00169 -0.00230
O6 0.00155 0.00211 0.00041
O7 -0.00099 -0.00162 0.00194
O8 -0.00027 0.00351 0.00079
O9 0.00119 -0.00157 -0.00112
O10 -0.00176 -0.00178 0.00168
O11 0.00076 0.00099 -0.00075
O12 -0.00011 0.00146 0.00206
O13 -0.00393 0.00130 -0.00010
O14 0.00159 0.00195 0.00007
O15 -0.00135 0.00038 -0.00099
O16 -0.00393 -0.00043 -0.00130
O17 0.00190 -0.00174 0.00258
O18 0.00010 -0.00043 -0.00147
O19 -0.00182 -0.00030 0.00545
O20 0.00409 0.00211 0.00301
O21 0.00051 0.00017 -0.00302
O22 -0.00080 -0.00115 0.00027
O23 -0.00104 0.00126 -0.00392
O24 0.00001 0.00019 0.00047
Si1 -0.00031 -0.00417 -0.00136
Si2 -0.00017 -0.00051 -0.00034
Si3 0.00080 -0.00227 -0.00019
Si4 -0.00282 0.00316 -0.00176
Si5 0.00184 -0.00129 0.00353
Cu1 0.00201 -0.00017 0.00113
Cu2 -0.00053 0.00075 -0.00053
Cu3 -0.00109 0.00054 0.00049
Cu4 0.00065 0.00009 -0.00053
Cu5 0.00177 0.00007 0.00214
Cu6 0.00003 -0.00094 -0.00035
Cu7 0.00019 -0.00065 0.00021
Cu8 0.00013 -0.00013 0.00111
Se1 0.00088 -0.00372 -0.00126
Se2 -0.00037 0.00306 0.00226
Se3 -0.00197 0.00165 -0.00065
Sr1 0.00014 0.00036 -0.00125
Sr2 -0.00086 0.00030 0.00087
Sr3 -0.00020 0.00086 -0.00122
Sr4 0.00341 -0.00231 -0.00131

O1 moved by 0.01500 -0.00001 0.00000
O1 -0.48718 0.25072 0.00576
O2 0.00551 -0.02313 -0.01255
O3 -0.00163 -0.00271 -0.00013
O4 0.00431 -0.00090 0.00162
O5 0.02624 -0.02794 0.02826
O6 0.00386 -0.00200 0.00007
O7 -0.00065 -0.00148 0.00175
O8 -0.00006 0.00346 0.00081
O9 0.02471 -0.01268 -0.00182
O10 0.00653 -0.00197 0.00188
O11 0.00128 0.00092 -0.00156
O12 0.05367 0.00783 -0.00487
O13 -0.00418 0.00133 -0.00063
O14 0.00134 0.00209 -0.00001
O15 -0.00095 -0.00339 -0.00181
O16 -0.00221 -0.00141 -0.00420
O17 0.00104 -0.00119 0.00177
O18 -0.00142 -0.00165 -0.00444
O19 0.00267 0.01223 0.00304
O20 0.01080 0.00921 0.00680
O21 -0.00152 0.00281 0.00162
O22 -0.00132 -0.00155 0.00077
O23 0.00027 0.00185 -0.00439
O24 -0.00009 0.00027 0.00156
Si1 -0.00578 -0.01070 -0.00101
Si2 -0.00590 0.01375 -0.01324
Si3 0.39192 -0.19733 -0.00124
Si4 -0.02796 -0.01381 -0.01921
Si5 -0.00133 0.00601 0.01549
Cu1 0.00426 0.00088 0.00176
Cu2 -0.00609 0.00648 0.00042
Cu3 -0.00029 0.00083 0.00126
Cu4 -0.00149 0.00006 0.00408
Cu5 0.00173 0.00026 0.00253
Cu6 -0.00007 -0.00081 0.00044
Cu7 0.00012 -0.00015 0.00019
Cu8 -0.00359 0.00103 -0.00128
Se1 0.00055 -0.00344 -0.00109
Se2 0.00137 0.00163 0.00169
Se3 0.00102 0.00194 -0.00223
Sr1 0.01063 -0.01497 -0.00728
Sr2 -0.00126 0.00066 0.00123
Sr3 -0.00159 0.00010 0.00047
Sr4 0.00273 -0.00319 -0.00230

O1 moved by -0.01500 0.00001 0.00000
O1 0.45888 -0.22674 -0.00622
O2 -0.00666 0.02178 0.00929
O3 0.00293 0.00317 -0.00499
O4 -0.00559 0.00083 -0.00276
O5 -0.02517 0.02421 -0.03244
O6 -0.00075 0.00619 0.00074
O7 -0.00132 -0.00175 0.00212
O8 -0.00048 0.00355 0.00076
O9 -0.02258 0.00972 -0.00022
O10 -0.01008 -0.00143 0.00148
O11 0.00022 0.00107 0.00004
O12 -0.05253 -0.00493 0.00861
O13 -0.00369 0.00126 0.00042
O14 0.00185 0.00180 0.00013
O15 -0.00174 0.00413 -0.00013
O16 -0.00564 0.00052 0.00161
O17 0.00276 -0.00229 0.00338
O18 0.00162 0.00079 0.00150
O19 -0.00633 -0.01292 0.00790
O20 -0.00268 -0.00491 -0.00074
O21 0.00257 -0.00249 -0.00768
O22 -0.00027 -0.00074 -0.00024
O23 -0.00234 0.00068 -0.00343
O24 0.00011 0.00011 -0.00063
Si1 0.00515 0.00231 -0.00172
Si2 0.00554 -0.01474 0.01254
Si3 -0.36051 0.17178 0.00064
Si4 0.02222 0.01995 0.01557
Si5 0.00500 -0.00858 -0.00850
Cu1 -0.00025 -0.00120 0.00048
Cu2 0.00410 -0.00564 -0.00093
Cu3 -0.00188 0.00025 -0.00028
Cu4 0.00280 0.00014 -0.00506
Cu5 0.00180 -0.00013 0.00176
Cu6 0.00012 -0.00107 -0.00115
Cu7 0.00026 -0.00114 0.00023
Cu8 0.00387 -0.00131 0.00357
Se1 0.00120 -0.00400 -0.00143
Se2 -0.00210 0.00448 0.00287
Se3 -0.00495 0.00135 0.00091
Sr1 -0.01024 0.01577 0.00475
Sr2 -0.00046 -0.00006 0.00051
Sr3 0.00119 0.00162 -0.00293
Sr4 0.00410 -0.00146 -0.00032

O1 moved by -0.00398 0.01446 -0.00003
O1 0.34574 -0.30400 -0.01365
O2 -0.02928 0.03996 0.02224
O3 0.00128 0.00275 -0.00504
O4 -0.00329 0.00149 -0.00446
O5 -0.02484 0.00976 -0.02580
O6 0.00333 0.01031 0.00271
O7 -0.00071 -0.00147 0.00159
O8 -0.00018 0.00325 0.00012
O9 -0.00872 -0.00365 0.00080
O10 -0.00928 -0.00127 0.00049
O11 0.00050 0.00135 -0.00156
O12 -0.01111 -0.01123 0.00312
O13 -0.00336 0.00118 0.00036
O14 0.00133 0.00126 0.00014
O15 -0.00270 0.01206 -0.00305
O16 -0.00647 0.00058 0.00261
O17 0.00256 -0.00313 0.00528
O18 0.00062 0.00283 0.00294
O19 0.00021 0.00641 0.00413
O20 0.00837 0.00518 0.00415
O21 0.00159 -0.00198 -0.00235
O22 -0.00066 -0.00192 -0.00051
O23 0.00055 0.00346 -0.00393
O24 -0.00030 0.00016 0.00007
Si1 -0.00426 -0.01117 -0.00277
Si2 0.00380 -0.01557 0.00979
Si3 -0.26947 0.19703 0.00042
Si4 0.00411 0.01347 0.00125
Si5 0.00936 -0.01722 -0.01619
Cu1 -0.00047 0.00053 0.00142
Cu2 0.00365 0.00071 -0.00164
Cu3 -0.00114 0.00000 0.00074
Cu4 0.00187 0.00099 -0.00168
Cu5 0.00208 -0.00039 0.00174
Cu6 -0.00006 -0.00099 -0.00106
Cu7 0.00049 -0.00172 0.00035
Cu8 0.00214 0.00039 0.00374
Se1 0.00023 -0.00376 0.00029
Se2 -0.00198 0.00675 0.00129
Se3 -0.00200 0.00301 -0.00157
Sr1 -0.01571 0.05815 0.01463
Sr2 -0.00065 0.00009 0.00227
Sr3 0.00081 0.00205 -0.00149
Sr4 0.00207 -0.00574 -0.00194

O1 moved by 0.00398 -0.01446 0.00003
O1 -0.36527 0.30957 0.01283
O2 0.02909 -0.04201 -0.02607
O3 0.00007 -0.00223 -0.00009
O4 0.00200 -0.00153 0.00330
O5 0.02588 -0.01283 0.02129
O6 -0.00012 -0.00597 -0.00183
O7 -0.00128 -0.00177 0.00228
O8 -0.00036 0.00377 0.00145
O9 0.01098 0.00034 -0.00300
O10 0.00559 -0.00234 0.00283
O11 0.00102 0.00061 0.00006
O12 0.01039 0.01419 0.00107
O13 -0.00450 0.00140 -0.00056
O14 0.00185 0.00262 -0.00001
O15 0.00008 -0.01131 0.00092
O16 -0.00134 -0.00139 -0.00527
O17 0.00125 -0.00039 -0.00007
O18 -0.00045 -0.00369 -0.00595
O19 -0.00385 -0.00691 0.00676
O20 -0.00013 -0.00101 0.00188
O21 -0.00059 0.00237 -0.00362
O22 -0.00094 -0.00038 0.00105
O23 -0.00261 -0.00095 -0.00390
O24 0.00033 0.00023 0.00089
Si1 0.00352 0.00282 0.00007
Si2 -0.00416 0.01442 -0.01047
Si3 0.29293 -0.20964 -0.00091
Si4 -0.00958 -0.00689 -0.00473
Si5 -0.00568 0.01464 0.02349
Cu1 0.00450 -0.00085 0.00081
Cu2 -0.00482 0.00092 0.00057
Cu3 -0.00104 0.00111 0.00027
Cu4 -0.00057 -0.00083 0.00059
Cu5 0.00146 0.00054 0.00256
Cu6 0.00011 -0.00089 0.00036
Cu7 -0.00011 0.00041 0.00007
Cu8 -0.00187 -0.00062 -0.00148
Se1 0.00153 -0.00369 -0.00282
Se2 0.00121 -0.00058 0.00326
Se3 -0.00189 0.00028 0.00022
Sr1 0.01485 -0.05288 -0.01590
Sr2 -0.00106 0.00052 -0.00055
Sr3 -0.00120 -0.00031 -0.00095
Sr4 0.00475 0.00110 -0.00067

O1 moved by -0.00001 -0.00448 0.01431
O1 -0.06324 0.06412 -0.05809
O2 -0.00376 0.00597 -0.01152
O3 0.00078 -0.00178 0.00097
O4 0.00191 -0.00103 0.00534
O5 0.03170 -0.02246 0.01466
O6 0.00211 -0.00284 -0.00029
O7 -0.00204 -0.00219 0.00378
O8 -0.00067 0.00444 0.00264
O9 -0.00654 0.00554 -0.00507
O10 0.00150 -0.00459 -0.00352
O11 0.00096 0.00017 0.00203
O12 -0.02017 0.00185 -0.00770
O13 -0.00352 0.00175 0.00226
O14 0.00067 0.00197 0.00298
O15 -0.00142 -0.00294 -0.00174
O16 -0.00391 -0.00023 -0.00075
O17 0.00207 -0.00192 0.00399
O18 0.00059 -0.00103 -0.00139
O19 -0.00422 -0.00729 0.00462
O20 0.00386 -0.00013 -0.00174
O21 -0.00071 0.00359 0.00363
O22 -0.00059 -0.00128 0.00280
O23 -0.00228 -0.00016 -0.00198
O24 0.00141 0.00102 0.00524
Si1 0.00111 0.00034 -0.00145
Si2 -0.00247 0.01126 -0.01196
Si3 0.06246 -0.04895 0.05399
Si4 -0.00073 0.00475 0.01455
Si5 0.00162 0.00056 0.00277
Cu1 0.00404 -0.00118 0.00169
Cu2 -0.00217 -0.00278 0.00357
Cu3 -0.00143 0.00146 0.00034
Cu4 -0.00040 -0.00037 -0.00195
Cu5 0.00155 0.00047 0.00096
Cu6 0.00014 -0.00135 -0.00163
Cu7 -0.00049 -0.00026 -0.00116
Cu8 -0.00296 0.00140 -0.00013
Se1 0.00248 -0.00374 -0.00587
Se2 0.00087 0.00177 -0.00312
Se3 0.00020 0.00116 -0.00820
Sr1 0.00069 -0.00362 0.00465
Sr2 -0.00129 0.00105 -0.00397
Sr3 -0.00075 -0.00034 -0.00525
Sr4 0.00304 -0.00221 0.00104

O1 moved by 0.00001 0.00448 -0.01431
O1 0.06735 -0.06329 0.05904
O2 0.00262 -0.00703 0.00841
O3 0.00055 0.00226 -0.00612
O4 -0.00319 0.00097 -0.00650
O5 -0.03020 0.01888 -0.01908
O6 0.00099 0.00702 0.00108
O7 0.00006 -0.00105 0.00010
O8 0.00013 0.00257 -0.00108
O9 0.00889 -0.00867 0.00283
O10 -0.00508 0.00107 0.00692
O11 0.00055 0.00181 -0.00353
O12 0.01982 0.00104 0.01193
O13 -0.00435 0.00085 -0.00244
O14 0.00249 0.00193 -0.00284
O15 -0.00129 0.00382 -0.00019
O16 -0.00396 -0.00062 -0.00181
O17 0.00172 -0.00155 0.00116
O18 -0.00039 0.00019 -0.00150
O19 0.00055 0.00663 0.00626
O20 0.00429 0.00431 0.00775
O21 0.00170 -0.00333 -0.00977
O22 -0.00101 -0.00102 -0.00229
O23 0.00018 0.00268 -0.00587
O24 -0.00139 -0.00064 -0.00433
Si1 -0.00172 -0.00868 -0.00125
Si2 0.00211 -0.01226 0.01129
Si3 -0.06339 0.04612 -0.05558
Si4 -0.00480 0.00166 -0.01805
Si5 0.00211 -0.00323 0.00409
Cu1 0.00000 0.00084 0.00057
Cu2 0.00074 0.00415 -0.00456
Cu3 -0.00073 -0.00042 0.00066
Cu4 0.00171 0.00056 0.00086
Cu5 0.00199 -0.00034 0.00333
Cu6 -0.00008 -0.00054 0.00091
Cu7 0.00087 -0.00104 0.00159
Cu8 0.00328 -0.00170 0.00239
Se1 -0.00073 -0.00371 0.00335
Se2 -0.00156 0.00432 0.00763
Se3 -0.00416 0.00214 0.00694
Sr1 -0.00036 0.00398 -0.00719
Sr2 -0.00043 -0.00045 0.00572
Sr3 0.00035 0.00207 0.00284
Sr4 0.00377 -0.00240 -0.00369

O2 moved by 0.01500 -0.00001 0.00000
O1 0.00691 -0.02752 -0.01221
O2 -0.12074 0.04611 0.08904
O3 -0.00101 -0.00023 -0.00325
O4 -0.00021 0.00009 -0.00086
O5 -0.00584 0.00157 0.00411
O6 0.00360 0.00134 0.00329
O7 0.00002 -0.00118 0.00172
O8 -0.00009 0.00359 0.00012
O9 0.00358 -0.00185 -0.00024
O10 0.00057 0.00078 0.00249
O11 0.00169 0.00095 -0.00175
O12 0.00725 0.02783 0.00749
O13 -0.00462 0.00131 -0.00067
O14 0.00145 0.00183 -0.00046
O15 -0.00092 -0.02377 -0.01411
O16 0.00526 -0.00212 -0.02999
O17 0.00157 -0.00152 0.00212
O18 -0.00509 0.01066 0.02071
O19 0.00341 0.00161 0.00299
O20 0.00434 0.00463 0.00526
O21 0.00184 -0.00101 -0.00007
O22 -0.00091 -0.00171 0.00037
O23 0.00045 0.00252 -0.00452
O24 0.00007 0.00036 0.00065
Si1 -0.00532 -0.00691 -0.00111
Si2 0.00066 0.00019 -0.00311
Si3 0.04584 0.00565 0.00273
Si4 -0.00965 -0.00178 -0.00734
Si5 0.07044 -0.04228 -0.06911
Cu1 0.00202 -0.00060 0.00181
Cu2 -0.00403 0.00085 0.00124
Cu3 0.00028 0.00202 0.00301
Cu4 0.00021 -0.00224 0.00127
Cu5 0.00253 -0.00054 0.00026
Cu6 0.00118 -0.00065 0.00390
Cu7 0.00050 -0.00073 0.00058
Cu8 -0.00120 0.00088 0.00015
Se1 0.00031 -0.00380 0.00001
Se2 0.00010 0.00319 0.00306
Se3 -0.00068 0.00312 -0.00356
Sr1 0.00294 0.00368 -0.00263
Sr2 -0.00150 0.00043 0.00203
Sr3 -0.00038 0.00055 -0.00066
Sr4 -0.00683 -0.00533 -0.00475

O2 moved by -0.01500 0.00001 0.00000
O1 -0.00526 0.02975 0.01242
O2 0.12116 -0.04426 -0.08944
O3 0.00235 0.00074 -0.00189
O4 -0.00111 -0.00014 -0.00030
O5 0.00664 -0.00494 -0.00880
O6 -0.00052 0.00288 -0.00242
O7 -0.00199 -0.00205 0.00217
O8 -0.00046 0.00343 0.00145
O9 -0.00121 -0.00131 -0.00200
O10 -0.00409 -0.00436 0.00087
O11 -0.00018 0.00102 0.00025
O12 -0.00750 -0.02464 -0.00340
O13 -0.00325 0.00128 0.00047
O14 0.00172 0.00207 0.00058
O15 -0.00178 0.02417 0.01200
O16 -0.01298 0.00130 0.02686
O17 0.00223 -0.00197 0.00304
O18 0.00532 -0.01146 -0.02359
O19 -0.00713 -0.00222 0.00799
O20 0.00385 -0.00042 0.00077
O21 -0.00085 0.00138 -0.00601
O22 -0.00068 -0.00058 0.00015
O23 -0.00253 -0.00002 -0.00330
O24 -0.00004 0.00002 0.00028
Si1 0.00471 -0.00139 -0.00164
Si2 -0.00098 -0.00132 0.00247
Si3 -0.04460 -0.01261 -0.00415
Si4 0.00404 0.00817 0.00383
Si5 -0.06783 0.03872 0.07486
Cu1 0.00200 0.00026 0.00039
Cu2 0.00295 0.00063 -0.00231
Cu3 -0.00246 -0.00094 -0.00202
Cu4 0.00109 0.00239 -0.00233
Cu5 0.00102 0.00067 0.00401
Cu6 -0.00113 -0.00122 -0.00460
Cu7 -0.00012 -0.00057 -0.00015
Cu8 0.00147 -0.00116 0.00207
Se1 0.00144 -0.00366 -0.00253
Se2 -0.00083 0.00292 0.00147
Se3 -0.00329 0.00018 0.00228
Sr1 -0.00267 -0.00293 0.00012
Sr2 -0.00022 0.00017 -0.00029
Sr3 -0.00002 0.00119 -0.00177
Sr4 0.01367 0.00079 0.00221

O2 moved by -0.00398 0.01446 -0.00003
O1 -0.02273 0.04412 0.02118
O2 0.07227 -0.50173 -0.35361
O3 0.00039 -0.00210 0.00001
O4 0.00143 -0.00181 0.00310
O5 0.00832 -0.00245 0.02102
O6 -0.00017 0.00053 -0.00367
O7 -0.00004 -0.00095 0.00349
O8 -0.00058 0.00399 0.00219
O9 0.00159 0.00176 0.00041
O10 0.00276 0.00462 -0.00179
O11 -0.00189 0.00290 0.00066
O12 0.02769 0.03668 0.00632
O13 -0.00384 0.00155 0.00147
O14 0.00104 0.00228 0.00215
O15 -0.02528 0.04882 0.02862
O16 -0.00877 -0.00992 0.00848
O17 0.00240 -0.00195 0.00375
O18 0.00757 0.00351 0.02734
O19 -0.00230 -0.00200 0.00443
O20 0.00283 0.00787 0.00363
O21 0.00089 -0.00047 -0.00581
O22 0.00012 -0.00096 0.00065
O23 -0.00196 0.00149 -0.00265
O24 0.00066 0.00004 0.00140
Si1 0.00245 -0.00599 -0.00171
Si2 -0.00459 0.01290 -0.00762
Si3 -0.00229 0.27709 0.12804
Si4 -0.01163 -0.01040 -0.00443
Si5 -0.05299 0.11213 0.11895
Cu1 0.00304 0.00068 0.00068
Cu2 0.00405 0.00335 -0.00282
Cu3 -0.00299 -0.00417 -0.00424
Cu4 0.00086 0.00262 0.00423
Cu5 0.00283 -0.00187 -0.00105
Cu6 0.00040 -0.00096 -0.00220
Cu7 -0.00032 -0.00029 -0.00062
Cu8 0.00073 -0.00161 0.00384
Se1 0.00083 -0.00382 -0.00400
Se2 0.00003 0.00265 -0.00137
Se3 -0.00459 0.00260 0.00028
Sr1 -0.00041 -0.01937 0.00765
Sr2 -0.00119 0.00032 -0.00158
Sr3 -0.00069 0.00004 -0.00482
Sr4 0.00408 -0.00177 0.00004

O2 moved by 0.00398 -0.01446 0.00003
O1 0.02373 -0.04112 -0.02044
O2 -0.07833 0.48095 0.34441
O3 0.00094 0.00258 -0.00514
O4 -0.00273 0.00175 -0.00423
O5 -0.00736 -0.00107 -0.02555
O6 0.00329 0.00371 0.00452
O7 -0.00192 -0.00226 0.00039
O8 0.00003 0.00301 -0.00061
O9 0.00076 -0.00490 -0.00261
O10 -0.00628 -0.00815 0.00512
O11 0.00341 -0.00093 -0.00220
O12 -0.02733 -0.03328 -0.00210
O13 -0.00402 0.00104 -0.00164
O14 0.00214 0.00161 -0.00201
O15 0.02342 -0.04921 -0.03135
O16 0.00063 0.00920 -0.01063
O17 0.00141 -0.00154 0.00145
O18 -0.00742 -0.00400 -0.03023
O19 -0.00130 0.00141 0.00645
O20 0.00536 -0.00360 0.00243
O21 0.00011 0.00078 -0.00024
O22 -0.00171 -0.00135 -0.00014
O23 -0.00012 0.00104 -0.00517
O24 -0.00064 0.00034 -0.00045
Si1 -0.00309 -0.00240 -0.00104
Si2 0.00425 -0.01393 0.00693
Si3 0.00581 -0.25993 -0.11410
Si4 0.00598 0.01669 0.00089
Si5 0.05921 -0.11760 -0.12072
Cu1 0.00097 -0.00102 0.00156
Cu2 -0.00506 -0.00181 0.00173
Cu3 0.00085 0.00527 0.00529
Cu4 0.00043 -0.00238 -0.00524
Cu5 0.00072 0.00201 0.00529
Cu6 -0.00038 -0.00091 0.00141
Cu7 0.00070 -0.00102 0.00104
Cu8 -0.00044 0.00136 -0.00157
Se1 0.00092 -0.00364 0.00149
Se2 -0.00077 0.00348 0.00585
Se3 0.00064 0.00074 -0.00161
Sr1 0.00072 0.02004 -0.01023
Sr2 -0.00053 0.00028 0.00330
Sr3 0.00030 0.00168 0.00235
Sr4 0.00270 -0.00294 -0.00262

O2 moved by -0.00001 -0.00448 0.01431
O1 -0.00279 0.01104 -0.00887
O2 0.06877 -0.16999 -0.31163
O3 0.00149 -0.00166 0.00347
O4 0.00288 -0.00019 0.00574
O5 0.00888 0.01846 0.03123
O6 0.00674 -0.00208 0.00576
O7 -0.00036 -0.00073 0.00445
O8 -0.00071 0.00397 0.00298
O9 0.00134 -0.00050 -0.00281
O10 -0.00162 -0.00223 -0.00252
O11 0.00050 0.00114 -0.00011
O12 -0.00320 -0.00406 -0.01000
O13 -0.00315 0.00155 0.00274
O14 0.00108 0.00232 0.00318
O15 -0.00232 0.00449 -0.01119
O16 -0.02365 0.00388 0.02516
O17 0.00260 -0.00280 0.00462
O18 0.00712 0.02188 0.03010
O19 -0.00485 -0.00146 0.00454
O20 0.00543 -0.00033 0.00004
O21 0.00052 -0.00135 -0.00247
O22 0.00021 -0.00220 0.00172
O23 -0.00123 -0.00160 -0.00076
O24 0.00118 0.00000 0.00391
Si1 -0.00361 0.00149 -0.00122
Si2 -0.00564 0.00907 -0.01717
Si3 0.00078 0.03329 0.07139
Si4 -0.00411 0.00312 0.00499
Si5 -0.05335 0.06513 0.18602
Cu1 0.00319 0.00165 0.00061
Cu2 -0.00019 -0.00028 -0.00032
Cu3 -0.00021 0.00024 0.00042
Cu4 -0.00002 0.00293 0.00048
Cu5 0.00299 -0.00084 -0.00260
Cu6 -0.00117 -0.00078 -0.00626
Cu7 -0.00095 0.00041 -0.00191
Cu8 0.00027 0.00046 0.00324
Se1 0.00173 -0.00491 -0.00426
Se2 -0.00052 0.00221 -0.00194
Se3 -0.00440 0.00539 -0.00623
Sr1 -0.00005 0.00814 0.00160
Sr2 -0.00078 0.00047 -0.00544
Sr3 -0.00123 -0.00016 -0.00614
Sr4 0.00242 -0.00460 0.00552

O2 moved by 0.00001 0.00448 -0.01431
O1 0.00461 -0.00931 0.00876
O2 -0.07464 0.17801 0.31895
O3 -0.00014 0.00215 -0.00859
O4 -0.00417 0.00013 -0.00689
O5 -0.00782 -0.02130 -0.03535
O6 -0.00354 0.00625 -0.00486
O7 -0.00164 -0.00251 -0.00057
O8 0.00016 0.00305 -0.00140
O9 0.00103 -0.00266 0.00054
O10 -0.00193 -0.00136 0.00589
O11 0.00100 0.00083 -0.00135
O12 0.00279 0.00665 0.01410
O13 -0.00472 0.00104 -0.00294
O14 0.00209 0.00158 -0.00306
O15 -0.00041 -0.00354 0.00948
O16 0.01647 -0.00486 -0.02831
O17 0.00119 -0.00068 0.00053
O18 -0.00723 -0.02336 -0.03366
O19 0.00116 0.00087 0.00634
O20 0.00277 0.00450 0.00594
O21 0.00048 0.00171 -0.00354
O22 -0.00181 -0.00008 -0.00118
O23 -0.00084 0.00410 -0.00708
O24 -0.00115 0.00039 -0.00297
Si1 0.00295 -0.00978 -0.00145
Si2 0.00529 -0.01012 0.01650
Si3 0.00066 -0.03838 -0.07294
Si4 -0.00144 0.00331 -0.00841
Si5 0.06151 -0.07581 -0.18783
Cu1 0.00087 -0.00197 0.00159
Cu2 -0.00091 0.00175 -0.00072
Cu3 -0.00200 0.00085 0.00052
Cu4 0.00132 -0.00280 -0.00159
Cu5 0.00054 0.00098 0.00692
Cu6 0.00123 -0.00110 0.00559
Cu7 0.00133 -0.00171 0.00233
Cu8 -0.00001 -0.00073 -0.00104
Se1 0.00003 -0.00253 0.00171
Se2 -0.00020 0.00389 0.00647
Se3 0.00050 -0.00215 0.00494
Sr1 0.00033 -0.00734 -0.00404
Sr2 -0.00094 0.00013 0.00718
Sr3 0.00083 0.00189 0.00373
Sr4 0.00440 0.00001 -0.00821

O3 moved by 0.01500 -0.00001 0.00000
O1 -0.00143 0.00097 0.00020
O2 -0.00216 -0.00137 -0.00104
O3 -0.42095 -0.11114 0.06252
O4 0.03806 0.01839 -0.00156
O5 -0.00995 0.00540 -0.01799
O6 0.03305 -0.01145 -0.02416
O7 -0.00037 -0.00076 0.00349
O8 0.00353 0.00675 0.00771
O9 0.00220 -0.00086 -0.00173
O10 -0.00153 -0.00117 0.00232
O11 0.00048 0.00155 0.00083
O12 0.00074 0.00216 0.00116
O13 -0.00524 0.00052 -0.00273
O14 0.00392 -0.00195 -0.00030
O15 -0.00171 0.00016 -0.00082
O16 -0.00403 -0.00073 -0.00036
O17 0.00186 -0.00504 0.00143
O18 -0.00002 -0.00030 -0.00099
O19 0.00389 0.00250 0.00849
O20 0.00759 0.00081 0.00294
O21 0.00014 0.00017 -0.00278
O22 -0.00107 -0.00085 -0.00074
O23 0.01320 0.00649 -0.00274
O24 -0.00033 0.00088 -0.00047
Si1 -0.02430 0.00067 -0.00542
Si2 0.26507 0.09101 -0.11580
Si3 0.00660 -0.00137 0.00476
Si4 -0.00491 0.00249 -0.00249
Si5 0.00257 -0.00158 0.00253
Cu1 0.09553 0.00713 0.08167
Cu2 -0.00051 -0.00046 0.00076
Cu3 -0.00068 0.00067 0.00051
Cu4 0.00054 0.00014 -0.00129
Cu5 0.00132 -0.00007 0.00245
Cu6 -0.00121 0.00031 -0.00103
Cu7 0.00587 -0.00551 0.00337
Cu8 0.00009 -0.00004 0.00071
Se1 0.00365 -0.00670 -0.00526
Se2 0.00056 0.00747 0.00360
Se3 -0.00043 0.00101 -0.00009
Sr1 0.00410 0.00047 -0.00184
Sr2 -0.01526 0.00359 0.00437
Sr3 -0.00130 -0.00742 -0.00110
Sr4 0.00288 -0.00300 -0.00308

O3 moved by -0.01500 0.00001 0.00000
O1 0.00313 0.00097 -0.00003
O2 0.00120 0.00012 -0.00227
O3 0.40701 0.10264 -0.04822
O4 -0.03837 -0.01773 0.00033
O5 0.01054 -0.00891 0.01365
O6 -0.02954 0.01546 0.02427
O7 -0.00165 -0.00248 0.00042
O8 -0.00414 0.00025 -0.00611
O9 0.00017 -0.00228 -0.00052
O10 -0.00199 -0.00239 0.00102
O11 0.00102 0.00042 -0.00234
O12 -0.00098 0.00072 0.00300
O13 -0.00264 0.00209 0.00255
O14 -0.00071 0.00593 0.00045
O15 -0.00099 0.00060 -0.00117
O16 -0.00382 -0.00012 -0.00224
O17 0.00190 0.00169 0.00372
O18 0.00022 -0.00055 -0.00195
O19 -0.00760 -0.00315 0.00207
O20 0.00063 0.00335 0.00306
O21 0.00087 0.00018 -0.00325
O22 -0.00051 -0.00144 0.00129
O23 -0.01533 -0.00404 -0.00510
O24 0.00036 -0.00051 0.00144
Si1 0.02353 -0.00897 0.00270
Si2 -0.24656 -0.08293 0.10242
Si3 -0.00507 -0.00316 -0.00529
Si4 -0.00072 0.00389 -0.00101
Si5 0.00112 -0.00102 0.00454
Cu1 -0.09603 -0.00777 -0.08539
Cu2 -0.00056 0.00195 -0.00179
Cu3 -0.00149 0.00041 0.00047
Cu4 0.00077 0.00004 0.00023
Cu5 0.00222 0.00021 0.00182
Cu6 0.00128 -0.00221 0.00033
Cu7 -0.00534 0.00398 -0.00282
Cu8 0.00017 -0.00023 0.00152
Se1 -0.00182 -0.00075 0.00273
Se2 -0.00131 -0.00140 0.00102
Se3 -0.00352 0.00228 -0.00124
Sr1 -0.00380 0.00027 -0.00068
Sr2 0.01354 -0.00296 -0.00272
Sr3 0.00090 0.00911 -0.00135
Sr4 0.00394 -0.00161 0.00048

O3 moved by -0.00398 0.01446 -0.00003
O1 -0.00139 0.00268 -0.00147
O2 -0.00050 -0.00291 -0.00452
O3 0.00762 -0.08813 0.04687
O4 0.01052 -0.00579 0.00036
O5 0.01209 0.01302 -0.03356
O6 -0.02201 0.00242 0.01664
O7 -0.00151 -0.00221 0.00243
O8 -0.00486 0.00043 -0.00562
O9 0.00194 -0.00006 -0.00091
O10 -0.00144 -0.00118 0.00137
O11 0.00103 0.00079 -0.00166
O12 0.00148 0.00417 -0.00226
O13 -0.00406 0.00219 0.00095
O14 0.00143 0.00615 -0.00078
O15 -0.00111 0.00029 -0.00100
O16 -0.00366 -0.00034 -0.00249
O17 -0.00385 0.01841 0.00513
O18 0.00006 -0.00056 -0.00224
O19 -0.00247 -0.00798 0.00722
O20 0.00240 0.00469 0.00431
O21 0.00111 0.00005 -0.00378
O22 -0.00058 -0.00156 0.00042
O23 -0.00173 0.00124 -0.00399
O24 0.00020 0.00011 -0.00011
Si1 0.00849 -0.00723 -0.00239
Si2 0.01010 0.05416 -0.01298
Si3 0.00704 -0.00277 0.01290
Si4 -0.00375 -0.00056 -0.00128
Si5 0.00092 -0.00035 0.00528
Cu1 -0.01791 0.01433 -0.01585
Cu2 -0.00128 0.00265 -0.00113
Cu3 -0.00112 0.00043 0.00064
Cu4 0.00052 0.00004 0.00082
Cu5 0.00180 -0.00010 0.00203
Cu6 0.00124 -0.00295 0.00116
Cu7 -0.00069 0.00296 -0.00454
Cu8 0.00019 -0.00016 0.00157
Se1 0.00013 -0.00035 -0.00092
Se2 0.00363 -0.00391 0.00136
Se3 -0.00290 0.00221 0.00064
Sr1 -0.00062 -0.00334 -0.00444
Sr2 0.00114 0.00325 -0.00107
Sr3 -0.00140 -0.00195 -0.00226
Sr4 0.00374 -0.00234 -0.00084

O3 moved by 0.00398 -0.01446 0.00003
O1 0.00307 -0.00074 0.00162
O2 -0.00046 0.00164 0.00123
O3 -0.00602 0.09123 -0.05408
O4 -0.01198 0.00563 -0.00152
O5 -0.01102 -0.01635 0.02856
O6 0.02522 0.00193 -0.01605
O7 -0.00049 -0.00104 0.00144
O8 0.00434 0.00656 0.00723
O9 0.00042 -0.00310 -0.00133
O10 -0.00208 -0.00238 0.00200
O11 0.00048 0.00117 0.00016
O12 -0.00169 -0.00125 0.00638
O13 -0.00376 0.00048 -0.00102
O14 0.00167 -0.00225 0.00099
O15 -0.00158 0.00048 -0.00097
O16 -0.00419 -0.00051 -0.00009
O17 0.00765 -0.02213 0.00012
O18 0.00013 -0.00029 -0.00068
O19 -0.00127 0.00730 0.00355
O20 0.00578 -0.00046 0.00173
O21 -0.00010 0.00029 -0.00225
O22 -0.00102 -0.00074 0.00012
O23 -0.00033 0.00132 -0.00388
O24 -0.00018 0.00027 0.00106
Si1 -0.00908 -0.00115 -0.00036
Si2 -0.01221 -0.05659 0.01350
Si3 -0.00545 -0.00175 -0.01334
Si4 -0.00189 0.00688 -0.00226
Si5 0.00277 -0.00224 0.00176
Cu1 0.02269 -0.01478 0.01893
Cu2 0.00023 -0.00115 0.00006
Cu3 -0.00106 0.00065 0.00033
Cu4 0.00078 0.00014 -0.00189
Cu5 0.00174 0.00025 0.00224
Cu6 -0.00118 0.00105 -0.00188
Cu7 0.00160 -0.00505 0.00574
Cu8 0.00007 -0.00011 0.00066
Se1 0.00160 -0.00706 -0.00160
Se2 -0.00436 0.00988 0.00289
Se3 -0.00105 0.00109 -0.00196
Sr1 0.00090 0.00405 0.00200
Sr2 -0.00280 -0.00265 0.00284
Sr3 0.00103 0.00371 -0.00015
Sr4 0.00308 -0.00228 -0.00180

O3 moved by -0.00001 -0.00448 0.01431
O1 0.00401 -0.00135 0.00352
O2 -0.00098 0.00250 0.00594
O3 0.08344 0.10011 -0.25600
O4 0.00335 0.00461 -0.01288
O5 -0.01617 -0.03431 0.03351
O6 -0.02182 0.01202 0.00461
O7 0.00088 -0.00068 0.00167
O8 0.00766 0.00918 0.01081
O9 -0.00046 -0.00288 -0.00195
O10 -0.00271 -0.00162 0.00455
O11 0.00129 0.00116 0.00365
O12 -0.00302 -0.00161 0.01061
O13 -0.00343 0.00058 -0.00206
O14 -0.00011 0.00321 -0.00019
O15 -0.00155 0.00101 0.00220
O16 -0.00479 -0.00078 0.00245
O17 0.00379 -0.00969 -0.00086
O18 0.00057 -0.00016 0.00192
O19 -0.00043 0.00272 0.00035
O20 0.00225 0.00406 0.00412
O21 -0.00099 -0.00043 -0.00048
O22 -0.00123 -0.00188 0.00269
O23 -0.00140 0.00398 -0.01049
O24 -0.00003 -0.00021 0.00205
Si1 0.00685 -0.01004 0.00424
Si2 -0.13258 -0.07054 0.13082
Si3 -0.00769 0.00040 -0.02307
Si4 0.00127 0.00599 -0.00557
Si5 0.00325 -0.00300 -0.00442
Cu1 0.07820 -0.00051 0.09493
Cu2 0.00003 0.00034 -0.00041
Cu3 -0.00091 -0.00018 -0.00087
Cu4 0.00074 0.00022 -0.00394
Cu5 0.00195 -0.00007 0.00091
Cu6 -0.00128 0.00080 -0.00281
Cu7 -0.00290 -0.00298 0.00656
Cu8 0.00018 -0.00033 -0.00062
Se1 -0.00095 -0.00865 -0.00519
Se2 -0.00079 -0.00074 0.00524
Se3 -0.00086 0.00307 -0.00503
Sr1 -0.00073 -0.00282 -0.00288
Sr2 0.00351 0.00041 0.00443
Sr3 0.00152 0.00154 0.00366
Sr4 0.00312 -0.00251 -0.00571

O3 moved by 0.00001 0.00448 -0.01431
O1 -0.00238 0.00332 -0.00337
O2 0.00002 -0.00380 -0.00928
O3 -0.08628 -0.10108 0.25597
O4 -0.00500 -0.00478 0.01173
O5 0.01765 0.03202 -0.03896
O6 0.02508 -0.00790 -0.00367
O7 -0.00283 -0.00256 0.00218
O8 -0.00807 -0.00217 -0.00910
O9 0.00286 -0.00026 -0.00028
O10 -0.00080 -0.00192 -0.00119
O11 0.00024 0.00079 -0.00513
O12 0.00283 0.00456 -0.00657
O13 -0.00445 0.00209 0.00191
O14 0.00326 0.00072 0.00033
O15 -0.00114 -0.00025 -0.00418
O16 -0.00305 -0.00008 -0.00505
O17 -0.00001 0.00625 0.00601
O18 -0.00038 -0.00069 -0.00487
O19 -0.00348 -0.00343 0.01051
O20 0.00593 0.00018 0.00192
O21 0.00201 0.00076 -0.00555
O22 -0.00037 -0.00043 -0.00214
O23 -0.00069 -0.00145 0.00264
O24 0.00005 0.00058 -0.00111
Si1 -0.00742 0.00166 -0.00703
Si2 0.14039 0.07183 -0.13338
Si3 0.00940 -0.00493 0.02287
Si4 -0.00696 0.00029 0.00205
Si5 0.00043 0.00043 0.01151
Cu1 -0.07919 -0.00045 -0.09603
Cu2 -0.00108 0.00116 -0.00066
Cu3 -0.00126 0.00126 0.00185
Cu4 0.00057 -0.00003 0.00289
Cu5 0.00159 0.00021 0.00338
Cu6 0.00135 -0.00269 0.00211
Cu7 0.00382 0.00073 -0.00546
Cu8 0.00009 0.00006 0.00285
Se1 0.00264 0.00123 0.00270
Se2 0.00010 0.00668 -0.00079
Se3 -0.00310 0.00025 0.00372
Sr1 0.00102 0.00353 0.00034
Sr2 -0.00515 0.00015 -0.00264
Sr3 -0.00192 0.00024 -0.00610
Sr4 0.00370 -0.00211 0.00309

O4 moved by 0.01500 -0.00001 0.00000
O1 0.00578 -0.00040 0.00233
O2 -0.00003 0.00165 0.00275
O3 0.03846 0.02216 0.00866
O4 -0.35065 -0.13389 -0.24567
O5 0.01773 -0.00726 0.03266
O6 -0.00992 0.00743 0.00421
O7 -0.00602 -0.00020 0.00779
O8 -0.00381 0.00302 -0.00088
O9 -0.00155 0.00236 -0.00470
O10 -0.00202 -0.00151 0.00077
O11 0.00008 0.00006 -0.00078
O12 -0.00258 -0.00104 0.00435
O13 -0.00176 0.00032 -0.00114
O14 0.01032 0.00663 -0.00015
O15 -0.00144 0.00091 -0.00031
O16 -0.00419 -0.00026 -0.00075
O17 0.00286 0.00013 0.00153
O18 0.00066 -0.00018 -0.00043
O19 -0.00182 -0.00356 0.00473
O20 0.00143 0.00215 0.00250
O21 0.00017 0.00006 -0.00219
O22 0.00189 -0.00069 0.00378
O23 0.00119 -0.00230 -0.00877
O24 0.00255 -0.00230 0.00362
Si1 0.00820 -0.00084 0.00505
Si2 0.27895 0.11250 0.17966
Si3 -0.00394 0.00154 -0.01473
Si4 0.00205 0.00468 0.00058
Si5 0.00208 -0.00264 0.00105
Cu1 -0.00315 -0.00065 -0.00342
Cu2 -0.00216 0.00051 0.00042
Cu3 -0.00145 0.00008 -0.00004
Cu4 0.00082 0.00036 -0.00080
Cu5 0.00152 -0.00044 0.00083
Cu6 0.00026 -0.00121 -0.00010
Cu7 0.00285 -0.00422 0.00276
Cu8 0.00014 -0.00034 0.00106
Se1 0.00668 -0.00118 0.00144
Se2 -0.00966 0.00336 0.00814
Se3 -0.00383 0.00243 -0.00321
Sr1 -0.00143 -0.00134 -0.00245
Sr2 0.01473 -0.00888 0.01109
Sr3 0.00628 0.00478 0.00001
Sr4 0.00373 -0.00186 -0.00127

O4 moved by -0.01500 0.00001 0.00000
O1 -0.00412 0.00235 -0.00217
O2 -0.00093 -0.00293 -0.00608
O3 -0.03798 -0.02229 -0.01404
O4 0.36365 0.14567 0.26037
O5 -0.01690 0.00394 -0.03767
O6 0.01317 -0.00286 -0.00310
O7 0.00397 -0.00305 -0.00399
O8 0.00329 0.00404 0.00236
O9 0.00389 -0.00549 0.00247
O10 -0.00150 -0.00204 0.00259
O11 0.00144 0.00190 -0.00074
O12 0.00237 0.00397 -0.00025
O13 -0.00606 0.00229 0.00095
O14 -0.00703 -0.00263 0.00035
O15 -0.00124 -0.00015 -0.00166
O16 -0.00366 -0.00059 -0.00184
O17 0.00093 -0.00360 0.00363
O18 -0.00047 -0.00068 -0.00251
O19 -0.00187 0.00290 0.00611
O20 0.00672 0.00209 0.00354
O21 0.00084 0.00028 -0.00384
O22 -0.00345 -0.00160 -0.00320
O23 -0.00334 0.00471 0.00090
O24 -0.00250 0.00261 -0.00268
Si1 -0.00853 -0.00753 -0.00776
Si2 -0.29388 -0.12426 -0.19684
Si3 0.00555 -0.00608 0.01431
Si4 -0.00770 0.00164 -0.00413
Si5 0.00160 0.00007 0.00600
Cu1 0.00720 0.00029 0.00577
Cu2 0.00109 0.00098 -0.00142
Cu3 -0.00074 0.00100 0.00101
Cu4 0.00048 -0.00019 -0.00025
Cu5 0.00203 0.00058 0.00343
Cu6 -0.00020 -0.00067 -0.00061
Cu7 -0.00250 0.00295 -0.00237
Cu8 0.00013 0.00007 0.00116
Se1 -0.00502 -0.00625 -0.00382
Se2 0.00888 0.00265 -0.00360
Se3 -0.00012 0.00089 0.00187
Sr1 0.00167 0.00204 -0.00006
Sr2 -0.01555 0.00873 -0.00846
Sr3 -0.00669 -0.00305 -0.00241
Sr4 0.00310 -0.00274 -0.00135

O4 moved by -0.00398 0.01446 -0.00003
O1 -0.00131 0.00261 -0.00112
O2 -0.00049 -0.00299 -0.00353
O3 0.00805 -0.00645 -0.00106
O4 -0.04135 -0.14414 -0.04331
O5 -0.01668 -0.00751 -0.02849
O6 0.01167 0.02254 0.02830
O7 -0.00137 -0.00498 0.00987
O8 0.00398 0.00241 -0.00739
O9 0.00243 0.00203 -0.00765
O10 -0.00185 -0.00047 0.00087
O11 0.00052 -0.00042 -0.00039
O12 0.00015 0.00278 0.00036
O13 -0.00888 0.00370 0.00117
O14 0.00262 -0.00022 0.00126
O15 -0.00096 0.00041 0.00014
O16 -0.00380 -0.00033 -0.00116
O17 0.00323 0.00011 0.00157
O18 0.00024 -0.00039 -0.00121
O19 -0.00451 -0.00104 0.00703
O20 0.00113 0.00730 0.00545
O21 0.00070 0.00042 -0.00283
O22 -0.00266 -0.00049 -0.00288
O23 -0.00916 0.01396 -0.00406
O24 0.00059 0.00507 0.00340
Si1 0.01468 -0.01512 -0.01036
Si2 0.04130 0.08796 0.04935
Si3 0.00314 -0.00324 0.00757
Si4 0.00026 -0.00148 0.00116
Si5 0.00104 -0.00040 0.00286
Cu1 0.00330 0.00078 -0.00017
Cu2 -0.00137 0.00194 0.00056
Cu3 -0.00102 0.00074 0.00053
Cu4 0.00045 0.00010 0.00031
Cu5 0.00130 0.00010 0.00156
Cu6 0.00037 -0.00199 -0.00117
Cu7 0.00010 -0.00186 0.00037
Cu8 0.00015 -0.00015 0.00128
Se1 0.00237 0.00670 -0.00290
Se2 0.00468 0.00266 0.00465
Se3 -0.00294 -0.00045 -0.00055
Sr1 -0.00263 -0.00414 -0.00246
Sr2 -0.01336 0.01516 -0.00545
Sr3 0.00202 0.02131 0.00134
Sr4 0.00386 -0.00259 -0.00280

O4 moved by 0.00398 -0.01446 0.00003
O1 0.00299 -0.00069 0.00132
O2 -0.00048 0.00174 0.00026
O3 -0.00647 0.00716 -0.00402
O4 0.03733 0.14017 0.04000
O5 0.01762 0.00397 0.02398
O6 -0.00882 -0.01844 -0.02801
O7 -0.00061 0.00169 -0.00596
O8 -0.00456 0.00462 0.00901
O9 -0.00001 -0.00521 0.00532
O10 -0.00167 -0.00308 0.00249
O11 0.00099 0.00238 -0.00109
O12 -0.00038 0.00012 0.00379
O13 0.00093 -0.00107 -0.00132
O14 0.00057 0.00408 -0.00113
O15 -0.00172 0.00035 -0.00210
O16 -0.00405 -0.00052 -0.00142
O17 0.00060 -0.00358 0.00357
O18 -0.00005 -0.00046 -0.00171
O19 0.00089 0.00049 0.00384
O20 0.00704 -0.00307 0.00055
O21 0.00029 -0.00008 -0.00317
O22 0.00110 -0.00179 0.00346
O23 0.00718 -0.01152 -0.00390
O24 -0.00053 -0.00464 -0.00235
Si1 -0.01525 0.00673 0.00782
Si2 -0.04061 -0.08689 -0.04882
Si3 -0.00156 -0.00128 -0.00814
Si4 -0.00589 0.00784 -0.00468
Si5 0.00265 -0.00219 0.00416
Cu1 0.00066 -0.00112 0.00242
Cu2 0.00029 -0.00043 -0.00161
Cu3 -0.00116 0.00034 0.00043
Cu4 0.00085 0.00008 -0.00137
Cu5 0.00223 0.00004 0.00272
Cu6 -0.00031 0.00009 0.00043
Cu7 0.00033 0.00052 0.00005
Cu8 0.00012 -0.00011 0.00093
Se1 -0.00063 -0.01411 0.00042
Se2 -0.00536 0.00350 -0.00007
Se3 -0.00103 0.00375 -0.00083
Sr1 0.00291 0.00486 -0.00005
Sr2 0.01253 -0.01498 0.00796
Sr3 -0.00191 -0.01729 -0.00333
Sr4 0.00296 -0.00202 0.00015

O4 moved by -0.00001 -0.00448 0.01431
O1 0.00315 -0.00266 0.00516
O2 -0.00078 0.00346 0.00599
O3 -0.00550 0.00124 -0.01600
O4 -0.19744 -0.05016 -0.23851
O5 0.03548 -0.00591 0.03528
O6 0.00553 0.02313 0.00633
O7 -0.00195 0.00505 0.02024
O8 -0.00565 -0.00257 0.01264
O9 0.00108 -0.00852 0.00283
O10 -0.00236 -0.00242 0.00642
O11 0.00022 0.00143 0.00481
O12 -0.00194 -0.00015 0.00902
O13 -0.00455 0.00167 -0.00259
O14 0.00471 0.00477 -0.00251
O15 -0.00165 0.00087 0.00243
O16 -0.00463 -0.00107 0.00189
O17 0.00095 -0.00051 -0.00020
O18 0.00117 0.00014 0.00205
O19 -0.00352 0.00295 0.00525
O20 0.00288 0.00262 0.00396
O21 -0.00077 -0.00040 -0.00063
O22 0.00032 -0.00183 0.00433
O23 -0.00177 0.00015 -0.01181
O24 0.00112 -0.00269 0.00140
Si1 0.00981 -0.01045 0.00412
Si2 0.14011 0.05652 0.16463
Si3 -0.00167 -0.00022 -0.01991
Si4 -0.00308 0.00651 -0.00994
Si5 0.00285 -0.00263 -0.00397
Cu1 0.00178 -0.00192 0.00407
Cu2 0.00008 0.00081 -0.00093
Cu3 -0.00044 -0.00049 -0.00097
Cu4 0.00052 0.00043 -0.00449
Cu5 0.00004 -0.00107 0.00098
Cu6 -0.00017 -0.00055 -0.00116
Cu7 0.00192 0.00063 0.00332
Cu8 0.00003 -0.00021 -0.00113
Se1 0.01180 -0.00569 -0.01360
Se2 -0.00082 0.00266 0.00891
Se3 -0.00147 0.00349 -0.00454
Sr1 -0.00074 0.00039 -0.00300
Sr2 0.01205 -0.00999 0.01788
Sr3 -0.00001 -0.00367 0.00874
Sr4 0.00333 -0.00319 -0.00678

O4 moved by 0.00001 0.00448 -0.01431
O1 -0.00153 0.00465 -0.00502
O2 -0.00018 -0.00476 -0.00931
O3 0.00713 -0.00061 0.01098
O4 0.20139 0.05504 0.23768
O5 -0.03553 0.00264 -0.04047
O6 -0.00251 -0.01910 -0.00539
O7 0.00006 -0.00805 -0.01598
O8 0.00499 0.00931 -0.01072
O9 0.00132 0.00548 -0.00510
O10 -0.00116 -0.00112 -0.00305
O11 0.00129 0.00055 -0.00626
O12 0.00174 0.00308 -0.00490
O13 -0.00330 0.00091 0.00237
O14 -0.00151 -0.00084 0.00263
O15 -0.00104 -0.00011 -0.00439
O16 -0.00321 0.00021 -0.00448
O17 0.00283 -0.00295 0.00535
O18 -0.00097 -0.00099 -0.00498
O19 -0.00011 -0.00358 0.00566
O20 0.00528 0.00164 0.00209
O21 0.00178 0.00074 -0.00541
O22 -0.00190 -0.00047 -0.00377
O23 -0.00033 0.00239 0.00397
O24 -0.00110 0.00303 -0.00049
Si1 -0.01036 0.00203 -0.00692
Si2 -0.14626 -0.06180 -0.16659
Si3 0.00328 -0.00432 0.01958
Si4 -0.00255 -0.00021 0.00639
Si5 0.00084 0.00006 0.01102
Cu1 0.00222 0.00162 -0.00187
Cu2 -0.00116 0.00069 -0.00010
Cu3 -0.00172 0.00156 0.00195
Cu4 0.00078 -0.00024 0.00340
Cu5 0.00347 0.00119 0.00331
Cu6 0.00023 -0.00132 0.00046
Cu7 -0.00149 -0.00193 -0.00285
Cu8 0.00023 -0.00005 0.00335
Se1 -0.01001 -0.00181 0.01100
Se2 0.00007 0.00345 -0.00439
Se3 -0.00246 -0.00017 0.00324
Sr1 0.00101 0.00029 0.00045
Sr2 -0.01263 0.00991 -0.01547
Sr3 -0.00036 0.00537 -0.01109
Sr4 0.00349 -0.00144 0.00411

O5 moved by 0.01500 -0.00001 0.00000
O1 0.02630 -0.01794 0.02618
O2 -0.00666 0.00582 0.00912
O3 -0.00949 0.00941 -0.01742
O4 0.01678 -0.01306 0.03291
O5 -0.16857 0.10491 -0.20751
O6 0.00932 -0.02371 0.00284
O7 -0.00138 -0.00119 0.00436
O8 -0.00157 0.00247 0.00165
O9 0.00972 0.00477 -0.00449
O10 0.00008 -0.00133 -0.00037
O11 0.00054 0.00104 -0.00021
O12 -0.00603 0.01003 -0.01331
O13 -0.00521 0.00078 -0.00112
O14 0.00398 0.00205 -0.00198
O15 -0.00218 0.00070 -0.00082
O16 -0.00465 -0.00085 -0.00039
O17 0.00252 -0.00300 0.00204
O18 0.00058 0.00021 -0.00016
O19 0.00257 0.00023 0.00511
O20 0.00491 0.00119 0.00141
O21 0.00022 0.00065 -0.00148
O22 -0.00049 -0.00122 0.00116
O23 0.00429 0.00306 -0.00451
O24 0.00068 0.00023 0.00202
Si1 -0.01463 -0.00223 0.00046
Si2 0.06226 -0.05656 0.05805
Si3 0.07696 -0.02191 0.10411
Si4 -0.00367 -0.00238 0.00400
Si5 0.00387 -0.00358 0.00011
Cu1 0.00415 -0.00015 0.00365
Cu2 -0.00461 -0.00080 0.00319
Cu3 -0.00093 0.00061 0.00014
Cu4 0.00023 0.00046 0.00018
Cu5 0.00147 -0.00011 0.00179
Cu6 -0.00003 -0.00107 -0.00059
Cu7 0.00177 -0.00136 0.00097
Cu8 -0.00163 0.00063 0.00001
Se1 0.00332 -0.00311 -0.00434
Se2 0.00195 0.00394 0.00260
Se3 -0.00183 0.00194 -0.00263
Sr1 0.00007 0.00621 0.00155
Sr2 -0.00535 0.00248 -0.00162
Sr3 -0.00245 -0.00520 -0.00537
Sr4 0.00288 -0.00308 -0.00126

O5 moved by -0.01500 0.00001 0.00000
O1 -0.02512 0.02041 -0.02671
O2 0.00582 -0.00707 -0.01239
O3 0.01099 -0.00885 0.01228
O4 -0.01785 0.01284 -0.03341
O5 0.16940 -0.10790 0.20405
O6 -0.00636 0.02767 -0.00200
O7 -0.00060 -0.00205 -0.00047
O8 0.00102 0.00454 -0.00008
O9 -0.00719 -0.00773 0.00221
O10 -0.00363 -0.00223 0.00371
O11 0.00097 0.00093 -0.00128
O12 0.00571 -0.00721 0.01755
O13 -0.00266 0.00183 0.00096
O14 -0.00081 0.00184 0.00213
O15 -0.00052 0.00008 -0.00116
O16 -0.00320 0.00001 -0.00219
O17 0.00128 -0.00046 0.00313
O18 -0.00038 -0.00104 -0.00276
O19 -0.00624 -0.00087 0.00578
O20 0.00327 0.00301 0.00460
O21 0.00080 -0.00031 -0.00456
O22 -0.00110 -0.00108 -0.00063
O23 -0.00640 -0.00055 -0.00330
O24 -0.00065 0.00016 -0.00108
Si1 0.01406 -0.00608 -0.00321
Si2 -0.06368 0.05429 -0.05742
Si3 -0.07434 0.01784 -0.10710
Si4 -0.00184 0.00878 -0.00742
Si5 -0.00013 0.00095 0.00690
Cu1 -0.00009 -0.00010 -0.00151
Cu2 0.00348 0.00231 -0.00427
Cu3 -0.00125 0.00047 0.00084
Cu4 0.00108 -0.00028 -0.00126
Cu5 0.00207 0.00025 0.00250
Cu6 0.00009 -0.00081 -0.00013
Cu7 -0.00136 0.00004 -0.00054
Cu8 0.00192 -0.00090 0.00224
Se1 -0.00155 -0.00434 0.00180
Se2 -0.00269 0.00224 0.00203
Se3 -0.00212 0.00136 0.00133
Sr1 0.00021 -0.00554 -0.00406
Sr2 0.00361 -0.00187 0.00335
Sr3 0.00205 0.00691 0.00291
Sr4 0.00394 -0.00153 -0.00136

O5 moved by -0.00398 0.01446 -0.00003
O1 -0.03139 0.01036 -0.02670
O2 0.00428 -0.00207 0.01567
O3 0.01018 0.01438 -0.02680
O4 -0.01067 -0.00373 -0.01595
O5 0.14494 -0.30427 0.29344
O6 -0.02694 0.04536 -0.00406
O7 -0.00064 -0.00209 0.00003
O8 -0.00017 0.00260 -0.00148
O9 0.00681 0.00076 0.00028
O10 -0.00111 0.00121 0.00166
O11 0.00037 0.00176 -0.00352
O12 0.01356 0.00759 -0.02845
O13 -0.00327 0.00214 0.00055
O14 -0.00074 0.00169 0.00290
O15 -0.00146 0.00220 -0.00028
O16 -0.00466 -0.00162 -0.00128
O17 0.00116 0.00237 0.00322
O18 0.00026 0.00061 -0.00021
O19 -0.00403 -0.00055 0.00824
O20 0.00157 0.01452 0.00736
O21 0.00155 -0.00057 -0.00516
O22 -0.00096 -0.00121 -0.00148
O23 -0.00380 0.00582 -0.00496
O24 -0.00067 0.00049 -0.00182
Si1 0.01905 -0.01542 -0.00994
Si2 -0.07731 0.19218 -0.14615
Si3 -0.03600 0.05090 -0.06409
Si4 -0.01212 -0.00977 -0.00133
Si5 0.00470 -0.00412 0.00006
Cu1 0.00395 0.00131 -0.00109
Cu2 0.00258 0.00494 -0.00330
Cu3 -0.00104 0.00018 0.00097
Cu4 0.00054 0.00072 0.00345
Cu5 0.00197 0.00007 0.00241
Cu6 0.00031 -0.00108 0.00045
Cu7 0.00240 -0.00422 0.00296
Cu8 0.00124 -0.00049 0.00299
Se1 -0.00093 -0.00229 0.00297
Se2 -0.00229 0.00148 0.00101
Se3 -0.00256 0.00161 0.00242
Sr1 -0.00048 -0.01214 -0.00526
Sr2 -0.00012 -0.00011 0.00559
Sr3 -0.00156 0.00159 -0.00370
Sr4 0.00349 -0.00313 -0.00159

O5 moved by 0.00398 -0.01446 0.00003
O1 0.03265 -0.00855 0.02646
O2 -0.00528 0.00103 -0.01874
O3 -0.00913 -0.01397 0.02205
O4 0.00946 0.00380 0.01497
O5 -0.15070 0.31467 -0.31379
O6 0.03090 -0.04265 0.00509
O7 -0.00135 -0.00115 0.00387
O8 -0.00037 0.00441 0.00306
O9 -0.00439 -0.00395 -0.00254
O10 -0.00241 -0.00477 0.00167
O11 0.00114 0.00020 0.00205
O12 -0.01367 -0.00504 0.03239
O13 -0.00458 0.00047 -0.00072
O14 0.00388 0.00221 -0.00270
O15 -0.00125 -0.00140 -0.00169
O16 -0.00320 0.00077 -0.00127
O17 0.00263 -0.00584 0.00195
O18 -0.00006 -0.00144 -0.00266
O19 0.00049 0.00000 0.00263
O20 0.00673 -0.01027 -0.00146
O21 -0.00054 0.00091 -0.00087
O22 -0.00064 -0.00109 0.00202
O23 0.00184 -0.00329 -0.00283
O24 0.00070 -0.00010 0.00278
Si1 -0.02002 0.00704 0.00725
Si2 0.08278 -0.20438 0.16037
Si3 0.03802 -0.05637 0.06392
Si4 0.00640 0.01622 -0.00200
Si5 -0.00093 0.00143 0.00684
Cu1 0.00011 -0.00162 0.00339
Cu2 -0.00367 -0.00346 0.00225
Cu3 -0.00113 0.00090 0.00000
Cu4 0.00077 -0.00054 -0.00452
Cu5 0.00156 0.00006 0.00186
Cu6 -0.00026 -0.00081 -0.00118
Cu7 -0.00203 0.00292 -0.00255
Cu8 -0.00096 0.00022 -0.00075
Se1 0.00269 -0.00515 -0.00554
Se2 0.00154 0.00459 0.00355
Se3 -0.00138 0.00170 -0.00376
Sr1 0.00085 0.01290 0.00284
Sr2 -0.00160 0.00072 -0.00387
Sr3 0.00115 0.00014 0.00125
Sr4 0.00331 -0.00150 -0.00103

O5 moved by -0.00001 -0.00448 0.01431
O1 0.03725 -0.01560 0.01813
O2 0.00462 0.02398 0.03304
O3 -0.01685 -0.04030 0.03188
O4 0.03499 -0.01460 0.03441
O5 -0.22585 0.33813 -0.68901
O6 0.01508 -0.01905 -0.00978
O7 -0.00291 -0.00159 0.00662
O8 -0.00081 0.00495 0.00544
O9 -0.00143 -0.00317 -0.00895
O10 -0.00454 -0.00574 0.00070
O11 0.00120 -0.00030 0.00639
O12 -0.02437 -0.03417 0.05674
O13 -0.00334 0.00173 0.00136
O14 0.00064 0.00326 0.00423
O15 -0.00292 0.00279 0.00116
O16 -0.00621 0.00107 0.00508
O17 0.00139 -0.00139 0.00273
O18 0.00185 0.00183 0.00627
O19 -0.00062 0.00022 0.00069
O20 0.00598 -0.00942 -0.00488
O21 -0.00164 0.00021 0.00142
O22 -0.00018 -0.00145 0.00436
O23 -0.00054 -0.00172 -0.00709
O24 0.00189 0.00035 0.00622
Si1 -0.00994 0.00476 0.01085
Si2 0.08692 -0.19513 0.21829
Si3 0.09378 -0.05437 0.29794
Si4 0.01425 0.02415 0.01340
Si5 0.00867 -0.01075 -0.01397
Cu1 0.00544 -0.00150 0.00628
Cu2 -0.00609 -0.00265 0.00326
Cu3 -0.00124 0.00008 -0.00152
Cu4 0.00131 -0.00010 -0.00918
Cu5 0.00179 -0.00034 -0.00072
Cu6 -0.00020 -0.00122 -0.00371
Cu7 -0.00361 0.00468 -0.00386
Cu8 -0.00063 0.00008 -0.00153
Se1 0.00451 -0.00524 -0.01156
Se2 -0.00227 0.00024 0.00280
Se3 -0.00171 0.00245 -0.00908
Sr1 -0.00030 0.00939 0.00716
Sr2 -0.00311 0.00359 -0.00651
Sr3 -0.00276 -0.00617 -0.00235
Sr4 0.00252 -0.00204 -0.00315

O5 moved by 0.00001 0.00448 -0.01431
O1 -0.03623 0.01767 -0.01814
O2 -0.00577 -0.02555 -0.03660
O3 0.01765 0.03968 -0.03631
O4 -0.03545 0.01421 -0.03498
O5 0.23074 -0.32632 0.70077
O6 -0.01221 0.02366 0.01039
O7 0.00095 -0.00163 -0.00274
O8 0.00027 0.00203 -0.00387
O9 0.00371 -0.00005 0.00679
O10 0.00106 0.00224 0.00271
O11 0.00031 0.00227 -0.00790
O12 0.02489 0.03799 -0.05443
O13 -0.00454 0.00085 -0.00158
O14 0.00256 0.00064 -0.00412
O15 0.00024 -0.00204 -0.00313
O16 -0.00164 -0.00194 -0.00769
O17 0.00240 -0.00209 0.00243
O18 -0.00166 -0.00268 -0.00923
O19 -0.00303 -0.00082 0.01023
O20 0.00217 0.01372 0.01100
O21 0.00265 0.00013 -0.00746
O22 -0.00142 -0.00084 -0.00383
O23 -0.00156 0.00425 -0.00079
O24 -0.00187 0.00002 -0.00530
Si1 0.00946 -0.01315 -0.01361
Si2 -0.07818 0.17535 -0.20385
Si3 -0.10529 0.05380 -0.32864
Si4 -0.02005 -0.01793 -0.01724
Si5 -0.00498 0.00818 0.02106
Cu1 -0.00131 0.00116 -0.00395
Cu2 0.00507 0.00416 -0.00434
Cu3 -0.00093 0.00100 0.00250
Cu4 -0.00002 0.00031 0.00822
Cu5 0.00175 0.00047 0.00501
Cu6 0.00025 -0.00066 0.00301
Cu7 0.00396 -0.00595 0.00428
Cu8 0.00090 -0.00035 0.00378
Se1 -0.00277 -0.00218 0.00900
Se2 0.00151 0.00592 0.00175
Se3 -0.00222 0.00085 0.00779
Sr1 0.00057 -0.00871 -0.00971
Sr2 0.00139 -0.00298 0.00828
Sr3 0.00237 0.00786 -0.00003
Sr4 0.00431 -0.00259 0.00050

O6 moved by 0.01500 -0.00001 0.00000
O1 0.00316 0.00338 0.00144
O2 0.00159 -0.00184 0.00333
O3 0.03177 -0.01552 -0.03173
O4 -0.01227 0.00721 0.00578
O5 0.00839 -0.02946 0.00335
O6 -0.49402 0.20712 0.07076
O7 -0.00161 -0.00180 0.00265
O8 -0.00124 0.00275 0.00017
O9 0.00472 -0.00364 -0.00137
O10 0.00284 -0.00324 -0.00048
O11 0.00034 0.00079 -0.00155
O12 -0.00222 -0.00398 0.00214
O13 -0.00580 0.00076 -0.00037
O14 0.00320 0.00223 -0.00132
O15 -0.00312 0.00078 0.00016
O16 -0.00449 -0.00053 -0.00127
O17 0.00264 0.00164 0.00007
O18 0.00083 0.00009 -0.00118
O19 0.03948 0.00917 -0.00481
O20 0.02224 -0.02629 -0.01218
O21 0.00095 0.00063 -0.00325
O22 -0.00037 -0.00073 0.00000
O23 0.03094 -0.01047 0.01458
O24 0.00109 0.00035 0.00197
Si1 0.30525 -0.09953 -0.00731
Si2 0.07163 -0.04953 -0.03325
Si3 -0.00229 0.00384 -0.01266
Si4 -0.01136 0.01417 0.00414
Si5 0.00271 -0.00266 0.00035
Cu1 -0.00604 -0.00524 -0.00668
Cu2 -0.00117 -0.00350 -0.00065
Cu3 -0.00113 0.00044 0.00052
Cu4 0.00068 0.00025 -0.00020
Cu5 0.00150 -0.00001 0.00240
Cu6 0.00028 -0.00111 -0.00018
Cu7 0.00258 -0.00339 0.00362
Cu8 -0.00022 0.00015 0.00142
Se1 0.00246 -0.00286 -0.00038
Se2 0.00096 0.00430 0.00476
Se3 -0.00303 0.00108 -0.00064
Sr1 0.01048 0.00493 0.00141
Sr2 -0.00350 -0.00402 -0.00302
Sr3 -0.00204 0.00551 -0.00389
Sr4 0.00322 -0.00228 0.00335

O6 moved by -0.01500 0.00001 0.00000
O1 -0.00144 -0.00146 -0.00126
O2 -0.00252 0.00060 -0.00668
O3 -0.03082 0.01636 0.02738
O4 0.01082 -0.00770 -0.00728
O5 -0.00728 0.02621 -0.00784
O6 0.46742 -0.19195 -0.06933
O7 -0.00037 -0.00145 0.00118
O8 0.00071 0.00426 0.00138
O9 -0.00230 0.00045 -0.00084
O10 -0.00632 -0.00034 0.00380
O11 0.00117 0.00118 0.00002
O12 0.00201 0.00685 0.00196
O13 -0.00206 0.00183 0.00019
O14 -0.00004 0.00168 0.00145
O15 0.00043 -0.00001 -0.00213
O16 -0.00335 -0.00032 -0.00134
O17 0.00117 -0.00512 0.00511
O18 -0.00064 -0.00095 -0.00178
O19 -0.04196 -0.00949 0.01526
O20 -0.01381 0.02994 0.01793
O21 0.00008 -0.00028 -0.00280
O22 -0.00123 -0.00157 0.00052
O23 -0.03249 0.01259 -0.02192
O24 -0.00107 0.00003 -0.00104
Si1 -0.27748 0.07933 0.00289
Si2 -0.07212 0.05067 0.03388
Si3 0.00382 -0.00835 0.01214
Si4 0.00565 -0.00776 -0.00764
Si5 0.00097 0.00009 0.00673
Cu1 0.00997 0.00485 0.00886
Cu2 0.00012 0.00491 -0.00043
Cu3 -0.00105 0.00065 0.00046
Cu4 0.00062 -0.00008 -0.00085
Cu5 0.00204 0.00015 0.00189
Cu6 -0.00022 -0.00078 -0.00052
Cu7 -0.00221 0.00209 -0.00322
Cu8 0.00048 -0.00041 0.00081
Se1 -0.00074 -0.00459 -0.00208
Se2 -0.00169 0.00178 -0.00025
Se3 -0.00092 0.00222 -0.00064
Sr1 -0.01044 -0.00470 -0.00424
Sr2 0.00186 0.00455 0.00475
Sr3 0.00164 -0.00365 0.00144
Sr4 0.00360 -0.00234 -0.00591

O6 moved by -0.00398 0.01446 -0.00003
O1 -0.00378 0.00739 -0.00308
O2 -0.00178 -0.00214 -0.00778
O3 -0.02066 0.00108 0.01442
O4 0.00747 0.01988 0.02609
O5 -0.02685 0.04359 -0.01378
O6 0.31998 -0.38812 -0.16996
O7 -0.00120 -0.00124 0.00470
O8 -0.00021 0.00296 0.00239
O9 -0.00200 0.00602 -0.00336
O10 -0.00457 0.00094 0.00631
O11 0.00079 0.00100 0.00130
O12 0.00294 0.01028 0.00092
O13 -0.00424 0.00261 -0.00040
O14 0.00190 0.00410 0.00036
O15 -0.00009 -0.00135 0.00276
O16 -0.00358 -0.00121 -0.00102
O17 0.00299 0.00373 -0.00113
O18 0.00023 -0.00145 -0.00128
O19 -0.00807 -0.01270 0.00608
O20 -0.03908 0.04508 0.02880
O21 0.00029 -0.00015 -0.00287
O22 -0.00085 -0.00132 0.00114
O23 -0.03219 -0.00007 -0.02035
O24 -0.00009 0.00013 0.00013
Si1 -0.14599 0.09619 0.00683
Si2 -0.06933 0.18414 0.10366
Si3 0.00811 -0.01033 0.02489
Si4 0.00921 -0.01627 -0.00683
Si5 -0.00032 0.00357 0.00511
Cu1 0.00725 0.00327 0.00293
Cu2 0.00048 0.00214 -0.00005
Cu3 -0.00102 -0.00017 -0.00022
Cu4 0.00055 -0.00002 -0.00107
Cu5 0.00150 -0.00009 0.00165
Cu6 -0.00005 -0.00092 -0.00055
Cu7 -0.00150 0.00295 -0.00053
Cu8 0.00064 -0.00126 0.00050
Se1 0.00250 -0.00321 -0.00603
Se2 0.00225 -0.00569 0.00259
Se3 -0.00182 0.00205 -0.00113
Sr1 -0.00082 0.00763 0.00150
Sr2 -0.00290 0.00664 0.00052
Sr3 -0.00043 -0.00938 0.00049
Sr4 0.00436 -0.00030 -0.00464

O6 moved by 0.00398 -0.01446 0.00003
O1 0.00534 -0.00541 0.00319
O2 0.00081 0.00080 0.00443
O3 0.02180 -0.00072 -0.01928
O4 -0.00858 -0.01985 -0.02677
O5 0.02684 -0.04554 0.00905
O6 -0.31929 0.37906 0.15911
O7 -0.00078 -0.00199 -0.00081
O8 -0.00033 0.00404 -0.00081
O9 0.00444 -0.00920 0.00116
O10 0.00110 -0.00449 -0.00300
O11 0.00072 0.00098 -0.00281
O12 -0.00312 -0.00739 0.00311
O13 -0.00363 -0.00001 0.00021
O14 0.00127 -0.00020 -0.00021
O15 -0.00259 0.00214 -0.00471
O16 -0.00426 0.00035 -0.00158
O17 0.00077 -0.00720 0.00632
O18 -0.00004 0.00060 -0.00167
O19 0.00390 0.01209 0.00493
O20 0.04830 -0.04176 -0.02353
O21 0.00073 0.00048 -0.00317
O22 -0.00075 -0.00098 -0.00062
O23 0.03029 0.00283 0.01264
O24 0.00011 0.00025 0.00080
Si1 0.15547 -0.10586 -0.01011
Si2 0.06170 -0.17098 -0.09215
Si3 -0.00639 0.00587 -0.02495
Si4 -0.01496 0.02261 0.00331
Si5 0.00400 -0.00613 0.00193
Cu1 -0.00317 -0.00359 -0.00061
Cu2 -0.00156 -0.00059 -0.00101
Cu3 -0.00115 0.00125 0.00120
Cu4 0.00075 0.00020 0.00002
Cu5 0.00203 0.00023 0.00263
Cu6 0.00011 -0.00097 -0.00015
Cu7 0.00188 -0.00424 0.00094
Cu8 -0.00038 0.00100 0.00174
Se1 -0.00075 -0.00423 0.00349
Se2 -0.00296 0.01178 0.00189
Se3 -0.00211 0.00125 -0.00017
Sr1 0.00078 -0.00726 -0.00427
Sr2 0.00118 -0.00601 0.00124
Sr3 0.00002 0.01107 -0.00295
Sr4 0.00246 -0.00435 0.00199

O6 moved by -0.00001 -0.00448 0.01431
O1 0.00173 0.00096 0.00094
O2 0.00242 -0.00334 0.00406
O3 -0.01860 0.01119 0.00188
O4 0.00137 0.02219 0.00557
O5 0.01036 -0.01705 -0.01048
O6 0.01028 -0.04112 -0.13906
O7 -0.00151 -0.00159 0.00397
O8 -0.00081 0.00472 0.00240
O9 0.00049 -0.00129 -0.00415
O10 -0.00217 -0.00084 0.00307
O11 0.00059 0.00118 0.00221
O12 -0.00147 0.00115 0.00384
O13 -0.00409 0.00091 0.00036
O14 0.00189 0.00162 0.00078
O15 -0.00037 0.00258 0.00498
O16 -0.00472 -0.00130 0.00183
O17 0.00110 -0.00619 0.00321
O18 0.00098 -0.00049 0.00168
O19 -0.02708 -0.00181 0.00006
O20 -0.00722 0.01555 0.00145
O21 -0.00070 -0.00020 -0.00090
O22 -0.00065 -0.00097 0.00204
O23 0.02620 -0.00540 -0.00352
O24 0.00095 0.00044 0.00379
Si1 0.02524 -0.02249 0.04708
Si2 -0.01909 0.03959 0.08219
Si3 -0.00171 0.00252 -0.00284
Si4 0.00138 0.00173 -0.00298
Si5 0.00135 -0.00109 -0.00568
Cu1 0.00404 -0.00196 0.00904
Cu2 -0.00158 0.00184 -0.00020
Cu3 -0.00101 -0.00076 -0.00097
Cu4 0.00068 0.00038 -0.00219
Cu5 0.00175 -0.00014 0.00084
Cu6 -0.00009 -0.00089 -0.00200
Cu7 -0.00093 -0.00035 -0.00017
Cu8 0.00016 -0.00052 0.00018
Se1 0.00229 -0.00445 -0.00555
Se2 -0.00139 0.00575 0.00337
Se3 -0.00168 0.00166 -0.00497
Sr1 -0.00013 -0.00020 0.00457
Sr2 -0.00223 -0.00061 -0.00338
Sr3 -0.00058 0.00152 -0.00075
Sr4 0.00456 -0.00248 -0.00560

O6 moved by 0.00001 0.00448 -0.01431
O1 -0.00007 0.00101 -0.00076
O2 -0.00348 0.00214 -0.00745
O3 0.01959 -0.01054 -0.00697
O4 -0.00257 -0.02195 -0.00676
O5 -0.00959 0.01378 0.00597
O6 -0.00460 0.04329 0.14083
O7 -0.00047 -0.00165 -0.00011
O8 0.00027 0.00231 -0.00083
O9 0.00187 -0.00185 0.00192
O10 -0.00136 -0.00270 0.00031
O11 0.00092 0.00079 -0.00371
O12 0.00127 0.00179 0.00030
O13 -0.00377 0.00168 -0.00055
O14 0.00128 0.00226 -0.00064
O15 -0.00233 -0.00187 -0.00702
O16 -0.00311 0.00046 -0.00443
O17 0.00265 0.00262 0.00198
O18 -0.00080 -0.00037 -0.00463
O19 0.02359 0.00122 0.01093
O20 0.01533 -0.01133 0.00468
O21 0.00171 0.00054 -0.00513
O22 -0.00095 -0.00132 -0.00151
O23 -0.02788 0.00779 -0.00428
O24 -0.00094 -0.00006 -0.00286
Si1 -0.02813 0.01496 -0.05015
Si2 0.01833 -0.03975 -0.08376
Si3 0.00332 -0.00713 0.00237
Si4 -0.00696 0.00452 -0.00059
Si5 0.00235 -0.00148 0.01280
Cu1 0.00001 0.00162 -0.00675
Cu2 0.00050 -0.00035 -0.00086
Cu3 -0.00116 0.00186 0.00195
Cu4 0.00062 -0.00021 0.00112
Cu5 0.00179 0.00028 0.00345
Cu6 0.00014 -0.00099 0.00130
Cu7 0.00134 -0.00096 0.00057
Cu8 0.00011 0.00025 0.00204
Se1 -0.00055 -0.00301 0.00303
Se2 0.00063 0.00039 0.00115
Se3 -0.00224 0.00164 0.00367
Sr1 0.00042 0.00095 -0.00702
Sr2 0.00051 0.00121 0.00512
Sr3 0.00020 0.00022 -0.00167
Sr4 0.00223 -0.00212 0.00297

O7 moved by 0.01500 -0.00001 0.00000
O1 0.00117 0.00136 -0.00089
O2 0.00052 0.00060 -0.00061
O3 0.00131 -0.00011 -0.00076
O4 -0.00561 -0.00173 -0.00207
O5 0.00003 -0.00143 -0.00423
O6 0.00093 0.00173 -0.00026
O7 -0.30273 -0.16254 0.03317
O8 -0.02270 0.01695 0.00837
O9 0.00104 -0.00173 -0.00334
O10 -0.00230 -0.00281 -0.00053
O11 -0.00111 0.00883 -0.02619
O12 0.00015 0.00170 -0.00248
O13 -0.00015 0.00227 0.00293
O14 0.02154 0.00764 -0.01360
O15 0.00078 -0.00144 -0.00129
O16 -0.00189 0.00256 0.00021
O17 0.00203 0.00067 0.00265
O18 0.00766 0.00587 0.01001
O19 -0.00169 -0.00004 0.00470
O20 0.00430 0.00111 0.00127
O21 -0.00098 0.00187 -0.00193
O22 0.00499 0.00126 0.00158
O23 -0.00213 0.00121 -0.00738
O24 0.00193 0.00429 0.00434
Si1 0.00036 -0.00433 0.00145
Si2 0.00154 0.00074 -0.00085
Si3 -0.00075 -0.00455 0.00222
Si4 -0.00182 0.00411 0.00209
Si5 -0.00427 -0.00182 0.00025
Cu1 0.00147 -0.00054 0.00126
Cu2 -0.00089 0.00063 -0.00028
Cu3 -0.00478 0.00224 0.00034
Cu4 0.00273 -0.00243 0.00173
Cu5 -0.00322 -0.00367 0.00046
Cu6 -0.00136 -0.00529 -0.00062
Cu7 -0.00150 -0.00126 -0.00220
Cu8 0.00074 -0.00050 0.00140
Se1 0.30044 0.12799 -0.01373
Se2 -0.00327 -0.00143 0.00110
Se3 -0.00344 -0.00413 -0.00444
Sr1 0.00027 0.00057 0.00022
Sr2 -0.00040 0.00971 0.00417
Sr3 0.00340 -0.00422 0.00518
Sr4 0.00767 0.00003 -0.00345

O7 moved by -0.01500 0.00001 0.00000
O1 0.00050 0.00059 0.00107
O2 -0.00148 -0.00190 -0.00274
O3 0.00004 0.00059 -0.00443
O4 0.00438 0.00180 0.00115
O5 0.00081 -0.00195 -0.00035
O6 0.00218 0.00252 0.00108
O7 0.32167 0.17587 -0.03239
O8 0.02285 -0.01036 -0.00698
O9 0.00134 -0.00142 0.00114
O10 -0.00121 -0.00072 0.00392
O11 0.00292 -0.00708 0.02534
O12 -0.00036 0.00121 0.00665
O13 -0.00768 0.00035 -0.00308
O14 -0.01798 -0.00364 0.01343
O15 -0.00349 0.00224 -0.00070
O16 -0.00597 -0.00346 -0.00290
O17 0.00175 -0.00416 0.00251
O18 -0.00746 -0.00666 -0.01289
O19 -0.00195 -0.00055 0.00619
O20 0.00388 0.00312 0.00476
O21 0.00197 -0.00159 -0.00408
O22 -0.00669 -0.00381 -0.00095
O23 0.00004 0.00126 -0.00049
O24 -0.00197 -0.00400 -0.00345
Si1 -0.00096 -0.00404 -0.00418
Si2 -0.00200 -0.00181 0.00016
Si3 0.00237 0.00005 -0.00260
Si4 -0.00384 0.00221 -0.00567
Si5 0.00799 -0.00076 0.00693
Cu1 0.00255 0.00020 0.00101
Cu2 -0.00016 0.00087 -0.00079
Cu3 0.00271 -0.00119 0.00056
Cu4 -0.00146 0.00272 -0.00282
Cu5 0.00750 0.00407 0.00386
Cu6 0.00142 0.00352 -0.00006
Cu7 0.00192 0.00003 0.00268
Cu8 -0.00049 0.00025 0.00080
Se1 -0.32201 -0.15181 0.01369
Se2 0.00252 0.00752 0.00339
Se3 -0.00047 0.00767 0.00313
Sr1 0.00001 0.00015 -0.00274
Sr2 -0.00111 -0.00931 -0.00247
Sr3 -0.00370 0.00603 -0.00768
Sr4 -0.00088 -0.00467 0.00098

O7 moved by -0.00398 0.01446 -0.00003
O1 0.00088 0.00107 -0.00019
O2 -0.00032 -0.00020 -0.00081
O3 0.00133 -0.00002 -0.00222
O4 0.00203 -0.00249 0.00553
O5 0.00092 -0.00211 -0.00189
O6 0.00154 0.00254 0.00071
O7 -0.08032 -0.11151 0.02030
O8 0.02980 0.02240 0.00733
O9 0.00123 -0.00193 -0.00303
O10 -0.00164 -0.00232 0.00094
O11 0.01715 0.00166 -0.01191
O12 -0.00015 0.00170 0.00145
O13 -0.00980 0.00160 -0.00256
O14 0.00130 -0.00058 -0.00012
O15 -0.00046 -0.00101 -0.00117
O16 -0.00421 0.00081 -0.00017
O17 0.00151 -0.00117 0.00269
O18 0.00347 0.00066 0.00210
O19 -0.00177 -0.00025 0.00583
O20 0.00413 0.00223 0.00307
O21 0.00018 0.00161 -0.00214
O22 -0.00279 0.00135 0.00032
O23 -0.00134 0.00443 -0.00216
O24 0.00324 0.00885 0.00189
Si1 -0.00011 -0.00411 -0.00185
Si2 -0.00193 -0.00067 -0.00135
Si3 0.00053 -0.00293 -0.00016
Si4 -0.00227 0.00295 -0.00034
Si5 0.00051 -0.00071 0.00184
Cu1 0.00195 -0.00018 0.00103
Cu2 -0.00068 0.00086 -0.00050
Cu3 -0.00249 0.00177 -0.00001
Cu4 0.00086 -0.00245 0.00069
Cu5 -0.00247 0.00035 0.00093
Cu6 0.00106 -0.00267 -0.00179
Cu7 -0.00218 -0.00096 -0.00412
Cu8 0.00048 -0.00063 0.00146
Se1 0.04037 0.07809 -0.01249
Se2 0.00302 0.00413 0.00312
Se3 -0.00522 -0.00358 -0.00398
Sr1 0.00003 0.00023 -0.00068
Sr2 0.00045 0.00180 -0.00076
Sr3 -0.00224 0.00227 0.00236
Sr4 0.00444 -0.00091 -0.00717

O7 moved by 0.00398 -0.01446 0.00003
O1 0.00080 0.00089 0.00033
O2 -0.00063 -0.00107 -0.00251
O3 0.00002 0.00051 -0.00292
O4 -0.00335 0.00250 -0.00662
O5 -0.00010 -0.00126 -0.00273
O6 0.00155 0.00169 0.00011
O7 0.07998 0.10842 -0.01565
O8 -0.03121 -0.01630 -0.00589
O9 0.00114 -0.00123 0.00075
O10 -0.00188 -0.00125 0.00239
O11 -0.01580 0.00051 0.01032
O12 -0.00007 0.00122 0.00262
O13 0.00181 0.00099 0.00228
O14 0.00184 0.00445 0.00030
O15 -0.00222 0.00176 -0.00082
O16 -0.00366 -0.00164 -0.00239
O17 0.00227 -0.00232 0.00245
O18 -0.00324 -0.00153 -0.00501
O19 -0.00186 -0.00034 0.00507
O20 0.00406 0.00199 0.00293
O21 0.00082 -0.00124 -0.00387
O22 0.00126 -0.00358 0.00025
O23 -0.00077 -0.00193 -0.00574
O24 -0.00313 -0.00832 -0.00091
Si1 -0.00049 -0.00425 -0.00082
Si2 0.00156 -0.00036 0.00065
Si3 0.00106 -0.00163 -0.00018
Si4 -0.00336 0.00338 -0.00313
Si5 0.00317 -0.00185 0.00521
Cu1 0.00206 -0.00017 0.00123
Cu2 -0.00039 0.00063 -0.00056
Cu3 0.00028 -0.00067 0.00098
Cu4 0.00048 0.00262 -0.00177
Cu5 0.00566 -0.00021 0.00327
Cu6 -0.00093 0.00077 0.00105
Cu7 0.00260 -0.00031 0.00462
Cu8 -0.00021 0.00035 0.00077
Se1 -0.03930 -0.08495 0.01009
Se2 -0.00370 0.00202 0.00138
Se3 0.00123 0.00681 0.00259
Sr1 0.00025 0.00049 -0.00180
Sr2 -0.00182 -0.00167 0.00217
Sr3 0.00185 -0.00036 -0.00500
Sr4 0.00238 -0.00363 0.00452

O7 moved by -0.00001 -0.00448 0.01431
O1 0.00062 0.00054 0.00195
O2 -0.00082 0.00060 0.00095
O3 0.00187 0.00124 -0.00279
O4 0.00452 0.01018 0.01850
O5 0.00258 -0.00283 0.00200
O6 0.00229 0.00492 0.00331
O7 0.08140 0.07258 -0.08619
O8 -0.00338 -0.00230 -0.00773
O9 0.00118 -0.00186 0.00301
O10 -0.00188 -0.00233 0.00478
O11 -0.04032 -0.02432 0.01744
O12 -0.00008 0.00119 0.00564
O13 -0.00035 0.00029 0.00028
O14 -0.00715 0.00005 0.00411
O15 -0.00248 0.00184 0.00111
O16 -0.00341 -0.00044 -0.00179
O17 0.00159 -0.00282 0.00294
O18 0.00378 0.00252 -0.00005
O19 -0.00208 -0.00016 0.00744
O20 0.00375 0.00314 0.00534
O21 0.00155 0.00032 -0.00432
O22 -0.00147 -0.00277 -0.00271
O23 -0.00027 -0.00058 -0.00183
O24 -0.00290 -0.00334 -0.00501
Si1 0.00055 -0.00554 -0.00548
Si2 -0.00792 -0.00387 -0.00478
Si3 0.00120 -0.00179 -0.00506
Si4 -0.00327 0.00357 -0.00737
Si5 0.00154 -0.00254 0.00189
Cu1 0.00194 0.00030 0.00050
Cu2 0.00035 0.00084 -0.00121
Cu3 0.00242 -0.00043 0.00064
Cu4 -0.00201 0.00354 -0.00164
Cu5 0.00690 0.00095 0.00537
Cu6 -0.00106 0.00069 0.00165
Cu7 0.00160 -0.00045 0.00228
Cu8 -0.00051 0.00060 0.00009
Se1 -0.04507 -0.05303 0.04894
Se2 -0.00096 0.00357 -0.00082
Se3 0.00017 0.00359 0.00472
Sr1 0.00009 0.00022 -0.00429
Sr2 0.00015 -0.00340 0.00718
Sr3 0.00125 0.00511 -0.00037
Sr4 0.00409 -0.00764 -0.00862

O7 moved by 0.00001 0.00448 -0.01431
O1 0.00105 0.00142 -0.00181
O2 -0.00013 -0.00188 -0.00429
O3 -0.00054 -0.00077 -0.00232
O4 -0.00588 -0.01051 -0.02009
O5 -0.00178 -0.00054 -0.00663
O6 0.00078 -0.00073 -0.00253
O7 -0.08241 -0.07603 0.09191
O8 0.00282 0.00954 0.00933
O9 0.00120 -0.00130 -0.00530
O10 -0.00164 -0.00123 -0.00144
O11 0.04074 0.02540 -0.01819
O12 -0.00013 0.00173 -0.00156
O13 -0.00759 0.00235 -0.00045
O14 0.01050 0.00384 -0.00404
O15 -0.00021 -0.00106 -0.00309
O16 -0.00443 -0.00039 -0.00082
O17 0.00221 -0.00066 0.00223
O18 -0.00353 -0.00335 -0.00289
O19 -0.00155 -0.00043 0.00346
O20 0.00444 0.00108 0.00067
O21 -0.00054 0.00004 -0.00171
O22 -0.00012 0.00050 0.00321
O23 -0.00183 0.00315 -0.00600
O24 0.00295 0.00378 0.00599
Si1 -0.00118 -0.00280 0.00279
Si2 0.00766 0.00289 0.00408
Si3 0.00040 -0.00275 0.00472
Si4 -0.00237 0.00276 0.00389
Si5 0.00214 -0.00005 0.00519
Cu1 0.00207 -0.00064 0.00176
Cu2 -0.00143 0.00066 0.00016
Cu3 -0.00457 0.00153 0.00034
Cu4 0.00328 -0.00331 0.00063
Cu5 -0.00364 -0.00081 -0.00124
Cu6 0.00113 -0.00261 -0.00237
Cu7 -0.00124 -0.00084 -0.00191
Cu8 0.00078 -0.00086 0.00214
Se1 0.04704 0.04607 -0.05257
Se2 0.00026 0.00255 0.00532
Se3 -0.00413 -0.00034 -0.00605
Sr1 0.00019 0.00050 0.00179
Sr2 -0.00184 0.00401 -0.00551
Sr3 -0.00163 -0.00294 -0.00275
Sr4 0.00274 0.00299 0.00597

O8 moved by 0.01500 -0.00001 0.00000
O1 0.00105 0.00113 -0.00031
O2 -0.00029 -0.00091 -0.00221
O3 0.00452 -0.00343 0.00447
O4 -0.00424 0.00341 -0.00504
O5 -0.00088 -0.00193 -0.00297
O6 0.00057 0.00190 -0.00023
O7 -0.02362 0.02392 0.00662
O8 -0.13405 0.02453 -0.01598
O9 0.00116 -0.00150 -0.00199
O10 -0.00182 -0.00186 0.00050
O11 -0.01039 0.00505 -0.00857
O12 0.00016 0.00151 0.00095
O13 -0.00311 0.00042 0.00285
O14 0.00335 0.00435 0.00042
O15 -0.00116 0.00001 -0.00144
O16 -0.00430 -0.00154 -0.00126
O17 -0.00023 -0.00665 0.00047
O18 0.00019 -0.00057 -0.00157
O19 -0.00154 0.00022 0.00457
O20 0.00404 0.00153 0.00174
O21 0.00044 0.00035 -0.00201
O22 0.00389 0.00017 0.00226
O23 -0.00083 -0.00043 -0.00783
O24 0.00496 -0.00143 0.00301
Si1 0.00056 -0.00442 0.00197
Si2 0.00506 0.00070 0.00148
Si3 0.00035 -0.00250 0.00050
Si4 -0.00282 0.00340 0.00003
Si5 0.00169 -0.00086 0.00421
Cu1 0.00081 -0.00128 0.00113
Cu2 -0.00082 0.00059 -0.00038
Cu3 -0.00236 0.00074 0.00066
Cu4 0.00173 0.00012 -0.00347
Cu5 0.00158 -0.00014 0.00109
Cu6 0.00096 0.00097 -0.00114
Cu7 0.04638 0.04058 0.04646
Cu8 0.00057 -0.00039 0.00141
Se1 0.09617 -0.09382 -0.01652
Se2 -0.00450 0.00266 0.00115
Se3 -0.00525 0.00023 -0.00413
Sr1 0.00014 0.00041 -0.00046
Sr2 0.01798 0.00482 -0.00831
Sr3 -0.00003 0.00097 -0.00128
Sr4 0.00393 -0.00108 -0.00082

O8 moved by -0.01500 0.00001 0.00000
O1 0.00063 0.00083 0.00045
O2 -0.00066 -0.00037 -0.00113
O3 -0.00314 0.00396 -0.00969
O4 0.00286 -0.00348 0.00394
O5 0.00171 -0.00142 -0.00167
O6 0.00252 0.00232 0.00103
O7 0.02193 -0.02681 -0.00276
O8 0.13127 -0.01717 0.02086
O9 0.00121 -0.00165 -0.00027
O10 -0.00170 -0.00170 0.00283
O11 0.01204 -0.00332 0.00684
O12 -0.00037 0.00140 0.00312
O13 -0.00476 0.00218 -0.00305
O14 -0.00014 -0.00037 -0.00029
O15 -0.00151 0.00075 -0.00056
O16 -0.00356 0.00068 -0.00132
O17 0.00409 0.00306 0.00465
O18 0.00001 -0.00030 -0.00136
O19 -0.00210 -0.00081 0.00630
O20 0.00415 0.00267 0.00425
O21 0.00055 -0.00003 -0.00398
O22 -0.00551 -0.00246 -0.00160
O23 -0.00127 0.00290 -0.00009
O24 -0.00486 0.00176 -0.00203
Si1 -0.00116 -0.00393 -0.00461
Si2 -0.00544 -0.00174 -0.00216
Si3 0.00123 -0.00205 -0.00082
Si4 -0.00282 0.00294 -0.00351
Si5 0.00197 -0.00172 0.00287
Cu1 0.00320 0.00093 0.00115
Cu2 -0.00025 0.00091 -0.00068
Cu3 0.00016 0.00033 0.00026
Cu4 -0.00043 0.00012 0.00232
Cu5 0.00195 0.00026 0.00317
Cu6 -0.00085 -0.00278 0.00039
Cu7 -0.04667 -0.04357 -0.04826
Cu8 -0.00029 0.00011 0.00081
Se1 -0.09371 0.08712 0.01431
Se2 0.00373 0.00341 0.00336
Se3 0.00122 0.00317 0.00276
Sr1 0.00014 0.00032 -0.00202
Sr2 -0.01788 -0.00379 0.00914
Sr3 -0.00037 0.00079 -0.00116
Sr4 0.00290 -0.00350 -0.00179

O8 moved by -0.00398 0.01446 -0.00003
O1 0.00074 0.00067 0.00105
O2 -0.00045 -0.00003 -0.00087
O3 0.00282 -0.00107 0.00071
O4 -0.00022 -0.00226 -0.00581
O5 -0.00025 -0.00282 -0.00100
O6 0.00106 0.00143 0.00157
O7 0.01874 0.01516 0.00190
O8 0.05877 -0.27454 -0.10367
O9 0.00151 -0.00156 0.00005
O10 -0.00139 -0.00171 0.00425
O11 0.00000 0.00168 0.03152
O12 -0.00045 0.00083 0.00457
O13 -0.00679 0.00955 0.00024
O14 0.00340 0.00263 -0.00221
O15 -0.00231 0.00310 -0.00017
O16 -0.00148 0.00496 -0.00436
O17 0.00743 0.00186 0.01024
O18 0.00252 0.00189 -0.00082
O19 -0.00151 -0.00046 0.00697
O20 0.00373 0.00316 0.00489
O21 0.00204 -0.00014 -0.00450
O22 -0.00205 -0.00472 -0.00182
O23 -0.00256 0.00184 -0.00084
O24 -0.00238 0.00266 -0.00268
Si1 -0.00048 -0.00433 -0.00517
Si2 0.00244 0.00406 -0.00249
Si3 0.00158 -0.00114 -0.00203
Si4 -0.00242 0.00328 -0.00523
Si5 -0.00117 -0.00471 0.00447
Cu1 0.00162 -0.00006 0.00040
Cu2 -0.00043 0.00096 -0.00073
Cu3 0.00189 -0.00022 0.00098
Cu4 -0.00200 0.00149 0.00263
Cu5 -0.00345 -0.00181 0.00204
Cu6 -0.00212 -0.00172 0.00002
Cu7 0.00758 0.02293 0.01898
Cu8 0.00002 0.00103 0.00070
Se1 -0.08707 0.21996 0.04306
Se2 0.00051 -0.00271 0.00325
Se3 -0.00299 0.00326 0.00342
Sr1 -0.00007 -0.00007 -0.00390
Sr2 0.00255 0.00884 0.00202
Sr3 -0.00069 -0.00383 0.00248
Sr4 0.00381 -0.00736 -0.00410

O8 moved by 0.00398 -0.01446 0.00003
O1 0.00094 0.00128 -0.00087
O2 -0.00051 -0.00119 -0.00239
O3 -0.00138 0.00133 -0.00559
O4 -0.00113 0.00204 0.00462
O5 0.00106 -0.00060 -0.00354
O6 0.00200 0.00280 -0.00073
O7 -0.01967 -0.01728 0.00192
O8 -0.05205 0.25701 0.09754
O9 0.00085 -0.00161 -0.00229
O10 -0.00212 -0.00188 -0.00083
O11 0.00157 -0.00016 -0.03176
O12 0.00023 0.00205 -0.00051
O13 -0.00120 -0.00692 -0.00064
O14 -0.00018 0.00130 0.00225
O15 -0.00041 -0.00229 -0.00176
O16 -0.00638 -0.00580 0.00192
O17 -0.00374 -0.00554 -0.00536
O18 -0.00227 -0.00268 -0.00205
O19 -0.00211 -0.00012 0.00396
O20 0.00445 0.00107 0.00116
O21 -0.00102 0.00049 -0.00152
O22 0.00044 0.00235 0.00230
O23 0.00049 0.00072 -0.00700
O24 0.00252 -0.00222 0.00361
Si1 -0.00012 -0.00405 0.00242
Si2 -0.00264 -0.00501 0.00168
Si3 -0.00001 -0.00342 0.00160
Si4 -0.00319 0.00311 0.00165
Si5 0.00485 0.00204 0.00254
Cu1 0.00234 -0.00029 0.00183
Cu2 -0.00064 0.00055 -0.00035
Cu3 -0.00393 0.00131 -0.00006
Cu4 0.00323 -0.00103 -0.00374
Cu5 0.00679 0.00189 0.00222
Cu6 0.00226 0.00004 -0.00087
Cu7 -0.00751 -0.02390 -0.01891
Cu8 0.00027 -0.00128 0.00149
Se1 0.08100 -0.20363 -0.03843
Se2 -0.00116 0.00883 0.00140
Se3 -0.00103 0.00003 -0.00473
Sr1 0.00035 0.00078 0.00134
Sr2 -0.00444 -0.00822 -0.00009
Sr3 0.00026 0.00548 -0.00476
Sr4 0.00298 0.00260 0.00130

O8 moved by -0.00001 -0.00448 0.01431
O1 0.00088 0.00042 0.00145
O2 -0.00113 0.00043 0.00071
O3 0.00624 -0.00360 0.00434
O4 -0.00197 -0.00802 0.01019
O5 0.00153 -0.00331 0.00133
O6 0.00120 0.00375 0.00214
O7 0.00227 -0.00023 -0.00430
O8 -0.02374 -0.01944 -0.10346
O9 0.00113 -0.00241 0.00036
O10 -0.00177 -0.00200 0.00360
O11 -0.01441 0.04009 0.01627
O12 -0.00028 0.00112 0.00227
O13 -0.00418 0.00205 0.00023
O14 0.00092 0.00090 -0.00044
O15 -0.00305 0.00049 0.00133
O16 -0.00591 -0.00731 0.00097
O17 0.00305 -0.00358 -0.00160
O18 -0.00035 -0.00029 -0.00163
O19 -0.00167 0.00012 0.00682
O20 0.00392 0.00297 0.00463
O21 0.00158 0.00009 -0.00400
O22 -0.00156 -0.00121 -0.00198
O23 -0.00134 0.00235 -0.00242
O24 -0.00057 0.00017 -0.00226
Si1 0.00008 -0.00557 -0.00416
Si2 -0.00326 -0.00256 -0.00600
Si3 0.00036 -0.00225 -0.00423
Si4 -0.00234 0.00391 -0.00520
Si5 0.00517 -0.00160 0.00129
Cu1 0.00093 -0.00064 0.00020
Cu2 -0.00005 0.00101 -0.00106
Cu3 0.00162 0.00037 -0.00001
Cu4 0.00373 0.00190 -0.00433
Cu5 0.00179 0.00012 0.00299
Cu6 0.00105 -0.00351 0.00025
Cu7 0.03019 0.03445 0.04469
Cu8 -0.00023 0.00031 0.00091
Se1 0.01102 -0.02959 0.03212
Se2 -0.00067 0.00323 0.00092
Se3 -0.00220 0.00222 0.00255
Sr1 0.00014 -0.00009 -0.00330
Sr2 -0.01003 -0.00341 0.01088
Sr3 0.00034 0.00264 0.00016
Sr4 0.00159 -0.00452 -0.00324

O8 moved by 0.00001 0.00448 -0.01431
O1 0.00081 0.00155 -0.00132
O2 0.00018 -0.00168 -0.00405
O3 -0.00501 0.00410 -0.00960
O4 0.00082 0.00826 -0.01179
O5 -0.00074 -0.00001 -0.00604
O6 0.00190 0.00044 -0.00136
O7 -0.00424 -0.00306 0.00816
O8 0.02378 0.02853 0.10561
O9 0.00123 -0.00073 -0.00265
O10 -0.00175 -0.00159 -0.00027
O11 0.01572 -0.03742 -0.01681
O12 0.00009 0.00176 0.00159
O13 -0.00367 0.00050 -0.00044
O14 0.00226 0.00300 0.00059
O15 0.00034 0.00028 -0.00330
O16 -0.00197 0.00631 -0.00347
O17 0.00072 -0.00005 0.00672
O18 0.00054 -0.00056 -0.00131
O19 -0.00197 -0.00072 0.00406
O20 0.00427 0.00121 0.00136
O21 -0.00060 0.00026 -0.00201
O22 -0.00005 -0.00109 0.00255
O23 -0.00074 0.00015 -0.00542
O24 0.00063 0.00020 0.00323
Si1 -0.00072 -0.00274 0.00148
Si2 0.00301 0.00159 0.00546
Si3 0.00117 -0.00236 0.00398
Si4 -0.00324 0.00249 0.00176
Si5 -0.00146 -0.00102 0.00578
Cu1 0.00311 0.00030 0.00208
Cu2 -0.00102 0.00048 0.00001
Cu3 -0.00376 0.00072 0.00096
Cu4 -0.00236 -0.00157 0.00321
Cu5 0.00176 0.00002 0.00129
Cu6 -0.00099 0.00164 -0.00101
Cu7 -0.03098 -0.03727 -0.04469
Cu8 0.00054 -0.00057 0.00134
Se1 -0.00893 0.02086 -0.03493
Se2 -0.00008 0.00286 0.00358
Se3 -0.00177 0.00110 -0.00390
Sr1 0.00014 0.00083 0.00081
Sr2 0.00859 0.00404 -0.00918
Sr3 -0.00074 -0.00096 -0.00264
Sr4 0.00521 -0.00010 0.00061

O9 moved by 0.01500 -0.00001 0.00000
O1 0.02456 -0.00280 -0.00923
O2 0.00191 0.00043 -0.00117
O3 0.00168 0.00131 -0.00396
O4 -0.00336 0.00050 -0.00054
O5 0.00880 0.00636 -0.00243
O6 0.00506 -0.00024 -0.00103
O7 -0.00114 -0.00161 0.00193
O8 -0.00029 0.00385 0.00084
O9 -0.23226 0.11270 -0.16209
O10 -0.01390 0.00280 -0.00023
O11 0.00096 0.00064 0.00026
O12 0.01788 0.01027 0.02103
O13 -0.00215 0.00100 0.00064
O14 0.00111 0.00130 0.00083
O15 0.00040 0.00106 -0.00240
O16 -0.00404 0.00080 -0.00075
O17 0.00633 -0.00121 0.00792
O18 0.00017 -0.00043 -0.00111
O19 -0.00459 -0.00098 0.00348
O20 0.02923 -0.02925 0.01303
O21 0.00077 -0.00009 -0.00380
O22 -0.00077 -0.00117 0.00014
O23 -0.00218 -0.00347 -0.00805
O24 -0.00029 -0.00012 -0.00037
Si1 0.00091 0.01603 0.00888
Si2 0.00110 -0.00440 0.00476
Si3 -0.02046 -0.00411 -0.00171
Si4 0.15880 -0.05956 0.13813
Si5 0.00185 -0.00244 0.00333
Cu1 0.00331 -0.00038 0.00162
Cu2 0.01594 -0.04514 -0.00432
Cu3 -0.00139 0.00052 0.00048
Cu4 0.00130 -0.00033 -0.00323
Cu5 0.00195 0.00011 0.00196
Cu6 0.00005 -0.00111 -0.00064
Cu7 0.00024 -0.00185 -0.00005
Cu8 0.00130 -0.00094 0.00148
Se1 0.00082 -0.00399 -0.00189
Se2 -0.00436 0.00675 0.00042
Se3 -0.00218 0.00162 -0.00012
Sr1 -0.00258 -0.00289 0.00100
Sr2 -0.00049 0.00130 0.00130
Sr3 0.00587 -0.00025 -0.00154
Sr4 0.00414 -0.00064 -0.00280

O9 moved by -0.01500 0.00001 0.00000
O1 -0.02275 0.00465 0.00925
O2 -0.00287 -0.00175 -0.00218
O3 -0.00036 -0.00083 -0.00115
O4 0.00209 -0.00053 -0.00061
O5 -0.00811 -0.00991 -0.00214
O6 -0.00196 0.00451 0.00190
O7 -0.00084 -0.00162 0.00195
O8 -0.00025 0.00318 0.00074
O9 0.23900 -0.11918 0.17125
O10 0.01046 -0.00656 0.00410
O11 0.00056 0.00133 -0.00175
O12 -0.01819 -0.00743 -0.01739
O13 -0.00570 0.00159 -0.00082
O14 0.00206 0.00259 -0.00069
O15 -0.00309 -0.00030 0.00035
O16 -0.00380 -0.00164 -0.00186
O17 -0.00249 -0.00222 -0.00267
O18 0.00000 -0.00043 -0.00184
O19 0.00088 0.00036 0.00740
O20 -0.02159 0.03422 -0.00733
O21 0.00024 0.00043 -0.00224
O22 -0.00083 -0.00112 0.00040
O23 0.00014 0.00598 0.00025
O24 0.00031 0.00050 0.00130
Si1 -0.00164 -0.02451 -0.01174
Si2 -0.00150 0.00338 -0.00554
Si3 0.02211 -0.00038 0.00137
Si4 -0.16907 0.06988 -0.15220
Si5 0.00185 -0.00014 0.00378
Cu1 0.00072 0.00005 0.00065
Cu2 -0.01681 0.04536 0.00297
Cu3 -0.00078 0.00057 0.00051
Cu4 -0.00002 0.00051 0.00221
Cu5 0.00159 0.00003 0.00232
Cu6 0.00000 -0.00078 -0.00007
Cu7 0.00013 0.00053 0.00046
Cu8 -0.00100 0.00063 0.00077
Se1 0.00093 -0.00346 -0.00065
Se2 0.00362 -0.00062 0.00406
Se3 -0.00175 0.00167 -0.00119
Sr1 0.00353 0.00403 -0.00367
Sr2 -0.00122 -0.00070 0.00043
Sr3 -0.00622 0.00197 -0.00088
Sr4 0.00264 -0.00394 0.00018

O9 moved by -0.00398 0.01446 -0.00003
O1 -0.01616 -0.00296 0.00811
O2 -0.00137 0.00234 0.00033
O3 0.00109 0.00168 -0.00298
O4 0.00386 0.00451 -0.00618
O5 0.00420 0.00020 -0.00257
O6 -0.00137 0.00983 0.00330
O7 -0.00110 -0.00200 0.00153
O8 -0.00019 0.00346 -0.00006
O9 0.17531 -0.22119 0.13470
O10 0.00111 -0.00220 -0.03262
O11 0.00025 0.00072 -0.00232
O12 0.00218 -0.00694 0.00669
O13 -0.00423 0.00064 -0.00023
O14 0.00145 0.00133 -0.00039
O15 -0.00221 0.00193 -0.00329
O16 -0.00395 0.00035 -0.00120
O17 0.00322 -0.00364 0.00351
O18 0.00044 0.00063 -0.00206
O19 -0.00653 0.00909 0.00770
O20 -0.02812 0.02600 -0.00826
O21 0.00015 0.00056 -0.00201
O22 -0.00088 -0.00126 0.00013
O23 -0.00247 0.01042 0.00092
O24 0.00010 0.00033 0.00111
Si1 -0.00128 -0.03145 -0.00784
Si2 -0.00349 -0.00798 -0.00153
Si3 0.00451 -0.00614 -0.00126
Si4 -0.10142 0.10543 -0.11481
Si5 0.00222 -0.00469 0.00250
Cu1 0.00000 -0.00045 0.00241
Cu2 -0.02242 0.09789 0.01064
Cu3 -0.00096 0.00115 0.00072
Cu4 0.00068 0.00030 -0.00098
Cu5 0.00164 0.00011 0.00245
Cu6 -0.00003 -0.00095 -0.00045
Cu7 0.00035 -0.00132 0.00013
Cu8 -0.00287 0.00412 0.00272
Se1 0.00061 -0.00359 0.00089
Se2 0.00014 0.00617 0.00342
Se3 -0.00161 0.00174 -0.00113
Sr1 -0.00281 0.00590 -0.00141
Sr2 -0.00018 -0.00192 0.00125
Sr3 -0.00203 0.00886 -0.00210
Sr4 0.00418 -0.00709 0.00050

O9 moved by 0.00398 -0.01446 0.00003
O1 0.01799 0.00498 -0.00805
O2 0.00042 -0.00359 -0.00364
O3 0.00026 -0.00117 -0.00215
O4 -0.00519 -0.00456 0.00507
O5 -0.00337 -0.00350 -0.00205
O6 0.00443 -0.00558 -0.00249
O7 -0.00089 -0.00123 0.00235
O8 -0.00035 0.00356 0.00164
O9 -0.17398 0.22761 -0.12893
O10 -0.00449 -0.00158 0.03565
O11 0.00127 0.00125 0.00083
O12 -0.00224 0.00992 -0.00245
O13 -0.00363 0.00196 0.00005
O14 0.00172 0.00257 0.00053
O15 -0.00049 -0.00117 0.00130
O16 -0.00390 -0.00119 -0.00139
O17 0.00057 0.00016 0.00166
O18 -0.00026 -0.00149 -0.00088
O19 0.00303 -0.00995 0.00313
O20 0.03542 -0.02153 0.01397
O21 0.00087 -0.00022 -0.00403
O22 -0.00072 -0.00103 0.00040
O23 0.00031 -0.00782 -0.00864
O24 -0.00007 0.00005 -0.00018
Si1 0.00077 0.02300 0.00504
Si2 0.00315 0.00689 0.00086
Si3 -0.00300 0.00154 0.00094
Si4 0.09273 -0.09974 0.10617
Si5 0.00147 0.00210 0.00456
Cu1 0.00401 0.00005 -0.00015
Cu2 0.02574 -0.10521 -0.01400
Cu3 -0.00122 -0.00007 0.00026
Cu4 0.00062 -0.00013 -0.00011
Cu5 0.00190 0.00003 0.00183
Cu6 0.00008 -0.00094 -0.00026
Cu7 0.00003 0.00002 0.00029
Cu8 0.00313 -0.00440 -0.00046
Se1 0.00115 -0.00387 -0.00344
Se2 -0.00088 -0.00008 0.00108
Se3 -0.00232 0.00155 -0.00018
Sr1 0.00320 -0.00508 -0.00110
Sr2 -0.00154 0.00252 0.00045
Sr3 0.00167 -0.00713 -0.00039
Sr4 0.00262 0.00249 -0.00310

O9 moved by -0.00001 -0.00448 0.01431
O1 0.00330 0.00417 -0.00503
O2 0.00043 0.00009 -0.00342
O3 -0.00014 -0.00024 -0.00317
O4 -0.00528 -0.00891 0.00282
O5 -0.00465 -0.00242 -0.00995
O6 0.00190 -0.00240 -0.00416
O7 -0.00310 -0.00396 0.00546
O8 -0.00111 0.00442 0.00284
O9 -0.18320 0.13959 -0.35518
O10 0.00340 -0.02729 0.05178
O11 0.00166 0.00048 0.00493
O12 0.01695 0.01135 0.00793
O13 -0.00489 0.00063 0.00151
O14 0.00275 0.00084 0.00182
O15 -0.00145 -0.00100 -0.00018
O16 -0.00388 -0.00017 0.00050
O17 0.00814 -0.00047 0.00584
O18 -0.00074 -0.00185 0.00118
O19 -0.00109 -0.00613 -0.00218
O20 0.01594 -0.00908 -0.00405
O21 -0.00155 -0.00022 -0.00064
O22 -0.00070 0.00007 0.00331
O23 -0.00404 0.00485 -0.00757
O24 0.00267 0.00343 0.00753
Si1 0.00279 0.00605 0.01064
Si2 0.00468 0.00485 0.00534
Si3 -0.00607 -0.00996 0.01288
Si4 0.15310 -0.10270 0.26402
Si5 0.00213 0.00086 0.00188
Cu1 0.00299 -0.00154 0.00212
Cu2 -0.00425 -0.00118 0.01167
Cu3 -0.00080 0.00017 -0.00063
Cu4 0.00034 -0.00068 -0.00380
Cu5 0.00179 0.00008 0.00010
Cu6 0.00027 -0.00159 -0.00228
Cu7 0.00010 -0.00170 -0.00071
Cu8 0.00335 -0.00598 0.00020
Se1 0.00402 -0.00275 -0.00755
Se2 -0.00339 0.00699 0.00232
Se3 -0.00268 0.00013 -0.00698
Sr1 0.00278 -0.00095 0.01020
Sr2 -0.00202 0.00138 -0.00276
Sr3 -0.00103 -0.00121 0.00570
Sr4 0.00059 0.00390 -0.00429

O9 moved by 0.00001 0.00448 -0.01431
O1 -0.00185 -0.00223 0.00530
O2 -0.00141 -0.00133 0.00016
O3 0.00144 0.00073 -0.00202
O4 0.00392 0.00869 -0.00397
O5 0.00549 -0.00091 0.00529
O6 0.00120 0.00661 0.00492
O7 0.00110 0.00070 -0.00157
O8 0.00057 0.00258 -0.00127
O9 0.20416 -0.15238 0.37079
O10 -0.00703 0.02476 -0.05002
O11 -0.00017 0.00149 -0.00643
O12 -0.01742 -0.00854 -0.00376
O13 -0.00302 0.00196 -0.00172
O14 0.00045 0.00304 -0.00169
O15 -0.00124 0.00177 -0.00174
O16 -0.00398 -0.00068 -0.00307
O17 -0.00427 -0.00294 -0.00065
O18 0.00095 0.00102 -0.00411
O19 -0.00262 0.00545 0.01304
O20 -0.00783 0.01321 0.01020
O21 0.00256 0.00056 -0.00536
O22 -0.00090 -0.00235 -0.00278
O23 0.00197 -0.00233 -0.00036
O24 -0.00262 -0.00300 -0.00654
Si1 -0.00344 -0.01439 -0.01330
Si2 -0.00499 -0.00588 -0.00589
Si3 0.00775 0.00534 -0.01331
Si4 -0.17632 0.11669 -0.28583
Si5 0.00154 -0.00346 0.00512
Cu1 0.00103 0.00119 0.00016
Cu2 0.00305 0.00372 -0.01246
Cu3 -0.00138 0.00091 0.00160
Cu4 0.00097 0.00087 0.00272
Cu5 0.00174 0.00006 0.00418
Cu6 -0.00022 -0.00029 0.00156
Cu7 0.00029 0.00038 0.00115
Cu8 -0.00313 0.00579 0.00201
Se1 -0.00224 -0.00467 0.00502
Se2 0.00263 -0.00086 0.00225
Se3 -0.00126 0.00317 0.00564
Sr1 -0.00237 0.00181 -0.01281
Sr2 0.00029 -0.00076 0.00453
Sr3 0.00034 0.00305 -0.00661
Sr4 0.00628 -0.00859 0.00164

O10 moved by 0.01500 -0.00001 0.00000
O1 0.00914 -0.00449 0.00184
O2 0.00184 0.00469 0.00017
O3 0.00090 0.00064 -0.00344
O4 -0.00091 -0.00018 -0.00126
O5 0.00227 -0.00051 -0.00485
O6 0.00613 0.00048 -0.00052
O7 -0.00154 -0.00164 0.00181
O8 -0.00033 0.00387 0.00089
O9 -0.01096 -0.00188 0.00398
O10 -0.24240 -0.06537 0.15813
O11 0.00404 0.00161 0.00503
O12 0.02224 0.03178 -0.00498
O13 -0.00357 0.00130 -0.00030
O14 0.00162 0.00176 -0.00044
O15 0.00475 0.00517 -0.00077
O16 -0.00302 0.00070 -0.00096
O17 0.00201 -0.00201 0.00334
O18 -0.00041 0.00236 -0.00298
O19 -0.00372 -0.00521 0.00383
O20 0.03073 -0.00637 -0.03048
O21 -0.00338 -0.00106 -0.00295
O22 -0.00030 -0.00348 -0.00236
O23 -0.00286 -0.00094 -0.00845
O24 -0.00075 -0.00054 -0.00123
Si1 0.00047 0.01315 0.00961
Si2 -0.00011 -0.00096 0.00153
Si3 -0.01524 -0.00806 0.00446
Si4 0.15129 0.07604 -0.11468
Si5 0.00082 -0.00819 0.00337
Cu1 0.00274 0.00023 0.00147
Cu2 0.00121 0.00182 -0.00132
Cu3 -0.00140 0.00118 -0.00178
Cu4 0.00272 -0.00087 -0.00328
Cu5 0.00214 -0.00002 0.00285
Cu6 -0.00007 -0.00105 -0.00035
Cu7 0.00009 -0.00096 0.00045
Cu8 0.02830 -0.03405 -0.01989
Se1 0.00079 -0.00338 -0.00199
Se2 -0.00124 0.00346 0.00258
Se3 -0.00207 0.00455 0.00004
Sr1 0.00483 -0.00029 0.00212
Sr2 -0.00019 0.00062 0.00280
Sr3 0.00062 0.00048 0.00047
Sr4 0.01279 -0.00440 -0.00153

O10 moved by -0.01500 0.00001 0.00000
O1 -0.00747 0.00636 -0.00167
O2 -0.00282 -0.00599 -0.00350
O3 0.00043 -0.00015 -0.00169
O4 -0.00038 0.00015 0.00011
O5 -0.00144 -0.00287 0.00029
O6 -0.00302 0.00384 0.00138
O7 -0.00045 -0.00159 0.00207
O8 -0.00021 0.00314 0.00068
O9 0.01340 -0.00099 -0.00668
O10 0.24314 0.06873 -0.16359
O11 -0.00254 0.00035 -0.00658
O12 -0.02272 -0.02948 0.00925
O13 -0.00429 0.00129 0.00011
O14 0.00155 0.00213 0.00057
O15 -0.00736 -0.00435 -0.00128
O16 -0.00482 -0.00153 -0.00165
O17 0.00177 -0.00150 0.00185
O18 0.00060 -0.00318 0.00000
O19 0.00013 0.00464 0.00706
O20 -0.02309 0.01070 0.03729
O21 0.00435 0.00125 -0.00314
O22 -0.00129 0.00119 0.00288
O23 0.00082 0.00347 0.00066
O24 0.00078 0.00093 0.00216
Si1 -0.00122 -0.02165 -0.01239
Si2 -0.00024 -0.00011 -0.00227
Si3 0.01686 0.00354 -0.00484
Si4 -0.16144 -0.07582 0.11972
Si5 0.00288 0.00555 0.00376
Cu1 0.00128 -0.00057 0.00079
Cu2 -0.00222 -0.00033 0.00020
Cu3 -0.00080 -0.00008 0.00278
Cu4 -0.00142 0.00107 0.00225
Cu5 0.00140 0.00016 0.00144
Cu6 0.00013 -0.00083 -0.00036
Cu7 0.00029 -0.00034 -0.00003
Cu8 -0.02798 0.03295 0.02143
Se1 0.00096 -0.00406 -0.00055
Se2 0.00051 0.00267 0.00193
Se3 -0.00189 -0.00127 -0.00133
Sr1 -0.00351 0.00116 -0.00387
Sr2 -0.00153 -0.00002 -0.00107
Sr3 -0.00103 0.00126 -0.00287
Sr4 -0.00610 0.00013 -0.00130

O10 moved by -0.00398 0.01446 -0.00003
O1 -0.00162 0.00288 -0.00306
O2 0.00139 0.00505 -0.00034
O3 0.00119 0.00090 -0.00196
O4 -0.00032 0.00140 -0.00064
O5 0.00037 0.00111 -0.00468
O6 -0.00106 0.00486 0.00231
O7 -0.00186 -0.00243 0.00115
O8 -0.00033 0.00347 0.00057
O9 0.00889 -0.00034 -0.02851
O10 -0.00262 -0.21620 0.05379
O11 -0.00014 -0.00308 -0.00223
O12 0.02043 0.01289 -0.00489
O13 -0.00379 0.00124 -0.00010
O14 0.00139 0.00183 0.00004
O15 -0.00250 -0.00198 -0.00340
O16 -0.00491 0.00355 -0.00225
O17 0.00127 -0.00214 0.00271
O18 0.00533 0.00263 -0.00768
O19 -0.00320 0.00704 0.01181
O20 -0.01523 -0.00314 0.02391
O21 -0.00090 -0.00042 -0.00047
O22 -0.00121 0.00080 0.00200
O23 0.00029 0.00110 -0.00039
O24 0.00052 0.00075 0.00180
Si1 0.00139 -0.01158 -0.01165
Si2 -0.00009 -0.00423 -0.00109
Si3 -0.00261 -0.01129 0.00224
Si4 0.04337 0.11079 -0.07647
Si5 -0.00280 -0.00464 0.00435
Cu1 0.00061 -0.00069 0.00020
Cu2 -0.00127 -0.00248 -0.00164
Cu3 -0.00157 0.00164 0.00235
Cu4 0.00067 0.00076 -0.00211
Cu5 0.00128 0.00111 0.00366
Cu6 -0.00021 -0.00126 -0.00027
Cu7 0.00019 -0.00056 -0.00008
Cu8 -0.03452 0.08415 0.04542
Se1 0.00260 -0.00364 -0.00053
Se2 0.00006 0.00317 0.00230
Se3 -0.00233 -0.00060 -0.00024
Sr1 -0.00166 0.00897 -0.00364
Sr2 -0.00086 0.00012 -0.00047
Sr3 -0.00109 0.00182 0.00068
Sr4 -0.00251 0.00661 -0.00249

O10 moved by 0.00398 -0.01446 0.00003
O1 0.00331 -0.00092 0.00328
O2 -0.00232 -0.00627 -0.00294
O3 0.00015 -0.00041 -0.00319
O4 -0.00098 -0.00145 -0.00054
O5 0.00048 -0.00447 0.00008
O6 0.00416 -0.00069 -0.00152
O7 -0.00013 -0.00082 0.00271
O8 -0.00021 0.00354 0.00100
O9 -0.00662 -0.00248 0.02650
O10 -0.00165 0.21516 -0.04571
O11 0.00164 0.00502 0.00077
O12 -0.02093 -0.00993 0.00908
O13 -0.00408 0.00135 -0.00010
O14 0.00179 0.00206 0.00008
O15 -0.00020 0.00272 0.00146
O16 -0.00299 -0.00437 -0.00035
O17 0.00252 -0.00133 0.00244
O18 -0.00507 -0.00345 0.00468
O19 -0.00051 -0.00755 -0.00080
O20 0.02340 0.00716 -0.01793
O21 0.00209 0.00069 -0.00579
O22 -0.00038 -0.00308 -0.00149
O23 -0.00239 0.00139 -0.00748
O24 -0.00050 -0.00036 -0.00091
Si1 -0.00194 0.00341 0.00898
Si2 -0.00028 0.00321 0.00042
Si3 0.00415 0.00669 -0.00263
Si4 -0.05018 -0.10336 0.07354
Si5 0.00646 0.00206 0.00269
Cu1 0.00340 0.00035 0.00204
Cu2 0.00025 0.00394 0.00055
Cu3 -0.00064 -0.00055 -0.00135
Cu4 0.00066 -0.00058 0.00105
Cu5 0.00225 -0.00097 0.00064
Cu6 0.00027 -0.00063 -0.00042
Cu7 0.00020 -0.00074 0.00051
Cu8 0.03778 -0.08963 -0.04785
Se1 -0.00082 -0.00379 -0.00199
Se2 -0.00078 0.00293 0.00224
Se3 -0.00162 0.00383 -0.00101
Sr1 0.00196 -0.00818 0.00108
Sr2 -0.00085 0.00048 0.00223
Sr3 0.00069 -0.00009 -0.00306
Sr4 0.00848 -0.00994 -0.00098

O10 moved by -0.00001 -0.00448 0.01431
O1 0.00110 -0.00026 -0.00469
O2 -0.00047 -0.00604 -0.00742
O3 0.00110 -0.00013 0.00014
O4 -0.00161 -0.00150 0.00392
O5 -0.00169 -0.00319 -0.00256
O6 -0.00007 0.00544 0.00254
O7 -0.00280 -0.00267 0.00490
O8 -0.00136 0.00570 0.00347
O9 -0.00233 -0.03670 0.04794
O10 0.17963 0.16703 -0.32757
O11 0.00516 0.00158 0.00990
O12 -0.00821 -0.00662 -0.00555
O13 -0.00361 0.00113 0.00231
O14 0.00151 0.00150 0.00261
O15 -0.00246 -0.00152 -0.00666
O16 -0.00265 -0.00158 -0.00194
O17 0.00392 -0.00290 0.00543
O18 -0.00483 -0.00532 0.00200
O19 -0.00049 0.00145 0.00291
O20 -0.01426 0.00858 0.01259
O21 -0.00090 -0.00072 -0.00567
O22 -0.00039 0.00046 0.00400
O23 -0.00077 0.00357 0.00055
O24 0.00195 0.00157 0.00419
Si1 -0.00089 -0.01488 -0.00825
Si2 0.00175 0.00006 -0.00410
Si3 0.00425 0.00466 0.00290
Si4 -0.15015 -0.13041 0.22936
Si5 0.00400 0.00370 0.01024
Cu1 0.00121 0.00002 0.00084
Cu2 -0.00606 0.00525 0.00409
Cu3 -0.00227 0.00010 0.00167
Cu4 0.00085 0.00046 0.00195
Cu5 0.00227 -0.00004 -0.00034
Cu6 0.00038 -0.00129 -0.00169
Cu7 -0.00049 -0.00085 -0.00158
Cu8 -0.00650 0.01471 0.02732
Se1 0.00374 -0.00342 -0.00981
Se2 -0.00198 0.00502 -0.00100
Se3 -0.00318 -0.00089 -0.00478
Sr1 0.00149 -0.00364 0.01294
Sr2 -0.00115 0.00014 -0.00477
Sr3 0.00064 0.00029 -0.01185
Sr4 0.00661 -0.00789 0.00951

O10 moved by 0.00001 0.00448 -0.01431
O1 0.00056 0.00225 0.00478
O2 -0.00048 0.00478 0.00411
O3 0.00023 0.00061 -0.00527
O4 0.00029 0.00141 -0.00505
O5 0.00248 -0.00017 -0.00210
O6 0.00315 -0.00122 -0.00173
O7 0.00081 -0.00058 -0.00101
O8 0.00082 0.00131 -0.00189
O9 0.00463 0.03242 -0.04851
O10 -0.16802 -0.15983 0.31675
O11 -0.00378 0.00034 -0.01147
O12 0.00812 0.00972 0.00945
O13 -0.00426 0.00147 -0.00249
O14 0.00167 0.00239 -0.00246
O15 -0.00021 0.00226 0.00468
O16 -0.00520 0.00076 -0.00066
O17 -0.00011 -0.00058 -0.00026
O18 0.00510 0.00457 -0.00502
O19 -0.00312 -0.00206 0.00796
O20 0.02209 -0.00433 -0.00656
O21 0.00192 0.00090 -0.00033
O22 -0.00121 -0.00273 -0.00345
O23 -0.00132 -0.00104 -0.00837
O24 -0.00192 -0.00117 -0.00320
Si1 0.00028 0.00651 0.00552
Si2 -0.00207 -0.00107 0.00343
Si3 -0.00268 -0.00924 -0.00319
Si4 0.12991 0.12625 -0.22023
Si5 -0.00035 -0.00628 -0.00320
Cu1 0.00281 -0.00036 0.00142
Cu2 0.00491 -0.00368 -0.00508
Cu3 0.00007 0.00099 -0.00067
Cu4 0.00045 -0.00026 -0.00302
Cu5 0.00126 0.00018 0.00463
Cu6 -0.00033 -0.00060 0.00098
Cu7 0.00087 -0.00045 0.00199
Cu8 0.00685 -0.01499 -0.02491
Se1 -0.00197 -0.00402 0.00725
Se2 0.00124 0.00110 0.00551
Se3 -0.00076 0.00416 0.00346
Sr1 -0.00089 0.00441 -0.01521
Sr2 -0.00058 0.00047 0.00647
Sr3 -0.00102 0.00141 0.00934
Sr4 -0.00022 0.00394 -0.01235

O11 moved by 0.01500 -0.00001 0.00000
O1 0.00137 0.00085 0.00027
O2 0.00045 -0.00313 -0.00270
O3 0.00040 0.00045 -0.00195
O4 -0.00133 -0.00047 -0.00126
O5 0.00019 -0.00215 -0.00196
O6 0.00113 0.00203 0.00022
O7 -0.00296 0.01503 -0.03552
O8 -0.01155 -0.00041 -0.01620
O9 0.00139 -0.00205 -0.00029
O10 0.00154 -0.00178 0.00642
O11 -0.06536 0.00788 0.00110
O12 -0.00058 0.00040 0.00416
O13 -0.00348 -0.00042 0.00103
O14 0.00278 0.00186 0.00003
O15 0.00274 -0.00887 -0.00930
O16 -0.00717 0.00256 0.00010
O17 0.00197 -0.00185 0.00269
O18 0.00329 -0.00196 -0.00162
O19 -0.00178 -0.00016 0.00609
O20 0.00339 0.00254 0.00330
O21 0.00380 0.00145 -0.00533
O22 0.00577 0.00806 0.00626
O23 -0.00114 0.00149 -0.00378
O24 0.00062 0.00253 0.00169
Si1 0.00031 -0.00436 -0.00161
Si2 0.00055 -0.00022 -0.00077
Si3 0.00176 -0.00051 -0.00003
Si4 -0.00108 0.00426 -0.00394
Si5 -0.00097 0.00449 0.00189
Cu1 0.00171 -0.00013 0.00096
Cu2 -0.00066 0.00083 -0.00050
Cu3 0.00368 0.00202 -0.00215
Cu4 0.00951 -0.01275 -0.00211
Cu5 -0.00083 0.00011 0.00171
Cu6 0.00022 -0.00018 -0.00024
Cu7 0.00204 -0.00041 0.00075
Cu8 -0.00124 -0.00080 0.00331
Se1 0.05165 -0.00972 0.04712
Se2 -0.00143 0.00338 0.00149
Se3 -0.00240 -0.00608 0.00169
Sr1 -0.00117 -0.00075 0.00011
Sr2 -0.00326 0.00158 0.00078
Sr3 0.00002 -0.00048 -0.00011
Sr4 0.00610 -0.00421 -0.00178

O11 moved by -0.01500 0.00001 0.00000
O1 0.00030 0.00110 -0.00009
O2 -0.00142 0.00186 -0.00061
O3 0.00094 0.00003 -0.00317
O4 0.00003 0.00039 0.00013
O5 0.00063 -0.00123 -0.00261
O6 0.00197 0.00220 0.00061
O7 0.00106 -0.01788 0.03907
O8 0.01089 0.00746 0.01786
O9 0.00099 -0.00110 -0.00191
O10 -0.00505 -0.00176 -0.00295
O11 0.06806 -0.00630 -0.00433
O12 0.00037 0.00249 0.00004
O13 -0.00439 0.00303 -0.00119
O14 0.00038 0.00203 0.00012
O15 -0.00550 0.00978 0.00749
O16 -0.00074 -0.00349 -0.00274
O17 0.00184 -0.00165 0.00248
O18 -0.00309 0.00111 -0.00135
O19 -0.00185 -0.00043 0.00482
O20 0.00479 0.00171 0.00275
O21 -0.00280 -0.00114 -0.00069
O22 -0.00763 -0.01057 -0.00593
O23 -0.00095 0.00103 -0.00403
O24 -0.00062 -0.00218 -0.00081
Si1 -0.00094 -0.00400 -0.00115
Si2 -0.00090 -0.00079 0.00005
Si3 -0.00012 -0.00400 -0.00039
Si4 -0.00458 0.00206 0.00034
Si5 0.00465 -0.00709 0.00522
Cu1 0.00230 -0.00021 0.00129
Cu2 -0.00040 0.00067 -0.00057
Cu3 -0.00652 -0.00089 0.00325
Cu4 -0.00841 0.01328 0.00112
Cu5 0.00435 0.00003 0.00259
Cu6 -0.00016 -0.00169 -0.00045
Cu7 -0.00169 -0.00089 -0.00033
Cu8 0.00149 0.00059 -0.00114
Se1 -0.04972 0.00192 -0.04797
Se2 0.00069 0.00272 0.00301
Se3 -0.00155 0.00950 -0.00298
Sr1 0.00145 0.00147 -0.00265
Sr2 0.00158 -0.00099 0.00097
Sr3 -0.00043 0.00222 -0.00236
Sr4 0.00071 -0.00043 -0.00081

O11 moved by -0.00398 0.01446 -0.00003
O1 0.00063 0.00136 -0.00070
O2 -0.00076 0.00195 -0.00063
O3 0.00127 0.00014 -0.00258
O4 -0.00133 -0.00156 -0.00050
O5 0.00052 -0.00075 -0.00347
O6 0.00147 0.00208 0.00063
O7 0.00740 -0.00342 -0.01252
O8 0.00689 0.00630 0.04482
O9 0.00079 -0.00181 -0.00197
O10 -0.00202 -0.00568 -0.00017
O11 0.02406 -0.14631 0.02800
O12 0.00006 0.00289 -0.00576
O13 -0.00455 0.00337 -0.00064
O14 0.00211 0.00221 -0.00068
O15 -0.00743 0.00539 0.00525
O16 -0.00644 -0.00134 -0.00609
O17 0.00209 -0.00101 0.00247
O18 0.00125 0.00092 -0.00259
O19 -0.00169 -0.00019 0.00684
O20 0.00458 0.00100 0.00286
O21 -0.00176 0.00314 -0.00260
O22 -0.00082 -0.00369 0.00023
O23 -0.00128 0.00127 -0.00357
O24 0.00112 0.00061 0.00167
Si1 -0.00020 -0.00346 -0.00193
Si2 -0.00019 -0.00073 -0.00036
Si3 -0.00132 -0.00543 0.00041
Si4 -0.00223 0.00535 0.00049
Si5 0.00294 -0.00612 0.00471
Cu1 0.00183 -0.00033 0.00100
Cu2 -0.00062 0.00035 -0.00038
Cu3 -0.00360 -0.00032 0.00079
Cu4 -0.01101 0.08275 -0.00359
Cu5 0.00032 -0.00027 0.00231
Cu6 -0.00028 -0.00270 -0.00073
Cu7 -0.00336 -0.00267 -0.00123
Cu8 0.00063 -0.00014 0.00024
Se1 -0.01089 0.05095 -0.05233
Se2 0.00006 0.00228 0.00352
Se3 -0.00346 0.00263 -0.00145
Sr1 0.00097 0.00170 -0.00193
Sr2 0.00017 0.00268 0.00047
Sr3 -0.00022 -0.00073 0.00024
Sr4 0.00431 0.00732 0.00147

O11 moved by 0.00398 -0.01446 0.00003
O1 0.00105 0.00060 0.00085
O2 -0.00020 -0.00319 -0.00268
O3 0.00004 0.00033 -0.00259
O4 0.00007 0.00150 -0.00071
O5 0.00030 -0.00259 -0.00118
O6 0.00162 0.00212 0.00017
O7 -0.00911 -0.00001 0.01628
O8 -0.00717 0.00010 -0.04374
O9 0.00157 -0.00135 -0.00028
O10 -0.00146 0.00208 0.00354
O11 -0.02497 0.15756 -0.03132
O12 -0.00024 -0.00004 0.00972
O13 -0.00331 -0.00078 0.00049
O14 0.00107 0.00169 0.00082
O15 0.00460 -0.00462 -0.00709
O16 -0.00144 0.00027 0.00365
O17 0.00171 -0.00248 0.00268
O18 -0.00102 -0.00180 -0.00038
O19 -0.00194 -0.00040 0.00408
O20 0.00360 0.00319 0.00316
O21 0.00281 -0.00280 -0.00344
O22 -0.00077 0.00141 0.00036
O23 -0.00080 0.00123 -0.00426
O24 -0.00108 -0.00022 -0.00071
Si1 -0.00042 -0.00487 -0.00079
Si2 -0.00014 -0.00029 -0.00026
Si3 0.00285 0.00082 -0.00072
Si4 -0.00337 0.00108 -0.00400
Si5 0.00080 0.00347 0.00236
Cu1 0.00218 -0.00001 0.00126
Cu2 -0.00044 0.00114 -0.00068
Cu3 0.00150 0.00139 0.00013
Cu4 0.01414 -0.09117 0.00396
Cu5 0.00319 0.00043 0.00197
Cu6 0.00032 0.00083 -0.00002
Cu7 0.00374 0.00141 0.00168
Cu8 -0.00039 -0.00009 0.00196
Se1 0.01247 -0.05856 0.05037
Se2 -0.00080 0.00381 0.00101
Se3 -0.00051 0.00065 0.00013
Sr1 -0.00069 -0.00095 -0.00058
Sr2 -0.00191 -0.00205 0.00126
Sr3 -0.00018 0.00244 -0.00267
Sr4 0.00271 -0.01133 -0.00375

O11 moved by -0.00001 -0.00448 0.01431
O1 0.00009 -0.00013 0.00274
O2 -0.00141 -0.00009 -0.00094
O3 0.00200 -0.00025 0.00157
O4 -0.00037 0.00081 0.00500
O5 0.00089 -0.00452 0.00430
O6 0.00086 0.00393 0.00385
O7 -0.02735 -0.01982 0.02132
O8 -0.00875 0.03180 0.01409
O9 0.00225 -0.00275 0.00432
O10 0.00370 -0.00049 0.01260
O11 0.00130 0.07496 -0.33791
O12 -0.00094 -0.00319 0.01546
O13 -0.00222 -0.00022 0.00339
O14 0.00019 0.00107 0.00154
O15 -0.00841 0.00952 0.00195
O16 -0.00088 0.00469 -0.00808
O17 0.00384 -0.00292 0.00470
O18 -0.00076 0.00061 -0.00660
O19 -0.00152 0.00019 0.00809
O20 0.00308 0.00484 0.00775
O21 0.00488 -0.00046 -0.00748
O22 -0.00242 -0.00129 -0.00642
O23 -0.00104 0.00118 0.00025
O24 -0.00322 -0.00196 -0.00535
Si1 0.00011 -0.00680 -0.00823
Si2 -0.00148 -0.00006 -0.00834
Si3 0.00474 0.00258 -0.00710
Si4 -0.00384 0.00408 -0.01391
Si5 0.00332 -0.00690 0.00900
Cu1 0.00092 0.00043 -0.00033
Cu2 0.00004 0.00131 -0.00113
Cu3 0.00934 -0.00169 0.00103
Cu4 0.00008 -0.03181 0.01994
Cu5 0.00581 0.00143 0.00554
Cu6 0.00045 -0.00018 0.00288
Cu7 -0.00380 -0.00091 -0.00203
Cu8 -0.00119 0.00237 0.00105
Se1 0.02067 -0.05664 0.26633
Se2 -0.00339 0.00293 -0.00227
Se3 -0.00175 0.00266 0.00814
Sr1 -0.00048 -0.00045 -0.00680
Sr2 0.00491 -0.00325 -0.00081
Sr3 0.00021 0.00505 -0.00718
Sr4 0.00157 -0.00972 0.00408

O11 moved by 0.00001 0.00448 -0.01431
O1 0.00157 0.00210 -0.00263
O2 0.00048 -0.00123 -0.00244
O3 -0.00070 0.00068 -0.00680
O4 -0.00087 -0.00091 -0.00633
O5 -0.00010 0.00118 -0.00900
O6 0.00224 0.00024 -0.00310
O7 0.02661 0.01734 -0.01826
O8 0.00844 -0.02560 -0.01270
O9 0.00013 -0.00040 -0.00661
O10 -0.00701 -0.00302 -0.00918
O11 0.00026 -0.07679 0.36675
O12 0.00077 0.00596 -0.01125
O13 -0.00570 0.00291 -0.00361
O14 0.00303 0.00286 -0.00145
O15 0.00577 -0.00880 -0.00408
O16 -0.00693 -0.00563 0.00537
O17 -0.00007 -0.00055 0.00042
O18 0.00097 -0.00147 0.00373
O19 -0.00212 -0.00079 0.00275
O20 0.00511 -0.00064 -0.00176
O21 -0.00389 0.00082 0.00149
O22 0.00092 -0.00090 0.00710
O23 -0.00104 0.00133 -0.00813
O24 0.00331 0.00241 0.00642
Si1 -0.00075 -0.00153 0.00559
Si2 0.00119 -0.00091 0.00783
Si3 -0.00312 -0.00711 0.00684
Si4 -0.00186 0.00227 0.01044
Si5 0.00026 0.00440 -0.00195
Cu1 0.00312 -0.00078 0.00262
Cu2 -0.00112 0.00018 0.00008
Cu3 -0.01159 0.00274 0.00001
Cu4 0.00152 0.03086 -0.02046
Cu5 -0.00241 -0.00135 -0.00133
Cu6 -0.00040 -0.00174 -0.00368
Cu7 0.00426 -0.00031 0.00256
Cu8 0.00137 -0.00265 0.00119
Se1 -0.02086 0.05437 -0.29879
Se2 0.00272 0.00313 0.00688
Se3 -0.00219 0.00054 -0.00958
Sr1 0.00076 0.00117 0.00439
Sr2 -0.00674 0.00396 0.00253
Sr3 -0.00063 -0.00345 0.00483
Sr4 0.00529 0.00507 -0.00671

O12 moved by 0.01500 -0.00001 0.00000
O1 0.05322 0.00434 -0.01947
O2 0.00689 0.02968 0.00481
O3 0.00154 0.00213 -0.00506
O4 -0.00314 -0.00044 -0.00265
O5 -0.00534 0.01085 -0.02432
O6 -0.00055 0.00465 -0.00024
O7 -0.00076 -0.00160 0.00198
O8 0.00000 0.00323 0.00050
O9 0.01924 0.00585 0.01944
O10 0.02090 0.02632 0.00179
O11 0.00029 0.00098 -0.00160
O12 -0.38515 -0.27970 0.01944
O13 -0.00405 0.00110 -0.00027
O14 0.00204 0.00179 -0.00036
O15 -0.00206 0.00387 0.00169
O16 -0.00663 -0.00163 0.00111
O17 0.00300 -0.00174 0.00283
O18 0.00189 0.00164 0.00163
O19 -0.00092 0.00131 0.00508
O20 -0.00528 -0.00272 0.00136
O21 0.00126 0.00033 -0.00264
O22 -0.00028 -0.00206 -0.00146
O23 -0.00156 0.00270 -0.00441
O24 -0.00041 0.00004 0.00002
Si1 0.00135 -0.00694 -0.00172
Si2 0.00450 -0.00713 0.00732
Si3 0.17746 0.08436 -0.07294
Si4 0.12724 0.12397 0.07552
Si5 0.00705 -0.00987 -0.01206
Cu1 0.00060 -0.00081 0.00164
Cu2 -0.00826 -0.00064 0.00601
Cu3 -0.00253 0.00032 0.00014
Cu4 0.00097 0.00158 -0.00263
Cu5 0.00175 -0.00015 0.00197
Cu6 -0.00007 -0.00091 -0.00064
Cu7 0.00049 -0.00116 0.00058
Cu8 0.00142 0.00362 -0.00163
Se1 0.00014 -0.00362 -0.00068
Se2 -0.00152 0.00442 0.00373
Se3 -0.00205 0.00288 -0.00092
Sr1 -0.00812 0.00428 -0.00029
Sr2 -0.00081 0.00011 0.00167
Sr3 0.00114 0.00133 -0.00398
Sr4 0.00514 -0.00660 -0.00023

O12 moved by -0.01500 0.00001 0.00000
O1 -0.05299 -0.00254 0.02024
O2 -0.00785 -0.03145 -0.00806
O3 -0.00018 -0.00161 -0.00011
O4 0.00182 0.00037 0.00148
O5 0.00640 -0.01405 0.01946
O6 0.00368 -0.00046 0.00104
O7 -0.00126 -0.00165 0.00191
O8 -0.00054 0.00379 0.00107
O9 -0.01683 -0.00876 -0.02117
O10 -0.02406 -0.02895 0.00156
O11 0.00124 0.00094 0.00016
O12 0.39452 0.28594 -0.02893
O13 -0.00381 0.00149 0.00009
O14 0.00114 0.00211 0.00049
O15 -0.00059 -0.00310 -0.00368
O16 -0.00120 0.00089 -0.00369
O17 0.00081 -0.00174 0.00235
O18 -0.00168 -0.00249 -0.00460
O19 -0.00277 -0.00200 0.00583
O20 0.01348 0.00634 0.00429
O21 -0.00022 0.00000 -0.00345
O22 -0.00131 -0.00024 0.00196
O23 -0.00056 -0.00021 -0.00346
O24 0.00042 0.00034 0.00089
Si1 -0.00191 -0.00124 -0.00091
Si2 -0.00479 0.00604 -0.00793
Si3 -0.18797 -0.09956 0.08075
Si4 -0.12958 -0.11038 -0.07433
Si5 -0.00343 0.00731 0.01923
Cu1 0.00342 0.00048 0.00061
Cu2 0.00725 0.00223 -0.00715
Cu3 0.00033 0.00075 0.00086
Cu4 0.00027 -0.00141 0.00158
Cu5 0.00179 0.00029 0.00233
Cu6 0.00013 -0.00098 -0.00007
Cu7 -0.00011 -0.00015 -0.00015
Cu8 -0.00121 -0.00391 0.00395
Se1 0.00164 -0.00385 -0.00184
Se2 0.00077 0.00170 0.00078
Se3 -0.00189 0.00041 -0.00034
Sr1 0.00833 -0.00364 -0.00227
Sr2 -0.00089 0.00049 0.00008
Sr3 -0.00152 0.00040 0.00154
Sr4 0.00173 0.00199 -0.00238

O12 moved by -0.00398 0.01446 -0.00003
O1 -0.00701 -0.01096 0.00230
O2 0.02255 0.03288 0.00438
O3 0.00114 0.00267 -0.00415
O4 -0.00242 0.00075 -0.00148
O5 0.01026 0.00379 -0.03035
O6 -0.00314 0.00888 0.00259
O7 -0.00082 -0.00131 0.00175
O8 -0.00029 0.00298 0.00035
O9 0.00485 -0.00967 0.00158
O10 0.02202 0.01052 -0.00047
O11 -0.00013 0.00216 -0.00481
O12 -0.17142 -0.29388 -0.05070
O13 -0.00403 0.00104 0.00013
O14 0.00186 0.00187 0.00000
O15 -0.00391 0.00621 -0.00186
O16 -0.00510 0.00616 0.00433
O17 0.00225 -0.00233 0.00323
O18 0.00171 0.00243 0.00161
O19 0.00093 0.00593 0.00566
O20 0.00453 0.05196 0.03941
O21 0.00069 0.00001 -0.00293
O22 -0.00065 -0.00154 0.00008
O23 0.00110 0.00439 0.00116
O24 0.00020 0.00011 0.00094
Si1 -0.00123 -0.02156 -0.01134
Si2 0.00508 -0.01027 0.00481
Si3 0.04387 0.08223 -0.02704
Si4 0.06805 0.14540 0.06722
Si5 0.00581 -0.01425 -0.00971
Cu1 0.00043 -0.00131 0.00147
Cu2 -0.00090 0.00256 -0.00172
Cu3 -0.00046 0.00025 0.00076
Cu4 0.00194 -0.00104 -0.00107
Cu5 0.00174 -0.00028 0.00188
Cu6 0.00002 -0.00082 -0.00201
Cu7 0.00041 -0.00103 0.00020
Cu8 -0.00244 0.00198 0.00436
Se1 0.00129 -0.00437 0.00131
Se2 -0.00077 0.00468 0.00246
Se3 -0.00253 0.00264 -0.00134
Sr1 0.00227 -0.00297 -0.00242
Sr2 -0.00091 -0.00041 0.00033
Sr3 -0.00037 0.00209 -0.00277
Sr4 0.00355 -0.00860 0.00190

O12 moved by 0.00398 -0.01446 0.00003
O1 0.00887 0.01291 -0.00220
O2 -0.02413 -0.03479 -0.00773
O3 0.00020 -0.00215 -0.00102
O4 0.00110 -0.00079 0.00031
O5 -0.00956 -0.00682 0.02574
O6 0.00617 -0.00458 -0.00173
O7 -0.00117 -0.00192 0.00213
O8 -0.00025 0.00403 0.00122
O9 -0.00255 0.00638 -0.00389
O10 -0.02512 -0.01391 0.00379
O11 0.00164 -0.00021 0.00327
O12 0.16694 0.29152 0.04950
O13 -0.00384 0.00155 -0.00033
O14 0.00132 0.00202 0.00013
O15 0.00121 -0.00546 -0.00013
O16 -0.00274 -0.00708 -0.00706
O17 0.00154 -0.00115 0.00193
O18 -0.00152 -0.00329 -0.00459
O19 -0.00452 -0.00647 0.00527
O20 0.00362 -0.04652 -0.03234
O21 0.00033 0.00034 -0.00311
O22 -0.00095 -0.00075 0.00045
O23 -0.00315 -0.00185 -0.00892
O24 -0.00018 0.00027 0.00000
Si1 0.00059 0.01311 0.00857
Si2 -0.00536 0.00914 -0.00546
Si3 -0.04351 -0.08610 0.02686
Si4 -0.06781 -0.13539 -0.06664
Si5 -0.00213 0.01170 0.01684
Cu1 0.00357 0.00096 0.00078
Cu2 -0.00023 -0.00109 0.00063
Cu3 -0.00171 0.00085 0.00023
Cu4 -0.00068 0.00127 0.00019
Cu5 0.00180 0.00043 0.00241
Cu6 0.00003 -0.00107 0.00132
Cu7 -0.00002 -0.00028 0.00023
Cu8 0.00263 -0.00223 -0.00209
Se1 0.00048 -0.00309 -0.00383
Se2 0.00005 0.00144 0.00208
Se3 -0.00140 0.00065 0.00005
Sr1 -0.00193 0.00377 -0.00011
Sr2 -0.00081 0.00101 0.00140
Sr3 -0.00004 -0.00035 0.00036
Sr4 0.00324 0.00396 -0.00448

O12 moved by -0.00001 -0.00448 0.01431
O1 -0.00748 0.00366 -0.00909
O2 -0.00311 -0.00807 -0.01438
O3 -0.00045 -0.00520 0.00533
O4 0.00233 -0.00132 0.00650
O5 -0.01728 -0.03895 0.05396
O6 0.00328 -0.00130 0.00121
O7 -0.00539 -0.00348 0.00503
O8 -0.00130 0.00586 0.00203
O9 0.01702 0.00996 0.00525
O10 -0.01764 -0.01657 -0.00788
O11 0.00301 -0.00638 0.01156
O12 0.11131 0.07434 -0.22585
O13 -0.00318 0.00155 0.00264
O14 0.00109 0.00185 0.00287
O15 -0.00018 -0.00115 -0.00528
O16 -0.00219 0.01208 0.00027
O17 0.00324 -0.00213 0.00489
O18 0.00047 -0.00156 -0.00393
O19 -0.00102 -0.00054 0.00434
O20 0.00553 0.01487 -0.00044
O21 -0.00050 0.00058 -0.00293
O22 -0.00020 -0.00034 0.00200
O23 -0.00140 0.00103 -0.00122
O24 0.00101 0.00079 0.00357
Si1 -0.00185 -0.00441 -0.00443
Si2 -0.01009 0.01575 -0.01699
Si3 -0.10459 -0.08227 0.10673
Si4 0.02830 0.03303 0.07912
Si5 -0.00453 0.00152 0.01471
Cu1 0.00306 0.00129 0.00033
Cu2 -0.00082 0.00189 0.00102
Cu3 -0.00200 0.00116 0.00068
Cu4 0.00027 -0.00032 -0.00095
Cu5 0.00195 0.00042 0.00155
Cu6 0.00004 -0.00202 -0.00301
Cu7 -0.00105 0.00001 -0.00185
Cu8 -0.00122 -0.00155 0.00232
Se1 0.00542 -0.00718 -0.00791
Se2 -0.00099 0.00248 -0.00225
Se3 -0.00304 0.00048 -0.00296
Sr1 0.00085 -0.00132 0.00415
Sr2 -0.00037 0.00051 -0.00439
Sr3 -0.00036 0.00008 -0.00826
Sr4 0.00404 0.00084 0.00194

O12 moved by 0.00001 0.00448 -0.01431
O1 0.00923 -0.00162 0.00914
O2 0.00218 0.00682 0.01104
O3 0.00174 0.00560 -0.01040
O4 -0.00357 0.00125 -0.00764
O5 0.01736 0.03452 -0.05681
O6 -0.00013 0.00543 -0.00044
O7 0.00347 0.00026 -0.00117
O8 0.00080 0.00103 -0.00036
O9 -0.01434 -0.01298 -0.00740
O10 0.01427 0.01318 0.01133
O11 -0.00154 0.00855 -0.01333
O12 -0.10422 -0.06663 0.23025
O13 -0.00469 0.00105 -0.00284
O14 0.00208 0.00205 -0.00273
O15 -0.00252 0.00192 0.00334
O16 -0.00566 -0.01309 -0.00292
O17 0.00054 -0.00134 0.00026
O18 -0.00029 0.00071 0.00101
O19 -0.00262 -0.00007 0.00655
O20 0.00264 -0.01086 0.00616
O21 0.00151 -0.00024 -0.00310
O22 -0.00141 -0.00196 -0.00145
O23 -0.00069 0.00147 -0.00666
O24 -0.00098 -0.00040 -0.00262
Si1 0.00121 -0.00382 0.00180
Si2 0.00962 -0.01662 0.01623
Si3 0.09917 0.07376 -0.10616
Si4 -0.03404 -0.02665 -0.08433
Si5 0.00825 -0.00412 -0.00772
Cu1 0.00100 -0.00161 0.00194
Cu2 -0.00029 -0.00038 -0.00208
Cu3 -0.00016 -0.00008 0.00030
Cu4 0.00117 0.00037 -0.00091
Cu5 0.00159 -0.00029 0.00273
Cu6 0.00001 0.00013 0.00231
Cu7 0.00142 -0.00130 0.00226
Cu8 0.00145 0.00126 -0.00005
Se1 -0.00376 -0.00009 0.00536
Se2 0.00029 0.00360 0.00676
Se3 -0.00090 0.00282 0.00163
Sr1 -0.00056 0.00207 -0.00664
Sr2 -0.00136 0.00012 0.00613
Sr3 -0.00005 0.00162 0.00585
Sr4 0.00275 -0.00547 -0.00461

O13 moved by 0.01500 -0.00001 0.00000
O1 0.00060 0.00150 0.00067
O2 -0.00116 -0.00073 -0.00087
O3 -0.00063 -0.00027 -0.00218
O4 0.00147 -0.00458 -0.00266
O5 -0.00088 -0.00135 -0.00156
O6 -0.00033 0.00128 -0.00003
O7 0.00278 -0.00668 0.00424
O8 0.00054 0.00080 -0.00033
O9 0.00295 -0.00140 -0.00209
O10 -0.00140 -0.00152 0.00209
O11 0.00120 0.00047 0.00091
O12 -0.00023 0.00132 0.00280
O13 -0.27599 -0.05877 -0.10726
O14 0.03680 0.02257 0.00478
O15 -0.00192 0.00002 -0.00040
O16 -0.01017 -0.00095 0.00171
O17 0.02808 -0.01488 0.02328
O18 0.00065 -0.00084 -0.00325
O19 -0.00156 0.00071 0.00457
O20 0.00370 0.00206 0.00251
O21 0.00047 0.00041 -0.00223
O22 -0.00097 0.00034 0.00021
O23 0.00085 0.00642 -0.00812
O24 0.00571 0.00335 0.00420
Si1 0.00153 -0.00543 0.00215
Si2 0.00436 0.00264 0.00165
Si3 0.00152 -0.00240 -0.00107
Si4 -0.00312 0.00341 -0.00190
Si5 0.00393 0.00013 0.00361
Cu1 0.00127 -0.00034 0.00136
Cu2 -0.00054 0.00101 -0.00006
Cu3 -0.00052 0.00032 0.00036
Cu4 0.00056 -0.00002 -0.00107
Cu5 0.00000 0.00110 0.00583
Cu6 0.02887 -0.00901 -0.03412
Cu7 0.00308 -0.00123 0.00411
Cu8 0.00005 -0.00030 0.00080
Se1 0.00134 0.00195 -0.00399
Se2 0.16733 0.06500 0.11585
Se3 -0.00339 0.00070 -0.00293
Sr1 0.00063 0.00062 -0.00522
Sr2 -0.00416 -0.00604 0.00123
Sr3 0.00410 0.00092 -0.00493
Sr4 0.00264 -0.00236 -0.00263

O13 moved by -0.01500 0.00001 0.00000
O1 0.00109 0.00045 -0.00053
O2 0.00020 -0.00055 -0.00246
O3 0.00198 0.00076 -0.00292
O4 -0.00282 0.00443 0.00147
O5 0.00167 -0.00201 -0.00303
O6 0.00341 0.00295 0.00083
O7 -0.00475 0.00329 -0.00024
O8 -0.00110 0.00616 0.00189
O9 -0.00059 -0.00176 -0.00024
O10 -0.00212 -0.00203 0.00124
O11 0.00029 0.00150 -0.00241
O12 0.00001 0.00159 0.00130
O13 0.27729 0.06758 0.12027
O14 -0.03471 -0.01960 -0.00479
O15 -0.00077 0.00075 -0.00160
O16 0.00235 0.00010 -0.00419
O17 -0.02481 0.01176 -0.01902
O18 -0.00044 -0.00002 0.00027
O19 -0.00206 -0.00129 0.00631
O20 0.00448 0.00216 0.00350
O21 0.00054 -0.00007 -0.00378
O22 -0.00061 -0.00262 0.00035
O23 -0.00296 -0.00384 0.00022
O24 -0.00557 -0.00290 -0.00316
Si1 -0.00214 -0.00293 -0.00483
Si2 -0.00463 -0.00366 -0.00232
Si3 0.00008 -0.00212 0.00070
Si4 -0.00250 0.00291 -0.00158
Si5 -0.00022 -0.00271 0.00348
Cu1 0.00273 0.00000 0.00092
Cu2 -0.00052 0.00051 -0.00098
Cu3 -0.00166 0.00077 0.00061
Cu4 0.00075 0.00019 0.00001
Cu5 0.00349 -0.00100 -0.00165
Cu6 -0.02816 0.00714 0.03322
Cu7 -0.00274 -0.00019 -0.00379
Cu8 0.00021 0.00003 0.00143
Se1 0.00051 -0.00921 0.00142
Se2 -0.17797 -0.06444 -0.12261
Se3 -0.00058 0.00259 0.00158
Sr1 -0.00037 0.00010 0.00275
Sr2 0.00245 0.00669 0.00048
Sr3 -0.00291 0.00077 0.00188
Sr4 0.00418 -0.00225 0.00000

O13 moved by -0.00398 0.01446 -0.00003
O1 0.00094 0.00074 0.00032
O2 -0.00029 -0.00036 -0.00154
O3 0.00027 0.00097 -0.00319
O4 -0.00213 0.00325 0.00101
O5 0.00023 -0.00108 -0.00182
O6 0.00153 0.00349 0.00049
O7 -0.00105 0.00026 0.00048
O8 -0.00130 0.01225 0.00441
O9 0.00042 -0.00235 -0.00179
O10 -0.00185 -0.00190 0.00138
O11 -0.00101 0.00274 -0.00223
O12 -0.00026 0.00119 0.00201
O13 0.00833 -0.06774 -0.04287
O14 0.01123 -0.00100 -0.00038
O15 -0.00128 0.00035 -0.00118
O16 -0.00407 -0.00372 -0.00472
O17 -0.02010 -0.01464 -0.02345
O18 0.00001 -0.00038 -0.00057
O19 -0.00175 0.00044 0.00468
O20 0.00416 0.00186 0.00248
O21 0.00009 0.00030 -0.00267
O22 -0.00077 -0.00028 0.00035
O23 0.00103 0.00380 -0.00671
O24 0.00119 0.00057 0.00152
Si1 0.00018 -0.00550 0.00104
Si2 -0.00150 -0.00381 -0.00169
Si3 0.00085 -0.00238 -0.00102
Si4 -0.00286 0.00362 -0.00133
Si5 0.00140 -0.00181 0.00360
Cu1 0.00165 -0.00039 0.00174
Cu2 -0.00023 0.00108 0.00004
Cu3 -0.00147 0.00064 0.00051
Cu4 0.00084 0.00032 -0.00059
Cu5 0.00062 -0.00032 0.00376
Cu6 -0.00919 0.01612 0.03753
Cu7 -0.00152 0.00154 -0.00299
Cu8 0.00010 -0.00019 0.00108
Se1 0.00349 -0.00582 -0.00277
Se2 0.01746 0.05557 0.03706
Se3 -0.00121 0.00094 -0.00205
Sr1 -0.00023 0.00052 0.00059
Sr2 -0.00110 -0.00286 0.00091
Sr3 -0.00440 0.00601 -0.00020
Sr4 0.00356 -0.00209 -0.00121

O13 moved by 0.00398 -0.01446 0.00003
O1 0.00074 0.00122 -0.00019
O2 -0.00068 -0.00092 -0.00178
O3 0.00107 -0.00059 -0.00188
O4 0.00090 -0.00339 -0.00220
O5 0.00057 -0.00230 -0.00276
O6 0.00156 0.00072 0.00032
O7 -0.00089 -0.00350 0.00340
O8 0.00084 -0.00518 -0.00277
O9 0.00193 -0.00078 -0.00046
O10 -0.00167 -0.00166 0.00198
O11 0.00256 -0.00078 0.00081
O12 0.00005 0.00173 0.00211
O13 -0.01733 0.07032 0.04123
O14 -0.00803 0.00502 0.00055
O15 -0.00142 0.00041 -0.00080
O16 -0.00380 0.00282 0.00226
O17 0.02356 0.01136 0.02835
O18 0.00018 -0.00047 -0.00239
O19 -0.00188 -0.00104 0.00622
O20 0.00402 0.00237 0.00356
O21 0.00094 0.00004 -0.00338
O22 -0.00084 -0.00202 0.00018
O23 -0.00308 -0.00129 -0.00114
O24 -0.00112 -0.00017 -0.00059
Si1 -0.00080 -0.00284 -0.00377
Si2 0.00122 0.00286 0.00103
Si3 0.00074 -0.00215 0.00065
Si4 -0.00278 0.00270 -0.00219
Si5 0.00232 -0.00074 0.00347
Cu1 0.00236 0.00007 0.00052
Cu2 -0.00082 0.00043 -0.00109
Cu3 -0.00069 0.00045 0.00046
Cu4 0.00046 -0.00016 -0.00047
Cu5 0.00292 0.00046 0.00053
Cu6 0.00936 -0.01830 -0.03751
Cu7 0.00203 -0.00296 0.00328
Cu8 0.00017 -0.00008 0.00115
Se1 -0.00176 -0.00179 0.00034
Se2 -0.01726 -0.04909 -0.03185
Se3 -0.00275 0.00237 0.00076
Sr1 0.00051 0.00018 -0.00310
Sr2 -0.00065 0.00345 0.00082
Sr3 0.00399 -0.00426 -0.00225
Sr4 0.00325 -0.00254 -0.00143

O13 moved by -0.00001 -0.00448 0.01431
O1 0.00033 0.00133 0.00237
O2 -0.00103 0.00067 0.00149
O3 -0.00159 0.00029 -0.00426
O4 -0.00136 0.00027 -0.00306
O5 -0.00043 -0.00155 -0.00093
O6 0.00144 0.00138 0.00075
O7 0.00162 -0.00339 0.00210
O8 0.00283 0.00224 0.00050
O9 0.00196 -0.00128 0.00077
O10 -0.00196 -0.00180 0.00410
O11 0.00234 0.00023 0.00303
O12 -0.00022 0.00174 0.00479
O13 -0.08909 -0.04380 -0.23105
O14 -0.00618 -0.00219 -0.02913
O15 -0.00126 0.00009 0.00109
O16 -0.00753 0.00341 -0.00098
O17 0.02207 -0.01214 0.00664
O18 -0.00056 0.00061 0.00291
O19 -0.00167 -0.00033 0.00682
O20 0.00374 0.00269 0.00464
O21 0.00041 0.00010 -0.00247
O22 -0.00145 -0.00136 0.00031
O23 -0.00234 -0.00202 -0.00319
O24 0.00289 0.00123 -0.00043
Si1 -0.00107 -0.00384 -0.00410
Si2 0.00199 0.00016 0.00131
Si3 0.00202 -0.00338 -0.00420
Si4 -0.00292 0.00319 -0.00604
Si5 0.00139 -0.00051 -0.00060
Cu1 0.00210 0.00102 0.00149
Cu2 0.00029 0.00141 0.00028
Cu3 -0.00087 0.00033 -0.00022
Cu4 0.00035 0.00064 -0.00116
Cu5 0.00053 -0.00196 0.00521
Cu6 -0.01560 0.01371 0.08508
Cu7 0.00034 0.00353 0.00277
Cu8 0.00005 -0.00011 0.00013
Se1 -0.00075 -0.00491 -0.00313
Se2 0.09992 0.04532 0.15431
Se3 -0.00159 0.00142 -0.00106
Sr1 0.00031 0.00121 -0.00629
Sr2 -0.00218 0.00080 0.00490
Sr3 -0.01096 -0.00186 0.00878
Sr4 0.00372 -0.00264 -0.00427

O13 moved by 0.00001 0.00448 -0.01431
O1 0.00135 0.00062 -0.00227
O2 0.00007 -0.00197 -0.00485
O3 0.00299 0.00014 -0.00081
O4 0.00005 -0.00032 0.00195
O5 0.00124 -0.00183 -0.00368
O6 0.00166 0.00285 0.00006
O7 -0.00354 0.00016 0.00183
O8 -0.00333 0.00478 0.00110
O9 0.00039 -0.00185 -0.00305
O10 -0.00156 -0.00174 -0.00078
O11 -0.00081 0.00175 -0.00448
O12 0.00001 0.00118 -0.00071
O13 0.08986 0.04707 0.22901
O14 0.00925 0.00613 0.03009
O15 -0.00142 0.00069 -0.00311
O16 -0.00032 -0.00412 -0.00136
O17 -0.01906 0.00889 -0.00161
O18 0.00075 -0.00144 -0.00582
O19 -0.00197 -0.00028 0.00406
O20 0.00445 0.00154 0.00137
O21 0.00061 0.00023 -0.00359
O22 -0.00014 -0.00094 0.00023
O23 0.00029 0.00459 -0.00463
O24 -0.00284 -0.00084 0.00141
Si1 0.00045 -0.00453 0.00139
Si2 -0.00237 -0.00116 -0.00204
Si3 -0.00043 -0.00113 0.00389
Si4 -0.00273 0.00312 0.00259
Si5 0.00228 -0.00206 0.00778
Cu1 0.00192 -0.00135 0.00078
Cu2 -0.00134 0.00011 -0.00132
Cu3 -0.00130 0.00074 0.00121
Cu4 0.00096 -0.00044 0.00014
Cu5 0.00307 0.00205 -0.00109
Cu6 0.01386 -0.01292 -0.07999
Cu7 0.00008 -0.00502 -0.00247
Cu8 0.00021 -0.00016 0.00212
Se1 0.00251 -0.00266 0.00056
Se2 -0.10706 -0.04270 -0.15478
Se3 -0.00237 0.00190 -0.00025
Sr1 -0.00003 -0.00052 0.00387
Sr2 0.00049 -0.00018 -0.00322
Sr3 0.01072 0.00356 -0.01123
Sr4 0.00313 -0.00200 0.00171

O14 moved by 0.01500 -0.00001 0.00000
O1 0.00058 0.00063 -0.00100
O2 -0.00061 -0.00126 -0.00239
O3 0.00297 0.00074 -0.00418
O4 0.00799 0.00339 0.00375
O5 0.00280 -0.00344 -0.00387
O6 0.00316 0.00288 0.00096
O7 0.01859 0.00349 -0.00557
O8 0.00148 0.00583 0.00082
O9 0.00072 -0.00185 -0.00002
O10 -0.00172 -0.00197 0.00153
O11 0.00195 0.00184 -0.00195
O12 0.00034 0.00186 0.00166
O13 0.03243 0.02157 -0.00200
O14 -0.21021 -0.10368 0.12935
O15 -0.00150 -0.00005 -0.00158
O16 -0.00436 -0.00008 -0.00063
O17 -0.01479 0.00722 0.00630
O18 -0.00613 -0.00029 -0.00136
O19 -0.00197 -0.00043 0.00561
O20 0.00469 0.00233 0.00317
O21 0.00083 0.00046 -0.00373
O22 -0.00204 0.00043 -0.00109
O23 -0.00001 0.00101 -0.00129
O24 -0.00031 -0.00017 -0.00105
Si1 -0.00155 -0.00454 -0.00284
Si2 -0.00657 -0.00142 -0.00329
Si3 0.00077 -0.00226 0.00197
Si4 -0.00375 0.00307 -0.00189
Si5 0.00292 -0.00015 0.00307
Cu1 0.00287 0.00033 0.00125
Cu2 0.00005 0.00073 -0.00083
Cu3 -0.00102 0.00066 0.00102
Cu4 0.00070 -0.00041 -0.00035
Cu5 0.01809 -0.00030 -0.00527
Cu6 0.00139 -0.00325 -0.00405
Cu7 -0.00053 -0.00336 0.00044
Cu8 0.00007 -0.00016 0.00141
Se1 -0.00456 -0.00653 -0.00222
Se2 0.15357 0.06941 -0.11086
Se3 -0.00079 0.00132 0.00113
Sr1 0.00046 -0.00014 0.00120
Sr2 0.00378 0.00279 0.00035
Sr3 -0.00388 0.00565 -0.00080
Sr4 0.00311 -0.00194 -0.00088

O14 moved by -0.01500 0.00001 0.00000
O1 0.00109 0.00132 0.00112
O2 -0.00034 -0.00003 -0.00095
O3 -0.00166 -0.00027 -0.00096
O4 -0.00936 -0.00355 -0.00494
O5 -0.00198 0.00003 -0.00077
O6 -0.00009 0.00134 -0.00016
O7 -0.02093 -0.00681 0.00968
O8 -0.00201 0.00116 0.00075
O9 0.00167 -0.00131 -0.00227
O10 -0.00179 -0.00157 0.00181
O11 -0.00045 0.00011 0.00048
O12 -0.00055 0.00106 0.00244
O13 -0.03908 -0.01811 0.00172
O14 0.20669 0.10128 -0.11916
O15 -0.00120 0.00082 -0.00041
O16 -0.00350 -0.00080 -0.00201
O17 0.01820 -0.01068 -0.00086
O18 0.00640 -0.00052 -0.00154
O19 -0.00166 -0.00015 0.00527
O20 0.00350 0.00190 0.00283
O21 0.00019 -0.00011 -0.00230
O22 0.00044 -0.00266 0.00161
O23 -0.00207 0.00160 -0.00660
O24 0.00040 0.00059 0.00207
Si1 0.00094 -0.00385 0.00018
Si2 0.00625 0.00044 0.00261
Si3 0.00084 -0.00226 -0.00230
Si4 -0.00190 0.00326 -0.00158
Si5 0.00078 -0.00242 0.00406
Cu1 0.00114 -0.00068 0.00101
Cu2 -0.00111 0.00078 -0.00022
Cu3 -0.00114 0.00042 -0.00005
Cu4 0.00060 0.00060 -0.00070
Cu5 -0.01478 0.00005 0.00885
Cu6 -0.00128 0.00135 0.00320
Cu7 0.00089 0.00201 -0.00005
Cu8 0.00020 -0.00011 0.00083
Se1 0.00633 -0.00089 -0.00034
Se2 -0.14705 -0.05743 0.10609
Se3 -0.00317 0.00194 -0.00249
Sr1 -0.00017 0.00084 -0.00368
Sr2 -0.00558 -0.00251 0.00138
Sr3 0.00266 -0.00353 -0.00191
Sr4 0.00370 -0.00269 -0.00173

O14 moved by -0.00398 0.01446 -0.00003
O1 0.00104 0.00043 0.00018
O2 -0.00055 -0.00018 -0.00100
O3 -0.00370 0.00323 0.00007
O4 0.00150 -0.00185 0.00081
O5 -0.00013 -0.00144 -0.00063
O6 0.00139 0.00412 0.00061
O7 -0.00079 -0.00399 0.00173
O8 0.00152 0.00418 0.00013
O9 0.00069 -0.00231 -0.00278
O10 -0.00194 -0.00189 0.00121
O11 0.00036 0.00099 -0.00125
O12 -0.00038 0.00123 0.00202
O13 0.00683 -0.00148 -0.00292
O14 -0.04176 -0.12842 0.02082
O15 -0.00096 0.00023 -0.00116
O16 -0.00393 -0.00017 -0.00062
O17 0.02055 0.02186 -0.03181
O18 0.00047 -0.00436 0.00258
O19 -0.00132 -0.00009 0.00547
O20 0.00434 0.00243 0.00310
O21 0.00080 0.00101 -0.00315
O22 -0.00199 0.00262 -0.00297
O23 -0.00080 0.00497 -0.00249
O24 -0.00106 0.00387 0.00188
Si1 -0.00176 -0.00503 -0.00133
Si2 0.00201 -0.00160 -0.00203
Si3 0.00073 -0.00204 -0.00142
Si4 -0.00216 0.00314 -0.00093
Si5 0.00120 -0.00168 0.00276
Cu1 0.00142 0.00007 0.00077
Cu2 -0.00064 0.00107 -0.00028
Cu3 -0.00122 0.00147 0.00068
Cu4 0.00062 -0.00021 -0.00054
Cu5 -0.00249 0.02253 0.03290
Cu6 0.00126 -0.00071 -0.00081
Cu7 0.00131 -0.00502 -0.00204
Cu8 0.00000 -0.00012 0.00135
Se1 0.00228 -0.00300 -0.00034
Se2 0.01448 0.06634 -0.01429
Se3 -0.00194 -0.00265 -0.00168
Sr1 -0.00004 0.00028 0.00174
Sr2 0.00392 0.01804 0.00021
Sr3 -0.00264 0.00635 -0.00307
Sr4 0.00350 -0.00227 -0.00146

O14 moved by 0.00398 -0.01446 0.00003
O1 0.00063 0.00153 -0.00001
O2 -0.00040 -0.00109 -0.00231
O3 0.00513 -0.00283 -0.00527
O4 -0.00282 0.00182 -0.00198
O5 0.00092 -0.00189 -0.00394
O6 0.00171 0.00009 0.00017
O7 -0.00123 0.00077 0.00215
O8 -0.00210 0.00282 0.00146
O9 0.00169 -0.00085 0.00054
O10 -0.00157 -0.00167 0.00215
O11 0.00116 0.00098 -0.00023
O12 0.00017 0.00168 0.00210
O13 -0.01481 0.00389 0.00273
O14 0.04564 0.13479 -0.01987
O15 -0.00173 0.00054 -0.00081
O16 -0.00390 -0.00069 -0.00202
O17 -0.01640 -0.02459 0.03614
O18 -0.00029 0.00356 -0.00545
O19 -0.00231 -0.00049 0.00542
O20 0.00384 0.00179 0.00291
O21 0.00020 -0.00068 -0.00286
O22 0.00043 -0.00501 0.00358
O23 -0.00129 -0.00248 -0.00538
O24 0.00110 -0.00351 -0.00092
Si1 0.00114 -0.00332 -0.00137
Si2 -0.00236 0.00052 0.00139
Si3 0.00087 -0.00250 0.00102
Si4 -0.00348 0.00320 -0.00260
Si5 0.00247 -0.00092 0.00433
Cu1 0.00259 -0.00042 0.00151
Cu2 -0.00043 0.00043 -0.00078
Cu3 -0.00095 -0.00039 0.00028
Cu4 0.00068 0.00040 -0.00053
Cu5 0.00617 -0.02332 -0.02869
Cu6 -0.00120 -0.00114 0.00011
Cu7 -0.00095 0.00375 0.00237
Cu8 0.00027 -0.00015 0.00087
Se1 -0.00052 -0.00444 -0.00220
Se2 -0.01521 -0.06123 0.01899
Se3 -0.00203 0.00601 0.00035
Sr1 0.00032 0.00045 -0.00425
Sr2 -0.00631 -0.01867 0.00163
Sr3 0.00186 -0.00445 0.00044
Sr4 0.00333 -0.00235 -0.00117

O14 moved by -0.00001 -0.00448 0.01431
O1 0.00072 0.00123 0.00302
O2 -0.00093 0.00117 0.00187
O3 0.00148 -0.00169 -0.00381
O4 -0.00222 0.00136 -0.00354
O5 -0.00156 0.00057 0.00212
O6 0.00016 0.00135 0.00097
O7 -0.01558 -0.00500 0.00558
O8 -0.00065 0.00101 -0.00017
O9 0.00210 -0.00158 0.00096
O10 -0.00218 -0.00187 0.00428
O11 0.00073 0.00016 0.00076
O12 -0.00046 0.00132 0.00481
O13 -0.00574 0.00131 -0.02779
O14 0.14563 0.09827 -0.27257
O15 -0.00129 0.00050 0.00145
O16 -0.00322 -0.00017 0.00288
O17 -0.00014 -0.02837 0.01470
O18 0.00068 -0.00065 -0.00130
O19 -0.00177 0.00018 0.00627
O20 0.00337 0.00233 0.00418
O21 -0.00026 -0.00060 -0.00165
O22 0.00057 -0.00801 0.00361
O23 -0.00113 -0.00065 -0.00664
O24 -0.00054 -0.00029 -0.00181
Si1 0.00148 -0.00482 -0.00157
Si2 0.00272 -0.00123 0.00170
Si3 0.00072 -0.00292 -0.00636
Si4 -0.00271 0.00380 -0.00596
Si5 0.00096 -0.00182 -0.00070
Cu1 0.00129 0.00000 0.00165
Cu2 -0.00012 0.00096 -0.00003
Cu3 -0.00107 -0.00084 0.00067
Cu4 0.00060 -0.00009 -0.00162
Cu5 -0.00678 0.02330 0.09754
Cu6 -0.00210 -0.00013 0.00155
Cu7 0.00110 0.00359 0.00232
Cu8 0.00053 -0.00013 -0.00024
Se1 0.00020 -0.00022 -0.00005
Se2 -0.11998 -0.08015 0.17028
Se3 -0.00201 0.00518 -0.00045
Sr1 -0.00001 0.00112 -0.00801
Sr2 -0.00087 -0.00115 0.00716
Sr3 0.00468 -0.00439 0.00780
Sr4 0.00363 -0.00200 -0.00383

O14 moved by 0.00001 0.00448 -0.01431
O1 0.00094 0.00071 -0.00295
O2 -0.00001 -0.00250 -0.00528
O3 -0.00016 0.00222 -0.00129
O4 0.00103 -0.00142 0.00249
O5 0.00243 -0.00406 -0.00686
O6 0.00296 0.00289 -0.00017
O7 0.01360 0.00187 -0.00160
O8 0.00009 0.00605 0.00177
O9 0.00026 -0.00157 -0.00324
O10 -0.00132 -0.00168 -0.00100
O11 0.00076 0.00181 -0.00228
O12 0.00026 0.00160 -0.00077
O13 -0.00224 0.00146 0.02886
O14 -0.15315 -0.10474 0.27482
O15 -0.00141 0.00026 -0.00352
O16 -0.00466 -0.00070 -0.00552
O17 0.00401 0.02627 -0.00970
O18 -0.00059 -0.00004 -0.00140
O19 -0.00186 -0.00078 0.00461
O20 0.00486 0.00191 0.00178
O21 0.00128 0.00095 -0.00441
O22 -0.00215 0.00566 -0.00302
O23 -0.00092 0.00319 -0.00117
O24 0.00056 0.00067 0.00281
Si1 -0.00214 -0.00357 -0.00112
Si2 -0.00317 0.00028 -0.00246
Si3 0.00089 -0.00159 0.00618
Si4 -0.00297 0.00252 0.00257
Si5 0.00270 -0.00070 0.00797
Cu1 0.00274 -0.00035 0.00060
Cu2 -0.00095 0.00053 -0.00106
Cu3 -0.00109 0.00192 0.00032
Cu4 0.00071 0.00028 0.00060
Cu5 0.00888 -0.02098 -0.08571
Cu6 0.00217 -0.00189 -0.00251
Cu7 -0.00073 -0.00502 -0.00209
Cu8 -0.00026 -0.00013 0.00250
Se1 0.00156 -0.00733 -0.00247
Se2 0.13183 0.09296 -0.17642
Se3 -0.00196 -0.00185 -0.00086
Sr1 0.00033 -0.00045 0.00570
Sr2 -0.00089 0.00163 -0.00556
Sr3 -0.00537 0.00629 -0.01043
Sr4 0.00319 -0.00262 0.00130

O15 moved by 0.01500 -0.00001 0.00000
O1 0.00123 -0.00036 -0.00041
O2 -0.00001 -0.02573 -0.01054
O3 0.00031 0.00039 -0.00274
O4 -0.00075 0.00034 -0.00078
O5 -0.00042 -0.00203 -0.00407
O6 -0.00023 0.00292 0.00169
O7 0.00114 -0.00012 0.00122
O8 -0.00010 0.00255 -0.00129
O9 0.00295 -0.00199 -0.00135
O10 0.00429 -0.00136 0.00066
O11 0.00487 -0.00420 -0.00985
O12 -0.00085 -0.00142 0.00239
O13 -0.00451 0.00121 -0.00004
O14 0.00144 0.00230 0.00024
O15 -0.16913 0.13333 -0.07056
O16 -0.01086 0.01665 -0.01177
O17 0.00159 -0.00168 0.00167
O18 0.02487 -0.01889 0.02359
O19 0.00007 0.00115 0.00715
O20 0.00953 -0.00142 0.00993
O21 0.00293 0.00061 -0.00402
O22 -0.00518 -0.00037 0.00113
O23 -0.00051 0.00184 -0.00243
O24 0.00075 0.00007 0.00080
Si1 -0.00108 -0.00749 -0.00659
Si2 0.00090 -0.00189 0.00014
Si3 0.00364 0.00615 0.00469
Si4 -0.00935 0.00699 0.00032
Si5 0.12581 -0.12534 0.04926
Cu1 0.00143 -0.00052 0.00110
Cu2 -0.00101 0.00013 -0.00020
Cu3 0.02112 0.02007 0.02336
Cu4 -0.00056 -0.00021 -0.00190
Cu5 0.00299 -0.00245 -0.00089
Cu6 0.00025 0.00007 0.00084
Cu7 0.00059 -0.00037 0.00042
Cu8 0.00024 0.00085 0.00122
Se1 0.00121 -0.00551 0.00524
Se2 0.00050 0.00293 0.00225
Se3 -0.00508 0.00466 -0.00150
Sr1 0.01001 0.00247 -0.00940
Sr2 -0.00178 0.00016 0.00037
Sr3 -0.00067 0.00079 -0.00169
Sr4 -0.01257 -0.00533 0.00238

O15 moved by -0.01500 0.00001 0.00000
O1 0.00043 0.00232 0.00055
O2 -0.00088 0.02460 0.00725
O3 0.00102 0.00010 -0.00239
O4 -0.00055 -0.00040 -0.00036
O5 0.00124 -0.00134 -0.00054
O6 0.00331 0.00129 -0.00088
O7 -0.00313 -0.00312 0.00265
O8 -0.00044 0.00444 0.00285
O9 -0.00055 -0.00117 -0.00087
O10 -0.00782 -0.00230 0.00271
O11 -0.00338 0.00606 0.00823
O12 0.00064 0.00431 0.00172
O13 -0.00336 0.00138 -0.00015
O14 0.00174 0.00159 -0.00010
O15 0.16598 -0.13886 0.07062
O16 0.00294 -0.01775 0.00930
O17 0.00221 -0.00180 0.00350
O18 -0.02506 0.01849 -0.02726
O19 -0.00369 -0.00173 0.00379
O20 -0.00131 0.00560 -0.00378
O21 -0.00192 -0.00018 -0.00202
O22 0.00355 -0.00195 -0.00072
O23 -0.00157 0.00067 -0.00538
O24 -0.00073 0.00031 0.00014
Si1 0.00048 -0.00088 0.00381
Si2 -0.00125 0.00086 -0.00083
Si3 -0.00199 -0.01064 -0.00503
Si4 0.00368 -0.00060 -0.00388
Si5 -0.12243 0.12842 -0.04435
Cu1 0.00258 0.00018 0.00116
Cu2 -0.00006 0.00136 -0.00086
Cu3 -0.02263 -0.01853 -0.02184
Cu4 0.00185 0.00043 0.00086
Cu5 0.00052 0.00262 0.00524
Cu6 -0.00019 -0.00196 -0.00158
Cu7 -0.00021 -0.00093 0.00001
Cu8 -0.00001 -0.00112 0.00103
Se1 0.00058 -0.00194 -0.00774
Se2 -0.00123 0.00318 0.00227
Se3 0.00116 -0.00144 0.00020
Sr1 -0.00972 -0.00187 0.00717
Sr2 0.00006 0.00044 0.00135
Sr3 0.00027 0.00094 -0.00075
Sr4 0.01991 0.00085 -0.00507

O15 moved by -0.00398 0.01446 -0.00003
O1 -0.00293 0.01207 0.00018
O2 -0.02409 0.04930 0.01839
O3 0.00055 0.00005 -0.00194
O4 -0.00011 0.00004 0.00002
O5 0.00094 0.00030 0.00123
O6 0.00240 0.00023 0.00177
O7 -0.00333 -0.00388 0.00300
O8 -0.00067 0.00636 0.00225
O9 0.00138 0.00029 -0.00191
O10 0.00124 -0.00297 -0.00029
O11 -0.00928 0.00489 0.01166
O12 0.00348 0.00901 0.00256
O13 -0.00413 0.00119 -0.00047
O14 0.00121 0.00159 0.00005
O15 0.18336 -0.46266 0.07586
O16 0.00239 0.03605 -0.03150
O17 0.00135 -0.00122 0.00141
O18 -0.01656 -0.00034 -0.02128
O19 -0.00231 -0.00132 0.00629
O20 0.00003 0.00207 -0.00348
O21 0.00111 0.00450 -0.00270
O22 -0.00161 -0.00089 0.00172
O23 -0.00129 0.00005 -0.00469
O24 0.00002 0.00076 0.00031
Si1 -0.00109 0.00177 0.00051
Si2 -0.00097 0.00019 -0.00290
Si3 -0.00001 -0.02769 -0.01242
Si4 -0.00239 -0.00233 -0.00029
Si5 -0.15109 0.30782 -0.09239
Cu1 0.00249 0.00006 0.00041
Cu2 -0.00033 0.00001 -0.00050
Cu3 0.01525 0.06191 0.05230
Cu4 -0.00011 -0.00780 -0.00159
Cu5 0.00088 0.00279 0.00577
Cu6 -0.00019 0.00009 0.00520
Cu7 0.00005 -0.00054 0.00002
Cu8 -0.00107 -0.00119 0.00162
Se1 0.00105 -0.00198 -0.00994
Se2 0.00041 0.00212 0.00262
Se3 0.00024 -0.00594 0.00044
Sr1 0.00093 0.00792 -0.00429
Sr2 -0.00094 0.00033 0.00013
Sr3 -0.00039 0.00080 -0.00068
Sr4 0.00412 0.00619 -0.00246

O15 moved by 0.00398 -0.01446 0.00003
O1 0.00452 -0.01002 0.00005
O2 0.02228 -0.04934 -0.02118
O3 0.00079 0.00043 -0.00320
O4 -0.00119 -0.00011 -0.00117
O5 -0.00010 -0.00367 -0.00576
O6 0.00070 0.00395 -0.00100
O7 0.00135 0.00065 0.00088
O8 0.00013 0.00067 -0.00068
O9 0.00100 -0.00341 -0.00033
O10 -0.00472 -0.00055 0.00363
O11 0.01085 -0.00292 -0.01321
O12 -0.00362 -0.00602 0.00158
O13 -0.00374 0.00140 0.00027
O14 0.00197 0.00232 0.00008
O15 -0.16839 0.43738 -0.06192
O16 -0.01003 -0.03625 0.02820
O17 0.00244 -0.00226 0.00374
O18 0.01654 -0.00061 0.01820
O19 -0.00135 0.00070 0.00460
O20 0.00816 0.00223 0.00955
O21 -0.00009 -0.00415 -0.00334
O22 -0.00012 -0.00142 -0.00146
O23 -0.00080 0.00246 -0.00314
O24 0.00001 -0.00037 0.00064
Si1 0.00051 -0.01011 -0.00318
Si2 0.00059 -0.00116 0.00219
Si3 0.00156 0.02296 0.01191
Si4 -0.00332 0.00858 -0.00326
Si5 0.13907 -0.28414 0.08729
Cu1 0.00154 -0.00040 0.00184
Cu2 -0.00071 0.00150 -0.00058
Cu3 -0.01852 -0.06289 -0.05444
Cu4 0.00142 0.00793 0.00054
Cu5 0.00266 -0.00266 -0.00147
Cu6 0.00025 -0.00195 -0.00586
Cu7 0.00033 -0.00076 0.00040
Cu8 0.00136 0.00094 0.00062
Se1 0.00071 -0.00547 0.00737
Se2 -0.00113 0.00398 0.00191
Se3 -0.00418 0.00924 -0.00174
Sr1 -0.00069 -0.00715 0.00179
Sr2 -0.00078 0.00028 0.00160
Sr3 -0.00002 0.00093 -0.00176
Sr4 0.00276 -0.01078 -0.00018

O15 moved by -0.00001 -0.00448 0.01431
O1 0.00118 -0.00461 -0.00138
O2 -0.00569 0.01217 -0.00930
O3 0.00090 0.00033 0.00046
O4 -0.00017 0.00121 0.00308
O5 0.00047 -0.00153 -0.00088
O6 0.00254 0.00666 0.00716
O7 -0.00073 -0.00129 0.00370
O8 -0.00058 0.00339 0.00304
O9 -0.00036 -0.00477 -0.00090
O10 -0.00295 -0.00379 -0.00407
O11 -0.00450 0.00411 0.00041
O12 0.00141 -0.00082 -0.00250
O13 -0.00325 0.00131 0.00212
O14 0.00115 0.00170 0.00246
O15 -0.10578 0.17444 -0.22341
O16 -0.00666 -0.03865 0.01042
O17 0.00337 -0.00417 0.00739
O18 0.02066 -0.01258 0.00329
O19 -0.00017 0.00107 0.00549
O20 0.01415 -0.00161 0.00977
O21 0.00092 -0.00071 -0.00426
O22 -0.00087 0.00128 -0.00447
O23 0.00015 0.00151 0.00059
O24 0.00110 0.00018 0.00310
Si1 -0.00620 -0.00834 -0.00918
Si2 0.00152 -0.00439 -0.00652
Si3 -0.00339 -0.00084 0.00017
Si4 -0.00701 0.00921 0.00384
Si5 0.08777 -0.17425 0.12013
Cu1 0.00124 0.00020 0.00043
Cu2 -0.00029 0.00130 -0.00037
Cu3 0.01717 0.04338 0.06630
Cu4 0.00112 0.00457 0.00292
Cu5 0.00305 -0.00216 0.00183
Cu6 0.00074 -0.00203 -0.00371
Cu7 -0.00052 -0.00066 -0.00159
Cu8 -0.00042 0.00086 0.00403
Se1 0.00107 -0.00358 -0.00482
Se2 -0.00188 0.00582 -0.00136
Se3 -0.00439 0.00506 -0.00237
Sr1 -0.00615 -0.00321 0.01982
Sr2 -0.00094 0.00002 -0.00359
Sr3 -0.00036 0.00111 -0.00624
Sr4 0.00158 -0.00695 0.00897

O15 moved by 0.00001 0.00448 -0.01431
O1 0.00053 0.00640 0.00150
O2 0.00488 -0.01386 0.00574
O3 0.00043 0.00016 -0.00558
O4 -0.00113 -0.00126 -0.00420
O5 0.00034 -0.00185 -0.00375
O6 0.00058 -0.00239 -0.00628
O7 -0.00127 -0.00196 0.00020
O8 0.00003 0.00365 -0.00144
O9 0.00268 0.00156 -0.00135
O10 -0.00059 0.00024 0.00734
O11 0.00595 -0.00212 -0.00185
O12 -0.00162 0.00370 0.00658
O13 -0.00461 0.00128 -0.00228
O14 0.00201 0.00218 -0.00229
O15 0.11004 -0.17996 0.22099
O16 -0.00105 0.03867 -0.01307
O17 0.00045 0.00066 -0.00216
O18 -0.02091 0.01186 -0.00619
O19 -0.00345 -0.00165 0.00539
O20 -0.00580 0.00578 -0.00364
O21 0.00010 0.00107 -0.00177
O22 -0.00077 -0.00371 0.00495
O23 -0.00222 0.00101 -0.00839
O24 -0.00107 0.00020 -0.00215
Si1 0.00552 -0.00005 0.00643
Si2 -0.00185 0.00332 0.00580
Si3 0.00497 -0.00348 -0.00041
Si4 0.00136 -0.00285 -0.00726
Si5 -0.08944 0.18041 -0.11372
Cu1 0.00276 -0.00054 0.00184
Cu2 -0.00077 0.00022 -0.00069
Cu3 -0.01984 -0.04436 -0.06612
Cu4 0.00019 -0.00443 -0.00397
Cu5 0.00046 0.00231 0.00243
Cu6 -0.00068 0.00016 0.00300
Cu7 0.00089 -0.00065 0.00200
Cu8 0.00068 -0.00112 -0.00176
Se1 0.00071 -0.00386 0.00222
Se2 0.00113 0.00034 0.00584
Se3 0.00045 -0.00180 0.00103
Sr1 0.00541 0.00313 -0.02040
Sr2 -0.00078 0.00058 0.00528
Sr3 -0.00004 0.00062 0.00376
Sr4 0.00534 0.00234 -0.01159

O16 moved by 0.01500 -0.00001 0.00000
O1 0.00255 -0.00120 -0.00058
O2 0.00857 -0.00306 -0.02319
O3 0.00057 0.00048 -0.00340
O4 -0.00092 0.00002 -0.00130
O5 -0.00031 -0.00264 -0.00499
O6 0.00097 0.00230 -0.00037
O7 0.00104 -0.00135 0.00255
O8 -0.00064 0.00592 -0.00049
O9 0.00106 -0.00164 -0.00108
O10 -0.00085 -0.00256 0.00280
O11 -0.00251 -0.00247 0.00130
O12 -0.00281 -0.00053 0.00319
O13 -0.01019 -0.00062 -0.00452
O14 0.00116 0.00182 0.00081
O15 -0.00816 0.00497 -0.00253
O16 -0.23345 -0.12282 0.11702
O17 0.00145 -0.00172 0.00214
O18 0.03298 0.02083 -0.00066
O19 -0.00121 -0.00021 0.00615
O20 0.00353 0.00202 0.00293
O21 0.01482 0.00473 -0.00648
O22 0.00039 -0.00047 -0.00020
O23 -0.00105 0.00151 -0.00437
O24 0.00173 0.00002 -0.00017
Si1 0.00051 -0.00423 -0.00118
Si2 0.00030 -0.00123 0.00181
Si3 0.00237 0.01095 0.00594
Si4 -0.00148 0.00388 -0.00240
Si5 0.17101 0.09181 -0.08458
Cu1 0.00170 -0.00049 0.00143
Cu2 -0.00090 0.00064 -0.00042
Cu3 -0.00047 -0.00068 -0.00013
Cu4 0.01074 -0.00755 -0.00400
Cu5 0.00369 0.00031 -0.00057
Cu6 0.01443 -0.00148 -0.00195
Cu7 0.00043 -0.00116 0.00089
Cu8 0.00077 -0.00062 0.00114
Se1 0.00086 -0.00455 -0.00203
Se2 0.00179 0.00388 0.00135
Se3 -0.00699 0.00477 0.00250
Sr1 -0.00048 -0.00135 0.00014
Sr2 -0.00133 -0.00043 0.00140
Sr3 -0.00050 0.00116 -0.00072
Sr4 -0.00515 0.00299 -0.00315

O16 moved by -0.01500 0.00001 0.00000
O1 -0.00088 0.00318 0.00074
O2 -0.00966 0.00175 0.02034
O3 0.00078 0.00000 -0.00173
O4 -0.00039 -0.00009 0.00016
O5 0.00114 -0.00071 0.00040
O6 0.00212 0.00191 0.00120
O7 -0.00304 -0.00191 0.00131
O8 0.00009 0.00105 0.00210
O9 0.00130 -0.00151 -0.00115
O10 -0.00265 -0.00107 0.00059
O11 0.00392 0.00448 -0.00287
O12 0.00261 0.00342 0.00080
O13 0.00233 0.00313 0.00422
O14 0.00202 0.00209 -0.00062
O15 0.00564 -0.00407 0.00048
O16 0.23370 0.13233 -0.12900
O17 0.00235 -0.00175 0.00303
O18 -0.03373 -0.02245 -0.00236
O19 -0.00243 -0.00039 0.00478
O20 0.00465 0.00218 0.00310
O21 -0.01351 -0.00421 0.00043
O22 -0.00199 -0.00176 0.00071
O23 -0.00104 0.00099 -0.00346
O24 -0.00172 0.00036 0.00107
Si1 -0.00112 -0.00410 -0.00156
Si2 -0.00065 0.00022 -0.00252
Si3 -0.00081 -0.01562 -0.00634
Si4 -0.00412 0.00249 -0.00113
Si5 -0.17544 -0.10324 0.09969
Cu1 0.00231 0.00015 0.00082
Cu2 -0.00016 0.00086 -0.00065
Cu3 -0.00172 0.00178 0.00109
Cu4 -0.00897 0.00672 0.00302
Cu5 -0.00019 -0.00014 0.00495
Cu6 -0.01451 -0.00004 0.00224
Cu7 -0.00006 -0.00015 -0.00046
Cu8 -0.00050 0.00034 0.00108
Se1 0.00092 -0.00285 -0.00046
Se2 -0.00251 0.00222 0.00313
Se3 0.00303 -0.00154 -0.00373
Sr1 0.00074 0.00208 -0.00265
Sr2 -0.00038 0.00102 0.00034
Sr3 0.00010 0.00057 -0.00172
Sr4 0.01243 -0.00778 0.00062

O16 moved by -0.00398 0.01446 -0.00003
O1 -0.00054 0.00226 0.00068
O2 -0.00445 -0.01005 0.00528
O3 0.00040 0.00018 -0.00271
O4 -0.00043 0.00009 -0.00099
O5 0.00018 -0.00275 -0.00050
O6 0.00159 0.00125 -0.00054
O7 0.00138 0.00034 0.00238
O8 -0.00125 0.00798 -0.00422
O9 0.00240 -0.00046 -0.00052
O10 -0.00092 0.00268 0.00155
O11 0.00453 0.00207 0.00390
O12 -0.00062 0.00831 0.01652
O13 -0.00277 -0.00164 0.00372
O14 0.00204 0.00233 0.00025
O15 0.01693 0.03953 -0.02647
O16 -0.06421 -0.25353 0.04058
O17 0.00214 -0.00214 0.00234
O18 0.00668 -0.00600 -0.00044
O19 -0.00235 -0.00071 0.00434
O20 0.00275 0.00472 0.00266
O21 0.00423 -0.00168 -0.00381
O22 -0.00142 0.00077 0.00036
O23 -0.00125 0.00117 -0.00452
O24 -0.00236 -0.00037 -0.00193
Si1 0.00031 -0.00407 0.00008
Si2 -0.00067 0.00080 -0.00020
Si3 0.00625 -0.00092 -0.00434
Si4 -0.00650 -0.00352 -0.00370
Si5 0.04904 0.10017 -0.04104
Cu1 0.00235 -0.00003 0.00121
Cu2 -0.00050 0.00100 -0.00062
Cu3 -0.00063 -0.00236 -0.00464
Cu4 -0.01580 0.11035 -0.01135
Cu5 0.00324 0.00016 0.00328
Cu6 -0.00412 0.01359 0.02104
Cu7 0.00024 0.00058 0.00010
Cu8 -0.00109 -0.00018 0.00141
Se1 0.00112 -0.00900 -0.00249
Se2 -0.00107 0.00261 0.00179
Se3 -0.00028 -0.00050 -0.00026
Sr1 -0.00207 -0.00196 0.00261
Sr2 -0.00145 -0.00075 0.00143
Sr3 -0.00032 0.00120 -0.00123
Sr4 0.00927 -0.00159 -0.00100

O16 moved by 0.00398 -0.01446 0.00003
O1 0.00222 -0.00035 -0.00052
O2 0.00359 0.00870 -0.00872
O3 0.00094 0.00031 -0.00243
O4 -0.00088 -0.00016 -0.00016
O5 0.00063 -0.00064 -0.00412
O6 0.00150 0.00298 0.00135
O7 -0.00334 -0.00356 0.00149
O8 0.00069 -0.00089 0.00568
O9 -0.00002 -0.00269 -0.00171
O10 -0.00260 -0.00623 0.00182
O11 -0.00301 0.00019 -0.00546
O12 0.00037 -0.00535 -0.01221
O13 -0.00507 0.00416 -0.00407
O14 0.00113 0.00156 -0.00010
O15 -0.01998 -0.03953 0.02535
O16 0.05825 0.24174 -0.04501
O17 0.00166 -0.00134 0.00284
O18 -0.00630 0.00537 -0.00252
O19 -0.00128 0.00012 0.00657
O20 0.00544 -0.00049 0.00339
O21 -0.00318 0.00198 -0.00221
O22 -0.00017 -0.00305 0.00016
O23 -0.00083 0.00135 -0.00331
O24 0.00235 0.00074 0.00283
Si1 -0.00093 -0.00429 -0.00282
Si2 0.00033 -0.00183 -0.00048
Si3 -0.00462 -0.00344 0.00402
Si4 0.00084 0.00985 0.00017
Si5 -0.04713 -0.10221 0.04902
Cu1 0.00166 -0.00031 0.00105
Cu2 -0.00057 0.00050 -0.00045
Cu3 -0.00153 0.00344 0.00565
Cu4 0.01691 -0.10007 0.00964
Cu5 0.00032 0.00001 0.00101
Cu6 0.00398 -0.01472 -0.02102
Cu7 0.00014 -0.00189 0.00034
Cu8 0.00135 -0.00009 0.00081
Se1 0.00067 0.00148 0.00006
Se2 0.00036 0.00351 0.00272
Se3 -0.00367 0.00380 -0.00107
Sr1 0.00236 0.00268 -0.00513
Sr2 -0.00027 0.00134 0.00031
Sr3 -0.00008 0.00053 -0.00121
Sr4 -0.00223 -0.00324 -0.00151

O16 moved by -0.00001 -0.00448 0.01431
O1 -0.00165 0.00391 0.00145
O2 -0.02746 0.00454 0.02559
O3 0.00166 -0.00069 0.00101
O4 -0.00018 0.00021 0.00290
O5 0.00141 -0.00102 0.00382
O6 0.00162 0.00265 0.00399
O7 -0.00039 -0.00074 0.00174
O8 0.00008 -0.00111 0.00368
O9 0.00134 -0.00166 0.00055
O10 -0.00177 -0.00395 0.00071
O11 0.00117 -0.00338 -0.01048
O12 0.00257 0.00580 0.00100
O13 -0.00093 -0.00041 -0.00167
O14 0.00213 0.00271 0.00441
O15 -0.01668 -0.04504 0.00885
O16 0.15626 0.16553 -0.27600
O17 0.00331 -0.00248 0.00501
O18 -0.00232 -0.00053 -0.01930
O19 -0.00176 -0.00058 0.00776
O20 0.00525 0.00231 0.00523
O21 -0.00142 0.00010 -0.00678
O22 0.00016 -0.00208 -0.00130
O23 -0.00100 0.00039 -0.00036
O24 -0.00094 -0.00122 0.00084
Si1 -0.00118 -0.00353 -0.00655
Si2 -0.00025 0.00017 -0.00739
Si3 -0.00023 -0.02101 -0.01147
Si4 -0.00563 0.00281 -0.00287
Si5 -0.10136 -0.10058 0.13443
Cu1 0.00148 0.00045 -0.00053
Cu2 0.00023 0.00058 -0.00079
Cu3 -0.00114 0.00461 0.00770
Cu4 0.00362 -0.04214 0.01198
Cu5 0.00066 0.00261 0.00661
Cu6 -0.01346 0.02395 0.10627
Cu7 -0.00040 -0.00108 0.00005
Cu8 0.00105 0.00072 0.00255
Se1 0.00103 -0.00140 0.00235
Se2 -0.00098 0.00365 -0.00093
Se3 -0.00279 0.00367 0.00324
Sr1 0.00223 0.00361 -0.00704
Sr2 -0.00006 -0.00020 -0.00219
Sr3 -0.00041 0.00091 -0.00517
Sr4 -0.00285 -0.00111 0.00712

O16 moved by 0.00001 0.00448 -0.01431
O1 0.00331 -0.00191 -0.00130
O2 0.02578 -0.00575 -0.02837
O3 -0.00032 0.00118 -0.00614
O4 -0.00112 -0.00027 -0.00403
O5 -0.00057 -0.00233 -0.00842
O6 0.00148 0.00156 -0.00317
O7 -0.00156 -0.00249 0.00215
O8 -0.00063 0.00823 -0.00210
O9 0.00102 -0.00148 -0.00281
O10 -0.00176 0.00039 0.00262
O11 0.00027 0.00555 0.00900
O12 -0.00277 -0.00283 0.00299
O13 -0.00687 0.00284 0.00132
O14 0.00103 0.00116 -0.00431
O15 0.01374 0.04481 -0.01070
O16 -0.15508 -0.15723 0.27788
O17 0.00047 -0.00101 0.00014
O18 0.00277 -0.00013 0.01632
O19 -0.00188 -0.00003 0.00315
O20 0.00295 0.00190 0.00079
O21 0.00241 0.00023 0.00080
O22 -0.00175 -0.00021 0.00183
O23 -0.00108 0.00212 -0.00746
O24 0.00101 0.00160 0.00012
Si1 0.00055 -0.00479 0.00381
Si2 -0.00011 -0.00120 0.00669
Si3 0.00179 0.01630 0.01107
Si4 -0.00002 0.00353 -0.00061
Si5 0.09585 0.09157 -0.12342
Cu1 0.00254 -0.00078 0.00277
Cu2 -0.00129 0.00092 -0.00028
Cu3 -0.00102 -0.00349 -0.00667
Cu4 -0.00215 0.04248 -0.01256
Cu5 0.00296 -0.00244 -0.00231
Cu6 0.01413 -0.02803 -0.11629
Cu7 0.00078 -0.00022 0.00036
Cu8 -0.00077 -0.00100 -0.00032
Se1 0.00075 -0.00610 -0.00489
Se2 0.00025 0.00246 0.00544
Se3 -0.00119 -0.00033 -0.00458
Sr1 -0.00194 -0.00286 0.00454
Sr2 -0.00166 0.00081 0.00390
Sr3 0.00000 0.00081 0.00272
Sr4 0.00970 -0.00357 -0.00966

O17 moved by 0.01500 -0.00001 0.00000
O1 -0.00002 0.00142 0.00040
O2 -0.00081 -0.00021 -0.00079
O3 0.00065 -0.00571 -0.00245
O4 0.00031 0.00156 -0.00106
O5 0.00102 -0.00226 -0.00302
O6 0.00226 0.00346 0.00001
O7 -0.00085 -0.00199 0.00152
O8 -0.00240 0.00870 0.00367
O9 0.00558 0.00101 0.00614
O10 -0.00163 -0.00238 0.00359
O11 0.00082 0.00120 0.00137
O12 0.00098 0.00213 0.00368
O13 0.02283 -0.01435 0.01708
O14 -0.01492 0.01668 0.00253
O15 -0.00166 -0.00026 0.00034
O16 -0.00438 -0.00029 0.00023
O17 -0.14418 0.09649 -0.05611
O18 -0.00001 -0.00052 -0.00048
O19 -0.00177 -0.00010 0.00593
O20 0.00534 0.00165 0.00319
O21 0.00076 0.00011 -0.00367
O22 -0.00119 -0.00194 -0.00001
O23 0.00263 -0.00027 -0.00346
O24 0.00102 -0.00073 -0.00409
Si1 -0.00263 -0.00446 -0.00191
Si2 -0.00063 0.00041 -0.00111
Si3 0.00111 -0.00316 0.00013
Si4 -0.00596 0.00495 -0.00594
Si5 0.00236 -0.00050 0.00149
Cu1 0.00230 -0.00004 0.00021
Cu2 0.00034 -0.00020 -0.00124
Cu3 -0.00081 0.00049 0.00028
Cu4 0.00051 -0.00012 -0.00113
Cu5 0.00156 0.00118 0.00237
Cu6 0.00061 -0.00267 -0.00305
Cu7 0.02342 0.01604 0.01856
Cu8 0.00013 -0.00014 0.00066
Se1 0.00010 -0.00264 -0.00190
Se2 0.10925 -0.11355 0.01760
Se3 -0.00023 0.00253 0.00232
Sr1 0.00455 0.00128 -0.00551
Sr2 -0.00197 0.00165 0.00235
Sr3 -0.00742 -0.00213 0.00392
Sr4 0.00305 -0.00234 -0.00263

O17 moved by -0.01500 0.00001 0.00000
O1 0.00170 0.00054 -0.00024
O2 -0.00015 -0.00107 -0.00254
O3 0.00069 0.00625 -0.00269
O4 -0.00162 -0.00169 -0.00011
O5 -0.00022 -0.00108 -0.00159
O6 0.00079 0.00075 0.00079
O7 -0.00113 -0.00127 0.00239
O8 0.00192 -0.00171 -0.00203
O9 -0.00324 -0.00421 -0.00850
O10 -0.00187 -0.00117 -0.00025
O11 0.00068 0.00076 -0.00286
O12 -0.00121 0.00078 0.00042
O13 -0.03006 0.01629 -0.01645
O14 0.01806 -0.01255 -0.00230
O15 -0.00104 0.00103 -0.00232
O16 -0.00348 -0.00055 -0.00283
O17 0.14759 -0.09393 0.05920
O18 0.00020 -0.00033 -0.00246
O19 -0.00187 -0.00049 0.00496
O20 0.00284 0.00258 0.00282
O21 0.00026 0.00024 -0.00235
O22 -0.00040 -0.00033 0.00054
O23 -0.00475 0.00285 -0.00440
O24 -0.00099 0.00115 0.00512
Si1 0.00205 -0.00391 -0.00076
Si2 0.00030 -0.00139 0.00047
Si3 0.00050 -0.00137 -0.00050
Si4 0.00033 0.00137 0.00247
Si5 0.00133 -0.00207 0.00559
Cu1 0.00171 -0.00032 0.00207
Cu2 -0.00142 0.00171 0.00019
Cu3 -0.00136 0.00059 0.00070
Cu4 0.00079 0.00030 0.00008
Cu5 0.00195 -0.00105 0.00189
Cu6 -0.00048 0.00068 0.00230
Cu7 -0.02368 -0.01730 -0.01825
Cu8 0.00014 -0.00013 0.00158
Se1 0.00168 -0.00476 -0.00065
Se2 -0.10879 0.11435 -0.01196
Se3 -0.00375 0.00075 -0.00368
Sr1 -0.00430 -0.00056 0.00302
Sr2 0.00025 -0.00109 -0.00066
Sr3 0.00627 0.00359 -0.00623
Sr4 0.00377 -0.00228 0.00001

O17 moved by -0.00398 0.01446 -0.00003
O1 0.00158 -0.00035 -0.00057
O2 -0.00018 -0.00090 -0.00301
O3 -0.00255 0.02119 -0.00453
O4 0.00091 0.00186 0.00152
O5 -0.00097 0.00222 -0.00064
O6 0.00463 0.00809 -0.00198
O7 0.00124 -0.00035 0.00136
O8 -0.00428 0.00446 -0.00092
O9 0.00054 -0.00401 -0.00233
O10 -0.00203 -0.00209 -0.00014
O11 0.00064 0.00163 -0.00229
O12 -0.00039 0.00071 0.00104
O13 -0.02371 -0.01071 -0.02000
O14 0.01432 0.02338 -0.01965
O15 -0.00121 0.00108 -0.00360
O16 -0.00379 -0.00085 -0.00256
O17 0.12482 -0.32048 0.03898
O18 -0.00002 -0.00058 -0.00334
O19 -0.00099 0.00017 0.00425
O20 0.00517 0.00090 0.00158
O21 0.00038 0.00045 -0.00271
O22 -0.00087 0.00104 -0.00032
O23 -0.00184 0.00221 -0.00355
O24 -0.00284 -0.00006 0.00507
Si1 -0.00462 -0.00421 0.00165
Si2 -0.00114 -0.00925 -0.00100
Si3 -0.00021 -0.00155 -0.00078
Si4 -0.00244 0.00439 0.00068
Si5 0.00266 -0.00167 0.00705
Cu1 0.00238 -0.00093 0.00311
Cu2 -0.00061 0.00120 0.00038
Cu3 -0.00104 0.00076 0.00106
Cu4 0.00080 0.00016 0.00018
Cu5 0.00054 -0.00024 0.00523
Cu6 -0.00122 0.00154 0.00226
Cu7 0.01425 0.03711 0.02931
Cu8 0.00000 -0.00009 0.00174
Se1 0.00101 -0.00759 0.00031
Se2 -0.12462 0.24575 -0.02828
Se3 -0.00316 0.00009 -0.00368
Sr1 -0.00070 0.00325 0.00777
Sr2 -0.00188 -0.00653 -0.00224
Sr3 0.00822 0.01119 -0.00707
Sr4 0.00318 -0.00244 0.00069

O17 moved by 0.00398 -0.01446 0.00003
O1 0.00007 0.00235 0.00075
O2 -0.00079 -0.00038 -0.00031
O3 0.00391 -0.02071 -0.00050
O4 -0.00219 -0.00198 -0.00269
O5 0.00181 -0.00563 -0.00409
O6 -0.00151 -0.00391 0.00273
O7 -0.00333 -0.00297 0.00255
O8 0.00392 0.00244 0.00264
O9 0.00194 0.00092 0.00019
O10 -0.00148 -0.00146 0.00353
O11 0.00087 0.00033 0.00079
O12 0.00020 0.00225 0.00309
O13 0.01610 0.01420 0.02053
O14 -0.01170 -0.02012 0.02082
O15 -0.00149 -0.00034 0.00167
O16 -0.00406 0.00000 -0.00001
O17 -0.13662 0.33980 -0.04258
O18 0.00021 -0.00027 0.00041
O19 -0.00265 -0.00077 0.00664
O20 0.00299 0.00331 0.00445
O21 0.00063 -0.00011 -0.00332
O22 -0.00070 -0.00337 0.00087
O23 -0.00029 0.00029 -0.00433
O24 0.00288 0.00044 -0.00412
Si1 0.00405 -0.00408 -0.00434
Si2 0.00075 0.00844 0.00038
Si3 0.00186 -0.00303 0.00047
Si4 -0.00324 0.00194 -0.00426
Si5 0.00101 -0.00088 -0.00001
Cu1 0.00166 0.00058 -0.00080
Cu2 -0.00046 0.00026 -0.00146
Cu3 -0.00114 0.00032 -0.00009
Cu4 0.00050 0.00001 -0.00124
Cu5 0.00304 0.00028 -0.00110
Cu6 0.00135 -0.00348 -0.00313
Cu7 -0.01323 -0.03557 -0.02692
Cu8 0.00027 -0.00018 0.00048
Se1 0.00073 0.00025 -0.00286
Se2 0.13883 -0.26556 0.03783
Se3 -0.00080 0.00322 0.00238
Sr1 0.00099 -0.00246 -0.01041
Sr2 0.00024 0.00726 0.00397
Sr3 -0.00874 -0.00951 0.00475
Sr4 0.00364 -0.00217 -0.00334

O17 moved by -0.00001 -0.00448 0.01431
O1 -0.00009 0.00377 0.00242
O2 -0.00098 0.00043 0.00104
O3 0.00056 -0.00353 -0.00469
O4 -0.00221 -0.00202 -0.00434
O5 0.00026 -0.00235 -0.00245
O6 -0.00183 -0.00415 0.00041
O7 -0.00164 -0.00184 0.00257
O8 -0.00078 0.00996 -0.00078
O9 0.00606 0.00126 0.00262
O10 -0.00098 -0.00130 0.00502
O11 0.00088 0.00069 0.00166
O12 0.00012 0.00234 0.00477
O13 0.02056 -0.01378 0.00272
O14 0.00227 -0.03921 0.00823
O15 -0.00222 -0.00115 0.00401
O16 -0.00435 -0.00065 0.00127
O17 -0.08300 0.11909 -0.12158
O18 0.00026 -0.00053 0.00151
O19 -0.00266 -0.00043 0.00583
O20 0.00232 0.00210 0.00409
O21 -0.00033 -0.00001 -0.00127
O22 -0.00067 -0.00184 0.00135
O23 -0.00115 0.00132 -0.00739
O24 -0.00006 0.00147 0.00230
Si1 0.00479 -0.00324 -0.00030
Si2 0.00154 0.00397 0.00420
Si3 0.00258 -0.00411 -0.00211
Si4 -0.00371 0.00272 -0.00637
Si5 0.00117 -0.00003 -0.00218
Cu1 0.00194 -0.00032 0.00093
Cu2 -0.00039 -0.00010 -0.00091
Cu3 -0.00124 0.00004 -0.00067
Cu4 0.00054 -0.00005 -0.00203
Cu5 0.00365 -0.00056 -0.00180
Cu6 0.00047 -0.00322 -0.00288
Cu7 0.01424 0.01738 0.04144
Cu8 0.00035 -0.00059 -0.00029
Se1 0.00240 -0.00220 -0.00325
Se2 0.04296 -0.08023 0.07155
Se3 -0.00202 0.00096 -0.00366
Sr1 0.00074 0.00069 -0.00890
Sr2 -0.00012 0.00376 0.00439
Sr3 -0.00374 -0.00288 0.00810
Sr4 0.00354 -0.00167 -0.00454

O17 moved by 0.00001 0.00448 -0.01431
O1 0.00178 -0.00187 -0.00229
O2 0.00003 -0.00171 -0.00438
O3 0.00074 0.00412 -0.00041
O4 0.00091 0.00198 0.00322
O5 0.00054 -0.00099 -0.00210
O6 0.00500 0.00850 0.00038
O7 -0.00033 -0.00137 0.00132
O8 0.00031 -0.00288 0.00241
O9 -0.00375 -0.00447 -0.00489
O10 -0.00256 -0.00227 -0.00171
O11 0.00062 0.00128 -0.00318
O12 -0.00034 0.00056 -0.00067
O13 -0.02773 0.01610 -0.00277
O14 0.00081 0.04203 -0.00785
O15 -0.00044 0.00195 -0.00607
O16 -0.00349 -0.00018 -0.00391
O17 0.08371 -0.11937 0.12762
O18 -0.00007 -0.00030 -0.00449
O19 -0.00096 -0.00016 0.00507
O20 0.00590 0.00213 0.00193
O21 0.00136 0.00035 -0.00478
O22 -0.00092 -0.00046 -0.00082
O23 -0.00094 0.00120 -0.00040
O24 0.00010 -0.00109 -0.00138
Si1 -0.00549 -0.00513 -0.00244
Si2 -0.00184 -0.00507 -0.00493
Si3 -0.00102 -0.00039 0.00173
Si4 -0.00193 0.00364 0.00289
Si5 0.00253 -0.00259 0.00933
Cu1 0.00207 -0.00004 0.00134
Cu2 -0.00067 0.00161 -0.00015
Cu3 -0.00093 0.00106 0.00166
Cu4 0.00077 0.00023 0.00098
Cu5 -0.00011 0.00063 0.00603
Cu6 -0.00037 0.00129 0.00215
Cu7 -0.01358 -0.01770 -0.04095
Cu8 -0.00009 0.00034 0.00254
Se1 -0.00061 -0.00526 0.00073
Se2 -0.04161 0.08331 -0.06764
Se3 -0.00194 0.00236 0.00238
Sr1 -0.00045 0.00010 0.00587
Sr2 -0.00160 -0.00316 -0.00269
Sr3 0.00334 0.00462 -0.01062
Sr4 0.00328 -0.00297 0.00196

O18 moved by 0.01500 -0.00001 0.00000
O1 -0.00068 0.00111 0.00063
O2 -0.00574 0.00567 0.00775
O3 0.00055 0.00018 -0.00208
O4 -0.00009 0.00028 0.00065
O5 0.00089 -0.00138 -0.00037
O6 0.00228 0.00246 0.00146
O7 0.00656 0.00392 0.00746
O8 -0.00018 0.00601 0.00110
O9 0.00127 -0.00119 -0.00187
O10 -0.00224 0.00344 -0.00187
O11 0.00392 0.00301 -0.00104
O12 0.00167 0.00362 0.00315
O13 -0.00340 0.00136 -0.00073
O14 -0.00466 0.00063 0.00027
O15 0.02375 -0.01006 0.01787
O16 0.02984 0.01585 0.00104
O17 0.00180 -0.00189 0.00272
O18 -0.39721 -0.05816 -0.15591
O19 -0.00177 -0.00061 0.00342
O20 0.00604 0.00229 0.00351
O21 0.00701 -0.01412 -0.00363
O22 0.00065 -0.00589 0.00173
O23 -0.00070 0.00148 -0.00341
O24 0.00004 -0.00118 0.00156
Si1 -0.00226 -0.00502 -0.00172
Si2 -0.00078 -0.00048 -0.00211
Si3 0.00104 -0.00773 -0.00359
Si4 -0.00663 0.00089 0.00002
Si5 0.29672 0.05888 0.17355
Cu1 0.00245 0.00008 0.00114
Cu2 -0.00024 0.00112 -0.00062
Cu3 0.00034 -0.00367 0.00393
Cu4 0.00043 -0.00513 -0.00018
Cu5 0.02109 -0.00859 -0.03576
Cu6 0.00180 0.00023 0.00193
Cu7 0.00023 -0.00091 0.00004
Cu8 0.00098 0.00077 0.00215
Se1 -0.00383 -0.00703 -0.00089
Se2 -0.00021 0.00362 0.00348
Se3 -0.00039 0.01376 -0.00811
Sr1 0.00326 0.00222 -0.00423
Sr2 -0.00100 0.00027 -0.00071
Sr3 -0.00038 0.00082 -0.00265
Sr4 0.01780 -0.00098 -0.00907

O18 moved by -0.01500 0.00001 0.00000
O1 0.00236 0.00083 -0.00048
O2 0.00467 -0.00705 -0.01124
O3 0.00079 0.00031 -0.00304
O4 -0.00122 -0.00034 -0.00180
O5 -0.00008 -0.00200 -0.00424
O6 0.00080 0.00177 -0.00063
O7 -0.00857 -0.00723 -0.00371
O8 -0.00037 0.00099 0.00046
O9 0.00111 -0.00197 -0.00035
O10 -0.00123 -0.00705 0.00525
O11 -0.00247 -0.00110 -0.00051
O12 -0.00190 -0.00072 0.00098
O13 -0.00450 0.00124 0.00061
O14 0.00787 0.00329 -0.00023
O15 -0.02618 0.01045 -0.01930
O16 -0.03687 -0.01602 -0.00364
O17 0.00201 -0.00161 0.00247
O18 0.38023 0.05158 0.13450
O19 -0.00185 0.00002 0.00755
O20 0.00216 0.00192 0.00256
O21 -0.00603 0.01482 -0.00240
O22 -0.00218 0.00363 -0.00120
O23 -0.00138 0.00103 -0.00439
O24 0.00003 0.00164 -0.00066
Si1 0.00165 -0.00333 -0.00108
Si2 0.00045 -0.00056 0.00141
Si3 0.00056 0.00330 0.00324
Si4 0.00097 0.00548 -0.00357
Si5 -0.27358 -0.05595 -0.15018
Cu1 0.00155 -0.00042 0.00111
Cu2 -0.00083 0.00037 -0.00044
Cu3 -0.00247 0.00483 -0.00288
Cu4 0.00090 0.00523 -0.00086
Cu5 -0.01849 0.00888 0.04074
Cu6 -0.00168 -0.00205 -0.00256
Cu7 0.00014 -0.00039 0.00038
Cu8 -0.00073 -0.00105 0.00007
Se1 0.00568 -0.00039 -0.00159
Se2 -0.00053 0.00249 0.00097
Se3 -0.00378 -0.01078 0.00692
Sr1 -0.00296 -0.00149 0.00170
Sr2 -0.00074 0.00032 0.00241
Sr3 -0.00002 0.00090 0.00019
Sr4 -0.01327 -0.00387 0.00749

O18 moved by -0.00398 0.01446 -0.00003
O1 0.00008 0.00386 0.00023
O2 0.01154 0.00422 0.02071
O3 0.00082 0.00016 -0.00248
O4 -0.00057 -0.00001 -0.00031
O5 0.00088 -0.00057 -0.00020
O6 0.00185 0.00113 -0.00022
O7 0.00303 -0.00033 0.00429
O8 -0.00042 0.00509 0.00154
O9 0.00116 -0.00062 -0.00205
O10 0.00104 0.00062 -0.00117
O11 -0.00157 0.00141 0.00068
O12 0.00139 0.00427 0.00170
O13 -0.00447 0.00123 0.00110
O14 0.00338 -0.00159 -0.00163
O15 -0.02586 -0.00167 -0.01956
O16 0.00801 -0.00467 -0.00206
O17 0.00184 -0.00187 0.00237
O18 0.05196 -0.08607 -0.04446
O19 -0.00243 -0.00082 0.00565
O20 0.00337 0.00232 0.00132
O21 -0.00648 0.01265 -0.00328
O22 -0.00685 0.01380 -0.00176
O23 -0.00132 0.00085 -0.00464
O24 -0.00250 -0.00091 -0.00127
Si1 0.00049 -0.00256 0.00030
Si2 -0.00101 0.00049 -0.00098
Si3 0.00107 -0.01236 -0.00349
Si4 -0.00360 0.00080 -0.00060
Si5 -0.03029 0.03942 -0.01205
Cu1 0.00221 -0.00009 0.00097
Cu2 -0.00031 0.00048 -0.00067
Cu3 -0.00161 0.00535 -0.00264
Cu4 0.00077 -0.00207 -0.00055
Cu5 -0.01331 0.02182 0.05628
Cu6 0.00028 -0.00072 0.00211
Cu7 -0.00011 -0.00062 0.00008
Cu8 -0.00025 -0.00300 -0.00042
Se1 0.00095 -0.00557 -0.00271
Se2 -0.00021 0.00257 0.00098
Se3 0.00655 -0.00124 0.00609
Sr1 -0.00132 -0.00062 0.00302
Sr2 0.00017 -0.00082 0.00163
Sr3 -0.00018 0.00169 -0.00074
Sr4 0.00182 0.00453 -0.00108

O18 moved by 0.00398 -0.01446 0.00003
O1 0.00161 -0.00193 -0.00007
O2 -0.01246 -0.00576 -0.02400
O3 0.00051 0.00033 -0.00268
O4 -0.00074 -0.00005 -0.00085
O5 -0.00007 -0.00280 -0.00444
O6 0.00124 0.00308 0.00102
O7 -0.00499 -0.00288 -0.00040
O8 -0.00012 0.00193 0.00003
O9 0.00121 -0.00253 -0.00020
O10 -0.00458 -0.00415 0.00457
O11 0.00309 0.00059 -0.00218
O12 -0.00162 -0.00138 0.00241
O13 -0.00340 0.00137 -0.00127
O14 -0.00017 0.00558 0.00159
O15 0.02354 0.00253 0.01805
O16 -0.01598 0.00368 -0.00055
O17 0.00196 -0.00160 0.00279
O18 -0.04928 0.08453 0.04396
O19 -0.00120 0.00023 0.00523
O20 0.00481 0.00190 0.00470
O21 0.00718 -0.01202 -0.00268
O22 0.00508 -0.01576 0.00222
O23 -0.00077 0.00167 -0.00322
O24 0.00242 0.00122 0.00213
Si1 -0.00112 -0.00579 -0.00300
Si2 0.00066 -0.00152 0.00033
Si3 0.00052 0.00797 0.00319
Si4 -0.00204 0.00552 -0.00292
Si5 0.03158 -0.04226 0.01736
Cu1 0.00181 -0.00025 0.00130
Cu2 -0.00075 0.00102 -0.00040
Cu3 -0.00067 -0.00428 0.00354
Cu4 0.00054 0.00229 -0.00052
Cu5 0.01679 -0.02123 -0.05283
Cu6 -0.00024 -0.00116 -0.00284
Cu7 0.00048 -0.00068 0.00035
Cu8 0.00052 0.00268 0.00260
Se1 0.00080 -0.00191 0.00019
Se2 -0.00056 0.00352 0.00354
Se3 -0.01015 0.00469 -0.00743
Sr1 0.00161 0.00132 -0.00550
Sr2 -0.00186 0.00140 0.00015
Sr3 -0.00021 0.00005 -0.00167
Sr4 0.00503 -0.00922 -0.00160

O18 moved by -0.00001 -0.00448 0.01431
O1 -0.00164 0.00370 0.00117
O2 0.01755 0.03199 0.03352
O3 0.00109 -0.00037 0.00055
O4 0.00026 0.00046 0.00292
O5 0.00146 -0.00048 0.00513
O6 0.00168 0.00266 0.00376
O7 0.00802 0.00404 0.00420
O8 -0.00033 0.00339 0.00055
O9 0.00153 -0.00239 0.00173
O10 -0.00404 -0.00951 0.00435
O11 0.00108 -0.00045 -0.00668
O12 0.00226 0.00430 0.00082
O13 -0.00547 0.00176 0.00408
O14 0.00168 0.00707 0.00167
O15 0.02878 -0.01105 0.00404
O16 -0.00972 0.00074 -0.01867
O17 0.00287 -0.00327 0.00514
O18 -0.12615 -0.05140 -0.29977
O19 -0.00211 -0.00004 0.00819
O20 0.00475 0.00221 0.00599
O21 0.00476 0.00128 -0.00981
O22 0.00474 -0.00648 0.00068
O23 -0.00081 0.00049 0.00009
O24 0.00121 -0.00083 0.00063
Si1 -0.00103 -0.00412 -0.00693
Si2 -0.00070 0.00045 -0.00723
Si3 0.00153 -0.02053 -0.00951
Si4 -0.00300 0.00525 -0.00498
Si5 0.11662 0.00818 0.13601
Cu1 0.00151 0.00048 -0.00057
Cu2 0.00004 0.00058 -0.00080
Cu3 -0.00044 0.00481 0.00541
Cu4 0.00060 0.00108 0.00231
Cu5 -0.03043 0.02855 0.12803
Cu6 0.00015 -0.00016 0.00366
Cu7 -0.00047 -0.00003 -0.00125
Cu8 -0.00060 0.00166 0.00361
Se1 0.00056 -0.00608 0.00433
Se2 -0.00055 0.00397 -0.00436
Se3 -0.01240 -0.00092 0.00533
Sr1 0.00030 0.00449 -0.00812
Sr2 -0.00184 -0.00004 -0.00352
Sr3 -0.00062 0.00045 -0.00639
Sr4 -0.00270 -0.00597 0.01070

O18 moved by 0.00001 0.00448 -0.01431
O1 0.00330 -0.00173 -0.00102
O2 -0.01814 -0.03265 -0.03632
O3 0.00025 0.00085 -0.00569
O4 -0.00157 -0.00052 -0.00407
O5 -0.00064 -0.00288 -0.00971
O6 0.00141 0.00155 -0.00295
O7 -0.01008 -0.00731 -0.00036
O8 -0.00021 0.00362 0.00103
O9 0.00084 -0.00077 -0.00396
O10 0.00047 0.00584 -0.00096
O11 0.00042 0.00242 0.00520
O12 -0.00246 -0.00136 0.00327
O13 -0.00235 0.00083 -0.00430
O14 0.00156 -0.00337 -0.00190
O15 -0.03088 0.01164 -0.00599
O16 0.00162 -0.00165 0.01609
O17 0.00092 -0.00021 0.00002
O18 0.11749 0.05184 0.30332
O19 -0.00153 -0.00056 0.00271
O20 0.00342 0.00201 0.00003
O21 -0.00375 -0.00101 0.00386
O22 -0.00644 0.00433 -0.00016
O23 -0.00128 0.00202 -0.00792
O24 -0.00119 0.00123 0.00031
Si1 0.00042 -0.00422 0.00421
Si2 0.00035 -0.00147 0.00654
Si3 0.00010 0.01598 0.00915
Si4 -0.00264 0.00108 0.00145
Si5 -0.10681 -0.00869 -0.12754
Cu1 0.00251 -0.00082 0.00282
Cu2 -0.00110 0.00092 -0.00027
Cu3 -0.00180 -0.00355 -0.00446
Cu4 0.00070 -0.00086 -0.00335
Cu5 0.03641 -0.03207 -0.13178
Cu6 -0.00015 -0.00175 -0.00440
Cu7 0.00084 -0.00127 0.00168
Cu8 0.00086 -0.00192 -0.00137
Se1 0.00118 -0.00138 -0.00688
Se2 -0.00024 0.00209 0.00896
Se3 0.00864 0.00422 -0.00671
Sr1 -0.00005 -0.00373 0.00558
Sr2 0.00013 0.00064 0.00526
Sr3 0.00022 0.00128 0.00395
Sr4 0.00928 0.00132 -0.01336

O19 moved by 0.01500 -0.00001 0.00000
O1 0.00529 0.00433 -0.00135
O2 0.00482 0.00031 -0.00456
O3 0.00645 0.00122 -0.00047
O4 -0.00061 -0.00280 -0.00323
O5 0.00482 -0.00278 -0.00140
O6 0.04165 0.00689 -0.02423
O7 -0.00086 -0.00154 0.00169
O8 0.00001 0.00389 0.00107
O9 -0.00159 -0.00728 -0.00210
O10 -0.00369 -0.00371 0.00246
O11 0.00080 0.00113 -0.00039
O12 0.00082 0.00456 0.00387
O13 -0.00368 0.00144 0.00010
O14 0.00143 0.00242 0.00026
O15 0.00054 0.00039 0.00073
O16 -0.00331 -0.00082 -0.00136
O17 0.00194 -0.00088 0.00197
O18 0.00013 -0.00105 -0.00197
O19 -0.23886 -0.11669 0.03552
O20 0.00093 0.02726 0.00268
O21 0.00059 0.00011 -0.00347
O22 -0.00086 -0.00109 0.00028
O23 -0.01509 -0.00103 -0.00625
O24 -0.00009 0.00008 0.00005
Si1 0.12086 0.07749 -0.06105
Si2 -0.01423 0.01573 0.01219
Si3 -0.00519 -0.00522 -0.00186
Si4 0.00675 -0.00330 -0.00889
Si5 -0.00109 0.00177 0.00529
Cu1 0.08409 0.00590 0.05696
Cu2 0.00503 -0.00320 0.00013
Cu3 -0.00112 0.00012 0.00016
Cu4 0.00072 0.00002 -0.00077
Cu5 0.00187 0.00016 0.00219
Cu6 0.00004 -0.00090 -0.00044
Cu7 -0.00059 -0.00037 0.00049
Cu8 0.00009 -0.00061 0.00149
Se1 0.00039 -0.00407 -0.00147
Se2 0.00004 0.00093 0.00204
Se3 -0.00201 0.00160 -0.00032
Sr1 -0.00657 -0.00055 -0.00305
Sr2 0.00047 0.00081 0.00052
Sr3 0.00021 0.00076 -0.00013
Sr4 0.00870 -0.00150 -0.00337

O19 moved by -0.01500 0.00001 0.00000
O1 -0.00372 -0.00235 0.00155
O2 -0.00571 -0.00155 0.00116
O3 -0.00504 -0.00072 -0.00428
O4 -0.00066 0.00280 0.00211
O5 -0.00399 -0.00052 -0.00322
O6 -0.03979 -0.00304 0.02573
O7 -0.00112 -0.00170 0.00219
O8 -0.00054 0.00312 0.00051
O9 0.00387 0.00416 -0.00012
O10 0.00016 0.00015 0.00090
O11 0.00072 0.00085 -0.00110
O12 -0.00102 -0.00161 0.00025
O13 -0.00418 0.00117 -0.00030
O14 0.00174 0.00148 -0.00013
O15 -0.00323 0.00034 -0.00273
O16 -0.00452 -0.00003 -0.00125
O17 0.00185 -0.00262 0.00321
O18 0.00005 0.00020 -0.00098
O19 0.23437 0.12294 -0.03503
O20 0.00739 -0.02320 0.00334
O21 0.00042 0.00023 -0.00256
O22 -0.00074 -0.00120 0.00025
O23 0.01315 0.00361 -0.00173
O24 0.00011 0.00031 0.00087
Si1 -0.12444 -0.09194 0.06328
Si2 0.01390 -0.01699 -0.01298
Si3 0.00682 0.00055 0.00153
Si4 -0.01241 0.00962 0.00535
Si5 0.00478 -0.00432 0.00186
Cu1 -0.07607 -0.00556 -0.04999
Cu2 -0.00536 0.00371 -0.00135
Cu3 -0.00105 0.00098 0.00082
Cu4 0.00058 0.00015 -0.00029
Cu5 0.00167 -0.00002 0.00210
Cu6 0.00002 -0.00099 -0.00027
Cu7 0.00095 -0.00090 -0.00010
Cu8 0.00018 0.00035 0.00073
Se1 0.00136 -0.00339 -0.00108
Se2 -0.00078 0.00517 0.00247
Se3 -0.00192 0.00170 -0.00099
Sr1 0.00688 0.00138 0.00057
Sr2 -0.00218 -0.00016 0.00122
Sr3 -0.00060 0.00092 -0.00229
Sr4 -0.00189 -0.00311 0.00075

O19 moved by -0.00398 0.01446 -0.00003
O1 0.01182 0.01013 -0.00346
O2 -0.00003 -0.00208 -0.00244
O3 0.00191 -0.00693 -0.00207
O4 -0.00380 -0.00092 0.00293
O5 -0.00024 -0.00155 -0.00203
O6 -0.00015 -0.00911 0.00235
O7 -0.00078 -0.00153 0.00217
O8 0.00015 0.00336 0.00112
O9 0.00125 0.00940 -0.00377
O10 -0.00598 0.00467 0.00507
O11 0.00087 0.00108 -0.00032
O12 0.00124 0.00726 0.00342
O13 -0.00304 0.00227 0.00014
O14 0.00150 0.00199 0.00055
O15 -0.00046 -0.00024 -0.00027
O16 -0.00400 -0.00071 -0.00168
O17 0.00207 -0.00144 0.00277
O18 -0.00021 -0.00086 -0.00127
O19 -0.05143 -0.27617 0.08502
O20 0.02259 0.04392 0.00353
O21 0.00139 -0.00006 -0.00448
O22 -0.00087 -0.00110 -0.00021
O23 0.00535 0.00542 -0.02593
O24 -0.00070 0.00010 -0.00129
Si1 0.04874 0.12224 -0.06168
Si2 0.00269 0.00178 -0.00087
Si3 -0.00483 -0.00070 0.00008
Si4 0.01312 -0.01633 -0.00527
Si5 0.00207 0.00037 0.00435
Cu1 -0.00946 0.01161 -0.00932
Cu2 -0.03302 0.09646 0.01336
Cu3 -0.00126 0.00028 0.00047
Cu4 0.00079 -0.00012 -0.00052
Cu5 0.00186 0.00004 0.00211
Cu6 -0.00002 -0.00089 -0.00008
Cu7 -0.00014 -0.00025 0.00007
Cu8 0.00125 -0.00128 0.00073
Se1 0.00085 -0.00371 -0.00205
Se2 -0.00123 0.00127 0.00109
Se3 -0.00243 0.00178 0.00089
Sr1 -0.00088 -0.00235 -0.00105
Sr2 -0.00101 0.00393 0.00263
Sr3 0.00186 -0.00410 -0.00083
Sr4 0.00260 0.00305 -0.00396

O19 moved by 0.00398 -0.01446 0.00003
O1 -0.01006 -0.00809 0.00356
O2 -0.00093 0.00080 -0.00086
O3 -0.00047 0.00737 -0.00298
O4 0.00244 0.00083 -0.00407
O5 0.00104 -0.00189 -0.00254
O6 0.00346 0.01337 -0.00167
O7 -0.00120 -0.00170 0.00171
O8 -0.00069 0.00364 0.00045
O9 0.00108 -0.01230 0.00154
O10 0.00249 -0.00832 -0.00182
O11 0.00064 0.00089 -0.00119
O12 -0.00146 -0.00438 0.00069
O13 -0.00483 0.00033 -0.00033
O14 0.00169 0.00191 -0.00042
O15 -0.00223 0.00102 -0.00171
O16 -0.00385 -0.00015 -0.00091
O17 0.00173 -0.00203 0.00239
O18 0.00041 0.00001 -0.00167
O19 0.05422 0.26754 -0.07836
O20 -0.01521 -0.04045 0.00243
O21 -0.00036 0.00040 -0.00157
O22 -0.00073 -0.00120 0.00074
O23 -0.00758 -0.00278 0.01850
O24 0.00072 0.00028 0.00221
Si1 -0.05316 -0.13272 0.06233
Si2 -0.00302 -0.00263 0.00026
Si3 0.00644 -0.00376 -0.00050
Si4 -0.01876 0.02281 0.00182
Si5 0.00162 -0.00295 0.00271
Cu1 0.01237 -0.01167 0.01075
Cu2 0.03106 -0.08495 -0.01297
Cu3 -0.00091 0.00081 0.00050
Cu4 0.00052 0.00030 -0.00053
Cu5 0.00168 0.00010 0.00218
Cu6 0.00007 -0.00099 -0.00063
Cu7 0.00053 -0.00105 0.00036
Cu8 -0.00100 0.00103 0.00151
Se1 0.00090 -0.00374 -0.00047
Se2 0.00050 0.00483 0.00344
Se3 -0.00151 0.00152 -0.00217
Sr1 0.00111 0.00305 -0.00149
Sr2 -0.00071 -0.00331 -0.00088
Sr3 -0.00225 0.00581 -0.00163
Sr4 0.00423 -0.00768 0.00131

O19 moved by -0.00001 -0.00448 0.01431
O1 -0.00526 -0.00404 -0.00012
O2 -0.00341 -0.00191 -0.00258
O3 0.00299 0.00504 -0.00714
O4 -0.00035 0.00188 -0.00123
O5 -0.00008 0.00102 -0.00638
O6 -0.01080 0.00311 -0.00435
O7 -0.00178 -0.00147 0.00392
O8 -0.00125 0.00478 0.00243
O9 -0.00050 -0.00275 -0.00723
O10 -0.00182 0.00218 -0.00012
O11 0.00132 0.00247 0.00223
O12 -0.00095 -0.00049 0.00043
O13 -0.00508 -0.00001 0.00088
O14 0.00180 0.00197 0.00074
O15 -0.00019 0.00183 -0.00089
O16 -0.00330 -0.00122 0.00083
O17 0.00230 -0.00296 0.00261
O18 -0.00177 -0.00057 0.00113
O19 0.07055 0.18870 -0.23684
O20 0.00113 -0.00298 -0.00861
O21 -0.00191 -0.00170 0.00055
O22 -0.00048 -0.00142 0.00237
O23 -0.01244 -0.02558 0.02732
O24 0.00192 0.00063 0.00546
Si1 -0.10811 -0.15054 0.15762
Si2 0.00102 -0.00760 0.00094
Si3 0.00458 -0.00195 0.00586
Si4 -0.00757 0.00605 0.00527
Si5 0.00223 -0.00175 0.00087
Cu1 0.06537 -0.00144 0.07426
Cu2 0.00812 -0.00728 0.00597
Cu3 -0.00101 0.00004 -0.00032
Cu4 0.00058 0.00042 -0.00113
Cu5 0.00188 -0.00020 0.00074
Cu6 0.00020 -0.00112 -0.00198
Cu7 0.00007 -0.00072 -0.00075
Cu8 0.00024 -0.00023 0.00081
Se1 0.00162 -0.00443 -0.00510
Se2 0.00058 0.00491 0.00319
Se3 -0.00100 0.00175 -0.00638
Sr1 0.00171 0.00248 0.00356
Sr2 -0.00129 -0.00475 -0.00621
Sr3 -0.00301 0.00700 -0.00362
Sr4 0.00316 -0.00718 -0.00901

O19 moved by 0.00001 0.00448 -0.01431
O1 0.00691 0.00604 0.00032
O2 0.00251 0.00067 -0.00071
O3 -0.00145 -0.00453 0.00195
O4 -0.00097 -0.00192 0.00003
O5 0.00088 -0.00442 0.00179
O6 0.01396 0.00113 0.00494
O7 -0.00021 -0.00178 -0.00006
O8 0.00070 0.00223 -0.00087
O9 0.00283 -0.00044 0.00509
O10 -0.00170 -0.00574 0.00356
O11 0.00018 -0.00053 -0.00375
O12 0.00075 0.00344 0.00373
O13 -0.00282 0.00258 -0.00109
O14 0.00139 0.00192 -0.00063
O15 -0.00253 -0.00110 -0.00107
O16 -0.00456 0.00038 -0.00344
O17 0.00149 -0.00052 0.00253
O18 0.00199 -0.00028 -0.00409
O19 -0.06887 -0.17906 0.23928
O20 0.00706 0.00741 0.01453
O21 0.00294 0.00208 -0.00661
O22 -0.00111 -0.00086 -0.00184
O23 0.01006 0.02706 -0.03397
O24 -0.00189 -0.00024 -0.00453
Si1 0.09866 0.13266 -0.15474
Si2 -0.00131 0.00663 -0.00152
Si3 -0.00300 -0.00266 -0.00632
Si4 0.00194 0.00026 -0.00890
Si5 0.00146 -0.00082 0.00619
Cu1 -0.05809 0.00175 -0.06949
Cu2 -0.00888 0.00822 -0.00718
Cu3 -0.00117 0.00105 0.00130
Cu4 0.00072 -0.00025 0.00005
Cu5 0.00165 0.00034 0.00356
Cu6 -0.00014 -0.00077 0.00128
Cu7 0.00034 -0.00058 0.00118
Cu8 0.00004 -0.00005 0.00139
Se1 0.00015 -0.00301 0.00261
Se2 -0.00128 0.00123 0.00139
Se3 -0.00296 0.00153 0.00511
Sr1 -0.00140 -0.00176 -0.00612
Sr2 -0.00044 0.00529 0.00792
Sr3 0.00257 -0.00519 0.00122
Sr4 0.00360 0.00254 0.00598

O20 moved by 0.01500 -0.00001 0.00000
O1 0.00756 0.00719 0.00181
O2 -0.00023 -0.00188 -0.00065
O3 0.00414 -0.00056 -0.00475
O4 -0.00329 -0.00384 -0.00302
O5 0.00123 -0.00414 -0.00107
O6 0.01949 -0.03806 -0.02393
O7 -0.00077 -0.00153 0.00160
O8 -0.00032 0.00311 0.00048
O9 0.02686 -0.02789 0.00334
O10 0.02541 -0.01458 -0.02169
O11 0.00005 0.00130 -0.00173
O12 -0.00955 -0.00063 0.00291
O13 -0.00432 0.00126 -0.00048
O14 0.00218 0.00237 -0.00058
O15 0.00408 -0.00229 0.00857
O16 -0.00449 -0.00197 -0.00058
O17 0.00315 -0.00027 0.00119
O18 0.00204 -0.00063 -0.00084
O19 -0.00517 0.01832 0.00817
O20 -0.27328 0.14192 0.06456
O21 0.00105 0.00035 -0.00333
O22 -0.00061 -0.00133 -0.00056
O23 -0.01142 0.00631 0.00418
O24 0.00006 0.00008 0.00014
Si1 0.05778 0.02334 0.01843
Si2 -0.00445 0.01101 0.00919
Si3 0.00457 -0.00369 -0.00560
Si4 0.17743 -0.10963 -0.06099
Si5 -0.00019 0.00218 0.00116
Cu1 0.00034 -0.00035 0.00034
Cu2 -0.00523 0.00204 0.00223
Cu3 -0.00151 -0.00066 -0.00085
Cu4 0.00094 0.00047 0.00011
Cu5 0.00166 -0.00009 0.00228
Cu6 0.00008 -0.00088 -0.00023
Cu7 0.00028 -0.00063 0.00119
Cu8 -0.00159 0.00383 0.00323
Se1 0.00064 -0.00361 -0.00018
Se2 -0.00099 0.00121 0.00425
Se3 -0.00245 0.00218 0.00004
Sr1 -0.01873 -0.00579 -0.00565
Sr2 -0.00073 -0.00024 0.00124
Sr3 0.00097 0.00120 -0.00413
Sr4 0.00736 -0.00454 0.00022

O20 moved by -0.01500 0.00001 0.00000
O1 -0.00592 -0.00534 -0.00167
O2 -0.00072 0.00062 -0.00266
O3 -0.00283 0.00104 -0.00039
O4 0.00200 0.00377 0.00188
O5 -0.00041 0.00076 -0.00353
O6 -0.01655 0.04279 0.02500
O7 -0.00120 -0.00171 0.00227
O8 -0.00021 0.00390 0.00109
O9 -0.02397 0.02402 -0.00535
O10 -0.02840 0.01077 0.02433
O11 0.00145 0.00067 0.00021
O12 0.00922 0.00362 0.00123
O13 -0.00353 0.00133 0.00029
O14 0.00099 0.00152 0.00072
O15 -0.00676 0.00311 -0.01065
O16 -0.00336 0.00113 -0.00202
O17 0.00065 -0.00322 0.00401
O18 -0.00185 -0.00021 -0.00210
O19 0.00131 -0.01908 0.00267
O20 0.27444 -0.12465 -0.05100
O21 -0.00003 -0.00003 -0.00272
O22 -0.00099 -0.00097 0.00107
O23 0.00915 -0.00398 -0.01225
O24 -0.00005 0.00030 0.00077
Si1 -0.05951 -0.03348 -0.02252
Si2 0.00409 -0.01196 -0.00985
Si3 -0.00302 -0.00083 0.00524
Si4 -0.17456 0.10524 0.05187
Si5 0.00388 -0.00478 0.00591
Cu1 0.00372 0.00004 0.00194
Cu2 0.00415 -0.00044 -0.00327
Cu3 -0.00068 0.00176 0.00184
Cu4 0.00037 -0.00029 -0.00118
Cu5 0.00187 0.00023 0.00202
Cu6 -0.00003 -0.00101 -0.00047
Cu7 0.00010 -0.00069 -0.00076
Cu8 0.00184 -0.00404 -0.00099
Se1 0.00110 -0.00383 -0.00233
Se2 0.00024 0.00493 0.00024
Se3 -0.00149 0.00113 -0.00131
Sr1 0.01826 0.00654 0.00315
Sr2 -0.00099 0.00089 0.00055
Sr3 -0.00133 0.00047 0.00170
Sr4 -0.00049 -0.00008 -0.00291

O20 moved by -0.00398 0.01446 -0.00003
O1 0.00583 0.00430 -0.00106
O2 0.00187 0.00606 -0.00237
O3 -0.00152 0.00269 0.00070
O4 0.00010 0.00619 0.00222
O5 -0.00070 0.01108 -0.01048
O6 -0.03071 0.04929 0.03216
O7 -0.00201 -0.00179 0.00302
O8 -0.00080 0.00451 0.00204
O9 -0.03578 0.02056 -0.00862
O10 -0.01715 -0.00569 0.01201
O11 0.00134 -0.00008 0.00196
O12 -0.00189 0.04946 0.02934
O13 -0.00387 0.00104 0.00050
O14 0.00163 0.00221 0.00057
O15 -0.00616 0.00004 -0.00761
O16 -0.00384 0.00256 -0.00049
O17 0.00113 -0.00346 0.00252
O18 -0.00025 -0.00012 -0.00147
O19 0.02370 0.04396 0.01490
O20 0.19590 -0.51028 -0.26661
O21 -0.00027 0.00069 -0.00212
O22 -0.00054 -0.00085 0.00185
O23 0.00834 -0.00039 0.01151
O24 0.00092 0.00012 0.00276
Si1 0.00280 0.20556 0.12466
Si2 0.00763 -0.02320 -0.00689
Si3 -0.01688 -0.02083 0.01091
Si4 -0.14093 0.16027 0.05725
Si5 0.00284 -0.00532 0.00399
Cu1 -0.00190 -0.00079 -0.00147
Cu2 0.00162 -0.01062 -0.00184
Cu3 -0.00132 0.00161 0.00064
Cu4 0.00117 -0.00098 -0.00616
Cu5 0.00176 0.00016 0.00166
Cu6 -0.00003 -0.00107 -0.00139
Cu7 -0.00020 0.00009 -0.00133
Cu8 0.00135 -0.00229 -0.00055
Se1 0.00225 -0.00456 -0.00398
Se2 -0.00048 0.00328 0.00281
Se3 -0.00213 0.00104 -0.00301
Sr1 0.00892 0.01399 0.00331
Sr2 -0.00087 -0.00160 -0.00392
Sr3 -0.00089 0.00327 0.00314
Sr4 0.00003 -0.00014 0.00492

O20 moved by 0.00398 -0.01446 0.00003
O1 -0.00420 -0.00229 0.00121
O2 -0.00286 -0.00740 -0.00098
O3 0.00278 -0.00222 -0.00578
O4 -0.00136 -0.00622 -0.00331
O5 0.00147 -0.01448 0.00591
O6 0.03299 -0.04410 -0.03050
O7 0.00004 -0.00145 0.00086
O8 0.00027 0.00251 -0.00046
O9 0.03893 -0.02391 0.00659
O10 0.01345 0.00244 -0.00853
O11 0.00017 0.00205 -0.00345
O12 0.00183 -0.04772 -0.02630
O13 -0.00399 0.00156 -0.00069
O14 0.00154 0.00168 -0.00043
O15 0.00350 0.00063 0.00563
O16 -0.00399 -0.00344 -0.00213
O17 0.00268 -0.00002 0.00264
O18 0.00043 -0.00075 -0.00148
O19 -0.02671 -0.04392 -0.00384
O20 -0.20594 0.51116 0.26737
O21 0.00129 -0.00035 -0.00392
O22 -0.00106 -0.00144 -0.00132
O23 -0.01049 0.00251 -0.01966
O24 -0.00091 0.00027 -0.00184
Si1 -0.00073 -0.19978 -0.11459
Si2 -0.00798 0.02212 0.00611
Si3 0.01868 0.01634 -0.01129
Si4 0.15028 -0.16491 -0.06830
Si5 0.00084 0.00281 0.00312
Cu1 0.00592 0.00050 0.00368
Cu2 -0.00266 0.01214 0.00080
Cu3 -0.00086 -0.00052 0.00034
Cu4 0.00011 0.00115 0.00518
Cu5 0.00177 -0.00002 0.00263
Cu6 0.00009 -0.00082 0.00069
Cu7 0.00057 -0.00137 0.00173
Cu8 -0.00109 0.00199 0.00276
Se1 -0.00049 -0.00288 0.00144
Se2 -0.00026 0.00280 0.00171
Se3 -0.00180 0.00226 0.00172
Sr1 -0.00872 -0.01322 -0.00577
Sr2 -0.00085 0.00225 0.00566
Sr3 0.00052 -0.00161 -0.00559
Sr4 0.00679 -0.00439 -0.00759

O20 moved by -0.00001 -0.00448 0.01431
O1 0.00231 0.00154 -0.00378
O2 0.00091 -0.00143 -0.00410
O3 0.00100 0.00082 -0.00191
O4 -0.00115 0.00065 0.00041
O5 -0.00084 -0.00153 -0.00657
O6 -0.00442 0.01290 -0.00210
O7 -0.00236 -0.00196 0.00384
O8 -0.00130 0.00475 0.00253
O9 0.02042 -0.01467 -0.00887
O10 -0.03132 0.01230 0.01361
O11 0.00089 0.00122 0.00322
O12 -0.00013 0.02166 0.00112
O13 -0.00439 0.00072 0.00118
O14 0.00169 0.00197 0.00121
O15 0.00616 -0.00392 0.00546
O16 -0.00398 -0.00159 0.00049
O17 0.00220 -0.00270 0.00337
O18 0.00049 -0.00205 0.00096
O19 -0.00967 -0.01510 -0.00909
O20 0.01976 -0.10133 -0.17545
O21 -0.00056 -0.00050 -0.00131
O22 -0.00033 -0.00060 0.00266
O23 0.01425 0.03032 0.02788
O24 0.00180 0.00069 0.00475
Si1 0.00845 0.05216 0.09961
Si2 0.00182 -0.00272 -0.00294
Si3 -0.00382 -0.00450 0.01019
Si4 -0.02333 0.00507 0.05632
Si5 0.00036 0.00405 0.00222
Cu1 0.00136 -0.00343 0.00435
Cu2 -0.00253 0.00366 0.00030
Cu3 -0.00138 -0.00071 -0.00121
Cu4 0.00073 -0.00025 -0.00230
Cu5 0.00185 -0.00003 0.00080
Cu6 0.00025 -0.00121 -0.00181
Cu7 0.00014 -0.00084 -0.00083
Cu8 0.00081 -0.00364 -0.00104
Se1 0.00234 -0.00385 -0.00576
Se2 0.00024 0.00523 0.00096
Se3 -0.00236 0.00085 -0.00494
Sr1 0.00153 -0.00045 0.00880
Sr2 -0.00111 -0.00286 -0.00460
Sr3 -0.00323 0.00543 -0.00734
Sr4 0.00645 0.00580 -0.01028

O20 moved by 0.00001 0.00448 -0.01431
O1 -0.00065 0.00041 0.00396
O2 -0.00187 0.00019 0.00080
O3 0.00035 -0.00033 -0.00325
O4 -0.00015 -0.00071 -0.00159
O5 0.00166 -0.00187 0.00196
O6 0.00752 -0.00870 0.00278
O7 0.00037 -0.00128 0.00003
O8 0.00076 0.00226 -0.00096
O9 -0.01795 0.01150 0.00659
O10 0.02826 -0.01597 -0.01034
O11 0.00062 0.00074 -0.00473
O12 -0.00008 -0.01881 0.00311
O13 -0.00348 0.00188 -0.00137
O14 0.00149 0.00192 -0.00108
O15 -0.00901 0.00474 -0.00755
O16 -0.00387 0.00077 -0.00308
O17 0.00158 -0.00078 0.00180
O18 -0.00030 0.00121 -0.00391
O19 0.00604 0.01436 0.02002
O20 -0.01095 0.10266 0.18072
O21 0.00158 0.00085 -0.00473
O22 -0.00127 -0.00169 -0.00213
O23 -0.01595 -0.02720 -0.03502
O24 -0.00178 -0.00030 -0.00382
Si1 -0.00913 -0.05868 -0.10299
Si2 -0.00220 0.00175 0.00230
Si3 0.00537 -0.00009 -0.01053
Si4 0.01639 0.00206 -0.05893
Si5 0.00333 -0.00668 0.00483
Cu1 0.00264 0.00306 -0.00206
Cu2 0.00151 -0.00215 -0.00138
Cu3 -0.00079 0.00181 0.00220
Cu4 0.00057 0.00042 0.00122
Cu5 0.00169 0.00017 0.00349
Cu6 -0.00020 -0.00067 0.00110
Cu7 0.00024 -0.00047 0.00125
Cu8 -0.00053 0.00338 0.00327
Se1 -0.00058 -0.00360 0.00325
Se2 -0.00095 0.00090 0.00355
Se3 -0.00157 0.00244 0.00364
Sr1 -0.00120 0.00118 -0.01131
Sr2 -0.00061 0.00345 0.00635
Sr3 0.00278 -0.00367 0.00489
Sr4 0.00032 -0.01049 0.00770

O21 moved by 0.01500 -0.00001 0.00000
O1 -0.00123 0.00155 -0.00104
O2 0.00086 0.00014 -0.00138
O3 0.00030 0.00077 -0.00398
O4 -0.00099 0.00009 -0.00188
O5 0.00011 -0.00068 -0.00425
O6 0.00198 0.00200 -0.00090
O7 -0.00248 -0.00235 0.00281
O8 -0.00032 0.00512 0.00242
O9 0.00145 -0.00188 -0.00337
O10 -0.00563 -0.00429 -0.00056
O11 0.00404 -0.00046 0.00342
O12 0.00062 0.00185 0.00113
O13 -0.00397 0.00084 -0.00034
O14 0.00191 0.00235 -0.00062
O15 0.00108 0.00164 -0.00015
O16 0.01009 0.00722 -0.00084
O17 0.00215 -0.00181 0.00167
O18 0.00666 -0.00581 0.00136
O19 -0.00173 0.00062 0.00319
O20 0.00463 0.00145 0.00168
O21 -0.18027 -0.00109 0.15328
O22 -0.00992 0.01679 0.00028
O23 -0.00107 0.00178 -0.00712
O24 -0.02660 -0.00228 -0.00606
Si1 -0.00121 -0.00471 0.00221
Si2 -0.00041 -0.00139 0.00205
Si3 0.00053 -0.00452 0.00100
Si4 -0.00516 0.00305 0.00179
Si5 -0.00600 -0.00563 0.00267
Cu1 0.00260 -0.00062 0.00211
Cu2 -0.00111 0.00079 0.00000
Cu3 -0.00360 0.00199 -0.00225
Cu4 -0.00150 0.00154 -0.00106
Cu5 0.00195 -0.00051 0.00174
Cu6 -0.00050 -0.00202 -0.00343
Cu7 0.00078 -0.00090 -0.00136
Cu8 0.01924 -0.01789 -0.01522
Se1 0.00130 -0.00485 -0.00489
Se2 -0.00094 0.00327 0.00344
Se3 0.18146 0.01202 -0.13127
Sr1 0.00111 0.00141 0.00014
Sr2 0.00218 -0.00188 0.00335
Sr3 -0.00007 0.00354 0.00257
Sr4 0.00768 -0.00625 -0.00230

O21 moved by -0.01500 0.00001 0.00000
O1 0.00286 0.00041 0.00114
O2 -0.00183 -0.00141 -0.00192
O3 0.00104 -0.00028 -0.00117
O4 -0.00032 -0.00015 0.00071
O5 0.00069 -0.00268 -0.00038
O6 0.00111 0.00222 0.00170
O7 0.00048 -0.00087 0.00109
O8 -0.00021 0.00198 -0.00085
O9 0.00092 -0.00127 0.00112
O10 0.00210 0.00095 0.00404
O11 -0.00256 0.00245 -0.00486
O12 -0.00086 0.00107 0.00299
O13 -0.00391 0.00174 0.00014
O14 0.00127 0.00155 0.00074
O15 -0.00377 -0.00094 -0.00183
O16 -0.01825 -0.00827 -0.00169
O17 0.00165 -0.00168 0.00348
O18 -0.00638 0.00476 -0.00425
O19 -0.00190 -0.00122 0.00770
O20 0.00355 0.00277 0.00434
O21 0.17387 0.00037 -0.14885
O22 0.00802 -0.01874 0.00038
O23 -0.00101 0.00074 -0.00074
O24 0.02595 0.00257 0.00687
Si1 0.00060 -0.00364 -0.00490
Si2 0.00007 0.00036 -0.00271
Si3 0.00115 -0.00004 -0.00134
Si4 -0.00046 0.00327 -0.00529
Si5 0.00966 0.00309 0.00432
Cu1 0.00141 0.00027 0.00016
Cu2 0.00003 0.00070 -0.00107
Cu3 0.00143 -0.00090 0.00317
Cu4 0.00292 -0.00145 -0.00009
Cu5 0.00158 0.00069 0.00256
Cu6 0.00054 0.00016 0.00272
Cu7 -0.00043 -0.00040 0.00182
Cu8 -0.01881 0.01761 0.01761
Se1 0.00048 -0.00267 0.00229
Se2 0.00021 0.00284 0.00109
Se3 -0.17692 -0.00757 0.11923
Sr1 -0.00084 -0.00067 -0.00261
Sr2 -0.00389 0.00245 -0.00159
Sr3 -0.00034 -0.00179 -0.00498
Sr4 -0.00089 0.00156 -0.00031

O21 moved by -0.00398 0.01446 -0.00003
O1 0.00393 -0.00065 0.00340
O2 -0.00198 -0.00176 -0.00355
O3 0.00076 -0.00002 -0.00284
O4 -0.00067 0.00016 -0.00074
O5 0.00095 -0.00256 -0.00194
O6 0.00187 0.00195 0.00032
O7 0.00106 0.00045 0.00243
O8 -0.00007 0.00283 0.00018
O9 0.00087 -0.00119 -0.00082
O10 -0.00190 -0.00197 0.00133
O11 0.00113 0.00466 -0.00145
O12 -0.00013 0.00124 0.00267
O13 -0.00369 0.00161 -0.00004
O14 0.00178 0.00277 -0.00026
O15 -0.00159 0.00448 -0.00069
O16 -0.00336 -0.00307 -0.00168
O17 0.00177 -0.00146 0.00272
O18 -0.01532 0.00926 0.00158
O19 -0.00189 -0.00079 0.00408
O20 0.00413 0.00285 0.00288
O21 0.04818 -0.18176 -0.05100
O22 0.02765 0.00209 -0.02761
O23 -0.00085 0.00107 -0.00373
O24 -0.00104 -0.00640 0.00962
Si1 -0.00076 -0.00461 -0.00106
Si2 -0.00025 0.00012 -0.00028
Si3 -0.00042 0.00197 0.00114
Si4 -0.00266 0.00242 -0.00197
Si5 0.00903 -0.00267 0.00706
Cu1 0.00230 -0.00001 0.00130
Cu2 0.00002 0.00128 -0.00069
Cu3 0.00132 0.00184 -0.00032
Cu4 -0.00013 0.00046 -0.00071
Cu5 0.00271 -0.00234 -0.00017
Cu6 -0.00089 -0.00071 -0.00049
Cu7 -0.00013 -0.00031 0.00114
Cu8 -0.03811 0.10825 0.04943
Se1 -0.00298 -0.00479 0.00037
Se2 -0.00062 0.00253 0.00245
Se3 -0.03259 0.05856 0.01124
Sr1 0.00023 -0.00092 -0.00184
Sr2 0.00007 0.00144 0.00343
Sr3 -0.00021 -0.00069 -0.00245
Sr4 0.00253 0.00435 -0.00246

O21 moved by 0.00398 -0.01446 0.00003
O1 -0.00225 0.00259 -0.00322
O2 0.00104 0.00052 0.00027
O3 0.00057 0.00050 -0.00229
O4 -0.00063 -0.00022 -0.00041
O5 -0.00012 -0.00081 -0.00265
O6 0.00122 0.00227 0.00050
O7 -0.00305 -0.00370 0.00142
O8 -0.00046 0.00419 0.00137
O9 0.00151 -0.00199 -0.00141
O10 -0.00172 -0.00161 0.00228
O11 0.00037 -0.00274 -0.00006
O12 -0.00004 0.00169 0.00142
O13 -0.00417 0.00098 -0.00016
O14 0.00139 0.00114 0.00038
O15 -0.00107 -0.00370 -0.00123
O16 -0.00446 0.00232 -0.00094
O17 0.00203 -0.00202 0.00245
O18 0.01603 -0.01055 -0.00459
O19 -0.00173 0.00020 0.00686
O20 0.00405 0.00136 0.00318
O21 -0.04378 0.17482 0.03880
O22 -0.02887 -0.00386 0.02748
O23 -0.00123 0.00143 -0.00407
O24 0.00105 0.00696 -0.00853
Si1 0.00014 -0.00374 -0.00171
Si2 -0.00010 -0.00114 -0.00043
Si3 0.00201 -0.00657 -0.00152
Si4 -0.00300 0.00403 -0.00154
Si5 -0.00545 -0.00001 -0.00004
Cu1 0.00171 -0.00033 0.00095
Cu2 -0.00108 0.00022 -0.00038
Cu3 -0.00354 -0.00076 0.00130
Cu4 0.00145 -0.00031 -0.00038
Cu5 0.00082 0.00250 0.00454
Cu6 0.00093 -0.00118 -0.00020
Cu7 0.00049 -0.00098 -0.00068
Cu8 0.03567 -0.10029 -0.04250
Se1 0.00476 -0.00266 -0.00287
Se2 -0.00012 0.00357 0.00207
Se3 0.02752 -0.05545 -0.01127
Sr1 0.00006 0.00166 -0.00069
Sr2 -0.00180 -0.00080 -0.00170
Sr3 -0.00019 0.00237 -0.00002
Sr4 0.00405 -0.00996 0.00020

O21 moved by -0.00001 -0.00448 0.01431
O1 0.00449 0.00334 0.00645
O2 0.00274 -0.00234 -0.00118
O3 0.00090 -0.00041 -0.00005
O4 0.00017 0.00029 0.00210
O5 0.00173 -0.00320 0.00165
O6 0.00119 0.00226 0.00268
O7 -0.00049 -0.00107 0.00078
O8 0.00061 0.00238 -0.00053
O9 0.00053 -0.00087 0.00158
O10 -0.00134 0.00121 0.00018
O11 -0.00185 -0.00027 -0.00540
O12 0.00024 0.00170 0.00207
O13 -0.00327 0.00179 0.00064
O14 0.00083 0.00134 0.00149
O15 -0.00244 -0.00097 -0.00239
O16 -0.00855 -0.00192 -0.00557
O17 0.00130 -0.00170 0.00441
O18 0.00380 -0.00351 -0.00965
O19 -0.00224 -0.00177 0.00917
O20 0.00374 0.00274 0.00513
O21 0.13893 0.05019 -0.21052
O22 -0.01559 -0.02891 0.01264
O23 -0.00058 0.00016 0.00132
O24 -0.00893 0.00751 0.03049
Si1 0.00071 -0.00289 -0.00705
Si2 -0.00025 0.00048 -0.00492
Si3 -0.00503 -0.00158 -0.00463
Si4 -0.00149 0.00349 -0.00557
Si5 0.00046 0.00221 0.00741
Cu1 0.00120 0.00065 -0.00060
Cu2 0.00135 0.00075 -0.00156
Cu3 0.00042 0.00215 0.00499
Cu4 0.00324 -0.00117 0.00135
Cu5 0.00169 0.00099 0.00454
Cu6 -0.00127 -0.00076 0.00238
Cu7 0.00042 -0.00034 0.00025
Cu8 -0.00778 -0.00051 0.02160
Se1 0.00146 -0.00292 0.00214
Se2 0.00021 0.00280 -0.00005
Se3 -0.10778 -0.02881 0.14320
Sr1 -0.00034 -0.00130 -0.00350
Sr2 -0.00531 0.00459 -0.00522
Sr3 -0.00074 -0.00354 -0.00729
Sr4 0.00291 -0.00229 0.00507

O21 moved by 0.00001 0.00448 -0.01431
O1 -0.00280 -0.00131 -0.00624
O2 -0.00364 0.00103 -0.00216
O3 0.00045 0.00089 -0.00508
O4 -0.00148 -0.00036 -0.00325
O5 -0.00091 -0.00016 -0.00626
O6 0.00189 0.00195 -0.00187
O7 -0.00151 -0.00217 0.00313
O8 -0.00115 0.00466 0.00212
O9 0.00185 -0.00228 -0.00384
O10 -0.00222 -0.00463 0.00318
O11 0.00336 0.00219 0.00394
O12 -0.00044 0.00123 0.00202
O13 -0.00460 0.00080 -0.00083
O14 0.00236 0.00257 -0.00137
O15 -0.00028 0.00168 0.00037
O16 0.00072 0.00110 0.00292
O17 0.00252 -0.00180 0.00075
O18 -0.00366 0.00270 0.00669
O19 -0.00140 0.00117 0.00175
O20 0.00444 0.00147 0.00089
O21 -0.15010 -0.05010 0.21624
O22 0.01462 0.02760 -0.01249
O23 -0.00152 0.00236 -0.00917
O24 0.00959 -0.00740 -0.03093
Si1 -0.00131 -0.00544 0.00434
Si2 -0.00009 -0.00150 0.00423
Si3 0.00661 -0.00297 0.00427
Si4 -0.00417 0.00284 0.00206
Si5 0.00320 -0.00472 -0.00027
Cu1 0.00280 -0.00099 0.00286
Cu2 -0.00240 0.00073 0.00046
Cu3 -0.00257 -0.00115 -0.00414
Cu4 -0.00197 0.00133 -0.00241
Cu5 0.00183 -0.00084 -0.00026
Cu6 0.00131 -0.00112 -0.00310
Cu7 -0.00008 -0.00096 0.00020
Cu8 0.00831 -0.00066 -0.01962
Se1 0.00031 -0.00455 -0.00473
Se2 -0.00096 0.00332 0.00458
Se3 0.11473 0.03286 -0.15422
Sr1 0.00062 0.00202 0.00103
Sr2 0.00363 -0.00403 0.00696
Sr3 0.00035 0.00532 0.00487
Sr4 0.00379 -0.00272 -0.00760

O22 moved by 0.01500 -0.00001 0.00000
O1 0.00031 0.00098 0.00029
O2 -0.00060 0.00029 -0.00031
O3 0.00039 0.00040 -0.00298
O4 0.00200 -0.00123 0.00019
O5 0.00071 -0.00176 -0.00169
O6 0.00198 0.00217 0.00058
O7 0.00487 -0.00208 0.00107
O8 0.00446 0.00351 -0.00002
O9 0.00122 -0.00165 -0.00104
O10 -0.00126 -0.00207 0.00202
O11 0.00749 0.00286 -0.00186
O12 0.00041 0.00176 0.00279
O13 -0.00412 0.00128 -0.00079
O14 0.00036 0.00037 0.00097
O15 -0.00573 -0.00154 -0.00161
O16 -0.00274 -0.00074 -0.00040
O17 0.00150 -0.00193 0.00265
O18 0.00151 -0.00620 0.00258
O19 -0.00188 -0.00038 0.00575
O20 0.00429 0.00243 0.00360
O21 -0.00840 0.02696 -0.01037
O22 -0.07310 -0.00902 -0.05879
O23 -0.00092 0.00295 -0.00190
O24 -0.01170 0.02540 -0.00158
Si1 -0.00105 -0.00397 -0.00277
Si2 -0.00131 -0.00111 -0.00065
Si3 0.00108 -0.00282 -0.00124
Si4 -0.00383 0.00313 -0.00209
Si5 -0.00182 -0.00068 0.00046
Cu1 0.00232 0.00011 0.00108
Cu2 -0.00043 0.00077 -0.00040
Cu3 0.01642 0.02517 0.03715
Cu4 0.00062 0.00043 -0.00132
Cu5 0.00166 0.00036 0.00358
Cu6 -0.00066 -0.00074 -0.00019
Cu7 0.00058 -0.00098 0.00001
Cu8 -0.00127 -0.00060 0.00302
Se1 -0.00299 -0.00458 0.00150
Se2 0.00121 0.00361 0.00172
Se3 0.05845 -0.05975 0.01397
Sr1 0.00032 0.00055 -0.00135
Sr2 0.00612 0.00196 0.01186
Sr3 -0.00034 0.00056 -0.00098
Sr4 0.00389 -0.00421 -0.00252

O22 moved by -0.01500 0.00001 0.00000
O1 0.00136 0.00098 -0.00015
O2 -0.00037 -0.00155 -0.00302
O3 0.00094 0.00009 -0.00217
O4 -0.00333 0.00119 -0.00138
O5 0.00010 -0.00160 -0.00293
O6 0.00112 0.00204 0.00022
O7 -0.00682 -0.00109 0.00280
O8 -0.00495 0.00350 0.00155
O9 0.00116 -0.00150 -0.00121
O10 -0.00225 -0.00148 0.00135
O11 -0.00590 -0.00077 0.00048
O12 -0.00062 0.00116 0.00133
O13 -0.00375 0.00132 0.00060
O14 0.00284 0.00356 -0.00089
O15 0.00301 0.00242 -0.00026
O16 -0.00511 -0.00010 -0.00219
O17 0.00229 -0.00154 0.00251
O18 -0.00132 0.00539 -0.00551
O19 -0.00176 -0.00021 0.00514
O20 0.00390 0.00179 0.00241
O21 0.00954 -0.02669 0.00446
O22 0.07287 0.00544 0.06053
O23 -0.00116 -0.00046 -0.00596
O24 0.01179 -0.02509 0.00238
Si1 0.00043 -0.00437 0.00007
Si2 0.00098 0.00010 -0.00001
Si3 0.00054 -0.00172 0.00089
Si4 -0.00183 0.00319 -0.00142
Si5 0.00555 -0.00190 0.00665
Cu1 0.00170 -0.00045 0.00118
Cu2 -0.00064 0.00073 -0.00066
Cu3 -0.01922 -0.02414 -0.03640
Cu4 0.00070 -0.00023 0.00023
Cu5 0.00189 -0.00030 0.00072
Cu6 0.00070 -0.00114 -0.00053
Cu7 -0.00019 -0.00031 0.00043
Cu8 0.00157 0.00039 -0.00093
Se1 0.00480 -0.00293 -0.00404
Se2 -0.00196 0.00249 0.00282
Se3 -0.06326 0.06425 -0.01558
Sr1 -0.00003 0.00018 -0.00114
Sr2 -0.00815 -0.00133 -0.01080
Sr3 -0.00007 0.00113 -0.00149
Sr4 0.00291 -0.00047 -0.00011

O22 moved by -0.00398 0.01446 -0.00003
O1 0.00058 0.00012 -0.00040
O2 -0.00099 -0.00084 -0.00307
O3 0.00103 -0.00013 -0.00330
O4 -0.00091 0.00103 -0.00122
O5 0.00026 -0.00174 -0.00281
O6 0.00184 0.00203 0.00051
O7 -0.00017 0.00163 0.00151
O8 -0.00027 0.00032 -0.00005
O9 0.00115 -0.00167 0.00002
O10 -0.00412 -0.00038 0.00360
O11 0.00788 0.00039 -0.00061
O12 -0.00111 0.00075 0.00247
O13 -0.00247 0.00255 0.00027
O14 0.00342 0.00662 -0.00584
O15 0.00066 0.00142 0.00202
O16 -0.00361 0.00171 -0.00181
O17 0.00124 0.00030 0.00248
O18 -0.00482 0.01446 -0.00369
O19 -0.00175 -0.00021 0.00511
O20 0.00387 0.00227 0.00347
O21 0.01970 0.00079 -0.02687
O22 0.01027 -0.32845 -0.00472
O23 -0.00046 -0.00073 -0.00391
O24 0.01403 0.02100 0.02438
Si1 -0.00061 -0.00466 -0.00159
Si2 -0.00032 -0.00026 0.00015
Si3 0.00161 -0.00071 0.00100
Si4 -0.00199 0.00344 -0.00327
Si5 0.00722 -0.00560 0.00863
Cu1 0.00225 -0.00012 0.00128
Cu2 -0.00069 0.00085 -0.00062
Cu3 0.00713 0.04348 0.04463
Cu4 -0.00031 0.00212 -0.00043
Cu5 0.00267 -0.00382 -0.00143
Cu6 -0.00188 -0.00175 -0.00100
Cu7 0.00016 0.00031 0.00123
Cu8 0.00257 0.00631 0.00056
Se1 -0.00238 -0.00129 -0.00013
Se2 -0.00333 0.00002 0.00454
Se3 -0.05928 0.24426 -0.03706
Sr1 0.00029 0.00042 -0.00198
Sr2 -0.00015 0.00661 0.00362
Sr3 0.00030 -0.00448 -0.00585
Sr4 0.00149 -0.00843 0.00020

O22 moved by 0.00398 -0.01446 0.00003
O1 0.00109 0.00187 0.00054
O2 0.00004 -0.00043 -0.00022
O3 0.00030 0.00062 -0.00183
O4 -0.00036 -0.00116 0.00010
O5 0.00056 -0.00163 -0.00180
O6 0.00125 0.00219 0.00030
O7 -0.00195 -0.00491 0.00237
O8 -0.00030 0.00669 0.00164
O9 0.00122 -0.00148 -0.00230
O10 0.00062 -0.00318 -0.00026
O11 -0.00650 0.00151 -0.00082
O12 0.00091 0.00219 0.00163
O13 -0.00543 0.00002 -0.00046
O14 -0.00024 -0.00266 0.00582
O15 -0.00319 -0.00058 -0.00369
O16 -0.00423 -0.00262 -0.00076
O17 0.00258 -0.00378 0.00266
O18 0.00511 -0.01564 0.00091
O19 -0.00189 -0.00039 0.00580
O20 0.00432 0.00195 0.00255
O21 -0.01932 -0.00035 0.02148
O22 -0.01458 0.35389 -0.00124
O23 -0.00164 0.00328 -0.00395
O24 -0.01469 -0.02184 -0.02439
Si1 -0.00001 -0.00368 -0.00112
Si2 -0.00002 -0.00077 -0.00085
Si3 0.00000 -0.00389 -0.00138
Si4 -0.00368 0.00289 -0.00020
Si5 -0.00360 0.00312 -0.00162
Cu1 0.00175 -0.00022 0.00098
Cu2 -0.00038 0.00064 -0.00044
Cu3 -0.00856 -0.04154 -0.04197
Cu4 0.00164 -0.00199 -0.00063
Cu5 0.00089 0.00380 0.00577
Cu6 0.00197 -0.00010 0.00029
Cu7 0.00023 -0.00165 -0.00083
Cu8 -0.00223 -0.00677 0.00158
Se1 0.00425 -0.00602 -0.00252
Se2 0.00257 0.00610 0.00000
Se3 0.05830 -0.26803 0.04040
Sr1 -0.00001 0.00032 -0.00050
Sr2 -0.00146 -0.00606 -0.00171
Sr3 -0.00071 0.00630 0.00352
Sr4 0.00536 0.00393 -0.00287

O22 moved by -0.00001 -0.00448 0.01431
O1 0.00143 0.00062 0.00254
O2 -0.00022 -0.00023 0.00024
O3 -0.00038 0.00023 0.00004
O4 0.00252 -0.00245 0.00289
O5 0.00128 -0.00313 0.00141
O6 0.00118 0.00292 0.00237
O7 -0.00054 -0.00222 -0.00068
O8 0.00117 0.00297 -0.00160
O9 0.00107 -0.00170 0.00150
O10 -0.00355 -0.00114 0.00509
O11 0.00376 0.00252 -0.00693
O12 -0.00145 0.00103 0.00338
O13 -0.00444 0.00097 -0.00009
O14 -0.00016 -0.00289 0.00393
O15 -0.00069 0.00216 -0.00594
O16 -0.00456 -0.00108 -0.00279
O17 0.00188 -0.00301 0.00347
O18 0.00291 -0.00619 -0.00117
O19 -0.00182 -0.00078 0.00748
O20 0.00337 0.00339 0.00563
O21 -0.00505 -0.03004 0.00927
O22 -0.05565 0.08822 -0.17811
O23 -0.00122 0.00359 0.00065
O24 -0.00800 0.02800 -0.01235
Si1 -0.00042 -0.00449 -0.00633
Si2 -0.00041 -0.00043 -0.00463
Si3 -0.00032 -0.00144 -0.00433
Si4 -0.00019 0.00311 -0.00710
Si5 0.00003 -0.00138 0.00224
Cu1 0.00138 0.00052 -0.00018
Cu2 0.00015 0.00113 -0.00131
Cu3 0.02196 0.05015 0.08863
Cu4 0.00297 -0.00088 0.00104
Cu5 0.00188 0.00290 0.00453
Cu6 0.00056 -0.00060 0.00160
Cu7 0.00087 -0.00117 0.00018
Cu8 -0.00312 -0.00070 0.00240
Se1 0.00194 -0.00415 0.00708
Se2 0.00201 0.00519 -0.00099
Se3 0.02717 -0.13384 0.06947
Sr1 -0.00046 -0.00075 -0.00443
Sr2 0.00695 0.00118 0.01568
Sr3 -0.00030 0.00197 -0.00207
Sr4 0.00451 0.00189 -0.00172

O22 moved by 0.00001 0.00448 -0.01431
O1 0.00023 0.00134 -0.00240
O2 -0.00075 -0.00104 -0.00358
O3 0.00174 0.00026 -0.00523
O4 -0.00387 0.00245 -0.00409
O5 -0.00047 -0.00021 -0.00606
O6 0.00192 0.00128 -0.00159
O7 -0.00143 -0.00099 0.00460
O8 -0.00172 0.00407 0.00323
O9 0.00130 -0.00145 -0.00376
O10 0.00005 -0.00243 -0.00176
O11 -0.00231 -0.00058 0.00549
O12 0.00126 0.00190 0.00071
O13 -0.00342 0.00163 -0.00009
O14 0.00335 0.00691 -0.00391
O15 -0.00199 -0.00116 0.00400
O16 -0.00331 0.00025 0.00018
O17 0.00192 -0.00046 0.00168
O18 -0.00272 0.00536 -0.00178
O19 -0.00181 0.00019 0.00340
O20 0.00483 0.00082 0.00037
O21 0.00569 0.02928 -0.01498
O22 0.05379 -0.08852 0.17779
O23 -0.00086 -0.00113 -0.00855
O24 0.00774 -0.02755 0.01336
Si1 -0.00019 -0.00384 0.00367
Si2 0.00006 -0.00059 0.00399
Si3 0.00193 -0.00311 0.00401
Si4 -0.00549 0.00322 0.00363
Si5 0.00374 -0.00119 0.00491
Cu1 0.00264 -0.00086 0.00246
Cu2 -0.00122 0.00036 0.00025
Cu3 -0.02279 -0.04615 -0.08525
Cu4 -0.00165 0.00105 -0.00210
Cu5 0.00170 -0.00290 -0.00026
Cu6 -0.00051 -0.00128 -0.00232
Cu7 -0.00054 -0.00009 0.00026
Cu8 0.00341 0.00040 -0.00019
Se1 -0.00022 -0.00329 -0.00977
Se2 -0.00279 0.00088 0.00554
Se3 -0.03049 0.13308 -0.07140
Sr1 0.00076 0.00149 0.00196
Sr2 -0.00965 -0.00069 -0.01512
Sr3 -0.00010 -0.00028 -0.00040
Sr4 0.00227 -0.00647 -0.00090

O23 moved by 0.01500 -0.00001 0.00000
O1 0.00213 0.00297 -0.00059
O2 0.00101 -0.00118 -0.00204
O3 0.01500 0.00349 -0.00191
O4 0.00164 -0.00787 -0.00378
O5 0.00575 -0.00311 -0.00224
O6 0.03294 -0.02128 0.02104
O7 -0.00207 -0.00222 0.00257
O8 -0.00005 0.00199 0.00001
O9 0.00001 -0.00336 -0.00484
O10 -0.00361 -0.00089 0.00225
O11 0.00066 0.00071 -0.00083
O12 -0.00061 0.00354 0.00234
O13 -0.00202 0.00395 -0.00062
O14 0.00261 0.00248 0.00014
O15 -0.00081 0.00027 0.00022
O16 -0.00393 -0.00064 -0.00132
O17 0.00560 -0.00156 0.00255
O18 0.00044 -0.00062 -0.00128
O19 -0.01596 0.00245 -0.00538
O20 -0.00610 0.00910 0.02106
O21 0.00047 0.00036 -0.00246
O22 -0.00069 -0.00049 0.00027
O23 -0.14261 0.05420 -0.18594
O24 0.00136 0.00043 0.00466
Si1 0.11586 -0.03819 0.13334
Si2 -0.01730 0.01491 0.01217
Si3 -0.00266 -0.00375 0.00064
Si4 0.00706 -0.00400 -0.00060
Si5 0.00126 -0.00044 0.00294
Cu1 0.00172 -0.00305 0.00529
Cu2 -0.00047 -0.00032 -0.00055
Cu3 -0.00126 0.00028 0.00023
Cu4 0.00074 0.00004 -0.00055
Cu5 0.00160 0.00002 0.00188
Cu6 0.00011 -0.00088 0.00011
Cu7 -0.00243 0.00041 -0.00011
Cu8 0.00024 -0.00058 0.00110
Se1 0.00134 -0.00210 -0.00093
Se2 -0.00338 -0.00065 0.00116
Se3 -0.00367 0.00058 -0.00210
Sr1 -0.00627 -0.00251 -0.00211
Sr2 0.00471 0.00117 0.00471
Sr3 0.00762 -0.00271 0.00089
Sr4 0.00405 -0.00100 -0.00137

O23 moved by -0.01500 0.00001 0.00000
O1 -0.00047 -0.00101 0.00074
O2 -0.00197 -0.00009 -0.00129
O3 -0.01353 -0.00292 -0.00318
O4 -0.00289 0.00785 0.00265
O5 -0.00494 -0.00020 -0.00240
O6 -0.03049 0.02597 -0.02087
O7 0.00010 -0.00103 0.00131
O8 -0.00049 0.00504 0.00158
O9 0.00233 0.00018 0.00257
O10 0.00007 -0.00265 0.00112
O11 0.00085 0.00127 -0.00065
O12 0.00039 -0.00059 0.00178
O13 -0.00583 -0.00136 0.00046
O14 0.00054 0.00140 0.00002
O15 -0.00187 0.00048 -0.00219
O16 -0.00392 -0.00021 -0.00127
O17 -0.00178 -0.00199 0.00263
O18 -0.00025 -0.00024 -0.00165
O19 0.01226 -0.00315 0.01643
O20 0.01447 -0.00485 -0.01492
O21 0.00054 -0.00002 -0.00356
O22 -0.00092 -0.00179 0.00025
O23 0.13980 -0.05303 0.18320
O24 -0.00135 -0.00004 -0.00371
Si1 -0.11552 0.03111 -0.14066
Si2 0.01697 -0.01607 -0.01291
Si3 0.00427 -0.00083 -0.00097
Si4 -0.01260 0.01022 -0.00298
Si5 0.00243 -0.00213 0.00412
Cu1 0.00236 0.00274 -0.00304
Cu2 -0.00057 0.00186 -0.00050
Cu3 -0.00091 0.00080 0.00075
Cu4 0.00056 0.00014 -0.00051
Cu5 0.00194 0.00012 0.00240
Cu6 -0.00006 -0.00101 -0.00083
Cu7 0.00283 -0.00171 0.00048
Cu8 0.00003 0.00031 0.00113
Se1 0.00041 -0.00536 -0.00162
Se2 0.00265 0.00682 0.00333
Se3 -0.00026 0.00271 0.00079
Sr1 0.00654 0.00326 -0.00033
Sr2 -0.00646 -0.00072 -0.00315
Sr3 -0.00802 0.00426 -0.00324
Sr4 0.00277 -0.00362 -0.00130

O23 moved by -0.00398 0.01446 -0.00003
O1 0.00106 0.00280 -0.00044
O2 0.00035 0.00007 -0.00426
O3 0.00193 0.00074 0.00043
O4 -0.00470 0.01388 0.00285
O5 0.00071 0.00371 -0.00377
O6 -0.01810 0.00375 -0.01335
O7 -0.00074 0.00169 0.00091
O8 -0.00193 0.00402 0.00214
O9 -0.00304 0.00672 0.00589
O10 -0.00341 -0.00273 0.00363
O11 0.00100 0.00113 -0.00077
O12 0.00142 0.00444 0.00287
O13 0.00049 0.00450 -0.00205
O14 0.00106 0.00544 -0.00075
O15 -0.00092 -0.00064 -0.00137
O16 -0.00367 -0.00039 -0.00216
O17 -0.00056 -0.00124 0.00282
O18 0.00023 -0.00073 -0.00240
O19 -0.00023 0.00237 -0.01735
O20 0.01173 0.00031 0.02732
O21 0.00101 0.00008 -0.00428
O22 0.00082 -0.00287 0.00217
O23 0.08829 -0.13907 0.13579
O24 -0.00201 -0.00322 -0.00552
Si1 -0.07730 0.08723 -0.13729
Si2 0.00545 -0.01076 -0.00456
Si3 -0.00115 -0.00735 0.00261
Si4 0.00080 -0.00249 -0.01106
Si5 0.00133 -0.00012 0.00631
Cu1 0.00439 0.00061 -0.00001
Cu2 0.00089 -0.00391 -0.00117
Cu3 -0.00107 0.00036 0.00049
Cu4 0.00067 -0.00003 -0.00082
Cu5 0.00171 -0.00022 0.00262
Cu6 -0.00041 -0.00019 0.00084
Cu7 0.00011 0.00160 -0.00016
Cu8 0.00027 -0.00040 0.00107
Se1 0.00087 -0.00612 -0.00233
Se2 -0.00314 -0.00238 -0.00018
Se3 -0.00107 0.00435 0.00168
Sr1 0.00116 0.00484 -0.00177
Sr2 -0.00304 0.02150 0.01754
Sr3 -0.00501 0.00925 -0.00299
Sr4 0.00377 -0.00059 0.00084

O23 moved by 0.00398 -0.01446 0.00003
O1 0.00062 -0.00085 0.00061
O2 -0.00131 -0.00133 0.00097
O3 -0.00065 -0.00029 -0.00561
O4 0.00323 -0.01392 -0.00403
O5 0.00006 -0.00712 -0.00087
O6 0.02104 0.00022 0.01394
O7 -0.00128 -0.00497 0.00303
O8 0.00137 0.00297 -0.00057
O9 0.00543 -0.00996 -0.00827
O10 -0.00015 -0.00080 -0.00024
O11 0.00051 0.00083 -0.00070
O12 -0.00166 -0.00147 0.00128
O13 -0.00841 -0.00191 0.00188
O14 0.00219 -0.00156 0.00087
O15 -0.00176 0.00140 -0.00057
O16 -0.00418 -0.00046 -0.00040
O17 0.00440 -0.00222 0.00232
O18 -0.00003 -0.00012 -0.00051
O19 -0.00327 -0.00311 0.02798
O20 -0.00361 0.00413 -0.02106
O21 -0.00001 0.00026 -0.00172
O22 -0.00239 0.00057 -0.00160
O23 -0.09074 0.14460 -0.14278
O24 0.00205 0.00363 0.00651
Si1 0.07632 -0.09724 0.13200
Si2 -0.00568 0.00988 0.00403
Si3 0.00277 0.00281 -0.00300
Si4 -0.00622 0.00863 0.00753
Si5 0.00236 -0.00245 0.00070
Cu1 -0.00039 -0.00095 0.00225
Cu2 -0.00198 0.00546 0.00010
Cu3 -0.00111 0.00072 0.00047
Cu4 0.00063 0.00021 -0.00026
Cu5 0.00181 0.00035 0.00164
Cu6 0.00047 -0.00170 -0.00157
Cu7 0.00027 -0.00292 0.00060
Cu8 0.00000 0.00013 0.00114
Se1 0.00095 -0.00128 -0.00023
Se2 0.00240 0.00849 0.00478
Se3 -0.00288 -0.00105 -0.00302
Sr1 -0.00094 -0.00415 -0.00073
Sr2 0.00142 -0.02022 -0.01467
Sr3 0.00529 -0.00926 0.00136
Sr4 0.00306 -0.00402 -0.00353

O23 moved by -0.00001 -0.00448 0.01431
O1 0.00021 0.00011 0.00221
O2 -0.00144 0.00029 0.00270
O3 0.00017 0.00005 -0.01006
O4 -0.00422 -0.00512 -0.00972
O5 -0.00072 -0.00449 -0.00537
O6 0.02232 -0.00803 -0.00026
O7 -0.00428 -0.00173 0.00457
O8 -0.00347 0.00551 0.00256
O9 -0.00137 -0.00035 -0.00544
O10 -0.00544 0.00076 0.00623
O11 0.00080 0.00134 0.00358
O12 -0.00099 0.00523 0.00604
O13 -0.00948 -0.00379 0.00007
O14 0.00423 0.00295 -0.00176
O15 -0.00011 0.00034 0.00342
O16 -0.00444 -0.00113 0.00231
O17 0.00281 -0.00139 -0.00084
O18 0.00050 -0.00088 0.00264
O19 -0.00322 -0.02347 0.03643
O20 0.01027 0.01962 0.03081
O21 -0.00270 -0.00047 0.00238
O22 0.00062 -0.00009 0.00445
O23 -0.18428 0.12456 -0.50029
O24 0.00721 0.00077 0.01572
Si1 0.15261 -0.10693 0.39341
Si2 -0.00015 0.00999 0.01607
Si3 0.00143 -0.00288 -0.00243
Si4 0.01093 -0.00982 -0.00844
Si5 0.00165 -0.00125 -0.00436
Cu1 -0.00048 -0.00436 0.00602
Cu2 0.00007 0.00731 0.00030
Cu3 -0.00132 -0.00066 -0.00164
Cu4 0.00081 0.00022 -0.00330
Cu5 0.00147 -0.00043 0.00024
Cu6 0.00072 -0.00127 -0.00304
Cu7 0.00162 -0.00229 0.00189
Cu8 0.00071 -0.00122 -0.00116
Se1 0.00418 -0.00438 -0.00458
Se2 0.00197 0.00686 0.01052
Se3 -0.00329 -0.00059 -0.01078
Sr1 -0.00289 -0.00246 -0.00125
Sr2 0.00067 0.00770 0.02072
Sr3 0.00241 -0.00227 0.01030
Sr4 0.00393 -0.00192 -0.01081

O23 moved by 0.00001 0.00448 -0.01431
O1 0.00147 0.00185 -0.00203
O2 0.00048 -0.00156 -0.00598
O3 0.00106 0.00041 0.00489
O4 0.00293 0.00494 0.00853
O5 0.00152 0.00108 0.00080
O6 -0.01936 0.01220 0.00119
O7 0.00228 -0.00150 -0.00069
O8 0.00292 0.00151 -0.00100
O9 0.00373 -0.00273 0.00328
O10 0.00194 -0.00433 -0.00285
O11 0.00071 0.00062 -0.00507
O12 0.00079 -0.00233 -0.00191
O13 0.00156 0.00634 -0.00026
O14 -0.00102 0.00096 0.00187
O15 -0.00258 0.00042 -0.00538
O16 -0.00341 0.00028 -0.00490
O17 0.00098 -0.00205 0.00598
O18 -0.00031 0.00002 -0.00557
O19 -0.00028 0.02375 -0.02657
O20 -0.00237 -0.01572 -0.02513
O21 0.00370 0.00082 -0.00838
O22 -0.00223 -0.00218 -0.00393
O23 0.20036 -0.13133 0.52754
O24 -0.00710 -0.00039 -0.01459
Si1 -0.17143 0.10749 -0.43079
Si2 -0.00018 -0.01096 -0.01677
Si3 0.00018 -0.00162 0.00198
Si4 -0.01665 0.01620 0.00483
Si5 0.00204 -0.00134 0.01139
Cu1 0.00447 0.00412 -0.00390
Cu2 -0.00113 -0.00592 -0.00141
Cu3 -0.00085 0.00174 0.00262
Cu4 0.00049 -0.00005 0.00224
Cu5 0.00206 0.00056 0.00404
Cu6 -0.00065 -0.00061 0.00233
Cu7 -0.00122 0.00098 -0.00145
Cu8 -0.00044 0.00094 0.00338
Se1 -0.00241 -0.00306 0.00207
Se2 -0.00271 -0.00079 -0.00594
Se3 -0.00064 0.00385 0.00947
Sr1 0.00319 0.00315 -0.00131
Sr2 -0.00230 -0.00639 -0.01837
Sr3 -0.00248 0.00323 -0.01245
Sr4 0.00289 -0.00268 0.00821

O24 moved by 0.01500 -0.00001 0.00000
O1 0.00073 0.00063 0.00143
O2 -0.00042 0.00006 -0.00021
O3 0.00032 0.00034 -0.00258
O4 0.00188 0.00125 0.00099
O5 0.00108 -0.00220 -0.00050
O6 0.00263 0.00231 0.00146
O7 0.00098 0.00223 0.00008
O8 0.00462 0.00236 -0.00020
O9 0.00089 -0.00156 0.00165
O10 -0.00252 -0.00146 0.00380
O11 0.00137 0.00230 -0.00375
O12 -0.00051 0.00155 0.00313
O13 0.00167 0.00403 0.00374
O14 0.00123 0.00073 -0.00089
O15 -0.00060 0.00059 0.00022
O16 -0.00220 -0.00241 -0.00291
O17 0.00289 -0.00443 0.00165
O18 0.00009 -0.00298 -0.00101
O19 -0.00192 -0.00106 0.00721
O20 0.00415 0.00308 0.00519
O21 -0.02598 -0.00823 -0.01535
O22 -0.01265 0.01049 -0.00447
O23 0.00033 -0.00045 0.00302
O24 -0.13900 -0.06255 -0.15925
Si1 -0.00195 -0.00375 -0.00584
Si2 -0.00180 -0.00140 -0.00170
Si3 0.00052 -0.00228 -0.00295
Si4 -0.00220 0.00294 -0.00543
Si5 -0.00005 -0.00223 0.00100
Cu1 0.00247 0.00067 0.00060
Cu2 0.00006 0.00096 -0.00088
Cu3 -0.00323 0.00159 -0.00023
Cu4 0.00227 0.00063 0.00014
Cu5 0.00293 -0.00177 0.00382
Cu6 -0.00651 -0.00260 0.00280
Cu7 0.00074 0.00027 -0.00035
Cu8 0.00021 0.00013 -0.00026
Se1 -0.00386 -0.00532 0.00324
Se2 -0.00296 0.00361 -0.00055
Se3 0.16765 0.06531 0.17202
Sr1 0.00014 0.00009 -0.00330
Sr2 0.00055 0.00452 0.00144
Sr3 0.00214 -0.00396 -0.00569
Sr4 0.00385 -0.00205 -0.00032

O24 moved by -0.01500 0.00001 0.00000
O1 0.00093 0.00133 -0.00128
O2 -0.00054 -0.00133 -0.00309
O3 0.00101 0.00014 -0.00256
O4 -0.00318 -0.00130 -0.00214
O5 -0.00026 -0.00116 -0.00411
O6 0.00047 0.00191 -0.00065
O7 -0.00292 -0.00543 0.00380
O8 -0.00520 0.00474 0.00179
O9 0.00148 -0.00158 -0.00390
O10 -0.00099 -0.00211 -0.00045
O11 0.00013 -0.00031 0.00227
O12 0.00031 0.00138 0.00099
O13 -0.00961 -0.00149 -0.00401
O14 0.00194 0.00317 0.00102
O15 -0.00208 0.00017 -0.00219
O16 -0.00565 0.00153 0.00037
O17 0.00088 0.00095 0.00350
O18 0.00008 0.00211 -0.00193
O19 -0.00172 0.00046 0.00369
O20 0.00404 0.00114 0.00083
O21 0.02657 0.00845 0.00931
O22 0.01085 -0.01280 0.00475
O23 -0.00239 0.00297 -0.01090
O24 0.13706 0.05973 0.15254
Si1 0.00133 -0.00459 0.00313
Si2 0.00145 0.00037 0.00102
Si3 0.00109 -0.00228 0.00256
Si4 -0.00347 0.00338 0.00192
Si5 0.00373 -0.00028 0.00604
Cu1 0.00155 -0.00101 0.00166
Cu2 -0.00113 0.00054 -0.00018
Cu3 0.00104 -0.00052 0.00120
Cu4 -0.00105 -0.00049 -0.00125
Cu5 0.00065 0.00186 0.00048
Cu6 0.00676 0.00080 -0.00354
Cu7 -0.00033 -0.00156 0.00077
Cu8 0.00004 -0.00041 0.00246
Se1 0.00559 -0.00217 -0.00580
Se2 0.00225 0.00247 0.00506
Se3 -0.16887 -0.05878 -0.16518
Sr1 0.00015 0.00064 0.00080
Sr2 -0.00233 -0.00382 0.00024
Sr3 -0.00259 0.00572 0.00329
Sr4 0.00295 -0.00257 -0.00232

O24 moved by -0.00398 0.01446 -0.00003
O1 0.00092 0.00107 0.00052
O2 -0.00033 -0.00093 -0.00229
O3 0.00143 0.00032 -0.00294
O4 -0.00374 0.00382 -0.00261
O5 0.00025 -0.00123 -0.00256
O6 0.00141 0.00203 0.00035
O7 0.00243 0.00696 0.00190
O8 -0.00315 0.00583 0.00168
O9 0.00098 -0.00152 0.00137
O10 -0.00225 -0.00151 0.00258
O11 0.00286 0.00166 -0.00178
O12 -0.00013 0.00132 0.00231
O13 -0.00243 0.00176 0.00030
O14 0.00136 0.00586 0.00094
O15 -0.00165 0.00086 -0.00115
O16 -0.00453 -0.00047 -0.00248
O17 0.00074 -0.00152 0.00395
O18 -0.00124 -0.00117 -0.00303
O19 -0.00190 -0.00021 0.00536
O20 0.00397 0.00174 0.00287
O21 0.00527 -0.00499 0.00533
O22 0.02700 0.02444 0.03885
O23 -0.00119 -0.00165 -0.00629
O24 -0.02162 -0.11462 -0.07215
Si1 0.00023 -0.00415 -0.00053
Si2 -0.00013 -0.00049 0.00010
Si3 0.00050 -0.00194 -0.00018
Si4 -0.00311 0.00375 -0.00321
Si5 0.00294 -0.00236 0.00537
Cu1 0.00191 -0.00046 0.00139
Cu2 -0.00028 0.00050 -0.00073
Cu3 -0.00203 0.00013 -0.00350
Cu4 0.00065 0.00058 -0.00083
Cu5 0.00304 -0.00135 0.00282
Cu6 -0.00052 0.00022 0.00000
Cu7 0.00017 0.00050 0.00005
Cu8 0.00090 -0.00050 -0.00013
Se1 -0.00395 -0.00875 -0.00027
Se2 -0.00017 0.00196 0.00213
Se3 -0.00537 0.05992 0.02164
Sr1 0.00021 0.00055 -0.00206
Sr2 -0.00206 0.01528 -0.00229
Sr3 -0.00047 0.01107 0.00845
Sr4 0.00309 -0.00234 0.00075

O24 moved by 0.00398 -0.01446 0.00003
O1 0.00073 0.00090 -0.00041
O2 -0.00063 -0.00034 -0.00105
O3 -0.00010 0.00016 -0.00221
O4 0.00234 -0.00389 0.00139
O5 0.00054 -0.00212 -0.00210
O6 0.00168 0.00217 0.00043
O7 -0.00453 -0.01037 0.00202
O8 0.00254 0.00116 -0.00009
O9 0.00141 -0.00164 -0.00367
O10 -0.00125 -0.00206 0.00074
O11 -0.00135 0.00029 0.00036
O12 -0.00007 0.00161 0.00178
O13 -0.00546 0.00083 -0.00049
O14 0.00190 -0.00197 -0.00086
O15 -0.00102 -0.00008 -0.00081
O16 -0.00329 -0.00032 -0.00012
O17 0.00307 -0.00194 0.00120
O18 0.00149 0.00036 0.00021
O19 -0.00173 -0.00038 0.00551
O20 0.00422 0.00247 0.00312
O21 -0.00402 0.00524 -0.01154
O22 -0.02795 -0.02569 -0.03743
O23 -0.00090 0.00416 -0.00160
O24 0.02233 0.11423 0.07505
Si1 -0.00084 -0.00419 -0.00212
Si2 -0.00019 -0.00050 -0.00073
Si3 0.00113 -0.00262 -0.00012
Si4 -0.00255 0.00258 -0.00023
Si5 0.00070 -0.00026 0.00172
Cu1 0.00211 0.00011 0.00089
Cu2 -0.00080 0.00099 -0.00032
Cu3 -0.00015 0.00092 0.00438
Cu4 0.00059 -0.00042 -0.00025
Cu5 0.00041 0.00156 0.00142
Cu6 0.00060 -0.00213 -0.00074
Cu7 0.00019 -0.00180 0.00038
Cu8 -0.00065 0.00029 0.00234
Se1 0.00582 0.00135 -0.00235
Se2 -0.00060 0.00413 0.00246
Se3 0.00066 -0.05785 -0.02412
Sr1 0.00007 0.00019 -0.00040
Sr2 -0.00014 -0.01319 0.00328
Sr3 -0.00004 -0.00963 -0.01151
Sr4 0.00374 -0.00234 -0.00339

O24 moved by -0.00001 -0.00448 0.01431
O1 0.00186 0.00088 0.00456
O2 -0.00035 0.00036 0.00214
O3 -0.00044 -0.00061 -0.00114
O4 0.00307 0.00232 0.00200
O5 0.00187 -0.00363 0.00278
O6 0.00293 0.00218 0.00367
O7 0.00148 -0.00219 -0.00262
O8 0.00262 0.00043 -0.00291
O9 0.00048 -0.00116 0.00501
O10 -0.00315 -0.00098 0.00517
O11 0.00124 0.00215 -0.00558
O12 -0.00047 0.00186 0.00508
O13 -0.00137 0.00293 -0.00081
O14 0.00021 0.00182 -0.00212
O15 -0.00099 0.00015 0.00155
O16 -0.00445 -0.00275 -0.00123
O17 -0.00218 0.00175 0.00511
O18 0.00160 -0.00135 -0.00130
O19 -0.00217 -0.00209 0.00973
O20 0.00382 0.00434 0.00783
O21 -0.00489 0.01013 0.02908
O22 -0.01036 0.01374 -0.01682
O23 0.00284 -0.00250 0.00977
O24 -0.13483 -0.07750 -0.27459
Si1 -0.00191 -0.00318 -0.01145
Si2 -0.00182 0.00029 -0.00503
Si3 -0.00106 -0.00188 -0.00705
Si4 -0.00126 0.00252 -0.00999
Si5 0.00088 -0.00129 -0.00058
Cu1 0.00231 0.00172 -0.00107
Cu2 0.00107 0.00118 -0.00165
Cu3 -0.00198 0.00101 -0.00054
Cu4 0.00384 0.00022 0.00050
Cu5 0.00306 -0.00180 0.00500
Cu6 -0.00114 -0.00086 0.00352
Cu7 0.00359 -0.00060 -0.00022
Cu8 0.00206 -0.00585 0.00070
Se1 -0.00322 -0.00249 0.00625
Se2 0.00087 -0.00044 0.00087
Se3 0.13294 0.05855 0.23071
Sr1 -0.00006 -0.00081 -0.00668
Sr2 -0.00163 0.00009 0.01002
Sr3 0.00053 0.00039 0.00706
Sr4 0.00458 0.00295 -0.00473

O24 moved by 0.00001 0.00448 -0.01431
O1 -0.00018 0.00110 -0.00442
O2 -0.00060 -0.00165 -0.00549
O3 0.00180 0.00111 -0.00401
O4 -0.00441 -0.00242 -0.00317
O5 -0.00106 0.00027 -0.00742
O6 0.00015 0.00203 -0.00288
O7 -0.00347 -0.00098 0.00652
O8 -0.00314 0.00659 0.00450
O9 0.00190 -0.00199 -0.00730
O10 -0.00035 -0.00256 -0.00185
O11 0.00026 -0.00020 0.00409
O12 0.00027 0.00106 -0.00099
O13 -0.00651 -0.00034 0.00066
O14 0.00297 0.00210 0.00229
O15 -0.00170 0.00062 -0.00355
O16 -0.00337 0.00191 -0.00138
O17 0.00604 -0.00526 0.00004
O18 -0.00136 0.00054 -0.00167
O19 -0.00146 0.00150 0.00114
O20 0.00436 -0.00014 -0.00184
O21 0.00598 -0.00913 -0.03371
O22 0.00850 -0.01597 0.01698
O23 -0.00501 0.00506 -0.01781
O24 0.12620 0.07045 0.26380
Si1 0.00130 -0.00517 0.00879
Si2 0.00149 -0.00130 0.00436
Si3 0.00266 -0.00267 0.00672
Si4 -0.00439 0.00381 0.00652
Si5 0.00277 -0.00127 0.00769
Cu1 0.00170 -0.00208 0.00336
Cu2 -0.00214 0.00032 0.00058
Cu3 -0.00018 0.00005 0.00150
Cu4 -0.00261 -0.00006 -0.00157
Cu5 0.00049 0.00190 -0.00072
Cu6 0.00115 -0.00103 -0.00424
Cu7 -0.00332 -0.00070 0.00067
Cu8 -0.00178 0.00542 0.00155
Se1 0.00497 -0.00497 -0.00883
Se2 -0.00162 0.00657 0.00365
Se3 -0.12758 -0.04859 -0.22034
Sr1 0.00034 0.00154 0.00421
Sr2 -0.00032 0.00117 -0.00854
Sr3 -0.00099 0.00085 -0.01001
Sr4 0.00225 -0.00754 0.00212

Si1 moved by 0.01500 -0.00001 0.00000
O1 -0.00463 -0.00454 -0.00016
O2 -0.00550 0.00083 -0.00461
O3 -0.02333 0.00277 0.00574
O4 0.00767 0.01780 0.01555
O5 -0.01396 0.01461 -0.00734
O6 0.27816 -0.06822 0.00542
O7 -0.00033 -0.00124 0.00297
O8 0.00058 0.00356 0.00122
O9 0.00252 -0.00228 0.00195
O10 -0.00085 0.00019 0.00166
O11 0.00138 0.00127 -0.00021
O12 0.00152 0.00089 0.00026
O13 -0.00212 0.00229 -0.00058
O14 0.00035 0.00011 0.00137
O15 -0.00214 -0.00067 -0.00744
O16 -0.00311 0.00044 -0.00193
O17 -0.00044 -0.00684 0.00633
O18 -0.00185 -0.00013 -0.00214
O19 0.12236 0.08960 -0.07832
O20 0.06296 0.02111 0.01858
O21 -0.00040 -0.00054 -0.00219
O22 -0.00153 -0.00166 -0.00002
O23 0.11396 -0.04688 0.15321
O24 -0.00162 0.00029 -0.00117
Si1 -0.65890 0.00728 -0.08446
Si2 0.05340 -0.07081 -0.04875
Si3 0.00986 -0.00618 0.00745
Si4 -0.01327 -0.00759 -0.01285
Si5 0.00403 -0.00378 0.00877
Cu1 0.04306 0.02254 0.01118
Cu2 0.00251 0.01623 0.00035
Cu3 -0.00084 0.00175 0.00132
Cu4 0.00043 0.00002 -0.00042
Cu5 0.00181 0.00011 0.00211
Cu6 -0.00038 -0.00077 -0.00021
Cu7 0.00076 -0.00028 -0.00342
Cu8 0.00070 0.00036 0.00063
Se1 0.00093 -0.00388 -0.00325
Se2 -0.00200 0.00851 -0.00045
Se3 -0.00029 0.00211 -0.00069
Sr1 0.03114 0.02038 0.01177
Sr2 -0.00442 0.00723 0.00710
Sr3 0.00177 -0.01068 0.00411
Sr4 0.00006 -0.00534 -0.00845

Si1 moved by -0.01500 0.00001 0.00000
O1 0.00630 0.00653 0.00035
O2 0.00453 -0.00214 0.00134
O3 0.02452 -0.00232 -0.01078
O4 -0.00908 -0.01794 -0.01680
O5 0.01472 -0.01800 0.00278
O6 -0.30460 0.08449 -0.00304
O7 -0.00166 -0.00200 0.00091
O8 -0.00114 0.00346 0.00035
O9 -0.00002 -0.00089 -0.00414
O10 -0.00253 -0.00373 0.00166
O11 0.00013 0.00070 -0.00130
O12 -0.00174 0.00187 0.00378
O13 -0.00579 0.00027 0.00038
O14 0.00284 0.00380 -0.00126
O15 -0.00058 0.00145 0.00551
O16 -0.00474 -0.00129 -0.00066
O17 0.00423 0.00342 -0.00122
O18 0.00205 -0.00072 -0.00080
O19 -0.12293 -0.08328 0.08389
O20 -0.05432 -0.01465 -0.01106
O21 0.00142 0.00089 -0.00385
O22 -0.00006 -0.00063 0.00055
O23 -0.11740 0.04816 -0.15620
O24 0.00166 0.00009 0.00213
Si1 0.68657 -0.03606 0.07927
Si2 -0.05423 0.07031 0.04819
Si3 -0.00817 0.00177 -0.00791
Si4 0.00717 0.01412 0.00941
Si5 -0.00033 0.00120 -0.00175
Cu1 -0.03862 -0.02255 -0.00894
Cu2 -0.00361 -0.01486 -0.00150
Cu3 -0.00133 -0.00067 -0.00034
Cu4 0.00087 0.00017 -0.00062
Cu5 0.00172 0.00003 0.00218
Cu6 0.00044 -0.00112 -0.00050
Cu7 -0.00033 -0.00102 0.00384
Cu8 -0.00043 -0.00062 0.00160
Se1 0.00084 -0.00357 0.00075
Se2 0.00133 -0.00242 0.00502
Se3 -0.00366 0.00118 -0.00060
Sr1 -0.03114 -0.01995 -0.01451
Sr2 0.00264 -0.00670 -0.00542
Sr3 -0.00225 0.01246 -0.00656
Sr4 0.00671 0.00071 0.00591

Si1 moved by -0.00398 0.01446 -0.00003
O1 -0.00405 -0.00629 0.00200
O2 -0.00181 -0.00352 0.00404
O3 0.01168 -0.00214 -0.01116
O4 0.00042 -0.01482 -0.01438
O5 0.00610 -0.01666 0.00473
O6 -0.16688 0.10024 0.00458
O7 -0.00131 -0.00169 0.00028
O8 -0.00075 0.00330 -0.00082
O9 0.02031 -0.02319 0.00160
O10 0.01477 -0.00520 -0.00998
O11 0.00042 0.00156 -0.00334
O12 -0.00326 -0.01659 -0.00345
O13 -0.00562 -0.00065 -0.00014
O14 0.00158 0.00149 -0.00122
O15 -0.00432 0.00571 -0.00187
O16 -0.00420 -0.00056 -0.00046
O17 0.00224 -0.00054 0.00249
O18 -0.00020 0.00088 -0.00080
O19 0.04960 0.12777 -0.07123
O20 0.01472 0.20037 0.11454
O21 0.00022 -0.00021 -0.00211
O22 -0.00041 -0.00145 -0.00011
O23 -0.06525 0.09770 -0.12704
O24 0.00086 0.00029 0.00198
Si1 0.20333 -0.58424 0.04556
Si2 -0.04596 0.04749 0.02501
Si3 0.00608 0.01689 -0.00794
Si4 -0.05295 0.07263 0.03693
Si5 0.00301 -0.00613 -0.00222
Cu1 0.01084 -0.00322 0.01611
Cu2 0.00204 0.02057 -0.00350
Cu3 -0.00076 0.00057 0.00103
Cu4 0.00052 0.00098 0.00142
Cu5 0.00181 -0.00004 0.00249
Cu6 0.00029 -0.00113 -0.00043
Cu7 0.00132 -0.00324 0.00280
Cu8 -0.00098 0.00271 0.00218
Se1 -0.00018 -0.00355 0.00325
Se2 0.00211 0.00822 0.00283
Se3 -0.00219 0.00187 -0.00132
Sr1 0.00819 -0.01358 -0.00486
Sr2 0.00249 -0.00657 0.00703
Sr3 -0.00608 0.01618 -0.01170
Sr4 0.00220 -0.01221 -0.00280

Si1 moved by 0.00398 -0.01446 0.00003
O1 0.00561 0.00820 -0.00178
O2 0.00086 0.00230 -0.00735
O3 -0.01033 0.00274 0.00617
O4 -0.00155 0.01475 0.01312
O5 -0.00521 0.01338 -0.00931
O6 0.15977 -0.09485 -0.00349
O7 -0.00067 -0.00154 0.00356
O8 0.00020 0.00373 0.00239
O9 -0.01803 0.02009 -0.00372
O10 -0.01828 0.00161 0.01339
O11 0.00110 0.00041 0.00183
O12 0.00311 0.01932 0.00753
O13 -0.00223 0.00323 -0.00005
O14 0.00158 0.00241 0.00134
O15 0.00162 -0.00496 -0.00013
O16 -0.00364 -0.00028 -0.00214
O17 0.00153 -0.00299 0.00268
O18 0.00039 -0.00173 -0.00215
O19 -0.04892 -0.12621 0.07833
O20 -0.00910 -0.21055 -0.12107
O21 0.00078 0.00056 -0.00391
O22 -0.00119 -0.00084 0.00065
O23 0.06348 -0.09367 0.12123
O24 -0.00084 0.00008 -0.00103
Si1 -0.19512 0.58649 -0.03379
Si2 0.04485 -0.04879 -0.02564
Si3 -0.00444 -0.02149 0.00750
Si4 0.04722 -0.06676 -0.04137
Si5 0.00068 0.00354 0.00931
Cu1 -0.00716 0.00259 -0.01391
Cu2 -0.00299 -0.01914 0.00243
Cu3 -0.00141 0.00053 -0.00005
Cu4 0.00079 -0.00080 -0.00248
Cu5 0.00173 0.00018 0.00180
Cu6 -0.00023 -0.00074 -0.00028
Cu7 -0.00093 0.00196 -0.00242
Cu8 0.00125 -0.00298 0.00003
Se1 0.00191 -0.00392 -0.00575
Se2 -0.00285 -0.00210 0.00169
Se3 -0.00174 0.00142 0.00001
Sr1 -0.00776 0.01453 0.00240
Sr2 -0.00416 0.00709 -0.00529
Sr3 0.00575 -0.01443 0.00948
Sr4 0.00460 0.00760 0.00026

Si1 moved by -0.00001 -0.00448 0.01431
O1 0.00312 0.00237 -0.00102
O2 0.00062 -0.00014 -0.00317
O3 -0.00462 -0.00125 0.00449
O4 0.00449 -0.00422 0.00564
O5 0.00157 -0.00634 0.00564
O6 0.02464 -0.01526 0.04973
O7 0.00173 -0.00140 -0.00169
O8 0.00295 0.00066 -0.00247
O9 0.00499 0.00152 0.00865
O10 0.00354 -0.00819 -0.00391
O11 0.00059 0.00015 -0.00709
O12 0.00037 -0.00295 -0.00239
O13 -0.00020 0.00513 -0.00174
O14 0.00025 0.00187 0.00002
O15 -0.00527 -0.00073 -0.00782
O16 -0.00371 0.00101 -0.00622
O17 0.00145 0.00111 0.00427
O18 0.00004 0.00067 -0.00671
O19 -0.08212 -0.11947 0.16423
O20 0.01510 0.06017 0.10574
O21 0.00405 0.00158 -0.00866
O22 -0.00222 -0.00163 -0.00478
O23 0.14951 -0.12554 0.42108
O24 -0.00439 -0.00026 -0.01010
Si1 -0.10010 0.19308 -0.74434
Si2 -0.00923 0.00219 -0.01353
Si3 -0.00064 0.00101 -0.00599
Si4 -0.01851 0.02426 0.00308
Si5 0.00383 -0.00420 0.01250
Cu1 0.00228 0.01554 -0.02793
Cu2 -0.00277 -0.01744 0.00182
Cu3 -0.00110 0.00249 0.00330
Cu4 0.00061 -0.00019 0.00266
Cu5 0.00189 0.00057 0.00467
Cu6 -0.00044 -0.00043 0.00315
Cu7 -0.00164 0.00073 0.00118
Cu8 -0.00076 0.00125 0.00368
Se1 -0.00251 -0.00229 0.00547
Se2 -0.00340 -0.00482 -0.00249
Se3 -0.00167 0.00236 0.01010
Sr1 0.00561 0.00318 -0.00971
Sr2 0.00400 0.01744 0.02357
Sr3 0.00863 -0.02033 0.00607
Sr4 -0.00054 -0.00330 0.02103

Si1 moved by 0.00001 0.00448 -0.01431
O1 -0.00145 -0.00041 0.00114
O2 -0.00155 -0.00119 -0.00020
O3 0.00598 0.00177 -0.00947
O4 -0.00573 0.00417 -0.00668
O5 -0.00079 0.00304 -0.01028
O6 -0.01872 0.01832 -0.04870
O7 -0.00373 -0.00183 0.00559
O8 -0.00348 0.00633 0.00405
O9 -0.00257 -0.00473 -0.01084
O10 -0.00705 0.00469 0.00719
O11 0.00092 0.00183 0.00561
O12 -0.00055 0.00577 0.00638
O13 -0.00761 -0.00249 0.00157
O14 0.00293 0.00204 0.00013
O15 0.00267 0.00152 0.00590
O16 -0.00411 -0.00188 0.00363
O17 0.00237 -0.00461 0.00093
O18 0.00014 -0.00154 0.00378
O19 0.08748 0.12850 -0.15919
O20 -0.00699 -0.05727 -0.09892
O21 -0.00305 -0.00126 0.00264
O22 0.00062 -0.00066 0.00531
O23 -0.13305 0.11899 -0.39369
O24 0.00442 0.00065 0.01106
Si1 0.06872 -0.19942 0.71107
Si2 0.00900 -0.00335 0.01265
Si3 0.00225 -0.00547 0.00570
Si4 0.01279 -0.01792 -0.00638
Si5 -0.00019 0.00169 -0.00543
Cu1 0.00142 -0.01604 0.03017
Cu2 0.00179 0.01901 -0.00288
Cu3 -0.00107 -0.00142 -0.00233
Cu4 0.00069 0.00037 -0.00369
Cu5 0.00164 -0.00044 -0.00039
Cu6 0.00050 -0.00145 -0.00385
Cu7 0.00200 -0.00199 -0.00081
Cu8 0.00103 -0.00152 -0.00145
Se1 0.00427 -0.00513 -0.00802
Se2 0.00262 0.01086 0.00694
Se3 -0.00226 0.00093 -0.01142
Sr1 -0.00526 -0.00243 0.00735
Sr2 -0.00560 -0.01673 -0.02170
Sr3 -0.00891 0.02197 -0.00845
Sr4 0.00748 -0.00131 -0.02399

Si2 moved by 0.01500 -0.00001 0.00000
O1 -0.00499 0.00352 -0.00153
O2 0.00031 -0.00504 -0.00881
O3 0.24687 0.07737 -0.11339
O4 0.29306 0.12717 0.19622
O5 0.06398 -0.06683 0.06339
O6 0.07334 -0.04693 -0.03476
O7 0.00079 -0.00294 -0.00659
O8 0.00498 0.00756 -0.00123
O9 0.00253 -0.00468 0.00299
O10 -0.00168 -0.00165 0.00373
O11 0.00149 0.00115 -0.00207
O12 0.00458 0.00817 -0.00623
O13 0.00055 0.00115 0.00214
O14 -0.00483 0.00245 0.00332
O15 -0.00027 -0.00013 0.00061
O16 -0.00345 -0.00082 -0.00149
O17 0.00142 -0.00283 0.00400
O18 -0.00052 -0.00146 -0.00235
O19 -0.01583 -0.00116 0.00635
O20 -0.00009 0.00902 0.00728
O21 0.00026 0.00002 -0.00314
O22 -0.00195 -0.00162 -0.00012
O23 -0.01812 0.00239 -0.00359
O24 -0.00162 -0.00023 -0.00140
Si1 0.05335 -0.03681 -0.02118
Si2 -0.75539 -0.07414 -0.12513
Si3 0.01191 -0.01287 0.02967
Si4 -0.00756 -0.00297 -0.00658
Si5 -0.00025 0.00233 0.00551
Cu1 0.04223 0.01075 0.01582
Cu2 0.00480 0.00276 -0.00461
Cu3 -0.00134 0.00036 0.00034
Cu4 0.00058 -0.00018 0.00073
Cu5 0.00318 0.00080 0.00218
Cu6 -0.00028 -0.00055 -0.00073
Cu7 -0.01203 0.01196 -0.01130
Cu8 0.00038 -0.00041 0.00100
Se1 -0.01023 -0.00579 0.00739
Se2 0.00479 -0.01177 -0.01090
Se3 -0.00078 0.00190 -0.00045
Sr1 -0.00539 -0.00062 0.00031
Sr2 0.02358 -0.00553 0.01279
Sr3 0.00363 0.01861 0.00375
Sr4 0.00405 -0.00153 -0.00189

Si2 moved by -0.01500 0.00001 0.00000
O1 0.00646 -0.00159 0.00169
O2 -0.00133 0.00372 0.00540
O3 -0.26478 -0.08635 0.12143
O4 -0.27977 -0.11656 -0.18070
O5 -0.06194 0.06428 -0.06848
O6 -0.07041 0.04946 0.03459
O7 -0.00275 -0.00026 0.01057
O8 -0.00552 -0.00060 0.00278
O9 -0.00007 0.00147 -0.00520
O10 -0.00182 -0.00190 -0.00034
O11 0.00004 0.00080 0.00062
O12 -0.00471 -0.00519 0.01024
O13 -0.00844 0.00148 -0.00233
O14 0.00799 0.00143 -0.00318
O15 -0.00242 0.00088 -0.00260
O16 -0.00439 -0.00003 -0.00110
O17 0.00235 -0.00063 0.00115
O18 0.00070 0.00061 -0.00060
O19 0.01232 0.00066 0.00449
O20 0.00845 -0.00486 -0.00129
O21 0.00074 0.00032 -0.00288
O22 0.00034 -0.00068 0.00066
O23 0.01617 0.00028 -0.00425
O24 0.00163 0.00061 0.00234
Si1 -0.05431 0.02785 0.01813
Si2 0.75879 0.07340 0.09638
Si3 -0.01003 0.00831 -0.02995
Si4 0.00175 0.00927 0.00299
Si5 0.00393 -0.00489 0.00159
Cu1 -0.03865 -0.01130 -0.01357
Cu2 -0.00592 -0.00126 0.00360
Cu3 -0.00082 0.00073 0.00064
Cu4 0.00072 0.00037 -0.00179
Cu5 0.00035 -0.00067 0.00211
Cu6 0.00034 -0.00134 0.00002
Cu7 0.01247 -0.01322 0.01169
Cu8 -0.00011 0.00015 0.00121
Se1 0.01198 -0.00160 -0.01009
Se2 -0.00544 0.01789 0.01548
Se3 -0.00315 0.00140 -0.00087
Sr1 0.00579 0.00140 -0.00282
Sr2 -0.02522 0.00615 -0.01084
Sr3 -0.00406 -0.01692 -0.00611
Sr4 0.00276 -0.00311 -0.00078

Si2 moved by -0.00398 0.01446 -0.00003
O1 0.01607 -0.01087 0.00888
O2 0.00005 0.01419 0.01424
O3 0.01763 0.05766 -0.01973
O4 0.03623 0.08534 0.04518
O5 -0.07285 0.20525 -0.15748
O6 -0.06202 0.17179 0.09484
O7 -0.00023 -0.00107 0.00089
O8 -0.00050 0.00725 0.00078
O9 -0.00294 -0.00921 0.00057
O10 -0.00218 -0.00565 0.00051
O11 0.00084 0.00079 0.00000
O12 -0.00768 -0.01175 0.01699
O13 -0.00210 -0.00114 -0.00080
O14 0.00242 0.00053 -0.00199
O15 -0.00296 0.00082 -0.00521
O16 -0.00475 0.00080 -0.00021
O17 0.00289 -0.01001 0.00406
O18 0.00030 0.00088 0.00006
O19 0.01763 0.00645 0.00006
O20 0.01634 -0.01945 -0.00653
O21 -0.00026 0.00061 -0.00186
O22 -0.00107 -0.00093 0.00049
O23 0.01834 -0.00524 0.00464
O24 -0.00040 0.00006 0.00169
Si1 -0.08230 0.03368 0.01557
Si2 0.12884 -0.57477 0.03404
Si3 -0.02244 0.01077 -0.06409
Si4 -0.00144 0.02405 -0.00292
Si5 0.00605 -0.00760 0.00116
Cu1 -0.00498 -0.00788 0.00511
Cu2 -0.00035 -0.00374 -0.00047
Cu3 -0.00120 0.00141 0.00065
Cu4 0.00093 -0.00006 -0.00302
Cu5 0.00201 0.00018 0.00207
Cu6 -0.00063 -0.00006 -0.00097
Cu7 0.00165 0.00319 -0.00945
Cu8 -0.00036 0.00038 0.00045
Se1 0.00051 -0.00779 0.00102
Se2 -0.01260 0.01830 0.01016
Se3 -0.00076 0.00149 -0.00282
Sr1 0.01073 0.02201 0.01040
Sr2 -0.00194 -0.00501 -0.00425
Sr3 0.00767 0.01674 0.00541
Sr4 0.00181 -0.00245 0.00191

Si2 moved by 0.00398 -0.01446 0.00003
O1 -0.01448 0.01290 -0.00878
O2 -0.00099 -0.01546 -0.01755
O3 -0.01451 -0.05577 0.01318
O4 -0.03898 -0.08765 -0.04810
O5 0.06768 -0.19673 0.13769
O6 0.07268 -0.18234 -0.10650
O7 -0.00174 -0.00214 0.00302
O8 -0.00006 -0.00031 0.00084
O9 0.00528 0.00609 -0.00277
O10 -0.00132 0.00209 0.00283
O11 0.00067 0.00118 -0.00152
O12 0.00753 0.01469 -0.01298
O13 -0.00577 0.00377 0.00062
O14 0.00081 0.00342 0.00209
O15 0.00026 -0.00006 0.00321
O16 -0.00309 -0.00165 -0.00242
O17 0.00091 0.00660 0.00109
O18 -0.00011 -0.00172 -0.00302
O19 -0.02134 -0.00709 0.01083
O20 -0.00803 0.02348 0.01252
O21 0.00130 -0.00027 -0.00420
O22 -0.00051 -0.00137 0.00005
O23 -0.02057 0.00769 -0.01243
O24 0.00044 0.00030 -0.00078
Si1 0.08210 -0.04230 -0.01888
Si2 -0.13178 0.57739 -0.00282
Si3 0.02391 -0.01510 0.06339
Si4 -0.00423 -0.01772 -0.00063
Si5 -0.00236 0.00501 0.00596
Cu1 0.00931 0.00762 -0.00278
Cu2 -0.00074 0.00520 -0.00055
Cu3 -0.00098 -0.00033 0.00033
Cu4 0.00037 0.00025 0.00198
Cu5 0.00152 -0.00006 0.00222
Cu6 0.00069 -0.00183 0.00028
Cu7 -0.00122 -0.00429 0.00971
Cu8 0.00063 -0.00064 0.00179
Se1 0.00125 0.00035 -0.00362
Se2 0.01184 -0.01231 -0.00555
Se3 -0.00321 0.00183 0.00156
Sr1 -0.01045 -0.02131 -0.01300
Sr2 0.00024 0.00568 0.00593
Sr3 -0.00794 -0.01495 -0.00778
Sr4 0.00500 -0.00218 -0.00450

Si2 moved by -0.00001 -0.00448 0.01431
O1 -0.01579 0.01107 -0.01215
O2 -0.00334 -0.01283 -0.02529
O3 -0.13382 -0.06670 0.13218
O4 0.14622 0.06367 0.16633
O5 0.06755 -0.18521 0.19859
O6 -0.01552 0.03900 0.08287
O7 -0.00188 -0.00283 -0.00179
O8 0.00109 0.00032 -0.00528
O9 0.00727 0.00123 0.00368
O10 0.00018 -0.00085 -0.00200
O11 0.00028 0.00083 -0.00903
O12 0.00917 0.01201 -0.01635
O13 -0.00299 0.00127 0.00139
O14 -0.00093 -0.00010 0.00177
O15 -0.00047 -0.00210 -0.00674
O16 -0.00163 -0.00007 -0.00845
O17 0.00086 0.00006 0.00632
O18 -0.00160 -0.00187 -0.00912
O19 0.00532 0.00043 0.00905
O20 0.00981 0.00418 0.00170
O21 0.00304 0.00074 -0.00773
O22 -0.00091 -0.00077 -0.00395
O23 0.00634 0.00222 0.00959
O24 -0.00100 0.00031 -0.00442
Si1 -0.02566 -0.00087 -0.01426
Si2 -0.07741 0.16157 -0.62349
Si3 0.03125 -0.02791 0.07944
Si4 -0.01618 -0.00852 0.00350
Si5 -0.00219 0.00508 0.02247
Cu1 -0.00267 0.00985 -0.01799
Cu2 0.00018 0.00105 -0.00199
Cu3 -0.00144 0.00186 0.00306
Cu4 0.00047 -0.00030 0.00606
Cu5 0.00200 0.00063 0.00473
Cu6 0.00092 -0.00162 0.00307
Cu7 0.00226 -0.01579 0.01022
Cu8 0.00054 0.00022 0.00409
Se1 -0.00160 0.00232 0.01665
Se2 -0.00089 0.00511 -0.00741
Se3 -0.00350 0.00032 0.00802
Sr1 0.00607 0.00110 -0.00284
Sr2 0.00866 -0.00490 0.00951
Sr3 -0.00165 0.00876 -0.00857
Sr4 0.00359 -0.00204 0.00457

Si2 moved by 0.00001 0.00448 -0.01431
O1 0.01732 -0.00912 0.01217
O2 0.00244 0.01158 0.02204
O3 0.12641 0.06494 -0.13540
O4 -0.14185 -0.05938 -0.16638
O5 -0.07584 0.20081 -0.21868
O6 0.01864 -0.03546 -0.08155
O7 -0.00015 -0.00045 0.00570
O8 -0.00165 0.00654 0.00682
O9 -0.00489 -0.00439 -0.00596
O10 -0.00370 -0.00272 0.00530
O11 0.00124 0.00109 0.00749
O12 -0.00934 -0.00919 0.02036
O13 -0.00489 0.00137 -0.00150
O14 0.00413 0.00403 -0.00156
O15 -0.00222 0.00289 0.00473
O16 -0.00621 -0.00076 0.00584
O17 0.00291 -0.00352 -0.00110
O18 0.00179 0.00103 0.00617
O19 -0.00893 -0.00102 0.00168
O20 -0.00150 -0.00011 0.00420
O21 -0.00202 -0.00039 0.00168
O22 -0.00066 -0.00152 0.00448
O23 -0.00836 0.00023 -0.01732
O24 0.00106 0.00008 0.00540
Si1 0.02472 -0.00727 0.01167
Si2 0.08939 -0.18370 0.63514
Si3 -0.03022 0.02414 -0.08021
Si4 0.01050 0.01497 -0.00693
Si5 0.00590 -0.00773 -0.01544
Cu1 0.00702 -0.01012 0.02043
Cu2 -0.00134 0.00040 0.00100
Cu3 -0.00074 -0.00077 -0.00207
Cu4 0.00083 0.00049 -0.00708
Cu5 0.00154 -0.00049 -0.00046
Cu6 -0.00084 -0.00030 -0.00377
Cu7 -0.00179 0.01443 -0.00986
Cu8 -0.00027 -0.00048 -0.00183
Se1 0.00334 -0.00953 -0.01906
Se2 0.00024 0.00085 0.01178
Se3 -0.00049 0.00297 -0.00931
Sr1 -0.00574 -0.00031 0.00044
Sr2 -0.01024 0.00553 -0.00791
Sr3 0.00122 -0.00711 0.00602
Sr4 0.00323 -0.00258 -0.00713

Si3 moved by 0.01500 -0.00001 0.00000
O1 0.36187 -0.17652 0.00740
O2 0.04483 0.00905 0.00180
O3 0.00648 0.00827 -0.00897
O4 -0.00534 0.00108 -0.00282
O5 0.07551 -0.01902 0.09726
O6 -0.00145 0.00877 -0.00014
O7 -0.00255 -0.00232 0.00213
O8 -0.00071 0.00420 0.00058
O9 -0.02012 -0.00361 -0.00898
O10 -0.01778 -0.00964 0.00286
O11 0.00169 -0.00092 0.00277
O12 0.18882 0.10228 -0.07881
O13 -0.00321 0.00156 0.00127
O14 0.00154 0.00186 -0.00005
O15 0.00151 0.00031 -0.00540
O16 -0.00229 0.00566 -0.00048
O17 0.00220 -0.00272 0.00417
O18 0.00031 -0.00009 -0.00066
O19 -0.00784 -0.00776 0.00706
O20 0.00791 -0.01533 -0.00727
O21 0.00019 -0.00120 -0.00952
O22 -0.00054 -0.00025 -0.00063
O23 -0.00448 -0.00172 -0.00422
O24 -0.00028 -0.00022 -0.00161
Si1 0.00864 0.00371 -0.00036
Si2 0.01070 -0.02147 0.02534
Si3 -0.75203 0.07887 -0.02469
Si4 0.05391 0.06394 0.02028
Si5 -0.00048 -0.00919 0.00560
Cu1 0.00218 0.00116 -0.00149
Cu2 0.02647 0.00740 -0.01182
Cu3 -0.00169 -0.00005 0.00183
Cu4 0.00455 -0.00139 -0.01779
Cu5 0.00212 -0.00002 0.00251
Cu6 0.00034 -0.00133 -0.00152
Cu7 0.00030 -0.00176 0.00034
Cu8 0.01043 -0.00408 0.00554
Se1 0.00180 -0.00479 -0.00167
Se2 -0.00159 0.00420 -0.00083
Se3 -0.00537 0.00112 0.00533
Sr1 0.00501 -0.02311 -0.00572
Sr2 0.00068 -0.00036 0.00064
Sr3 0.00148 0.00290 0.00101
Sr4 0.00629 0.00246 -0.00025

Si3 moved by -0.01500 0.00001 0.00000
O1 -0.39058 0.20007 -0.00717
O2 -0.04561 -0.00717 -0.00342
O3 -0.00521 -0.00787 0.00388
O4 0.00415 -0.00116 0.00167
O5 -0.07579 0.01572 -0.10014
O6 0.00466 -0.00460 0.00094
O7 0.00057 -0.00091 0.00173
O8 0.00017 0.00280 0.00099
O9 0.02246 0.00036 0.00676
O10 0.01432 0.00621 0.00057
O11 -0.00018 0.00288 -0.00427
O12 -0.17660 -0.08885 0.07479
O13 -0.00465 0.00104 -0.00146
O14 0.00161 0.00202 0.00019
O15 -0.00412 0.00039 0.00339
O16 -0.00546 -0.00648 -0.00219
O17 0.00158 -0.00075 0.00100
O18 -0.00018 -0.00081 -0.00240
O19 0.00418 0.00723 0.00381
O20 0.00032 0.01949 0.01326
O21 0.00081 0.00152 0.00352
O22 -0.00107 -0.00206 0.00115
O23 0.00245 0.00426 -0.00365
O24 0.00029 0.00060 0.00254
Si1 -0.00940 -0.01216 -0.00231
Si2 -0.01124 0.02048 -0.02596
Si3 0.77230 -0.11949 0.02924
Si4 -0.05917 -0.05685 -0.02411
Si5 0.00400 0.00672 0.00159
Cu1 0.00192 -0.00138 0.00366
Cu2 -0.02769 -0.00594 0.01078
Cu3 -0.00048 0.00113 -0.00081
Cu4 -0.00325 0.00157 0.01670
Cu5 0.00141 0.00016 0.00179
Cu6 -0.00028 -0.00056 0.00082
Cu7 0.00007 0.00046 0.00008
Cu8 -0.01017 0.00383 -0.00327
Se1 -0.00006 -0.00263 -0.00085
Se2 0.00090 0.00189 0.00531
Se3 0.00149 0.00218 -0.00665
Sr1 -0.00474 0.02393 0.00315
Sr2 -0.00240 0.00097 0.00114
Sr3 -0.00190 -0.00119 -0.00340
Sr4 0.00054 -0.00713 -0.00242

Si3 moved by -0.00398 0.01446 -0.00003
O1 -0.28772 0.20933 -0.00165
O2 -0.00444 0.25700 0.11149
O3 -0.00005 -0.00225 0.00182
O4 0.00436 -0.00035 0.00219
O5 -0.03937 0.05193 -0.06914
O6 0.00825 -0.00624 0.00333
O7 -0.00280 -0.00269 0.00199
O8 -0.00037 0.00440 0.00125
O9 0.00503 -0.00533 -0.00811
O10 -0.00310 -0.01012 0.00510
O11 0.00218 -0.00116 0.00239
O12 0.04043 0.08423 -0.02278
O13 -0.00426 0.00108 -0.00164
O14 0.00159 0.00220 -0.00049
O15 0.00602 -0.02270 -0.00566
O16 0.00843 0.00270 -0.01880
O17 0.00096 -0.00096 0.00044
O18 -0.00527 -0.01219 -0.02381
O19 -0.00303 0.00241 0.00560
O20 0.00161 -0.01230 -0.00248
O21 -0.00157 0.00420 0.00056
O22 -0.00140 0.00006 0.00180
O23 -0.00154 -0.00342 -0.00622
O24 0.00009 0.00064 0.00153
Si1 -0.00650 0.01195 0.00742
Si2 -0.01339 0.01545 -0.03032
Si3 0.31044 -0.68190 -0.02913
Si4 0.02670 0.02669 0.00100
Si5 -0.02340 0.05340 0.07112
Cu1 0.00653 0.00218 -0.00166
Cu2 -0.01770 -0.00920 0.00724
Cu3 -0.00191 0.00409 0.00041
Cu4 0.00047 -0.00540 -0.00720
Cu5 0.00106 0.00162 0.00474
Cu6 0.00011 -0.00124 0.00251
Cu7 -0.00030 0.00054 -0.00034
Cu8 -0.00341 0.00134 -0.00554
Se1 0.00225 -0.00392 -0.00375
Se2 0.00034 0.00043 0.00628
Se3 0.00123 -0.00222 -0.00138
Sr1 -0.01138 0.04172 0.00004
Sr2 -0.00060 0.00078 -0.00044
Sr3 -0.00159 -0.00042 0.00164
Sr4 0.00702 0.00363 -0.00137

Si3 moved by 0.00398 -0.01446 0.00003
O1 0.26747 -0.19933 0.00197
O2 0.00169 -0.28056 -0.12923
O3 0.00135 0.00262 -0.00689
O4 -0.00556 0.00020 -0.00325
O5 0.03952 -0.05399 0.06353
O6 -0.00516 0.01036 -0.00264
O7 0.00082 -0.00054 0.00190
O8 -0.00017 0.00261 0.00033
O9 -0.00268 0.00231 0.00595
O10 -0.00041 0.00674 -0.00172
O11 -0.00069 0.00314 -0.00389
O12 -0.04001 -0.08220 0.02641
O13 -0.00361 0.00153 0.00145
O14 0.00158 0.00170 0.00063
O15 -0.00863 0.02345 0.00380
O16 -0.01632 -0.00358 0.01631
O17 0.00284 -0.00249 0.00471
O18 0.00547 0.01133 0.02081
O19 -0.00066 -0.00310 0.00530
O20 0.00636 0.01646 0.00848
O21 0.00259 -0.00387 -0.00663
O22 -0.00020 -0.00235 -0.00128
O23 -0.00056 0.00595 -0.00167
O24 -0.00007 -0.00026 -0.00061
Si1 0.00597 -0.02017 -0.01002
Si2 0.01297 -0.01607 0.02984
Si3 -0.28497 0.69163 0.04471
Si4 -0.03190 -0.02074 -0.00459
Si5 0.02694 -0.05652 -0.06469
Cu1 -0.00243 -0.00244 0.00382
Cu2 0.01664 0.01073 -0.00836
Cu3 -0.00028 -0.00303 0.00058
Cu4 0.00081 0.00559 0.00625
Cu5 0.00247 -0.00148 -0.00046
Cu6 -0.00006 -0.00064 -0.00324
Cu7 0.00067 -0.00184 0.00077
Cu8 0.00369 -0.00164 0.00782
Se1 -0.00050 -0.00351 0.00121
Se2 -0.00104 0.00563 -0.00179
Se3 -0.00517 0.00551 0.00010
Sr1 0.01132 -0.04088 -0.00249
Sr2 -0.00113 -0.00016 0.00219
Sr3 0.00118 0.00210 -0.00409
Sr4 -0.00016 -0.00824 -0.00128

Si3 moved by -0.00001 -0.00448 0.01431
O1 0.05620 -0.04724 0.05556
O2 0.00010 0.03664 0.07169
O3 0.00516 0.01459 -0.02190
O4 -0.01557 0.00383 -0.01966
O5 0.11398 -0.05371 0.32791
O6 -0.01215 0.02558 0.00363
O7 0.00199 -0.00060 -0.00278
O8 0.00043 0.00152 -0.00394
O9 0.00028 -0.00168 0.01439
O10 0.00447 0.00520 0.00469
O11 0.00041 0.00238 -0.00879
O12 -0.09731 -0.07686 0.10713
O13 -0.00473 0.00028 -0.00410
O14 0.00362 0.00121 -0.00621
O15 0.00083 -0.00330 -0.00230
O16 -0.00199 -0.00441 -0.00806
O17 0.00247 -0.00243 0.00103
O18 -0.00153 -0.00105 -0.00536
O19 -0.00257 -0.00070 0.01134
O20 -0.00066 0.01764 0.01893
O21 0.00229 0.00066 -0.00754
O22 -0.00165 -0.00071 -0.00403
O23 0.00020 0.00597 -0.00444
O24 -0.00262 -0.00068 -0.00682
Si1 0.00820 -0.01548 -0.01182
Si2 0.03170 -0.05879 0.06982
Si3 -0.06652 0.15838 -0.61667
Si4 -0.02152 -0.02233 -0.04086
Si5 -0.00139 0.01829 0.02593
Cu1 -0.00788 -0.00730 0.00267
Cu2 0.00584 0.00405 -0.00428
Cu3 -0.00011 0.00055 0.00281
Cu4 -0.00292 0.00035 0.01479
Cu5 0.00182 0.00018 0.00503
Cu6 0.00004 -0.00004 0.00429
Cu7 0.00288 -0.00349 0.00409
Cu8 -0.00133 -0.00070 0.00188
Se1 -0.00267 -0.00270 0.00971
Se2 -0.00421 0.00986 0.01212
Se3 -0.00114 0.00137 0.01094
Sr1 -0.00019 -0.00597 -0.01432
Sr2 -0.00038 -0.00168 0.01056
Sr3 0.00406 0.00592 0.00512
Sr4 0.00408 -0.00262 -0.00219

Si3 moved by 0.00001 0.00448 -0.01431
O1 -0.05173 0.04725 -0.05417
O2 -0.00099 -0.03690 -0.07322
O3 -0.00390 -0.01412 0.01672
O4 0.01441 -0.00399 0.01867
O5 -0.09977 0.04623 -0.30127
O6 0.01514 -0.02126 -0.00280
O7 -0.00399 -0.00264 0.00666
O8 -0.00096 0.00546 0.00553
O9 0.00209 -0.00144 -0.01651
O10 -0.00789 -0.00863 -0.00138
O11 0.00111 -0.00045 0.00730
O12 0.10439 0.08385 -0.10428
O13 -0.00313 0.00232 0.00393
O14 -0.00046 0.00267 0.00638
O15 -0.00342 0.00391 0.00020
O16 -0.00577 0.00364 0.00531
O17 0.00133 -0.00104 0.00414
O18 0.00169 0.00017 0.00225
O19 -0.00108 0.00006 -0.00038
O20 0.00883 -0.01332 -0.01286
O21 -0.00128 -0.00030 0.00149
O22 0.00005 -0.00159 0.00455
O23 -0.00222 -0.00339 -0.00336
O24 0.00264 0.00107 0.00775
Si1 -0.00882 0.00705 0.00896
Si2 -0.03148 0.05770 -0.06964
Si3 0.04381 -0.16163 0.58237
Si4 0.01575 0.02843 0.03724
Si5 0.00501 -0.02096 -0.01840
Cu1 0.01191 0.00700 -0.00052
Cu2 -0.00680 -0.00250 0.00316
Cu3 -0.00207 0.00055 -0.00179
Cu4 0.00418 -0.00021 -0.01586
Cu5 0.00171 -0.00004 -0.00073
Cu6 0.00001 -0.00186 -0.00500
Cu7 -0.00250 0.00218 -0.00367
Cu8 0.00159 0.00045 0.00040
Se1 0.00443 -0.00471 -0.01228
Se2 0.00351 -0.00374 -0.00764
Se3 -0.00280 0.00192 -0.01225
Sr1 0.00050 0.00668 0.01178
Sr2 -0.00136 0.00230 -0.00882
Sr3 -0.00446 -0.00422 -0.00759
Sr4 0.00277 -0.00199 -0.00036

Si4 moved by 0.01500 -0.00001 0.00000
O1 -0.02424 0.00125 0.00228
O2 -0.00738 -0.01173 -0.00650
O3 -0.00144 -0.00129 0.00126
O4 0.00422 0.00450 0.00057
O5 -0.00055 -0.01145 0.01256
O6 -0.00702 0.01238 0.00800
O7 0.00002 -0.00078 0.00173
O8 -0.00027 0.00390 0.00139
O9 0.16748 -0.05876 0.15938
O10 0.15690 0.09268 -0.12039
O11 0.00249 0.00206 -0.00145
O12 0.12669 0.10398 0.06555
O13 -0.00425 0.00116 -0.00024
O14 0.00067 0.00238 0.00034
O15 -0.00784 -0.00098 -0.00576
O16 -0.00261 -0.00389 -0.00533
O17 -0.00125 -0.00219 0.00150
O18 -0.00369 -0.00228 -0.00226
O19 0.00779 0.01886 0.00647
O20 0.17547 -0.09514 -0.04710
O21 -0.00184 -0.00031 -0.00175
O22 -0.00180 -0.00054 0.00324
O23 0.00879 0.00764 0.01254
O24 0.00065 0.00009 0.00208
Si1 -0.01059 -0.05901 -0.03495
Si2 -0.00480 -0.00040 -0.01426
Si3 0.05737 0.04329 -0.00542
Si4 -0.70693 -0.03642 -0.04949
Si5 0.00530 0.00423 0.01109
Cu1 0.00180 -0.00087 0.00059
Cu2 0.01477 -0.01689 -0.00360
Cu3 0.00203 0.00111 0.00174
Cu4 -0.00362 0.00129 0.01226
Cu5 0.00196 0.00020 0.00175
Cu6 0.00000 -0.00067 0.00068
Cu7 0.00012 0.00018 -0.00047
Cu8 0.01265 -0.01194 -0.01452
Se1 0.00026 -0.00347 -0.00190
Se2 0.00340 0.00205 0.00080
Se3 -0.00014 0.00013 -0.00276
Sr1 0.05496 0.01351 0.00387
Sr2 -0.00122 -0.00128 -0.00168
Sr3 -0.00600 0.00381 0.00561
Sr4 -0.00828 -0.00046 0.00255

Si4 moved by -0.01500 0.00001 0.00000
O1 0.02594 0.00087 -0.00208
O2 0.00632 0.01033 0.00321
O3 0.00276 0.00178 -0.00641
O4 -0.00554 -0.00458 -0.00172
O5 0.00128 0.00820 -0.01721
O6 0.00999 -0.00805 -0.00713
O7 -0.00200 -0.00246 0.00215
O8 -0.00027 0.00310 0.00020
O9 -0.16039 0.05179 -0.15114
O10 -0.15583 -0.09004 0.11537
O11 -0.00100 -0.00009 -0.00005
O12 -0.13013 -0.10788 -0.06627
O13 -0.00363 0.00143 0.00004
O14 0.00252 0.00151 -0.00021
O15 0.00518 0.00166 0.00385
O16 -0.00524 0.00300 0.00271
O17 0.00505 -0.00128 0.00365
O18 0.00391 0.00144 -0.00071
O19 -0.01140 -0.01951 0.00442
O20 -0.17652 0.11020 0.05873
O21 0.00286 0.00063 -0.00427
O22 0.00020 -0.00175 -0.00270
O23 -0.01087 -0.00512 -0.02038
O24 -0.00062 0.00031 -0.00112
Si1 0.00987 0.05072 0.03224
Si2 0.00451 -0.00065 0.01362
Si3 -0.05570 -0.04859 0.00480
Si4 0.70435 0.03658 0.04292
Si5 -0.00165 -0.00672 -0.00402
Cu1 0.00221 0.00050 0.00167
Cu2 -0.01598 0.01837 0.00257
Cu3 -0.00422 -0.00003 -0.00077
Cu4 0.00492 -0.00109 -0.01320
Cu5 0.00157 -0.00006 0.00254
Cu6 0.00006 -0.00122 -0.00138
Cu7 0.00027 -0.00148 0.00089
Cu8 -0.01250 0.01171 0.01671
Se1 0.00149 -0.00395 -0.00065
Se2 -0.00413 0.00406 0.00374
Se3 -0.00377 0.00315 0.00143
Sr1 -0.05409 -0.01237 -0.00621
Sr2 -0.00051 0.00189 0.00340
Sr3 0.00560 -0.00209 -0.00810
Sr4 0.01515 -0.00425 -0.00512

Si4 moved by -0.00398 0.01446 -0.00003
O1 -0.00880 0.00660 0.00286
O2 -0.00347 -0.01265 -0.00512
O3 0.00052 -0.00325 -0.00193
O4 -0.00047 -0.00551 0.00118
O5 -0.00471 -0.01353 0.01046
O6 0.01434 -0.01702 -0.00814
O7 -0.00034 -0.00181 0.00242
O8 -0.00005 0.00355 0.00140
O9 -0.10337 0.09893 -0.12402
O10 0.03058 0.10092 -0.05751
O11 0.00134 0.00314 0.00112
O12 0.07555 0.14286 0.06617
O13 -0.00361 0.00186 0.00015
O14 0.00175 0.00177 0.00063
O15 0.00407 -0.00371 0.00497
O16 -0.00360 -0.00603 -0.00263
O17 0.00449 0.00008 0.00297
O18 -0.00111 -0.00290 -0.00008
O19 -0.01058 -0.02672 0.00137
O20 -0.15366 0.16919 0.06419
O21 0.00102 -0.00057 -0.00328
O22 -0.00057 -0.00103 -0.00047
O23 -0.01049 -0.00788 -0.02380
O24 -0.00036 0.00076 -0.00042
Si1 -0.00839 0.07736 0.05010
Si2 -0.00481 0.01869 -0.00249
Si3 0.04396 0.02540 -0.01210
Si4 0.15857 -0.57362 0.03598
Si5 0.00092 0.01002 0.00537
Cu1 0.00590 0.00298 0.00119
Cu2 -0.01300 0.01905 -0.00213
Cu3 -0.00176 -0.00136 -0.00035
Cu4 -0.00092 0.00050 0.01125
Cu5 0.00192 -0.00010 0.00147
Cu6 0.00025 -0.00074 0.00047
Cu7 -0.00006 -0.00071 0.00063
Cu8 -0.00139 -0.00967 0.00202
Se1 0.00035 -0.00215 -0.00350
Se2 -0.00208 0.00127 0.00152
Se3 -0.00204 0.00177 0.00004
Sr1 -0.01323 -0.01057 0.00242
Sr2 -0.00112 0.00312 0.00331
Sr3 0.00381 -0.00487 -0.00726
Sr4 0.00467 0.01656 -0.02044

Si4 moved by 0.00398 -0.01446 0.00003
O1 0.01034 -0.00472 -0.00259
O2 0.00247 0.01123 0.00184
O3 0.00076 0.00374 -0.00323
O4 -0.00080 0.00543 -0.00237
O5 0.00559 0.01014 -0.01502
O6 -0.01129 0.02147 0.00904
O7 -0.00163 -0.00143 0.00145
O8 -0.00049 0.00345 0.00017
O9 0.10896 -0.10117 0.12763
O10 -0.03323 -0.10511 0.06011
O11 0.00015 -0.00115 -0.00266
O12 -0.08198 -0.14388 -0.06638
O13 -0.00426 0.00073 -0.00035
O14 0.00143 0.00211 -0.00050
O15 -0.00669 0.00447 -0.00695
O16 -0.00424 0.00514 0.00003
O17 -0.00066 -0.00356 0.00224
O18 0.00130 0.00206 -0.00286
O19 0.00696 0.02604 0.00944
O20 0.14674 -0.15343 -0.05072
O21 0.00000 0.00086 -0.00276
O22 -0.00105 -0.00125 0.00102
O23 0.00845 0.01044 0.01589
O24 0.00038 -0.00036 0.00137
Si1 0.00702 -0.08542 -0.05219
Si2 0.00448 -0.01974 0.00181
Si3 -0.04239 -0.02962 0.01137
Si4 -0.14577 0.57111 -0.04807
Si5 0.00275 -0.01257 0.00171
Cu1 -0.00185 -0.00336 0.00111
Cu2 0.01194 -0.01735 0.00089
Cu3 -0.00040 0.00244 0.00133
Cu4 0.00218 -0.00027 -0.01218
Cu5 0.00161 0.00024 0.00281
Cu6 -0.00019 -0.00114 -0.00117
Cu7 0.00045 -0.00061 -0.00020
Cu8 0.00139 0.00960 0.00057
Se1 0.00139 -0.00526 0.00099
Se2 0.00134 0.00492 0.00300
Se3 -0.00188 0.00151 -0.00135
Sr1 0.01334 0.01117 -0.00491
Sr2 -0.00061 -0.00251 -0.00154
Sr3 -0.00420 0.00660 0.00472
Sr4 0.00217 -0.02102 0.01750

Si4 moved by -0.00001 -0.00448 0.01431
O1 -0.01077 -0.00238 0.01486
O2 -0.00435 -0.00018 0.00523
O3 0.00019 0.00175 -0.00681
O4 0.00113 0.00481 -0.00829
O5 0.00761 0.00477 0.00847
O6 0.00384 0.00384 0.00022
O7 0.00242 0.00076 -0.00306
O8 0.00135 0.00052 -0.00384
O9 0.16811 -0.10263 0.28711
O10 -0.12911 -0.14056 0.21504
O11 -0.00159 0.00186 -0.01286
O12 0.03652 0.03433 0.08535
O13 -0.00415 0.00151 -0.00434
O14 0.00146 0.00274 -0.00414
O15 -0.00044 0.00379 0.00372
O16 -0.00474 -0.00049 -0.00236
O17 -0.00265 -0.00093 -0.00163
O18 0.00249 0.00211 -0.00457
O19 -0.00667 0.00095 0.01201
O20 -0.01693 0.00733 0.06142
O21 0.00392 0.00111 -0.00664
O22 -0.00110 -0.00285 -0.00562
O23 0.00223 -0.00537 -0.00849
O24 -0.00344 -0.00244 -0.00842
Si1 -0.00767 0.01093 0.00133
Si2 -0.00290 -0.00898 0.00597
Si3 0.00398 -0.00594 -0.03269
Si4 -0.05335 0.21085 -0.66867
Si5 0.00088 -0.00634 0.00180
Cu1 0.00267 -0.00014 0.00092
Cu2 0.02162 -0.01842 -0.00720
Cu3 -0.00152 0.00036 0.00202
Cu4 0.00170 0.00426 0.00648
Cu5 0.00134 -0.00012 0.00515
Cu6 -0.00037 0.00005 0.00244
Cu7 0.00120 -0.00018 0.00294
Cu8 -0.01907 0.01634 0.01902
Se1 -0.00343 -0.00470 0.01172
Se2 0.00193 0.00022 0.00745
Se3 -0.00133 0.00436 0.00832
Sr1 -0.00066 0.00750 -0.02424
Sr2 0.00005 0.00000 0.01040
Sr3 -0.00001 0.00147 0.02728
Sr4 0.00963 -0.02593 0.00724

Si4 moved by 0.00001 0.00448 -0.01431
O1 0.01231 0.00431 -0.01467
O2 0.00334 -0.00123 -0.00855
O3 0.00117 -0.00123 0.00167
O4 -0.00246 -0.00481 0.00713
O5 -0.00663 -0.00792 -0.01295
O6 -0.00084 0.00054 0.00071
O7 -0.00442 -0.00400 0.00695
O8 -0.00189 0.00651 0.00544
O9 -0.14772 0.09172 -0.27058
O10 0.14045 0.14784 -0.22463
O11 0.00314 0.00010 0.01150
O12 -0.03630 -0.03141 -0.08000
O13 -0.00369 0.00109 0.00418
O14 0.00170 0.00116 0.00430
O15 -0.00219 -0.00303 -0.00575
O16 -0.00310 -0.00036 -0.00028
O17 0.00645 -0.00253 0.00685
O18 -0.00231 -0.00296 0.00158
O19 0.00306 -0.00150 -0.00112
O20 0.02664 -0.00437 -0.05655
O21 -0.00291 -0.00082 0.00058
O22 -0.00049 0.00056 0.00614
O23 -0.00427 0.00781 0.00077
O24 0.00345 0.00281 0.00933
Si1 0.00707 -0.01935 -0.00442
Si2 0.00258 0.00773 -0.00660
Si3 -0.00223 0.00169 0.03189
Si4 0.01230 -0.20686 0.65950
Si5 0.00279 0.00379 0.00539
Cu1 0.00134 -0.00019 0.00131
Cu2 -0.02253 0.01995 0.00615
Cu3 -0.00070 0.00073 -0.00102
Cu4 -0.00038 -0.00412 -0.00749
Cu5 0.00221 0.00026 -0.00086
Cu6 0.00043 -0.00194 -0.00315
Cu7 -0.00082 -0.00113 -0.00252
Cu8 0.01959 -0.01669 -0.01683
Se1 0.00518 -0.00271 -0.01437
Se2 -0.00271 0.00589 -0.00300
Se3 -0.00259 -0.00107 -0.00961
Sr1 0.00086 -0.00682 0.02169
Sr2 -0.00175 0.00060 -0.00868
Sr3 -0.00029 0.00026 -0.02948
Sr4 -0.00281 0.02168 -0.00995

Si5 moved by 0.01500 -0.00001 0.00000
O1 -0.00237 0.00794 0.00200
O2 0.06910 -0.03971 -0.07363
O3 0.00139 -0.00052 -0.00132
O4 -0.00040 -0.00080 0.00024
O5 0.00244 0.00183 0.00599
O6 0.00244 0.00010 -0.00075
O7 -0.00714 -0.00469 0.00066
O8 -0.00041 0.00036 0.00328
O9 0.00118 -0.00117 -0.00071
O10 -0.00279 -0.00680 0.00234
O11 -0.00206 0.00136 0.00099
O12 0.00518 0.00705 -0.00291
O13 -0.00185 0.00138 -0.00057
O14 0.00267 0.00157 -0.00102
O15 0.12304 -0.11837 0.05655
O16 0.17358 0.10150 -0.07808
O17 0.00241 -0.00074 0.00218
O18 0.27526 0.04351 0.12240
O19 -0.00476 -0.00088 0.00564
O20 0.00206 0.00260 0.00159
O21 -0.00734 0.00547 -0.00272
O22 -0.00449 0.00344 -0.00025
O23 -0.00162 0.00056 -0.00435
O24 -0.00188 0.00085 -0.00032
Si1 0.00185 -0.00236 0.00135
Si2 -0.00228 0.00329 -0.00342
Si3 -0.00145 -0.02909 -0.01194
Si4 0.00063 0.00313 -0.00273
Si5 -0.68094 0.01792 -0.02195
Cu1 0.00263 0.00033 0.00009
Cu2 0.00012 0.00052 -0.00104
Cu3 -0.00913 -0.00632 -0.01110
Cu4 0.00378 0.01627 0.00092
Cu5 -0.00174 0.00982 0.02581
Cu6 -0.00078 -0.00270 -0.02117
Cu7 -0.00041 -0.00048 -0.00018
Cu8 0.00026 -0.00042 0.00154
Se1 0.00364 -0.00074 -0.00504
Se2 -0.00231 0.00112 0.00341
Se3 0.00833 -0.01595 0.00936
Sr1 -0.00677 0.00213 0.00089
Sr2 0.00089 0.00088 0.00137
Sr3 0.00023 0.00099 -0.00042
Sr4 0.05981 -0.00420 -0.00299

Si5 moved by -0.01500 0.00001 0.00000
O1 0.00396 -0.00593 -0.00182
O2 -0.06917 0.03892 0.07122
O3 -0.00005 0.00100 -0.00381
O4 -0.00089 0.00073 -0.00139
O5 -0.00157 -0.00515 -0.01050
O6 0.00070 0.00411 0.00156
O7 0.00513 0.00145 0.00322
O8 -0.00013 0.00667 -0.00170
O9 0.00118 -0.00196 -0.00156
O10 -0.00073 0.00337 0.00098
O11 0.00357 0.00067 -0.00243
O12 -0.00531 -0.00406 0.00699
O13 -0.00599 0.00119 0.00030
O14 0.00053 0.00231 0.00103
O15 -0.12521 0.11376 -0.05666
O16 -0.17287 -0.09348 0.06735
O17 0.00138 -0.00273 0.00298
O18 -0.29506 -0.04998 -0.14164
O19 0.00111 0.00028 0.00519
O20 0.00614 0.00165 0.00441
O21 0.00832 -0.00524 -0.00319
O22 0.00287 -0.00575 0.00077
O23 -0.00046 0.00195 -0.00350
O24 0.00190 -0.00043 0.00126
Si1 -0.00251 -0.00599 -0.00401
Si2 0.00191 -0.00427 0.00270
Si3 0.00305 0.02446 0.01155
Si4 -0.00632 0.00313 -0.00074
Si5 0.69431 -0.01902 0.05106
Cu1 0.00141 -0.00066 0.00218
Cu2 -0.00117 0.00099 -0.00004
Cu3 0.00691 0.00761 0.01216
Cu4 -0.00241 -0.01610 -0.00204
Cu5 0.00524 -0.00967 -0.02154
Cu6 0.00079 0.00089 0.02044
Cu7 0.00079 -0.00083 0.00061
Cu8 0.00003 0.00017 0.00068
Se1 -0.00190 -0.00670 0.00244
Se2 0.00158 0.00496 0.00112
Se3 -0.01214 0.01918 -0.01081
Sr1 0.00710 -0.00135 -0.00343
Sr2 -0.00261 -0.00027 0.00037
Sr3 -0.00062 0.00073 -0.00201
Sr4 -0.05275 -0.00065 0.00029

Si5 moved by -0.00398 0.01446 -0.00003
O1 0.00865 -0.01478 -0.00291
O2 -0.05901 0.11518 0.12516
O3 0.00021 0.00130 -0.00433
O4 -0.00201 0.00071 -0.00195
O5 -0.00227 -0.00596 -0.01501
O6 0.00000 0.00711 0.00234
O7 0.00010 -0.00040 0.00116
O8 0.00018 0.00108 -0.00117
O9 0.00008 -0.00537 -0.00021
O10 -0.00809 -0.00563 0.00488
O11 0.00706 -0.00239 -0.00790
O12 -0.00973 -0.01522 0.00140
O13 -0.00311 0.00112 0.00075
O14 0.00239 0.00195 -0.00025
O15 -0.14874 0.27995 -0.10719
O16 0.04526 0.10050 -0.03994
O17 0.00252 -0.00219 0.00394
O18 -0.01921 0.04341 -0.00969
O19 0.00189 0.00232 0.00570
O20 0.00800 -0.00116 0.00783
O21 -0.00161 -0.00370 -0.00036
O22 0.00076 -0.00658 -0.00104
O23 -0.00007 0.00282 -0.00329
O24 -0.00040 -0.00128 0.00029
Si1 -0.00331 -0.01013 -0.00680
Si2 0.00384 -0.00683 0.00519
Si3 -0.00630 0.05755 0.03953
Si4 0.00151 0.01592 -0.00258
Si5 0.19313 -0.61040 0.01276
Cu1 0.00035 -0.00120 0.00296
Cu2 -0.00170 0.00136 0.00002
Cu3 -0.00463 0.03553 0.02355
Cu4 0.00504 0.01403 -0.00691
Cu5 0.00265 -0.00030 0.00263
Cu6 -0.00089 -0.00121 -0.01195
Cu7 0.00035 -0.00106 0.00071
Cu8 0.00319 0.00463 0.00051
Se1 -0.00027 -0.00512 0.00708
Se2 -0.00205 0.00429 0.00307
Se3 -0.00676 0.01403 -0.00740
Sr1 0.00808 0.00957 -0.02415
Sr2 -0.00038 0.00052 0.00272
Sr3 0.00054 0.00114 -0.00076
Sr4 -0.01522 -0.01516 0.00164

Si5 moved by 0.00398 -0.01446 0.00003
O1 -0.00703 0.01683 0.00301
O2 0.05546 -0.11391 -0.12002
O3 0.00113 -0.00082 -0.00078
O4 0.00072 -0.00077 0.00083
O5 0.00315 0.00268 0.01054
O6 0.00310 -0.00292 -0.00151
O7 -0.00214 -0.00289 0.00272
O8 -0.00072 0.00594 0.00278
O9 0.00229 0.00222 -0.00205
O10 0.00461 0.00201 -0.00157
O11 -0.00561 0.00434 0.00649
O12 0.00956 0.01818 0.00268
O13 -0.00475 0.00147 -0.00097
O14 0.00077 0.00192 0.00036
O15 0.16225 -0.30619 0.11800
O16 -0.05108 -0.10195 0.03634
O17 0.00127 -0.00128 0.00123
O18 0.02221 -0.04392 0.00870
O19 -0.00554 -0.00292 0.00522
O20 0.00021 0.00536 -0.00180
O21 0.00264 0.00413 -0.00564
O22 -0.00238 0.00428 0.00151
O23 -0.00201 -0.00032 -0.00451
O24 0.00046 0.00168 0.00069
Si1 0.00268 0.00182 0.00405
Si2 -0.00422 0.00584 -0.00595
Si3 0.00782 -0.06223 -0.03932
Si4 -0.00718 -0.00956 -0.00086
Si5 -0.20806 0.63289 -0.02880
Cu1 0.00369 0.00087 -0.00073
Cu2 0.00064 0.00012 -0.00108
Cu3 0.00260 -0.03484 -0.02271
Cu4 -0.00378 -0.01396 0.00586
Cu5 0.00098 0.00053 0.00193
Cu6 0.00093 -0.00072 0.01143
Cu7 0.00002 -0.00024 -0.00029
Cu8 -0.00291 -0.00489 0.00175
Se1 0.00206 -0.00228 -0.00973
Se2 0.00133 0.00181 0.00145
Se3 0.00278 -0.01081 0.00599
Sr1 -0.00779 -0.00882 0.02175
Sr2 -0.00134 0.00010 -0.00103
Sr3 -0.00095 0.00058 -0.00170
Sr4 0.02215 0.01062 -0.00423

Si5 moved by -0.00001 -0.00448 0.01431
O1 0.01007 -0.01112 -0.00495
O2 -0.05939 0.07111 0.18905
O3 -0.00021 0.00143 -0.00962
O4 -0.00261 -0.00152 -0.00812
O5 -0.00213 -0.00493 -0.01783
O6 -0.00111 0.00143 -0.00914
O7 -0.00400 -0.00429 -0.00019
O8 0.00024 0.00564 -0.00071
O9 0.00132 -0.00150 -0.00339
O10 0.00012 0.00062 0.00761
O11 -0.00257 0.00273 0.00701
O12 -0.01247 -0.01106 0.00847
O13 -0.00429 0.00141 -0.00450
O14 0.00077 0.00106 -0.00438
O15 0.08376 -0.16136 0.12270
O16 -0.11629 -0.10494 0.12194
O17 -0.00029 0.00127 -0.00263
O18 0.13391 0.00932 0.13048
O19 -0.00110 0.00019 0.00311
O20 0.00077 0.00290 0.00029
O21 0.00106 0.00427 0.00099
O22 -0.00393 0.00439 0.00066
O23 -0.00187 0.00343 -0.01112
O24 -0.00210 0.00171 -0.00321
Si1 0.00550 -0.00679 0.00771
Si2 0.00061 -0.00064 0.01657
Si3 0.00504 0.04930 0.03200
Si4 0.00274 0.00299 -0.00204
Si5 -0.03988 0.19739 -0.61389
Cu1 0.00204 -0.00185 0.00484
Cu2 -0.00270 0.00087 0.00027
Cu3 -0.00620 -0.00954 -0.01651
Cu4 -0.00188 -0.01791 -0.00560
Cu5 0.00782 0.00882 0.01907
Cu6 -0.00785 -0.00460 0.02259
Cu7 0.00166 -0.00207 0.00321
Cu8 -0.00162 -0.00284 -0.00360
Se1 0.00040 -0.00094 -0.00468
Se2 0.00152 0.00177 0.00930
Se3 0.01072 -0.01380 0.00450
Sr1 -0.00450 -0.02068 0.01993
Sr2 -0.00077 0.00094 0.00886
Sr3 0.00041 0.00135 0.00745
Sr4 0.00932 0.00600 -0.02248

Si5 moved by 0.00001 0.00448 -0.01431
O1 -0.00846 0.01319 0.00516
O2 0.05391 -0.06461 -0.18317
O3 0.00154 -0.00096 0.00448
O4 0.00130 0.00144 0.00696
O5 0.00300 0.00154 0.01331
O6 0.00416 0.00277 0.00988
O7 0.00206 0.00108 0.00402
O8 -0.00078 0.00135 0.00225
O9 0.00106 -0.00163 0.00117
O10 -0.00362 -0.00416 -0.00420
O11 0.00407 -0.00077 -0.00857
O12 0.01227 0.01397 -0.00434
O13 -0.00356 0.00118 0.00429
O14 0.00240 0.00284 0.00449
O15 -0.08123 0.15343 -0.12364
O16 0.11804 0.11106 -0.12841
O17 0.00409 -0.00473 0.00780
O18 -0.14012 -0.01235 -0.13460
O19 -0.00256 -0.00080 0.00782
O20 0.00738 0.00136 0.00578
O21 0.00002 -0.00388 -0.00707
O22 0.00234 -0.00672 -0.00021
O23 -0.00023 -0.00091 0.00329
O24 0.00211 -0.00137 0.00409
Si1 -0.00603 -0.00159 -0.01044
Si2 -0.00097 -0.00030 -0.01722
Si3 -0.00359 -0.05359 -0.03227
Si4 -0.00839 0.00330 -0.00153
Si5 0.03969 -0.20395 0.61524
Cu1 0.00199 0.00151 -0.00260
Cu2 0.00166 0.00063 -0.00135
Cu3 0.00403 0.01094 0.01767
Cu4 0.00329 0.01802 0.00461
Cu5 -0.00432 -0.00881 -0.01466
Cu6 0.00801 0.00273 -0.02339
Cu7 -0.00128 0.00077 -0.00278
Cu8 0.00190 0.00258 0.00581
Se1 0.00136 -0.00651 0.00222
Se2 -0.00224 0.00432 -0.00484
Se3 -0.01475 0.01716 -0.00569
Sr1 0.00473 0.02095 -0.02216
Sr2 -0.00095 -0.00034 -0.00711
Sr3 -0.00081 0.00038 -0.00990
Sr4 -0.00249 -0.01057 0.01981

Cu1 moved by 0.01500 -0.00001 0.00000
O1 0.00311 -0.00099 0.00159
O2 -0.00049 0.00045 -0.00007
O3 0.09887 0.00585 0.08510
O4 -0.00581 -0.00006 -0.00083
O5 0.00259 0.00104 0.00200
O6 -0.00637 0.00530 0.00353
O7 -0.00153 -0.00182 0.00181
O8 -0.00146 0.00281 -0.00057
O9 0.00247 -0.00327 -0.00064
O10 -0.00103 -0.00303 0.00045
O11 0.00046 0.00072 -0.00198
O12 -0.00152 -0.00057 0.00251
O13 -0.00467 0.00072 -0.00018
O14 0.00245 0.00157 -0.00082
O15 -0.00192 0.00072 -0.00168
O16 -0.00424 -0.00016 -0.00176
O17 0.00220 -0.00129 0.00266
O18 0.00055 -0.00009 -0.00188
O19 0.07613 0.01029 0.07074
O20 0.00240 -0.00243 0.00094
O21 0.00110 0.00064 -0.00371
O22 -0.00049 -0.00080 -0.00028
O23 -0.00145 0.00345 -0.00558
O24 0.00047 0.00022 0.00080
Si1 0.04019 0.01620 0.00539
Si2 0.04059 0.00324 -0.00411
Si3 0.00095 0.00247 -0.00917
Si4 -0.00302 0.00713 0.00018
Si5 0.00247 -0.00287 0.00304
Cu1 -0.25060 -0.03004 -0.15280
Cu2 0.00194 -0.01428 0.00140
Cu3 -0.00119 0.00076 0.00080
Cu4 0.00073 0.00011 -0.00010
Cu5 0.00163 0.00009 0.00258
Cu6 0.00022 -0.00112 0.00004
Cu7 0.00341 -0.00498 0.00362
Cu8 -0.00012 0.00005 0.00154
Se1 0.00180 -0.00285 0.00071
Se2 -0.00097 0.00720 0.00448
Se3 -0.00271 0.00115 0.00022
Sr1 0.00093 -0.00153 -0.00318
Sr2 -0.00029 -0.00302 -0.00635
Sr3 -0.00119 0.00468 -0.00320
Sr4 0.00342 -0.00169 0.00277

Cu1 moved by -0.01500 0.00001 0.00000
O1 -0.00140 0.00292 -0.00142
O2 -0.00051 -0.00171 -0.00317
O3 -0.09269 -0.00513 -0.08341
O4 0.00453 0.00005 -0.00033
O5 -0.00166 -0.00415 -0.00670
O6 0.00963 -0.00110 -0.00269
O7 -0.00045 -0.00141 0.00207
O8 0.00093 0.00422 0.00216
O9 -0.00012 0.00016 -0.00162
O10 -0.00249 -0.00053 0.00291
O11 0.00105 0.00125 0.00049
O12 0.00130 0.00347 0.00162
O13 -0.00320 0.00186 -0.00002
O14 0.00072 0.00231 0.00094
O15 -0.00078 0.00005 -0.00029
O16 -0.00362 -0.00069 -0.00082
O17 0.00161 -0.00220 0.00251
O18 -0.00035 -0.00075 -0.00104
O19 -0.08403 -0.01146 -0.06557
O20 0.00578 0.00663 0.00511
O21 -0.00009 -0.00029 -0.00233
O22 -0.00111 -0.00149 0.00081
O23 -0.00082 -0.00133 -0.00188
O24 -0.00045 0.00017 0.00014
Si1 -0.04149 -0.02500 -0.00843
Si2 -0.04029 -0.00421 0.00368
Si3 0.00069 -0.00685 0.00865
Si4 -0.00261 -0.00080 -0.00370
Si5 0.00125 0.00026 0.00397
Cu1 0.25408 0.03011 0.15382
Cu2 -0.00317 0.01613 -0.00264
Cu3 -0.00099 0.00032 0.00018
Cu4 0.00058 0.00007 -0.00096
Cu5 0.00190 0.00004 0.00171
Cu6 -0.00017 -0.00076 -0.00076
Cu7 -0.00303 0.00370 -0.00319
Cu8 0.00038 -0.00032 0.00069
Se1 -0.00004 -0.00461 -0.00325
Se2 0.00024 -0.00108 0.00006
Se3 -0.00122 0.00215 -0.00153
Sr1 -0.00063 0.00221 0.00066
Sr2 -0.00145 0.00363 0.00818
Sr3 0.00080 -0.00296 0.00077
Sr4 0.00339 -0.00292 -0.00537

Cu1 moved by -0.00398 0.01446 -0.00003
O1 0.00124 0.00246 -0.00104
O2 -0.00090 -0.00017 0.00000
O3 -0.01780 0.01538 -0.02010
O4 0.00032 0.00086 -0.00205
O5 -0.00026 -0.00092 -0.00438
O6 -0.00117 0.00334 -0.00158
O7 -0.00120 -0.00166 0.00242
O8 -0.00101 0.00353 0.00064
O9 0.00063 -0.00144 -0.00274
O10 -0.00157 -0.00187 0.00207
O11 0.00087 0.00091 0.00015
O12 -0.00035 0.00069 0.00301
O13 -0.00390 0.00117 0.00103
O14 0.00185 0.00243 0.00060
O15 -0.00154 0.00043 -0.00039
O16 -0.00416 -0.00044 -0.00053
O17 0.00196 -0.00259 0.00219
O18 0.00022 -0.00036 -0.00065
O19 -0.01765 0.00976 -0.01025
O20 0.00436 0.00257 0.00007
O21 -0.00008 0.00009 -0.00198
O22 -0.00061 -0.00111 0.00115
O23 -0.00369 0.00063 -0.00772
O24 0.00070 0.00012 0.00228
Si1 0.01064 -0.00635 0.01367
Si2 -0.00046 -0.00646 0.00941
Si3 0.00203 -0.00088 -0.00427
Si4 -0.00345 0.00514 -0.00133
Si5 0.00216 -0.00179 0.00167
Cu1 0.04058 -0.03834 0.02778
Cu2 -0.00708 0.00980 -0.00350
Cu3 -0.00105 0.00036 0.00013
Cu4 0.00062 0.00012 -0.00112
Cu5 0.00178 0.00001 0.00163
Cu6 0.00021 -0.00115 -0.00089
Cu7 -0.00077 -0.00026 -0.00088
Cu8 0.00012 -0.00005 0.00056
Se1 0.00095 -0.00367 -0.00250
Se2 -0.00024 0.00517 0.00313
Se3 -0.00212 0.00165 -0.00249
Sr1 -0.00257 0.00404 0.00222
Sr2 -0.00034 -0.00211 -0.00149
Sr3 -0.00056 0.00335 -0.00156
Sr4 0.00328 -0.00243 -0.00234

Cu1 moved by 0.00398 -0.01446 0.00003
O1 0.00043 -0.00050 0.00120
O2 -0.00007 -0.00108 -0.00329
O3 0.01902 -0.01476 0.01474
O4 -0.00154 -0.00083 0.00088
O5 0.00093 -0.00246 -0.00027
O6 0.00428 0.00086 0.00242
O7 -0.00078 -0.00157 0.00146
O8 0.00049 0.00351 0.00097
O9 0.00173 -0.00173 0.00049
O10 -0.00195 -0.00171 0.00129
O11 0.00064 0.00106 -0.00165
O12 0.00014 0.00222 0.00113
O13 -0.00396 0.00142 -0.00123
O14 0.00133 0.00147 -0.00046
O15 -0.00116 0.00033 -0.00159
O16 -0.00370 -0.00041 -0.00206
O17 0.00183 -0.00090 0.00297
O18 -0.00002 -0.00048 -0.00229
O19 0.01403 -0.01077 0.02122
O20 0.00384 0.00157 0.00597
O21 0.00109 0.00026 -0.00404
O22 -0.00099 -0.00118 -0.00061
O23 0.00175 0.00190 -0.00012
O24 -0.00068 0.00026 -0.00135
Si1 -0.01109 -0.00158 -0.01664
Si2 -0.00017 0.00517 -0.00990
Si3 -0.00036 -0.00369 0.00380
Si4 -0.00224 0.00127 -0.00222
Si5 0.00153 -0.00080 0.00540
Cu1 -0.03605 0.03770 -0.02468
Cu2 0.00546 -0.00787 0.00201
Cu3 -0.00113 0.00073 0.00085
Cu4 0.00068 0.00006 0.00005
Cu5 0.00176 0.00013 0.00266
Cu6 -0.00016 -0.00073 0.00017
Cu7 0.00112 -0.00098 0.00128
Cu8 0.00014 -0.00021 0.00166
Se1 0.00081 -0.00380 -0.00005
Se2 -0.00049 0.00092 0.00141
Se3 -0.00181 0.00165 0.00118
Sr1 0.00296 -0.00337 -0.00481
Sr2 -0.00134 0.00271 0.00317
Sr3 0.00016 -0.00164 -0.00086
Sr4 0.00353 -0.00218 -0.00024

Cu1 moved by -0.00001 -0.00448 0.01431
O1 0.00115 0.00118 0.00100
O2 0.00033 -0.00112 -0.00285
O3 0.08108 0.00051 0.09471
O4 -0.00485 -0.00274 0.00207
O5 0.00278 -0.00372 0.00257
O6 -0.00436 0.00118 0.00856
O7 -0.00076 -0.00165 0.00116
O8 0.00005 0.00285 -0.00020
O9 0.00171 -0.00008 0.00076
O10 -0.00155 -0.00248 0.00111
O11 0.00059 0.00086 -0.00245
O12 0.00057 0.00233 0.00108
O13 -0.00367 0.00205 0.00012
O14 0.00155 0.00150 0.00040
O15 -0.00127 -0.00037 -0.00204
O16 -0.00354 -0.00028 -0.00309
O17 0.00097 0.00018 0.00302
O18 0.00004 -0.00063 -0.00342
O19 0.04531 -0.00058 0.07645
O20 0.00338 -0.00045 0.00645
O21 0.00157 0.00058 -0.00487
O22 -0.00093 -0.00105 -0.00124
O23 0.00382 0.00128 0.00233
O24 -0.00075 0.00031 -0.00231
Si1 0.00264 0.01243 -0.03032
Si2 0.01044 0.00863 -0.01964
Si3 -0.00201 -0.00641 0.00228
Si4 -0.00313 0.00215 -0.00229
Si5 0.00072 0.00053 0.00831
Cu1 -0.13574 -0.00086 -0.16545
Cu2 0.00610 -0.01434 0.00263
Cu3 -0.00113 0.00089 0.00112
Cu4 0.00067 -0.00007 0.00048
Cu5 0.00171 0.00019 0.00293
Cu6 0.00012 -0.00096 0.00061
Cu7 0.00243 -0.00339 0.00331
Cu8 0.00009 -0.00015 0.00190
Se1 0.00079 -0.00314 0.00099
Se2 -0.00002 0.00289 0.00078
Se3 -0.00210 0.00152 0.00264
Sr1 -0.00091 0.00109 -0.00336
Sr2 -0.00811 0.00281 0.01223
Sr3 0.00026 -0.00224 -0.00132
Sr4 0.00400 -0.00131 0.00283

Cu1 moved by 0.00001 0.00448 -0.01431
O1 0.00055 0.00083 -0.00087
O2 -0.00128 -0.00015 -0.00044
O3 -0.07379 0.00089 -0.09615
O4 0.00363 0.00274 -0.00326
O5 -0.00216 0.00025 -0.00725
O6 0.00744 0.00303 -0.00776
O7 -0.00123 -0.00158 0.00273
O8 -0.00059 0.00417 0.00179
O9 0.00065 -0.00307 -0.00300
O10 -0.00196 -0.00109 0.00224
O11 0.00092 0.00111 0.00097
O12 -0.00080 0.00057 0.00306
O13 -0.00419 0.00055 -0.00032
O14 0.00163 0.00241 -0.00026
O15 -0.00143 0.00115 0.00008
O16 -0.00432 -0.00057 0.00052
O17 0.00283 -0.00365 0.00215
O18 0.00016 -0.00021 0.00051
O19 -0.05323 -0.00095 -0.06839
O20 0.00479 0.00462 -0.00040
O21 -0.00056 -0.00024 -0.00116
O22 -0.00067 -0.00125 0.00177
O23 -0.00586 0.00131 -0.01024
O24 0.00077 0.00007 0.00324
Si1 -0.00307 -0.02053 0.02736
Si2 -0.01100 -0.00981 0.01924
Si3 0.00368 0.00202 -0.00276
Si4 -0.00251 0.00421 -0.00124
Si5 0.00301 -0.00316 -0.00134
Cu1 0.13859 -0.00005 0.16692
Cu2 -0.00748 0.01615 -0.00377
Cu3 -0.00104 0.00019 -0.00015
Cu4 0.00063 0.00024 -0.00156
Cu5 0.00183 -0.00006 0.00135
Cu6 -0.00007 -0.00092 -0.00132
Cu7 -0.00205 0.00212 -0.00290
Cu8 0.00018 -0.00011 0.00032
Se1 0.00097 -0.00432 -0.00354
Se2 -0.00071 0.00315 0.00374
Se3 -0.00183 0.00179 -0.00396
Sr1 0.00118 -0.00036 0.00088
Sr2 0.00624 -0.00215 -0.01027
Sr3 -0.00065 0.00393 -0.00110
Sr4 0.00279 -0.00331 -0.00545

Cu2 moved by 0.01500 -0.00001 0.00000
O1 -0.00402 0.00423 -0.00060
O2 -0.00397 0.00316 -0.00010
O3 0.00072 -0.00052 -0.00222
O4 -0.00224 -0.00134 -0.00038
O5 -0.00361 0.00046 -0.00750
O6 0.00086 0.00302 -0.00040
O7 -0.00136 -0.00187 0.00279
O8 -0.00056 0.00354 0.00130
O9 0.01712 -0.02119 -0.01118
O10 -0.00004 -0.00211 -0.00421
O11 0.00062 0.00086 -0.00018
O12 -0.00797 -0.00106 0.00096
O13 -0.00394 0.00160 0.00086
O14 0.00217 0.00200 0.00051
O15 -0.00182 0.00045 -0.00071
O16 -0.00430 -0.00049 -0.00051
O17 0.00279 -0.00158 0.00279
O18 0.00039 -0.00011 -0.00077
O19 0.00277 -0.03200 0.00457
O20 -0.00070 0.00303 0.00116
O21 -0.00006 0.00060 -0.00092
O22 -0.00069 -0.00128 0.00094
O23 -0.00100 0.00277 -0.00278
O24 0.00061 0.00063 0.00229
Si1 0.00286 -0.00078 -0.00276
Si2 0.00511 0.00110 0.00102
Si3 0.02798 -0.01270 0.00319
Si4 0.01264 -0.00537 0.01880
Si5 0.00249 -0.00234 0.00091
Cu1 0.00463 -0.00608 0.00648
Cu2 -0.04420 0.05738 -0.00183
Cu3 -0.00109 0.00075 0.00006
Cu4 0.00044 0.00016 -0.00074
Cu5 0.00174 0.00005 0.00163
Cu6 0.00007 -0.00108 -0.00092
Cu7 0.00029 -0.00066 -0.00006
Cu8 -0.00180 0.00191 -0.00088
Se1 0.00167 -0.00354 -0.00251
Se2 -0.00124 0.00307 0.00248
Se3 -0.00145 0.00175 -0.00303
Sr1 -0.00380 0.00697 0.00155
Sr2 -0.00168 0.00096 -0.00120
Sr3 0.00048 -0.00095 -0.00724
Sr4 0.00312 -0.00345 -0.00062

Cu2 moved by -0.01500 0.00001 0.00000
O1 0.00617 -0.00177 0.00057
O2 0.00302 -0.00437 -0.00321
O3 0.00067 0.00102 -0.00290
O4 0.00101 0.00128 -0.00086
O5 0.00447 -0.00377 0.00288
O6 0.00215 0.00127 0.00124
O7 -0.00062 -0.00137 0.00108
O8 0.00002 0.00348 0.00027
O9 -0.01565 0.01974 0.00926
O10 -0.00346 -0.00145 0.00749
O11 0.00088 0.00111 -0.00133
O12 0.00755 0.00391 0.00308
O13 -0.00392 0.00099 -0.00105
O14 0.00101 0.00189 -0.00039
O15 -0.00088 0.00033 -0.00127
O16 -0.00356 -0.00036 -0.00207
O17 0.00103 -0.00191 0.00239
O18 -0.00019 -0.00073 -0.00216
O19 -0.00759 0.03164 0.00668
O20 0.00869 0.00117 0.00482
O21 0.00108 -0.00025 -0.00511
O22 -0.00090 -0.00102 -0.00042
O23 -0.00111 -0.00024 -0.00497
O24 -0.00058 -0.00025 -0.00135
Si1 -0.00324 -0.00766 -0.00015
Si2 -0.00562 -0.00227 -0.00163
Si3 -0.02618 0.00799 -0.00360
Si4 -0.01811 0.01195 -0.02206
Si5 0.00120 -0.00026 0.00613
Cu1 -0.00049 0.00550 -0.00414
Cu2 0.04457 -0.05814 0.00029
Cu3 -0.00109 0.00034 0.00091
Cu4 0.00087 0.00002 -0.00033
Cu5 0.00180 0.00009 0.00266
Cu6 -0.00001 -0.00081 0.00020
Cu7 0.00009 -0.00064 0.00048
Cu8 0.00205 -0.00215 0.00309
Se1 0.00008 -0.00391 0.00001
Se2 0.00049 0.00307 0.00204
Se3 -0.00249 0.00156 0.00172
Sr1 0.00400 -0.00623 -0.00403
Sr2 -0.00002 -0.00039 0.00294
Sr3 -0.00086 0.00275 0.00475
Sr4 0.00372 -0.00118 -0.00195

Cu2 moved by -0.00398 0.01446 -0.00003
O1 0.00803 0.00155 -0.00280
O2 0.00055 0.00096 -0.00228
O3 -0.00046 0.00201 -0.00255
O4 -0.00045 0.00143 -0.00024
O5 -0.00001 0.00153 -0.00318
O6 -0.00234 0.00212 0.00181
O7 -0.00101 -0.00147 0.00183
O8 -0.00035 0.00366 0.00097
O9 -0.04930 0.09779 0.02841
O10 -0.00118 -0.00455 0.00682
O11 0.00087 0.00065 -0.00045
O12 0.00048 0.00357 0.00391
O13 -0.00370 0.00160 0.00041
O14 0.00141 0.00225 0.00025
O15 -0.00181 -0.00054 -0.00080
O16 -0.00393 -0.00019 -0.00160
O17 0.00075 -0.00156 0.00174
O18 0.00038 -0.00068 -0.00188
O19 -0.00625 0.09287 0.02534
O20 0.00649 -0.00917 0.00297
O21 0.00070 0.00060 -0.00339
O22 -0.00081 -0.00100 0.00051
O23 -0.00210 -0.00410 0.00091
O24 0.00006 -0.00011 0.00036
Si1 0.01383 0.01869 -0.01188
Si2 0.00032 -0.00490 -0.00156
Si3 0.00008 -0.00772 -0.00035
Si4 -0.02400 0.01905 -0.02242
Si5 0.00145 -0.00046 0.00451
Cu1 -0.01298 0.00587 -0.01389
Cu2 0.06903 -0.22764 -0.01906
Cu3 -0.00112 0.00062 0.00046
Cu4 0.00056 -0.00011 -0.00110
Cu5 0.00179 0.00013 0.00222
Cu6 0.00005 -0.00094 -0.00037
Cu7 0.00004 -0.00020 0.00000
Cu8 -0.00005 -0.00126 0.00135
Se1 0.00093 -0.00396 -0.00158
Se2 -0.00004 0.00132 0.00164
Se3 -0.00201 0.00136 -0.00054
Sr1 0.00504 0.00876 -0.00240
Sr2 -0.00072 -0.00046 -0.00019
Sr3 -0.00164 0.00236 0.00464
Sr4 0.00343 0.00021 0.00346

Cu2 moved by 0.00398 -0.01446 0.00003
O1 -0.00634 0.00014 0.00297
O2 -0.00151 -0.00226 -0.00104
O3 0.00188 -0.00156 -0.00254
O4 -0.00086 -0.00150 -0.00094
O5 0.00085 -0.00492 -0.00142
O6 0.00542 0.00209 -0.00099
O7 -0.00097 -0.00177 0.00204
O8 -0.00019 0.00335 0.00060
O9 0.04669 -0.09220 -0.02808
O10 -0.00235 0.00109 -0.00347
O11 0.00064 0.00133 -0.00106
O12 -0.00085 -0.00065 0.00016
O13 -0.00419 0.00098 -0.00063
O14 0.00177 0.00165 -0.00014
O15 -0.00088 0.00131 -0.00117
O16 -0.00392 -0.00067 -0.00099
O17 0.00306 -0.00191 0.00343
O18 -0.00019 -0.00017 -0.00105
O19 0.00312 -0.10364 -0.01573
O20 0.00162 0.01342 0.00305
O21 0.00032 -0.00026 -0.00265
O22 -0.00079 -0.00129 0.00001
O23 0.00004 0.00663 -0.00875
O24 -0.00004 0.00050 0.00057
Si1 -0.01453 -0.02741 0.00923
Si2 -0.00072 0.00387 0.00094
Si3 0.00157 0.00320 -0.00004
Si4 0.01813 -0.01254 0.01872
Si5 0.00224 -0.00212 0.00254
Cu1 0.01771 -0.00675 0.01677
Cu2 -0.06592 0.23143 0.01623
Cu3 -0.00106 0.00047 0.00051
Cu4 0.00074 0.00030 0.00005
Cu5 0.00175 0.00001 0.00207
Cu6 0.00000 -0.00094 -0.00034
Cu7 0.00033 -0.00110 0.00043
Cu8 0.00032 0.00100 0.00088
Se1 0.00082 -0.00349 -0.00094
Se2 -0.00068 0.00483 0.00292
Se3 -0.00192 0.00194 -0.00076
Sr1 -0.00472 -0.00799 -0.00014
Sr2 -0.00100 0.00106 0.00193
Sr3 0.00123 -0.00062 -0.00704
Sr4 0.00339 -0.00487 -0.00615

Cu2 moved by -0.00001 -0.00448 0.01431
O1 -0.00018 -0.00038 0.00475
O2 0.00118 -0.00323 -0.00195
O3 0.00227 -0.00049 -0.00254
O4 0.00036 0.00097 -0.00075
O5 0.00445 -0.00463 0.00168
O6 0.00267 0.00252 0.00054
O7 -0.00071 -0.00155 0.00124
O8 -0.00008 0.00331 0.00010
O9 0.01116 -0.01821 0.00670
O10 -0.00280 -0.00210 0.00469
O11 0.00077 0.00126 -0.00146
O12 0.00654 0.00156 0.00327
O13 -0.00357 0.00185 0.00068
O14 0.00130 0.00201 0.00054
O15 -0.00085 0.00079 -0.00088
O16 -0.00378 -0.00055 -0.00155
O17 0.00151 -0.00109 0.00269
O18 -0.00010 -0.00053 -0.00172
O19 -0.00013 -0.01496 0.00993
O20 0.00627 0.00495 0.00382
O21 0.00100 -0.00001 -0.00409
O22 -0.00068 -0.00123 -0.00067
O23 -0.00075 0.00216 -0.00481
O24 -0.00039 -0.00004 -0.00086
Si1 -0.00397 -0.01434 0.00342
Si2 -0.00478 -0.00039 -0.00194
Si3 -0.01197 0.00504 -0.00268
Si4 -0.00040 -0.00338 -0.00429
Si5 0.00144 -0.00105 0.00440
Cu1 0.00858 -0.00399 0.00798
Cu2 -0.01893 0.04978 -0.02920
Cu3 -0.00124 0.00039 0.00076
Cu4 0.00095 0.00023 -0.00016
Cu5 0.00190 0.00001 0.00231
Cu6 0.00016 -0.00093 -0.00017
Cu7 0.00037 -0.00098 0.00057
Cu8 0.00190 0.00096 -0.00028
Se1 0.00013 -0.00359 0.00018
Se2 -0.00061 0.00203 0.00057
Se3 -0.00290 0.00192 0.00156
Sr1 0.00067 -0.00599 -0.00367
Sr2 0.00014 0.00013 0.00247
Sr3 -0.00069 0.00320 0.00132
Sr4 0.00379 -0.00146 -0.00247

Cu2 moved by 0.00001 0.00448 -0.01431
O1 0.00214 0.00236 -0.00469
O2 -0.00214 0.00195 -0.00137
O3 -0.00089 0.00099 -0.00258
O4 -0.00154 -0.00097 -0.00048
O5 -0.00360 0.00123 -0.00623
O6 0.00036 0.00178 0.00033
O7 -0.00127 -0.00169 0.00263
O8 -0.00046 0.00371 0.00146
O9 -0.00890 0.01477 -0.00864
O10 -0.00071 -0.00136 -0.00145
O11 0.00074 0.00071 -0.00006
O12 -0.00688 0.00131 0.00080
O13 -0.00430 0.00073 -0.00087
O14 0.00187 0.00188 -0.00040
O15 -0.00185 -0.00003 -0.00112
O16 -0.00407 -0.00031 -0.00106
O17 0.00230 -0.00240 0.00250
O18 0.00030 -0.00032 -0.00123
O19 -0.00359 0.01416 0.00106
O20 0.00176 -0.00074 0.00217
O21 0.00001 0.00036 -0.00196
O22 -0.00092 -0.00105 0.00120
O23 -0.00135 0.00035 -0.00294
O24 0.00041 0.00043 0.00180
Si1 0.00355 0.00589 -0.00636
Si2 0.00426 -0.00074 0.00115
Si3 0.01360 -0.00955 0.00226
Si4 -0.00503 0.00961 0.00113
Si5 0.00225 -0.00153 0.00269
Cu1 -0.00436 0.00333 -0.00567
Cu2 0.01754 -0.04730 0.02777
Cu3 -0.00093 0.00071 0.00022
Cu4 0.00034 -0.00005 -0.00088
Cu5 0.00163 0.00013 0.00198
Cu6 -0.00011 -0.00095 -0.00053
Cu7 0.00001 -0.00033 -0.00014
Cu8 -0.00167 -0.00127 0.00259
Se1 0.00162 -0.00385 -0.00266
Se2 -0.00013 0.00412 0.00393
Se3 -0.00102 0.00137 -0.00287
Sr1 -0.00045 0.00664 0.00118
Sr2 -0.00183 0.00043 -0.00073
Sr3 0.00027 -0.00137 -0.00379
Sr4 0.00303 -0.00318 -0.00011

Cu3 moved by 0.01500 -0.00001 0.00000
O1 0.00162 0.00115 -0.00024
O2 0.00084 -0.00218 -0.00121
O3 0.00108 0.00033 -0.00236
O4 -0.00101 -0.00005 0.00009
O5 0.00057 -0.00159 -0.00243
O6 0.00151 0.00217 0.00051
O7 -0.00476 -0.00409 0.00486
O8 -0.00155 0.00620 0.00447
O9 0.00088 -0.00152 -0.00082
O10 -0.00203 -0.00235 0.00023
O11 0.00623 -0.00030 0.00990
O12 -0.00151 0.00173 0.00116
O13 -0.00337 0.00105 0.00006
O14 0.00165 0.00183 0.00004
O15 0.02017 0.02424 0.02594
O16 -0.00329 0.00027 -0.00121
O17 0.00218 -0.00161 0.00246
O18 0.00149 -0.00061 -0.00082
O19 -0.00184 -0.00049 0.00547
O20 0.00370 0.00174 0.00259
O21 -0.00201 0.00201 -0.00084
O22 0.01713 0.01162 0.02755
O23 -0.00122 0.00122 -0.00418
O24 -0.00215 -0.00147 -0.00100
Si1 -0.00008 -0.00376 -0.00125
Si2 -0.00043 -0.00071 -0.00078
Si3 0.00017 -0.00332 0.00052
Si4 0.00026 0.00331 -0.00209
Si5 -0.00596 -0.00751 -0.00356
Cu1 0.00191 -0.00016 0.00109
Cu2 -0.00053 0.00072 -0.00070
Cu3 -0.06152 -0.04373 -0.03763
Cu4 0.00342 -0.00466 0.00163
Cu5 0.00404 -0.00069 0.00465
Cu6 -0.00033 -0.00175 -0.00013
Cu7 -0.00059 -0.00101 -0.00026
Cu8 0.01110 0.00455 -0.00466
Se1 0.00677 0.00006 -0.02588
Se2 -0.00128 0.00270 0.00240
Se3 -0.00124 0.01149 -0.00256
Sr1 -0.00093 0.00022 -0.00255
Sr2 0.00171 -0.00030 0.00225
Sr3 0.00021 0.00182 -0.00098
Sr4 0.00898 0.00338 0.00029

Cu3 moved by -0.01500 0.00001 0.00000
O1 0.00003 0.00082 0.00039
O2 -0.00190 0.00105 -0.00208
O3 0.00027 0.00016 -0.00278
O4 -0.00030 0.00000 -0.00123
O5 0.00025 -0.00177 -0.00217
O6 0.00159 0.00205 0.00033
O7 0.00274 0.00085 -0.00092
O8 0.00097 0.00084 -0.00283
O9 0.00149 -0.00162 -0.00146
O10 -0.00143 -0.00122 0.00304
O11 -0.00398 0.00214 -0.01128
O12 0.00135 0.00123 0.00293
O13 -0.00450 0.00154 -0.00024
O14 0.00153 0.00208 0.00009
O15 -0.02357 -0.02288 -0.02758
O16 -0.00455 -0.00101 -0.00147
O17 0.00163 -0.00188 0.00271
O18 -0.00133 -0.00041 -0.00219
O19 -0.00178 -0.00011 0.00543
O20 0.00453 0.00245 0.00342
O21 0.00302 -0.00166 -0.00512
O22 -0.01848 -0.01454 -0.02748
O23 -0.00087 0.00128 -0.00367
O24 0.00212 0.00167 0.00187
Si1 -0.00057 -0.00457 -0.00147
Si2 0.00009 -0.00033 0.00007
Si3 0.00139 -0.00130 -0.00091
Si4 -0.00598 0.00300 -0.00132
Si5 0.01009 0.00446 0.01091
Cu1 0.00211 -0.00018 0.00118
Cu2 -0.00053 0.00078 -0.00036
Cu3 0.05949 0.04553 0.03876
Cu4 -0.00210 0.00473 -0.00267
Cu5 -0.00054 0.00088 -0.00045
Cu6 0.00039 -0.00014 -0.00057
Cu7 0.00095 -0.00029 0.00069
Cu8 -0.01152 -0.00538 0.00724
Se1 -0.00500 -0.00746 0.02288
Se2 0.00054 0.00341 0.00212
Se3 -0.00272 -0.00768 0.00106
Sr1 0.00131 0.00058 -0.00003
Sr2 -0.00336 0.00087 -0.00048
Sr3 -0.00061 -0.00007 -0.00145
Sr4 -0.00225 -0.00792 -0.00288

Cu3 moved by -0.00398 0.01446 -0.00003
O1 0.00089 0.00049 0.00093
O2 0.00052 -0.00448 -0.00342
O3 0.00068 0.00014 -0.00337
O4 -0.00100 0.00006 -0.00176
O5 0.00043 -0.00204 -0.00284
O6 0.00146 0.00135 -0.00117
O7 0.00166 0.00071 0.00072
O8 0.00025 0.00209 -0.00058
O9 0.00125 -0.00099 -0.00140
O10 -0.00103 -0.00038 0.00195
O11 0.00084 0.00085 -0.00592
O12 0.00008 0.00105 0.00281
O13 -0.00431 0.00139 -0.00033
O14 0.00168 0.00295 -0.00102
O15 0.01217 0.06298 0.05931
O16 -0.00527 -0.00373 0.00171
O17 0.00178 -0.00158 0.00217
O18 -0.00457 0.00336 0.00366
O19 -0.00222 -0.00062 0.00481
O20 0.00305 0.00294 0.00208
O21 0.00250 0.00134 -0.00135
O22 0.01747 0.04398 0.05531
O23 -0.00125 0.00101 -0.00514
O24 0.00152 0.00039 0.00122
Si1 0.00078 -0.00393 0.00069
Si2 -0.00028 0.00036 0.00135
Si3 0.00041 0.00136 0.00068
Si4 -0.00312 0.00137 -0.00238
Si5 -0.00255 0.03381 0.00579
Cu1 0.00224 -0.00030 0.00146
Cu2 -0.00033 0.00088 -0.00061
Cu3 -0.02772 -0.16525 -0.12858
Cu4 0.00071 0.00289 -0.00159
Cu5 0.00138 -0.00120 -0.00054
Cu6 0.00058 -0.00096 -0.00103
Cu7 0.00043 -0.00028 0.00072
Cu8 0.00234 0.00061 -0.00145
Se1 -0.00296 -0.00724 0.00824
Se2 -0.00006 0.00277 0.00268
Se3 -0.00359 0.02670 0.00397
Sr1 -0.00118 -0.00293 0.00237
Sr2 0.00001 0.00013 0.00336
Sr3 -0.00045 0.00059 -0.00077
Sr4 0.00480 -0.00268 -0.00273

Cu3 moved by 0.00398 -0.01446 0.00003
O1 0.00077 0.00153 -0.00083
O2 -0.00159 0.00331 0.00012
O3 0.00065 0.00035 -0.00177
O4 -0.00031 -0.00011 0.00060
O5 0.00037 -0.00131 -0.00178
O6 0.00164 0.00287 0.00199
O7 -0.00364 -0.00395 0.00318
O8 -0.00080 0.00494 0.00216
O9 0.00113 -0.00217 -0.00086
O10 -0.00242 -0.00320 0.00133
O11 0.00072 0.00115 0.00448
O12 -0.00028 0.00189 0.00130
O13 -0.00357 0.00119 0.00014
O14 0.00149 0.00096 0.00116
O15 -0.01342 -0.05957 -0.05718
O16 -0.00257 0.00302 -0.00436
O17 0.00202 -0.00192 0.00300
O18 0.00440 -0.00409 -0.00671
O19 -0.00141 0.00004 0.00609
O20 0.00516 0.00127 0.00394
O21 -0.00163 -0.00107 -0.00459
O22 -0.02051 -0.04723 -0.05772
O23 -0.00084 0.00150 -0.00271
O24 -0.00165 -0.00023 -0.00045
Si1 -0.00142 -0.00441 -0.00341
Si2 -0.00006 -0.00139 -0.00204
Si3 0.00123 -0.00599 -0.00106
Si4 -0.00256 0.00495 -0.00111
Si5 0.00655 -0.03596 0.00171
Cu1 0.00177 -0.00004 0.00080
Cu2 -0.00074 0.00061 -0.00045
Cu3 0.02621 0.16385 0.12851
Cu4 0.00055 -0.00273 0.00052
Cu5 0.00199 0.00152 0.00461
Cu6 -0.00050 -0.00092 0.00033
Cu7 -0.00007 -0.00101 -0.00029
Cu8 -0.00217 -0.00093 0.00371
Se1 0.00466 -0.00023 -0.01071
Se2 -0.00066 0.00335 0.00185
Se3 -0.00025 -0.02327 -0.00549
Sr1 0.00151 0.00373 -0.00490
Sr2 -0.00168 0.00043 -0.00159
Sr3 0.00004 0.00117 -0.00165
Sr4 0.00189 -0.00194 0.00012

Cu3 moved by -0.00001 -0.00448 0.01431
O1 0.00148 0.00157 -0.00019
O2 0.00144 -0.00330 -0.00245
O3 0.00064 0.00042 -0.00365
O4 -0.00102 -0.00014 -0.00176
O5 0.00005 -0.00119 -0.00402
O6 0.00161 0.00164 -0.00079
O7 -0.00158 -0.00263 0.00207
O8 -0.00014 0.00427 0.00060
O9 0.00118 -0.00155 -0.00212
O10 -0.00411 -0.00095 0.00322
O11 -0.00225 0.00075 0.00041
O12 -0.00036 0.00175 0.00213
O13 -0.00399 0.00128 -0.00076
O14 0.00206 0.00199 0.00066
O15 0.01479 0.03973 0.06400
O16 -0.00413 -0.00464 0.00327
O17 0.00171 -0.00130 0.00171
O18 0.00463 -0.00377 0.00109
O19 -0.00200 -0.00028 0.00480
O20 0.00318 0.00166 0.00156
O21 -0.00255 -0.00179 0.00046
O22 0.02623 0.03464 0.08246
O23 -0.00121 0.00127 -0.00567
O24 -0.00102 -0.00393 -0.00199
Si1 0.00011 -0.00351 0.00105
Si2 -0.00026 -0.00065 0.00177
Si3 0.00226 -0.00311 0.00187
Si4 -0.00182 0.00322 -0.00014
Si5 -0.00708 0.00803 -0.00730
Cu1 0.00224 -0.00041 0.00158
Cu2 -0.00100 0.00057 -0.00026
Cu3 -0.02365 -0.08193 -0.14854
Cu4 -0.00025 0.00062 -0.00179
Cu5 0.00159 0.00008 0.00105
Cu6 -0.00021 -0.00069 -0.00161
Cu7 0.00025 -0.00070 0.00060
Cu8 -0.00292 -0.00382 0.00196
Se1 -0.00479 -0.00477 0.00242
Se2 -0.00037 0.00268 0.00383
Se3 -0.00337 0.01831 -0.00840
Sr1 -0.00237 0.00031 0.00573
Sr2 0.00061 0.00008 0.00385
Sr3 0.00005 0.00127 0.00090
Sr4 0.00635 -0.00114 -0.00362

Cu3 moved by 0.00001 0.00448 -0.01431
O1 0.00018 0.00041 0.00034
O2 -0.00247 0.00213 -0.00084
O3 0.00069 0.00007 -0.00149
O4 -0.00029 0.00009 0.00059
O5 0.00076 -0.00216 -0.00060
O6 0.00149 0.00258 0.00161
O7 -0.00034 -0.00056 0.00182
O8 -0.00040 0.00269 0.00097
O9 0.00120 -0.00161 -0.00014
O10 0.00062 -0.00264 0.00008
O11 0.00378 0.00122 -0.00184
O12 0.00019 0.00119 0.00198
O13 -0.00388 0.00132 0.00056
O14 0.00111 0.00192 -0.00058
O15 -0.01683 -0.03618 -0.06471
O16 -0.00370 0.00383 -0.00590
O17 0.00209 -0.00219 0.00345
O18 -0.00440 0.00282 -0.00410
O19 -0.00162 -0.00031 0.00610
O20 0.00502 0.00254 0.00445
O21 0.00349 0.00227 -0.00636
O22 -0.02926 -0.04039 -0.08477
O23 -0.00087 0.00124 -0.00218
O24 0.00098 0.00418 0.00289
Si1 -0.00075 -0.00482 -0.00376
Si2 -0.00008 -0.00039 -0.00245
Si3 -0.00061 -0.00153 -0.00224
Si4 -0.00387 0.00312 -0.00333
Si5 0.01095 -0.01094 0.01453
Cu1 0.00178 0.00006 0.00068
Cu2 -0.00007 0.00092 -0.00079
Cu3 0.02262 0.08387 0.15100
Cu4 0.00152 -0.00042 0.00070
Cu5 0.00178 0.00019 0.00312
Cu6 0.00027 -0.00121 0.00092
Cu7 0.00013 -0.00060 -0.00017
Cu8 0.00285 0.00329 0.00033
Se1 0.00653 -0.00270 -0.00492
Se2 -0.00036 0.00343 0.00069
Se3 -0.00046 -0.01473 0.00694
Sr1 0.00265 0.00049 -0.00814
Sr2 -0.00231 0.00051 -0.00209
Sr3 -0.00045 0.00047 -0.00332
Sr4 0.00039 -0.00352 0.00099

Cu4 moved by 0.01500 -0.00001 0.00000
O1 -0.00134 0.00166 -0.00082
O2 -0.00094 -0.00055 -0.00231
O3 0.00055 0.00008 -0.00253
O4 -0.00048 -0.00019 -0.00075
O5 -0.00002 -0.00192 -0.00166
O6 0.00158 0.00201 0.00040
O7 0.00110 -0.00085 -0.00061
O8 0.00087 0.00106 0.00322
O9 0.00186 -0.00136 -0.00137
O10 0.00034 -0.00120 0.00205
O11 0.00968 -0.00943 -0.00493
O12 0.00027 0.00291 0.00200
O13 -0.00403 0.00148 -0.00036
O14 0.00164 0.00193 0.00000
O15 -0.00257 -0.00079 -0.00082
O16 0.00566 -0.01459 -0.00280
O17 0.00176 -0.00163 0.00250
O18 -0.00017 -0.00038 -0.00152
O19 -0.00174 -0.00014 0.00542
O20 0.00438 0.00275 0.00330
O21 -0.00179 -0.00124 -0.00068
O22 -0.00087 -0.00220 0.00236
O23 -0.00095 0.00130 -0.00373
O24 0.00167 0.00070 0.00401
Si1 -0.00054 -0.00438 -0.00147
Si2 -0.00025 -0.00023 -0.00046
Si3 0.00476 -0.00137 -0.00366
Si4 -0.00715 0.00033 -0.00158
Si5 0.00506 0.00417 0.00248
Cu1 0.00208 -0.00018 0.00115
Cu2 -0.00075 0.00060 -0.00026
Cu3 0.00171 0.00138 -0.00016
Cu4 -0.03641 0.01999 -0.00799
Cu5 0.00151 -0.00011 0.00201
Cu6 -0.00047 -0.00167 0.00014
Cu7 0.00029 -0.00061 0.00045
Cu8 0.01141 0.00403 0.00573
Se1 -0.00126 -0.00507 0.01132
Se2 -0.00013 0.00293 0.00234
Se3 0.00206 0.00321 -0.00730
Sr1 0.00082 0.00107 -0.00051
Sr2 -0.00124 0.00108 0.00031
Sr3 -0.00026 0.00029 -0.00119
Sr4 0.00232 -0.00489 -0.00172

Cu4 moved by -0.01500 0.00001 0.00000
O1 0.00296 0.00032 0.00097
O2 -0.00007 -0.00075 -0.00096
O3 0.00078 0.00041 -0.00261
O4 -0.00082 0.00013 -0.00038
O5 0.00083 -0.00146 -0.00291
O6 0.00152 0.00221 0.00041
O7 -0.00309 -0.00239 0.00446
O8 -0.00129 0.00587 -0.00166
O9 0.00053 -0.00178 -0.00086
O10 -0.00381 -0.00236 0.00127
O11 -0.00823 0.01176 0.00318
O12 -0.00044 -0.00001 0.00203
O13 -0.00384 0.00113 0.00017
O14 0.00153 0.00196 0.00013
O15 -0.00016 0.00146 -0.00109
O16 -0.01404 0.01400 0.00007
O17 0.00204 -0.00185 0.00267
O18 0.00030 -0.00048 -0.00145
O19 -0.00189 -0.00046 0.00548
O20 0.00381 0.00149 0.00274
O21 0.00263 0.00161 -0.00525
O22 -0.00079 -0.00016 -0.00186
O23 -0.00113 0.00121 -0.00409
O24 -0.00165 -0.00029 -0.00306
Si1 -0.00009 -0.00397 -0.00126
Si2 -0.00011 -0.00078 -0.00025
Si3 -0.00304 -0.00315 0.00323
Si4 0.00140 0.00590 -0.00201
Si5 -0.00112 -0.00666 0.00449
Cu1 0.00193 -0.00016 0.00111
Cu2 -0.00032 0.00090 -0.00080
Cu3 -0.00382 -0.00031 0.00117
Cu4 0.03706 -0.02044 0.00648
Cu5 0.00202 0.00025 0.00228
Cu6 0.00051 -0.00022 -0.00076
Cu7 0.00010 -0.00069 -0.00001
Cu8 -0.01010 -0.00388 -0.00296
Se1 0.00308 -0.00258 -0.01343
Se2 -0.00060 0.00318 0.00218
Se3 -0.00584 0.00017 0.00589
Sr1 -0.00052 -0.00033 -0.00200
Sr2 -0.00050 -0.00047 0.00141
Sr3 -0.00014 0.00143 -0.00126
Sr4 0.00444 0.00020 -0.00091

Cu4 moved by -0.00398 0.01446 -0.00003
O1 0.00135 0.00171 0.00013
O2 -0.00261 0.00120 0.00201
O3 0.00074 0.00025 -0.00247
O4 -0.00043 0.00009 -0.00015
O5 0.00088 -0.00090 -0.00244
O6 0.00170 0.00206 0.00068
O7 -0.00401 -0.00503 0.00506
O8 -0.00050 0.00541 0.00215
O9 0.00061 -0.00152 -0.00180
O10 -0.00324 -0.00151 0.00206
O11 -0.01510 0.09196 -0.00623
O12 0.00128 0.00029 0.00148
O13 -0.00401 0.00146 0.00057
O14 0.00108 0.00151 -0.00023
O15 -0.00133 -0.00728 0.00104
O16 -0.01341 0.10158 -0.01105
O17 0.00173 -0.00175 0.00247
O18 -0.00484 -0.00399 -0.00160
O19 -0.00190 -0.00057 0.00572
O20 0.00438 0.00099 0.00230
O21 0.00254 0.00133 -0.00463
O22 -0.00049 0.00127 -0.00060
O23 -0.00111 0.00111 -0.00387
O24 0.00011 0.00072 -0.00011
Si1 -0.00033 -0.00325 -0.00134
Si2 -0.00043 -0.00081 -0.00078
Si3 -0.00160 -0.00837 -0.00087
Si4 -0.00058 0.00455 0.00264
Si5 0.01658 0.01546 -0.00857
Cu1 0.00201 -0.00013 0.00098
Cu2 -0.00041 0.00060 -0.00052
Cu3 -0.00638 0.00189 0.00168
Cu4 0.03089 -0.22687 0.04122
Cu5 0.00296 0.00110 0.00266
Cu6 -0.00010 0.00135 0.01061
Cu7 -0.00025 -0.00096 -0.00053
Cu8 0.00147 -0.00204 0.00002
Se1 -0.00527 0.01650 -0.03962
Se2 -0.00038 0.00292 0.00219
Se3 -0.00340 -0.00135 0.00375
Sr1 0.00034 0.00101 -0.00150
Sr2 0.00046 0.00006 0.00030
Sr3 -0.00015 0.00143 -0.00129
Sr4 0.00114 0.00650 -0.00149

Cu4 moved by 0.00398 -0.01446 0.00003
O1 0.00031 0.00026 0.00002
O2 0.00163 -0.00252 -0.00530
O3 0.00058 0.00024 -0.00269
O4 -0.00087 -0.00015 -0.00101
O5 -0.00006 -0.00246 -0.00217
O6 0.00140 0.00214 0.00011
O7 0.00208 0.00180 -0.00119
O8 0.00006 0.00161 -0.00085
O9 0.00176 -0.00162 -0.00045
O10 -0.00027 -0.00203 0.00129
O11 0.01475 -0.08068 0.00285
O12 -0.00143 0.00258 0.00264
O13 -0.00386 0.00112 -0.00081
O14 0.00209 0.00238 0.00037
O15 -0.00135 0.00800 -0.00299
O16 0.00549 -0.11266 0.00913
O17 0.00206 -0.00173 0.00269
O18 0.00502 0.00314 -0.00133
O19 -0.00174 -0.00003 0.00516
O20 0.00380 0.00323 0.00371
O21 -0.00151 -0.00098 -0.00137
O22 -0.00115 -0.00355 0.00114
O23 -0.00097 0.00140 -0.00397
O24 -0.00008 -0.00032 0.00108
Si1 -0.00030 -0.00509 -0.00135
Si2 0.00007 -0.00021 0.00012
Si3 0.00325 0.00383 0.00049
Si4 -0.00510 0.00171 -0.00611
Si5 -0.01299 -0.01823 0.01571
Cu1 0.00201 -0.00021 0.00128
Cu2 -0.00066 0.00089 -0.00054
Cu3 0.00415 -0.00079 -0.00070
Cu4 -0.02751 0.22800 -0.03998
Cu5 0.00059 -0.00095 0.00162
Cu6 0.00016 -0.00334 -0.01157
Cu7 0.00065 -0.00032 0.00098
Cu8 -0.00123 0.00177 0.00219
Se1 0.00684 -0.02358 0.03644
Se2 -0.00033 0.00319 0.00235
Se3 -0.00052 0.00464 -0.00516
Sr1 -0.00005 -0.00029 -0.00098
Sr2 -0.00219 0.00054 0.00143
Sr3 -0.00026 0.00030 -0.00114
Sr4 0.00569 -0.01110 -0.00112

Cu4 moved by -0.00001 -0.00448 0.01431
O1 0.00525 0.00077 -0.00124
O2 0.00194 0.00398 -0.00002
O3 -0.00007 0.00139 -0.00567
O4 -0.00100 0.00069 -0.00440
O5 0.00100 0.00223 -0.00975
O6 0.00181 0.00168 -0.00148
O7 0.00196 0.00117 0.00056
O8 -0.00291 0.00541 -0.00310
O9 -0.00130 -0.00277 -0.00452
O10 -0.00413 -0.00421 0.00332
O11 0.00277 -0.02765 0.01957
O12 -0.00264 0.00062 0.00220
O13 -0.00442 0.00105 -0.00101
O14 0.00191 0.00212 -0.00095
O15 -0.00259 0.00140 0.00143
O16 -0.00520 -0.04433 0.01019
O17 0.00139 -0.00120 0.00129
O18 0.00193 0.00075 0.00144
O19 -0.00203 -0.00029 0.00477
O20 0.00460 -0.00307 -0.00026
O21 -0.00040 -0.00033 -0.00093
O22 -0.00165 -0.00192 0.00188
O23 -0.00105 0.00101 -0.00681
O24 0.00051 -0.00011 0.00136
Si1 -0.00019 -0.00247 0.00243
Si2 0.00111 -0.00259 0.00571
Si3 -0.01536 -0.01169 0.01219
Si4 0.00907 0.01804 0.00859
Si5 -0.00148 -0.01290 0.00026
Cu1 0.00241 -0.00065 0.00205
Cu2 -0.00075 0.00018 -0.00040
Cu3 0.00238 -0.00042 -0.00122
Cu4 -0.01175 0.10582 -0.06385
Cu5 0.00125 -0.00034 0.00160
Cu6 -0.00001 0.00302 -0.00237
Cu7 0.00238 0.00085 0.00414
Cu8 0.00571 0.00110 0.00105
Se1 0.01007 -0.04015 0.02085
Se2 0.00037 0.00326 0.00431
Se3 0.00031 0.00384 -0.00426
Sr1 0.00017 0.00148 -0.00024
Sr2 -0.00426 -0.00003 0.00466
Sr3 -0.00028 0.00039 0.00199
Sr4 0.00319 -0.00517 -0.00533

Cu4 moved by 0.00001 0.00448 -0.01431
O1 -0.00350 0.00118 0.00141
O2 -0.00289 -0.00519 -0.00316
O3 0.00141 -0.00090 0.00052
O4 -0.00031 -0.00077 0.00326
O5 -0.00015 -0.00556 0.00508
O6 0.00129 0.00255 0.00229
O7 -0.00393 -0.00445 0.00320
O8 0.00262 0.00142 0.00427
O9 0.00364 -0.00040 0.00226
O10 0.00057 0.00062 0.00009
O11 -0.00191 0.03224 -0.02170
O12 0.00228 0.00251 0.00262
O13 -0.00345 0.00159 0.00080
O14 0.00127 0.00177 0.00105
O15 -0.00015 -0.00070 -0.00329
O16 -0.00273 0.04217 -0.01374
O17 0.00241 -0.00228 0.00387
O18 -0.00181 -0.00162 -0.00436
O19 -0.00161 -0.00031 0.00615
O20 0.00359 0.00723 0.00628
O21 0.00142 0.00072 -0.00514
O22 0.00003 -0.00039 -0.00138
O23 -0.00104 0.00150 -0.00103
O24 -0.00049 0.00050 -0.00043
Si1 -0.00043 -0.00586 -0.00516
Si2 -0.00146 0.00154 -0.00639
Si3 0.01668 0.00698 -0.01243
Si4 -0.01452 -0.01147 -0.01201
Si5 0.00537 0.01033 0.00649
Cu1 0.00160 0.00030 0.00021
Cu2 -0.00032 0.00131 -0.00067
Cu3 -0.00452 0.00152 0.00220
Cu4 0.01403 -0.10793 0.06381
Cu5 0.00230 0.00048 0.00271
Cu6 0.00006 -0.00506 0.00185
Cu7 -0.00203 -0.00219 -0.00377
Cu8 -0.00543 -0.00136 0.00112
Se1 -0.00867 0.03381 -0.02311
Se2 -0.00110 0.00284 0.00024
Se3 -0.00426 -0.00053 0.00303
Sr1 0.00011 -0.00075 -0.00231
Sr2 0.00260 0.00065 -0.00293
Sr3 -0.00012 0.00133 -0.00441
Sr4 0.00357 0.00055 0.00262

Cu5 moved by 0.01500 -0.00001 0.00000
O1 0.00080 0.00130 -0.00006
O2 0.00033 0.00072 0.00009
O3 0.00023 0.00015 -0.00241
O4 -0.00090 -0.00058 -0.00253
O5 0.00012 -0.00156 -0.00224
O6 0.00128 0.00176 0.00028
O7 -0.00690 -0.00751 0.00549
O8 -0.00045 -0.00188 -0.00087
O9 0.00136 -0.00166 -0.00112
O10 -0.00139 -0.00219 0.00208
O11 -0.00180 -0.00121 0.00286
O12 -0.00012 0.00143 0.00222
O13 -0.00561 -0.00033 -0.00181
O14 0.01809 0.00206 -0.00835
O15 -0.00007 -0.00024 0.00019
O16 -0.00195 0.00163 -0.00200
O17 0.00169 -0.00304 0.00414
O18 0.02025 -0.01054 -0.03937
O19 -0.00172 -0.00018 0.00561
O20 0.00399 0.00208 0.00309
O21 0.00068 0.00122 -0.00277
O22 -0.00093 -0.00022 0.00064
O23 -0.00122 0.00115 -0.00426
O24 0.00113 0.00187 0.00233
Si1 -0.00027 -0.00412 -0.00121
Si2 0.00123 0.00014 0.00009
Si3 0.00115 -0.00294 -0.00032
Si4 -0.00262 0.00338 -0.00214
Si5 -0.00199 -0.00144 0.00979
Cu1 0.00187 -0.00020 0.00106
Cu2 -0.00056 0.00076 -0.00039
Cu3 0.00121 0.00087 0.00052
Cu4 0.00040 0.00126 -0.00071
Cu5 -0.06513 0.00242 0.04808
Cu6 0.01395 0.00932 0.00076
Cu7 0.00045 0.00024 0.00083
Cu8 -0.00044 -0.00022 0.00118
Se1 0.01886 0.00867 -0.00447
Se2 0.00597 0.00444 -0.01269
Se3 -0.00425 -0.00404 -0.00304
Sr1 -0.00004 0.00053 -0.00147
Sr2 -0.00425 0.00246 0.00377
Sr3 0.00099 -0.00147 0.00492
Sr4 0.00663 -0.00431 -0.00578

Cu5 moved by -0.01500 0.00001 0.00000
O1 0.00087 0.00068 0.00020
O2 -0.00119 -0.00190 -0.00330
O3 0.00113 0.00033 -0.00272
O4 -0.00040 0.00053 0.00141
O5 0.00072 -0.00182 -0.00236
O6 0.00182 0.00246 0.00054
O7 0.00381 0.00385 -0.00200
O8 -0.00007 0.00885 0.00246
O9 0.00101 -0.00149 -0.00113
O10 -0.00213 -0.00140 0.00127
O11 0.00337 0.00318 -0.00438
O12 -0.00008 0.00150 0.00186
O13 -0.00213 0.00302 0.00189
O14 -0.01477 0.00204 0.00800
O15 -0.00254 0.00093 -0.00216
O16 -0.00583 -0.00247 -0.00087
O17 0.00209 -0.00036 0.00104
O18 -0.01932 0.00995 0.03702
O19 -0.00192 -0.00042 0.00529
O20 0.00420 0.00214 0.00294
O21 0.00031 -0.00085 -0.00328
O22 -0.00069 -0.00202 -0.00010
O23 -0.00087 0.00135 -0.00357
O24 -0.00116 -0.00149 -0.00142
Si1 -0.00035 -0.00422 -0.00151
Si2 -0.00160 -0.00115 -0.00080
Si3 0.00045 -0.00167 -0.00004
Si4 -0.00302 0.00295 -0.00136
Si5 0.00500 -0.00128 -0.00287
Cu1 0.00214 -0.00014 0.00120
Cu2 -0.00050 0.00073 -0.00068
Cu3 -0.00337 0.00023 0.00052
Cu4 0.00091 -0.00106 -0.00033
Cu5 0.06860 -0.00272 -0.04337
Cu6 -0.01293 -0.01047 -0.00145
Cu7 -0.00009 -0.00154 -0.00043
Cu8 0.00070 -0.00004 0.00105
Se1 -0.01735 -0.01620 0.00192
Se2 -0.00717 0.00137 0.01704
Se3 0.00043 0.00722 0.00181
Sr1 0.00032 0.00020 -0.00102
Sr2 0.00261 -0.00178 -0.00205
Sr3 -0.00134 0.00321 -0.00747
Sr4 0.00033 -0.00030 0.00320

Cu5 moved by -0.00398 0.01446 -0.00003
O1 0.00102 0.00050 0.00039
O2 -0.00123 -0.00305 -0.00362
O3 0.00065 0.00005 -0.00281
O4 -0.00107 0.00000 -0.00123
O5 0.00032 -0.00176 -0.00273
O6 0.00154 0.00201 0.00017
O7 -0.00331 -0.00088 0.00162
O8 -0.00041 0.00301 0.00067
O9 0.00118 -0.00150 -0.00109
O10 -0.00194 -0.00067 0.00178
O11 0.00147 0.00121 -0.00041
O12 -0.00030 0.00107 0.00223
O13 -0.00244 0.00165 -0.00157
O14 -0.00289 0.02521 0.03117
O15 -0.00409 0.00254 -0.00292
O16 -0.00419 -0.00084 0.00138
O17 0.00300 -0.00133 0.00159
O18 -0.01350 0.02137 0.04575
O19 -0.00176 -0.00034 0.00513
O20 0.00397 0.00217 0.00291
O21 -0.00011 -0.00267 -0.00299
O22 -0.00049 -0.00497 0.00188
O23 -0.00104 0.00099 -0.00440
O24 -0.00206 -0.00219 -0.00254
Si1 -0.00028 -0.00428 -0.00093
Si2 0.00016 -0.00035 0.00019
Si3 0.00063 -0.00061 0.00044
Si4 -0.00275 0.00297 -0.00190
Si5 0.01192 0.00088 0.01135
Cu1 0.00206 -0.00022 0.00125
Cu2 -0.00054 0.00080 -0.00061
Cu3 -0.00240 -0.00115 0.00004
Cu4 0.00054 0.00076 -0.00059
Cu5 0.02190 -0.06495 -0.08807
Cu6 0.00266 0.00275 -0.00213
Cu7 -0.00023 -0.00096 0.00066
Cu8 0.00070 0.00028 0.00062
Se1 0.00090 -0.00139 -0.00142
Se2 -0.00634 0.00053 0.00727
Se3 -0.00169 0.01914 0.00210
Sr1 0.00025 -0.00017 -0.00119
Sr2 0.00153 0.00774 0.00683
Sr3 -0.00184 -0.00002 -0.00438
Sr4 0.00051 -0.00336 0.00011

Cu5 moved by 0.00398 -0.01446 0.00003
O1 0.00063 0.00148 -0.00025
O2 0.00034 0.00185 0.00041
O3 0.00069 0.00043 -0.00231
O4 -0.00023 -0.00008 0.00007
O5 0.00051 -0.00161 -0.00187
O6 0.00156 0.00220 0.00064
O7 0.00129 -0.00242 0.00231
O8 -0.00013 0.00396 0.00089
O9 0.00120 -0.00165 -0.00116
O10 -0.00157 -0.00291 0.00157
O11 0.00001 0.00073 -0.00106
O12 0.00011 0.00187 0.00187
O13 -0.00537 0.00101 0.00159
O14 0.00612 -0.02054 -0.03177
O15 0.00143 -0.00186 0.00093
O16 -0.00361 -0.00002 -0.00409
O17 0.00075 -0.00209 0.00359
O18 0.01369 -0.02244 -0.04713
O19 -0.00188 -0.00026 0.00577
O20 0.00422 0.00205 0.00311
O21 0.00114 0.00302 -0.00308
O22 -0.00118 0.00293 -0.00145
O23 -0.00104 0.00153 -0.00342
O24 0.00206 0.00259 0.00342
Si1 -0.00034 -0.00405 -0.00180
Si2 -0.00051 -0.00064 -0.00089
Si3 0.00099 -0.00399 -0.00080
Si4 -0.00290 0.00335 -0.00161
Si5 -0.00862 -0.00352 -0.00440
Cu1 0.00195 -0.00012 0.00100
Cu2 -0.00053 0.00070 -0.00045
Cu3 0.00035 0.00215 0.00112
Cu4 0.00075 -0.00057 -0.00047
Cu5 -0.01836 0.06485 0.09146
Cu6 -0.00245 -0.00461 0.00139
Cu7 0.00059 -0.00037 -0.00024
Cu8 -0.00045 -0.00054 0.00163
Se1 0.00101 -0.00593 -0.00115
Se2 0.00539 0.00535 -0.00275
Se3 -0.00216 -0.01598 -0.00320
Sr1 0.00002 0.00090 -0.00129
Sr2 -0.00333 -0.00717 -0.00525
Sr3 0.00144 0.00167 0.00190
Sr4 0.00642 -0.00128 -0.00278

Cu5 moved by -0.00001 -0.00448 0.01431
O1 0.00114 0.00080 -0.00129
O2 -0.00207 -0.00360 -0.00705
O3 0.00102 0.00028 -0.00374
O4 -0.00173 -0.00092 -0.00166
O5 0.00013 -0.00151 -0.00498
O6 0.00182 0.00175 -0.00094
O7 -0.00150 -0.00302 0.00454
O8 -0.00120 0.00374 0.00170
O9 0.00100 -0.00133 -0.00309
O10 -0.00106 -0.00042 -0.00035
O11 0.00031 0.00114 0.00230
O12 -0.00021 0.00128 0.00129
O13 -0.00062 0.00395 0.00458
O14 -0.00428 0.02245 0.08725
O15 -0.00348 0.00255 0.00017
O16 -0.00661 -0.00005 0.00241
O17 0.00177 0.00146 -0.00012
O18 -0.03503 0.03996 0.13508
O19 -0.00180 -0.00032 0.00412
O20 0.00427 0.00165 0.00155
O21 0.00030 -0.00146 -0.00143
O22 0.00048 -0.00321 0.00109
O23 -0.00127 0.00177 -0.00549
O24 0.00214 0.00192 0.00446
Si1 -0.00036 -0.00381 0.00112
Si2 -0.00037 -0.00066 0.00202
Si3 0.00117 -0.00007 0.00337
Si4 -0.00325 0.00244 0.00109
Si5 0.02159 0.00467 0.01963
Cu1 0.00242 -0.00054 0.00176
Cu2 -0.00102 0.00067 -0.00037
Cu3 0.00163 -0.00093 -0.00090
Cu4 0.00058 0.00027 -0.00090
Cu5 0.04477 -0.05829 -0.26831
Cu6 -0.00090 -0.00470 -0.00453
Cu7 0.00052 -0.00134 -0.00051
Cu8 -0.00006 -0.00047 0.00152
Se1 0.00287 -0.00227 -0.00523
Se2 -0.02301 -0.00736 0.03112
Se3 -0.00421 0.00191 -0.00889
Sr1 0.00018 0.00005 0.00191
Sr2 0.00080 0.00605 -0.00055
Sr3 0.00588 -0.00215 0.00469
Sr4 -0.00271 -0.00235 0.00160

Cu5 moved by 0.00001 0.00448 -0.01431
O1 0.00052 0.00116 0.00144
O2 0.00115 0.00238 0.00378
O3 0.00033 0.00020 -0.00139
O4 0.00044 0.00085 0.00052
O5 0.00070 -0.00188 0.00037
O6 0.00128 0.00247 0.00176
O7 -0.00058 -0.00029 -0.00066
O8 0.00066 0.00328 -0.00012
O9 0.00137 -0.00181 0.00084
O10 -0.00246 -0.00314 0.00369
O11 0.00118 0.00082 -0.00379
O12 0.00001 0.00165 0.00281
O13 -0.00714 -0.00131 -0.00463
O14 0.00914 -0.02110 -0.09580
O15 0.00085 -0.00174 -0.00198
O16 -0.00121 -0.00077 -0.00515
O17 0.00197 -0.00490 0.00534
O18 0.03282 -0.03670 -0.12976
O19 -0.00183 -0.00028 0.00679
O20 0.00393 0.00258 0.00447
O21 0.00073 0.00182 -0.00462
O22 -0.00205 0.00086 -0.00061
O23 -0.00081 0.00075 -0.00232
O24 -0.00213 -0.00156 -0.00351
Si1 -0.00027 -0.00454 -0.00385
Si2 0.00001 -0.00034 -0.00272
Si3 0.00043 -0.00448 -0.00372
Si4 -0.00241 0.00388 -0.00459
Si5 -0.01778 -0.00720 -0.01231
Cu1 0.00160 0.00021 0.00050
Cu2 -0.00004 0.00083 -0.00069
Cu3 -0.00371 0.00186 0.00202
Cu4 0.00072 -0.00008 -0.00015
Cu5 -0.04111 0.05691 0.27326
Cu6 0.00105 0.00290 0.00390
Cu7 -0.00017 0.00004 0.00093
Cu8 0.00033 0.00021 0.00070
Se1 -0.00099 -0.00512 0.00269
Se2 0.02256 0.01330 -0.02743
Se3 0.00026 0.00142 0.00761
Sr1 0.00011 0.00067 -0.00440
Sr2 -0.00254 -0.00548 0.00226
Sr3 -0.00641 0.00392 -0.00726
Sr4 0.00951 -0.00226 -0.00420

Cu6 moved by 0.01500 -0.00001 0.00000
O1 0.00073 0.00087 0.00015
O2 0.00063 0.00007 -0.00266
O3 -0.00058 0.00115 -0.00365
O4 -0.00041 0.00038 -0.00064
O5 0.00035 -0.00141 -0.00244
O6 0.00180 0.00209 0.00028
O7 -0.00236 -0.00095 0.00100
O8 0.00063 0.00148 0.00122
O9 0.00122 -0.00162 -0.00088
O10 -0.00185 -0.00205 0.00196
O11 0.00095 0.00073 -0.00039
O12 -0.00020 0.00145 0.00207
O13 0.02452 -0.00066 -0.01646
O14 0.00286 0.00355 -0.00156
O15 -0.00115 0.00015 -0.00030
O16 0.01071 -0.00074 -0.01583
O17 0.00243 -0.00289 0.00265
O18 0.00179 0.00029 -0.00115
O19 -0.00180 -0.00034 0.00561
O20 0.00415 0.00207 0.00324
O21 -0.00001 -0.00093 -0.00474
O22 -0.00148 -0.00334 0.00013
O23 -0.00095 0.00083 -0.00332
O24 -0.00671 -0.00226 -0.00150
Si1 -0.00072 -0.00402 -0.00181
Si2 -0.00049 -0.00127 0.00033
Si3 0.00112 -0.00211 -0.00013
Si4 -0.00287 0.00337 -0.00211
Si5 0.00131 -0.00233 -0.00516
Cu1 0.00220 0.00008 0.00131
Cu2 -0.00049 0.00078 -0.00038
Cu3 -0.00144 0.00100 0.00039
Cu4 0.00016 -0.00026 -0.00067
Cu5 0.01475 0.00611 0.00310
Cu6 -0.05112 -0.00156 0.03379
Cu7 0.00167 0.00104 -0.00121
Cu8 -0.00007 0.00058 0.00125
Se1 -0.00136 -0.00438 -0.00083
Se2 -0.00902 0.00303 0.00981
Se3 0.00449 0.00338 0.00297
Sr1 0.00021 0.00068 -0.00164
Sr2 -0.00073 0.00277 0.00054
Sr3 0.00174 -0.00062 -0.00344
Sr4 0.00539 -0.00426 0.00112

Cu6 moved by -0.01500 0.00001 0.00000
O1 0.00093 0.00110 0.00000
O2 -0.00168 -0.00137 -0.00061
O3 0.00192 -0.00067 -0.00147
O4 -0.00087 -0.00046 -0.00049
O5 0.00047 -0.00196 -0.00214
O6 0.00130 0.00212 0.00053
O7 0.00042 -0.00225 0.00289
O8 -0.00117 0.00552 0.00035
O9 0.00116 -0.00152 -0.00136
O10 -0.00165 -0.00150 0.00139
O11 0.00057 0.00124 -0.00112
O12 0.00000 0.00151 0.00207
O13 -0.03251 0.00296 0.01548
O14 0.00019 0.00028 0.00189
O15 -0.00159 0.00050 -0.00168
O16 -0.01822 -0.00024 0.01322
O17 0.00134 -0.00052 0.00250
O18 -0.00169 -0.00121 -0.00193
O19 -0.00183 -0.00025 0.00529
O20 0.00404 0.00216 0.00279
O21 0.00103 0.00125 -0.00135
O22 -0.00011 0.00102 0.00038
O23 -0.00112 0.00170 -0.00449
O24 0.00656 0.00257 0.00243
Si1 0.00010 -0.00433 -0.00092
Si2 0.00014 0.00027 -0.00104
Si3 0.00051 -0.00245 -0.00027
Si4 -0.00281 0.00293 -0.00141
Si5 0.00289 0.00003 0.01219
Cu1 0.00181 -0.00042 0.00095
Cu2 -0.00057 0.00071 -0.00068
Cu3 -0.00072 0.00009 0.00062
Cu4 0.00114 0.00028 -0.00042
Cu5 -0.01213 -0.00660 0.00116
Cu6 0.05149 0.00077 -0.03399
Cu7 -0.00132 -0.00240 0.00163
Cu8 0.00032 -0.00083 0.00099
Se1 0.00306 -0.00313 -0.00169
Se2 0.00873 0.00323 -0.00505
Se3 -0.00836 0.00000 -0.00417
Sr1 0.00007 0.00004 -0.00086
Sr2 -0.00101 -0.00216 0.00115
Sr3 -0.00218 0.00233 0.00093
Sr4 0.00137 -0.00037 -0.00366

Cu6 moved by -0.00398 0.01446 -0.00003
O1 0.00098 0.00100 -0.00036
O2 -0.00056 -0.00077 -0.00116
O3 0.00223 -0.00168 -0.00101
O4 -0.00097 -0.00127 -0.00050
O5 0.00030 -0.00193 -0.00258
O6 0.00132 0.00209 0.00049
O7 -0.00487 -0.00469 0.00294
O8 0.00135 0.00360 -0.00212
O9 0.00102 -0.00161 -0.00186
O10 -0.00184 -0.00205 0.00114
O11 0.00144 -0.00054 -0.00057
O12 -0.00004 0.00161 0.00099
O13 -0.01917 0.01671 0.02136
O14 -0.00101 0.00110 0.00135
O15 -0.00043 0.00165 -0.00186
O16 -0.00838 0.01317 0.03309
O17 0.00014 0.00068 0.00095
O18 0.00072 -0.00014 -0.00067
O19 -0.00178 -0.00023 0.00526
O20 0.00414 0.00202 0.00265
O21 -0.00040 0.00042 -0.00240
O22 -0.00042 -0.00133 0.00039
O23 -0.00100 0.00215 -0.00416
O24 0.00014 0.00156 0.00130
Si1 -0.00003 -0.00436 -0.00078
Si2 0.00029 0.00070 -0.00091
Si3 0.00034 -0.00276 0.00057
Si4 -0.00255 0.00338 -0.00058
Si5 0.00053 -0.00153 0.00180
Cu1 0.00177 -0.00049 0.00097
Cu2 -0.00067 0.00071 -0.00058
Cu3 -0.00177 0.00021 0.00071
Cu4 0.00008 0.00228 0.00433
Cu5 0.00768 0.00470 0.00004
Cu6 0.01220 -0.04684 -0.06826
Cu7 -0.00135 -0.00228 -0.00053
Cu8 0.00070 -0.00002 0.00137
Se1 0.00093 0.00545 -0.00238
Se2 0.01101 0.00705 0.01580
Se3 -0.00381 0.00102 -0.00097
Sr1 0.00009 0.00019 -0.00054
Sr2 0.00062 0.00233 0.00000
Sr3 -0.00192 0.00037 0.00031
Sr4 0.00294 -0.00168 -0.00302

Cu6 moved by 0.00398 -0.01446 0.00003
O1 0.00069 0.00098 0.00051
O2 -0.00048 -0.00050 -0.00208
O3 -0.00087 0.00214 -0.00409
O4 -0.00033 0.00118 -0.00063
O5 0.00052 -0.00144 -0.00201
O6 0.00177 0.00212 0.00033
O7 0.00288 0.00143 0.00094
O8 -0.00179 0.00330 0.00355
O9 0.00135 -0.00154 -0.00039
O10 -0.00168 -0.00151 0.00220
O11 0.00009 0.00245 -0.00096
O12 -0.00016 0.00133 0.00307
O13 0.01139 -0.01433 -0.02302
O14 0.00412 0.00275 -0.00109
O15 -0.00227 -0.00100 -0.00010
O16 0.00068 -0.01492 -0.03533
O17 0.00366 -0.00406 0.00425
O18 -0.00055 -0.00077 -0.00238
O19 -0.00186 -0.00037 0.00565
O20 0.00404 0.00221 0.00337
O21 0.00142 -0.00005 -0.00362
O22 -0.00117 -0.00094 0.00013
O23 -0.00108 0.00038 -0.00367
O24 -0.00010 -0.00116 -0.00035
Si1 -0.00059 -0.00399 -0.00195
Si2 -0.00063 -0.00169 0.00018
Si3 0.00125 -0.00185 -0.00096
Si4 -0.00309 0.00295 -0.00293
Si5 0.00349 -0.00077 0.00513
Cu1 0.00223 0.00015 0.00128
Cu2 -0.00039 0.00079 -0.00049
Cu3 -0.00040 0.00092 0.00027
Cu4 0.00121 -0.00214 -0.00525
Cu5 -0.00424 -0.00454 0.00427
Cu6 -0.01265 0.04579 0.06881
Cu7 0.00167 0.00103 0.00081
Cu8 -0.00042 -0.00026 0.00086
Se1 0.00076 -0.01273 -0.00009
Se2 -0.01150 -0.00090 -0.01133
Se3 -0.00016 0.00223 -0.00033
Sr1 0.00019 0.00053 -0.00196
Sr2 -0.00231 -0.00172 0.00170
Sr3 0.00148 0.00137 -0.00275
Sr4 0.00385 -0.00287 0.00043

Cu6 moved by -0.00001 -0.00448 0.01431
O1 0.00156 0.00049 -0.00122
O2 0.00347 -0.00133 -0.00784
O3 -0.00035 0.00207 -0.00499
O4 -0.00032 -0.00042 -0.00162
O5 0.00023 -0.00090 -0.00534
O6 0.00176 0.00196 -0.00131
O7 0.00004 -0.00220 0.00325
O8 -0.00157 0.00392 0.00235
O9 0.00096 -0.00173 -0.00289
O10 -0.00172 -0.00160 0.00050
O11 0.00063 0.00115 0.00234
O12 -0.00039 -0.00031 -0.00084
O13 -0.03271 0.02356 0.08252
O14 -0.00124 0.00064 0.00152
O15 -0.00050 0.00577 -0.00230
O16 -0.00604 0.01697 0.11174
O17 -0.00016 -0.00039 0.00117
O18 0.00186 0.00247 0.00321
O19 -0.00191 -0.00007 0.00394
O20 0.00419 0.00114 0.00134
O21 -0.00209 -0.00075 -0.00063
O22 -0.00069 -0.00150 0.00201
O23 -0.00061 0.00233 -0.00615
O24 0.00356 0.00118 0.00463
Si1 -0.00023 -0.00415 0.00198
Si2 -0.00066 -0.00152 0.00296
Si3 -0.00020 0.00040 0.00502
Si4 -0.00192 0.00417 0.00105
Si5 -0.01754 -0.01811 0.02262
Cu1 0.00245 -0.00051 0.00199
Cu2 -0.00102 0.00060 -0.00040
Cu3 -0.00063 0.00000 -0.00103
Cu4 0.00130 0.01053 -0.00064
Cu5 -0.00015 -0.00336 -0.00201
Cu6 0.03230 -0.04549 -0.23898
Cu7 0.00285 -0.00327 0.00114
Cu8 0.00050 0.00004 0.00125
Se1 0.00091 -0.00484 -0.00548
Se2 0.01480 0.01532 0.02815
Se3 -0.00339 0.00272 -0.00692
Sr1 -0.00004 0.00010 0.00164
Sr2 -0.00183 -0.00056 0.00032
Sr3 -0.00341 0.00142 0.00093
Sr4 0.00797 -0.00598 0.00099

Cu6 moved by 0.00001 0.00448 -0.01431
O1 0.00011 0.00147 0.00136
O2 -0.00447 0.00006 0.00454
O3 0.00170 -0.00162 -0.00013
O4 -0.00097 0.00035 0.00048
O5 0.00059 -0.00247 0.00073
O6 0.00134 0.00225 0.00212
O7 -0.00205 -0.00104 0.00063
O8 0.00102 0.00319 -0.00074
O9 0.00141 -0.00142 0.00064
O10 -0.00180 -0.00196 0.00284
O11 0.00088 0.00081 -0.00384
O12 0.00019 0.00324 0.00491
O13 0.02679 -0.02412 -0.08914
O14 0.00431 0.00321 -0.00119
O15 -0.00220 -0.00501 0.00035
O16 -0.00243 -0.01545 -0.10471
O17 0.00393 -0.00304 0.00396
O18 -0.00174 -0.00331 -0.00617
O19 -0.00172 -0.00053 0.00696
O20 0.00400 0.00308 0.00468
O21 0.00314 0.00111 -0.00541
O22 -0.00090 -0.00080 -0.00148
O23 -0.00147 0.00018 -0.00166
O24 -0.00351 -0.00079 -0.00370
Si1 -0.00040 -0.00419 -0.00471
Si2 0.00030 0.00052 -0.00366
Si3 0.00179 -0.00496 -0.00537
Si4 -0.00372 0.00216 -0.00455
Si5 0.02110 0.01545 -0.01514
Cu1 0.00157 0.00017 0.00026
Cu2 -0.00003 0.00090 -0.00066
Cu3 -0.00153 0.00109 0.00201
Cu4 0.00001 -0.01033 -0.00042
Cu5 0.00366 0.00348 0.00619
Cu6 -0.03317 0.04464 0.23535
Cu7 -0.00259 0.00216 -0.00092
Cu8 -0.00023 -0.00030 0.00098
Se1 0.00091 -0.00262 0.00301
Se2 -0.01555 -0.00958 -0.02430
Se3 -0.00060 0.00058 0.00561
Sr1 0.00032 0.00061 -0.00413
Sr2 0.00013 0.00118 0.00139
Sr3 0.00304 0.00029 -0.00341
Sr4 -0.00111 0.00134 -0.00355

Cu7 moved by 0.01500 -0.00001 0.00000
O1 0.00077 0.00127 -0.00055
O2 -0.00017 -0.00109 -0.00300
O3 0.00623 0.00070 -0.00604
O4 0.00204 0.00061 0.00140
O5 0.00198 0.00104 -0.00543
O6 0.00396 0.00101 -0.00113
O7 -0.00267 -0.00450 0.00251
O8 0.04684 0.02522 0.04054
O9 0.00123 -0.00139 -0.00117
O10 -0.00186 -0.00181 0.00095
O11 0.00261 -0.00219 -0.00595
O12 0.00019 0.00176 0.00085
O13 -0.00101 0.00035 -0.00020
O14 0.00087 0.00293 0.00135
O15 -0.00095 0.00035 -0.00175
O16 -0.00368 -0.00031 -0.00188
O17 0.02583 0.01874 0.02356
O18 0.00014 -0.00072 -0.00225
O19 -0.00259 -0.00087 0.00514
O20 0.00418 0.00174 0.00285
O21 0.00112 0.00001 -0.00281
O22 -0.00041 -0.00109 0.00102
O23 -0.00368 0.00044 -0.00265
O24 0.00055 0.00034 0.00409
Si1 0.00022 -0.00285 -0.00289
Si2 -0.01248 -0.00244 0.00125
Si3 0.00092 -0.00274 0.00250
Si4 -0.00290 0.00288 -0.00079
Si5 0.00124 -0.00128 0.00508
Cu1 0.00524 -0.00025 0.00346
Cu2 -0.00043 0.00063 -0.00039
Cu3 -0.00185 0.00059 0.00057
Cu4 0.00074 -0.00034 0.00163
Cu5 0.00203 -0.00028 0.00238
Cu6 0.00156 -0.00213 0.00217
Cu7 -0.07157 -0.05129 -0.05507
Cu8 0.00031 -0.00018 0.00142
Se1 -0.00686 0.01330 0.00067
Se2 -0.00657 -0.00163 -0.00458
Se3 -0.00558 0.00138 -0.00453
Sr1 -0.00024 0.00105 -0.00002
Sr2 0.00872 0.00131 -0.00065
Sr3 0.00220 0.00329 -0.00151
Sr4 0.00378 -0.00160 -0.00016

Cu7 moved by -0.01500 0.00001 0.00000
O1 0.00091 0.00069 0.00070
O2 -0.00079 -0.00019 -0.00033
O3 -0.00500 -0.00002 0.00078
O4 -0.00331 -0.00063 -0.00257
O5 -0.00115 -0.00441 0.00080
O6 -0.00084 0.00320 0.00194
O7 0.00074 0.00140 0.00137
O8 -0.04620 -0.01625 -0.03658
O9 0.00113 -0.00175 -0.00108
O10 -0.00166 -0.00174 0.00240
O11 -0.00112 0.00416 0.00450
O12 -0.00041 0.00116 0.00326
O13 -0.00682 0.00243 0.00018
O14 0.00229 0.00096 -0.00118
O15 -0.00175 0.00042 -0.00024
O16 -0.00417 -0.00055 -0.00073
O17 -0.02128 -0.02278 -0.01860
O18 0.00006 -0.00012 -0.00069
O19 -0.00105 0.00026 0.00577
O20 0.00401 0.00249 0.00319
O21 -0.00009 0.00033 -0.00324
O22 -0.00118 -0.00123 -0.00050
O23 0.00158 0.00205 -0.00513
O24 -0.00052 0.00005 -0.00325
Si1 -0.00087 -0.00548 0.00010
Si2 0.01204 0.00133 -0.00181
Si3 0.00069 -0.00180 -0.00285
Si4 -0.00275 0.00344 -0.00273
Si5 0.00244 -0.00130 0.00200
Cu1 -0.00120 -0.00007 -0.00118
Cu2 -0.00063 0.00087 -0.00068
Cu3 -0.00031 0.00049 0.00040
Cu4 0.00056 0.00053 -0.00272
Cu5 0.00149 0.00042 0.00188
Cu6 -0.00143 0.00016 -0.00280
Cu7 0.07009 0.04830 0.05338
Cu8 -0.00004 -0.00008 0.00081
Se1 0.00874 -0.02100 -0.00332
Se2 0.00555 0.00782 0.00887
Se3 0.00170 0.00196 0.00332
Sr1 0.00052 -0.00034 -0.00244
Sr2 -0.01040 -0.00058 0.00240
Sr3 -0.00257 -0.00162 -0.00095
Sr4 0.00304 -0.00303 -0.00246

Cu7 moved by -0.00398 0.01446 -0.00003
O1 0.00133 -0.00003 0.00035
O2 -0.00064 -0.00017 -0.00013
O3 -0.00572 0.00320 -0.00312
O4 -0.00483 -0.00230 -0.00050
O5 -0.00068 -0.00618 0.00273
O6 -0.00174 0.00528 0.00201
O7 -0.00112 -0.00126 0.00183
O8 0.02853 0.03240 0.03820
O9 0.00002 -0.00261 -0.00247
O10 -0.00203 -0.00176 0.00167
O11 0.00047 -0.00012 -0.00023
O12 -0.00067 0.00087 0.00287
O13 -0.00502 0.00370 0.00506
O14 -0.00083 -0.00341 0.00250
O15 -0.00118 0.00058 -0.00074
O16 -0.00447 0.00065 -0.00126
O17 0.01123 0.03163 0.02586
O18 -0.00015 -0.00038 -0.00065
O19 -0.00136 0.00032 0.00561
O20 0.00410 0.00295 0.00310
O21 0.00012 0.00048 -0.00268
O22 -0.00123 -0.00027 -0.00018
O23 0.00067 0.00401 -0.00509
O24 0.00076 0.00155 0.00000
Si1 -0.00011 -0.00702 -0.00038
Si2 0.01531 0.00708 -0.01387
Si3 -0.00031 -0.00125 -0.00348
Si4 -0.00200 0.00341 -0.00149
Si5 0.00216 -0.00168 0.00159
Cu1 -0.00305 -0.00095 -0.00254
Cu2 -0.00056 0.00123 -0.00075
Cu3 -0.00122 0.00079 0.00049
Cu4 0.00066 -0.00009 0.00030
Cu5 0.00253 0.00009 0.00136
Cu6 0.00136 -0.00196 -0.00400
Cu7 -0.02896 -0.12888 -0.07110
Cu8 0.00018 -0.00016 0.00092
Se1 0.00350 0.01335 0.00761
Se2 -0.00834 0.04716 0.01043
Se3 -0.00051 -0.00010 -0.00075
Sr1 0.00012 -0.00152 0.00149
Sr2 -0.00172 0.00057 0.00229
Sr3 0.00220 0.00295 -0.00049
Sr4 0.00323 -0.00220 -0.00236

Cu7 moved by 0.00398 -0.01446 0.00003
O1 0.00034 0.00199 -0.00020
O2 -0.00031 -0.00111 -0.00321
O3 0.00643 -0.00211 -0.00288
O4 0.00351 0.00231 -0.00067
O5 0.00150 0.00279 -0.00733
O6 0.00483 -0.00104 -0.00121
O7 -0.00079 -0.00186 0.00205
O8 -0.02770 -0.02582 -0.03529
O9 0.00234 -0.00054 0.00022
O10 -0.00149 -0.00179 0.00167
O11 0.00100 0.00214 -0.00117
O12 0.00046 0.00204 0.00123
O13 -0.00245 -0.00112 -0.00499
O14 0.00399 0.00730 -0.00232
O15 -0.00151 0.00020 -0.00125
O16 -0.00337 -0.00150 -0.00139
O17 -0.00839 -0.03888 -0.02379
O18 0.00036 -0.00046 -0.00230
O19 -0.00228 -0.00092 0.00528
O20 0.00409 0.00127 0.00292
O21 0.00092 -0.00014 -0.00336
O22 -0.00038 -0.00202 0.00075
O23 -0.00276 -0.00150 -0.00272
O24 -0.00073 -0.00116 0.00097
Si1 -0.00054 -0.00132 -0.00234
Si2 -0.01553 -0.00810 0.01306
Si3 0.00190 -0.00328 0.00313
Si4 -0.00364 0.00292 -0.00202
Si5 0.00150 -0.00093 0.00552
Cu1 0.00705 0.00061 0.00478
Cu2 -0.00050 0.00027 -0.00031
Cu3 -0.00094 0.00028 0.00047
Cu4 0.00065 0.00029 -0.00140
Cu5 0.00096 0.00004 0.00293
Cu6 -0.00116 -0.00017 0.00355
Cu7 0.02930 0.13200 0.07440
Cu8 0.00009 -0.00010 0.00131
Se1 -0.00158 -0.02100 -0.01010
Se2 0.00717 -0.04165 -0.00667
Se3 -0.00349 0.00343 -0.00060
Sr1 0.00016 0.00223 -0.00396
Sr2 -0.00005 0.00003 -0.00054
Sr3 -0.00254 -0.00122 -0.00196
Sr4 0.00360 -0.00244 -0.00025

Cu7 moved by -0.00001 -0.00448 0.01431
O1 0.00067 0.00140 -0.00129
O2 -0.00011 -0.00148 -0.00438
O3 0.00478 -0.00438 0.00209
O4 0.00286 0.00148 0.00257
O5 0.00134 0.00238 -0.00677
O6 0.00562 0.00140 -0.00033
O7 -0.00311 -0.00639 0.00246
O8 0.03313 0.02503 0.04121
O9 0.00129 -0.00142 -0.00168
O10 -0.00143 -0.00201 -0.00012
O11 0.00117 0.00032 -0.00312
O12 0.00039 0.00169 -0.00013
O13 -0.00001 -0.00129 0.00045
O14 0.00259 0.00139 0.00082
O15 -0.00124 0.00019 -0.00285
O16 -0.00312 -0.00071 -0.00139
O17 0.01437 0.01756 0.04444
O18 0.00002 -0.00060 -0.00319
O19 -0.00162 -0.00052 0.00444
O20 0.00501 0.00063 0.00157
O21 -0.00096 0.00057 -0.00295
O22 -0.00091 -0.00046 0.00062
O23 -0.00164 0.00003 -0.00213
O24 -0.00077 -0.00055 -0.00024
Si1 -0.00386 -0.00178 -0.00004
Si2 -0.01485 -0.01506 0.00978
Si3 0.00126 -0.00305 0.00435
Si4 -0.00372 0.00334 0.00088
Si5 0.00141 -0.00078 0.00715
Cu1 0.00654 -0.00008 0.00512
Cu2 -0.00079 0.00033 -0.00021
Cu3 -0.00143 0.00083 0.00098
Cu4 0.00086 -0.00049 0.00276
Cu5 0.00210 0.00070 0.00182
Cu6 -0.00176 -0.00171 0.00139
Cu7 -0.03717 -0.04324 -0.10055
Cu8 0.00014 -0.00027 0.00183
Se1 -0.00523 0.01169 0.00257
Se2 -0.00853 0.01106 -0.00343
Se3 -0.00032 0.00167 0.00148
Sr1 0.00056 0.00278 0.00254
Sr2 0.00265 0.00083 -0.00501
Sr3 0.00023 0.00090 -0.00485
Sr4 0.00359 -0.00198 0.00135

Cu7 moved by 0.00001 0.00448 -0.01431
O1 0.00100 0.00056 0.00144
O2 -0.00085 0.00020 0.00105
O3 -0.00396 0.00586 -0.00789
O4 -0.00417 -0.00151 -0.00374
O5 -0.00052 -0.00578 0.00214
O6 -0.00254 0.00284 0.00103
O7 0.00116 0.00323 0.00141
O8 -0.03208 -0.01610 -0.03860
O9 0.00107 -0.00173 -0.00058
O10 -0.00208 -0.00154 0.00348
O11 0.00029 0.00170 0.00173
O12 -0.00060 0.00123 0.00424
O13 -0.00786 0.00415 -0.00041
O14 0.00052 0.00247 -0.00056
O15 -0.00146 0.00058 0.00086
O16 -0.00472 -0.00016 -0.00118
O17 -0.01079 -0.02265 -0.03955
O18 0.00019 -0.00025 0.00024
O19 -0.00202 -0.00008 0.00646
O20 0.00317 0.00361 0.00446
O21 0.00193 -0.00023 -0.00306
O22 -0.00070 -0.00184 -0.00007
O23 -0.00044 0.00250 -0.00571
O24 0.00084 0.00092 0.00115
Si1 0.00328 -0.00659 -0.00268
Si2 0.01462 0.01431 -0.01056
Si3 0.00035 -0.00148 -0.00470
Si4 -0.00192 0.00297 -0.00440
Si5 0.00227 -0.00181 -0.00005
Cu1 -0.00256 -0.00024 -0.00288
Cu2 -0.00027 0.00117 -0.00085
Cu3 -0.00074 0.00025 -0.00001
Cu4 0.00044 0.00069 -0.00382
Cu5 0.00142 -0.00056 0.00243
Cu6 0.00197 -0.00038 -0.00194
Cu7 0.03653 0.04057 0.10081
Cu8 0.00012 0.00000 0.00040
Se1 0.00712 -0.01943 -0.00512
Se2 0.00771 -0.00500 0.00765
Se3 -0.00360 0.00168 -0.00275
Sr1 -0.00029 -0.00210 -0.00504
Sr2 -0.00443 -0.00022 0.00676
Sr3 -0.00060 0.00082 0.00239
Sr4 0.00324 -0.00265 -0.00396

Cu8 moved by 0.01500 -0.00001 0.00000
O1 -0.00292 0.00205 -0.00290
O2 -0.00181 -0.00038 -0.00144
O3 0.00063 0.00030 -0.00251
O4 -0.00066 -0.00002 -0.00068
O5 -0.00138 -0.00102 -0.00293
O6 0.00119 0.00255 0.00057
O7 -0.00039 -0.00110 0.00144
O8 0.00015 0.00350 0.00039
O9 0.00234 -0.00441 0.00143
O10 0.02618 -0.03082 -0.01402
O11 -0.00061 0.00111 -0.00202
O12 0.00112 -0.00086 -0.00003
O13 -0.00401 0.00124 -0.00020
O14 0.00152 0.00179 0.00043
O15 -0.00122 -0.00088 -0.00197
O16 -0.00329 -0.00149 -0.00068
O17 0.00190 -0.00188 0.00277
O18 0.00100 -0.00060 -0.00229
O19 -0.00187 0.00088 0.00593
O20 0.00231 0.00289 0.00400
O21 0.01937 -0.03342 -0.02214
O22 -0.00221 0.00106 -0.00256
O23 -0.00094 0.00143 -0.00326
O24 0.00012 0.00104 0.00266
Si1 0.00026 -0.00519 -0.00263
Si2 0.00007 -0.00097 -0.00005
Si3 0.01112 -0.00317 -0.00195
Si4 0.00988 0.00535 -0.02132
Si5 0.00190 0.00190 0.00267
Cu1 0.00175 -0.00025 0.00106
Cu2 -0.00247 0.00002 0.00113
Cu3 0.01054 0.00625 -0.00101
Cu4 0.01085 0.00425 0.00638
Cu5 0.00119 0.00052 0.00208
Cu6 -0.00016 -0.00042 0.00018
Cu7 0.00036 -0.00056 0.00025
Cu8 -0.09571 0.06294 0.06342
Se1 0.00151 -0.00429 0.00068
Se2 -0.00019 0.00338 0.00232
Se3 0.01160 -0.00985 -0.01344
Sr1 -0.00210 0.00416 0.00177
Sr2 -0.00181 0.00060 0.00004
Sr3 -0.00026 0.00048 -0.00216
Sr4 0.00512 -0.00813 0.00057

Cu8 moved by -0.01500 0.00001 0.00000
O1 0.00454 -0.00004 0.00299
O2 0.00087 -0.00086 -0.00188
O3 0.00071 0.00020 -0.00263
O4 -0.00066 -0.00004 -0.00047
O5 0.00217 -0.00232 -0.00173
O6 0.00189 0.00169 0.00024
O7 -0.00162 -0.00216 0.00245
O8 -0.00071 0.00353 0.00121
O9 0.00005 0.00118 -0.00362
O10 -0.03009 0.02874 0.01862
O11 0.00213 0.00081 0.00057
O12 -0.00150 0.00369 0.00419
O13 -0.00386 0.00135 0.00001
O14 0.00166 0.00210 -0.00030
O15 -0.00147 0.00157 -0.00005
O16 -0.00455 0.00069 -0.00190
O17 0.00191 -0.00160 0.00240
O18 -0.00071 -0.00028 -0.00065
O19 -0.00177 -0.00144 0.00499
O20 0.00575 0.00131 0.00210
O21 -0.01865 0.03271 0.01542
O22 0.00062 -0.00313 0.00297
O23 -0.00115 0.00109 -0.00457
O24 -0.00006 -0.00063 -0.00189
Si1 -0.00086 -0.00319 -0.00013
Si2 -0.00041 -0.00007 -0.00062
Si3 -0.00949 -0.00148 0.00163
Si4 -0.01528 0.00138 0.01795
Si5 0.00167 -0.00448 0.00437
Cu1 0.00225 -0.00010 0.00120
Cu2 0.00138 0.00146 -0.00216
Cu3 -0.01208 -0.00466 0.00162
Cu4 -0.01066 -0.00450 -0.00806
Cu5 0.00234 -0.00037 0.00222
Cu6 0.00023 -0.00147 -0.00091
Cu7 0.00001 -0.00074 0.00017
Cu8 0.09757 -0.06387 -0.06112
Se1 0.00028 -0.00314 -0.00331
Se2 -0.00055 0.00274 0.00220
Se3 -0.01592 0.01286 0.01246
Sr1 0.00229 -0.00338 -0.00424
Sr2 0.00012 -0.00002 0.00170
Sr3 -0.00014 0.00127 -0.00028
Sr4 0.00178 0.00355 -0.00317

Cu8 moved by -0.00398 0.01446 -0.00003
O1 0.00298 0.00151 0.00271
O2 0.00086 -0.00192 -0.00150
O3 0.00077 0.00023 -0.00278
O4 -0.00085 -0.00011 -0.00065
O5 0.00162 -0.00201 -0.00198
O6 0.00191 0.00094 -0.00036
O7 -0.00152 -0.00235 0.00263
O8 -0.00063 0.00462 0.00169
O9 0.00013 0.00320 -0.00650
O10 -0.04313 0.08679 0.04789
O11 0.00044 0.00074 0.00207
O12 0.00321 0.00517 0.00216
O13 -0.00407 0.00121 -0.00007
O14 0.00159 0.00200 -0.00003
O15 -0.00042 -0.00010 0.00001
O16 -0.00456 -0.00033 -0.00064
O17 0.00190 -0.00167 0.00208
O18 0.00076 -0.00299 -0.00024
O19 -0.00227 -0.00189 0.00483
O20 0.00832 0.00079 -0.00111
O21 -0.02018 0.10417 0.03059
O22 -0.00093 0.00479 0.00244
O23 -0.00150 0.00083 -0.00531
O24 0.00022 -0.00035 -0.00600
Si1 0.00001 -0.00093 0.00130
Si2 -0.00051 0.00005 0.00007
Si3 -0.00576 -0.00159 -0.00014
Si4 -0.01759 -0.01008 0.01617
Si5 0.00153 0.00255 0.00248
Cu1 0.00225 -0.00002 0.00117
Cu2 0.00194 0.00035 -0.00002
Cu3 0.00074 0.00118 -0.00214
Cu4 0.00163 -0.00191 -0.00146
Cu5 0.00183 0.00034 0.00194
Cu6 0.00076 -0.00077 -0.00023
Cu7 0.00009 -0.00072 0.00005
Cu8 0.08679 -0.19879 -0.11534
Se1 0.00103 -0.00352 -0.00518
Se2 -0.00036 0.00270 0.00225
Se3 -0.02523 -0.00268 0.02681
Sr1 0.00511 -0.00048 0.00270
Sr2 -0.00005 -0.00082 0.00166
Sr3 -0.00012 0.00183 0.00051
Sr4 0.00124 0.01002 -0.00452

Cu8 moved by 0.00398 -0.01446 0.00003
O1 -0.00126 0.00044 -0.00250
O2 -0.00182 0.00065 -0.00181
O3 0.00056 0.00026 -0.00236
O4 -0.00045 0.00005 -0.00051
O5 -0.00080 -0.00136 -0.00264
O6 0.00118 0.00328 0.00116
O7 -0.00047 -0.00089 0.00126
O8 0.00009 0.00242 -0.00010
O9 0.00226 -0.00636 0.00420
O10 0.03634 -0.08501 -0.03958
O11 0.00107 0.00122 -0.00355
O12 -0.00336 -0.00224 0.00193
O13 -0.00380 0.00138 -0.00012
O14 0.00159 0.00190 0.00016
O15 -0.00225 0.00086 -0.00198
O16 -0.00330 -0.00056 -0.00194
O17 0.00190 -0.00182 0.00308
O18 -0.00054 0.00212 -0.00266
O19 -0.00137 0.00129 0.00608
O20 -0.00016 0.00342 0.00715
O21 0.02409 -0.11246 -0.04187
O22 -0.00071 -0.00692 -0.00193
O23 -0.00058 0.00169 -0.00254
O24 -0.00025 0.00075 0.00680
Si1 -0.00064 -0.00742 -0.00402
Si2 0.00016 -0.00107 -0.00074
Si3 0.00736 -0.00295 -0.00020
Si4 0.01184 0.01645 -0.01955
Si5 0.00216 -0.00512 0.00455
Cu1 0.00177 -0.00032 0.00109
Cu2 -0.00301 0.00114 -0.00105
Cu3 -0.00284 -0.00011 0.00303
Cu4 -0.00025 0.00212 0.00043
Cu5 0.00170 -0.00020 0.00235
Cu6 -0.00070 -0.00110 -0.00048
Cu7 0.00028 -0.00058 0.00038
Cu8 -0.08656 0.20187 0.11808
Se1 0.00072 -0.00393 0.00260
Se2 -0.00038 0.00341 0.00228
Se3 0.02163 0.00576 -0.02834
Sr1 -0.00480 0.00119 -0.00517
Sr2 -0.00165 0.00141 0.00009
Sr3 -0.00028 -0.00009 -0.00292
Sr4 0.00555 -0.01460 0.00188

Cu8 moved by -0.00001 -0.00448 0.01431
O1 -0.00186 0.00268 -0.00116
O2 -0.00171 0.00218 0.00118
O3 0.00025 0.00058 -0.00413
O4 -0.00063 0.00015 -0.00273
O5 -0.00090 -0.00008 -0.00453
O6 0.00175 0.00191 -0.00047
O7 -0.00060 -0.00103 0.00088
O8 0.00009 0.00287 0.00023
O9 0.00178 -0.00119 0.00005
O10 -0.01171 0.01522 0.02848
O11 0.00312 0.00076 -0.00164
O12 -0.00396 0.00292 0.00413
O13 -0.00419 0.00120 -0.00113
O14 0.00187 0.00226 -0.00120
O15 -0.00155 0.00113 0.00183
O16 -0.00375 -0.00005 -0.00002
O17 0.00146 -0.00126 0.00147
O18 0.00084 -0.00085 0.00032
O19 -0.00131 -0.00016 0.00524
O20 0.00486 0.00137 0.00178
O21 -0.00975 0.01035 0.02080
O22 0.00120 -0.00301 0.00110
O23 -0.00092 0.00134 -0.00581
O24 -0.00137 -0.00125 0.00131
Si1 -0.00092 -0.00419 0.00075
Si2 -0.00019 -0.00135 0.00224
Si3 0.00625 -0.00790 -0.00103
Si4 -0.01415 0.00395 0.01107
Si5 0.00232 -0.00325 -0.00094
Cu1 0.00235 -0.00065 0.00178
Cu2 -0.00307 0.00064 -0.00236
Cu3 -0.00811 -0.00413 0.00089
Cu4 0.00359 0.00040 -0.00083
Cu5 0.00186 -0.00053 0.00248
Cu6 -0.00005 -0.00075 -0.00021
Cu7 0.00049 -0.00075 0.00093
Cu8 0.04078 -0.04279 -0.07849
Se1 0.00018 -0.00406 0.00209
Se2 -0.00008 0.00278 0.00409
Se3 -0.01061 0.01838 0.00797
Sr1 0.00366 0.00628 0.00279
Sr2 -0.00016 0.00024 0.00481
Sr3 -0.00026 0.00102 0.00148
Sr4 0.00311 -0.00143 -0.00546

Cu8 moved by 0.00001 0.00448 -0.01431
O1 0.00347 -0.00071 0.00127
O2 0.00074 -0.00343 -0.00448
O3 0.00108 -0.00009 -0.00100
O4 -0.00066 -0.00021 0.00158
O5 0.00169 -0.00327 -0.00009
O6 0.00134 0.00234 0.00129
O7 -0.00139 -0.00223 0.00301
O8 -0.00063 0.00417 0.00134
O9 0.00063 -0.00202 -0.00209
O10 0.00771 -0.01795 -0.02483
O11 -0.00155 0.00116 0.00019
O12 0.00361 -0.00009 -0.00005
O13 -0.00368 0.00138 0.00094
O14 0.00130 0.00163 0.00134
O15 -0.00115 -0.00042 -0.00384
O16 -0.00410 -0.00078 -0.00257
O17 0.00234 -0.00223 0.00370
O18 -0.00060 -0.00003 -0.00328
O19 -0.00232 -0.00039 0.00569
O20 0.00319 0.00287 0.00436
O21 0.01098 -0.01034 -0.02684
O22 -0.00286 0.00093 -0.00060
O23 -0.00116 0.00118 -0.00200
O24 0.00139 0.00170 -0.00044
Si1 0.00030 -0.00423 -0.00353
Si2 -0.00016 0.00030 -0.00294
Si3 -0.00451 0.00329 0.00062
Si4 0.00859 0.00274 -0.01482
Si5 0.00133 0.00068 0.00800
Cu1 0.00165 0.00030 0.00048
Cu2 0.00193 0.00087 0.00128
Cu3 0.00622 0.00541 0.00002
Cu4 -0.00232 -0.00025 -0.00020
Cu5 0.00168 0.00068 0.00182
Cu6 0.00012 -0.00113 -0.00049
Cu7 -0.00012 -0.00055 -0.00051
Cu8 -0.04022 0.04198 0.08023
Se1 0.00159 -0.00339 -0.00466
Se2 -0.00065 0.00335 0.00043
Se3 0.00661 -0.01563 -0.00887
Sr1 -0.00343 -0.00547 -0.00530
Sr2 -0.00157 0.00035 -0.00311
Sr3 -0.00014 0.00072 -0.00392
Sr4 0.00376 -0.00321 0.00288

Se1 moved by 0.01500 -0.00001 0.00000
O1 0.00051 0.00022 0.00150
O2 -0.00105 -0.00085 -0.00086
O3 0.00337 0.00021 -0.00448
O4 0.00532 0.00317 0.01181
O5 0.00283 -0.00288 0.00112
O6 0.00315 0.00423 0.00255
O7 0.32261 0.13389 -0.00746
O8 0.09504 -0.05898 -0.00801
O9 0.00114 -0.00186 0.00206
O10 -0.00180 -0.00002 0.00524
O11 0.05168 0.00275 0.02134
O12 -0.00086 0.00166 0.00694
O13 -0.00357 0.00413 -0.00095
O14 -0.00390 0.00187 -0.00062
O15 -0.00108 0.00066 -0.00072
O16 -0.00399 -0.00023 -0.00109
O17 0.00109 -0.00185 0.00412
O18 -0.00467 -0.00168 -0.00223
O19 -0.00230 -0.00046 0.00617
O20 0.00386 0.00347 0.00497
O21 0.00094 -0.00371 -0.00366
O22 -0.00484 -0.00566 -0.00002
O23 -0.00057 0.00135 -0.00042
O24 -0.00469 -0.00617 -0.00580
Si1 -0.00027 -0.00524 -0.00525
Si2 -0.01124 -0.00394 -0.00391
Si3 0.00175 -0.00058 -0.00336
Si4 -0.00346 0.00245 -0.00651
Si5 0.00467 -0.00172 0.00296
Cu1 0.00294 0.00016 0.00114
Cu2 0.00026 0.00102 -0.00122
Cu3 0.00494 -0.00177 -0.00621
Cu4 -0.00159 -0.00649 0.00701
Cu5 0.01977 0.00501 0.00567
Cu6 -0.00212 -0.00147 -0.00054
Cu7 -0.00746 -0.00004 -0.00599
Cu8 0.00072 0.00021 0.00048
Se1 -0.50413 -0.07184 -0.00412
Se2 0.00509 0.00056 0.00400
Se3 0.00296 0.01569 0.00416
Sr1 0.00003 -0.00015 -0.00315
Sr2 0.02767 -0.01790 -0.01302
Sr3 0.00108 0.01219 -0.01361
Sr4 0.00018 0.00053 0.00998

Se1 moved by -0.01500 0.00001 0.00000
O1 0.00116 0.00174 -0.00137
O2 0.00008 -0.00044 -0.00251
O3 -0.00211 0.00023 -0.00072
O4 -0.00638 -0.00320 -0.01305
O5 -0.00203 -0.00048 -0.00576
O6 -0.00006 -0.00004 -0.00177
O7 -0.29985 -0.12048 0.00932
O8 -0.09487 0.06301 0.00917
O9 0.00124 -0.00128 -0.00431
O10 -0.00163 -0.00354 -0.00185
O11 -0.04969 -0.00098 -0.02341
O12 0.00065 0.00121 -0.00281
O13 -0.00440 -0.00154 0.00069
O14 0.00699 0.00197 0.00083
O15 -0.00171 0.00013 -0.00126
O16 -0.00393 -0.00069 -0.00152
O17 0.00266 -0.00171 0.00101
O18 0.00484 0.00079 -0.00081
O19 -0.00133 -0.00014 0.00473
O20 0.00432 0.00075 0.00106
O21 0.00012 0.00410 -0.00241
O22 0.00295 0.00336 0.00054
O23 -0.00149 0.00116 -0.00738
O24 0.00476 0.00659 0.00678
Si1 -0.00037 -0.00308 0.00253
Si2 0.01097 0.00296 0.00344
Si3 -0.00011 -0.00393 0.00303
Si4 -0.00222 0.00390 0.00296
Si5 -0.00087 -0.00082 0.00424
Cu1 0.00109 -0.00050 0.00113
Cu2 -0.00134 0.00047 0.00017
Cu3 -0.00682 0.00292 0.00711
Cu4 0.00276 0.00725 -0.00835
Cu5 -0.01644 -0.00486 -0.00149
Cu6 0.00230 -0.00043 -0.00022
Cu7 0.00815 -0.00096 0.00667
Cu8 -0.00051 -0.00045 0.00175
Se1 0.47959 0.05077 0.00545
Se2 -0.00570 0.00562 0.00050
Se3 -0.00689 -0.01260 -0.00546
Sr1 0.00025 0.00088 0.00067
Sr2 -0.02909 0.01812 0.01424
Sr3 -0.00155 -0.01047 0.01109
Sr4 0.00648 -0.00534 -0.01265

Se1 moved by -0.00398 0.01446 -0.00003
O1 0.00120 0.00121 -0.00031
O2 -0.00039 -0.00065 -0.00311
O3 -0.00291 0.00268 -0.00619
O4 0.00026 0.01011 -0.00244
O5 0.00034 0.00022 -0.00427
O6 0.00194 0.00227 -0.00066
O7 0.05258 0.08315 -0.00906
O8 -0.10854 0.19476 0.03284
O9 0.00094 -0.00144 -0.00097
O10 -0.00139 -0.00212 0.00115
O11 -0.01834 0.05346 -0.04647
O12 0.00021 0.00072 -0.00312
O13 0.00133 0.00013 -0.00129
O14 0.00041 0.00199 0.00379
O15 -0.00319 0.00166 -0.00049
O16 -0.00471 -0.00587 -0.00069
O17 0.00311 -0.00539 0.00254
O18 -0.00176 -0.00275 -0.00449
O19 -0.00201 -0.00033 0.00454
O20 0.00426 0.00093 0.00213
O21 -0.00067 -0.00015 -0.00244
O22 -0.00065 0.00209 0.00060
O23 0.00040 -0.00075 -0.00612
O24 -0.00025 -0.00358 0.00166
Si1 -0.00047 -0.00374 0.00113
Si2 0.00084 -0.00416 0.00519
Si3 -0.00053 -0.00323 0.00154
Si4 -0.00237 0.00506 -0.00103
Si5 0.00392 -0.00194 0.00635
Cu1 0.00259 0.00003 0.00181
Cu2 -0.00056 0.00049 -0.00027
Cu3 0.00118 -0.00138 0.00034
Cu4 -0.00005 0.02190 -0.03368
Cu5 0.00873 0.00426 0.00436
Cu6 0.00008 0.00801 0.00138
Cu7 0.01892 0.02102 0.02443
Cu8 -0.00056 -0.00013 0.00094
Se1 0.06665 -0.39253 0.03479
Se2 -0.00679 0.00650 -0.00532
Se3 0.00259 0.00654 -0.00383
Sr1 0.00034 0.00110 -0.00074
Sr2 -0.02282 -0.00780 0.00846
Sr3 0.00353 0.00882 -0.01072
Sr4 0.00266 -0.00125 0.00775

Se1 moved by 0.00398 -0.01446 0.00003
O1 0.00049 0.00074 0.00046
O2 -0.00055 -0.00055 -0.00021
O3 0.00427 -0.00244 0.00118
O4 -0.00152 -0.01035 0.00109
O5 0.00044 -0.00358 -0.00038
O6 0.00112 0.00190 0.00145
O7 -0.05167 -0.08665 0.01241
O8 0.11638 -0.21315 -0.03815
O9 0.00142 -0.00173 -0.00128
O10 -0.00210 -0.00151 0.00229
O11 0.01996 -0.05196 0.04529
O12 -0.00041 0.00209 0.00698
O13 -0.00922 0.00270 0.00086
O14 0.00294 0.00201 -0.00375
O15 0.00044 -0.00078 -0.00144
O16 -0.00308 0.00518 -0.00189
O17 0.00064 0.00186 0.00255
O18 0.00211 0.00202 0.00160
O19 -0.00161 -0.00026 0.00638
O20 0.00393 0.00326 0.00390
O21 0.00163 0.00048 -0.00355
O22 -0.00112 -0.00459 0.00001
O23 -0.00250 0.00327 -0.00171
O24 0.00030 0.00398 -0.00072
Si1 -0.00015 -0.00459 -0.00386
Si2 -0.00098 0.00327 -0.00576
Si3 0.00205 -0.00137 -0.00183
Si4 -0.00318 0.00142 -0.00251
Si5 -0.00037 -0.00090 0.00077
Cu1 0.00140 -0.00039 0.00044
Cu2 -0.00050 0.00100 -0.00078
Cu3 -0.00304 0.00241 0.00048
Cu4 0.00123 -0.02118 0.03286
Cu5 -0.00565 -0.00429 -0.00014
Cu6 0.00011 -0.01012 -0.00208
Cu7 -0.01830 -0.02226 -0.02401
Cu8 0.00088 -0.00007 0.00125
Se1 -0.07667 0.41126 -0.02964
Se2 0.00603 -0.00052 0.00981
Se3 -0.00661 -0.00300 0.00247
Sr1 -0.00005 -0.00037 -0.00181
Sr2 0.02131 0.00870 -0.00678
Sr3 -0.00390 -0.00731 0.00840
Sr4 0.00412 -0.00367 -0.01063

Se1 moved by -0.00001 -0.00448 0.01431
O1 0.00092 0.00255 -0.00406
O2 0.00077 -0.00296 -0.00500
O3 -0.00225 -0.00126 -0.00553
O4 0.00115 -0.00439 -0.01369
O5 -0.00268 0.00123 -0.01123
O6 0.00211 -0.00260 -0.00515
O7 -0.05554 -0.05304 0.05284
O8 0.01182 -0.01802 0.03570
O9 0.00066 0.00036 -0.00713
O10 -0.00255 -0.00134 -0.00685
O11 0.04920 -0.05622 0.29773
O12 0.00043 0.00431 -0.00270
O13 -0.00819 -0.00073 -0.00228
O14 0.00158 0.00265 0.00033
O15 0.00542 -0.00691 -0.00683
O16 -0.00443 -0.00020 0.00172
O17 0.00097 0.00080 0.00086
O18 0.00147 -0.00089 0.00482
O19 -0.00191 -0.00111 0.00154
O20 0.00510 -0.00008 -0.00216
O21 -0.00267 0.00126 0.00058
O22 0.00204 0.00005 0.00931
O23 -0.00120 0.00092 -0.00721
O24 0.00485 0.00415 0.00891
Si1 -0.00216 -0.00028 0.00622
Si2 0.00867 0.00547 0.01752
Si3 0.00068 -0.00471 0.00981
Si4 -0.00348 0.00034 0.01077
Si5 -0.00268 0.00623 0.00150
Cu1 0.00364 -0.00096 0.00298
Cu2 -0.00180 0.00016 0.00067
Cu3 -0.02563 0.00432 0.00563
Cu4 0.01286 -0.04029 0.02048
Cu5 -0.00516 -0.00271 -0.00316
Cu6 0.00063 -0.00477 -0.00551
Cu7 -0.00295 0.00196 0.00016
Cu8 0.00223 -0.00348 0.00354
Se1 0.01352 0.15804 -0.42241
Se2 0.00707 0.00184 0.00990
Se3 -0.00575 -0.00628 -0.01003
Sr1 0.00032 0.00107 0.00638
Sr2 -0.01252 0.01133 -0.00259
Sr3 -0.00567 -0.01144 0.00641
Sr4 0.01113 0.01562 0.00721

Se1 moved by 0.00001 0.00448 -0.01431
O1 0.00075 -0.00058 0.00418
O2 -0.00170 0.00174 0.00170
O3 0.00359 0.00177 0.00022
O4 -0.00234 0.00444 0.01246
O5 0.00355 -0.00455 0.00656
O6 0.00101 0.00685 0.00594
O7 0.05432 0.04994 -0.04744
O8 -0.01273 0.02568 -0.03348
O9 0.00169 -0.00353 0.00482
O10 -0.00097 -0.00226 0.01011
O11 -0.04499 0.05241 -0.26816
O12 -0.00060 -0.00145 0.00655
O13 0.00032 0.00346 0.00203
O14 0.00169 0.00128 -0.00030
O15 -0.00803 0.00762 0.00484
O16 -0.00344 -0.00066 -0.00420
O17 0.00280 -0.00426 0.00421
O18 -0.00119 0.00009 -0.00756
O19 -0.00174 0.00053 0.00932
O20 0.00310 0.00424 0.00812
O21 0.00354 -0.00091 -0.00646
O22 -0.00374 -0.00248 -0.00860
O23 -0.00088 0.00160 -0.00075
O24 -0.00473 -0.00372 -0.00786
Si1 0.00157 -0.00808 -0.00882
Si2 -0.00928 -0.00667 -0.01830
Si3 0.00082 0.00006 -0.01007
Si4 -0.00214 0.00607 -0.01415
Si5 0.00623 -0.00883 0.00544
Cu1 0.00039 0.00061 -0.00069
Cu2 0.00072 0.00133 -0.00172
Cu3 0.02316 -0.00320 -0.00469
Cu4 -0.01148 0.04063 -0.02131
Cu5 0.00839 0.00272 0.00736
Cu6 -0.00057 0.00283 0.00467
Cu7 0.00349 -0.00315 0.00061
Cu8 -0.00192 0.00319 -0.00133
Se1 -0.01427 -0.16096 0.38646
Se2 -0.00785 0.00426 -0.00541
Se3 0.00177 0.00967 0.00844
Sr1 -0.00002 -0.00032 -0.00880
Sr2 0.01058 -0.01065 0.00467
Sr3 0.00535 0.01325 -0.00868
Sr4 -0.00421 -0.02003 -0.00991

Se2 moved by 0.01500 -0.00001 0.00000
O1 0.00259 -0.00022 0.00095
O2 -0.00001 -0.00011 -0.00168
O3 0.00164 0.00467 -0.00164
O4 -0.00991 0.00268 -0.00018
O5 0.00273 -0.00308 -0.00476
O6 0.00289 0.00521 0.00032
O7 -0.00385 0.00110 0.00214
O8 -0.00438 0.00326 0.00041
O9 -0.00283 -0.00215 -0.00445
O10 -0.00263 -0.00158 0.00003
O11 -0.00030 0.00114 -0.00391
O12 -0.00125 0.00072 0.00114
O13 0.17382 0.07035 0.13549
O14 0.14790 0.05562 -0.10864
O15 -0.00048 0.00142 -0.00227
O16 -0.00178 -0.00057 -0.00196
O17 0.11002 -0.10489 0.01335
O18 0.00026 -0.00019 -0.00156
O19 -0.00141 -0.00110 0.00618
O20 0.00349 0.00183 0.00353
O21 -0.00006 -0.00024 -0.00254
O22 0.00079 -0.00378 0.00196
O23 -0.00406 -0.00247 -0.00260
O24 -0.00258 -0.00031 0.00161
Si1 -0.00199 -0.00207 -0.00387
Si2 0.00488 -0.01185 -0.00452
Si3 -0.00047 -0.00189 -0.00411
Si4 0.00093 0.00244 0.00046
Si5 -0.00009 -0.00356 0.00483
Cu1 0.00142 -0.00021 0.00148
Cu2 -0.00139 0.00086 -0.00074
Cu3 -0.00200 0.00060 0.00051
Cu4 0.00089 0.00013 0.00026
Cu5 0.00834 -0.00437 -0.02327
Cu6 -0.00880 0.00824 0.01820
Cu7 -0.00589 -0.01061 -0.01153
Cu8 0.00031 -0.00007 0.00144
Se1 0.00625 -0.00887 0.00494
Se2 -0.47657 -0.00742 -0.01433
Se3 -0.00260 0.00262 -0.00196
Sr1 -0.00172 -0.00072 0.00699
Sr2 0.00758 0.01414 -0.00065
Sr3 0.05620 -0.00280 -0.00542
Sr4 0.00414 -0.00193 0.00037

Se2 moved by -0.01500 0.00001 0.00000
O1 -0.00089 0.00214 -0.00085
O2 -0.00094 -0.00119 -0.00168
O3 -0.00024 -0.00415 -0.00347
O4 0.00864 -0.00263 -0.00090
O5 -0.00191 -0.00038 0.00004
O6 0.00024 -0.00093 0.00051
O7 0.00193 -0.00428 0.00174
O8 0.00385 0.00379 0.00120
O9 0.00515 -0.00098 0.00223
O10 -0.00089 -0.00198 0.00329
O11 0.00181 0.00084 0.00240
O12 0.00105 0.00220 0.00295
O13 -0.17151 -0.06143 -0.12301
O14 -0.15270 -0.05757 0.11955
O15 -0.00222 -0.00065 0.00024
O16 -0.00609 -0.00027 -0.00058
O17 -0.10803 0.10805 -0.00878
O18 -0.00006 -0.00064 -0.00137
O19 -0.00224 0.00048 0.00472
O20 0.00472 0.00240 0.00247
O21 0.00108 0.00059 -0.00351
O22 -0.00237 0.00146 -0.00142
O23 0.00197 0.00493 -0.00519
O24 0.00263 0.00067 -0.00068
Si1 0.00134 -0.00629 0.00111
Si2 -0.00535 0.01071 0.00374
Si3 0.00202 -0.00262 0.00376
Si4 -0.00660 0.00390 -0.00395
Si5 0.00379 0.00101 0.00233
Cu1 0.00263 -0.00014 0.00079
Cu2 0.00035 0.00067 -0.00030
Cu3 -0.00017 0.00048 0.00048
Cu4 0.00042 0.00005 -0.00130
Cu5 -0.00479 0.00428 0.02717
Cu6 0.00895 -0.01030 -0.01938
Cu7 0.00623 0.00890 0.01162
Cu8 -0.00005 -0.00019 0.00080
Se1 -0.00454 0.00143 -0.00747
Se2 0.47566 0.00704 -0.00302
Se3 -0.00134 0.00070 0.00068
Sr1 0.00203 0.00139 -0.00934
Sr2 -0.00927 -0.01357 0.00239
Sr3 -0.05696 0.00472 0.00297
Sr4 0.00267 -0.00269 -0.00295

Se2 moved by -0.00398 0.01446 -0.00003
O1 -0.00099 0.00455 -0.00045
O2 -0.00047 -0.00115 -0.00259
O3 0.00471 -0.00691 -0.00819
O4 0.00208 -0.00117 -0.00123
O5 0.00059 -0.00273 -0.00491
O6 0.00234 -0.00711 0.00054
O7 -0.00464 -0.00254 0.00239
O8 0.00052 -0.00234 -0.00074
O9 0.00582 0.00270 0.00502
O10 -0.00115 -0.00160 0.00418
O11 0.00136 0.00024 -0.00021
O12 0.00151 0.00363 0.00237
O13 0.01200 0.05339 0.03165
O14 0.02262 0.06798 -0.03194
O15 -0.00170 -0.00085 0.00183
O16 -0.00371 -0.00060 -0.00056
O17 -0.14500 0.26545 -0.01515
O18 0.00059 -0.00079 -0.00055
O19 -0.00396 -0.00241 0.00639
O20 0.00246 0.00197 0.00497
O21 0.00088 -0.00018 -0.00356
O22 -0.00066 -0.00337 0.00109
O23 -0.00383 -0.00411 -0.00245
O24 0.00132 -0.00058 -0.00367
Si1 0.00544 0.00180 -0.00654
Si2 -0.01556 0.01399 0.00641
Si3 0.00221 -0.00461 0.00696
Si4 -0.00480 0.00126 -0.00587
Si5 0.00049 0.00003 0.00209
Cu1 0.00611 0.00304 0.00191
Cu2 -0.00028 -0.00102 -0.00207
Cu3 -0.00119 0.00014 -0.00003
Cu4 0.00046 -0.00009 -0.00058
Cu5 0.00159 -0.00087 -0.00251
Cu6 0.00237 0.00040 0.00818
Cu7 -0.00288 0.04519 0.02466
Cu8 0.00040 -0.00042 0.00065
Se1 -0.00299 0.00066 -0.00326
Se2 0.12792 -0.42504 0.00120
Se3 -0.00173 0.00339 0.00237
Sr1 0.00023 0.00306 -0.02064
Sr2 0.00537 0.01127 -0.00012
Sr3 -0.01959 -0.01201 0.00517
Sr4 0.00374 -0.00167 -0.00223

Se2 moved by 0.00398 -0.01446 0.00003
O1 0.00267 -0.00265 0.00052
O2 -0.00049 -0.00012 -0.00068
O3 -0.00333 0.00688 0.00339
O4 -0.00350 0.00091 0.00000
O5 0.00019 -0.00078 0.00039
O6 0.00063 0.01132 0.00033
O7 0.00245 -0.00084 0.00155
O8 -0.00094 0.00927 0.00236
O9 -0.00342 -0.00583 -0.00727
O10 -0.00237 -0.00195 -0.00082
O11 0.00016 0.00169 -0.00127
O12 -0.00172 -0.00072 0.00176
O13 -0.02053 -0.05065 -0.03157
O14 -0.02022 -0.06314 0.03246
O15 -0.00099 0.00162 -0.00378
O16 -0.00417 -0.00022 -0.00200
O17 0.13292 -0.24197 0.01554
O18 -0.00041 -0.00003 -0.00233
O19 0.00035 0.00185 0.00453
O20 0.00574 0.00233 0.00104
O21 0.00016 0.00053 -0.00249
O22 -0.00090 0.00102 -0.00056
O23 0.00177 0.00675 -0.00544
O24 -0.00118 0.00103 0.00460
Si1 -0.00600 -0.01028 0.00381
Si2 0.01568 -0.01474 -0.00723
Si3 -0.00069 0.00017 -0.00739
Si4 -0.00087 0.00508 0.00237
Si5 0.00317 -0.00263 0.00491
Cu1 -0.00218 -0.00342 0.00033
Cu2 -0.00074 0.00254 0.00102
Cu3 -0.00099 0.00095 0.00099
Cu4 0.00084 0.00026 -0.00047
Cu5 0.00206 0.00089 0.00636
Cu6 -0.00212 -0.00258 -0.00935
Cu7 0.00295 -0.04635 -0.02479
Cu8 -0.00012 0.00016 0.00158
Se1 0.00476 -0.00779 0.00072
Se2 -0.11137 0.40388 0.00844
Se3 -0.00228 -0.00010 -0.00361
Sr1 0.00010 -0.00249 0.01807
Sr2 -0.00709 -0.01043 0.00191
Sr3 0.01893 0.01349 -0.00751
Sr4 0.00310 -0.00296 -0.00043

Se2 moved by -0.00001 -0.00448 0.01431
O1 0.00070 -0.00118 -0.00564
O2 0.00025 -0.00393 -0.00669
O3 0.00062 0.00148 0.00203
O4 0.00489 0.00392 0.00747
O5 0.00043 -0.00248 -0.00121
O6 0.00358 0.00572 0.00177
O7 -0.00069 -0.00098 -0.00104
O8 -0.00123 0.00601 0.00022
O9 -0.00166 -0.00217 -0.00258
O10 -0.00155 -0.00174 -0.00223
O11 -0.00008 0.00224 -0.00490
O12 0.00089 0.00140 -0.00234
O13 0.09378 0.04774 0.15751
O14 -0.12767 -0.07109 0.18440
O15 -0.00132 0.00102 -0.00531
O16 -0.00503 -0.00108 -0.00489
O17 0.04862 -0.09795 0.06742
O18 0.00113 -0.00126 -0.00866
O19 -0.00139 -0.00078 0.00558
O20 0.00658 0.00325 0.00135
O21 0.00156 0.00081 -0.00505
O22 -0.00148 0.00188 -0.00272
O23 -0.00095 0.00057 0.00286
O24 -0.00281 -0.00042 0.00009
Si1 -0.00457 -0.00640 -0.00423
Si2 -0.00842 0.00030 -0.01027
Si3 -0.00245 0.00165 0.00888
Si4 -0.00394 0.00271 0.00431
Si5 0.00349 -0.00038 0.01141
Cu1 0.00291 0.00027 -0.00012
Cu2 -0.00031 0.00074 -0.00184
Cu3 -0.00084 0.00111 0.00235
Cu4 0.00077 0.00011 0.00146
Cu5 -0.01303 0.00167 0.03498
Cu6 0.00723 0.01332 0.02620
Cu7 -0.00485 -0.00761 -0.01016
Cu8 0.00009 -0.00004 0.00308
Se1 0.00338 -0.01166 0.00426
Se2 0.00131 0.12528 -0.44758
Se3 -0.00197 -0.00004 0.00075
Sr1 0.00289 -0.00682 0.01545
Sr2 -0.00699 -0.01543 -0.00158
Sr3 0.00547 0.01252 -0.01748
Sr4 0.00268 -0.00234 0.00271

Se2 moved by 0.00001 0.00448 -0.01431
O1 0.00098 0.00315 0.00568
O2 -0.00118 0.00259 0.00324
O3 0.00082 -0.00125 -0.00718
O4 -0.00611 -0.00407 -0.00858
O5 0.00039 -0.00095 -0.00356
O6 -0.00045 -0.00151 -0.00104
O7 -0.00118 -0.00217 0.00504
O8 0.00065 0.00113 0.00147
O9 0.00400 -0.00098 0.00019
O10 -0.00194 -0.00181 0.00547
O11 0.00155 -0.00026 0.00341
O12 -0.00110 0.00150 0.00634
O13 -0.09483 -0.04070 -0.15173
O14 0.11754 0.06827 -0.17289
O15 -0.00137 -0.00026 0.00321
O16 -0.00282 0.00019 0.00224
O17 -0.04754 0.09874 -0.06140
O18 -0.00093 0.00045 0.00578
O19 -0.00225 0.00020 0.00523
O20 0.00163 0.00096 0.00457
O21 -0.00056 -0.00046 -0.00098
O22 -0.00009 -0.00410 0.00329
O23 -0.00111 0.00205 -0.01073
O24 0.00289 0.00082 0.00107
Si1 0.00392 -0.00198 0.00168
Si2 0.00789 -0.00123 0.00978
Si3 0.00410 -0.00619 -0.00907
Si4 -0.00173 0.00362 -0.00762
Si5 0.00015 -0.00217 -0.00408
Cu1 0.00116 -0.00059 0.00248
Cu2 -0.00073 0.00082 0.00088
Cu3 -0.00132 -0.00003 -0.00137
Cu4 0.00054 0.00011 -0.00247
Cu5 0.01627 -0.00182 -0.03114
Cu6 -0.00703 -0.01510 -0.02735
Cu7 0.00515 0.00579 0.01013
Cu8 0.00017 -0.00023 -0.00081
Se1 -0.00146 0.00412 -0.00686
Se2 0.00704 -0.12059 0.43499
Se3 -0.00203 0.00334 -0.00216
Sr1 -0.00264 0.00761 -0.01784
Sr2 0.00526 0.01602 0.00309
Sr3 -0.00584 -0.01078 0.01483
Sr4 0.00415 -0.00230 -0.00520

Se3 moved by 0.01500 -0.00001 0.00000
O1 0.00382 0.00177 0.00261
O2 0.00085 -0.00299 -0.00495
O3 0.00224 -0.00030 -0.00156
O4 -0.00253 -0.00155 -0.00053
O5 0.00055 -0.00225 -0.00222
O6 0.00049 0.00197 0.00065
O7 -0.00252 -0.00539 0.00303
O8 -0.00345 0.00161 -0.00006
O9 0.00097 -0.00126 -0.00179
O10 -0.00187 -0.00216 0.00029
O11 0.00036 -0.00067 -0.00102
O12 -0.00017 0.00086 0.00073
O13 -0.00535 0.00172 0.00045
O14 0.00281 0.00235 0.00011
O15 -0.00443 0.00182 -0.00306
O16 -0.00886 -0.00002 -0.00203
O17 0.00367 -0.00248 0.00229
O18 0.00192 0.00863 -0.00958
O19 -0.00186 -0.00079 0.00632
O20 0.00361 0.00180 0.00249
O21 0.17444 0.01761 -0.10787
O22 0.06014 -0.04521 0.01683
O23 -0.00277 0.00173 -0.00520
O24 0.16602 0.04210 0.14602
Si1 0.00139 -0.00394 -0.00096
Si2 0.00102 0.00110 -0.00143
Si3 -0.00265 0.00009 0.00142
Si4 -0.00102 0.00359 -0.00093
Si5 0.01196 -0.00344 0.01626
Cu1 0.00126 -0.00055 0.00087
Cu2 -0.00001 0.00084 -0.00150
Cu3 -0.00045 -0.00117 -0.00173
Cu4 0.00448 -0.00031 0.00174
Cu5 -0.00062 -0.00027 -0.00029
Cu6 0.00645 -0.00110 -0.00188
Cu7 -0.00358 -0.00008 0.00223
Cu8 0.01393 -0.02081 -0.01434
Se1 0.00580 0.00242 -0.00331
Se2 -0.00103 0.00314 0.00235
Se3 -0.43599 -0.00121 -0.04960
Sr1 -0.00045 -0.00113 -0.00077
Sr2 0.00617 -0.01276 0.01241
Sr3 0.00066 0.00562 0.00302
Sr4 0.00462 0.01104 -0.00553

Se3 moved by -0.01500 0.00001 0.00000
O1 -0.00216 0.00022 -0.00245
O2 -0.00176 0.00173 0.00166
O3 -0.00085 0.00077 -0.00357
O4 0.00119 0.00145 -0.00063
O5 0.00026 -0.00111 -0.00240
O6 0.00259 0.00225 0.00016
O7 0.00045 0.00210 0.00088
O8 0.00302 0.00542 0.00159
O9 0.00140 -0.00189 -0.00050
O10 -0.00169 -0.00137 0.00308
O11 0.00121 0.00264 -0.00044
O12 -0.00002 0.00207 0.00334
O13 -0.00253 0.00089 -0.00063
O14 0.00043 0.00159 -0.00007
O15 0.00181 -0.00104 0.00112
O16 0.00117 -0.00077 -0.00058
O17 0.00016 -0.00099 0.00284
O18 -0.00147 -0.00958 0.00675
O19 -0.00177 0.00019 0.00457
O20 0.00458 0.00240 0.00351
O21 -0.18394 -0.01824 0.11384
O22 -0.06157 0.04329 -0.01602
O23 0.00065 0.00080 -0.00271
O24 -0.17048 -0.04500 -0.15427
Si1 -0.00198 -0.00441 -0.00173
Si2 -0.00135 -0.00209 0.00073
Si3 0.00421 -0.00467 -0.00181
Si4 -0.00464 0.00276 -0.00252
Si5 -0.00851 0.00078 -0.00913
Cu1 0.00275 0.00019 0.00139
Cu2 -0.00105 0.00065 0.00042
Cu3 -0.00192 0.00192 0.00231
Cu4 -0.00340 0.00049 -0.00280
Cu5 0.00406 0.00055 0.00465
Cu6 -0.00640 -0.00084 0.00112
Cu7 0.00370 -0.00119 -0.00155
Cu8 -0.01359 0.02027 0.01656
Se1 -0.00403 -0.00982 0.00073
Se2 0.00023 0.00292 0.00222
Se3 0.44695 0.00883 0.04521
Sr1 0.00074 0.00186 -0.00172
Sr2 -0.00764 0.01340 -0.01070
Sr3 -0.00105 -0.00381 -0.00539
Sr4 0.00228 -0.01567 0.00294

Se3 moved by -0.00398 0.01446 -0.00003
O1 0.00034 0.00224 -0.00061
O2 0.00060 0.00125 0.00340
O3 -0.00036 0.00078 -0.00129
O4 0.00059 -0.00154 0.00068
O5 0.00065 -0.00150 -0.00151
O6 0.00127 0.00239 0.00042
O7 -0.00624 -0.00737 0.00154
O8 -0.00080 0.00530 0.00196
O9 0.00122 -0.00157 -0.00247
O10 0.00108 -0.00309 -0.00095
O11 -0.00671 0.00038 0.00007
O12 0.00112 0.00295 0.00163
O13 -0.00450 0.00021 -0.00078
O14 0.00096 -0.00256 0.00221
O15 0.00239 -0.00676 0.00091
O16 0.00034 -0.00192 0.00050
O17 0.00231 -0.00290 0.00153
O18 0.01140 -0.00287 -0.00170
O19 -0.00185 -0.00005 0.00536
O20 0.00472 0.00172 0.00219
O21 -0.03718 0.05516 0.01334
O22 -0.07862 0.26441 -0.06690
O23 -0.00163 0.00357 -0.00510
O24 0.01477 0.06473 0.03788
Si1 -0.00030 -0.00388 -0.00062
Si2 -0.00025 -0.00104 -0.00143
Si3 0.00116 -0.00689 -0.00217
Si4 -0.00477 0.00279 0.00071
Si5 -0.01756 0.00713 -0.01286
Cu1 0.00172 -0.00020 0.00102
Cu2 -0.00057 0.00046 -0.00009
Cu3 0.00799 0.02872 0.02633
Cu4 0.00106 -0.00242 0.00024
Cu5 -0.00305 0.01623 0.00805
Cu6 0.00002 -0.00102 0.00108
Cu7 0.00083 -0.00264 -0.00084
Cu8 -0.01441 -0.00214 0.02009
Se1 0.01319 0.00311 -0.00614
Se2 0.00074 0.00505 0.00114
Se3 0.11232 -0.43082 -0.00166
Sr1 0.00031 0.00135 0.00034
Sr2 -0.01608 0.00166 -0.02297
Sr3 0.00079 0.00744 0.00573
Sr4 0.01100 0.00413 -0.00824

Se3 moved by 0.00398 -0.01446 0.00003
O1 0.00135 -0.00024 0.00079
O2 -0.00155 -0.00266 -0.00684
O3 0.00169 -0.00028 -0.00386
O4 -0.00189 0.00145 -0.00183
O5 0.00016 -0.00186 -0.00313
O6 0.00181 0.00182 0.00036
O7 0.00435 0.00415 0.00240
O8 0.00030 0.00184 -0.00036
O9 0.00116 -0.00157 0.00018
O10 -0.00458 -0.00041 0.00429
O11 0.00810 0.00165 -0.00150
O12 -0.00131 -0.00002 0.00246
O13 -0.00344 0.00234 0.00059
O14 0.00220 0.00645 -0.00208
O15 -0.00515 0.00757 -0.00288
O16 -0.00840 0.00089 -0.00309
O17 0.00154 -0.00065 0.00361
O18 -0.01138 0.00140 -0.00099
O19 -0.00178 -0.00054 0.00552
O20 0.00346 0.00249 0.00379
O21 0.03855 -0.05457 -0.01988
O22 0.07319 -0.23835 0.06215
O23 -0.00048 -0.00101 -0.00283
O24 -0.01480 -0.06290 -0.03674
Si1 -0.00030 -0.00446 -0.00202
Si2 -0.00009 0.00000 0.00078
Si3 0.00039 0.00240 0.00181
Si4 -0.00090 0.00354 -0.00415
Si5 0.02179 -0.00946 0.02036
Cu1 0.00229 -0.00015 0.00125
Cu2 -0.00049 0.00104 -0.00098
Cu3 -0.01013 -0.02725 -0.02544
Cu4 0.00020 0.00255 -0.00136
Cu5 0.00654 -0.01612 -0.00386
Cu6 0.00018 -0.00078 -0.00182
Cu7 -0.00055 0.00133 0.00134
Cu8 0.01475 0.00146 -0.01789
Se1 -0.01145 -0.01068 0.00351
Se2 -0.00145 0.00113 0.00334
Se3 -0.11250 0.40434 0.00578
Sr1 -0.00004 -0.00065 -0.00275
Sr2 0.01421 -0.00125 0.02439
Sr3 -0.00121 -0.00548 -0.00803
Sr4 -0.00431 -0.00856 0.00564

Se3 moved by -0.00001 -0.00448 0.01431
O1 -0.00075 -0.00080 -0.00791
O2 -0.00374 -0.00090 -0.00853
O3 0.00139 0.00155 -0.00698
O4 -0.00330 0.00001 -0.00503
O5 -0.00157 0.00082 -0.01021
O6 0.00172 0.00155 -0.00410
O7 -0.00282 -0.00375 0.00604
O8 -0.00305 0.00629 0.00469
O9 0.00171 -0.00195 -0.00708
O10 -0.00200 -0.00073 -0.00130
O11 0.00532 0.00117 0.00786
O12 -0.00076 0.00028 -0.00023
O13 -0.00581 -0.00039 -0.00096
O14 0.00341 0.00278 -0.00060
O15 -0.00308 0.00339 -0.00280
O16 -0.00193 0.00119 0.00252
O17 0.00448 -0.00354 -0.00080
O18 -0.01086 0.00419 0.00684
O19 -0.00148 0.00126 0.00016
O20 0.00458 0.00009 -0.00165
O21 -0.12775 -0.04028 0.14779
O22 0.03119 -0.10698 0.07872
O23 -0.00209 0.00244 -0.01296
O24 0.13722 0.04087 0.21700
Si1 -0.00050 -0.00494 0.00894
Si2 -0.00004 -0.00257 0.00811
Si3 0.00671 -0.00013 0.01219
Si4 -0.00437 0.00341 0.00643
Si5 0.01689 -0.00768 0.01154
Cu1 0.00299 -0.00171 0.00399
Cu2 -0.00284 0.00032 0.00145
Cu3 -0.00573 -0.00394 -0.01387
Cu4 -0.00608 0.00358 -0.00379
Cu5 0.00114 -0.00297 -0.00715
Cu6 0.00296 -0.00028 -0.00675
Cu7 -0.00354 -0.00118 0.00223
Cu8 -0.00882 0.02597 0.01232
Se1 0.00121 -0.00826 -0.00942
Se2 -0.00191 0.00504 0.00488
Se3 -0.03377 0.11558 -0.47502
Sr1 0.00064 0.00203 0.00533
Sr2 0.01837 -0.01987 0.02105
Sr3 0.00163 0.01103 0.01316
Sr4 -0.00494 -0.02203 0.00394

Se3 moved by 0.00001 0.00448 -0.01431
O1 0.00242 0.00273 0.00803
O2 0.00271 -0.00039 0.00516
O3 -0.00008 -0.00107 0.00183
O4 0.00201 -0.00010 0.00387
O5 0.00238 -0.00420 0.00558
O6 0.00138 0.00267 0.00490
O7 0.00087 0.00053 -0.00216
O8 0.00265 0.00078 -0.00312
O9 0.00067 -0.00121 0.00482
O10 -0.00158 -0.00273 0.00474
O11 -0.00379 0.00081 -0.00931
O12 0.00054 0.00263 0.00436
O13 -0.00208 0.00299 0.00075
O14 -0.00023 0.00111 0.00067
O15 0.00036 -0.00252 0.00090
O16 -0.00599 -0.00208 -0.00508
O17 -0.00070 0.00008 0.00593
O18 0.01082 -0.00508 -0.00972
O19 -0.00215 -0.00185 0.01074
O20 0.00360 0.00414 0.00769
O21 0.11742 0.03956 -0.14393
O22 -0.03396 0.10979 -0.07786
O23 0.00003 0.00008 0.00516
O24 -0.14750 -0.04743 -0.22817
Si1 -0.00013 -0.00342 -0.01166
Si2 -0.00029 0.00155 -0.00876
Si3 -0.00505 -0.00435 -0.01250
Si4 -0.00127 0.00294 -0.00995
Si5 -0.01284 0.00504 -0.00437
Cu1 0.00103 0.00137 -0.00172
Cu2 0.00176 0.00118 -0.00252
Cu3 0.00345 0.00478 0.01455
Cu4 0.00741 -0.00338 0.00270
Cu5 0.00241 0.00307 0.01139
Cu6 -0.00284 -0.00159 0.00603
Cu7 0.00378 -0.00012 -0.00166
Cu8 0.00911 -0.02636 -0.01026
Se1 0.00050 0.00078 0.00688
Se2 0.00118 0.00104 -0.00034
Se3 0.05331 -0.10921 0.47589
Sr1 -0.00036 -0.00131 -0.00783
Sr2 -0.02045 0.02084 -0.01950
Sr3 -0.00206 -0.00937 -0.01560
Sr4 0.01157 0.01725 -0.00654

Sr1 moved by 0.01500 -0.00001 0.00000
O1 0.01121 -0.01207 -0.00342
O2 0.00234 -0.00044 -0.00181
O3 0.00461 0.00054 -0.00339
O4 -0.00219 -0.00332 -0.00252
O5 0.00036 -0.00239 -0.00296
O6 0.01227 0.00440 0.00092
O7 -0.00087 -0.00170 0.00186
O8 -0.00027 0.00330 0.00072
O9 -0.00219 -0.00564 0.00036
O10 0.00189 -0.00259 0.00245
O11 -0.00054 0.00149 -0.00123
O12 -0.00829 0.00145 0.00278
O13 -0.00342 0.00105 0.00001
O14 0.00190 0.00183 -0.00013
O15 0.00857 0.00399 -0.00611
O16 -0.00452 -0.00287 0.00010
O17 0.00632 -0.00142 0.00335
O18 0.00318 -0.00110 -0.00149
O19 -0.00855 -0.00325 0.00615
O20 -0.01406 0.00618 0.00571
O21 0.00148 0.00052 -0.00341
O22 -0.00063 -0.00094 -0.00031
O23 -0.00744 0.00054 -0.00736
O24 0.00000 0.00026 0.00027
Si1 0.03092 0.01295 0.00980
Si2 -0.00577 0.00894 0.00880
Si3 0.00553 -0.01278 -0.00383
Si4 0.05144 0.00412 -0.00228
Si5 -0.00509 0.00498 0.00074
Cu1 0.00280 -0.00279 -0.00078
Cu2 -0.00438 0.00475 0.00129
Cu3 -0.00221 -0.00116 -0.00266
Cu4 0.00133 0.00047 -0.00038
Cu5 0.00159 0.00014 0.00220
Cu6 0.00010 -0.00097 -0.00055
Cu7 -0.00019 -0.00079 0.00061
Cu8 -0.00203 0.00439 0.00624
Se1 0.00077 -0.00355 -0.00104
Se2 -0.00228 0.00266 0.00499
Se3 -0.00256 0.00166 -0.00012
Sr1 -0.08327 -0.00869 -0.00879
Sr2 -0.00032 0.00055 0.00092
Sr3 0.00244 0.00130 -0.00533
Sr4 0.01003 -0.00403 -0.00034

Sr1 moved by -0.01500 0.00001 0.00000
O1 -0.00967 0.01390 0.00359
O2 -0.00327 -0.00082 -0.00153
O3 -0.00328 -0.00004 -0.00175
O4 0.00091 0.00328 0.00138
O5 0.00051 -0.00098 -0.00162
O6 -0.00865 0.00029 0.00020
O7 -0.00112 -0.00154 0.00202
O8 -0.00027 0.00373 0.00086
O9 0.00392 0.00228 -0.00256
O10 -0.00645 -0.00113 0.00040
O11 0.00207 0.00048 -0.00025
O12 0.00816 0.00161 0.00137
O13 -0.00442 0.00155 -0.00019
O14 0.00126 0.00203 0.00028
O15 -0.01117 -0.00309 0.00375
O16 -0.00331 0.00205 -0.00271
O17 -0.00253 -0.00211 0.00189
O18 -0.00302 0.00024 -0.00145
O19 0.00490 0.00252 0.00471
O20 0.02294 -0.00193 0.00033
O21 -0.00047 -0.00019 -0.00263
O22 -0.00098 -0.00135 0.00084
O23 0.00536 0.00190 -0.00056
O24 0.00001 0.00012 0.00065
Si1 -0.03136 -0.02081 -0.01219
Si2 0.00540 -0.00999 -0.00949
Si3 -0.00422 0.00812 0.00343
Si4 -0.05759 0.00164 -0.00151
Si5 0.00878 -0.00764 0.00645
Cu1 0.00124 0.00253 0.00309
Cu2 0.00342 -0.00323 -0.00240
Cu3 0.00003 0.00227 0.00367
Cu4 -0.00002 -0.00031 -0.00070
Cu5 0.00195 0.00000 0.00208
Cu6 -0.00004 -0.00091 -0.00016
Cu7 0.00056 -0.00054 -0.00020
Cu8 0.00236 -0.00470 -0.00403
Se1 0.00098 -0.00390 -0.00150
Se2 0.00148 0.00355 -0.00053
Se3 -0.00137 0.00163 -0.00118
Sr1 0.08443 0.00946 0.00672
Sr2 -0.00139 0.00008 0.00084
Sr3 -0.00282 0.00040 0.00298
Sr4 -0.00324 -0.00051 -0.00239

Sr1 moved by -0.00398 0.01446 -0.00003
O1 -0.01614 0.05345 0.01260
O2 0.00194 -0.01955 0.00035
O3 -0.00029 -0.00350 -0.00673
O4 -0.00188 -0.00410 -0.00156
O5 0.00603 -0.01240 0.00352
O6 0.00363 0.01055 0.00263
O7 -0.00083 -0.00167 0.00180
O8 -0.00023 0.00316 0.00021
O9 -0.00139 0.00392 -0.00147
O10 -0.00360 0.00675 -0.00010
O11 0.00003 0.00188 -0.00112
O12 0.00578 -0.00090 -0.00057
O13 -0.00380 0.00159 0.00084
O14 0.00103 0.00173 0.00086
O15 -0.00185 0.00757 -0.00040
O16 -0.00543 -0.00253 0.00075
O17 0.00164 0.00122 0.00371
O18 0.00106 -0.00070 0.00257
O19 -0.00092 -0.00247 0.00645
O20 0.00316 0.01298 0.00521
O21 0.00124 -0.00094 -0.00489
O22 -0.00066 -0.00111 -0.00068
O23 -0.00210 0.00519 -0.00468
O24 -0.00025 0.00028 -0.00062
Si1 0.01073 -0.01745 -0.00416
Si2 0.00042 0.01833 0.00471
Si3 -0.02295 0.03540 0.00533
Si4 -0.00470 -0.00446 0.00331
Si5 0.00544 0.00661 -0.01388
Cu1 -0.00006 0.00380 0.00344
Cu2 0.00678 0.00979 -0.00419
Cu3 -0.00097 -0.00237 0.00019
Cu4 0.00114 0.00083 0.00081
Cu5 0.00197 -0.00044 0.00165
Cu6 0.00032 -0.00102 -0.00060
Cu7 0.00096 -0.00233 0.00203
Cu8 0.00432 -0.00112 0.00573
Se1 0.00041 -0.00317 -0.00044
Se2 -0.00094 0.00577 -0.00499
Se3 -0.00324 0.00225 0.00106
Sr1 0.01278 -0.10961 -0.01539
Sr2 -0.00130 0.00056 0.00353
Sr3 0.00046 0.00020 -0.00308
Sr4 0.00224 -0.00202 -0.00374

Sr1 moved by 0.00398 -0.01446 0.00003
O1 0.01900 -0.05632 -0.01376
O2 -0.00293 0.01823 -0.00355
O3 0.00161 0.00400 0.00154
O4 0.00056 0.00405 0.00040
O5 -0.00532 0.00911 -0.00825
O6 -0.00009 -0.00579 -0.00146
O7 -0.00116 -0.00156 0.00208
O8 -0.00032 0.00386 0.00135
O9 0.00367 -0.00733 -0.00072
O10 0.00001 -0.01040 0.00338
O11 0.00148 0.00008 -0.00040
O12 -0.00622 0.00371 0.00471
O13 -0.00405 0.00099 -0.00103
O14 0.00215 0.00213 -0.00073
O15 -0.00083 -0.00679 -0.00163
O16 -0.00244 0.00172 -0.00332
O17 0.00219 -0.00477 0.00154
O18 -0.00088 -0.00010 -0.00548
O19 -0.00264 0.00192 0.00442
O20 0.00518 -0.00880 0.00083
O21 -0.00023 0.00129 -0.00111
O22 -0.00093 -0.00119 0.00121
O23 0.00005 -0.00263 -0.00315
O24 0.00027 0.00010 0.00156
Si1 -0.01156 0.00892 0.00140
Si2 -0.00061 -0.01942 -0.00526
Si3 0.02495 -0.04028 -0.00580
Si4 -0.00066 0.01107 -0.00681
Si5 -0.00160 -0.00937 0.02069
Cu1 0.00395 -0.00402 -0.00106
Cu2 -0.00802 -0.00833 0.00319
Cu3 -0.00122 0.00350 0.00084
Cu4 0.00016 -0.00064 -0.00189
Cu5 0.00156 0.00058 0.00263
Cu6 -0.00026 -0.00086 -0.00012
Cu7 -0.00057 0.00099 -0.00162
Cu8 -0.00411 0.00095 -0.00350
Se1 0.00134 -0.00428 -0.00207
Se2 0.00013 0.00051 0.00955
Se3 -0.00067 0.00106 -0.00239
Sr1 -0.01424 0.11517 0.01386
Sr2 -0.00043 0.00004 -0.00178
Sr3 -0.00083 0.00155 0.00062
Sr4 0.00454 -0.00267 0.00110

Sr1 moved by -0.00001 -0.00448 0.01431
O1 -0.00036 -0.00130 0.00643
O2 -0.00274 0.01359 0.00315
O3 0.00008 -0.00197 -0.00383
O4 -0.00128 0.00001 -0.00227
O5 0.00133 -0.00156 0.00337
O6 0.00279 0.00304 0.00667
O7 0.00036 -0.00065 -0.00075
O8 0.00046 0.00124 -0.00183
O9 0.00434 -0.00261 0.01060
O10 0.00107 -0.00595 0.01555
O11 0.00239 0.00036 -0.00629
O12 -0.00032 0.00129 0.00790
O13 -0.00783 0.00199 -0.00524
O14 0.00407 0.00562 -0.00589
O15 -0.00940 -0.00685 0.01669
O16 -0.00208 0.00461 -0.00653
O17 -0.00247 0.00514 -0.00241
O18 -0.00327 0.00312 -0.00846
O19 -0.00324 0.00039 0.00983
O20 0.00179 0.00177 0.01320
O21 0.00152 0.00028 -0.00474
O22 -0.00096 -0.00194 -0.00283
O23 -0.00101 -0.00066 -0.00355
O24 -0.00186 -0.00121 -0.00505
Si1 0.00612 -0.00167 -0.01006
Si2 0.00165 0.00481 -0.00061
Si3 0.00350 -0.01295 -0.01460
Si4 -0.00184 0.01043 -0.02465
Si5 0.00342 -0.02618 0.02310
Cu1 0.00073 0.00181 -0.00062
Cu2 0.00017 -0.00276 -0.00210
Cu3 -0.00221 0.00487 0.00874
Cu4 0.00115 -0.00023 0.00007
Cu5 0.00151 0.00021 0.00544
Cu6 -0.00044 -0.00030 0.00281
Cu7 0.00113 0.00292 0.00436
Cu8 0.00185 0.00448 0.00478
Se1 -0.00078 -0.00387 0.00605
Se2 0.00778 -0.01480 0.01569
Se3 -0.00108 0.00312 0.00588
Sr1 -0.00469 0.01882 -0.06880
Sr2 -0.00085 -0.00017 0.00545
Sr3 -0.00360 -0.00098 0.00494
Sr4 0.00312 -0.00535 0.00044

Sr1 moved by 0.00001 0.00448 -0.01431
O1 0.00195 0.00349 -0.00629
O2 0.00185 -0.01508 -0.00663
O3 0.00126 0.00244 -0.00123
O4 -0.00001 -0.00004 0.00120
O5 -0.00050 -0.00183 -0.00792
O6 0.00029 0.00124 -0.00584
O7 -0.00234 -0.00257 0.00464
O8 -0.00100 0.00577 0.00341
O9 -0.00219 -0.00075 -0.01270
O10 -0.00506 0.00228 -0.01255
O11 -0.00091 0.00162 0.00478
O12 0.00015 0.00158 -0.00385
O13 -0.00006 0.00061 0.00504
O14 -0.00088 -0.00170 0.00602
O15 0.00774 0.00849 -0.02072
O16 -0.00578 -0.00548 0.00392
O17 0.00622 -0.00867 0.00823
O18 0.00349 -0.00402 0.00558
O19 -0.00037 -0.00097 0.00106
O20 0.00649 0.00246 -0.00719
O21 -0.00048 0.00007 -0.00132
O22 -0.00064 -0.00034 0.00336
O23 -0.00105 0.00315 -0.00419
O24 0.00189 0.00159 0.00599
Si1 -0.00688 -0.00674 0.00717
Si2 -0.00194 -0.00590 -0.00023
Si3 -0.00209 0.00866 0.01430
Si4 -0.00369 -0.00398 0.02126
Si5 0.00035 0.02405 -0.01631
Cu1 0.00328 -0.00215 0.00283
Cu2 -0.00120 0.00430 0.00101
Cu3 0.00009 -0.00380 -0.00790
Cu4 0.00015 0.00041 -0.00110
Cu5 0.00203 -0.00009 -0.00116
Cu6 0.00050 -0.00158 -0.00352
Cu7 -0.00076 -0.00418 -0.00392
Cu8 -0.00163 -0.00479 -0.00253
Se1 0.00255 -0.00358 -0.00861
Se2 -0.00842 0.02071 -0.01101
Se3 -0.00288 0.00016 -0.00717
Sr1 0.00455 -0.01908 0.06828
Sr2 -0.00088 0.00077 -0.00377
Sr3 0.00314 0.00267 -0.00741
Sr4 0.00369 0.00073 -0.00301

Sr2 moved by 0.01500 -0.00001 0.00000
O1 0.00044 0.00108 -0.00034
O2 -0.00111 -0.00116 -0.00175
O3 -0.01372 -0.00166 0.00143
O4 0.01400 -0.00890 0.00903
O5 -0.00408 -0.00217 -0.00480
O6 -0.00117 -0.00072 -0.00191
O7 -0.00074 -0.00027 0.00343
O8 0.01669 0.01182 -0.00588
O9 0.00156 -0.00078 -0.00209
O10 -0.00108 -0.00160 0.00143
O11 -0.00166 0.00141 0.00546
O12 -0.00007 0.00141 0.00256
O13 -0.00723 0.00016 -0.00185
O14 0.00632 0.00871 0.00212
O15 -0.00226 0.00005 -0.00119
O16 -0.00440 -0.00116 -0.00070
O17 0.00079 -0.00311 0.00291
O18 -0.00003 0.00059 -0.00218
O19 -0.00049 -0.00007 0.00505
O20 0.00421 0.00213 0.00273
O21 0.00354 0.00198 -0.00713
O22 0.00652 0.00153 0.01016
O23 0.00455 0.00051 -0.00261
O24 0.00152 -0.00048 -0.00032
Si1 -0.00375 -0.00172 0.00455
Si2 0.02420 0.00515 0.01121
Si3 0.00233 -0.00157 0.00054
Si4 -0.00318 0.00281 -0.00092
Si5 0.00359 -0.00030 0.00394
Cu1 0.00255 0.00047 -0.00623
Cu2 -0.00136 0.00067 0.00047
Cu3 0.00145 0.00211 0.00252
Cu4 0.00028 0.00135 -0.00370
Cu5 -0.00168 0.00163 0.00436
Cu6 0.00017 0.00060 -0.00089
Cu7 0.00971 0.00108 0.00448
Cu8 -0.00083 0.00043 0.00203
Se1 0.02906 -0.01865 -0.01790
Se2 0.00801 0.01183 -0.00136
Se3 0.00490 -0.01221 0.01540
Sr1 0.00067 0.00005 -0.00134
Sr2 -0.09774 0.01106 -0.02599
Sr3 -0.00312 -0.00964 -0.00230
Sr4 0.00266 -0.00450 -0.00244

Sr2 moved by -0.01500 0.00001 0.00000
O1 0.00123 0.00088 0.00050
O2 0.00016 -0.00012 -0.00158
O3 0.01507 0.00216 -0.00643
O4 -0.01628 0.00959 -0.01106
O5 0.00489 -0.00123 0.00022
O6 0.00418 0.00500 0.00275
O7 -0.00144 -0.00284 0.00053
O8 -0.01917 -0.00527 0.00828
O9 0.00083 -0.00239 -0.00016
O10 -0.00243 -0.00195 0.00191
O11 0.00318 0.00056 -0.00701
O12 -0.00014 0.00150 0.00154
O13 -0.00062 0.00245 0.00167
O14 -0.00304 -0.00445 -0.00204
O15 -0.00043 0.00071 -0.00080
O16 -0.00344 0.00032 -0.00191
O17 0.00301 -0.00031 0.00223
O18 0.00022 -0.00145 -0.00076
O19 -0.00314 -0.00048 0.00580
O20 0.00395 0.00207 0.00323
O21 -0.00254 -0.00162 0.00111
O22 -0.00775 -0.00379 -0.00890
O23 -0.00662 0.00208 -0.00523
O24 -0.00136 0.00073 0.00143
Si1 0.00331 -0.00669 -0.00705
Si2 -0.02460 -0.00609 -0.01215
Si3 -0.00075 -0.00297 -0.00093
Si4 -0.00248 0.00354 -0.00258
Si5 0.00008 -0.00227 0.00313
Cu1 0.00138 -0.00086 0.00839
Cu2 0.00030 0.00082 -0.00154
Cu3 -0.00363 -0.00104 -0.00153
Cu4 0.00102 -0.00119 0.00269
Cu5 0.00519 -0.00153 -0.00012
Cu6 -0.00010 -0.00251 0.00019
Cu7 -0.00942 -0.00247 -0.00407
Cu8 0.00110 -0.00071 0.00020
Se1 -0.02769 0.01156 0.01575
Se2 -0.00883 -0.00571 0.00596
Se3 -0.00892 0.01534 -0.01666
Sr1 -0.00039 0.00066 -0.00117
Sr2 0.09921 -0.01145 0.02646
Sr3 0.00272 0.01147 -0.00014
Sr4 0.00417 -0.00010 -0.00017

Sr2 moved by -0.00398 0.01446 -0.00003
O1 0.00128 0.00083 0.00092
O2 -0.00018 -0.00045 -0.00144
O3 0.00767 0.00457 -0.00230
O4 -0.01365 0.01543 -0.00975
O5 0.00370 -0.00139 0.00174
O6 -0.00185 0.00806 0.00175
O7 0.00793 0.00260 -0.00072
O8 -0.00086 0.01097 0.00191
O9 0.00206 -0.00374 -0.00036
O10 -0.00163 -0.00192 0.00156
O11 0.00265 0.00359 -0.00519
O12 -0.00030 0.00071 0.00189
O13 -0.00917 -0.00324 -0.00066
O14 0.00326 0.02000 0.00404
O15 -0.00124 0.00046 -0.00121
O16 -0.00450 -0.00147 -0.00236
O17 0.00350 -0.00789 0.00394
O18 0.00011 -0.00182 -0.00197
O19 -0.00170 0.00338 0.00167
O20 0.00350 0.00002 -0.00076
O21 -0.00239 0.00022 0.00260
O22 -0.00110 0.00486 0.00078
O23 -0.00165 0.02214 0.00883
O24 0.00390 0.01490 0.00525
Si1 0.00734 -0.00979 0.01277
Si2 -0.01235 -0.00892 -0.01090
Si3 -0.00025 -0.00217 -0.00232
Si4 -0.00426 0.00566 -0.00157
Si5 0.00193 -0.00119 0.00418
Cu1 -0.00135 -0.00362 0.00456
Cu2 0.00034 0.00019 -0.00114
Cu3 -0.00233 -0.00020 -0.00038
Cu4 0.00150 -0.00028 -0.00006
Cu5 0.00475 0.00771 0.00995
Cu6 0.00237 0.00134 -0.00023
Cu7 -0.00141 -0.00057 -0.00021
Cu8 0.00069 -0.00132 0.00048
Se1 -0.02410 -0.01287 0.01026
Se2 0.01078 0.01527 -0.00812
Se3 -0.01634 0.00337 -0.02598
Sr1 0.00022 0.00077 -0.00162
Sr2 0.03616 -0.11413 0.00153
Sr3 -0.00646 0.02990 -0.00159
Sr4 0.00347 -0.00001 0.00028

Sr2 moved by 0.00398 -0.01446 0.00003
O1 0.00039 0.00113 -0.00076
O2 -0.00078 -0.00083 -0.00189
O3 -0.00628 -0.00409 -0.00286
O4 0.01139 -0.01493 0.00779
O5 -0.00289 -0.00196 -0.00637
O6 0.00497 -0.00384 -0.00092
O7 -0.01020 -0.00523 0.00488
O8 0.00031 -0.00384 -0.00034
O9 0.00032 0.00059 -0.00184
O10 -0.00188 -0.00164 0.00180
O11 -0.00111 -0.00159 0.00370
O12 0.00009 0.00221 0.00222
O13 0.00135 0.00585 0.00048
O14 0.00060 -0.01465 -0.00397
O15 -0.00145 0.00031 -0.00076
O16 -0.00335 0.00061 -0.00025
O17 0.00028 0.00442 0.00122
O18 0.00009 0.00096 -0.00098
O19 -0.00194 -0.00398 0.00924
O20 0.00467 0.00419 0.00676
O21 0.00340 0.00008 -0.00867
O22 -0.00044 -0.00726 -0.00022
O23 -0.00051 -0.02048 -0.01785
O24 -0.00338 -0.01613 -0.00369
Si1 -0.00794 0.00146 -0.01547
Si2 0.01193 0.00788 0.01021
Si3 0.00185 -0.00237 0.00196
Si4 -0.00140 0.00068 -0.00198
Si5 0.00176 -0.00139 0.00291
Cu1 0.00534 0.00329 -0.00223
Cu2 -0.00140 0.00131 0.00007
Cu3 0.00015 0.00125 0.00133
Cu4 -0.00019 0.00047 -0.00103
Cu5 -0.00115 -0.00749 -0.00554
Cu6 -0.00232 -0.00320 -0.00045
Cu7 0.00183 -0.00067 0.00065
Cu8 -0.00042 0.00106 0.00174
Se1 0.02564 0.00517 -0.01272
Se2 -0.01147 -0.00909 0.01260
Se3 0.01260 0.00010 0.02501
Sr1 0.00006 -0.00003 -0.00089
Sr2 -0.03787 0.11446 0.00105
Sr3 0.00601 -0.02819 -0.00102
Sr4 0.00335 -0.00461 -0.00289

Sr2 moved by -0.00001 -0.00448 0.01431
O1 0.00106 0.00250 -0.00453
O2 0.00058 -0.00278 -0.00868
O3 0.00310 -0.00194 0.00020
O4 0.01073 -0.00766 0.01636
O5 -0.00262 0.00228 -0.00951
O6 -0.00088 -0.00088 -0.00451
O7 -0.00073 -0.00347 0.00889
O8 -0.01014 -0.00073 0.01069
O9 0.00132 -0.00048 -0.00476
O10 -0.00001 -0.00259 -0.00415
O11 0.00028 -0.00028 -0.00164
O12 0.00071 0.00137 -0.00330
O13 -0.00165 0.00296 0.00435
O14 0.00036 -0.00468 0.00475
O15 -0.00177 -0.00048 -0.00560
O16 -0.00320 0.00065 -0.00384
O17 0.00292 -0.00236 0.00482
O18 -0.00139 0.00024 -0.00554
O19 -0.00229 0.00020 0.00010
O20 0.00458 -0.00190 -0.00276
O21 0.00348 0.00319 -0.00951
O22 0.01003 0.00246 0.01708
O23 0.00239 0.01135 0.01633
O24 -0.00053 -0.00747 0.00776
Si1 0.00358 0.00502 0.01882
Si2 0.01275 -0.00027 0.01008
Si3 0.00077 -0.00370 0.00968
Si4 -0.00479 0.00418 0.00819
Si5 0.00215 0.00061 0.01190
Cu1 -0.00386 -0.00335 0.01051
Cu2 -0.00270 -0.00066 0.00068
Cu3 0.00041 0.00345 0.00445
Cu4 -0.00011 -0.00059 0.00316
Cu5 0.00391 0.00430 0.00022
Cu6 -0.00101 -0.00270 -0.00118
Cu7 -0.00154 0.00019 -0.00557
Cu8 -0.00075 0.00076 0.00537
Se1 -0.00669 0.00428 -0.00593
Se2 -0.00599 -0.00287 0.00305
Se3 0.01315 -0.01826 0.01991
Sr1 0.00012 0.00291 0.00431
Sr2 -0.02923 0.02829 -0.11421
Sr3 0.00058 -0.00787 -0.01181
Sr4 0.00290 -0.00323 0.00536

Sr2 moved by 0.00001 0.00448 -0.01431
O1 0.00059 -0.00054 0.00468
O2 -0.00155 0.00150 0.00538
O3 -0.00172 0.00243 -0.00542
O4 -0.01316 0.00829 -0.01822
O5 0.00343 -0.00565 0.00486
O6 0.00398 0.00511 0.00530
O7 -0.00138 0.00030 -0.00493
O8 0.00909 0.00771 -0.00906
O9 0.00108 -0.00270 0.00251
O10 -0.00350 -0.00096 0.00750
O11 0.00123 0.00223 0.00023
O12 -0.00091 0.00156 0.00740
O13 -0.00618 -0.00035 -0.00452
O14 0.00294 0.00879 -0.00462
O15 -0.00092 0.00124 0.00363
O16 -0.00464 -0.00149 0.00127
O17 0.00087 -0.00107 0.00030
O18 0.00157 -0.00108 0.00261
O19 -0.00133 -0.00074 0.01079
O20 0.00359 0.00613 0.00873
O21 -0.00252 -0.00282 0.00349
O22 -0.01062 -0.00463 -0.01536
O23 -0.00455 -0.00960 -0.02491
O24 0.00083 0.00720 -0.00654
Si1 -0.00421 -0.01364 -0.02159
Si2 -0.01327 -0.00072 -0.01075
Si3 0.00086 -0.00084 -0.01004
Si4 -0.00089 0.00216 -0.01171
Si5 0.00154 -0.00318 -0.00485
Cu1 0.00802 0.00300 -0.00845
Cu2 0.00165 0.00215 -0.00174
Cu3 -0.00255 -0.00237 -0.00346
Cu4 0.00141 0.00077 -0.00422
Cu5 -0.00039 -0.00421 0.00397
Cu6 0.00105 0.00081 0.00044
Cu7 0.00195 -0.00146 0.00601
Cu8 0.00102 -0.00102 -0.00312
Se1 0.00857 -0.01171 0.00321
Se2 0.00521 0.00896 0.00158
Se3 -0.01670 0.02120 -0.02102
Sr1 0.00018 -0.00219 -0.00680
Sr2 0.02748 -0.02690 0.11603
Sr3 -0.00101 0.00970 0.00944
Sr4 0.00391 -0.00141 -0.00802

Sr3 moved by 0.01500 -0.00001 0.00000
O1 -0.00055 0.00164 -0.00029
O2 -0.00066 -0.00121 -0.00292
O3 -0.00045 -0.00133 -0.00125
O4 0.00585 0.00377 0.00080
O5 -0.00186 -0.00370 -0.00562
O6 -0.00032 0.00135 -0.00025
O7 0.00254 -0.00277 0.00310
O8 -0.00011 0.00304 0.00121
O9 0.00723 -0.00184 -0.00195
O10 -0.00093 -0.00246 0.00231
O11 0.00097 0.00102 -0.00030
O12 0.00121 0.00164 0.00194
O13 -0.00128 -0.00210 -0.01218
O14 -0.00131 -0.00147 0.00446
O15 -0.00181 0.00006 -0.00126
O16 -0.00422 -0.00064 -0.00159
O17 -0.00453 0.00530 0.00096
O18 -0.00008 -0.00046 -0.00193
O19 -0.00141 0.00195 0.00321
O20 0.00522 0.00169 -0.00027
O21 0.00063 0.00020 -0.00357
O22 -0.00093 -0.00063 0.00032
O23 0.00676 -0.00179 -0.00240
O24 0.00239 0.00057 0.00135
Si1 0.00174 -0.00973 0.00614
Si2 0.00378 0.00865 0.00105
Si3 0.00250 -0.00322 0.00397
Si4 -0.00858 0.00571 -0.00076
Si5 0.00227 -0.00040 0.00447
Cu1 0.00099 -0.00082 0.00141
Cu2 0.00012 -0.00055 -0.00143
Cu3 -0.00068 0.00040 0.00070
Cu4 0.00059 0.00014 -0.00060
Cu5 0.00291 -0.00132 0.00819
Cu6 0.00198 -0.00216 -0.00409
Cu7 0.00258 0.00251 0.00163
Cu8 0.00007 -0.00007 0.00107
Se1 0.00227 0.00050 -0.00571
Se2 0.05636 -0.00147 0.00679
Se3 -0.00115 0.00290 0.00164
Sr1 0.00276 0.00175 -0.00438
Sr2 -0.00380 -0.00701 -0.00061
Sr3 -0.08213 0.00493 -0.00219
Sr4 0.00309 -0.00263 -0.00116

Sr3 moved by -0.01500 0.00001 0.00000
O1 0.00224 0.00033 0.00045
O2 -0.00030 -0.00007 -0.00041
O3 0.00175 0.00179 -0.00387
O4 -0.00712 -0.00386 -0.00196
O5 0.00264 0.00036 0.00103
O6 0.00336 0.00283 0.00103
O7 -0.00457 -0.00049 0.00080
O8 -0.00045 0.00392 0.00036
O9 -0.00486 -0.00132 -0.00036
O10 -0.00258 -0.00107 0.00100
O11 0.00052 0.00094 -0.00120
O12 -0.00145 0.00126 0.00215
O13 -0.00829 0.00474 0.01269
O14 0.00523 0.00499 -0.00406
O15 -0.00088 0.00071 -0.00072
O16 -0.00362 -0.00022 -0.00103
O17 0.00914 -0.00851 0.00406
O18 0.00029 -0.00039 -0.00103
O19 -0.00221 -0.00253 0.00765
O20 0.00293 0.00253 0.00629
O21 0.00037 0.00015 -0.00244
O22 -0.00066 -0.00161 0.00022
O23 -0.00888 0.00457 -0.00554
O24 -0.00234 -0.00028 -0.00050
Si1 -0.00229 0.00141 -0.00877
Si2 -0.00390 -0.00965 -0.00168
Si3 -0.00088 -0.00130 -0.00435
Si4 0.00302 0.00059 -0.00264
Si5 0.00141 -0.00218 0.00263
Cu1 0.00299 0.00047 0.00086
Cu2 -0.00122 0.00207 0.00040
Cu3 -0.00150 0.00069 0.00027
Cu4 0.00071 0.00005 -0.00045
Cu5 0.00059 0.00142 -0.00383
Cu6 -0.00194 0.00030 0.00343
Cu7 -0.00219 -0.00372 -0.00120
Cu8 0.00019 -0.00020 0.00116
Se1 -0.00036 -0.00791 0.00318
Se2 -0.05680 0.00730 -0.00236
Se3 -0.00285 0.00035 -0.00302
Sr1 -0.00250 -0.00102 0.00181
Sr2 0.00204 0.00756 0.00229
Sr3 0.08152 -0.00303 -0.00087
Sr4 0.00374 -0.00199 -0.00145

Sr3 moved by -0.00398 0.01446 -0.00003
O1 0.00047 0.00177 -0.00073
O2 -0.00074 -0.00138 -0.00262
O3 -0.00700 -0.00436 -0.00385
O4 0.00118 0.01808 0.00064
O5 -0.00480 -0.00208 -0.00875
O6 0.00647 -0.00671 -0.00158
O7 -0.00690 -0.00152 0.00579
O8 -0.00022 -0.00102 0.00102
O9 -0.00149 0.00618 -0.00074
O10 -0.00237 -0.00073 0.00121
O11 -0.00061 -0.00097 0.00284
O12 -0.00003 0.00276 0.00174
O13 -0.00481 0.00733 0.00207
O14 0.00709 0.00924 -0.00430
O15 -0.00129 0.00039 -0.00068
O16 -0.00356 0.00005 -0.00102
O17 0.00101 0.00601 0.00218
O18 0.00011 0.00040 -0.00149
O19 -0.00200 -0.00587 0.01067
O20 0.00415 0.00481 0.00934
O21 0.00303 -0.00067 -0.00758
O22 -0.00104 -0.00672 -0.00033
O23 -0.00685 0.01139 -0.00492
O24 -0.00523 0.00937 0.00314
Si1 -0.01207 0.00958 -0.02105
Si2 0.01583 0.01756 0.01370
Si3 0.00233 -0.00271 0.00358
Si4 0.00161 -0.00251 -0.00295
Si5 0.00186 -0.00121 0.00384
Cu1 0.00597 0.00354 -0.00097
Cu2 -0.00249 0.00213 0.00232
Cu3 -0.00028 0.00055 0.00082
Cu4 0.00012 0.00049 -0.00086
Cu5 -0.00081 -0.00102 -0.00300
Cu6 -0.00191 -0.00152 0.00092
Cu7 0.00193 0.00122 0.00074
Cu8 -0.00023 0.00071 0.00154
Se1 0.01148 0.00627 -0.00905
Se2 -0.01899 -0.00943 0.00856
Se3 0.00235 0.00905 0.01145
Sr1 -0.00014 -0.00059 -0.00245
Sr2 -0.01021 0.02849 0.00073
Sr3 0.02567 -0.10255 -0.00733
Sr4 0.00343 -0.00382 -0.00257

Sr3 moved by 0.00398 -0.01446 0.00003
O1 0.00121 0.00017 0.00089
O2 -0.00022 0.00011 -0.00068
O3 0.00835 0.00486 -0.00129
O4 -0.00294 -0.02057 -0.00220
O5 0.00566 -0.00137 0.00423
O6 -0.00334 0.01094 0.00241
O7 0.00489 -0.00202 -0.00171
O8 -0.00029 0.00802 0.00052
O9 0.00386 -0.00936 -0.00164
O10 -0.00116 -0.00279 0.00211
O11 0.00211 0.00293 -0.00432
O12 -0.00022 0.00016 0.00237
O13 -0.00313 -0.00479 -0.00224
O14 -0.00350 -0.00571 0.00465
O15 -0.00139 0.00038 -0.00128
O16 -0.00429 -0.00089 -0.00155
O17 0.00291 -0.00951 0.00296
O18 0.00008 -0.00124 -0.00143
O19 -0.00162 0.00525 0.00027
O20 0.00403 -0.00049 -0.00322
O21 -0.00202 0.00101 0.00157
O22 -0.00056 0.00445 0.00084
O23 0.00404 -0.00697 -0.00368
O24 0.00533 -0.00851 -0.00153
Si1 0.01132 -0.01780 0.01804
Si2 -0.01638 -0.01874 -0.01454
Si3 -0.00071 -0.00179 -0.00399
Si4 -0.00713 0.00874 -0.00046
Si5 0.00183 -0.00137 0.00319
Cu1 -0.00194 -0.00382 0.00321
Cu2 0.00141 -0.00056 -0.00339
Cu3 -0.00189 0.00055 0.00016
Cu4 0.00118 -0.00031 -0.00019
Cu5 0.00434 0.00119 0.00728
Cu6 0.00197 -0.00039 -0.00166
Cu7 -0.00155 -0.00260 -0.00032
Cu8 0.00049 -0.00097 0.00069
Se1 -0.00973 -0.01366 0.00661
Se2 0.01830 0.01574 -0.00401
Se3 -0.00628 -0.00572 -0.01270
Sr1 0.00038 0.00126 -0.00003
Sr2 0.00857 -0.02786 0.00124
Sr3 -0.02537 0.10485 0.00496
Sr4 0.00339 -0.00081 -0.00009

Sr3 moved by -0.00001 -0.00448 0.01431
O1 0.00268 0.00085 -0.00363
O2 0.00014 -0.00377 -0.00726
O3 0.00323 0.00079 0.00226
O4 -0.00068 -0.00372 0.00959
O5 -0.00174 -0.00493 -0.00234
O6 -0.00236 0.00588 0.00180
O7 0.00668 0.00347 0.00392
O8 -0.00036 0.00855 0.00321
O9 0.00133 -0.00492 0.00389
O10 -0.00006 0.00024 -0.00809
O11 0.00223 0.00331 -0.00734
O12 -0.00287 -0.00124 -0.00559
O13 -0.00730 -0.00015 0.01032
O14 0.00086 -0.00175 0.00978
O15 -0.00177 0.00081 -0.00592
O16 -0.00353 -0.00045 -0.00526
O17 0.00762 -0.00920 0.01075
O18 -0.00125 -0.00060 -0.00657
O19 -0.00076 0.00190 0.00180
O20 0.00123 0.00482 -0.00363
O21 0.00330 0.00020 -0.00767
O22 -0.00046 -0.00400 -0.00181
O23 0.00181 -0.00250 0.00685
O24 -0.00278 0.00640 0.01126
Si1 0.00818 -0.01689 0.00854
Si2 -0.00071 0.00095 -0.00957
Si3 0.00229 0.00136 0.00575
Si4 0.00283 0.00061 0.02546
Si5 0.00257 -0.00069 0.01224
Cu1 -0.00102 -0.00212 0.00138
Cu2 -0.00568 0.00463 0.00251
Cu3 -0.00115 0.00106 0.00263
Cu4 0.00085 -0.00010 0.00275
Cu5 0.00845 -0.00096 0.00878
Cu6 -0.00162 0.00028 0.00200
Cu7 -0.00082 -0.00087 -0.00350
Cu8 -0.00064 0.00105 0.00413
Se1 -0.01437 -0.01996 0.00512
Se2 -0.00330 0.01249 -0.01455
Se3 0.00062 0.00723 0.01225
Sr1 -0.00393 -0.00236 0.00463
Sr2 0.00127 -0.00845 -0.00978
Sr3 -0.00203 0.02592 -0.07802
Sr4 0.00302 -0.00322 0.00693

Sr3 moved by 0.00001 0.00448 -0.01431
O1 -0.00102 0.00112 0.00378
O2 -0.00110 0.00250 0.00393
O3 -0.00195 -0.00032 -0.00744
O4 -0.00065 0.00359 -0.01078
O5 0.00255 0.00161 -0.00236
O6 0.00546 -0.00172 -0.00108
O7 -0.00866 -0.00722 0.00071
O8 -0.00019 -0.00148 -0.00160
O9 0.00132 0.00168 -0.00769
O10 -0.00348 -0.00378 0.01149
O11 -0.00072 -0.00134 0.00586
O12 0.00268 0.00419 0.00974
O13 -0.00077 0.00275 -0.01049
O14 0.00255 0.00548 -0.00953
O15 -0.00092 -0.00005 0.00395
O16 -0.00432 -0.00041 0.00267
O17 -0.00378 0.00575 -0.00565
O18 0.00143 -0.00026 0.00363
O19 -0.00288 -0.00252 0.00906
O20 0.00701 -0.00069 0.00971
O21 -0.00231 0.00013 0.00169
O22 -0.00111 0.00176 0.00237
O23 -0.00420 0.00582 -0.01502
O24 0.00289 -0.00542 -0.00964
Si1 -0.00891 0.00881 -0.01117
Si2 0.00050 -0.00189 0.00909
Si3 -0.00070 -0.00594 -0.00607
Si4 -0.00849 0.00569 -0.02935
Si5 0.00113 -0.00187 -0.00518
Cu1 0.00505 0.00178 0.00090
Cu2 0.00465 -0.00317 -0.00361
Cu3 -0.00103 0.00003 -0.00166
Cu4 0.00045 0.00028 -0.00382
Cu5 -0.00477 0.00107 -0.00444
Cu6 0.00167 -0.00217 -0.00275
Cu7 0.00118 -0.00046 0.00390
Cu8 0.00091 -0.00133 -0.00191
Se1 0.01599 0.01231 -0.00760
Se2 0.00250 -0.00633 0.01919
Se3 -0.00458 -0.00387 -0.01360
Sr1 0.00427 0.00312 -0.00715
Sr2 -0.00298 0.00900 0.01142
Sr3 0.00152 -0.02485 0.07605
Sr4 0.00380 -0.00138 -0.00954

Sr4 moved by 0.01500 -0.00001 0.00000
O1 0.00017 -0.00061 -0.00081
O2 -0.01075 -0.00284 -0.00344
O3 0.00015 0.00044 -0.00281
O4 -0.00035 0.00052 -0.00049
O5 -0.00013 -0.00175 -0.00328
O6 0.00134 0.00305 0.00191
O7 0.00330 0.00062 0.00333
O8 0.00025 0.00406 -0.00094
O9 0.00194 -0.00057 -0.00377
O10 0.00783 -0.00513 0.00442
O11 0.00342 0.00251 -0.00224
O12 0.00158 0.00206 0.00293
O13 -0.00471 0.00125 0.00020
O14 0.00129 0.00196 0.00029
O15 -0.01787 -0.00339 -0.00413
O16 -0.01294 0.00315 -0.00676
O17 0.00154 -0.00208 0.00261
O18 0.01689 0.00230 -0.00743
O19 0.00348 0.00033 0.00549
O20 0.00799 -0.00033 0.00549
O21 0.00483 0.00060 -0.00339
O22 -0.00029 -0.00300 0.00084
O23 -0.00041 0.00180 -0.00319
O24 0.00048 -0.00002 0.00162
Si1 -0.00357 -0.00632 -0.00629
Si2 0.00048 -0.00199 -0.00060
Si3 0.00368 0.00234 0.00198
Si4 -0.01452 0.00132 0.00412
Si5 0.05809 -0.00502 0.00847
Cu1 0.00200 -0.00030 0.00171
Cu2 -0.00084 0.00067 -0.00016
Cu3 0.00453 0.00357 0.00455
Cu4 -0.00040 -0.00254 -0.00156
Cu5 0.00493 -0.00215 -0.00499
Cu6 0.00204 -0.00084 0.00440
Cu7 0.00056 -0.00074 0.00037
Cu8 0.00180 -0.00193 0.00023
Se1 -0.00223 -0.00531 0.00632
Se2 0.00037 0.00359 0.00165
Se3 -0.00090 0.00992 -0.00669
Sr1 0.00676 0.00096 -0.00130
Sr2 -0.00162 0.00015 0.00029
Sr3 -0.00053 0.00079 -0.00165
Sr4 -0.06964 -0.00114 0.00272

Sr4 moved by -0.01500 0.00001 0.00000
O1 0.00154 0.00255 0.00094
O2 0.00975 0.00137 -0.00003
O3 0.00120 0.00005 -0.00232
O4 -0.00097 -0.00059 -0.00067
O5 0.00093 -0.00163 -0.00137
O6 0.00171 0.00117 -0.00113
O7 -0.00526 -0.00388 0.00049
O8 -0.00078 0.00291 0.00249
O9 0.00044 -0.00259 0.00157
O10 -0.01106 0.00104 -0.00081
O11 -0.00197 -0.00062 0.00067
O12 -0.00183 0.00079 0.00116
O13 -0.00317 0.00135 -0.00039
O14 0.00189 0.00195 -0.00016
O15 0.01462 0.00417 0.00220
O16 0.00465 -0.00391 0.00418
O17 0.00227 -0.00141 0.00256
O18 -0.01420 -0.00290 0.00350
O19 -0.00710 -0.00089 0.00555
O20 0.00013 0.00451 0.00058
O21 -0.00374 -0.00016 -0.00272
O22 -0.00127 0.00074 -0.00034
O23 -0.00168 0.00070 -0.00461
O24 -0.00043 0.00041 -0.00070
Si1 0.00307 -0.00199 0.00347
Si2 -0.00081 0.00097 -0.00005
Si3 -0.00207 -0.00669 -0.00222
Si4 0.00892 0.00517 -0.00773
Si5 -0.05448 0.00271 -0.00152
Cu1 0.00197 -0.00005 0.00053
Cu2 -0.00024 0.00079 -0.00091
Cu3 -0.00670 -0.00256 -0.00363
Cu4 0.00171 0.00278 0.00050
Cu5 -0.00136 0.00227 0.00920
Cu6 -0.00199 -0.00102 -0.00518
Cu7 -0.00018 -0.00055 0.00006
Cu8 -0.00155 0.00164 0.00202
Se1 0.00407 -0.00209 -0.00873
Se2 -0.00110 0.00252 0.00286
Se3 -0.00323 -0.00657 0.00544
Sr1 -0.00651 -0.00031 -0.00111
Sr2 -0.00011 0.00045 0.00143
Sr3 0.00013 0.00093 -0.00079
Sr4 0.07480 -0.00354 -0.00427

Sr4 moved by -0.00398 0.01446 -0.00003
O1 0.00018 -0.00224 -0.00075
O2 -0.00068 -0.00026 -0.00361
O3 0.00015 -0.00002 -0.00276
O4 -0.00031 -0.00034 -0.00152
O5 -0.00020 -0.00268 -0.00210
O6 0.00160 0.00390 0.00048
O7 0.00013 -0.00027 -0.00317
O8 0.00076 -0.00130 -0.00245
O9 0.00258 -0.00618 0.00453
O10 -0.00603 0.00600 -0.00223
O11 -0.00191 0.00898 -0.00528
O12 -0.00468 -0.00611 0.00266
O13 -0.00378 0.00152 -0.00043
O14 0.00203 0.00208 0.00037
O15 -0.00006 0.00903 -0.00247
O16 0.00347 0.00105 0.00203
O17 0.00197 -0.00180 0.00319
O18 -0.00263 0.00618 -0.00148
O19 -0.00244 0.00515 0.00240
O20 0.00093 0.00424 0.01107
O21 -0.00429 0.00679 -0.00099
O22 -0.00273 -0.00732 0.00224
O23 0.00005 0.00316 -0.00304
O24 0.00015 0.00034 0.00552
Si1 -0.00231 -0.01426 -0.00453
Si2 0.00042 -0.00006 0.00001
Si3 0.00465 0.00369 0.00121
Si4 0.00209 0.02288 -0.02118
Si5 -0.01488 -0.01369 0.00643
Cu1 0.00257 -0.00010 0.00197
Cu2 -0.00155 0.00298 0.00094
Cu3 0.00287 0.00089 0.00098
Cu4 -0.00154 0.00891 -0.00061
Cu5 -0.00100 -0.00090 0.00351
Cu6 -0.00240 -0.00090 -0.00532
Cu7 0.00078 -0.00031 0.00060
Cu8 -0.00591 0.01110 0.00563
Se1 0.00453 -0.00127 0.01532
Se2 -0.00019 0.00366 0.00263
Se3 0.01067 0.00933 -0.01586
Sr1 -0.00329 0.00007 -0.00435
Sr2 -0.00278 0.00206 0.00061
Sr3 -0.00042 -0.00071 -0.00255
Sr4 0.02345 -0.06331 0.01237

Sr4 moved by 0.00398 -0.01446 0.00003
O1 0.00148 0.00422 0.00089
O2 -0.00023 -0.00091 0.00033
O3 0.00120 0.00051 -0.00237
O4 -0.00099 0.00028 0.00038
O5 0.00102 -0.00067 -0.00253
O6 0.00147 0.00032 0.00035
O7 -0.00214 -0.00305 0.00703
O8 -0.00129 0.00832 0.00401
O9 -0.00021 0.00304 -0.00680
O10 0.00337 -0.01098 0.00637
O11 0.00316 -0.00781 0.00338
O12 0.00452 0.00909 0.00142
O13 -0.00409 0.00107 0.00023
O14 0.00115 0.00181 -0.00024
O15 -0.00272 -0.00829 0.00048
O16 -0.01158 -0.00160 -0.00474
O17 0.00183 -0.00168 0.00197
O18 0.00279 -0.00696 -0.00151
O19 -0.00118 -0.00569 0.00868
O20 0.00732 -0.00013 -0.00508
O21 0.00550 -0.00527 -0.00540
O22 0.00113 0.00504 -0.00171
O23 -0.00214 -0.00067 -0.00476
O24 -0.00011 0.00007 -0.00452
Si1 0.00174 0.00601 0.00170
Si2 -0.00077 -0.00099 -0.00070
Si3 -0.00308 -0.00834 -0.00156
Si4 -0.00778 -0.01673 0.01801
Si5 0.01842 0.01097 0.00063
Cu1 0.00141 -0.00025 0.00026
Cu2 0.00048 -0.00152 -0.00200
Cu3 -0.00504 0.00024 0.00002
Cu4 0.00280 -0.00875 -0.00048
Cu5 0.00452 0.00108 0.00083
Cu6 0.00243 -0.00100 0.00458
Cu7 -0.00040 -0.00099 -0.00018
Cu8 0.00624 -0.01139 -0.00340
Se1 -0.00275 -0.00613 -0.01792
Se2 -0.00053 0.00245 0.00190
Se3 -0.01449 -0.00603 0.01442
Sr1 0.00363 0.00070 0.00185
Sr2 0.00106 -0.00144 0.00110
Sr3 0.00002 0.00243 0.00011
Sr4 -0.01715 0.05955 -0.01502

Sr4 moved by -0.00001 -0.00448 0.01431
O1 0.00015 0.00123 0.00251
O2 -0.00288 -0.00012 0.00612
O3 -0.00083 0.00030 -0.00690
O4 -0.00074 -0.00144 -0.00620
O5 0.00069 -0.00164 -0.00419
O6 0.00599 -0.00061 -0.00469
O7 -0.00378 -0.00858 -0.00590
O8 -0.00016 0.00238 -0.00082
O9 -0.00075 0.00118 -0.00518
O10 -0.00100 -0.00524 0.01365
O11 0.00083 0.00066 0.00681
O12 0.00221 0.00724 0.00617
O13 -0.00517 0.00099 -0.00308
O14 0.00188 0.00187 -0.00263
O15 0.00311 -0.00214 0.01000
O16 -0.00741 -0.00127 0.00636
O17 0.00064 -0.00005 -0.00035
O18 -0.00806 -0.00455 0.01039
O19 -0.00402 -0.00519 -0.00183
O20 0.00628 0.00827 -0.00665
O21 0.00078 -0.00302 0.00210
O22 -0.00139 0.00213 -0.00045
O23 -0.00147 0.00274 -0.01311
O24 0.00085 0.00244 -0.00390
Si1 -0.00629 -0.00418 0.02162
Si2 -0.00095 0.00253 0.00638
Si3 0.00039 -0.00430 -0.00166
Si4 0.00034 -0.02078 0.00687
Si5 0.00082 0.00526 -0.01818
Cu1 0.00572 -0.00014 0.00498
Cu2 0.00046 0.00501 -0.00066
Cu3 -0.00125 -0.00080 -0.00260
Cu4 0.00102 -0.00272 -0.00450
Cu5 -0.00190 0.00081 0.00530
Cu6 0.00285 -0.00203 0.00271
Cu7 0.00108 -0.00148 0.00251
Cu8 0.00367 -0.00616 -0.00523
Se1 0.01075 0.00768 0.00538
Se2 0.00110 0.00237 0.00601
Se3 -0.00994 -0.00931 0.00732
Sr1 0.00164 -0.00172 0.00075
Sr2 -0.00129 0.00106 0.00810
Sr3 0.00004 0.00018 0.00710
Sr4 0.00600 0.03110 -0.05043

Sr4 moved by 0.00001 0.00448 -0.01431
O1 0.00152 0.00074 -0.00232
O2 0.00192 -0.00110 -0.00935
O3 0.00216 0.00018 0.00174
O4 -0.00056 0.00137 0.00502
O5 0.00014 -0.00174 -0.00040
O6 -0.00284 0.00480 0.00546
O7 0.00186 0.00543 0.00975
O8 -0.00036 0.00460 0.00234
O9 0.00308 -0.00429 0.00295
O10 -0.00213 0.00101 -0.00995
O11 0.00063 0.00120 -0.00843
O12 -0.00241 -0.00426 -0.00200
O13 -0.00269 0.00161 0.00290
O14 0.00129 0.00203 0.00275
O15 -0.00586 0.00285 -0.01191
O16 -0.00060 0.00059 -0.00907
O17 0.00315 -0.00342 0.00551
O18 0.00860 0.00373 -0.01336
O19 0.00040 0.00460 0.01318
O20 0.00195 -0.00395 0.01260
O21 0.00036 0.00390 -0.00827
O22 -0.00021 -0.00442 0.00093
O23 -0.00063 -0.00024 0.00522
O24 -0.00090 -0.00213 0.00481
Si1 0.00560 -0.00410 -0.02400
Si2 0.00059 -0.00351 -0.00704
Si3 0.00119 -0.00030 0.00122
Si4 -0.00585 0.02669 -0.01035
Si5 0.00294 -0.00788 0.02519
Cu1 -0.00169 -0.00019 -0.00269
Cu2 -0.00150 -0.00347 -0.00041
Cu3 -0.00089 0.00192 0.00360
Cu4 0.00027 0.00291 0.00342
Cu5 0.00547 -0.00068 -0.00099
Cu6 -0.00287 0.00017 -0.00344
Cu7 -0.00069 0.00018 -0.00207
Cu8 -0.00339 0.00589 0.00744
Se1 -0.00910 -0.01527 -0.00776
Se2 -0.00183 0.00373 -0.00149
Se3 0.00613 0.01277 -0.00853
Sr1 -0.00135 0.00243 -0.00330
Sr2 -0.00044 -0.00045 -0.00633
Sr3 -0.00043 0.00153 -0.00952
Sr4 -0.00002 -0.03550 0.04697
```

### The modes' shifts

Each relaxed mode's eigenvector was applied to the two cells' dynamical matrices, which gives its frequency in each to first order and keeps the modes paired. The bulk modulus from the two cells is 1.2816/0.02400 = 53.4 GPa. For the highest mode the slope is (1103.92 − 1100.48)/1.2816 = 2.69 cm⁻¹ per GPa, and its Grüneisen parameter, the modulus times the slope over the frequency, is 53.4 × 2.69/1102.3 = 0.13. An error bar is half the difference between the slopes from squeezing and from stretching, so it holds both the noise and the curvature.

| cm⁻¹ | Symmetry | Squeezed | Stretched | Slope (cm⁻¹ per GPa) | Grüneisen parameter | Kinetic energy and motion |
| --- | --- | --- | --- | --- | --- | --- |
| 48.71 | A | 48.71 | 49.00 | -0.22 ± 0.23 | -0.24 | Cu 37%, O 22%, Sr 20% |
| 54.77 | A | 55.16 | 54.58 | 0.45 ± 0.15 | 0.44 | Cu 55%, O 19% |
| 57.35 | A | 59.21 | 55.82 | 2.65 ± 0.20 | 2.46 | Sr 50%, Cu 27% |
| 63.16 | A | 64.49 | 62.07 | 1.89 ± 0.15 | 1.60 | Cu 63%, O 16% |
| 66.73 | A | 69.29 | 64.60 | 3.66 ± 0.25 | 2.93 | Cu 43%, Sr 25%, O 17% |
| 68.33 | A | 69.32 | 67.53 | 1.40 ± 0.12 | 1.09 | Cu 28%, Sr 25%, O 24% |
| 69.41 | A | 70.41 | 68.65 | 1.37 ± 0.15 | 1.06 | Cu 42%, Sr 24%, O 18% |
| 73.91 | A | 75.45 | 72.69 | 2.15 ± 0.20 | 1.56 | Cu 49%, O 25% |
| 75.36 | A | 75.90 | 75.03 | 0.68 ± 0.15 | 0.48 | Cu 74% |
| 75.60 | A | 76.73 | 74.63 | 1.64 ± 0.09 | 1.16 | Cu 55%, O 16% |
| 78.12 | A | 78.90 | 77.54 | 1.06 ± 0.14 | 0.73 | Cu 49%, O 24%, Sr 16% |
| 81.80 | A | 82.95 | 80.92 | 1.58 ± 0.18 | 1.03 | Cu 58%, O 17% |
| 84.30 | A | 85.52 | 83.33 | 1.70 ± 0.15 | 1.08 | Cu 54%, O 19% |
| 89.29 | A | 90.86 | 87.89 | 2.32 ± 0.10 | 1.39 | Cu 62% |
| 90.20 | A | 91.30 | 89.28 | 1.57 ± 0.11 | 0.93 | Cu 68%, Sr 17% |
| 94.47 | A | 95.88 | 93.22 | 2.07 ± 0.09 | 1.17 | Cu 44%, Sr 23%, O 18% |
| 97.01 | A | 98.44 | 95.71 | 2.13 ± 0.05 | 1.17 | Cu 56%, Sr 19% |
| 97.56 | A | 99.35 | 96.01 | 2.61 ± 0.14 | 1.43 | Cu 60%, Sr 18% |
| 99.52 | A | 99.86 | 99.26 | 0.47 ± 0.06 | 0.25 | Cu 47%, O 25% |
| 101.58 | A | 102.70 | 100.57 | 1.67 ± 0.05 | 0.88 | Cu 50%, Sr 22%, O 16% |
| 105.04 | A | 106.86 | 103.41 | 2.68 ± 0.09 | 1.36 | Cu 49%, Sr 22% |
| 108.44 | A | 110.03 | 107.01 | 2.35 ± 0.08 | 1.16 | Cu 53%, Sr 21%, O 15% |
| 111.70 | A | 113.91 | 109.75 | 3.25 ± 0.12 | 1.55 | Cu 39%, Sr 32%, O 19% |
| 113.30 | A | 115.86 | 110.97 | 3.81 ± 0.10 | 1.80 | Sr 31%, Cu 29%, O 26% |
| 115.99 | A | 117.65 | 114.55 | 2.42 ± 0.13 | 1.11 | Sr 47%, Cu 36% |
| 119.60 | A | 121.64 | 117.74 | 3.04 ± 0.08 | 1.36 | Sr 44%, Cu 27% |
| 121.29 | A | 123.09 | 119.83 | 2.54 ± 0.21 | 1.12 | Cu 48%, O 27% |
| 124.32 | A | 126.06 | 122.70 | 2.62 ± 0.04 | 1.13 | Sr 40%, Cu 25%, O 18% |
| 127.39 | A | 130.04 | 124.94 | 3.99 ± 0.07 | 1.67 | Cu 41%, Sr 33% |
| 130.02 | A | 132.28 | 127.99 | 3.35 ± 0.10 | 1.38 | Cu 33%, Sr 26%, O 26% |
| 132.43 | A | 134.44 | 130.61 | 2.99 ± 0.08 | 1.21 | Cu 54%, Sr 22%, O 16% |
| 134.63 | A | 137.23 | 132.32 | 3.83 ± 0.15 | 1.52 | O 32%, Cu 30%, Sr 22% |
| 138.98 | A | 142.11 | 136.05 | 4.73 ± 0.06 | 1.82 | Cu 40%, O 28%, Sr 20% |
| 141.42 | A | 143.58 | 139.57 | 3.13 ± 0.17 | 1.18 | O 37%, Sr 23%, Cu 23% |
| 142.98 | A | 145.71 | 140.43 | 4.12 ± 0.04 | 1.54 | Sr 35%, Cu 24%, O 20% |
| 145.54 | A | 147.88 | 143.42 | 3.48 ± 0.09 | 1.28 | O 33%, Sr 24%, Cu 24% |
| 149.62 | A | 151.34 | 148.07 | 2.55 ± 0.08 | 0.91 | Cu 40%, O 31%, Sr 15% |
| 155.31 | A | 158.66 | 152.20 | 5.04 ± 0.07 | 1.73 | O 32%, Cu 28%, Sr 27% |
| 158.28 | A | 160.48 | 156.36 | 3.22 ± 0.15 | 1.09 | O 39%, Cu 33% |
| 160.82 | A | 163.20 | 158.80 | 3.43 ± 0.21 | 1.14 | O 47%, Sr 25% |
| 162.21 | A | 164.33 | 160.31 | 3.14 ± 0.11 | 1.03 | O 50%, Cu 24% |
| 164.75 | A | 167.98 | 161.84 | 4.79 ± 0.14 | 1.55 | O 54%, Cu 22% |
| 171.45 | A | 173.68 | 169.47 | 3.29 ± 0.13 | 1.02 | O 45%, Cu 24% |
| 172.39 | A | 175.08 | 169.90 | 4.04 ± 0.07 | 1.25 | O 36%, Sr 32%, Cu 15% |
| 176.37 | A | 178.79 | 174.17 | 3.60 ± 0.09 | 1.09 | O 44%, Cu 24%, Sr 15% |
| 181.18 | A | 183.93 | 178.72 | 4.06 ± 0.14 | 1.20 | O 60%, Cu 18% |
| 183.34 | A | 185.47 | 181.53 | 3.07 ± 0.20 | 0.89 | O 57%, Cu 15% |
| 185.91 | A | 188.44 | 183.60 | 3.77 ± 0.09 | 1.08 | O 41%, Sr 27%, Se 15% |
| 192.88 | A | 195.65 | 190.28 | 4.19 ± 0.04 | 1.16 | O 44%, Sr 27% |
| 198.31 | A | 201.32 | 195.51 | 4.53 ± 0.07 | 1.22 | O 55% |
| 202.92 | A | 206.35 | 199.83 | 5.09 ± 0.15 | 1.34 | O 66% |
| 208.55 | A | 210.82 | 206.54 | 3.34 ± 0.13 | 0.86 | O 68% |
| 213.72 | A | 216.83 | 210.94 | 4.60 ± 0.15 | 1.15 | O 68%, Si 16% |
| 220.39 | A | 222.93 | 218.07 | 3.80 ± 0.09 | 0.92 | O 71% |
| 224.30 | A | 225.54 | 223.24 | 1.79 ± 0.11 | 0.43 | O 62% |
| 230.58 | A | 233.05 | 228.33 | 3.68 ± 0.10 | 0.85 | O 71% |
| 237.35 | A | 240.84 | 234.07 | 5.28 ± 0.05 | 1.19 | O 74% |
| 249.62 | A | 251.37 | 248.02 | 2.61 ± 0.05 | 0.56 | O 62%, Cu 16%, Se 15% |
| 251.48 | A | 253.25 | 249.85 | 2.66 ± 0.05 | 0.56 | O 61%, Se 18% |
| 258.86 | A | 260.97 | 257.00 | 3.09 ± 0.12 | 0.64 | O 73% |
| 270.77 | A | 272.68 | 268.99 | 2.88 ± 0.03 | 0.57 | O 67% |
| 281.78 | A | 283.39 | 280.31 | 2.40 ± 0.06 | 0.46 | O 69% |
| 288.90 | A | 290.47 | 287.48 | 2.33 ± 0.08 | 0.43 | O 73%, Cu 16% |
| 290.13 | A | 291.90 | 288.45 | 2.69 ± 0.01 | 0.50 | O 67% |
| 292.51 | A | 294.26 | 290.91 | 2.61 ± 0.06 | 0.48 | O 59%, Cu 18% |
| 304.78 | A | 306.70 | 302.95 | 2.92 ± 0.01 | 0.51 | O 74% |
| 306.75 | A | 307.72 | 305.92 | 1.40 ± 0.08 | 0.24 | O 68% |
| 321.75 | A | 322.98 | 320.61 | 1.84 ± 0.03 | 0.31 | O 68%, Cu 17% |
| 329.46 | A | 331.15 | 327.90 | 2.53 ± 0.06 | 0.41 | O 67%, Si 20% |
| 331.63 | A | 332.14 | 331.24 | 0.70 ± 0.09 | 0.11 | O 72%, Si 19% |
| 343.93 | A | 345.55 | 342.51 | 2.37 ± 0.11 | 0.37 | O 71%, Si 21% |
| 350.16 | A | 350.75 | 349.71 | 0.82 ± 0.09 | 0.12 | O 68%, Si 28% |
| 361.71 | A | 363.08 | 360.47 | 2.04 ± 0.06 | 0.30 | O 78%, Si 15% |
| 370.90 | A | 371.95 | 369.90 | 1.60 ± 0.01 | 0.23 | O 72%, Se 20% |
| 374.80 | A | 376.06 | 373.63 | 1.90 ± 0.03 | 0.27 | O 81% |
| 377.26 | A | 379.61 | 375.08 | 3.54 ± 0.06 | 0.50 | O 84% |
| 381.11 | A | 382.47 | 379.81 | 2.08 ± 0.01 | 0.29 | O 82% |
| 405.87 | A | 408.05 | 403.83 | 3.29 ± 0.03 | 0.43 | O 85% |
| 412.02 | A | 412.84 | 411.28 | 1.22 ± 0.03 | 0.16 | O 77%, Si 18% |
| 415.64 | A | 416.75 | 414.54 | 1.73 ± 0.03 | 0.22 | O 80%, Si 18% |
| 424.06 | A | 425.70 | 422.55 | 2.45 ± 0.05 | 0.31 | O 79% |
| 429.47 | A | 430.04 | 428.98 | 0.83 ± 0.06 | 0.10 | O 80%, Si 15% |
| 435.13 | A | 436.24 | 434.10 | 1.67 ± 0.02 | 0.21 | O 87% |
| 441.78 | A | 442.22 | 441.36 | 0.67 ± 0.01 | 0.08 | O 76%, Si 20% |
| 447.59 | A | 447.11 | 448.11 | -0.78 ± 0.04 | -0.09 | O 85% |
| 453.97 | A | 456.06 | 452.01 | 3.16 ± 0.02 | 0.37 | O 78%, Si 19% |
| 465.80 | A | 467.16 | 464.56 | 2.03 ± 0.06 | 0.23 | O 74%, Si 18% |
| 477.75 | A | 478.73 | 476.82 | 1.48 ± 0.01 | 0.17 | O 71%, Si 25% |
| 482.88 | A | 483.92 | 481.89 | 1.58 ± 0.02 | 0.18 | O 85% |
| 496.51 | A | 497.31 | 495.66 | 1.29 ± 0.07 | 0.14 | O 83% |
| 499.32 | A | 499.14 | 499.44 | -0.23 ± 0.04 | -0.03 | O 81% |
| 510.43 | A | 511.02 | 509.81 | 0.95 ± 0.05 | 0.10 | O 83% |
| 518.50 | A | 519.90 | 517.19 | 2.11 ± 0.02 | 0.22 | O 79% |
| 523.47 | A | 524.16 | 522.77 | 1.09 ± 0.03 | 0.11 | O 82% |
| 536.38 | A | 537.56 | 535.11 | 1.91 ± 0.12 | 0.19 | O 84% |
| 540.41 | A | 541.80 | 539.03 | 2.16 ± 0.05 | 0.21 | O 88% |
| 548.40 | A | 549.60 | 547.24 | 1.84 ± 0.02 | 0.18 | O 83% |
| 574.96 | A | 578.03 | 571.83 | 4.84 ± 0.16 | 0.45 | O 73% |
| 578.62 | A | 579.44 | 577.65 | 1.40 ± 0.16 | 0.13 | O 75%, Cu 16% |
| 584.60 | A | 586.09 | 582.99 | 2.42 ± 0.15 | 0.22 | O 74% |
| 618.17 | A | 618.69 | 617.52 | 0.92 ± 0.13 | 0.08 | O 67%, Si 27% |
| 638.95 | A | 637.28 | 640.36 | -2.40 ± 0.15 | -0.20 | O 83%; stretches Se–O |
| 656.39 | A | 656.78 | 655.89 | 0.70 ± 0.11 | 0.06 | O 84%; stretches Se–O |
| 672.50 | A | 674.62 | 670.21 | 3.44 ± 0.23 | 0.27 | O 62%, Si 33% |
| 682.08 | A | 683.46 | 680.44 | 2.35 ± 0.25 | 0.18 | O 76%; stretches Se–O |
| 686.02 | A | 687.97 | 683.88 | 3.19 ± 0.23 | 0.25 | O 77%, Si 19% |
| 692.08 | A | 693.38 | 690.58 | 2.18 ± 0.21 | 0.17 | O 80%; stretches Se–O |
| 699.41 | A | 701.19 | 697.49 | 2.89 ± 0.19 | 0.22 | O 84%; stretches Se–O |
| 715.25 | A | 718.99 | 711.29 | 6.01 ± 0.31 | 0.45 | O 84%; stretches Se–O |
| 723.38 | A | 725.62 | 720.99 | 3.62 ± 0.21 | 0.27 | O 53%, Si 45% |
| 756.60 | A | 759.19 | 753.83 | 4.18 ± 0.24 | 0.29 | O 79%; stretches Se–O |
| 767.91 | A | 770.25 | 765.48 | 3.72 ± 0.16 | 0.26 | O 62%, Si 30%; stretches Se–O |
| 773.21 | A | 776.26 | 770.01 | 4.88 ± 0.23 | 0.34 | O 72%, Si 21%; stretches Se–O |
| 792.07 | A | 792.29 | 791.76 | 0.41 ± 0.09 | 0.03 | O 85%; stretches Se–O |
| 838.45 | A | 839.89 | 836.51 | 2.64 ± 0.46 | 0.17 | O 67%, Si 33%; stretches Si–O |
| 858.47 | A | 860.61 | 856.15 | 3.48 ± 0.24 | 0.22 | O 71%, Si 28%; stretches Si–O |
| 873.22 | A | 873.64 | 872.64 | 0.78 ± 0.14 | 0.05 | O 63%, Si 37%; stretches Si–O |
| 901.23 | A | 904.36 | 897.92 | 5.03 ± 0.27 | 0.30 | O 63%, Si 37%; stretches Si–O |
| 905.38 | A | 908.57 | 901.88 | 5.22 ± 0.37 | 0.31 | O 61%, Si 39%; stretches Si–O |
| 933.39 | A | 935.45 | 930.98 | 3.49 ± 0.35 | 0.20 | O 68%, Si 32%; stretches Si–O |
| 953.11 | A | 957.90 | 948.20 | 7.57 ± 0.27 | 0.42 | O 57%, Si 43%; stretches Si–O |
| 958.02 | A | 960.99 | 954.82 | 4.82 ± 0.30 | 0.27 | O 62%, Si 38%; stretches Si–O |
| 981.55 | A | 983.92 | 978.89 | 3.92 ± 0.33 | 0.21 | O 77%, Si 23%; stretches Si–O |
| 1002.73 | A | 1003.40 | 1001.42 | 1.55 ± 0.54 | 0.08 | O 77%, Si 23%; stretches Si–O |
| 1027.27 | A | 1028.73 | 1025.35 | 2.64 ± 0.43 | 0.14 | O 63%, Si 37%; stretches Si–O |
| 1033.05 | A | 1035.42 | 1030.10 | 4.15 ± 0.56 | 0.21 | O 63%, Si 37%; stretches Si–O |
| 1055.03 | A | 1058.43 | 1051.41 | 5.48 ± 0.29 | 0.28 | O 60%, Si 40%; stretches Si–O |
| 1067.95 | A | 1069.83 | 1065.68 | 3.24 ± 0.39 | 0.16 | O 78%, Si 22%; stretches Si–O |
| 1102.32 | A | 1103.92 | 1100.48 | 2.69 ± 0.25 | 0.13 | O 79%, Si 21%; stretches Si–O |

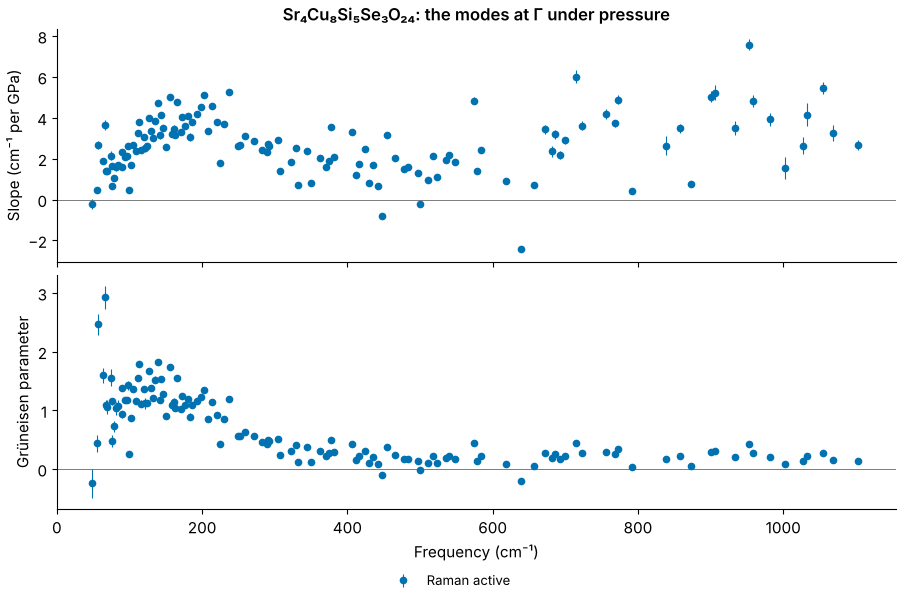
The slope with pressure (top) and the Grüneisen parameter (bottom) of each mode at Γ of polymorph S12 of Sr4Cu8Si5Se3O24. An error bar is half the difference between the slopes from squeezing and from stretching.

The error bars are numerical, and rounded up. They leave out the functional's own error, which is usually the larger, and all effects of temperature.

```
Our DFT code, r²SCAN+rVV10, the forces in the squeezed cell: 44 atoms (P1 at rest), 5×4×3 k-points, 500 eV, 5 s (median of 265 runs) on one NVIDIA H100 GPU
Our DFT code, r²SCAN+rVV10, the forces in the stretched cell: 44 atoms (P1 at rest), 5×4×3 k-points, 500 eV, 5 s (median of 265 runs) on one NVIDIA H100 GPU
```

## Thermal expansion and heat capacity of polymorph S12

The phonons here are calculated in the learned interatomic potential that was used for the structure search.

A harmonic crystal doesn't expand. A real one does because its frequencies change with strain, so that straining it can lower the phonons' free energy at the cost of some elastic energy. Two routes are taken. The first expands to first order about the static structure, which gives every direction. The second finds the least of the free energy over several volumes, which also gives the bulk modulus against temperature, but it keeps the static shape of the cell at each volume. Neither includes the change of frequency that the phonons' own amplitudes bring.

### Polymorph S12

The structure (P1, 44 atoms) was taken from DFT and relaxed again in the learned potential, since phonons need a structure at rest in the forces that are used. Its volume went from 13.551 to 13.773 Å³ per atom, a change of 1.6%, and the furthest that an atom moved within the cell was 0.090 Å. The conventional cell is then a = 7.098, b = 7.782 and c = 11.951 Å, with α = 107.3°, β = 90.0° and γ = 105.2°.

The force constants come from moving each of the 44 atoms of the primitive cell by ±0.02 Å along three axes, in a supercell of 3168 atoms whose shortest repeat is 36.4 Å. On a mesh of 8×8×6 wave vectors, which avoids Γ, the frequencies reach 34.01 THz and average 11.51 THz. The lowest is 0.22 THz, so none is imaginary.

The mesh's modes are spread as follows, per atom of the crystal. Each mode is divided among the elements by their shares of its kinetic energy.

| Frequency (THz) | All | O | Si | Cu | Se | Sr |
| --- | --- | --- | --- | --- | --- | --- |
| 0.00 to 1.13 | 0.0263 | 0.0057 | 0.0016 | 0.0088 | 0.0039 | 0.0062 |
| 1.13 to 2.27 | 0.2403 | 0.0474 | 0.0081 | 0.1113 | 0.0317 | 0.0418 |
| 2.27 to 3.40 | 0.3477 | 0.0597 | 0.0095 | 0.1765 | 0.0325 | 0.0695 |
| 3.40 to 4.54 | 0.3101 | 0.0772 | 0.0121 | 0.1055 | 0.0296 | 0.0857 |
| 4.54 to 5.67 | 0.2409 | 0.1114 | 0.0154 | 0.0462 | 0.0235 | 0.0445 |
| 5.67 to 6.80 | 0.1496 | 0.0940 | 0.0155 | 0.0152 | 0.0110 | 0.0139 |
| 6.80 to 7.94 | 0.1174 | 0.0787 | 0.0112 | 0.0116 | 0.0114 | 0.0046 |
| 7.94 to 9.07 | 0.1048 | 0.0697 | 0.0106 | 0.0145 | 0.0078 | 0.0022 |
| 9.07 to 10.21 | 0.1056 | 0.0750 | 0.0131 | 0.0130 | 0.0030 | 0.0015 |
| 10.21 to 11.34 | 0.0799 | 0.0583 | 0.0148 | 0.0047 | 0.0014 | 0.0007 |
| 11.34 to 12.47 | 0.1190 | 0.0953 | 0.0080 | 0.0052 | 0.0098 | 0.0006 |
| 12.47 to 13.61 | 0.1320 | 0.1060 | 0.0185 | 0.0050 | 0.0021 | 0.0004 |
| 13.61 to 14.74 | 0.0949 | 0.0730 | 0.0160 | 0.0045 | 0.0012 | 0.0003 |
| 14.74 to 15.87 | 0.1108 | 0.0916 | 0.0084 | 0.0064 | 0.0042 | 0.0002 |
| 15.87 to 17.01 | 0.0910 | 0.0747 | 0.0090 | 0.0057 | 0.0014 | 0.0002 |
| 17.01 to 18.14 | 0.0703 | 0.0528 | 0.0076 | 0.0089 | 0.0009 | 0.0001 |
| 18.14 to 19.28 | 0.0231 | 0.0153 | 0.0065 | 0.0011 | 0.0001 | 0.0000 |
| 20.41 to 21.54 | 0.0904 | 0.0651 | 0.0179 | 0.0005 | 0.0068 | 0.0001 |
| 21.54 to 22.68 | 0.0835 | 0.0607 | 0.0130 | 0.0002 | 0.0095 | 0.0000 |
| 22.68 to 23.81 | 0.0534 | 0.0361 | 0.0122 | 0.0002 | 0.0049 | 0.0000 |
| 23.81 to 24.95 | 0.0682 | 0.0597 | 0.0006 | 0.0002 | 0.0077 | 0.0000 |
| 24.95 to 26.08 | 0.0227 | 0.0152 | 0.0074 | 0.0000 | 0.0000 | 0.0000 |
| 26.08 to 27.21 | 0.0455 | 0.0311 | 0.0141 | 0.0001 | 0.0001 | 0.0000 |
| 27.21 to 28.35 | 0.0455 | 0.0280 | 0.0174 | 0.0000 | 0.0000 | 0.0000 |
| 28.35 to 29.48 | 0.0682 | 0.0431 | 0.0249 | 0.0000 | 0.0001 | 0.0000 |
| 29.48 to 30.62 | 0.0406 | 0.0297 | 0.0109 | 0.0000 | 0.0000 | 0.0000 |
| 30.62 to 31.75 | 0.0503 | 0.0331 | 0.0171 | 0.0000 | 0.0000 | 0.0000 |
| 31.75 to 32.88 | 0.0440 | 0.0301 | 0.0139 | 0.0000 | 0.0000 | 0.0000 |
| 32.88 to 34.02 | 0.0241 | 0.0188 | 0.0053 | 0.0000 | 0.0000 | 0.0000 |

#### Heat capacity and entropy

With x = hν/kT, a mode adds k·x²eˣ/(eˣ − 1)² to the heat capacity, k[x/(eˣ − 1) − ln(1 − e⁻ˣ)] to the entropy, and hν/2 + kT ln(1 − e⁻ˣ) to the free energy. These are averaged over the mesh, and given per atom. The mean square frequency is 214.44 THz², which corresponds to a Debye temperature of (h/k)·√(5⟨ν²⟩/3) = 907 K.

| T (K) | Free energy (meV) | Energy (meV) | Entropy (k) | Cv (k) | Cv (J/(g K)) |
| --- | --- | --- | --- | --- | --- |
| 0 | 71.43 | 71.43 | 0.0000 | 0.0000 | 0.0000 |
| 30 | 71.36 | 71.63 | 0.1079 | 0.2603 | 0.0588 |
| 40 | 71.22 | 71.93 | 0.2056 | 0.4259 | 0.0962 |
| 50 | 71.00 | 72.37 | 0.3176 | 0.5820 | 0.1314 |
| 75 | 69.99 | 73.98 | 0.6178 | 0.9052 | 0.2044 |
| 100 | 68.34 | 76.21 | 0.9137 | 1.1544 | 0.2607 |
| 125 | 66.07 | 78.93 | 1.1939 | 1.3584 | 0.3067 |
| 150 | 63.21 | 82.04 | 1.4573 | 1.5321 | 0.3460 |
| 200 | 55.87 | 89.28 | 1.9387 | 1.8160 | 0.4101 |
| 250 | 46.57 | 97.61 | 2.3687 | 2.0377 | 0.4601 |
| 300 | 35.52 | 106.78 | 2.7563 | 2.2120 | 0.4995 |
| 350 | 22.87 | 116.61 | 3.1080 | 2.3493 | 0.5305 |
| 400 | 8.78 | 126.98 | 3.4291 | 2.4575 | 0.5549 |
| 450 | −6.64 | 137.76 | 3.7237 | 2.5433 | 0.5743 |
| 500 | −23.27 | 148.87 | 3.9953 | 2.6117 | 0.5897 |
| 600 | −59.85 | 171.84 | 4.4809 | 2.7116 | 0.6123 |
| 700 | −100.32 | 195.51 | 4.9043 | 2.7788 | 0.6275 |
| 800 | −144.23 | 219.67 | 5.2786 | 2.8257 | 0.6380 |
| 900 | −191.19 | 244.17 | 5.6135 | 2.8594 | 0.6457 |
| 1000 | −240.88 | 268.93 | 5.9161 | 2.8844 | 0.6513 |

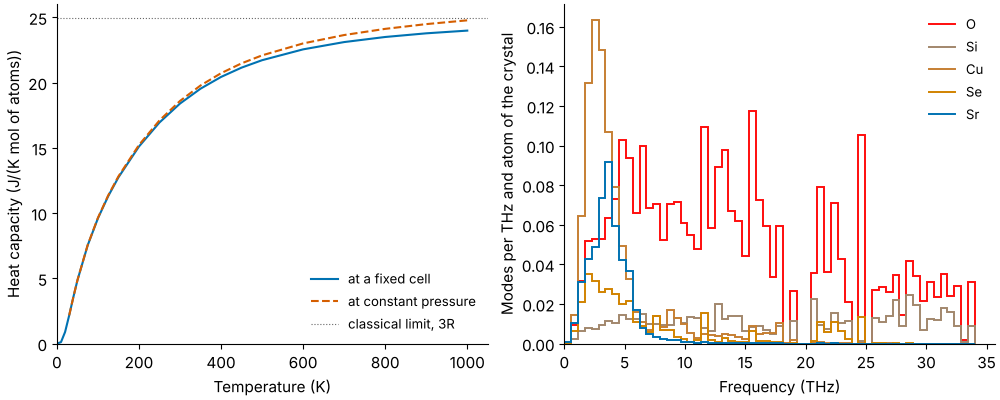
The lattice's heat capacity in S12 (left), and the density of the phonons from which it comes, divided among the elements by their shares of each mode's kinetic energy (right).

#### Stiffness

The cell was strained by ±0.6% in each of the six Voigt directions, with shears as engineering strains, and its atoms were relaxed each time. x, y and z are the Cartesian axes in which the conventional cell's unit vectors are a = (1.000, 0.000, 0.000), b = (−0.263, 0.965, 0.000), c = (0.000, −0.308, 0.951). Stresses are in GPa, and positive in tension.

| Strain | xx | yy | zz | yz | xz | xy | Energy (meV/atom) | Largest shift (Å) |
| --- | --- | --- | --- | --- | --- | --- | --- | --- |
| +xx | 0.379 | 0.186 | 0.199 | 0.064 | 0.009 | 0.039 | 0.102 | 0.026 |
| −xx | −0.412 | −0.198 | −0.212 | −0.065 | −0.007 | −0.042 | 0.108 | 0.025 |
| +yy | 0.189 | 0.659 | 0.296 | 0.082 | 0.000 | −0.007 | 0.174 | 0.020 |
| −yy | −0.196 | −0.673 | −0.312 | −0.082 | −0.002 | 0.007 | 0.176 | 0.021 |
| +zz | 0.196 | 0.295 | 0.472 | 0.054 | 0.003 | 0.007 | 0.125 | 0.023 |
| −zz | −0.214 | −0.312 | −0.494 | −0.053 | −0.002 | −0.009 | 0.129 | 0.023 |
| +yz | 0.064 | 0.081 | 0.054 | 0.177 | 0.020 | −0.001 | 0.048 | 0.018 |
| −yz | −0.066 | −0.083 | −0.053 | −0.171 | −0.021 | −0.002 | 0.047 | 0.019 |
| +xz | 0.007 | 0.001 | 0.002 | 0.021 | 0.139 | 0.017 | 0.039 | 0.012 |
| −xz | −0.009 | −0.002 | −0.003 | −0.020 | −0.138 | −0.018 | 0.039 | 0.012 |
| +xy | 0.038 | −0.009 | 0.007 | 0.001 | 0.018 | 0.151 | 0.039 | 0.015 |
| −xy | −0.043 | 0.006 | −0.009 | 0.000 | −0.017 | −0.151 | 0.042 | 0.015 |

Each column of the stiffness is the difference between two such stresses over 0.012. So C₁₁ = (0.379 − (−0.412))/0.012 = 66.0 GPa. Making the matrix symmetric and giving it the relaxed structure's symmetry changes no entry by more than 0.1 GPa.

| C (GPa) | xx | yy | zz | yz | xz | xy |
| --- | --- | --- | --- | --- | --- | --- |
| xx | 66.0 | 32.0 | 34.3 | 10.8 | 1.3 | 6.7 |
| yy | 32.0 | 111.0 | 50.6 | 13.6 | 0.2 | −1.2 |
| zz | 34.3 | 50.6 | 80.6 | 8.9 | 0.4 | 1.3 |
| yz | 10.8 | 13.6 | 8.9 | 29.0 | 3.4 | 0.1 |
| xz | 1.3 | 0.2 | 0.4 | 3.4 | 23.1 | 2.9 |
| xy | 6.7 | −1.2 | 1.3 | 0.1 | 2.9 | 25.2 |

Its least eigenvalue is 19.3 GPa, so it resists every strain. Its inverse is the compliance S, and one over the sum of S's upper left nine entries is the static bulk modulus under even pressure, 46.2 GPa.

#### Grüneisen parameters

The force constants were calculated again in each of the twelve strained cells. A mode with eigenvector e and angular frequency ω then has γᵢ = −⟨e|∂D/∂εᵢ|e⟩/(2ω²) = −∂ln ω/∂εᵢ, where D is the dynamical matrix, and its volume parameter is the mean of γ along x, y and z. The optical modes at Γ are these. Modes within 0.005 THz share their mean. No separate long-range electric term is added to the phonons, so the splitting of longitudinal from transverse optical modes is missing at Γ and rough near it.

| Mode | THz | Mostly | γ xx | γ yy | γ zz | γ volume |
| --- | --- | --- | --- | --- | --- | --- |
| 4 | 1.44 | Cu 47% | −0.15 | −0.03 | 0.64 | 0.15 |
| 5 | 1.58 | Cu 53% | 1.41 | 1.98 | 1.35 | 1.58 |
| 6 | 1.71 | Sr 47% | 5.69 | 4.39 | 1.59 | 3.89 |
| 7 | 1.86 | Cu 61% | 0.98 | 1.27 | 0.10 | 0.79 |
| 8 | 1.89 | Cu 54% | 3.92 | 2.02 | 2.95 | 2.97 |
| 9 | 1.97 | Cu 32% | 2.58 | 0.82 | −0.30 | 1.04 |
| 10 | 2.10 | Cu 44% | 1.67 | 1.44 | 0.04 | 1.05 |
| 11 | 2.16 | Cu 73% | −0.41 | 0.60 | 0.65 | 0.28 |
| 12 | 2.20 | Cu 41% | 1.95 | 1.52 | 1.92 | 1.80 |
| 13 | 2.24 | Cu 50% | 0.67 | 0.20 | 0.51 | 0.46 |
| 14 | 2.36 | Cu 47% | 0.44 | 0.11 | 0.18 | 0.24 |
| 15 | 2.42 | Cu 59% | 0.62 | 0.74 | 1.61 | 0.99 |
| 16 | 2.46 | Cu 51% | 1.55 | 0.29 | 0.73 | 0.86 |
| 17 | 2.60 | Cu 57% | 0.56 | 1.87 | 1.92 | 1.45 |
| 18 | 2.71 | Cu 63% | 0.83 | 1.08 | 0.53 | 0.81 |
| 19 | 2.80 | Cu 41% | 0.80 | 1.16 | 0.71 | 0.89 |
| 20 | 2.91 | Cu 60% | 0.35 | 1.02 | 0.68 | 0.68 |
| 21 | 2.95 | Cu 41% | 0.89 | 1.16 | 1.00 | 1.02 |
| 22 | 3.00 | Cu 55% | 0.90 | 1.01 | 1.00 | 0.97 |
| 23 | 3.04 | Cu 71% | 0.25 | 0.61 | 1.08 | 0.64 |
| 24 | 3.11 | Cu 55% | 1.35 | 0.55 | 0.74 | 0.88 |
| 25 | 3.22 | Cu 53% | 0.94 | 0.45 | −0.07 | 0.44 |
| 26 | 3.29 | Sr 39% | 1.02 | 2.31 | 1.40 | 1.58 |
| 27 | 3.34 | Cu 30% | 1.31 | 1.60 | 1.47 | 1.46 |
| 28 | 3.43 | Cu 40% | 1.26 | 1.31 | 0.46 | 1.01 |
| 29 | 3.56 | Sr 44% | 1.29 | 0.97 | 1.20 | 1.15 |
| 30 | 3.64 | O 33% | 1.03 | 0.78 | 0.55 | 0.79 |
| 31 | 3.69 | Cu 35% | 0.77 | 1.23 | 0.61 | 0.87 |
| 32 | 3.73 | Cu 46% | 1.46 | 1.44 | 1.43 | 1.44 |
| 33 | 3.78 | Cu 37% | 1.06 | 1.42 | 1.42 | 1.30 |
| 34 | 3.87 | Cu 50% | 1.37 | 1.29 | 0.51 | 1.06 |
| 35 | 3.90 | O 36% | 1.82 | 1.32 | 0.91 | 1.35 |
| 36 | 3.97 | Cu 35% | 2.34 | 2.06 | 1.12 | 1.84 |
| 37 | 4.20 | Cu 36% | 1.51 | 2.17 | 1.80 | 1.83 |
| 38 | 4.25 | Sr 33% | 1.67 | 1.17 | 0.43 | 1.09 |
| 39 | 4.31 | O 31% | 1.11 | 1.30 | 0.60 | 1.00 |
| 40 | 4.43 | O 39% | 1.00 | 1.41 | 0.60 | 1.00 |
| 41 | 4.55 | O 36% | 1.17 | 1.15 | 0.67 | 0.99 |
| 42 | 4.60 | O 41% | 1.58 | 1.22 | 0.50 | 1.10 |
| 43 | 4.74 | O 52% | 1.54 | 1.54 | 1.50 | 1.53 |
| 44 | 4.83 | O 45% | 1.18 | 1.06 | 0.68 | 0.97 |
| 45 | 4.86 | O 54% | 0.76 | 1.73 | 1.21 | 1.23 |
| 46 | 5.04 | O 45% | 0.69 | 0.78 | 0.66 | 0.71 |
| 47 | 5.08 | O 42% | 1.29 | 1.73 | 1.09 | 1.37 |
| 48 | 5.16 | O 38% | 0.49 | 1.15 | 0.77 | 0.80 |
| 49 | 5.29 | O 51% | 2.10 | 0.46 | 1.09 | 1.22 |
| 50 | 5.50 | O 51% | 0.85 | 0.99 | 0.57 | 0.80 |
| 51 | 5.50 | O 52% | 0.85 | 0.99 | 0.57 | 0.80 |
| 52 | 5.68 | O 56% | 1.01 | 1.37 | 1.19 | 1.19 |
| 53 | 5.84 | O 39% | 0.44 | 1.32 | 1.38 | 1.05 |
| 54 | 5.97 | O 64% | 1.41 | 1.00 | 0.97 | 1.13 |
| 55 | 6.24 | O 71% | 0.41 | 0.75 | 0.46 | 0.54 |
| 56 | 6.34 | O 68% | 1.24 | 1.56 | 1.17 | 1.32 |
| 57 | 6.48 | O 74% | 0.35 | 0.48 | 0.74 | 0.53 |
| 58 | 6.75 | O 69% | 0.45 | 0.90 | 0.55 | 0.63 |
| 59 | 6.87 | O 74% | 0.64 | 1.15 | 1.08 | 0.95 |
| 60 | 7.04 | O 71% | 0.88 | 1.18 | 0.94 | 1.00 |
| 61 | 7.51 | O 64% | 0.70 | 1.05 | 0.67 | 0.81 |
| 62 | 7.54 | O 64% | 0.57 | 0.83 | 0.54 | 0.65 |
| 63 | 7.80 | O 66% | 0.43 | 0.78 | 0.48 | 0.56 |
| 64 | 8.12 | O 67% | 0.34 | 0.60 | 0.85 | 0.60 |
| 65 | 8.47 | O 68% | 0.23 | 0.87 | 0.63 | 0.58 |
| 66 | 8.73 | O 76% | 0.26 | 1.23 | 0.59 | 0.69 |
| 67 | 8.78 | O 62% | 0.30 | 1.07 | 0.58 | 0.65 |
| 68 | 8.90 | O 63% | 0.52 | 0.79 | 0.49 | 0.60 |
| 69 | 9.25 | O 74% | 0.32 | 1.09 | 0.49 | 0.64 |
| 70 | 9.37 | O 72% | −0.17 | 1.08 | 0.48 | 0.46 |
| 71 | 9.88 | O 71% | 0.18 | 1.00 | 0.25 | 0.48 |
| 72 | 10.03 | O 62% | 0.08 | 0.87 | 0.30 | 0.42 |
| 73 | 10.26 | O 70% | −0.08 | 0.65 | 0.24 | 0.27 |
| 74 | 10.49 | O 71% | 0.15 | 0.76 | 0.28 | 0.40 |
| 75 | 10.76 | O 68% | −0.14 | 0.41 | 0.06 | 0.11 |
| 76 | 11.07 | O 79% | 0.30 | 0.37 | 0.33 | 0.33 |
| 77 | 11.50 | O 80% | 0.05 | 0.42 | 0.40 | 0.29 |
| 78 | 11.53 | O 77% | 0.17 | 0.40 | 0.40 | 0.32 |
| 79 | 11.68 | O 85% | 0.33 | 0.54 | 0.49 | 0.46 |
| 80 | 11.78 | O 78% | 0.16 | 0.48 | 0.55 | 0.40 |
| 81 | 12.21 | O 85% | 0.31 | −0.09 | 0.95 | 0.39 |
| 82 | 12.66 | O 84% | −0.08 | 0.73 | 0.62 | 0.42 |
| 83 | 12.74 | O 74% | −0.07 | 0.30 | 0.35 | 0.19 |
| 84 | 12.95 | O 80% | 0.26 | 0.14 | 0.38 | 0.26 |
| 85 | 13.15 | O 80% | 0.05 | 0.46 | 0.31 | 0.27 |
| 86 | 13.34 | O 85% | 0.26 | 0.43 | 0.45 | 0.38 |
| 87 | 13.54 | O 76% | −0.14 | 0.44 | 0.34 | 0.21 |
| 88 | 13.74 | O 85% | −0.03 | 0.59 | 0.25 | 0.27 |
| 89 | 13.87 | O 76% | 0.35 | 0.60 | 0.38 | 0.45 |
| 90 | 14.20 | O 74% | 0.16 | 0.52 | 0.41 | 0.36 |
| 91 | 14.69 | O 73% | −0.17 | 0.78 | 0.30 | 0.30 |
| 92 | 14.71 | O 82% | −0.13 | 0.52 | 0.77 | 0.39 |
| 93 | 15.37 | O 82% | −0.20 | 0.70 | 0.25 | 0.25 |
| 94 | 15.46 | O 83% | 0.06 | 0.39 | 0.21 | 0.22 |
| 95 | 15.66 | O 80% | −0.08 | 0.60 | 0.74 | 0.42 |
| 96 | 15.76 | O 84% | 0.26 | 0.33 | 0.51 | 0.37 |
| 97 | 16.08 | O 83% | −0.04 | 0.15 | 0.55 | 0.22 |
| 98 | 16.40 | O 85% | 0.00 | 0.38 | 0.03 | 0.13 |
| 99 | 16.53 | O 84% | −0.13 | 0.09 | 0.46 | 0.14 |
| 100 | 16.85 | O 83% | 0.02 | 0.62 | 0.36 | 0.33 |
| 101 | 17.31 | O 74% | 0.26 | 0.70 | 0.93 | 0.63 |
| 102 | 17.63 | O 74% | 0.11 | 0.68 | 0.62 | 0.47 |
| 103 | 17.88 | O 71% | 0.19 | 0.39 | 0.21 | 0.26 |
| 104 | 19.10 | O 64% | 0.02 | 0.48 | 0.18 | 0.23 |
| 105 | 20.55 | O 54% | 0.25 | 0.68 | 0.43 | 0.45 |
| 106 | 20.91 | O 74% | 0.31 | 0.49 | 0.23 | 0.34 |
| 107 | 21.21 | O 81% | 0.16 | 0.31 | 0.07 | 0.18 |
| 108 | 21.38 | O 84% | 0.06 | 0.38 | 0.21 | 0.22 |
| 109 | 21.84 | O 69% | 0.10 | 0.26 | 0.14 | 0.16 |
| 110 | 22.14 | O 67% | 0.24 | 0.36 | 0.41 | 0.34 |
| 111 | 22.34 | O 79% | 0.07 | 0.16 | 0.03 | 0.09 |
| 112 | 22.56 | O 79% | 0.20 | 0.25 | 0.27 | 0.24 |
| 113 | 22.96 | O 84% | 0.57 | 0.22 | 0.27 | 0.35 |
| 114 | 23.44 | Si 56% | 0.24 | 0.49 | 0.48 | 0.41 |
| 115 | 24.49 | O 87% | 0.46 | 0.29 | 0.02 | 0.26 |
| 116 | 24.71 | O 87% | 0.16 | 0.34 | 0.37 | 0.29 |
| 117 | 24.88 | O 88% | 0.35 | 0.37 | 0.23 | 0.32 |
| 118 | 25.75 | O 67% | 0.06 | 0.36 | 0.11 | 0.17 |
| 119 | 26.34 | O 74% | 0.22 | 0.19 | 0.17 | 0.19 |
| 120 | 26.71 | O 64% | −0.20 | 0.37 | 0.10 | 0.09 |
| 121 | 27.41 | O 60% | 0.21 | 0.19 | 0.33 | 0.24 |
| 122 | 27.55 | O 62% | 0.21 | 0.39 | 0.36 | 0.32 |
| 123 | 28.34 | O 70% | 0.17 | 0.32 | 0.34 | 0.28 |
| 124 | 28.84 | O 58% | 0.58 | 0.54 | 0.49 | 0.54 |
| 125 | 29.20 | O 61% | 0.29 | 0.23 | 0.21 | 0.24 |
| 126 | 29.86 | O 78% | 0.21 | 0.27 | 0.16 | 0.21 |
| 127 | 30.51 | O 72% | 0.01 | 0.31 | 0.35 | 0.22 |
| 128 | 31.14 | O 63% | 0.08 | 0.34 | 0.21 | 0.21 |
| 129 | 31.31 | O 65% | 0.06 | 0.42 | 0.30 | 0.26 |
| 130 | 31.90 | O 59% | 0.23 | 0.40 | 0.35 | 0.33 |
| 131 | 32.55 | O 78% | 0.17 | −0.11 | 0.43 | 0.16 |
| 132 | 33.64 | O 80% | 0.12 | −0.22 | 0.06 | −0.02 |

Over the whole mesh, with the branches numbered by frequency at each wave vector:

| Branch | Range (THz) | Mean γ | Its standard deviation | Heat capacity at 300 K (k) | Mostly |
| --- | --- | --- | --- | --- | --- |
| 1 | 0.22 to 1.30 | 0.82 | 0.88 | 0.998 | Cu 33% |
| 2 | 0.29 to 1.39 | 1.48 | 0.90 | 0.997 | Cu 36% |
| 3 | 0.46 to 1.53 | 2.23 | 0.82 | 0.996 | Cu 40% |
| 4 | 1.17 to 1.70 | 2.21 | 1.02 | 0.995 | Cu 43% |
| 5 | 1.38 to 1.76 | 2.16 | 0.91 | 0.994 | Cu 48% |
| 6 | 1.62 to 1.84 | 2.28 | 0.97 | 0.994 | Cu 49% |
| 7 | 1.74 to 1.96 | 1.63 | 0.64 | 0.993 | Cu 49% |
| 8 | 1.84 to 2.04 | 1.38 | 0.68 | 0.992 | Cu 48% |
| 9 | 1.91 to 2.11 | 1.14 | 0.50 | 0.991 | Cu 47% |
| 10 | 2.01 to 2.16 | 1.05 | 0.39 | 0.991 | Cu 50% |
| 11 | 2.11 to 2.24 | 1.13 | 0.35 | 0.990 | Cu 49% |
| 12 | 2.18 to 2.31 | 1.06 | 0.37 | 0.989 | Cu 51% |
| 13 | 2.26 to 2.38 | 0.97 | 0.38 | 0.989 | Cu 53% |
| 14 | 2.34 to 2.47 | 0.84 | 0.32 | 0.988 | Cu 55% |
| 15 | 2.41 to 2.54 | 0.81 | 0.22 | 0.987 | Cu 55% |
| 16 | 2.46 to 2.59 | 0.79 | 0.25 | 0.986 | Cu 54% |
| 17 | 2.54 to 2.65 | 0.90 | 0.27 | 0.986 | Cu 54% |
| 18 | 2.60 to 2.75 | 0.86 | 0.24 | 0.985 | Cu 54% |
| 19 | 2.67 to 2.84 | 0.83 | 0.26 | 0.984 | Cu 51% |
| 20 | 2.74 to 2.93 | 0.81 | 0.23 | 0.983 | Cu 51% |
| 21 | 2.81 to 3.00 | 0.84 | 0.18 | 0.982 | Cu 51% |
| 22 | 2.85 to 3.07 | 0.84 | 0.20 | 0.981 | Cu 52% |
| 23 | 2.97 to 3.13 | 0.83 | 0.23 | 0.980 | Cu 54% |
| 24 | 3.06 to 3.19 | 1.04 | 0.23 | 0.979 | Cu 48% |
| 25 | 3.11 to 3.28 | 0.98 | 0.24 | 0.978 | Cu 47% |
| 26 | 3.21 to 3.36 | 1.01 | 0.20 | 0.977 | Cu 40% |
| 27 | 3.29 to 3.44 | 1.04 | 0.28 | 0.976 | Cu 42% |
| 28 | 3.35 to 3.52 | 1.18 | 0.26 | 0.975 | Cu 37% |
| 29 | 3.46 to 3.59 | 1.16 | 0.23 | 0.974 | Cu 35% |
| 30 | 3.55 to 3.70 | 1.20 | 0.20 | 0.973 | Sr 35% |
| 31 | 3.59 to 3.75 | 1.21 | 0.19 | 0.972 | Cu 36% |
| 32 | 3.65 to 3.84 | 1.20 | 0.19 | 0.971 | Cu 38% |
| 33 | 3.74 to 3.91 | 1.13 | 0.14 | 0.969 | Cu 37% |
| 34 | 3.82 to 4.00 | 1.12 | 0.18 | 0.968 | Cu 34% |
| 35 | 3.90 to 4.05 | 1.20 | 0.21 | 0.967 | Cu 33% |
| 36 | 3.98 to 4.14 | 1.27 | 0.19 | 0.966 | Cu 35% |
| 37 | 4.10 to 4.22 | 1.43 | 0.17 | 0.964 | Cu 39% |
| 38 | 4.17 to 4.32 | 1.37 | 0.19 | 0.963 | Cu 37% |
| 39 | 4.26 to 4.44 | 1.24 | 0.20 | 0.961 | O 32% |
| 40 | 4.33 to 4.49 | 1.02 | 0.21 | 0.959 | O 38% |
| 41 | 4.45 to 4.59 | 1.06 | 0.22 | 0.958 | O 39% |
| 42 | 4.54 to 4.71 | 1.11 | 0.21 | 0.956 | O 43% |
| 43 | 4.63 to 4.80 | 1.18 | 0.17 | 0.954 | O 44% |
| 44 | 4.72 to 4.92 | 1.16 | 0.17 | 0.952 | O 46% |
| 45 | 4.82 to 5.00 | 1.21 | 0.18 | 0.950 | O 46% |
| 46 | 4.90 to 5.13 | 1.13 | 0.18 | 0.948 | O 48% |
| 47 | 5.01 to 5.18 | 1.10 | 0.16 | 0.946 | O 46% |
| 48 | 5.10 to 5.28 | 1.15 | 0.16 | 0.944 | O 46% |
| 49 | 5.15 to 5.43 | 1.06 | 0.14 | 0.942 | O 47% |
| 50 | 5.26 to 5.53 | 1.03 | 0.15 | 0.940 | O 49% |
| 51 | 5.41 to 5.67 | 0.85 | 0.11 | 0.937 | O 50% |
| 52 | 5.61 to 5.81 | 0.88 | 0.12 | 0.934 | O 47% |
| 53 | 5.70 to 5.94 | 0.99 | 0.10 | 0.931 | O 53% |
| 54 | 5.88 to 6.15 | 0.89 | 0.11 | 0.926 | O 57% |
| 55 | 6.13 to 6.37 | 0.80 | 0.15 | 0.920 | O 67% |
| 56 | 6.27 to 6.54 | 0.73 | 0.13 | 0.917 | O 69% |
| 57 | 6.48 to 6.72 | 0.67 | 0.16 | 0.912 | O 71% |
| 58 | 6.63 to 6.89 | 1.02 | 0.27 | 0.908 | O 73% |
| 59 | 6.77 to 7.06 | 1.06 | 0.21 | 0.904 | O 73% |
| 60 | 7.02 to 7.28 | 0.77 | 0.12 | 0.898 | O 70% |
| 61 | 7.19 to 7.52 | 0.74 | 0.08 | 0.891 | O 67% |
| 62 | 7.45 to 7.71 | 0.62 | 0.07 | 0.886 | O 61% |
| 63 | 7.64 to 7.94 | 0.57 | 0.09 | 0.881 | O 62% |
| 64 | 7.92 to 8.18 | 0.59 | 0.09 | 0.872 | O 66% |
| 65 | 8.15 to 8.46 | 0.52 | 0.10 | 0.865 | O 66% |
| 66 | 8.55 to 8.83 | 0.65 | 0.07 | 0.853 | O 67% |
| 67 | 8.74 to 9.01 | 0.60 | 0.05 | 0.847 | O 67% |
| 68 | 8.86 to 9.20 | 0.58 | 0.07 | 0.843 | O 68% |
| 69 | 9.09 to 9.32 | 0.58 | 0.06 | 0.837 | O 71% |
| 70 | 9.35 to 9.59 | 0.47 | 0.04 | 0.829 | O 69% |
| 71 | 9.59 to 9.87 | 0.54 | 0.08 | 0.821 | O 71% |
| 72 | 9.71 to 10.15 | 0.51 | 0.06 | 0.814 | O 72% |
| 73 | 10.16 to 10.33 | 0.39 | 0.07 | 0.804 | O 76% |
| 74 | 10.39 to 10.65 | 0.31 | 0.07 | 0.794 | O 72% |
| 75 | 10.65 to 11.01 | 0.18 | 0.05 | 0.782 | O 70% |
| 76 | 11.07 to 11.43 | 0.30 | 0.03 | 0.768 | O 75% |
| 77 | 11.44 to 11.60 | 0.36 | 0.03 | 0.759 | O 79% |
| 78 | 11.57 to 11.78 | 0.39 | 0.04 | 0.754 | O 79% |
| 79 | 11.65 to 11.90 | 0.41 | 0.04 | 0.748 | O 80% |
| 80 | 11.77 to 12.12 | 0.34 | 0.06 | 0.743 | O 80% |
| 81 | 12.14 to 12.21 | 0.38 | 0.02 | 0.736 | O 83% |
| 82 | 12.45 to 12.72 | 0.44 | 0.04 | 0.720 | O 82% |
| 83 | 12.70 to 12.93 | 0.21 | 0.05 | 0.714 | O 75% |
| 84 | 12.88 to 13.08 | 0.19 | 0.04 | 0.706 | O 77% |
| 85 | 13.15 to 13.28 | 0.42 | 0.06 | 0.698 | O 86% |
| 86 | 13.29 to 13.50 | 0.32 | 0.03 | 0.693 | O 81% |
| 87 | 13.46 to 13.71 | 0.30 | 0.04 | 0.686 | O 82% |
| 88 | 13.65 to 13.89 | 0.32 | 0.04 | 0.678 | O 79% |
| 89 | 13.84 to 14.13 | 0.35 | 0.06 | 0.669 | O 74% |
| 90 | 14.21 to 14.43 | 0.30 | 0.03 | 0.658 | O 77% |
| 91 | 14.49 to 14.68 | 0.39 | 0.05 | 0.646 | O 77% |
| 92 | 14.73 to 15.00 | 0.26 | 0.06 | 0.636 | O 81% |
| 93 | 15.25 to 15.40 | 0.26 | 0.09 | 0.620 | O 84% |
| 94 | 15.42 to 15.53 | 0.30 | 0.03 | 0.614 | O 85% |
| 95 | 15.59 to 15.74 | 0.39 | 0.02 | 0.607 | O 81% |
| 96 | 15.71 to 15.96 | 0.39 | 0.03 | 0.602 | O 83% |
| 97 | 15.90 to 16.16 | 0.27 | 0.06 | 0.594 | O 81% |
| 98 | 16.13 to 16.44 | 0.09 | 0.08 | 0.586 | O 84% |
| 99 | 16.40 to 16.67 | 0.17 | 0.04 | 0.575 | O 83% |
| 100 | 16.78 to 17.06 | 0.35 | 0.04 | 0.561 | O 80% |
| 101 | 17.19 to 17.43 | 0.53 | 0.05 | 0.548 | O 75% |
| 102 | 17.64 to 17.87 | 0.37 | 0.12 | 0.531 | O 75% |
| 103 | 17.77 to 18.17 | 0.39 | 0.12 | 0.526 | O 75% |
| 104 | 18.92 to 19.24 | 0.23 | 0.02 | 0.483 | O 66% |
| 105 | 20.43 to 20.80 | 0.43 | 0.03 | 0.433 | O 55% |
| 106 | 20.87 to 21.09 | 0.40 | 0.06 | 0.422 | O 71% |
| 107 | 21.14 to 21.26 | 0.17 | 0.05 | 0.415 | O 80% |
| 108 | 21.38 to 21.55 | 0.21 | 0.03 | 0.406 | O 82% |
| 109 | 21.84 to 22.09 | 0.18 | 0.03 | 0.391 | O 73% |
| 110 | 22.02 to 22.41 | 0.22 | 0.06 | 0.384 | O 71% |
| 111 | 22.23 to 22.54 | 0.21 | 0.06 | 0.378 | O 71% |
| 112 | 22.48 to 22.87 | 0.26 | 0.03 | 0.370 | O 78% |
| 113 | 22.92 to 23.24 | 0.38 | 0.03 | 0.358 | O 69% |
| 114 | 23.14 to 23.55 | 0.34 | 0.06 | 0.350 | O 62% |
| 115 | 24.46 to 24.53 | 0.25 | 0.01 | 0.318 | O 87% |
| 116 | 24.68 to 24.87 | 0.29 | 0.01 | 0.310 | O 88% |
| 117 | 24.86 to 24.93 | 0.32 | 0.01 | 0.307 | O 88% |
| 118 | 25.75 to 25.98 | 0.19 | 0.01 | 0.283 | O 67% |
| 119 | 26.30 to 26.56 | 0.21 | 0.01 | 0.269 | O 72% |
| 120 | 26.69 to 26.88 | 0.08 | 0.01 | 0.261 | O 65% |
| 121 | 27.30 to 27.55 | 0.28 | 0.01 | 0.246 | O 61% |
| 122 | 27.56 to 27.98 | 0.28 | 0.02 | 0.237 | O 62% |
| 123 | 28.36 to 28.82 | 0.31 | 0.08 | 0.220 | O 65% |
| 124 | 28.83 to 29.10 | 0.44 | 0.07 | 0.214 | O 60% |
| 125 | 29.16 to 29.38 | 0.31 | 0.03 | 0.207 | O 64% |
| 126 | 29.82 to 30.25 | 0.19 | 0.03 | 0.193 | O 76% |
| 127 | 30.48 to 30.67 | 0.22 | 0.00 | 0.183 | O 70% |
| 128 | 30.98 to 31.29 | 0.25 | 0.02 | 0.173 | O 64% |
| 129 | 31.26 to 31.74 | 0.22 | 0.03 | 0.166 | O 66% |
| 130 | 31.91 to 32.23 | 0.31 | 0.01 | 0.157 | O 60% |
| 131 | 32.50 to 33.01 | 0.17 | 0.01 | 0.149 | O 77% |
| 132 | 33.65 to 34.01 | 0.00 | 0.01 | 0.133 | O 78% |

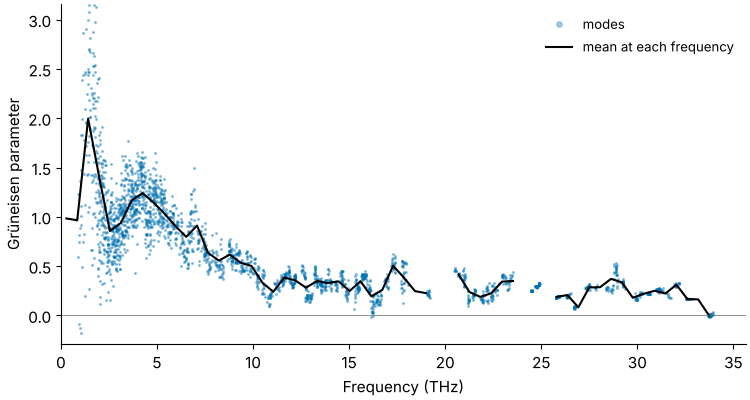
The volume Grüneisen parameters of 2,500 modes of S12 picked at random from the mesh, of which 19 lie outside the plot. A positive one softens as the crystal swells. Modes with a negative one hold 0.4% of the heat capacity at 300 K.

#### Expansion to first order

Warming at a fixed cell builds up a thermal pressure, positive in compression, whose slope with temperature is Σ c·γᵢ/V over the modes, where c is a mode's heat capacity. Letting the cell yield turns that into α = S·Σ c·γ/V. At 300 K, Cv = 2.2120 k per atom and V = 13.773 Å³ per atom, so Cv/V = 2.2174 MPa/K.

| Direction | γ, weighted by heat capacity | Thermal pressure's slope (MPa/K) | α (10⁻⁶/K) |
| --- | --- | --- | --- |
| xx | 0.831 | 1.842 | 22.14 |
| yy | 0.946 | 2.097 | 13.61 |
| zz | 0.700 | 1.552 | 3.55 |
| yz | −0.074 | −0.164 | −21.41 |
| xz | −0.007 | −0.016 | 0.00 |
| xy | 0.154 | 0.341 | 8.21 |

The first three add up to a volume coefficient of 39.3×10⁻⁶/K, and the shears are engineering strains. The tensor's principal values are −3.4, 17.8, 25.0×10⁻⁶/K. Zero-point motion alone swells the static cell by 0.60% in volume. The heat capacity at constant pressure adds T·V·α·C·α, which is 0.0243 k per atom at 300 K.

| T (K) | γ = αBV/Cv | α along a (10⁻⁶/K) | along b | along c | α volume | Volume over the static one (%) | Cp (J/(K mol of atoms)) |
| --- | --- | --- | --- | --- | --- | --- | --- |
| 30 | 1.516 | 6.86 | 1.41 | 1.89 | 8.55 | 0.605 | 2.166 |
| 40 | 1.411 | 9.98 | 2.51 | 3.04 | 13.03 | 0.616 | 3.545 |
| 50 | 1.346 | 12.61 | 3.63 | 4.07 | 16.99 | 0.631 | 4.847 |
| 75 | 1.238 | 17.07 | 5.96 | 6.02 | 24.30 | 0.683 | 7.548 |
| 100 | 1.153 | 19.45 | 7.62 | 7.30 | 28.87 | 0.750 | 9.638 |
| 125 | 1.081 | 20.69 | 8.81 | 8.19 | 31.84 | 0.826 | 11.353 |
| 150 | 1.020 | 21.35 | 9.69 | 8.86 | 33.90 | 0.908 | 12.817 |
| 200 | 0.928 | 21.89 | 10.87 | 9.78 | 36.54 | 1.085 | 15.218 |
| 250 | 0.864 | 22.07 | 11.62 | 10.37 | 38.18 | 1.272 | 17.102 |
| 300 | 0.819 | 22.14 | 12.12 | 10.78 | 39.30 | 1.466 | 18.594 |
| 350 | 0.787 | 22.17 | 12.47 | 11.07 | 40.11 | 1.665 | 19.777 |
| 400 | 0.764 | 22.20 | 12.72 | 11.28 | 40.71 | 1.867 | 20.719 |
| 450 | 0.746 | 22.21 | 12.91 | 11.44 | 41.17 | 2.072 | 21.475 |
| 500 | 0.733 | 22.23 | 13.05 | 11.57 | 41.52 | 2.278 | 22.086 |
| 600 | 0.715 | 22.24 | 13.25 | 11.75 | 42.03 | 2.696 | 23.002 |
| 700 | 0.703 | 22.26 | 13.38 | 11.86 | 42.36 | 3.118 | 23.644 |
| 800 | 0.695 | 22.27 | 13.46 | 11.95 | 42.59 | 3.543 | 24.117 |
| 900 | 0.689 | 22.28 | 13.52 | 12.00 | 42.75 | 3.970 | 24.480 |
| 1000 | 0.685 | 22.28 | 13.57 | 12.05 | 42.87 | 4.398 | 24.771 |

Under 30 K the mesh is too coarse for the few modes that count.

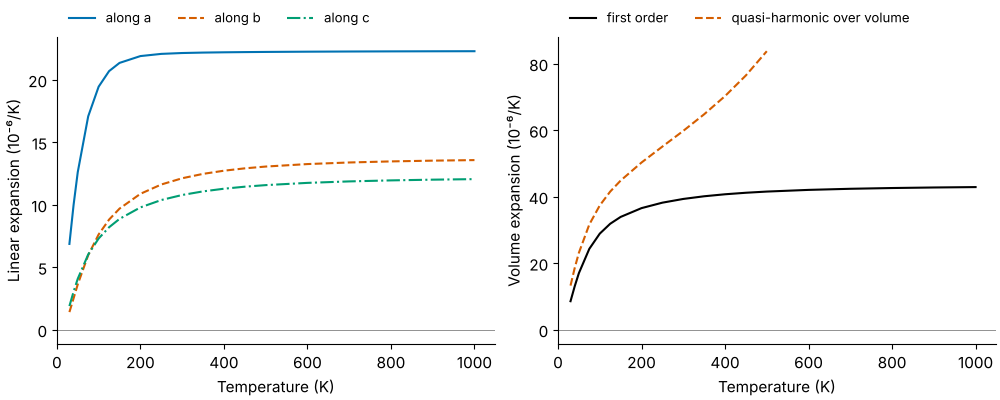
The coefficients of thermal expansion of S12, along the conventional cell's axes to first order (left) and of its volume (right). The quasi-harmonic curve ends where its least free energy leaves the volumes in the fit, or at 1,000 K.

#### The quasi-harmonic approximation over volume

At each of these volumes the cell's shape and the atoms were relaxed in the static potential, and the phonons were calculated again. Energies are in meV per atom, the static one being measured from the static minimum.

| Change (%) | Volume (Å³/atom) | Static energy | Static pressure (GPa) | Lowest mode (THz) | Mean (THz) | Phonons' free energy at 0 K | 300 K | 600 K | 900 K | In the fit |
| --- | --- | --- | --- | --- | --- | --- | --- | --- | --- | --- |
| −3.5 | 13.291 | 2.73 | 1.914 | 0.22 | 11.667 | 72.37 | 37.62 | −56.05 | −185.61 | yes |
| −2.0 | 13.497 | 0.85 | 1.020 | 0.22 | 11.598 | 71.95 | 36.73 | −57.63 | −187.93 | yes |
| −1.0 | 13.635 | 0.21 | 0.484 | 0.21 | 11.554 | 71.68 | 36.11 | −58.77 | −189.60 | yes |
| 0.0 | 13.773 | 0.00 | 0.000 | 0.21 | 11.515 | 71.43 | 35.52 | −59.84 | −191.18 | yes |
| 1.0 | 13.910 | 0.19 | −0.440 | 0.21 | 11.478 | 71.20 | 34.93 | −60.94 | −192.80 | yes |
| 2.0 | 14.048 | 0.74 | −0.831 | 0.20 | 11.442 | 70.98 | 34.27 | −62.18 | −194.64 | yes |
| 3.5 | 14.255 | 2.13 | −1.299 | 0.19 | 11.400 | 70.72 | 33.25 | −64.14 | −197.54 | yes |
| 5.0 | 14.461 | 3.98 | −1.561 | 0.17 | 11.386 | 70.63 | 32.76 | −65.12 | −199.01 | no |
| 7.0 | 14.737 | 6.90 | −1.822 | 0.12 | 11.375 | 70.57 | 32.36 | −65.93 | −200.23 | no |
| 9.5 | 15.081 | 9.59 | −0.891 | 0.11 | 11.529 | 71.52 | 33.62 | −63.93 | −197.41 | no |

Modes that are imaginary or under 0.1 THz are left out of the sums, and take their entropy with them. So the fit uses the longest run of volumes round the static one in which a real lowest mode keeps a third of its frequency, the share that is left out changes by under 0.05%, the cell relaxed, and the results lie on smooth curves.

The static energy is fitted by a third-order Birch–Murnaghan curve, which gives the calculated pressures within 0.03 GPa, and the phonons' free energy by a parabola, which misses it at 300 K by at most 0.030 meV per atom. Their sum F is least at the equilibrium volume. There B = V·∂²F/∂V², α = (∂s/∂V)/B with s the entropy, and Cp = Cv + T·V·B·α².

| T (K) | Volume (Å³/atom) | B (GPa) | α volume (10⁻⁶/K) | The same to first order | Cp (J/(K mol of atoms)) |
| --- | --- | --- | --- | --- | --- |
| 0 | 13.8540 | 45.4 | 0.0 | 0.0 | 0.000 |
| 50 | 13.8612 | 44.7 | 23.1 | 17.0 | 4.896 |
| 75 | 13.8708 | 44.0 | 31.6 | 24.3 | 7.601 |
| 100 | 13.8829 | 43.2 | 37.3 | 28.9 | 9.693 |
| 125 | 13.8966 | 42.4 | 41.5 | 31.8 | 11.412 |
| 150 | 13.9116 | 41.6 | 44.8 | 33.9 | 12.882 |
| 200 | 13.9448 | 39.9 | 50.3 | 36.5 | 15.305 |
| 250 | 13.9817 | 38.2 | 55.1 | 38.2 | 17.220 |
| 300 | 14.0217 | 36.4 | 59.8 | 39.3 | 18.755 |
| 350 | 14.0656 | 34.6 | 64.8 | 40.1 | 19.996 |
| 400 | 14.1131 | 32.7 | 70.2 | 40.7 | 21.013 |
| 450 | 14.1649 | 30.7 | 76.4 | 41.2 | 21.867 |
| 500 | 14.2215 | 28.7 | 83.7 | 41.5 | 22.606 |

By 600 K the least free energy has left the volumes in the fit, and no value is given.

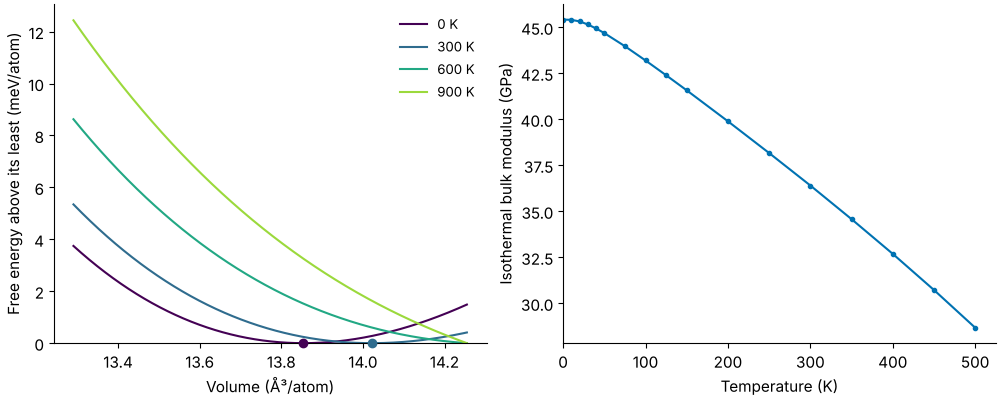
The fitted quasi-harmonic free energy of S12 against volume, each curve measured from its own lowest value, with a dot on each minimum that lies inside the range (left). The bulk modulus is the curvature at the minimum (right).

#### Error bars

The first-order calculation was repeated with a supercell of 1232 atoms, a mesh of 6×6×4 and strains of ±1.0%. Its lowest mode is 0.24 THz. At 300 K the two runs give the following.

| Run | α along a (10⁻⁶/K) | along b | along c | α volume | γ = αBV/Cv | Static B (GPa) | Cp (J/(K mol of atoms)) | Entropy (J/(K mol of atoms)) |
| --- | --- | --- | --- | --- | --- | --- | --- | --- |
| Main | 22.14 | 12.12 | 10.78 | 39.30 | 0.82 | 46.23 | 18.59 | 22.92 |
| Repeated | 23.83 | 12.25 | 10.52 | 40.74 | 0.85 | 46.15 | 18.61 | 22.92 |

The fit over volume was repeated without an outer volume.

| Fit | B (GPa) | α volume (10⁻⁶/K) |
| --- | --- | --- |
| All volumes | 36.40 | 59.77 |
| Without the smallest | 35.38 | 62.08 |
| Without the largest | 38.52 | 53.56 |

The potential was tested against r²SCAN+rVV10 in a cell of 44 atoms of S12, at rest and with every atom moved at random by about 0.06 Å along each axis, one way and then the opposite way. The part of the forces that changes sign is harmonic, and the part that keeps its sign is anharmonic.

| Part | DFT's rms force (eV/Å) | The potential's over DFT's, by least squares | Rms miss |
| --- | --- | --- | --- |
| Harmonic | 1.8548 | 1.01 | 3% |
| Anharmonic | 0.5526 | 1.03 | 3% |

Scaling each set of constants to match DFT gives a further row. The expansion goes as the cubic constants over the square of the harmonic ones, γ as their plain ratio, B as the harmonic ones, and the entropy as −1.5R times their logarithm.

| Value | Source | Arithmetic | Change |
| --- | --- | --- | --- |
| Volume expansion, first order (10⁻⁶/K) | supercell, mesh and strain | 40.74 − 39.30 | 1.44 |
| Volume expansion, first order (10⁻⁶/K) | the two theories | 59.77 − 39.30 | 20.47 |
| Volume expansion, first order (10⁻⁶/K) | the potential against DFT | 39.30 × (1.01²/1.03 − 1) | −0.38 |
| Volume expansion, quasi-harmonic over volume (10⁻⁶/K) | the two theories | 39.30 − 59.77 | −20.47 |
| Volume expansion, quasi-harmonic over volume (10⁻⁶/K) | the fit's range | 53.56 − 59.77 | −6.21 |
| Volume expansion, quasi-harmonic over volume (10⁻⁶/K) | the potential against DFT | 59.77 × (1.01²/1.03 − 1) | −0.57 |
| Grüneisen parameter, αBV/Cv | supercell, mesh and strain | 0.85 − 0.82 | 0.03 |
| Grüneisen parameter, αBV/Cv | the two theories | 20.47 × 0.0208, which is BV/Cv in 10⁶ K | 0.43 |
| Grüneisen parameter, αBV/Cv | the potential against DFT | 0.82 × (1.01/1.03 − 1) | −0.02 |
| Cp (J/(K mol of atoms)) | supercell, mesh and strain | 18.61 − 18.59 | 0.02 |
| Cp (J/(K mol of atoms)) | the expansion's bar | 2 × 20.52/46.18 × 0.20, which is Cp − Cv; 46.18 is the sum of the principal expansions without their signs | 0.18 |
| Vibrational entropy (J/(K mol of atoms)) | supercell, mesh and strain | 22.92 − 22.92 | 0.00 |
| Vibrational entropy (J/(K mol of atoms)) | the potential against DFT | 1.5R × ln 1.01 | 0.12 |
| Static bulk modulus (GPa) | supercell, mesh and strain | 46.15 − 46.23 | −0.08 |
| Static bulk modulus (GPa) | the potential against DFT | 46.23 × (1/1.01 − 1) | −0.46 |
| Bulk modulus, quasi-harmonic over volume (GPa) | the fit's range | 38.52 − 36.40 | 2.12 |
| Bulk modulus, quasi-harmonic over volume (GPa) | the potential against DFT | 36.40 × (1/1.01 − 1) | −0.36 |

A value's bar is the root of the sum of the squares of its changes, and at least one in the last place that is printed.

### The polymorph's values

| At 300 K | Value | Error bar | The bar covers |
| --- | --- | --- | --- |
| Volume expansion, first order (10⁻⁶/K) | 39.3 | ±20.5 | supercell, mesh and strain; the two theories; the potential against DFT |
| Volume expansion, quasi-harmonic over volume (10⁻⁶/K) | 59.8 | ±21.4 | the two theories; the fit's range; the potential against DFT |
| Grüneisen parameter, αBV/Cv | 0.82 | ±0.43 | supercell, mesh and strain; the two theories; the potential against DFT |
| Cp (J/(K mol of atoms)) | 18.59 | ±0.18 | supercell, mesh and strain; the expansion's bar |
| Vibrational entropy (J/(K mol of atoms)) | 22.92 | ±0.12 | supercell, mesh and strain; the potential against DFT |
| Static bulk modulus (GPa) | 46.2 | ±0.5 | supercell, mesh and strain; the potential against DFT |
| Bulk modulus, quasi-harmonic over volume (GPa) | 36.4 | ±2.2 | the fit's range; the potential against DFT |
| Cp (J/(g K)) | 0.505 | ±0.005 | supercell, mesh and strain; the expansion's bar |
| Debye temperature of the hot limit, from the mean square frequency (K) | 907 | not calculated | nothing |

The linear expansion of S12 at 300 K, to first order and in 10⁻⁶/K, is:

| Run | Along a | Along b | Along c | Least principal value | Middle | Greatest |
| --- | --- | --- | --- | --- | --- | --- |
| Main | 22.1 | 12.1 | 10.8 | −3.4 | 17.8 | 25.0 |
| Repeated with other settings | 23.8 | 12.3 | 10.5 | −3.7 | 17.8 | 26.6 |

As a test, six supercells were drawn from the harmonic phonons' own distribution of displacements, with zero-point motion. This is the rms force that the harmonic constants miss in them, as a share of the whole, at the first of 100, 300 and 600 K where it passes 40%. The test's supercell is smaller than the phonons', and has harmonic constants of its own. A large share need not shift an element's mean frequency much.

| T (K) | All atoms of S12 | O | Si | Cu | Se | Sr |
| --- | --- | --- | --- | --- | --- | --- |
| 600 | 35% | 36% | 25% | 43% | 35% | 43% |

No bar covers anharmonicity beyond the quasi-harmonic level or the functional's error. The test against DFT enters only as overall ratios of the forces in a fixed cell, and strains nothing, so the potential's error can be far over these bars, most of all in the bulk modulus. For Cu in S12 43% of the rms force isn't harmonic at 600 K, so that element's motion is rough from there. No separate long-range electric term is added to the phonons, so the splitting of longitudinal from transverse optical modes is missing at Γ and rough near it. Values above room temperature assume that the phase survives.

